# Simulated properties of TaBi6SbF40, polymorph F1 (part 2 of 4)

The nominal charges in TaBi6SbF40 are Ta +5, Bi +5, Sb +5 and F -1. A structure search gave the polymorphs and their orderings their names. “The learned potential” is the interatomic potential of that search. Our DFT code, like VASP, is a plane-wave DFT code. These logs supplement a report on the compound, whose other calculations supply the inputs that aren't derived here.

F1-3, an ordering of polymorph F1, as relaxed in r²SCAN+rVV10 with no U, in fractional coordinates:
Cm; a 9.491, b 14.256, c 9.855, α 90.0, β 100.3, γ 90.0
Ta 2a 0.987 0.000 0.628
Bi 2a 0.518 0.000 0.875
Bi 2a 0.517 0.000 0.374
Bi 4b 0.750 0.713 0.001
Bi 4b 0.747 0.289 0.501
Sb 2a 0.994 0.000 0.124
F 4b 0.871 0.404 0.942
F 4b 0.870 0.595 0.442
F 4b 0.618 0.799 0.571
F 4b 0.117 0.702 0.071
F 4b 0.369 0.806 0.183
F 4b 0.867 0.694 0.683
F 4b 0.629 0.893 0.324
F 4b 0.630 0.106 0.825
F 4b 0.628 0.692 0.821
F 4b 0.883 0.798 0.930
F 4b 0.884 0.901 0.173
F 2a 0.880 0.500 0.199
F 2a 0.616 0.000 0.068
F 2a 0.626 0.500 0.789
F 4b 0.881 0.902 0.678
F 4b 0.628 0.593 0.061
F 4b 0.881 0.797 0.434
F 4b 0.626 0.595 0.561
F 2a 0.898 0.000 0.442
F 2a 0.897 0.000 0.941
F 4b 0.628 0.693 0.319
F 2a 0.881 0.500 0.700
F 2a 0.621 0.500 0.291
F 2a 0.618 0.000 0.567
Ta has 6 F at 1.84–2.07 Å; Bi has 6 F at 1.96–2.21 Å; Sb has 6 F at 1.86–2.01 Å.
By those neighbours, no two Ta share an anion; the Bi polyhedra share corners with one another and form isolated groups; no two Sb share an anion. All the bonds between cations and anions together form isolated groups.

F1-1, one ordering of polymorph F1, as relaxed in r²SCAN+rVV10 with no U, in fractional coordinates:
P1; a 8.563, b 8.567, c 9.846, α 95.6, β 95.7, γ 112.6
Ta 0.544 0.461 0.001
Bi 0.018 0.518 0.374
Bi 0.965 0.040 0.001
Bi 0.486 0.988 0.127
Bi 0.485 0.985 0.628
Bi 0.966 0.040 0.501
Bi 0.539 0.465 0.501
Sb 0.006 0.509 0.879
F 0.967 0.282 0.941
F 0.777 0.468 0.443
F 0.320 0.417 0.571
F 0.915 0.822 0.072
F 0.071 0.183 0.180
F 0.677 0.567 0.683
F 0.236 0.522 0.323
F 0.017 0.718 0.831
F 0.681 0.550 0.172
F 0.458 0.327 0.827
F 0.583 0.665 0.938
F 0.340 0.424 0.061
F 0.482 0.771 0.178
F 0.880 0.374 0.202
F 0.106 0.605 0.061
F 0.627 0.120 0.802
F 0.481 0.767 0.677
F 0.781 0.470 0.943
F 0.023 0.735 0.320
F 0.534 0.230 0.058
F 0.588 0.683 0.430
F 0.183 0.091 0.929
F 0.729 0.038 0.059
F 0.535 0.227 0.560
F 0.384 0.886 0.434
F 0.389 0.888 0.934
F 0.826 0.935 0.820
F 0.440 0.328 0.319
F 0.064 0.177 0.684
F 0.829 0.942 0.318
F 0.185 0.088 0.432
F 0.919 0.820 0.569
F 0.879 0.383 0.711
F 0.268 0.980 0.681
F 0.622 0.125 0.301
F 0.119 0.621 0.566
F 0.969 0.278 0.445
F 0.266 0.982 0.175
F 0.727 0.034 0.559
F 0.213 0.520 0.827
Ta has 6 F at 1.83–2.13 Å; Bi has 6 F at 1.96–2.21 Å; Sb has 6 F at 1.86–2.01 Å.
By those neighbours, no two Ta share an anion; the Bi polyhedra share corners with one another and form isolated groups; no two Sb share an anion. All the bonds between cations and anions together form isolated groups.

F1-6, an ordering of polymorph F1, as relaxed in r²SCAN+rVV10 with no U, in fractional coordinates:
P1; a 8.562, b 8.563, c 9.849, α 95.7, β 95.7, γ 112.6
Ta 0.539 0.456 0.000
Bi 0.482 0.984 0.126
Bi 0.961 0.034 0.999
Bi 0.012 0.513 0.873
Bi 0.015 0.515 0.374
Bi 0.961 0.035 0.499
Bi 0.535 0.461 0.500
Sb 0.491 0.990 0.621
F 0.724 0.031 0.057
F 0.532 0.218 0.561
F 0.583 0.677 0.427
F 0.181 0.085 0.929
F 0.822 0.930 0.818
F 0.433 0.319 0.320
F 0.480 0.781 0.669
F 0.263 0.978 0.176
F 0.450 0.323 0.827
F 0.673 0.544 0.173
F 0.334 0.418 0.062
F 0.577 0.662 0.939
F 0.228 0.517 0.820
F 0.619 0.113 0.790
F 0.383 0.880 0.934
F 0.880 0.375 0.200
F 0.234 0.520 0.325
F 0.530 0.225 0.056
F 0.283 0.979 0.672
F 0.771 0.467 0.942
F 0.318 0.411 0.572
F 0.911 0.816 0.070
F 0.964 0.272 0.940
F 0.772 0.462 0.442
F 0.112 0.613 0.567
F 0.116 0.612 0.066
F 0.064 0.174 0.180
F 0.672 0.561 0.682
F 0.820 0.936 0.319
F 0.059 0.171 0.682
F 0.912 0.816 0.569
F 0.179 0.081 0.429
F 0.622 0.126 0.298
F 0.021 0.733 0.323
F 0.873 0.376 0.699
F 0.393 0.894 0.439
F 0.717 0.031 0.558
F 0.017 0.733 0.824
F 0.965 0.272 0.443
F 0.479 0.768 0.180
Ta has 6 F at 1.84–2.09 Å; Bi has 6 F at 1.96–2.21 Å; Sb has 6 F at 1.86–2.01 Å.
By those neighbours, no two Ta share an anion; the Bi polyhedra share corners with one another and form isolated groups; no two Sb share an anion. All the bonds between cations and anions together form isolated groups.

F1-9, an ordering of polymorph F1, as relaxed in r²SCAN+rVV10 with no U, in fractional coordinates:
C2; a 9.507, b 14.274, c 9.838, α 90.0, β 100.1, γ 90.0
Ta 2a 0.500 0.960 0.000
Bi 4c 0.264 0.253 0.873
Bi 4c 0.265 0.253 0.372
Bi 2a 0.500 0.538 0.000
Bi 2b 0.500 0.966 0.500
Sb 2b 0.500 0.547 0.500
F 4c 0.619 0.656 0.940
F 4c 0.620 0.848 0.440
F 4c 0.369 0.050 0.574
F 4c 0.866 0.954 0.071
F 4c 0.124 0.056 0.179
F 4c 0.623 0.947 0.680
F 4c 0.375 0.144 0.325
F 4c 0.378 0.358 0.824
F 4c 0.610 0.937 0.173
F 4c 0.622 0.044 0.939
F 4c 0.626 0.146 0.180
F 4c 0.625 0.747 0.200
F 4c 0.364 0.250 0.066
F 4c 0.621 0.850 0.943
F 4c 0.378 0.356 0.317
F 4c 0.636 0.253 0.435
F 4c 0.110 0.062 0.675
F 4c 0.124 0.962 0.440
F 4c 0.626 0.755 0.699
F 4c 0.618 0.654 0.445
Ta has 6 F at 1.83–2.09 Å; Bi has 6 F at 1.96–2.19 Å; Sb has 6 F at 1.86–2.02 Å.
By those neighbours, no two Ta share an anion; the Bi polyhedra share corners with one another and form isolated groups; no two Sb share an anion. All the bonds between cations and anions together form isolated groups.

A calculation below may use another cell or other axes, or relax the structure again.

## Permittivity and Born charges: polymorph F1 of TaBi6SbF40

Polymorph F1 of TaBi6SbF40 has several orderings, and each that is calculated stands for those nearest to it. At 300 K, ordering F1-3 (Cm) stands for 36%, ordering F1-1 (P1) stands for 28% and ordering F1-6 (P1) stands for 22% of the polymorph. Orderings that stand for the other 13% weren't taken further.

### Ordering F1-3 (Cm)

#### The electrons' response

A steady field polarises the electrons while the nuclei stay where they are. Density-functional perturbation theory gives that response, local fields included, here in r²SCAN in our DFT code, starting from a mesh of 3×3×2 k-points. The cell is the one that was relaxed for the vibrations, in r²SCAN+rVV10, and the axes are its Cartesian ones. The gap in this run is 2.66 eV.

It printed the following, with the sites numbered from 0 in the order F1, F2, F3, F4, F5, F6, F7, F8, F9, F10, F11, F12, F13, F14, F15, F16, F17, F18, F19, F20, F21, F22, F23, F24, F25, F26, F27, F28, F29, F30, F31, F32, F33, F34, F35, F36, F37, F38, F39, F40, Sb1, Ta1, Bi1, Bi2, Bi3, Bi4, Bi5, Bi6.

```
  ε∞ (high-frequency dielectric tensor):
        2.582066     0.000000     0.001141
        0.000000     2.605991     0.000000
        0.001141     0.000000     2.560503
  Born effective charges Z* (e; rows j = field, columns β = displacement):
    site 0:
        -1.37546   -0.87646    0.35408
        -0.92860   -1.62001    0.41940
         0.42192    0.40072   -0.73282
    site 1:
        -1.38518    0.87459    0.35955
         0.92222   -1.59529   -0.41430
         0.43546   -0.39999   -0.74225
    site 2:
        -0.90387    0.27997    0.05715
         0.28399   -0.86785   -0.05151
         0.09918   -0.02506   -0.60705
    site 3:
        -0.90377   -0.27190    0.04966
        -0.28097   -0.82690    0.03527
         0.09736    0.02240   -0.59454
    site 4:
        -0.62417   -0.03148   -0.09261
        -0.02811   -0.59585   -0.12410
        -0.06942   -0.10374   -0.92213
    site 5:
        -0.64392    0.02928   -0.11167
         0.02547   -0.60854    0.11378
        -0.07957    0.10626   -0.95304
    site 6:
        -0.73523    0.27755    0.01826
         0.23707   -0.96968   -0.01438
         0.03675   -0.07416   -0.64245
    site 7:
        -0.76060   -0.29471    0.02321
        -0.24317   -0.98326    0.00346
         0.04708    0.06256   -0.63233
    site 8:
        -0.62417    0.03148   -0.09261
         0.02811   -0.59585    0.12410
        -0.06942    0.10374   -0.92213
    site 9:
        -0.65504   -0.00243   -0.12547
        -0.00431   -0.61717   -0.10978
        -0.07140   -0.09698   -0.90036
    site 10:
        -0.90015   -0.20188    0.03471
        -0.25118   -0.83618    0.07489
         0.09561    0.03637   -0.59728
    site 11:
        -0.90377    0.27190    0.04966
         0.28097   -0.82690   -0.03527
         0.09736   -0.02240   -0.59454
    site 12:
        -0.86693   -0.28636    0.02455
        -0.24206   -1.00903    0.03502
         0.00747    0.07841   -0.67439
    site 13:
        -0.66263   -0.00000   -0.17379
        -0.00000   -0.60526    0.00000
        -0.16883    0.00000   -0.96151
    site 14:
        -0.63425   -0.00000   -0.06635
        -0.00000   -0.60537    0.00000
        -0.06222    0.00000   -0.93647
    site 15:
        -0.94393   -0.00000   -0.51105
        -0.00000   -0.59655    0.00000
        -0.63769    0.00000   -1.53050
    site 16:
        -0.98335   -0.64845    0.17041
        -0.56853   -1.30981    0.19419
         0.14553    0.24135   -0.57443
    site 17:
        -1.37546    0.87646    0.35408
         0.92860   -1.62001   -0.41940
         0.42192   -0.40072   -0.73282
    site 18:
        -0.73523   -0.27755    0.01826
        -0.23707   -0.96968    0.01438
         0.03675    0.07416   -0.64245
    site 19:
        -1.34901   -0.81787    0.32175
        -0.85046   -1.58757    0.39796
         0.37410    0.40294   -0.73416
    site 20:
        -0.91286   -0.21275    0.02208
        -0.24098   -0.84412    0.04517
         0.08688    0.02846   -0.59186
    site 21:
        -0.90015    0.20188    0.03471
         0.25118   -0.83618   -0.07489
         0.09561   -0.03637   -0.59728
    site 22:
        -1.34901    0.81787    0.32175
         0.85046   -1.58757   -0.39796
         0.37410   -0.40294   -0.73416
    site 23:
        -1.47683   -0.92137    0.39785
        -0.99883   -1.71455    0.47394
         0.44290    0.45631   -0.75601
    site 24:
        -0.78943   -0.00000   -0.47052
        -0.00000   -0.58821    0.00000
        -0.28853    0.00000   -1.64457
    site 25:
        -0.78267   -0.00000   -0.16978
        -0.00000   -0.67995    0.00000
        -0.10731    0.00000   -1.03757
    site 26:
        -0.65504    0.00243   -0.12547
         0.00431   -0.61717    0.10978
        -0.07140    0.09698   -0.90036
    site 27:
        -0.63783    0.01894   -0.10531
         0.01198   -0.61622   -0.09142
        -0.06056   -0.08216   -0.92114
    site 28:
        -0.64392   -0.02928   -0.11167
        -0.02547   -0.60854   -0.11378
        -0.07957   -0.10626   -0.95304
    site 29:
        -0.63783   -0.01894   -0.10531
        -0.01198   -0.61622    0.09142
        -0.06056    0.08216   -0.92114
    site 30:
        -0.91286    0.21275    0.02208
         0.24098   -0.84412   -0.04517
         0.08688   -0.02846   -0.59186
    site 31:
        -0.90387   -0.27997    0.05715
        -0.28399   -0.86785    0.05151
         0.09918    0.02506   -0.60705
    site 32:
        -0.66768   -0.00000   -0.17911
        -0.00000   -0.59844    0.00000
        -0.16998    0.00000   -0.94311
    site 33:
        -0.98335    0.64845    0.17041
         0.56853   -1.30981   -0.19419
         0.14553   -0.24135   -0.57443
    site 34:
        -0.75175   -0.00000   -0.17697
        -0.00000   -0.67682    0.00000
        -0.21749    0.00000   -1.04781
    site 35:
        -0.68274   -0.00000   -0.11051
        -0.00000   -0.60940    0.00000
        -0.10097    0.00000   -0.96385
    site 36:
        -1.38518   -0.87459    0.35955
        -0.92222   -1.59529    0.41430
         0.43546    0.39999   -0.74225
    site 37:
        -0.86693    0.28636    0.02455
         0.24206   -1.00903   -0.03502
         0.00747   -0.07841   -0.67439
    site 38:
        -1.47683    0.92137    0.39785
         0.99883   -1.71455   -0.47394
         0.44290   -0.45631   -0.75601
    site 39:
        -0.76060    0.29471    0.02321
         0.24317   -0.98326   -0.00346
         0.04708   -0.06256   -0.63233
    site 40:
         4.61787   -0.00000   -0.10005
        -0.00000    4.73360   -0.00000
        -0.13570   -0.00000    4.09832
    site 41:
         5.35099   -0.00000    0.13462
        -0.00000    5.47692   -0.00000
         0.11502   -0.00000    5.11001
    site 42:
         4.36365   -0.00000   -0.20670
        -0.00000    4.58397   -0.00000
        -0.32254   -0.00000    3.90795
    site 43:
         4.31383   -0.00000   -0.17275
        -0.00000    4.55355   -0.00000
        -0.30828   -0.00000    3.96087
    site 44:
         4.35972   -0.15837   -0.13676
        -0.10143    4.70265   -0.04440
        -0.40036   -0.01735    3.77236
    site 45:
         4.35972    0.15837   -0.13676
         0.10143    4.70265    0.04440
        -0.40036    0.01735    3.77236
    site 46:
         4.38885    0.16782   -0.15995
         0.12122    4.70536    0.03212
        -0.40669    0.04408    3.79801
    site 47:
         4.38885   -0.16782   -0.15995
        -0.12122    4.70536   -0.03212
        -0.40669   -0.04408    3.79801
  Z* charge neutrality: 4.550e-2 e pre-enforcement
  solved inside a basis spanned on kpoints, on 4×4×4 k-points, taken by the longest dipole's decay: ε∞ is read to err by 1.1e-2, Z* by 9.7e-2 e
```

From the change between its meshes, our DFT code puts the error of ε∞ at 0.011 and that of the charges at 0.097 e.

The principal values of the electronic permittivity ε∞ are 2.560, 2.582 and 2.606, with a mean of 2.583. Their square roots, 1.600, 1.607 and 1.614, are the refractive indices well below the gap and above the vibrations.

#### Born charges

A Born charge Z*(αβ) is the dipole along α that appears for each Å that the atom moves along β, which is also the force along β in a field along α. The charges have to sum to zero over the cell. Our DFT code's raw ones missed that by 0.045 e, which it took off itself. The printed tensors come to the following in e, for one atom of each site:

| Site | Atoms | Mean | Principal values of the symmetric part |
| --- | --- | --- | --- |
| F1 | 2 | -1.243 | -2.58 -0.60 -0.55 |
| F2 | 2 | -1.241 | -2.57 -0.60 -0.55 |
| F3 | 2 | -0.793 | -1.18 -0.62 -0.57 |
| F4 | 2 | -0.775 | -1.15 -0.61 -0.56 |
| F5 | 2 | -0.714 | -0.98 -0.60 -0.56 |
| F6 | 2 | -0.735 | -1.01 -0.62 -0.58 |
| F7 | 2 | -0.782 | -1.14 -0.64 -0.57 |
| F8 | 2 | -0.792 | -1.17 -0.63 -0.58 |
| F10 | 2 | -0.724 | -0.96 -0.64 -0.57 |
| F11 | 2 | -0.778 | -1.11 -0.64 -0.58 |
| F13 | 2 | -0.850 | -1.22 -0.69 -0.64 |
| F14 | 1 | -0.743 | -1.04 -0.61 -0.58 |
| F15 | 1 | -0.725 | -0.95 -0.62 -0.61 |
| F16 | 1 | -1.024 | -1.88 -0.60 -0.59 |
| F17 | 2 | -0.956 | -1.83 -0.52 -0.51 |
| F20 | 2 | -1.224 | -2.47 -0.63 -0.57 |
| F21 | 2 | -0.783 | -1.12 -0.65 -0.58 |
| F24 | 2 | -1.316 | -2.76 -0.63 -0.56 |
| F25 | 1 | -1.007 | -1.79 -0.65 -0.59 |
| F26 | 1 | -0.833 | -1.10 -0.72 -0.68 |
| F28 | 2 | -0.725 | -0.96 -0.64 -0.57 |
| F33 | 1 | -0.736 | -1.03 -0.60 -0.58 |
| F35 | 1 | -0.825 | -1.15 -0.68 -0.65 |
| F36 | 1 | -0.752 | -1.00 -0.65 -0.61 |
| Sb1 | 1 | 4.483 | 4.07 4.64 4.73 |
| Ta1 | 1 | 5.313 | 5.06 5.40 5.48 |
| Bi1 | 1 | 4.285 | 3.79 4.48 4.58 |
| Bi2 | 1 | 4.276 | 3.84 4.44 4.55 |
| Bi3 | 2 | 4.278 | 3.66 4.42 4.75 |
| Bi5 | 2 | 4.297 | 3.68 4.45 4.77 |

The mean Born charges are -0.89 on F (nominally -1), +4.48 on Sb (nominally +5), +5.31 on Ta (nominally +5) and +4.29 on Bi (nominally +5). A Born charge differs from the ion's own charge because electrons shift along the bonds as their lengths change. The nominal charges are only those assumed for the formula, and needn't be the ions' own.

#### The lattice's part

In a slow field the ions move too, along the modes that were calculated for the vibrations at Γ. A mode with the mass-weighted eigenvector e has the dipole p(α) = Σ Z*(αβ) e(β)/√m, summed over the atoms, and adds 4π(e²/4πε₀) p(α) p(β)/(V ω²) to the permittivity, where e²/4πε₀ = 14.400 eV Å.

For the mode that adds most, at 88 cm⁻¹ (A″), |p|² is 0.15970 e²/amu, ω² is 0.02842 eV/Å²/amu and V is 654.85 Å³. So it adds 4π × 14.400 × 0.15970/(654.85 × 0.02842) = 1.553 to the trace, or 0.518 to the mean. All the real modes that carry a dipole follow.

| cm⁻¹ | Symmetry | Dipole p (e/√amu) | Δε xx | yy | zz | yz | xz | xy | Mean |
| --- | --- | --- | --- | --- | --- | --- | --- | --- | --- |
| 39.5 | A″ | 0.0000 -0.0068 0.0000 | 0.000 | 0.002 | 0.000 | 0.000 | 0.000 | 0.000 | 0.001 |
| 39.7 | A′ | -0.0051 0.0000 0.0084 | 0.001 | 0.000 | 0.003 | 0.000 | -0.002 | 0.000 | 0.002 |
| 48.3 | A″ | 0.0000 -0.0068 0.0000 | 0.000 | 0.001 | 0.000 | 0.000 | 0.000 | 0.000 | 0.000 |
| 50.2 | A′ | -0.0236 0.0000 0.0120 | 0.017 | 0.000 | 0.004 | 0.000 | -0.008 | 0.000 | 0.007 |
| 52.3 | A″ | 0.0000 -0.0014 0.0000 | 0.000 | 0.000 | 0.000 | 0.000 | 0.000 | 0.000 | 0.000 |
| 55.7 | A′ | -0.0115 0.0000 -0.0039 | 0.003 | 0.000 | 0.000 | 0.000 | 0.001 | 0.000 | 0.001 |
| 56.3 | A′ | 0.0152 0.0000 -0.0092 | 0.005 | 0.000 | 0.002 | 0.000 | -0.003 | 0.000 | 0.002 |
| 57.5 | A″ | 0.0000 0.0341 0.0000 | 0.000 | 0.026 | 0.000 | 0.000 | 0.000 | 0.000 | 0.009 |
| 59.1 | A′ | 0.0138 0.0000 -0.0023 | 0.004 | 0.000 | 0.000 | 0.000 | -0.001 | 0.000 | 0.001 |
| 60.2 | A′ | -0.0185 0.0000 0.0035 | 0.007 | 0.000 | 0.000 | 0.000 | -0.001 | 0.000 | 0.002 |
| 61.5 | A″ | 0.0000 0.0106 0.0000 | 0.000 | 0.002 | 0.000 | 0.000 | 0.000 | 0.000 | 0.001 |
| 65.7 | A′ | -0.0045 0.0000 -0.0031 | 0.000 | 0.000 | 0.000 | 0.000 | 0.000 | 0.000 | 0.000 |
| 70.5 | A′ | -0.0365 0.0000 -0.0211 | 0.020 | 0.000 | 0.007 | 0.000 | 0.012 | 0.000 | 0.009 |
| 73.7 | A″ | 0.0000 0.0107 0.0000 | 0.000 | 0.002 | 0.000 | 0.000 | 0.000 | 0.000 | 0.001 |
| 78.3 | A″ | 0.0000 0.0544 0.0000 | 0.000 | 0.036 | 0.000 | 0.000 | 0.000 | 0.000 | 0.012 |
| 86.7 | A″ | 0.0000 0.0153 0.0000 | 0.000 | 0.002 | 0.000 | 0.000 | 0.000 | 0.000 | 0.001 |
| 87.9 | A″ | 0.0000 0.3996 0.0000 | 0.000 | 1.553 | 0.000 | 0.000 | 0.000 | 0.000 | 0.518 |
| 88.4 | A′ | 0.0037 0.0000 0.0022 | 0.000 | 0.000 | 0.000 | 0.000 | 0.000 | 0.000 | 0.000 |
| 90.2 | A″ | 0.0000 0.0854 0.0000 | 0.000 | 0.067 | 0.000 | 0.000 | 0.000 | 0.000 | 0.022 |
| 93.7 | A″ | 0.0000 0.0169 0.0000 | 0.000 | 0.002 | 0.000 | 0.000 | 0.000 | 0.000 | 0.001 |
| 94.7 | A′ | 0.0373 0.0000 -0.0028 | 0.012 | 0.000 | 0.000 | 0.000 | -0.001 | 0.000 | 0.004 |
| 100.1 | A′ | 0.1287 0.0000 0.0971 | 0.124 | 0.000 | 0.071 | 0.000 | 0.094 | 0.000 | 0.065 |
| 100.2 | A″ | 0.0000 -0.0406 0.0000 | 0.000 | 0.012 | 0.000 | 0.000 | 0.000 | 0.000 | 0.004 |
| 101.5 | A″ | 0.0000 -0.0381 0.0000 | 0.000 | 0.011 | 0.000 | 0.000 | 0.000 | 0.000 | 0.004 |
| 102.1 | A′ | 0.1899 0.0000 0.0089 | 0.260 | 0.000 | 0.001 | 0.000 | 0.012 | 0.000 | 0.087 |
| 106.1 | A′ | 0.1146 0.0000 0.0080 | 0.088 | 0.000 | 0.000 | 0.000 | 0.006 | 0.000 | 0.029 |
| 111.6 | A′ | 0.1301 0.0000 -0.0724 | 0.102 | 0.000 | 0.032 | 0.000 | -0.057 | 0.000 | 0.045 |
| 112.8 | A″ | 0.0000 -0.0410 0.0000 | 0.000 | 0.010 | 0.000 | 0.000 | 0.000 | 0.000 | 0.003 |
| 113.7 | A′ | 0.0856 0.0000 -0.0413 | 0.043 | 0.000 | 0.010 | 0.000 | -0.021 | 0.000 | 0.017 |
| 118.5 | A′ | -0.0605 0.0000 0.0182 | 0.020 | 0.000 | 0.002 | 0.000 | -0.006 | 0.000 | 0.007 |
| 121.4 | A″ | 0.0000 -0.0494 0.0000 | 0.000 | 0.012 | 0.000 | 0.000 | 0.000 | 0.000 | 0.004 |
| 122.8 | A″ | 0.0000 0.0349 0.0000 | 0.000 | 0.006 | 0.000 | 0.000 | 0.000 | 0.000 | 0.002 |
| 123.5 | A′ | -0.2812 0.0000 0.1076 | 0.390 | 0.000 | 0.057 | 0.000 | -0.149 | 0.000 | 0.149 |
| 125.5 | A′ | 0.1316 0.0000 -0.0356 | 0.083 | 0.000 | 0.006 | 0.000 | -0.022 | 0.000 | 0.030 |
| 125.5 | A″ | 0.0000 -0.1014 0.0000 | 0.000 | 0.049 | 0.000 | 0.000 | 0.000 | 0.000 | 0.016 |
| 130.1 | A″ | 0.0000 0.2744 0.0000 | 0.000 | 0.334 | 0.000 | 0.000 | 0.000 | 0.000 | 0.111 |
| 131.2 | A′ | 0.0192 0.0000 -0.0074 | 0.002 | 0.000 | 0.000 | 0.000 | -0.001 | 0.000 | 0.001 |
| 133.4 | A″ | 0.0000 -0.2677 0.0000 | 0.000 | 0.303 | 0.000 | 0.000 | 0.000 | 0.000 | 0.101 |
| 135.9 | A″ | 0.0000 0.3170 0.0000 | 0.000 | 0.409 | 0.000 | 0.000 | 0.000 | 0.000 | 0.136 |
| 137.3 | A″ | 0.0000 0.1403 0.0000 | 0.000 | 0.078 | 0.000 | 0.000 | 0.000 | 0.000 | 0.026 |
| 138.7 | A′ | 0.1994 0.0000 -0.0933 | 0.155 | 0.000 | 0.034 | 0.000 | -0.073 | 0.000 | 0.063 |
| 138.9 | A″ | 0.0000 0.0163 0.0000 | 0.000 | 0.001 | 0.000 | 0.000 | 0.000 | 0.000 | 0.000 |
| 144.5 | A′ | -0.3123 0.0000 0.1952 | 0.351 | 0.000 | 0.137 | 0.000 | -0.219 | 0.000 | 0.163 |
| 144.8 | A″ | 0.0000 0.0193 0.0000 | 0.000 | 0.001 | 0.000 | 0.000 | 0.000 | 0.000 | 0.000 |
| 149.0 | A″ | 0.0000 -0.0297 0.0000 | 0.000 | 0.003 | 0.000 | 0.000 | 0.000 | 0.000 | 0.001 |
| 149.8 | A′ | -0.0376 0.0000 0.0422 | 0.005 | 0.000 | 0.006 | 0.000 | -0.005 | 0.000 | 0.004 |
| 150.0 | A″ | 0.0000 -0.1478 0.0000 | 0.000 | 0.073 | 0.000 | 0.000 | 0.000 | 0.000 | 0.024 |
| 150.2 | A′ | -0.2146 0.0000 0.1326 | 0.153 | 0.000 | 0.059 | 0.000 | -0.095 | 0.000 | 0.071 |
| 155.4 | A″ | 0.0000 -0.4492 0.0000 | 0.000 | 0.628 | 0.000 | 0.000 | 0.000 | 0.000 | 0.209 |
| 158.2 | A″ | 0.0000 0.5039 0.0000 | 0.000 | 0.762 | 0.000 | 0.000 | 0.000 | 0.000 | 0.254 |
| 161.9 | A′ | -0.3580 0.0000 0.2377 | 0.367 | 0.000 | 0.162 | 0.000 | -0.244 | 0.000 | 0.176 |
| 163.3 | A″ | 0.0000 0.2532 0.0000 | 0.000 | 0.181 | 0.000 | 0.000 | 0.000 | 0.000 | 0.060 |
| 165.4 | A′ | -0.3315 0.0000 0.2820 | 0.302 | 0.000 | 0.218 | 0.000 | -0.257 | 0.000 | 0.173 |
| 167.2 | A′ | 0.3804 0.0000 0.3327 | 0.389 | 0.000 | 0.298 | 0.000 | 0.340 | 0.000 | 0.229 |
| 167.5 | A′ | 0.2733 0.0000 -0.1220 | 0.200 | 0.000 | 0.040 | 0.000 | -0.089 | 0.000 | 0.080 |
| 167.8 | A″ | 0.0000 -0.0843 0.0000 | 0.000 | 0.019 | 0.000 | 0.000 | 0.000 | 0.000 | 0.006 |
| 169.5 | A″ | 0.0000 -0.0576 0.0000 | 0.000 | 0.009 | 0.000 | 0.000 | 0.000 | 0.000 | 0.003 |
| 171.5 | A′ | 0.0362 0.0000 -0.2202 | 0.003 | 0.000 | 0.124 | 0.000 | -0.020 | 0.000 | 0.042 |
| 175.2 | A″ | 0.0000 0.0119 0.0000 | 0.000 | 0.000 | 0.000 | 0.000 | 0.000 | 0.000 | 0.000 |
| 177.0 | A′ | -0.0650 0.0000 0.0681 | 0.010 | 0.000 | 0.011 | 0.000 | -0.011 | 0.000 | 0.007 |
| 178.1 | A″ | 0.0000 -0.1650 0.0000 | 0.000 | 0.065 | 0.000 | 0.000 | 0.000 | 0.000 | 0.022 |
| 181.4 | A′ | 0.1862 0.0000 0.1075 | 0.079 | 0.000 | 0.026 | 0.000 | 0.046 | 0.000 | 0.035 |
| 183.7 | A′ | 0.0710 0.0000 0.0084 | 0.011 | 0.000 | 0.000 | 0.000 | 0.001 | 0.000 | 0.004 |
| 184.2 | A″ | 0.0000 -0.1122 0.0000 | 0.000 | 0.028 | 0.000 | 0.000 | 0.000 | 0.000 | 0.009 |
| 184.8 | A′ | -0.1022 0.0000 0.1316 | 0.023 | 0.000 | 0.038 | 0.000 | -0.030 | 0.000 | 0.020 |
| 189.4 | A′ | -0.2010 0.0000 -0.1191 | 0.085 | 0.000 | 0.030 | 0.000 | 0.050 | 0.000 | 0.038 |
| 190.0 | A″ | 0.0000 -0.1123 0.0000 | 0.000 | 0.026 | 0.000 | 0.000 | 0.000 | 0.000 | 0.009 |
| 193.3 | A′ | 0.2622 0.0000 0.1537 | 0.138 | 0.000 | 0.048 | 0.000 | 0.081 | 0.000 | 0.062 |
| 195.1 | A″ | 0.0000 0.0391 0.0000 | 0.000 | 0.003 | 0.000 | 0.000 | 0.000 | 0.000 | 0.001 |
| 197.1 | A″ | 0.0000 0.3972 0.0000 | 0.000 | 0.305 | 0.000 | 0.000 | 0.000 | 0.000 | 0.102 |
| 197.7 | A′ | -0.0845 0.0000 -0.0217 | 0.014 | 0.000 | 0.001 | 0.000 | 0.004 | 0.000 | 0.005 |
| 204.1 | A″ | 0.0000 0.0405 0.0000 | 0.000 | 0.003 | 0.000 | 0.000 | 0.000 | 0.000 | 0.001 |
| 206.1 | A″ | 0.0000 -0.0267 0.0000 | 0.000 | 0.001 | 0.000 | 0.000 | 0.000 | 0.000 | 0.000 |
| 206.1 | A′ | -0.0096 0.0000 0.2045 | 0.000 | 0.000 | 0.074 | 0.000 | -0.003 | 0.000 | 0.025 |
| 207.0 | A′ | -0.0705 0.0000 0.3623 | 0.009 | 0.000 | 0.230 | 0.000 | -0.045 | 0.000 | 0.080 |
| 215.9 | A′ | 0.0538 0.0000 0.0165 | 0.005 | 0.000 | 0.000 | 0.000 | 0.001 | 0.000 | 0.002 |
| 217.1 | A′ | -0.0664 0.0000 -0.1231 | 0.007 | 0.000 | 0.024 | 0.000 | 0.013 | 0.000 | 0.010 |
| 220.7 | A″ | 0.0000 0.0030 0.0000 | 0.000 | 0.000 | 0.000 | 0.000 | 0.000 | 0.000 | 0.000 |
| 221.5 | A′ | 0.1099 0.0000 -0.0610 | 0.019 | 0.000 | 0.006 | 0.000 | -0.010 | 0.000 | 0.008 |
| 221.9 | A″ | 0.0000 -0.0936 0.0000 | 0.000 | 0.013 | 0.000 | 0.000 | 0.000 | 0.000 | 0.004 |
| 225.7 | A″ | 0.0000 -0.0666 0.0000 | 0.000 | 0.007 | 0.000 | 0.000 | 0.000 | 0.000 | 0.002 |
| 231.0 | A′ | 0.0195 0.0000 0.0127 | 0.001 | 0.000 | 0.000 | 0.000 | 0.000 | 0.000 | 0.000 |
| 232.5 | A″ | 0.0000 -0.0812 0.0000 | 0.000 | 0.009 | 0.000 | 0.000 | 0.000 | 0.000 | 0.003 |
| 233.3 | A′ | -0.0761 0.0000 -0.0485 | 0.008 | 0.000 | 0.003 | 0.000 | 0.005 | 0.000 | 0.004 |
| 235.2 | A″ | 0.0000 0.0056 0.0000 | 0.000 | 0.000 | 0.000 | 0.000 | 0.000 | 0.000 | 0.000 |
| 236.8 | A″ | 0.0000 -0.0035 0.0000 | 0.000 | 0.000 | 0.000 | 0.000 | 0.000 | 0.000 | 0.000 |
| 237.4 | A′ | 0.0092 0.0000 0.0992 | 0.000 | 0.000 | 0.013 | 0.000 | 0.001 | 0.000 | 0.004 |
| 240.4 | A″ | 0.0000 -0.0206 0.0000 | 0.000 | 0.001 | 0.000 | 0.000 | 0.000 | 0.000 | 0.000 |
| 240.7 | A′ | 0.0010 0.0000 -0.0914 | 0.000 | 0.000 | 0.011 | 0.000 | 0.000 | 0.000 | 0.004 |
| 243.4 | A′ | -0.0299 0.0000 -0.1097 | 0.001 | 0.000 | 0.015 | 0.000 | 0.004 | 0.000 | 0.005 |
| 247.1 | A′ | 0.0774 0.0000 0.0697 | 0.007 | 0.000 | 0.006 | 0.000 | 0.007 | 0.000 | 0.004 |
| 247.6 | A″ | 0.0000 0.0450 0.0000 | 0.000 | 0.002 | 0.000 | 0.000 | 0.000 | 0.000 | 0.001 |
| 253.9 | A′ | 0.1097 0.0000 0.0776 | 0.014 | 0.000 | 0.007 | 0.000 | 0.010 | 0.000 | 0.007 |
| 257.5 | A′ | -0.0453 0.0000 0.0293 | 0.002 | 0.000 | 0.001 | 0.000 | -0.002 | 0.000 | 0.001 |
| 266.7 | A″ | 0.0000 0.2164 0.0000 | 0.000 | 0.049 | 0.000 | 0.000 | 0.000 | 0.000 | 0.016 |
| 267.8 | A′ | 0.0742 0.0000 0.1948 | 0.006 | 0.000 | 0.040 | 0.000 | 0.015 | 0.000 | 0.015 |
| 269.8 | A′ | 0.0136 0.0000 -0.0788 | 0.000 | 0.000 | 0.006 | 0.000 | -0.001 | 0.000 | 0.002 |
| 273.8 | A″ | 0.0000 -0.0267 0.0000 | 0.000 | 0.001 | 0.000 | 0.000 | 0.000 | 0.000 | 0.000 |
| 275.8 | A′ | -0.2168 0.0000 0.0574 | 0.046 | 0.000 | 0.003 | 0.000 | -0.012 | 0.000 | 0.017 |
| 284.3 | A″ | 0.0000 -0.0145 0.0000 | 0.000 | 0.000 | 0.000 | 0.000 | 0.000 | 0.000 | 0.000 |
| 288.5 | A′ | -0.0102 0.0000 0.0048 | 0.000 | 0.000 | 0.000 | 0.000 | 0.000 | 0.000 | 0.000 |
| 407.6 | A″ | 0.0000 0.2027 0.0000 | 0.000 | 0.019 | 0.000 | 0.000 | 0.000 | 0.000 | 0.006 |
| 408.2 | A″ | 0.0000 0.0402 0.0000 | 0.000 | 0.001 | 0.000 | 0.000 | 0.000 | 0.000 | 0.000 |
| 461.2 | A″ | 0.0000 -0.2948 0.0000 | 0.000 | 0.031 | 0.000 | 0.000 | 0.000 | 0.000 | 0.010 |
| 462.6 | A′ | -0.1775 0.0000 0.0831 | 0.011 | 0.000 | 0.002 | 0.000 | -0.005 | 0.000 | 0.004 |
| 467.6 | A″ | 0.0000 -1.1503 0.0000 | 0.000 | 0.455 | 0.000 | 0.000 | 0.000 | 0.000 | 0.152 |
| 468.8 | A′ | 0.9801 0.0000 -0.4987 | 0.328 | 0.000 | 0.085 | 0.000 | -0.167 | 0.000 | 0.138 |
| 497.1 | A′ | -0.1324 0.0000 0.0538 | 0.005 | 0.000 | 0.001 | 0.000 | -0.002 | 0.000 | 0.002 |
| 507.6 | A′ | 0.2937 0.0000 -0.1624 | 0.025 | 0.000 | 0.008 | 0.000 | -0.014 | 0.000 | 0.011 |
| 565.7 | A′ | -0.2041 0.0000 0.1328 | 0.010 | 0.000 | 0.004 | 0.000 | -0.006 | 0.000 | 0.005 |
| 572.3 | A′ | 0.0462 0.0000 -0.0149 | 0.000 | 0.000 | 0.000 | 0.000 | 0.000 | 0.000 | 0.000 |
| 573.1 | A″ | 0.0000 0.4938 0.0000 | 0.000 | 0.056 | 0.000 | 0.000 | 0.000 | 0.000 | 0.019 |
| 574.1 | A′ | 0.0766 0.0000 0.0166 | 0.001 | 0.000 | 0.000 | 0.000 | 0.000 | 0.000 | 0.000 |
| 578.0 | A′ | 0.0098 0.0000 -0.0180 | 0.000 | 0.000 | 0.000 | 0.000 | 0.000 | 0.000 | 0.000 |
| 579.0 | A″ | 0.0000 -0.0140 0.0000 | 0.000 | 0.000 | 0.000 | 0.000 | 0.000 | 0.000 | 0.000 |
| 587.4 | A′ | 0.0479 0.0000 0.0133 | 0.000 | 0.000 | 0.000 | 0.000 | 0.000 | 0.000 | 0.000 |
| 589.2 | A′ | -0.2524 0.0000 0.0501 | 0.014 | 0.000 | 0.001 | 0.000 | -0.003 | 0.000 | 0.005 |
| 590.4 | A′ | -0.3552 0.0000 0.0826 | 0.027 | 0.000 | 0.001 | 0.000 | -0.006 | 0.000 | 0.010 |
| 591.7 | A″ | 0.0000 0.5017 0.0000 | 0.000 | 0.054 | 0.000 | 0.000 | 0.000 | 0.000 | 0.018 |
| 593.3 | A′ | 0.0183 0.0000 0.0927 | 0.000 | 0.000 | 0.002 | 0.000 | 0.000 | 0.000 | 0.001 |
| 594.4 | A″ | 0.0000 -0.2591 0.0000 | 0.000 | 0.014 | 0.000 | 0.000 | 0.000 | 0.000 | 0.005 |
| 594.8 | A′ | -0.4171 0.0000 0.0396 | 0.037 | 0.000 | 0.000 | 0.000 | -0.004 | 0.000 | 0.012 |
| 596.1 | A″ | 0.0000 -0.0363 0.0000 | 0.000 | 0.000 | 0.000 | 0.000 | 0.000 | 0.000 | 0.000 |
| 599.6 | A′ | 0.4262 0.0000 -0.0683 | 0.038 | 0.000 | 0.001 | 0.000 | -0.006 | 0.000 | 0.013 |
| 600.8 | A″ | 0.0000 0.0293 0.0000 | 0.000 | 0.000 | 0.000 | 0.000 | 0.000 | 0.000 | 0.000 |
| 603.3 | A″ | 0.0000 -0.0349 0.0000 | 0.000 | 0.000 | 0.000 | 0.000 | 0.000 | 0.000 | 0.000 |
| 605.9 | A′ | -0.2762 0.0000 -0.5952 | 0.016 | 0.000 | 0.072 | 0.000 | 0.034 | 0.000 | 0.029 |
| 606.6 | A″ | 0.0000 0.0800 0.0000 | 0.000 | 0.001 | 0.000 | 0.000 | 0.000 | 0.000 | 0.000 |
| 611.8 | A′ | 0.2115 0.0000 0.5155 | 0.009 | 0.000 | 0.053 | 0.000 | 0.022 | 0.000 | 0.021 |
| 613.4 | A′ | 0.1188 0.0000 0.3793 | 0.003 | 0.000 | 0.029 | 0.000 | 0.009 | 0.000 | 0.011 |
| 617.0 | A″ | 0.0000 -0.0393 0.0000 | 0.000 | 0.000 | 0.000 | 0.000 | 0.000 | 0.000 | 0.000 |
| 620.7 | A″ | 0.0000 -0.1320 0.0000 | 0.000 | 0.003 | 0.000 | 0.000 | 0.000 | 0.000 | 0.001 |
| 626.2 | A′ | -0.0679 0.0000 -0.0733 | 0.001 | 0.000 | 0.001 | 0.000 | 0.001 | 0.000 | 0.001 |
| 634.8 | A′ | -0.1542 0.0000 0.3257 | 0.004 | 0.000 | 0.020 | 0.000 | -0.009 | 0.000 | 0.008 |
| 654.6 | A′ | -0.2673 0.0000 -0.5212 | 0.013 | 0.000 | 0.048 | 0.000 | 0.024 | 0.000 | 0.020 |
| 673.0 | A′ | 0.2766 0.0000 -0.2220 | 0.013 | 0.000 | 0.008 | 0.000 | -0.010 | 0.000 | 0.007 |
| 676.1 | A′ | 0.2649 0.0000 0.0948 | 0.012 | 0.000 | 0.001 | 0.000 | 0.004 | 0.000 | 0.004 |
| 676.6 | A″ | 0.0000 -0.4031 0.0000 | 0.000 | 0.027 | 0.000 | 0.000 | 0.000 | 0.000 | 0.009 |
| 704.2 | A′ | 0.1770 0.0000 0.3023 | 0.005 | 0.000 | 0.014 | 0.000 | 0.008 | 0.000 | 0.006 |
| 704.9 | A″ | 0.0000 -0.4774 0.0000 | 0.000 | 0.034 | 0.000 | 0.000 | 0.000 | 0.000 | 0.011 |
| 744.2 | A′ | 0.2161 0.0000 -0.0504 | 0.006 | 0.000 | 0.000 | 0.000 | -0.001 | 0.000 | 0.002 |

With ε∞, the static permittivity is:

```
 6.752   0.000  -0.815
 0.000   8.412   0.000
-0.815   0.000   4.780
```

Its principal values are 4.49, 7.04 and 8.41, with a mean of 6.65, of which the lattice gives 61%. It is the value at fixed cell shape, harmonic and at 0 K.

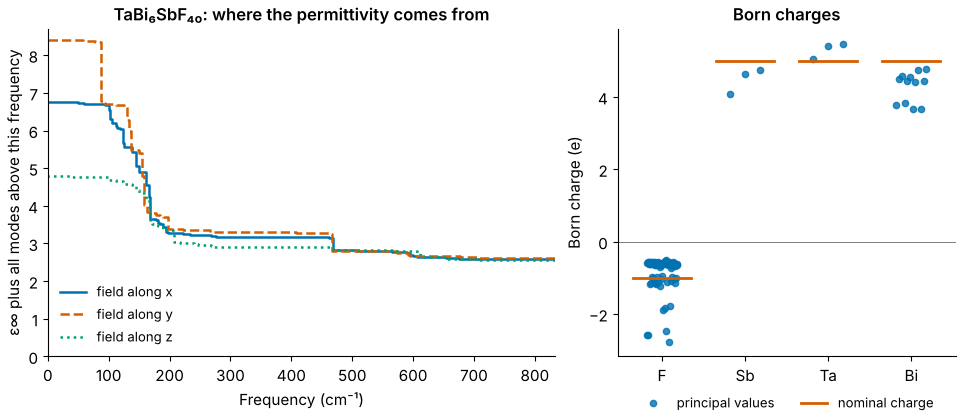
Left: the diagonal entries of the permittivity of ordering F1-3 (Cm), as ε∞ plus what each real polar mode adds, summed from the highest mode down, so that they reach the static values at zero frequency. Right: the three principal values of the Born charge of each site, by element.

#### Longitudinal modes

A long longitudinal wave of polarisation carries its own field, which stiffens it. For a wave along the unit vector q, the dynamical matrix gains 4π(e²/4πε₀) (q·p)(q·p)′/(V q·ε∞·q) between any two polar modes. The table has the polar modes' frequencies in cm⁻¹, in order, without that field and for waves along each axis. A row needn't be one mode throughout, since the field mixes them.

| No field | q along x | q along y | q along z |
| --- | --- | --- | --- |
| 39.5 | 39.5 | 39.5 | 39.5 |
| 39.7 | 39.7 | 39.7 | 39.7 |
| 48.3 | 48.3 | 48.3 | 48.3 |
| 50.2 | 50.3 | 50.2 | 50.2 |
| 52.3 | 52.3 | 52.3 | 52.3 |
| 55.7 | 55.7 | 55.7 | 55.7 |
| 56.3 | 56.3 | 56.3 | 56.3 |
| 57.5 | 57.5 | 57.5 | 57.5 |
| 59.1 | 59.1 | 59.1 | 59.1 |
| 60.2 | 60.3 | 60.2 | 60.2 |
| 61.5 | 61.5 | 61.5 | 61.5 |
| 65.7 | 65.7 | 65.7 | 65.7 |
| 70.5 | 70.6 | 70.5 | 70.5 |
| 73.7 | 73.7 | 73.7 | 73.7 |
| 78.3 | 78.3 | 78.4 | 78.3 |
| 86.7 | 86.7 | 86.7 | 86.7 |
| 87.9 | 87.9 | 88.4 | 87.9 |
| 88.4 | 88.4 | 90.0 | 88.4 |
| 90.2 | 90.2 | 93.7 | 90.2 |
| 93.7 | 93.7 | 94.7 | 93.7 |
| 94.7 | 94.7 | 95.5 | 94.7 |
| 100.1 | 100.2 | 100.1 | 100.2 |
| 100.2 | 100.4 | 100.3 | 100.7 |
| 101.5 | 101.5 | 101.6 | 101.5 |
| 102.1 | 103.5 | 102.1 | 102.1 |
| 106.1 | 106.7 | 106.1 | 106.1 |
| 111.6 | 112.2 | 111.6 | 111.9 |
| 112.8 | 112.8 | 112.9 | 112.8 |
| 113.7 | 114.1 | 113.7 | 113.8 |
| 118.5 | 118.6 | 118.5 | 118.6 |
| 121.4 | 121.4 | 121.5 | 121.4 |
| 122.8 | 122.8 | 122.8 | 122.8 |
| 123.5 | 124.9 | 123.5 | 124.0 |
| 125.5 | 125.5 | 125.5 | 125.5 |
| 125.5 | 127.4 | 125.7 | 125.6 |
| 130.1 | 130.1 | 131.0 | 130.1 |
| 131.2 | 131.2 | 131.2 | 131.2 |
| 133.4 | 133.4 | 134.3 | 133.4 |
| 135.9 | 135.9 | 137.1 | 135.9 |
| 137.3 | 137.3 | 138.7 | 137.3 |
| 138.7 | 138.9 | 138.9 | 138.9 |
| 138.9 | 139.6 | 140.8 | 139.0 |
| 144.5 | 144.8 | 144.5 | 144.8 |
| 144.8 | 146.8 | 144.8 | 145.7 |
| 149.0 | 149.0 | 149.0 | 149.0 |
| 149.8 | 149.8 | 149.8 | 149.8 |
| 150.0 | 150.0 | 150.2 | 150.0 |
| 150.2 | 151.8 | 150.3 | 150.8 |
| 155.4 | 155.4 | 156.6 | 155.4 |
| 158.2 | 158.2 | 161.9 | 158.2 |
| 161.9 | 163.1 | 162.5 | 162.7 |
| 163.3 | 163.3 | 165.4 | 163.3 |
| 165.4 | 166.1 | 167.2 | 166.1 |
| 167.2 | 167.4 | 167.5 | 167.4 |
| 167.5 | 167.8 | 167.7 | 167.8 |
| 167.8 | 169.5 | 169.4 | 169.5 |
| 169.5 | 171.5 | 171.5 | 170.4 |
| 171.5 | 175.2 | 175.2 | 175.2 |
| 175.2 | 176.8 | 176.4 | 176.6 |
| 177.0 | 178.1 | 177.0 | 178.1 |
| 178.1 | 179.4 | 181.4 | 179.0 |
| 181.4 | 183.4 | 182.8 | 182.5 |
| 183.7 | 184.2 | 183.7 | 183.7 |
| 184.2 | 184.3 | 184.8 | 184.2 |
| 184.8 | 186.8 | 186.9 | 186.4 |
| 189.4 | 190.0 | 189.4 | 190.0 |
| 190.0 | 191.3 | 190.9 | 190.4 |
| 193.3 | 195.1 | 193.3 | 195.1 |
| 195.1 | 197.1 | 195.1 | 195.1 |
| 197.1 | 197.4 | 197.7 | 197.1 |
| 197.7 | 204.1 | 204.1 | 197.7 |
| 204.1 | 206.1 | 206.1 | 204.1 |
| 206.1 | 206.1 | 206.1 | 206.1 |
| 206.1 | 206.5 | 207.0 | 206.3 |
| 207.0 | 213.9 | 215.9 | 215.6 |
| 215.9 | 216.4 | 217.1 | 216.0 |
| 217.1 | 218.8 | 219.3 | 220.7 |
| 220.7 | 220.7 | 220.7 | 220.9 |
| 221.5 | 221.9 | 221.5 | 221.9 |
| 221.9 | 225.7 | 224.5 | 225.7 |
| 225.7 | 226.2 | 228.7 | 225.7 |
| 231.0 | 231.0 | 231.0 | 231.0 |
| 232.5 | 232.5 | 233.3 | 232.5 |
| 233.3 | 234.5 | 234.9 | 233.6 |
| 235.2 | 235.2 | 235.2 | 235.2 |
| 236.8 | 236.8 | 236.8 | 236.8 |
| 237.4 | 237.4 | 237.4 | 238.2 |
| 240.4 | 240.4 | 240.5 | 240.4 |
| 240.7 | 240.7 | 240.7 | 241.5 |
| 243.4 | 243.5 | 243.4 | 245.0 |
| 247.1 | 247.6 | 247.1 | 247.6 |
| 247.6 | 247.7 | 247.9 | 248.0 |
| 253.9 | 254.9 | 253.9 | 254.5 |
| 257.5 | 257.7 | 257.5 | 257.6 |
| 266.7 | 266.7 | 267.8 | 266.7 |
| 267.8 | 268.1 | 269.8 | 269.4 |
| 269.8 | 269.8 | 270.6 | 272.0 |
| 273.8 | 273.8 | 273.9 | 273.8 |
| 275.8 | 279.5 | 275.8 | 276.3 |
| 284.3 | 284.3 | 284.3 | 284.3 |
| 288.5 | 288.5 | 288.5 | 288.5 |
| 407.6 | 407.6 | 408.1 | 407.6 |
| 408.2 | 408.2 | 408.5 | 408.2 |
| 461.2 | 461.2 | 461.6 | 461.2 |
| 462.6 | 462.8 | 462.6 | 462.7 |
| 467.6 | 467.6 | 468.8 | 467.6 |
| 468.8 | 491.3 | 497.1 | 475.6 |
| 497.1 | 498.4 | 506.1 | 497.1 |
| 507.6 | 513.0 | 507.6 | 508.3 |
| 565.7 | 566.5 | 565.7 | 566.0 |
| 572.3 | 572.4 | 572.3 | 572.3 |
| 573.1 | 573.1 | 574.1 | 573.1 |
| 574.1 | 574.2 | 578.0 | 574.1 |
| 578.0 | 578.0 | 578.2 | 578.0 |
| 579.0 | 579.0 | 579.0 | 579.0 |
| 587.4 | 587.4 | 587.4 | 587.4 |
| 589.2 | 589.5 | 589.2 | 589.2 |
| 590.4 | 591.7 | 590.4 | 590.5 |
| 591.7 | 591.8 | 593.3 | 591.7 |
| 593.3 | 593.3 | 593.7 | 593.4 |
| 594.4 | 594.4 | 594.8 | 594.4 |
| 594.8 | 596.1 | 596.0 | 594.9 |
| 596.1 | 597.0 | 599.6 | 596.1 |
| 599.6 | 600.8 | 600.8 | 599.7 |
| 600.8 | 603.3 | 603.2 | 600.8 |
| 603.3 | 603.9 | 604.9 | 603.3 |
| 605.9 | 606.6 | 605.9 | 606.6 |
| 606.6 | 609.8 | 608.2 | 608.3 |
| 611.8 | 613.1 | 611.8 | 612.9 |
| 613.4 | 617.0 | 613.4 | 617.0 |
| 617.0 | 619.6 | 617.1 | 620.7 |
| 620.7 | 620.7 | 621.8 | 623.4 |
| 626.2 | 626.5 | 626.2 | 626.6 |
| 634.8 | 635.9 | 634.8 | 638.3 |
| 654.6 | 657.0 | 654.6 | 663.7 |
| 673.0 | 674.2 | 673.0 | 675.0 |
| 676.1 | 676.6 | 676.1 | 676.6 |
| 676.6 | 680.5 | 680.9 | 677.3 |
| 704.2 | 704.9 | 704.2 | 704.9 |
| 704.9 | 705.4 | 712.9 | 707.6 |
| 744.2 | 745.6 | 744.2 | 744.3 |

The Lyddane–Sachs–Teller relation checks the bookkeeping: the product of the squared frequencies with the field, over that without it, has to equal ε(0)/ε∞ along q. Along x the product is 2.615, and 6.752/2.582 = 2.615. Along y the product is 3.228, and 8.412/2.606 = 3.228. Along z the product is 1.867, and 4.780/2.561 = 1.867.

Over all directions the highest polar vibration reaches 746 cm⁻¹, against 744 without the field.

#### Error bars

The response was calculated again on the same structure in HSE06, from a mesh of 2×2×2, to see how much rests on the functional. That run printed:

```
  ε∞ (high-frequency dielectric tensor):
        2.443275     0.000000     0.013261
        0.000000     2.455682     0.000000
        0.013261     0.000000     2.443886
  Born effective charges Z* (e; rows j = field, columns β = displacement):
    site 0:
        -1.40824   -0.89175    0.35498
        -0.93771   -1.64616    0.42257
         0.42743    0.41039   -0.76109
    site 1:
        -1.41704    0.88917    0.35987
         0.93465   -1.62388   -0.41933
         0.43913   -0.40952   -0.76927
    site 2:
        -0.91818    0.28007    0.05989
         0.28086   -0.87164   -0.05489
         0.09256   -0.02317   -0.61889
    site 3:
        -0.91911   -0.26994    0.05225
        -0.27866   -0.83489    0.04019
         0.09278    0.02028   -0.60937
    site 4:
        -0.63303   -0.03338   -0.08784
        -0.03513   -0.61397   -0.13099
        -0.06940   -0.10231   -0.93331
    site 5:
        -0.64968    0.03163   -0.10300
         0.03448   -0.62502    0.12334
        -0.07969    0.10286   -0.96355
    site 6:
        -0.74841    0.28153    0.01557
         0.23749   -0.97825   -0.01283
         0.02609   -0.06230   -0.65267
    site 7:
        -0.77107   -0.29699    0.02010
        -0.24474   -0.99261    0.00333
         0.03620    0.05363   -0.64488
    site 8:
        -0.63303    0.03338   -0.08784
         0.03513   -0.61397    0.13099
        -0.06940    0.10231   -0.93331
    site 9:
        -0.65769   -0.00319   -0.11802
        -0.01366   -0.63195   -0.11950
        -0.06688   -0.09304   -0.90602
    site 10:
        -0.92036   -0.20858    0.04195
        -0.25300   -0.84065    0.07441
         0.09081    0.03258   -0.60968
    site 11:
        -0.91911    0.26994    0.05225
         0.27866   -0.83489   -0.04019
         0.09278   -0.02028   -0.60937
    site 12:
        -0.86461   -0.28612    0.02596
        -0.23669   -1.00206    0.03283
         0.00543    0.07407   -0.68024
    site 13:
        -0.68400   -0.00000   -0.18084
        -0.00000   -0.62159    0.00000
        -0.16199    0.00000   -0.96246
    site 14:
        -0.64673   -0.00000   -0.05886
        -0.00000   -0.61445    0.00000
        -0.06062    0.00000   -0.95329
    site 15:
        -0.96041   -0.00000   -0.52378
        -0.00000   -0.60591    0.00000
        -0.63801    0.00000   -1.54006
    site 16:
        -0.99646   -0.64806    0.17247
        -0.57403   -1.32506    0.19903
         0.14119    0.23808   -0.59086
    site 17:
        -1.40824    0.89175    0.35498
         0.93771   -1.64616   -0.42257
         0.42743   -0.41039   -0.76109
    site 18:
        -0.74841   -0.28153    0.01557
        -0.23749   -0.97825    0.01283
         0.02609    0.06230   -0.65267
    site 19:
        -1.36580   -0.82447    0.31969
        -0.86120   -1.60946    0.40072
         0.37444    0.40638   -0.75488
    site 20:
        -0.93184   -0.21938    0.02939
        -0.24427   -0.85008    0.04698
         0.08324    0.02415   -0.60575
    site 21:
        -0.92036    0.20858    0.04195
         0.25300   -0.84065   -0.07441
         0.09081   -0.03258   -0.60968
    site 22:
        -1.36580    0.82447    0.31969
         0.86120   -1.60946   -0.40072
         0.37444   -0.40638   -0.75488
    site 23:
        -1.48320   -0.92219    0.39163
        -0.99425   -1.71978    0.47014
         0.43845    0.45531   -0.77235
    site 24:
        -0.78934   -0.00000   -0.45804
        -0.00000   -0.59397    0.00000
        -0.29640    0.00000   -1.66394
    site 25:
        -0.78398   -0.00000   -0.16871
        -0.00000   -0.67805    0.00000
        -0.11066    0.00000   -1.04391
    site 26:
        -0.65769    0.00319   -0.11802
         0.01366   -0.63195    0.11950
        -0.06688    0.09304   -0.90602
    site 27:
        -0.64514    0.01435   -0.10544
         0.00033   -0.62940   -0.10563
        -0.05976   -0.08094   -0.92717
    site 28:
        -0.64968   -0.03163   -0.10300
        -0.03448   -0.62502   -0.12334
        -0.07969   -0.10286   -0.96355
    site 29:
        -0.64514   -0.01435   -0.10544
        -0.00033   -0.62940    0.10563
        -0.05976    0.08094   -0.92717
    site 30:
        -0.93184    0.21938    0.02939
         0.24427   -0.85008   -0.04698
         0.08324   -0.02415   -0.60575
    site 31:
        -0.91818   -0.28007    0.05989
        -0.28086   -0.87164    0.05489
         0.09256    0.02317   -0.61889
    site 32:
        -0.68523   -0.00000   -0.18096
        -0.00000   -0.61508    0.00000
        -0.16012    0.00000   -0.94336
    site 33:
        -0.99646    0.64806    0.17247
         0.57403   -1.32506   -0.19903
         0.14119   -0.23808   -0.59086
    site 34:
        -0.75966   -0.00000   -0.17532
        -0.00000   -0.68140    0.00000
        -0.21921    0.00000   -1.05402
    site 35:
        -0.68891   -0.00000   -0.09867
        -0.00000   -0.61716    0.00000
        -0.09889    0.00000   -0.97737
    site 36:
        -1.41704   -0.88917    0.35987
        -0.93465   -1.62388    0.41933
         0.43913    0.40952   -0.76927
    site 37:
        -0.86461    0.28612    0.02596
         0.23669   -1.00206   -0.03283
         0.00543   -0.07407   -0.68024
    site 38:
        -1.48320    0.92219    0.39163
         0.99425   -1.71978   -0.47014
         0.43845   -0.45531   -0.77235
    site 39:
        -0.77107    0.29699    0.02010
         0.24474   -0.99261   -0.00333
         0.03620   -0.05363   -0.64488
    site 40:
         4.64853   -0.00000   -0.09806
        -0.00000    4.75553   -0.00000
        -0.11810   -0.00000    4.14539
    site 41:
         5.39460   -0.00000    0.14253
        -0.00000    5.53250   -0.00000
         0.13707   -0.00000    5.18686
    site 42:
         4.44111   -0.00000   -0.20901
        -0.00000    4.64892   -0.00000
        -0.31959   -0.00000    3.97471
    site 43:
         4.39643   -0.00000   -0.17442
        -0.00000    4.62021   -0.00000
        -0.30005   -0.00000    4.02927
    site 44:
         4.43065   -0.15146   -0.15956
        -0.09536    4.76507   -0.03830
        -0.39872   -0.01694    3.83744
    site 45:
         4.43065    0.15146   -0.15956
         0.09536    4.76507    0.03830
        -0.39872    0.01694    3.83744
    site 46:
         4.45802    0.15935   -0.17783
         0.11410    4.76500    0.02688
        -0.40001    0.03845    3.86364
    site 47:
         4.45802   -0.15935   -0.17783
        -0.11410    4.76500   -0.02688
        -0.40001   -0.03845    3.86364
  Z* charge neutrality: 1.114e-4 e pre-enforcement
```

Its mean ε∞ is 2.4476, and its Born charges differ from the first run's by at most 0.083 e.

The mean of ε∞ is 2.58 ± 0.02. Worked out again, it changes by 0.011 with ε∞ raised by the program's estimate of its error. With the field's response in HSE06 instead it is 2.45, which the error bar leaves out.

The mean static permittivity is 6.65 ± 0.16. Worked out again, it changes by 0.040 with every frequency raised by 0.36%, as the tests moved the first frozen mode, with its noise added in quadrature; by 0.145 with the Born charges raised by the program's estimate of their error; by 0.011 with ε∞ raised by the program's estimate of its error. In quadrature those give 0.151. With the field's response in HSE06 instead it is 6.63, which the error bar leaves out.

The error bars are numerical, and rounded up. They leave out the functional's own error, which is usually the larger, and all effects of temperature.

### Ordering F1-1 (P1)

#### The electrons' response

A steady field polarises the electrons while the nuclei stay where they are. Density-functional perturbation theory gives that response, local fields included, here in r²SCAN in our DFT code, starting from a mesh of 3×3×2 k-points. The cell is the one that was relaxed for the vibrations, in r²SCAN+rVV10, and the axes are its Cartesian ones. The gap in this run is 2.63 eV.

It returned the following, as our script lays it out, with the sites numbered from 0 in the order F1, F2, F3, F4, F5, F6, F7, F8, F9, F10, F11, F12, F13, F14, F15, F16, F17, F18, F19, F20, F21, F22, F23, F24, F25, F26, F27, F28, F29, F30, F31, F32, F33, F34, F35, F36, F37, F38, F39, F40, Sb1, Ta1, Bi1, Bi2, Bi3, Bi4, Bi5, Bi6.

```
  ε∞ (high-frequency dielectric tensor):
        2.600259    -0.003582     0.001159
       -0.003582     2.591615     0.001893
        0.001159     0.001893     2.554201
  Born effective charges Z* (e; rows j = field, columns β = displacement):
    site 0:
         -0.718736     0.431045    -0.132701
          0.427894    -2.185793     0.482035
         -0.121623     0.549327    -0.769391
    site 1:
         -2.385461    -0.263027     0.560670
         -0.252288    -0.655121     0.069025
          0.581790     0.093316    -0.700973
    site 2:
         -1.093957    -0.137257     0.062978
         -0.096310    -0.674381    -0.009017
          0.053346     0.046269    -0.563997
    site 3:
         -0.640100     0.100986    -0.034862
          0.040792    -1.078984     0.072780
          0.033504     0.115182    -0.617358
    site 4:
         -0.620510     0.021424     0.028036
         -0.000690    -0.618463    -0.157956
          0.038322    -0.115618    -0.895890
    site 5:
         -0.630357    -0.004172    -0.130734
          0.001721    -0.648089    -0.047611
         -0.098520    -0.016967    -0.914708
    site 6:
         -1.151030     0.007028     0.020678
         -0.036704    -0.619242     0.003594
          0.073060    -0.041591    -0.614589
    site 7:
         -0.708168     0.155355    -0.008541
          0.201973    -1.161332     0.033889
         -0.047473     0.055710    -0.699503
    site 8:
         -0.729445    -0.064989    -0.370338
         -0.129668    -0.678663    -0.295800
         -0.469425    -0.186070    -1.603292
    site 9:
         -0.564926    -0.058711    -0.086599
          0.003545    -0.788706    -0.430903
          0.017404    -0.489184    -1.669344
    site 10:
         -0.526308     0.203429    -0.049793
          0.167822    -1.734976     0.351916
         -0.003444     0.348358    -0.593335
    site 11:
         -1.629502    -0.293850     0.346604
         -0.219601    -0.585881     0.054714
          0.318648     0.116517    -0.562006
    site 12:
         -0.659324     0.150474    -0.000226
          0.200325    -1.032760     0.031303
         -0.046362     0.096654    -0.630860
    site 13:
         -0.627681    -0.047575    -0.103652
         -0.044122    -0.683890    -0.166780
         -0.105264    -0.173385    -0.939233
    site 14:
         -0.672764    -0.048202    -0.076335
         -0.050684    -0.742470    -0.130835
         -0.060107    -0.083224    -1.098043
    site 15:
         -0.629773    -0.037320    -0.106137
         -0.040214    -0.644640    -0.148892
         -0.107245    -0.143718    -0.979714
    site 16:
         -0.676936     0.169706    -0.001519
          0.209414    -1.067409     0.013135
         -0.047575     0.049664    -0.644233
    site 17:
         -2.331639    -0.224916     0.515528
         -0.249808    -0.672753     0.066113
          0.568541     0.100117    -0.782468
    site 18:
         -0.658270     0.152567     0.005690
          0.211385    -1.088697     0.030449
         -0.042692     0.052936    -0.606925
    site 19:
         -0.733405     0.445762    -0.145746
          0.471520    -2.426751     0.568905
         -0.129015     0.627411    -0.772452
    site 20:
         -0.650439     0.103873    -0.038704
          0.055929    -1.143272     0.073909
          0.021799     0.079976    -0.571663
    site 21:
         -1.095474    -0.137289     0.055651
         -0.117223    -0.614995     0.029480
          0.085142     0.086126    -0.622705
    site 22:
         -2.363327    -0.252785     0.539019
         -0.231919    -0.608989     0.072862
          0.582410     0.117965    -0.753913
    site 23:
         -0.710860     0.439992    -0.143789
          0.440874    -2.306278     0.535775
         -0.110401     0.582640    -0.721743
    site 24:
         -0.634427    -0.044636    -0.063808
         -0.046899    -0.666891    -0.093285
         -0.057579    -0.077971    -0.931165
    site 25:
         -0.609801    -0.027183    -0.039895
         -0.026392    -0.603859    -0.045130
         -0.036848    -0.060837    -0.977738
    site 26:
         -0.623557    -0.014030    -0.148474
         -0.003242    -0.569097     0.002096
         -0.128383    -0.014373    -0.944136
    site 27:
         -0.639934     0.002788     0.005433
          0.002004    -0.663425    -0.163061
          0.037274    -0.119937    -0.919735
    site 28:
         -0.632250    -0.006148     0.021711
         -0.008294    -0.624546    -0.125762
          0.041165    -0.085676    -0.912108
    site 29:
         -0.647627    -0.005415    -0.143793
         -0.006713    -0.625526    -0.033522
         -0.122462     0.009656    -0.912720
    site 30:
         -1.131391    -0.137268     0.070239
         -0.096622    -0.661902    -0.002754
          0.072541     0.067991    -0.584908
    site 31:
         -0.652029     0.089269    -0.021838
          0.055586    -1.116130     0.046148
          0.036032     0.083890    -0.582976
    site 32:
         -0.681036    -0.036751    -0.104694
         -0.037014    -0.726420    -0.135064
         -0.124768    -0.175196    -1.052494
    site 33:
         -1.148269     0.014396     0.019125
         -0.036463    -0.579102     0.013689
          0.062679    -0.006068    -0.641423
    site 34:
         -0.626409    -0.044051    -0.095055
         -0.043694    -0.647620    -0.162516
         -0.090996    -0.142930    -0.914534
    site 35:
         -0.634658    -0.049039    -0.066611
         -0.046349    -0.681730    -0.101388
         -0.065652    -0.107275    -0.843184
    site 36:
         -0.720418     0.436771    -0.146520
          0.429006    -2.296132     0.539249
         -0.125663     0.575080    -0.701779
    site 37:
         -1.182970     0.021171     0.005281
         -0.035410    -0.572920     0.013787
          0.071532     0.000672    -0.633972
    site 38:
         -2.370771    -0.254656     0.542797
         -0.257636    -0.627440     0.076733
          0.573386     0.134154    -0.722766
    site 39:
         -1.152654    -0.015876     0.057399
         -0.062765    -0.665348     0.006305
          0.109046    -0.025702    -0.703122
    site 40:
          4.504213    -0.068297    -0.055974
         -0.063544     4.658594    -0.090918
         -0.096191    -0.141566     4.226146
    site 41:
          5.123679    -0.012243    -0.006791
         -0.063567     5.447726     0.022406
         -0.069323    -0.170350     5.198879
    site 42:
          4.517879    -0.002379    -0.103770
         -0.030174     4.548989    -0.149308
         -0.114412    -0.124368     3.769185
    site 43:
          4.676998    -0.213846    -0.069924
         -0.158832     4.277978    -0.190584
         -0.247131    -0.364920     3.890492
    site 44:
          4.531228    -0.014690    -0.118534
         -0.016751     4.302327    -0.162878
         -0.160809    -0.246521     3.942503
    site 45:
          4.512569    -0.053348    -0.091212
         -0.028640     4.442075    -0.140982
         -0.122553    -0.227770     3.940133
    site 46:
          4.731759    -0.173646    -0.082312
         -0.168717     4.499666    -0.124934
         -0.210551    -0.379406     3.676892
    site 47:
          4.698267    -0.202444    -0.067959
         -0.212840     4.613267    -0.100417
         -0.215156    -0.268986     3.662870
  Z* charge neutrality: 0.04664548 e pre-enforcement
  ε∞ is read to err by 0.000117, Z* by 0.000682 e
```

This build chooses its own k-points for the field. Its relative estimates, times the values, put the error of ε∞ at 0.000117 and that of the charges at 0.000682 e.

The principal values of the electronic permittivity ε∞ are 2.554, 2.590 and 2.602, with a mean of 2.582. Their square roots, 1.598, 1.609 and 1.613, are the refractive indices well below the gap and above the vibrations.

#### Born charges

A Born charge Z*(αβ) is the dipole along α that appears for each Å that the atom moves along β, which is also the force along β in a field along α. The charges have to sum to zero over the cell. Our DFT code's raw ones missed that by 0.047 e, which it took off itself. The printed tensors come to the following in e, for one atom of each site:

| Site | Atoms | Mean | Principal values of the symmetric part |
| --- | --- | --- | --- |
| F1 | 1 | -1.225 | -2.47 -0.61 -0.59 |
| F2 | 1 | -1.247 | -2.60 -0.62 -0.53 |
| F3 | 1 | -0.777 | -1.13 -0.64 -0.56 |
| F4 | 1 | -0.779 | -1.11 -0.63 -0.59 |
| F5 | 1 | -0.712 | -0.96 -0.62 -0.56 |
| F6 | 1 | -0.731 | -0.96 -0.65 -0.59 |
| F7 | 1 | -0.795 | -1.16 -0.64 -0.59 |
| F8 | 1 | -0.856 | -1.23 -0.70 -0.64 |
| F9 | 1 | -1.004 | -1.83 -0.62 -0.56 |
| F10 | 1 | -1.008 | -1.87 -0.60 -0.56 |
| F11 | 1 | -0.952 | -1.86 -0.52 -0.47 |
| F12 | 1 | -0.926 | -1.79 -0.53 -0.46 |
| F13 | 1 | -0.774 | -1.11 -0.62 -0.59 |
| F14 | 1 | -0.750 | -1.05 -0.60 -0.59 |
| F15 | 1 | -0.838 | -1.14 -0.73 -0.65 |
| F16 | 1 | -0.751 | -1.06 -0.60 -0.59 |
| F17 | 1 | -0.796 | -1.15 -0.64 -0.60 |
| F18 | 1 | -1.262 | -2.54 -0.64 -0.61 |
| F19 | 1 | -0.785 | -1.16 -0.60 -0.59 |
| F20 | 1 | -1.311 | -2.73 -0.62 -0.58 |
| F21 | 1 | -0.788 | -1.17 -0.64 -0.56 |
| F22 | 1 | -0.778 | -1.14 -0.64 -0.56 |
| F23 | 1 | -1.242 | -2.57 -0.59 -0.56 |
| F24 | 1 | -1.246 | -2.60 -0.60 -0.54 |
| F25 | 1 | -0.744 | -0.97 -0.66 -0.60 |
| F26 | 1 | -0.730 | -0.99 -0.62 -0.58 |
| F27 | 1 | -0.712 | -1.00 -0.58 -0.56 |
| F28 | 1 | -0.741 | -0.98 -0.64 -0.60 |
| F29 | 1 | -0.723 | -0.95 -0.64 -0.58 |
| F30 | 1 | -0.729 | -0.97 -0.63 -0.59 |
| F31 | 1 | -0.793 | -1.17 -0.64 -0.57 |
| F32 | 1 | -0.784 | -1.13 -0.65 -0.57 |
| F33 | 1 | -0.820 | -1.15 -0.67 -0.65 |
| F34 | 1 | -0.790 | -1.15 -0.64 -0.58 |
| F35 | 1 | -0.730 | -1.01 -0.60 -0.58 |
| F36 | 1 | -0.720 | -0.92 -0.64 -0.60 |
| F37 | 1 | -1.239 | -2.58 -0.61 -0.53 |
| F38 | 1 | -0.797 | -1.19 -0.63 -0.57 |
| F39 | 1 | -1.240 | -2.58 -0.60 -0.54 |
| F40 | 1 | -0.840 | -1.17 -0.70 -0.65 |
| Sb1 | 1 | 4.463 | 4.17 4.52 4.70 |
| Ta1 | 1 | 5.257 | 5.10 5.20 5.47 |
| Bi1 | 1 | 4.279 | 3.73 4.53 4.57 |
| Bi2 | 1 | 4.282 | 3.69 4.40 4.75 |
| Bi3 | 1 | 4.259 | 3.82 4.38 4.57 |
| Bi4 | 1 | 4.298 | 3.86 4.50 4.53 |
| Bi5 | 1 | 4.303 | 3.57 4.51 4.82 |
| Bi6 | 1 | 4.325 | 3.60 4.51 4.87 |

The mean Born charges are -0.89 on F (nominally -1), +4.46 on Sb (nominally +5), +5.26 on Ta (nominally +5) and +4.29 on Bi (nominally +5). A Born charge differs from the ion's own charge because electrons shift along the bonds as their lengths change. The nominal charges are only those assumed for the formula, and needn't be the ions' own.

#### The lattice's part

In a slow field the ions move too, along the modes that were calculated for the vibrations at Γ. A mode with the mass-weighted eigenvector e has the dipole p(α) = Σ Z*(αβ) e(β)/√m, summed over the atoms, and adds 4π(e²/4πε₀) p(α) p(β)/(V ω²) to the permittivity, where e²/4πε₀ = 14.400 eV Å.

For the mode that adds most, at 153 cm⁻¹ (A), |p|² is 0.31298 e²/amu, ω² is 0.08617 eV/Å²/amu and V is 654.90 Å³. So it adds 4π × 14.400 × 0.31298/(654.90 × 0.08617) = 1.004 to the trace, or 0.335 to the mean. All the real modes that carry a dipole follow.

| cm⁻¹ | Symmetry | Dipole p (e/√amu) | Δε xx | yy | zz | yz | xz | xy | Mean |
| --- | --- | --- | --- | --- | --- | --- | --- | --- | --- |
| 39.1 | A | 0.0148 -0.0099 0.0002 | 0.011 | 0.005 | 0.000 | 0.000 | 0.000 | -0.007 | 0.005 |
| 39.6 | A | -0.0041 -0.0044 0.0008 | 0.001 | 0.001 | 0.000 | 0.000 | 0.000 | 0.001 | 0.001 |
| 48.8 | A | 0.0022 -0.0019 0.0073 | 0.000 | 0.000 | 0.002 | 0.000 | 0.001 | 0.000 | 0.001 |
| 49.7 | A | 0.0148 -0.0044 -0.0031 | 0.007 | 0.001 | 0.000 | 0.000 | -0.001 | -0.002 | 0.003 |
| 52.2 | A | -0.0065 0.0153 0.0028 | 0.001 | 0.006 | 0.000 | 0.001 | -0.001 | -0.003 | 0.003 |
| 55.0 | A | 0.0147 -0.0056 -0.0007 | 0.005 | 0.001 | 0.000 | 0.000 | 0.000 | -0.002 | 0.002 |
| 57.2 | A | 0.0219 0.0138 -0.0153 | 0.011 | 0.004 | 0.005 | -0.005 | -0.008 | 0.007 | 0.007 |
| 57.4 | A | -0.0404 0.0249 0.0100 | 0.037 | 0.014 | 0.002 | 0.006 | -0.009 | -0.023 | 0.018 |
| 59.5 | A | 0.0466 -0.0063 -0.0163 | 0.046 | 0.001 | 0.006 | 0.002 | -0.016 | -0.006 | 0.017 |
| 60.7 | A | -0.0211 -0.0141 0.0076 | 0.009 | 0.004 | 0.001 | -0.002 | -0.003 | 0.006 | 0.005 |
| 62.5 | A | 0.0055 0.0050 0.0154 | 0.001 | 0.000 | 0.005 | 0.001 | 0.002 | 0.001 | 0.002 |
| 63.2 | A | -0.0152 0.0002 -0.0278 | 0.004 | 0.000 | 0.015 | 0.000 | 0.008 | 0.000 | 0.006 |
| 70.5 | A | -0.0027 -0.0290 -0.0181 | 0.000 | 0.013 | 0.005 | 0.008 | 0.001 | 0.001 | 0.006 |
| 75.2 | A | -0.0136 0.0138 -0.0163 | 0.002 | 0.003 | 0.004 | -0.003 | 0.003 | -0.002 | 0.003 |
| 79.8 | A | 0.0060 -0.0181 0.0091 | 0.000 | 0.004 | 0.001 | -0.002 | 0.001 | -0.001 | 0.002 |
| 84.6 | A | 0.0742 -0.0606 -0.0005 | 0.058 | 0.039 | 0.000 | 0.000 | 0.000 | -0.047 | 0.032 |
| 88.5 | A | 0.2293 -0.1541 0.0126 | 0.504 | 0.228 | 0.002 | -0.019 | 0.028 | -0.339 | 0.244 |
| 88.7 | A | -0.2152 0.1446 0.0103 | 0.443 | 0.200 | 0.001 | 0.014 | -0.021 | -0.297 | 0.214 |
| 90.8 | A | 0.0558 -0.0020 0.0079 | 0.028 | 0.000 | 0.001 | 0.000 | 0.004 | -0.001 | 0.010 |
| 94.6 | A | 0.0505 -0.0349 -0.0014 | 0.021 | 0.010 | 0.000 | 0.000 | -0.001 | -0.015 | 0.011 |
| 95.9 | A | -0.0144 0.0387 -0.0053 | 0.002 | 0.012 | 0.000 | -0.002 | 0.001 | -0.005 | 0.005 |
| 100.0 | A | -0.0142 0.1004 -0.0058 | 0.002 | 0.076 | 0.000 | -0.004 | 0.001 | -0.011 | 0.026 |
| 100.6 | A | 0.0860 0.0589 -0.0312 | 0.055 | 0.026 | 0.007 | -0.014 | -0.020 | 0.038 | 0.029 |
| 102.4 | A | 0.1126 0.1467 0.0865 | 0.091 | 0.154 | 0.054 | 0.091 | 0.070 | 0.118 | 0.100 |
| 103.5 | A | -0.0257 -0.0638 0.0113 | 0.005 | 0.029 | 0.001 | -0.005 | -0.002 | 0.012 | 0.011 |
| 104.8 | A | 0.0417 0.0579 0.0043 | 0.012 | 0.023 | 0.000 | 0.002 | 0.001 | 0.017 | 0.012 |
| 112.2 | A | 0.0015 -0.0177 0.0076 | 0.000 | 0.002 | 0.000 | -0.001 | 0.000 | 0.000 | 0.001 |
| 113.0 | A | 0.0559 0.0826 -0.0393 | 0.018 | 0.040 | 0.009 | -0.019 | -0.013 | 0.027 | 0.023 |
| 114.9 | A | 0.0421 0.0205 -0.0247 | 0.010 | 0.002 | 0.003 | -0.003 | -0.006 | 0.005 | 0.005 |
| 119.5 | A | 0.0376 -0.0041 -0.0152 | 0.007 | 0.000 | 0.001 | 0.000 | -0.003 | -0.001 | 0.003 |
| 120.6 | A | 0.1012 -0.0383 -0.0112 | 0.053 | 0.008 | 0.001 | 0.002 | -0.006 | -0.020 | 0.020 |
| 122.7 | A | 0.1053 -0.0460 -0.0307 | 0.055 | 0.011 | 0.005 | 0.007 | -0.016 | -0.024 | 0.024 |
| 123.1 | A | 0.1302 0.2653 -0.1202 | 0.084 | 0.349 | 0.072 | -0.158 | -0.078 | 0.171 | 0.168 |
| 124.9 | A | 0.0451 -0.0518 0.0413 | 0.010 | 0.013 | 0.008 | -0.010 | 0.009 | -0.011 | 0.010 |
| 126.2 | A | 0.0323 -0.0658 0.0273 | 0.005 | 0.020 | 0.004 | -0.008 | 0.004 | -0.010 | 0.010 |
| 130.5 | A | 0.3062 -0.0780 -0.0166 | 0.414 | 0.027 | 0.001 | 0.006 | -0.022 | -0.105 | 0.147 |
| 132.1 | A | -0.2070 0.1091 0.0325 | 0.184 | 0.051 | 0.005 | 0.015 | -0.029 | -0.097 | 0.080 |
| 134.4 | A | 0.0234 -0.0907 0.0583 | 0.002 | 0.034 | 0.014 | -0.022 | 0.006 | -0.009 | 0.017 |
| 134.9 | A | -0.1810 0.1842 -0.0386 | 0.135 | 0.140 | 0.006 | -0.029 | 0.029 | -0.138 | 0.094 |
| 137.3 | A | 0.0218 0.1057 -0.0745 | 0.002 | 0.045 | 0.022 | -0.031 | -0.006 | 0.009 | 0.023 |
| 139.6 | A | 0.1014 0.1433 -0.1008 | 0.040 | 0.079 | 0.039 | -0.056 | -0.039 | 0.056 | 0.053 |
| 141.4 | A | 0.0113 0.0185 -0.0459 | 0.000 | 0.001 | 0.008 | -0.003 | -0.002 | 0.001 | 0.003 |
| 142.9 | A | -0.1136 -0.2577 0.0745 | 0.047 | 0.244 | 0.020 | -0.071 | -0.031 | 0.108 | 0.104 |
| 145.1 | A | -0.0653 0.0469 -0.0505 | 0.015 | 0.008 | 0.009 | -0.008 | 0.012 | -0.011 | 0.011 |
| 145.7 | A | -0.0016 0.0481 -0.0573 | 0.000 | 0.008 | 0.012 | -0.010 | 0.000 | 0.000 | 0.007 |
| 148.7 | A | 0.0335 0.0293 0.0080 | 0.004 | 0.003 | 0.000 | 0.001 | 0.001 | 0.003 | 0.002 |
| 149.6 | A | 0.0158 -0.0622 -0.0516 | 0.001 | 0.013 | 0.009 | 0.011 | -0.003 | -0.003 | 0.008 |
| 153.1 | A | -0.1534 -0.4698 0.2621 | 0.075 | 0.708 | 0.220 | -0.395 | -0.129 | 0.231 | 0.335 |
| 153.8 | A | -0.1262 0.1491 -0.1199 | 0.051 | 0.071 | 0.046 | -0.057 | 0.048 | -0.060 | 0.056 |
| 157.1 | A | -0.4593 -0.1681 0.2559 | 0.642 | 0.086 | 0.199 | -0.131 | -0.358 | 0.235 | 0.309 |
| 161.3 | A | -0.3796 0.3254 -0.0938 | 0.416 | 0.306 | 0.025 | -0.088 | 0.103 | -0.357 | 0.249 |
| 163.8 | A | 0.1664 -0.0189 -0.0647 | 0.077 | 0.001 | 0.012 | 0.003 | -0.030 | -0.009 | 0.030 |
| 165.9 | A | -0.0293 -0.1001 -0.0014 | 0.002 | 0.027 | 0.000 | 0.000 | 0.000 | 0.008 | 0.010 |
| 167.8 | A | -0.1450 0.2332 0.0444 | 0.056 | 0.145 | 0.005 | 0.028 | -0.017 | -0.090 | 0.069 |
| 168.7 | A | 0.1380 -0.0619 -0.0698 | 0.050 | 0.010 | 0.013 | 0.011 | -0.025 | -0.023 | 0.024 |
| 169.2 | A | 0.2875 0.0965 0.1835 | 0.217 | 0.024 | 0.088 | 0.047 | 0.139 | 0.073 | 0.110 |
| 173.9 | A | -0.0655 0.2009 0.2866 | 0.011 | 0.100 | 0.204 | 0.143 | -0.047 | -0.033 | 0.105 |
| 175.2 | A | -0.1354 -0.2212 -0.2135 | 0.045 | 0.120 | 0.112 | 0.116 | 0.071 | 0.073 | 0.092 |
| 176.6 | A | -0.1612 0.0666 -0.0306 | 0.063 | 0.011 | 0.002 | -0.005 | 0.012 | -0.026 | 0.025 |
| 178.3 | A | -0.0252 0.0741 -0.0366 | 0.002 | 0.013 | 0.003 | -0.006 | 0.002 | -0.004 | 0.006 |
| 179.0 | A | -0.0015 -0.0601 -0.1128 | 0.000 | 0.008 | 0.030 | 0.016 | 0.000 | 0.000 | 0.013 |
| 181.0 | A | 0.0835 -0.1066 0.0206 | 0.016 | 0.026 | 0.001 | -0.005 | 0.004 | -0.020 | 0.014 |
| 183.7 | A | -0.0015 -0.0429 0.0061 | 0.000 | 0.004 | 0.000 | -0.001 | 0.000 | 0.000 | 0.001 |
| 185.6 | A | -0.0962 -0.1427 -0.0599 | 0.020 | 0.044 | 0.008 | 0.019 | 0.013 | 0.030 | 0.024 |
| 187.7 | A | 0.1013 0.0428 -0.0775 | 0.022 | 0.004 | 0.013 | -0.007 | -0.017 | 0.009 | 0.013 |
| 189.6 | A | -0.0172 -0.0927 -0.2223 | 0.001 | 0.018 | 0.103 | 0.043 | 0.008 | 0.003 | 0.041 |
| 191.6 | A | 0.1264 -0.1678 -0.0507 | 0.033 | 0.058 | 0.005 | 0.017 | -0.013 | -0.043 | 0.032 |
| 194.6 | A | 0.1864 -0.0844 -0.1723 | 0.069 | 0.014 | 0.059 | 0.029 | -0.064 | -0.031 | 0.047 |
| 195.3 | A | 0.0932 -0.2415 0.0960 | 0.017 | 0.115 | 0.018 | -0.046 | 0.018 | -0.044 | 0.050 |
| 196.4 | A | 0.0614 -0.0072 0.0244 | 0.007 | 0.000 | 0.001 | 0.000 | 0.003 | -0.001 | 0.003 |
| 198.7 | A | 0.1573 0.0402 0.1911 | 0.047 | 0.003 | 0.070 | 0.015 | 0.057 | 0.012 | 0.040 |
| 204.7 | A | 0.0532 0.0111 -0.0796 | 0.005 | 0.000 | 0.011 | -0.002 | -0.008 | 0.001 | 0.006 |
| 205.5 | A | -0.1298 -0.1545 0.1713 | 0.030 | 0.042 | 0.052 | -0.047 | -0.040 | 0.036 | 0.042 |
| 206.6 | A | -0.0352 0.0542 -0.2365 | 0.002 | 0.005 | 0.098 | -0.023 | 0.015 | -0.003 | 0.035 |
| 208.2 | A | 0.1225 -0.0206 -0.1085 | 0.026 | 0.001 | 0.020 | 0.004 | -0.023 | -0.004 | 0.016 |
| 209.8 | A | 0.0300 0.0641 0.0012 | 0.002 | 0.007 | 0.000 | 0.000 | 0.000 | 0.003 | 0.003 |
| 212.2 | A | -0.0904 -0.0442 -0.1320 | 0.014 | 0.003 | 0.029 | 0.010 | 0.020 | 0.007 | 0.015 |
| 220.1 | A | 0.0731 -0.0538 0.0075 | 0.008 | 0.004 | 0.000 | -0.001 | 0.001 | -0.006 | 0.004 |
| 222.2 | A | 0.0739 -0.0017 0.0486 | 0.008 | 0.000 | 0.004 | 0.000 | 0.005 | 0.000 | 0.004 |
| 225.7 | A | 0.1023 0.0295 0.0310 | 0.015 | 0.001 | 0.001 | 0.001 | 0.005 | 0.004 | 0.006 |
| 228.4 | A | 0.0782 -0.0005 0.0593 | 0.009 | 0.000 | 0.005 | 0.000 | 0.007 | 0.000 | 0.005 |
| 229.6 | A | 0.0562 0.0704 0.0058 | 0.005 | 0.007 | 0.000 | 0.001 | 0.000 | 0.006 | 0.004 |
| 231.7 | A | -0.0168 -0.0010 -0.0422 | 0.000 | 0.000 | 0.002 | 0.000 | 0.001 | 0.000 | 0.001 |
| 234.4 | A | -0.0267 -0.0212 0.0203 | 0.001 | 0.001 | 0.001 | -0.001 | -0.001 | 0.001 | 0.001 |
| 235.5 | A | 0.0136 -0.0237 -0.0270 | 0.000 | 0.001 | 0.001 | 0.001 | 0.000 | 0.000 | 0.001 |
| 237.3 | A | 0.0054 -0.0076 0.0333 | 0.000 | 0.000 | 0.001 | 0.000 | 0.000 | 0.000 | 0.001 |
| 238.3 | A | -0.0092 0.0608 -0.0392 | 0.000 | 0.005 | 0.002 | -0.003 | 0.000 | -0.001 | 0.002 |
| 240.0 | A | -0.0242 -0.0514 -0.0722 | 0.001 | 0.003 | 0.007 | 0.005 | 0.002 | 0.002 | 0.004 |
| 242.3 | A | 0.0859 -0.0392 -0.0294 | 0.009 | 0.002 | 0.001 | 0.001 | -0.003 | -0.004 | 0.004 |
| 244.7 | A | 0.0433 -0.0362 0.0642 | 0.002 | 0.002 | 0.005 | -0.003 | 0.003 | -0.002 | 0.003 |
| 246.4 | A | -0.0319 0.0228 -0.0328 | 0.001 | 0.001 | 0.001 | -0.001 | 0.001 | -0.001 | 0.001 |
| 247.1 | A | -0.0087 0.0160 -0.0450 | 0.000 | 0.000 | 0.002 | -0.001 | 0.000 | 0.000 | 0.001 |
| 250.2 | A | 0.0314 -0.0116 0.0662 | 0.001 | 0.000 | 0.005 | -0.001 | 0.002 | 0.000 | 0.002 |
| 254.5 | A | 0.0378 0.0117 0.1041 | 0.002 | 0.000 | 0.013 | 0.001 | 0.005 | 0.001 | 0.005 |
| 260.6 | A | -0.0300 -0.1228 -0.0701 | 0.001 | 0.017 | 0.005 | 0.010 | 0.002 | 0.004 | 0.008 |
| 270.5 | A | -0.1718 0.0849 0.0335 | 0.030 | 0.007 | 0.001 | 0.003 | -0.006 | -0.015 | 0.013 |
| 274.9 | A | -0.0554 -0.0684 -0.1376 | 0.003 | 0.005 | 0.019 | 0.009 | 0.008 | 0.004 | 0.009 |
| 277.5 | A | 0.0163 0.0580 -0.1030 | 0.000 | 0.003 | 0.010 | -0.006 | -0.002 | 0.001 | 0.005 |
| 280.8 | A | -0.0668 -0.1831 0.0525 | 0.004 | 0.032 | 0.003 | -0.009 | -0.003 | 0.012 | 0.013 |
| 285.6 | A | 0.0303 0.0169 0.0398 | 0.001 | 0.000 | 0.001 | 0.001 | 0.001 | 0.000 | 0.001 |
| 297.7 | A | -0.0084 -0.0345 -0.0968 | 0.000 | 0.001 | 0.008 | 0.003 | 0.001 | 0.000 | 0.003 |
| 396.5 | A | -0.0014 0.0242 -0.0077 | 0.000 | 0.000 | 0.000 | 0.000 | 0.000 | 0.000 | 0.000 |
| 418.9 | A | -0.2020 0.0536 0.0400 | 0.017 | 0.001 | 0.001 | 0.001 | -0.003 | -0.005 | 0.006 |
| 455.4 | A | -0.4549 0.4980 -0.0847 | 0.075 | 0.090 | 0.003 | -0.015 | 0.014 | -0.082 | 0.056 |
| 456.2 | A | -0.5122 -0.4130 0.3239 | 0.095 | 0.062 | 0.038 | -0.048 | -0.060 | 0.076 | 0.065 |
| 473.5 | A | 0.8191 -0.2132 -0.1403 | 0.225 | 0.015 | 0.007 | 0.010 | -0.039 | -0.059 | 0.082 |
| 476.2 | A | -0.0211 -0.8545 0.3658 | 0.000 | 0.242 | 0.044 | -0.104 | -0.003 | 0.006 | 0.095 |
| 488.9 | A | -0.0979 -0.0211 0.0380 | 0.003 | 0.000 | 0.000 | 0.000 | -0.001 | 0.001 | 0.001 |
| 516.7 | A | -0.3211 -0.0926 0.1295 | 0.029 | 0.002 | 0.005 | -0.003 | -0.012 | 0.008 | 0.012 |
| 565.0 | A | 0.0526 0.1261 -0.1180 | 0.001 | 0.004 | 0.003 | -0.004 | -0.001 | 0.002 | 0.003 |
| 570.1 | A | -0.1515 -0.2402 0.1023 | 0.005 | 0.013 | 0.002 | -0.006 | -0.004 | 0.008 | 0.007 |
| 572.9 | A | -0.3242 0.2220 -0.0062 | 0.024 | 0.011 | 0.000 | 0.000 | 0.000 | -0.016 | 0.012 |
| 573.4 | A | 0.1078 -0.0628 -0.0341 | 0.003 | 0.001 | 0.000 | 0.000 | -0.001 | -0.002 | 0.001 |
| 574.6 | A | -0.0729 -0.0005 0.0038 | 0.001 | 0.000 | 0.000 | 0.000 | 0.000 | 0.000 | 0.000 |
| 578.2 | A | -0.0390 0.0148 0.0026 | 0.000 | 0.000 | 0.000 | 0.000 | 0.000 | 0.000 | 0.000 |
| 587.6 | A | 0.0804 0.1331 -0.0034 | 0.001 | 0.004 | 0.000 | 0.000 | 0.000 | 0.002 | 0.002 |
| 588.2 | A | 0.1509 0.1549 -0.0138 | 0.005 | 0.005 | 0.000 | 0.000 | 0.000 | 0.005 | 0.003 |
| 589.2 | A | 0.0730 0.1247 -0.0388 | 0.001 | 0.003 | 0.000 | -0.001 | -0.001 | 0.002 | 0.002 |
| 591.3 | A | -0.4703 0.1578 0.0323 | 0.048 | 0.005 | 0.000 | 0.001 | -0.003 | -0.016 | 0.018 |
| 592.2 | A | -0.0080 0.3136 -0.0825 | 0.000 | 0.021 | 0.001 | -0.006 | 0.000 | -0.001 | 0.008 |
| 592.7 | A | -0.2069 -0.0189 0.0144 | 0.009 | 0.000 | 0.000 | 0.000 | -0.001 | 0.001 | 0.003 |
| 593.9 | A | -0.1588 0.0968 -0.0400 | 0.005 | 0.002 | 0.000 | -0.001 | 0.001 | -0.003 | 0.003 |
| 596.4 | A | -0.2501 -0.4391 -0.0453 | 0.013 | 0.041 | 0.000 | 0.004 | 0.002 | 0.023 | 0.018 |
| 597.9 | A | 0.0427 0.0347 -0.0687 | 0.000 | 0.000 | 0.001 | -0.001 | -0.001 | 0.000 | 0.001 |
| 601.6 | A | 0.1163 -0.1969 -0.0531 | 0.003 | 0.008 | 0.001 | 0.002 | -0.001 | -0.005 | 0.004 |
| 603.7 | A | 0.0963 -0.2025 0.0684 | 0.002 | 0.008 | 0.001 | -0.003 | 0.001 | -0.004 | 0.004 |
| 605.1 | A | -0.0758 -0.1407 -0.6013 | 0.001 | 0.004 | 0.074 | 0.017 | 0.009 | 0.002 | 0.026 |
| 606.4 | A | 0.2197 0.1185 0.0216 | 0.010 | 0.003 | 0.000 | 0.001 | 0.001 | 0.005 | 0.004 |
| 611.6 | A | -0.1168 -0.1837 -0.6043 | 0.003 | 0.007 | 0.073 | 0.022 | 0.014 | 0.004 | 0.028 |
| 612.3 | A | -0.0314 -0.0196 0.0644 | 0.000 | 0.000 | 0.001 | 0.000 | 0.000 | 0.000 | 0.000 |
| 614.1 | A | -0.0171 0.0014 -0.2109 | 0.000 | 0.000 | 0.009 | 0.000 | 0.001 | 0.000 | 0.003 |
| 616.6 | A | -0.0391 -0.1675 -0.2077 | 0.000 | 0.006 | 0.009 | 0.007 | 0.002 | 0.001 | 0.005 |
| 623.0 | A | 0.0190 0.0875 -0.1533 | 0.000 | 0.001 | 0.005 | -0.003 | -0.001 | 0.000 | 0.002 |
| 635.8 | A | -0.1473 -0.1732 0.0335 | 0.004 | 0.006 | 0.000 | -0.001 | -0.001 | 0.005 | 0.003 |
| 666.8 | A | -0.2481 -0.1474 -0.4281 | 0.010 | 0.004 | 0.031 | 0.011 | 0.018 | 0.006 | 0.015 |
| 674.4 | A | -0.0573 0.2588 -0.0963 | 0.001 | 0.011 | 0.002 | -0.004 | 0.001 | -0.002 | 0.004 |
| 675.6 | A | 0.4164 -0.2077 -0.1730 | 0.029 | 0.007 | 0.005 | 0.006 | -0.012 | -0.014 | 0.014 |
| 685.0 | A | 0.1211 -0.1455 0.1357 | 0.002 | 0.003 | 0.003 | -0.003 | 0.003 | -0.003 | 0.003 |
| 702.6 | A | 0.1386 0.2699 0.3916 | 0.003 | 0.011 | 0.023 | 0.016 | 0.008 | 0.006 | 0.012 |
| 713.9 | A | -0.1760 -0.2964 0.2864 | 0.005 | 0.013 | 0.012 | -0.013 | -0.007 | 0.008 | 0.010 |
| 751.2 | A | 0.1679 -0.0923 -0.0215 | 0.004 | 0.001 | 0.000 | 0.000 | 0.000 | -0.002 | 0.002 |

With ε∞, the static permittivity is:

```
 7.804  -0.679  -0.460
-0.679   7.228  -0.734
-0.460  -0.734   4.819
```

Its principal values are 4.49, 7.11 and 8.25, with a mean of 6.62, of which the lattice gives 61%. It is the value at fixed cell shape, harmonic and at 0 K.

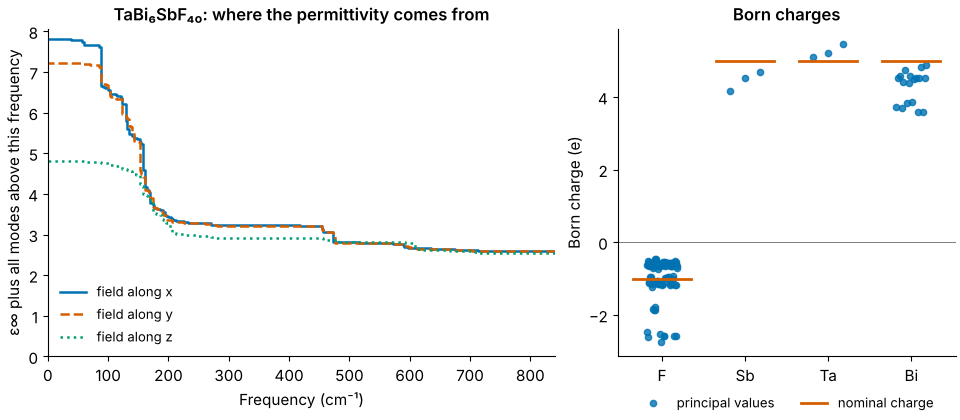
Left: the diagonal entries of the permittivity of ordering F1-1 (P1), as ε∞ plus what each real polar mode adds, summed from the highest mode down, so that they reach the static values at zero frequency. Right: the three principal values of the Born charge of each site, by element.

#### Longitudinal modes

A long longitudinal wave of polarisation carries its own field, which stiffens it. For a wave along the unit vector q, the dynamical matrix gains 4π(e²/4πε₀) (q·p)(q·p)′/(V q·ε∞·q) between any two polar modes. The table has the polar modes' frequencies in cm⁻¹, in order, without that field and for waves along each axis. A row needn't be one mode throughout, since the field mixes them.

| No field | q along x | q along y | q along z |
| --- | --- | --- | --- |
| 39.1 | 39.1 | 39.1 | 39.1 |
| 39.6 | 39.6 | 39.6 | 39.6 |
| 48.8 | 48.8 | 48.8 | 48.8 |
| 49.7 | 49.7 | 49.7 | 49.7 |
| 52.2 | 52.2 | 52.2 | 52.2 |
| 55.0 | 55.0 | 55.0 | 55.0 |
| 57.2 | 57.2 | 57.2 | 57.2 |
| 57.4 | 57.6 | 57.5 | 57.4 |
| 59.5 | 59.6 | 59.5 | 59.5 |
| 60.7 | 60.8 | 60.7 | 60.7 |
| 62.5 | 62.5 | 62.5 | 62.5 |
| 63.2 | 63.2 | 63.2 | 63.3 |
| 70.5 | 70.5 | 70.6 | 70.6 |
| 75.2 | 75.2 | 75.2 | 75.3 |
| 79.8 | 79.8 | 79.8 | 79.8 |
| 84.6 | 84.7 | 84.7 | 84.6 |
| 88.5 | 88.6 | 88.6 | 88.5 |
| 88.7 | 90.6 | 90.5 | 88.7 |
| 90.8 | 93.0 | 90.8 | 90.8 |
| 94.6 | 94.9 | 94.6 | 94.6 |
| 95.9 | 95.9 | 95.9 | 95.9 |
| 100.0 | 100.0 | 100.3 | 100.0 |
| 100.6 | 100.9 | 100.8 | 100.7 |
| 102.4 | 103.1 | 103.1 | 102.8 |
| 103.5 | 103.6 | 103.9 | 103.5 |
| 104.8 | 104.9 | 105.1 | 104.8 |
| 112.2 | 112.2 | 112.2 | 112.2 |
| 113.0 | 113.1 | 113.3 | 113.1 |
| 114.9 | 115.0 | 114.9 | 114.9 |
| 119.5 | 119.6 | 119.5 | 119.6 |
| 120.6 | 120.8 | 120.6 | 120.6 |
| 122.7 | 122.8 | 122.7 | 122.7 |
| 123.1 | 123.7 | 124.6 | 123.7 |
| 124.9 | 124.9 | 125.3 | 125.0 |
| 126.2 | 126.2 | 126.5 | 126.2 |
| 130.5 | 131.4 | 130.6 | 130.5 |
| 132.1 | 133.7 | 132.4 | 132.1 |
| 134.4 | 134.4 | 134.5 | 134.5 |
| 134.9 | 137.0 | 135.8 | 135.0 |
| 137.3 | 137.5 | 137.7 | 137.5 |
| 139.6 | 140.1 | 140.0 | 139.9 |
| 141.4 | 141.4 | 141.4 | 141.5 |
| 142.9 | 143.4 | 144.4 | 143.1 |
| 145.1 | 145.2 | 145.2 | 145.1 |
| 145.7 | 145.7 | 145.8 | 145.9 |
| 148.7 | 148.7 | 148.7 | 148.7 |
| 149.6 | 149.6 | 149.6 | 149.7 |
| 153.1 | 153.3 | 153.7 | 153.6 |
| 153.8 | 154.0 | 156.4 | 154.8 |
| 157.1 | 159.3 | 158.7 | 159.8 |
| 161.3 | 163.4 | 163.8 | 162.0 |
| 163.8 | 165.8 | 165.0 | 164.1 |
| 165.9 | 166.4 | 166.4 | 165.9 |
| 167.8 | 168.1 | 168.6 | 167.8 |
| 168.7 | 168.8 | 169.0 | 168.7 |
| 169.2 | 173.6 | 171.6 | 170.1 |
| 173.9 | 174.5 | 174.5 | 174.7 |
| 175.2 | 176.1 | 176.5 | 176.6 |
| 176.6 | 178.3 | 178.1 | 178.1 |
| 178.3 | 179.0 | 178.9 | 178.5 |
| 179.0 | 180.7 | 180.5 | 181.0 |
| 181.0 | 183.7 | 183.5 | 182.1 |
| 183.7 | 184.7 | 184.3 | 183.7 |
| 185.6 | 186.9 | 187.5 | 185.8 |
| 187.7 | 189.5 | 188.3 | 187.9 |
| 189.6 | 189.8 | 190.2 | 191.3 |
| 191.6 | 192.7 | 193.1 | 192.1 |
| 194.6 | 195.2 | 194.7 | 195.1 |
| 195.3 | 196.3 | 196.4 | 196.3 |
| 196.4 | 197.7 | 198.6 | 196.7 |
| 198.7 | 203.5 | 203.6 | 201.1 |
| 204.7 | 204.8 | 204.7 | 204.8 |
| 205.5 | 206.5 | 206.5 | 205.9 |
| 206.6 | 207.4 | 208.1 | 208.0 |
| 208.2 | 209.8 | 209.5 | 209.8 |
| 209.8 | 211.6 | 212.1 | 211.4 |
| 212.2 | 218.2 | 219.1 | 220.1 |
| 220.1 | 221.1 | 222.2 | 221.2 |
| 222.2 | 223.7 | 223.4 | 224.0 |
| 225.7 | 227.4 | 226.1 | 226.1 |
| 228.4 | 229.3 | 228.4 | 229.3 |
| 229.6 | 231.6 | 230.9 | 229.7 |
| 231.7 | 233.3 | 231.7 | 232.1 |
| 234.4 | 234.9 | 234.5 | 234.5 |
| 235.5 | 235.6 | 235.6 | 235.6 |
| 237.3 | 237.3 | 237.3 | 237.4 |
| 238.3 | 238.3 | 238.8 | 238.5 |
| 240.0 | 240.1 | 240.5 | 240.7 |
| 242.3 | 243.4 | 242.5 | 242.4 |
| 244.7 | 245.2 | 244.9 | 245.1 |
| 246.4 | 246.6 | 246.5 | 246.5 |
| 247.1 | 247.1 | 247.1 | 247.3 |
| 250.2 | 250.3 | 250.2 | 250.6 |
| 254.5 | 254.7 | 254.5 | 255.6 |
| 260.6 | 260.7 | 261.8 | 261.1 |
| 270.5 | 272.7 | 270.9 | 270.5 |
| 274.9 | 275.4 | 275.2 | 275.9 |
| 277.5 | 277.5 | 277.7 | 278.6 |
| 280.8 | 281.2 | 283.5 | 281.1 |
| 285.6 | 285.7 | 285.6 | 285.7 |
| 297.7 | 297.7 | 297.7 | 298.3 |
| 396.5 | 396.5 | 396.5 | 396.5 |
| 418.9 | 419.7 | 419.0 | 419.0 |
| 455.4 | 455.7 | 455.8 | 455.4 |
| 456.2 | 461.3 | 460.8 | 458.7 |
| 473.5 | 476.2 | 473.6 | 473.7 |
| 476.2 | 488.5 | 488.9 | 480.6 |
| 488.9 | 497.4 | 503.0 | 488.9 |
| 516.7 | 522.1 | 517.3 | 517.1 |
| 565.0 | 565.0 | 565.2 | 565.2 |
| 570.1 | 570.3 | 570.9 | 570.3 |
| 572.9 | 573.4 | 573.4 | 572.9 |
| 573.4 | 574.5 | 574.4 | 573.4 |
| 574.6 | 575.7 | 574.6 | 574.6 |
| 578.2 | 578.2 | 578.2 | 578.2 |
| 587.6 | 587.6 | 587.7 | 587.6 |
| 588.2 | 588.4 | 588.4 | 588.2 |
| 589.2 | 589.2 | 589.4 | 589.2 |
| 591.3 | 592.2 | 591.4 | 591.3 |
| 592.2 | 592.4 | 592.7 | 592.2 |
| 592.7 | 593.6 | 593.3 | 592.7 |
| 593.9 | 595.4 | 594.1 | 593.9 |
| 596.4 | 597.9 | 597.9 | 596.4 |
| 597.9 | 600.6 | 600.1 | 597.9 |
| 601.6 | 602.7 | 602.7 | 601.7 |
| 603.7 | 604.2 | 604.7 | 603.7 |
| 605.1 | 605.3 | 606.1 | 606.4 |
| 606.4 | 610.2 | 609.3 | 607.6 |
| 611.6 | 612.3 | 612.3 | 612.3 |
| 612.3 | 614.0 | 614.1 | 613.8 |
| 614.1 | 614.8 | 614.2 | 616.1 |
| 616.6 | 616.9 | 619.8 | 622.2 |
| 623.0 | 623.1 | 623.9 | 629.6 |
| 635.8 | 636.8 | 637.3 | 635.9 |
| 666.8 | 668.0 | 667.3 | 671.0 |
| 674.4 | 674.4 | 675.0 | 674.6 |
| 675.6 | 681.4 | 678.3 | 677.3 |
| 685.0 | 686.3 | 685.9 | 685.7 |
| 702.6 | 703.3 | 704.7 | 706.6 |
| 713.9 | 715.1 | 717.5 | 717.9 |
| 751.2 | 752.1 | 751.5 | 751.2 |

The Lyddane–Sachs–Teller relation checks the bookkeeping: the product of the squared frequencies with the field, over that without it, has to equal ε(0)/ε∞ along q. Along x the product is 3.001, and 7.804/2.600 = 3.001. Along y the product is 2.789, and 7.228/2.592 = 2.789. Along z the product is 1.887, and 4.819/2.554 = 1.887.

Over all directions the highest polar vibration reaches 752 cm⁻¹, against 751 without the field.

#### Error bars

The response was calculated again on the same structure in HSE06, from a mesh of 2×2×2, to see how much rests on the functional. That run printed:

```
  ε∞ (high-frequency dielectric tensor):
        2.454574     0.000263     0.006730
        0.000263     2.449339     0.011219
        0.006730     0.011219     2.439994
  Born effective charges Z* (e; rows j = field, columns β = displacement):
    site 0:
        -0.73331    0.44066   -0.13813
         0.43267   -2.21143    0.48177
        -0.12490    0.54793   -0.78612
    site 1:
        -2.42140   -0.26772    0.56351
        -0.25395   -0.67233    0.06761
         0.59394    0.09419   -0.73097
    site 2:
        -1.10256   -0.14119    0.06625
        -0.10767   -0.68682   -0.00206
         0.05294    0.04688   -0.58150
    site 3:
        -0.64606    0.09187   -0.03530
         0.03911   -1.09541    0.07897
         0.03054    0.10813   -0.62754
    site 4:
        -0.62612    0.02743    0.03830
         0.00003   -0.64262   -0.16343
         0.03928   -0.11599   -0.90328
    site 5:
        -0.64756   -0.00879   -0.13836
         0.00275   -0.65144   -0.03585
        -0.10145   -0.01716   -0.92232
    site 6:
        -1.16130    0.00990    0.01620
        -0.03692   -0.62299    0.00351
         0.06040   -0.04045   -0.62873
    site 7:
        -0.70671    0.15126   -0.00918
         0.19976   -1.15569    0.03482
        -0.04586    0.04737   -0.70083
    site 8:
        -0.74643   -0.07076   -0.38334
        -0.12497   -0.68070   -0.28383
        -0.46955   -0.18970   -1.62218
    site 9:
        -0.57422   -0.05292   -0.07570
         0.00173   -0.80123   -0.43916
         0.01489   -0.49125   -1.68596
    site 10:
        -0.54259    0.20081   -0.05178
         0.17136   -1.75777    0.35684
        -0.00454    0.34806   -0.60882
    site 11:
        -1.65114   -0.29391    0.35092
        -0.23186   -0.60181    0.05819
         0.31919    0.11607   -0.57783
    site 12:
        -0.66758    0.14908   -0.00070
         0.20160   -1.04361    0.03290
        -0.04224    0.08148   -0.64380
    site 13:
        -0.64261   -0.04889   -0.10398
        -0.04404   -0.70089   -0.16604
        -0.10059   -0.17045   -0.94097
    site 14:
        -0.67489   -0.04860   -0.07577
        -0.05055   -0.74288   -0.12928
        -0.06292   -0.08478   -1.09892
    site 15:
        -0.64721   -0.03765   -0.10804
        -0.04225   -0.66199   -0.15206
        -0.10551   -0.13653   -0.97966
    site 16:
        -0.68386    0.17299   -0.00239
         0.21417   -1.07831    0.00871
        -0.04433    0.03614   -0.65472
    site 17:
        -2.33420   -0.22745    0.51266
        -0.24564   -0.67525    0.06203
         0.56286    0.09872   -0.78904
    site 18:
        -0.66794    0.15540    0.00363
         0.21135   -1.09123    0.02602
        -0.04281    0.04603   -0.62344
    site 19:
        -0.73908    0.43999   -0.14682
         0.46635   -2.43484    0.56477
        -0.12993    0.62753   -0.78980
    site 20:
        -0.65731    0.09175   -0.03362
         0.05261   -1.15439    0.07900
         0.02213    0.07816   -0.58786
    site 21:
        -1.10442   -0.13948    0.06152
        -0.12212   -0.63037    0.02574
         0.07966    0.07893   -0.63355
    site 22:
        -2.40188   -0.25638    0.54198
        -0.24051   -0.62811    0.07126
         0.59252    0.11554   -0.78011
    site 23:
        -0.72964    0.44535   -0.14713
         0.44399   -2.34250    0.53703
        -0.11582    0.59261   -0.75040
    site 24:
        -0.64331   -0.04556   -0.05884
        -0.04799   -0.67675   -0.08689
        -0.05781   -0.07896   -0.95069
    site 25:
        -0.61975   -0.02782   -0.03635
        -0.02691   -0.61382   -0.03580
        -0.03441   -0.06031   -0.99182
    site 26:
        -0.64644   -0.01772   -0.15381
        -0.00186   -0.57813    0.00662
        -0.12637   -0.01451   -0.95022
    site 27:
        -0.64487    0.00909    0.02062
         0.00315   -0.67924   -0.16325
         0.03865   -0.12280   -0.93012
    site 28:
        -0.63748    0.00204    0.03223
        -0.00523   -0.64090   -0.12772
         0.04152   -0.08450   -0.92439
    site 29:
        -0.66594   -0.00750   -0.14742
        -0.00434   -0.62940   -0.02378
        -0.12146    0.01055   -0.92761
    site 30:
        -1.13856   -0.14017    0.07485
        -0.10628   -0.67426    0.00166
         0.06712    0.06505   -0.59845
    site 31:
        -0.65844    0.08152   -0.01988
         0.05305   -1.13109    0.05182
         0.03557    0.07826   -0.59638
    site 32:
        -0.68878   -0.03944   -0.10786
        -0.03778   -0.73176   -0.13609
        -0.12378   -0.17488   -1.05724
    site 33:
        -1.15681    0.01598    0.01680
        -0.03231   -0.58646    0.00890
         0.05268   -0.01078   -0.65282
    site 34:
        -0.64035   -0.04404   -0.09403
        -0.04688   -0.66766   -0.16912
        -0.08750   -0.13808   -0.91753
    site 35:
        -0.64305   -0.05055   -0.06136
        -0.04794   -0.69070   -0.09317
        -0.06677   -0.10800   -0.86370
    site 36:
        -0.73862    0.44317   -0.14967
         0.43322   -2.33333    0.54144
        -0.12969    0.58492   -0.73233
    site 37:
        -1.19236    0.02095    0.00430
        -0.03359   -0.58174    0.01198
         0.05785   -0.00280   -0.64503
    site 38:
        -2.40914   -0.25816    0.54597
        -0.25975   -0.64553    0.07335
         0.58469    0.13254   -0.75203
    site 39:
        -1.15222   -0.01514    0.05835
        -0.06585   -0.66528    0.00731
         0.09804   -0.02659   -0.70580
    site 40:
         4.54264   -0.06372   -0.05223
        -0.06160    4.68224   -0.08761
        -0.08263   -0.12592    4.26251
    site 41:
         5.19280   -0.00056   -0.00585
        -0.05070    5.50459    0.01826
        -0.06468   -0.15938    5.28319
    site 42:
         4.58469   -0.00607   -0.10277
        -0.03040    4.60845   -0.15401
        -0.11168   -0.12483    3.84546
    site 43:
         4.73943   -0.20912   -0.07776
        -0.15660    4.35751   -0.19383
        -0.24198   -0.35232    3.94417
    site 44:
         4.59438   -0.01333   -0.12022
        -0.01261    4.37876   -0.16670
        -0.16028   -0.23760    4.00879
    site 45:
         4.58081   -0.05715   -0.09192
        -0.03397    4.51052   -0.13613
        -0.11974   -0.22165    4.00891
    site 46:
         4.79271   -0.17021   -0.09505
        -0.16280    4.56981   -0.14114
        -0.20942   -0.37463    3.75478
    site 47:
         4.75865   -0.18925   -0.08281
        -0.20103    4.67878   -0.12359
        -0.21583   -0.27026    3.73673
  Z* charge neutrality: 1.530e-4 e pre-enforcement
```

Its mean ε∞ is 2.4480, and its Born charges differ from the first run's by at most 0.085 e.

The mean of ε∞ is 2.58 ± 0.01. None of the tests changes it in these digits. With the field's response in HSE06 instead it is 2.45, which the error bar leaves out.

The mean static permittivity is 6.62 ± 0.03. Worked out again, it changes by 0.024 with every frequency raised by 0.15%, as the tests moved the first frozen mode, with its noise added in quadrature; by 0.001 with the Born charges raised by the program's estimate of their error. In quadrature those give 0.024. With the field's response in HSE06 instead it is 6.61, which the error bar leaves out.

The error bars are numerical, and rounded up. They leave out the functional's own error, which is usually the larger, and all effects of temperature.

### Ordering F1-6 (P1)

#### The electrons' response

A steady field polarises the electrons while the nuclei stay where they are. Density-functional perturbation theory gives that response, local fields included, here in r²SCAN in our DFT code, starting from a mesh of 3×3×2 k-points. The cell is the one that was relaxed for the vibrations, in r²SCAN+rVV10, and the axes are its Cartesian ones. The gap in this run is 2.68 eV.

It printed the following, with the sites numbered from 0 in the order F1, F2, F3, F4, F5, F6, F7, F8, F9, F10, F11, F12, F13, F14, F15, F16, F17, F18, F19, F20, F21, F22, F23, F24, F25, F26, F27, F28, F29, F30, F31, F32, F33, F34, F35, F36, F37, F38, F39, F40, Sb1, Ta1, Bi1, Bi2, Bi3, Bi4, Bi5, Bi6.

```
  ε∞ (high-frequency dielectric tensor):
        2.596936    -0.004717     0.001672
       -0.004717     2.595039     0.001439
        0.001672     0.001439     2.559688
  Born effective charges Z* (e; rows j = field, columns β = displacement):
    site 0:
        -2.37039   -0.24898    0.55009
        -0.27241   -0.63055    0.08794
         0.60594    0.10857   -0.72920
    site 1:
        -0.74543    0.44402   -0.15261
         0.41021   -2.19971    0.48307
        -0.12739    0.53324   -0.74100
    site 2:
        -0.64575    0.08779   -0.04993
         0.03011   -1.10097    0.07835
         0.01228    0.08923   -0.57466
    site 3:
        -1.08333   -0.12450    0.05226
        -0.08165   -0.66141    0.00207
         0.06948    0.07639   -0.60880
    site 4:
        -0.61858    0.00280   -0.11896
         0.01726   -0.62532   -0.03234
        -0.10299   -0.01655   -0.92890
    site 5:
        -0.63596   -0.00103    0.01900
        -0.00943   -0.64555   -0.17701
         0.03893   -0.10993   -0.88866
    site 6:
        -0.71995    0.14238   -0.00703
         0.18961   -1.14932    0.03317
        -0.05141    0.05857   -0.69270
    site 7:
        -1.17649    0.00654    0.01450
        -0.03347   -0.60230   -0.00010
         0.06531   -0.03899   -0.61846
    site 8:
        -0.62335   -0.08010   -0.14209
        -0.01583   -0.76729   -0.40405
        -0.00871   -0.45443   -1.63448
    site 9:
        -0.74582   -0.05569   -0.34859
        -0.11674   -0.66675   -0.27460
        -0.44714   -0.16773   -1.63138
    site 10:
        -1.70095   -0.30445    0.34713
        -0.22999   -0.59849    0.06123
         0.29910    0.12357   -0.57200
    site 11:
        -0.57293    0.22859   -0.06880
         0.15590   -1.71024    0.32238
        -0.00141    0.31902   -0.56576
    site 12:
        -1.09713    0.01099    0.03137
        -0.02310   -0.60220   -0.00148
         0.09689   -0.03110   -0.64855
    site 13:
        -0.69791   -0.04440   -0.10120
        -0.04455   -0.71894   -0.13505
        -0.12593   -0.17064   -1.06581
    site 14:
        -0.63548   -0.05848   -0.07174
        -0.05726   -0.65497   -0.09139
        -0.07118   -0.11183   -0.88851
    site 15:
        -0.61436   -0.04217   -0.09697
        -0.04074   -0.66441   -0.15628
        -0.08825   -0.14557   -0.93299
    site 16:
        -1.16087    0.02498    0.01170
        -0.03349   -0.58702    0.01623
         0.07708   -0.00335   -0.62821
    site 17:
        -0.73915    0.41557   -0.13746
         0.47070   -2.43934    0.57143
        -0.14196    0.62729   -0.74457
    site 18:
        -1.20728   -0.01236    0.04727
        -0.07716   -0.64527    0.02019
         0.06827   -0.00520   -0.68940
    site 19:
        -2.49162   -0.25506    0.57760
        -0.31530   -0.65810    0.09774
         0.63171    0.14043   -0.76581
    site 20:
        -1.10279   -0.14932    0.06805
        -0.13195   -0.62824    0.01661
         0.06995    0.05301   -0.57574
    site 21:
        -0.64771    0.11385   -0.02491
         0.06776   -1.12196    0.06466
         0.04262    0.10223   -0.61309
    site 22:
        -0.68289    0.42514   -0.12134
         0.45792   -2.29373    0.53015
        -0.10190    0.60513   -0.75275
    site 23:
        -2.38148   -0.26333    0.55146
        -0.20862   -0.63552    0.05461
         0.56366    0.10455   -0.71986
    site 24:
        -0.61136   -0.01560   -0.03537
        -0.01483   -0.62786   -0.05681
        -0.03099   -0.05682   -0.93085
    site 25:
        -0.60697   -0.04228   -0.05104
        -0.04594   -0.66807   -0.09290
        -0.06028   -0.08397   -0.97943
    site 26:
        -0.62693    0.01978    0.01696
         0.00876   -0.63967   -0.14318
         0.04037   -0.12491   -0.92990
    site 27:
        -0.64216   -0.02100   -0.16340
        -0.02324   -0.59256   -0.01523
        -0.12342   -0.01539   -0.93532
    site 28:
        -0.62786   -0.00904   -0.16186
        -0.00483   -0.62676   -0.03321
        -0.11143    0.01141   -0.88169
    site 29:
        -0.57343   -0.00010    0.06240
         0.00314   -0.63667   -0.14043
         0.05244   -0.10864   -0.92814
    site 30:
        -0.59952    0.07837    0.00016
         0.07016   -1.13089    0.05776
         0.03625    0.09796   -0.59461
    site 31:
        -1.07877   -0.14597    0.08125
        -0.09304   -0.66545   -0.01037
         0.08668    0.06243   -0.58857
    site 32:
        -0.64142   -0.04715   -0.09988
        -0.04862   -0.66587   -0.17305
        -0.10776   -0.16788   -0.92412
    site 33:
        -0.64761    0.16977    0.01800
         0.23614   -1.07883    0.02374
        -0.01378    0.07265   -0.62585
    site 34:
        -0.61625   -0.03091   -0.11389
        -0.03050   -0.65392   -0.14812
        -0.10281   -0.14601   -0.96231
    site 35:
        -0.70701   -0.05071   -0.09221
        -0.05307   -0.74080   -0.12823
        -0.05938   -0.07844   -1.05297
    site 36:
        -2.27630   -0.22840    0.50457
        -0.19761   -0.64978    0.05083
         0.53653    0.10049   -0.74112
    site 37:
        -0.66806    0.18710   -0.00253
         0.22292   -1.08287    0.00653
        -0.04448    0.04585   -0.65137
    site 38:
        -0.71533    0.47630   -0.15609
         0.42662   -2.27947    0.52439
        -0.10868    0.56095   -0.72267
    site 39:
        -0.68079    0.14155   -0.01507
         0.17774   -1.04428    0.03423
        -0.08085    0.07400   -0.61803
    site 40:
         4.68291   -0.03302   -0.06014
        -0.01214    4.61341   -0.09667
        -0.07669   -0.16633    4.15515
    site 41:
         5.44493    0.01687   -0.00162
         0.01751    5.36950   -0.00496
        -0.09152   -0.19499    5.12478
    site 42:
         4.57196    0.02166   -0.09960
         0.02379    4.39095   -0.13467
        -0.08939   -0.13646    3.82755
    site 43:
         4.63832   -0.25415   -0.10844
        -0.26208    4.51524   -0.15790
        -0.28253   -0.35836    3.82880
    site 44:
         4.35438   -0.08840   -0.08271
        -0.08549    4.48588   -0.13309
        -0.14072   -0.21031    4.00023
    site 45:
         4.48913   -0.05856   -0.12043
        -0.07807    4.46862   -0.17442
        -0.18471   -0.23708    3.88031
    site 46:
         4.49045   -0.18695   -0.12094
        -0.24328    4.56159   -0.09711
        -0.22906   -0.35096    3.73789
    site 47:
         4.74529   -0.16198   -0.02692
        -0.10182    4.38615   -0.12465
        -0.18673   -0.27509    3.72352
  Z* charge neutrality: 6.602e-2 e pre-enforcement
  solved inside a basis spanned on kpoints, on 4×4×4 k-points, taken by the longest dipole's decay: ε∞ is read to err by 1.1e-2, Z* by 9.8e-2 e
```

From the change between its meshes, our DFT code puts the error of ε∞ at 0.011 and that of the charges at 0.098 e.

The principal values of the electronic permittivity ε∞ are 2.560, 2.591 and 2.601, with a mean of 2.584. Their square roots, 1.600, 1.610 and 1.613, are the refractive indices well below the gap and above the vibrations.

#### Born charges

A Born charge Z*(αβ) is the dipole along α that appears for each Å that the atom moves along β, which is also the force along β in a field along α. The charges have to sum to zero over the cell. Our DFT code's raw ones missed that by 0.066 e, which it took off itself. The printed tensors come to the following in e, for one atom of each site:

| Site | Atoms | Mean | Principal values of the symmetric part |
| --- | --- | --- | --- |
| F1 | 1 | -1.243 | -2.59 -0.60 -0.54 |
| F2 | 1 | -1.229 | -2.48 -0.63 -0.58 |
| F3 | 1 | -0.774 | -1.12 -0.64 -0.56 |
| F4 | 1 | -0.785 | -1.12 -0.65 -0.59 |
| F5 | 1 | -0.724 | -0.97 -0.63 -0.58 |
| F6 | 1 | -0.723 | -0.96 -0.64 -0.57 |
| F7 | 1 | -0.854 | -1.21 -0.69 -0.66 |
| F8 | 1 | -0.799 | -1.18 -0.63 -0.59 |
| F9 | 1 | -1.008 | -1.82 -0.62 -0.58 |
| F10 | 1 | -1.015 | -1.83 -0.62 -0.59 |
| F11 | 1 | -0.957 | -1.85 -0.54 -0.48 |
| F12 | 1 | -0.950 | -1.82 -0.55 -0.48 |
| F13 | 1 | -0.783 | -1.11 -0.65 -0.60 |
| F14 | 1 | -0.828 | -1.16 -0.67 -0.66 |
| F15 | 1 | -0.726 | -0.95 -0.64 -0.59 |
| F16 | 1 | -0.737 | -1.03 -0.60 -0.59 |
| F17 | 1 | -0.792 | -1.16 -0.63 -0.59 |
| F18 | 1 | -1.308 | -2.74 -0.63 -0.55 |
| F19 | 1 | -0.847 | -1.22 -0.68 -0.64 |
| F20 | 1 | -1.305 | -2.73 -0.63 -0.56 |
| F21 | 1 | -0.769 | -1.15 -0.60 -0.56 |
| F22 | 1 | -0.794 | -1.15 -0.64 -0.59 |
| F23 | 1 | -1.243 | -2.59 -0.60 -0.54 |
| F24 | 1 | -1.246 | -2.58 -0.60 -0.55 |
| F25 | 1 | -0.723 | -0.94 -0.62 -0.60 |
| F26 | 1 | -0.751 | -1.01 -0.66 -0.58 |
| F27 | 1 | -0.732 | -0.99 -0.62 -0.59 |
| F28 | 1 | -0.723 | -1.00 -0.60 -0.57 |
| F29 | 1 | -0.712 | -0.94 -0.63 -0.57 |
| F30 | 1 | -0.713 | -0.98 -0.60 -0.56 |
| F31 | 1 | -0.775 | -1.15 -0.62 -0.56 |
| F32 | 1 | -0.778 | -1.13 -0.63 -0.57 |
| F33 | 1 | -0.744 | -1.04 -0.61 -0.58 |
| F34 | 1 | -0.784 | -1.16 -0.63 -0.56 |
| F35 | 1 | -0.744 | -1.05 -0.60 -0.58 |
| F36 | 1 | -0.834 | -1.10 -0.73 -0.67 |
| F37 | 1 | -1.222 | -2.46 -0.62 -0.58 |
| F38 | 1 | -0.801 | -1.17 -0.65 -0.58 |
| F39 | 1 | -1.239 | -2.57 -0.60 -0.55 |
| F40 | 1 | -0.781 | -1.11 -0.64 -0.59 |
| Sb1 | 1 | 4.484 | 4.11 4.65 4.69 |
| Ta1 | 1 | 5.313 | 5.09 5.39 5.47 |
| Bi1 | 1 | 4.263 | 3.79 4.41 4.59 |
| Bi2 | 1 | 4.327 | 3.67 4.47 4.84 |
| Bi3 | 1 | 4.280 | 3.91 4.38 4.55 |
| Bi4 | 1 | 4.279 | 3.78 4.51 4.55 |
| Bi5 | 1 | 4.263 | 3.62 4.42 4.75 |
| Bi6 | 1 | 4.285 | 3.65 4.41 4.79 |

The mean Born charges are -0.89 on F (nominally -1), +4.48 on Sb (nominally +5), +5.31 on Ta (nominally +5) and +4.28 on Bi (nominally +5). A Born charge differs from the ion's own charge because electrons shift along the bonds as their lengths change. The nominal charges are only those assumed for the formula, and needn't be the ions' own.

#### The lattice's part

In a slow field the ions move too, along the modes that were calculated for the vibrations at Γ. A mode with the mass-weighted eigenvector e has the dipole p(α) = Σ Z*(αβ) e(β)/√m, summed over the atoms, and adds 4π(e²/4πε₀) p(α) p(β)/(V ω²) to the permittivity, where e²/4πε₀ = 14.400 eV Å.

For the mode that adds most, at 160 cm⁻¹ (A), |p|² is 0.43157 e²/amu, ω² is 0.09375 eV/Å²/amu and V is 654.72 Å³. So it adds 4π × 14.400 × 0.43157/(654.72 × 0.09375) = 1.272 to the trace, or 0.424 to the mean. All the real modes that carry a dipole follow.

| cm⁻¹ | Symmetry | Dipole p (e/√amu) | Δε xx | yy | zz | yz | xz | xy | Mean |
| --- | --- | --- | --- | --- | --- | --- | --- | --- | --- |
| 39.1 | A | -0.0039 0.0028 0.0023 | 0.001 | 0.000 | 0.000 | 0.000 | 0.000 | -0.001 | 0.000 |
| 39.6 | A | 0.0049 0.0123 -0.0136 | 0.001 | 0.007 | 0.009 | -0.008 | -0.003 | 0.003 | 0.006 |
| 48.7 | A | -0.0011 -0.0019 -0.0043 | 0.000 | 0.000 | 0.001 | 0.000 | 0.000 | 0.000 | 0.000 |
| 50.3 | A | -0.0143 0.0275 -0.0120 | 0.006 | 0.022 | 0.004 | -0.010 | 0.005 | -0.012 | 0.011 |
| 52.1 | A | 0.0186 0.0084 -0.0076 | 0.010 | 0.002 | 0.002 | -0.002 | -0.004 | 0.004 | 0.004 |
| 55.0 | A | -0.0405 0.0177 0.0057 | 0.041 | 0.008 | 0.001 | 0.003 | -0.006 | -0.018 | 0.016 |
| 56.4 | A | -0.0190 -0.0082 0.0166 | 0.009 | 0.002 | 0.007 | -0.003 | -0.007 | 0.004 | 0.006 |
| 58.3 | A | 0.0224 -0.0215 0.0045 | 0.011 | 0.010 | 0.000 | -0.002 | 0.002 | -0.011 | 0.007 |
| 59.3 | A | -0.0204 -0.0073 0.0094 | 0.009 | 0.001 | 0.002 | -0.001 | -0.004 | 0.003 | 0.004 |
| 60.2 | A | -0.0067 -0.0163 -0.0002 | 0.001 | 0.006 | 0.000 | 0.000 | 0.000 | 0.002 | 0.002 |
| 62.0 | A | -0.0046 0.0030 -0.0111 | 0.000 | 0.000 | 0.002 | -0.001 | 0.001 | 0.000 | 0.001 |
| 65.7 | A | 0.0068 -0.0012 0.0280 | 0.001 | 0.000 | 0.014 | -0.001 | 0.003 | 0.000 | 0.005 |
| 69.2 | A | -0.0122 -0.0308 -0.0180 | 0.002 | 0.015 | 0.005 | 0.009 | 0.003 | 0.006 | 0.007 |
| 74.6 | A | 0.0040 -0.0003 0.0227 | 0.000 | 0.000 | 0.007 | 0.000 | 0.001 | 0.000 | 0.002 |
| 79.6 | A | -0.0074 0.0344 0.0049 | 0.001 | 0.014 | 0.000 | 0.002 | 0.000 | -0.003 | 0.005 |
| 84.2 | A | 0.0700 -0.0545 -0.0035 | 0.052 | 0.032 | 0.000 | 0.002 | -0.003 | -0.040 | 0.028 |
| 88.3 | A | 0.2935 -0.1955 -0.0003 | 0.831 | 0.368 | 0.000 | 0.001 | -0.001 | -0.553 | 0.400 |
| 89.6 | A | 0.0943 -0.0594 -0.0096 | 0.083 | 0.033 | 0.001 | 0.005 | -0.008 | -0.052 | 0.039 |
| 90.7 | A | -0.0636 0.0522 -0.0078 | 0.037 | 0.025 | 0.001 | -0.004 | 0.005 | -0.030 | 0.021 |
| 94.8 | A | 0.0507 -0.0592 -0.0074 | 0.022 | 0.029 | 0.000 | 0.004 | -0.003 | -0.025 | 0.017 |
| 95.5 | A | 0.0732 0.0462 0.0266 | 0.044 | 0.018 | 0.006 | 0.010 | 0.016 | 0.028 | 0.023 |
| 99.9 | A | 0.1035 0.0319 -0.0103 | 0.081 | 0.008 | 0.001 | -0.002 | -0.008 | 0.025 | 0.030 |
| 100.2 | A | -0.0049 -0.0897 0.0333 | 0.000 | 0.060 | 0.008 | -0.022 | -0.001 | 0.003 | 0.023 |
| 102.3 | A | 0.0873 0.1522 0.0823 | 0.055 | 0.166 | 0.049 | 0.090 | 0.052 | 0.095 | 0.090 |
| 103.7 | A | -0.0717 -0.0980 0.0144 | 0.036 | 0.067 | 0.001 | -0.010 | -0.007 | 0.049 | 0.035 |
| 104.8 | A | -0.0012 -0.0544 -0.0031 | 0.000 | 0.020 | 0.000 | 0.001 | 0.000 | 0.000 | 0.007 |
| 112.2 | A | 0.0169 0.0226 -0.0360 | 0.002 | 0.003 | 0.008 | -0.005 | -0.004 | 0.002 | 0.004 |
| 112.9 | A | -0.0711 -0.0144 0.0239 | 0.030 | 0.001 | 0.003 | -0.002 | -0.010 | 0.006 | 0.011 |
| 115.0 | A | 0.0093 0.0518 -0.0160 | 0.000 | 0.015 | 0.001 | -0.005 | -0.001 | 0.003 | 0.006 |
| 118.7 | A | 0.0110 -0.0066 0.0112 | 0.001 | 0.000 | 0.001 | 0.000 | 0.001 | 0.000 | 0.001 |
| 121.3 | A | 0.0091 0.0001 -0.0115 | 0.000 | 0.000 | 0.001 | 0.000 | -0.001 | 0.000 | 0.000 |
| 122.5 | A | -0.1575 -0.2540 0.1259 | 0.124 | 0.323 | 0.079 | -0.160 | -0.099 | 0.200 | 0.176 |
| 123.4 | A | 0.0520 -0.0212 0.0036 | 0.013 | 0.002 | 0.000 | 0.000 | 0.001 | -0.005 | 0.005 |
| 125.4 | A | -0.0116 0.0304 -0.0068 | 0.001 | 0.004 | 0.000 | -0.001 | 0.000 | -0.002 | 0.002 |
| 126.2 | A | -0.0563 0.0001 -0.0044 | 0.015 | 0.000 | 0.000 | 0.000 | 0.001 | 0.000 | 0.005 |
| 129.2 | A | 0.2588 -0.1591 0.0074 | 0.301 | 0.114 | 0.000 | -0.005 | 0.009 | -0.185 | 0.138 |
| 131.5 | A | -0.1316 0.1644 -0.0131 | 0.075 | 0.118 | 0.001 | -0.009 | 0.007 | -0.094 | 0.065 |
| 133.2 | A | -0.1477 -0.0012 0.0584 | 0.092 | 0.000 | 0.014 | 0.000 | -0.037 | 0.001 | 0.036 |
| 137.1 | A | 0.0571 -0.2299 0.1091 | 0.013 | 0.211 | 0.048 | -0.100 | 0.025 | -0.052 | 0.091 |
| 137.8 | A | -0.1398 -0.0224 0.0546 | 0.077 | 0.002 | 0.012 | -0.005 | -0.030 | 0.012 | 0.030 |
| 138.8 | A | 0.0334 -0.1573 0.0481 | 0.004 | 0.096 | 0.009 | -0.029 | 0.006 | -0.021 | 0.037 |
| 140.3 | A | -0.2504 -0.0827 0.0842 | 0.239 | 0.026 | 0.027 | -0.027 | -0.080 | 0.079 | 0.097 |
| 142.1 | A | -0.0332 0.1775 -0.0876 | 0.004 | 0.117 | 0.029 | -0.058 | 0.011 | -0.022 | 0.050 |
| 144.7 | A | 0.0400 0.1539 -0.1245 | 0.006 | 0.085 | 0.056 | -0.069 | -0.018 | 0.022 | 0.049 |
| 146.1 | A | -0.0846 -0.0891 0.0981 | 0.025 | 0.028 | 0.034 | -0.031 | -0.029 | 0.027 | 0.029 |
| 149.5 | A | -0.0098 0.0529 0.0329 | 0.000 | 0.009 | 0.004 | 0.006 | -0.001 | -0.002 | 0.004 |
| 151.1 | A | 0.1210 0.1953 -0.1015 | 0.048 | 0.125 | 0.034 | -0.065 | -0.040 | 0.078 | 0.069 |
| 153.1 | A | 0.1693 0.1312 -0.2698 | 0.092 | 0.055 | 0.233 | -0.113 | -0.146 | 0.071 | 0.127 |
| 154.5 | A | 0.0698 -0.0390 -0.0123 | 0.015 | 0.005 | 0.000 | 0.002 | -0.003 | -0.009 | 0.007 |
| 157.5 | A | 0.5652 0.1275 -0.1644 | 0.968 | 0.049 | 0.082 | -0.063 | -0.281 | 0.218 | 0.366 |
| 159.7 | A | 0.2358 -0.6036 0.1080 | 0.164 | 1.074 | 0.034 | -0.192 | 0.075 | -0.420 | 0.424 |
| 163.0 | A | 0.2092 -0.0077 0.0050 | 0.124 | 0.000 | 0.000 | 0.000 | 0.003 | -0.005 | 0.041 |
| 166.3 | A | -0.1147 -0.0287 0.0904 | 0.036 | 0.002 | 0.022 | -0.007 | -0.028 | 0.009 | 0.020 |
| 168.4 | A | 0.0289 0.1313 0.1078 | 0.002 | 0.046 | 0.031 | 0.037 | 0.008 | 0.010 | 0.026 |
| 168.9 | A | 0.0397 0.1568 0.1960 | 0.004 | 0.065 | 0.101 | 0.081 | 0.020 | 0.016 | 0.057 |
| 171.3 | A | -0.0676 0.0626 0.0409 | 0.012 | 0.010 | 0.004 | 0.007 | -0.007 | -0.011 | 0.009 |
| 173.1 | A | -0.3234 0.0651 -0.0840 | 0.262 | 0.011 | 0.018 | -0.014 | 0.068 | -0.053 | 0.097 |
| 174.5 | A | -0.1566 -0.0396 -0.0679 | 0.060 | 0.004 | 0.011 | 0.007 | 0.026 | 0.015 | 0.025 |
| 176.3 | A | -0.1551 0.0369 -0.1884 | 0.058 | 0.003 | 0.086 | -0.017 | 0.071 | -0.014 | 0.049 |
| 178.8 | A | 0.0519 -0.1587 -0.0907 | 0.006 | 0.059 | 0.019 | 0.034 | -0.011 | -0.019 | 0.028 |
| 179.3 | A | 0.0274 0.0352 0.1425 | 0.002 | 0.003 | 0.047 | 0.012 | 0.009 | 0.002 | 0.017 |
| 182.7 | A | -0.0496 -0.1599 -0.2636 | 0.006 | 0.058 | 0.156 | 0.095 | 0.029 | 0.018 | 0.073 |
| 183.0 | A | 0.0389 0.0474 0.1157 | 0.003 | 0.005 | 0.030 | 0.012 | 0.010 | 0.004 | 0.013 |
| 185.5 | A | -0.0182 -0.1418 0.0138 | 0.001 | 0.044 | 0.000 | -0.004 | -0.001 | 0.006 | 0.015 |
| 186.6 | A | -0.0321 0.1608 0.0238 | 0.002 | 0.056 | 0.001 | 0.008 | -0.002 | -0.011 | 0.020 |
| 188.1 | A | -0.0122 -0.0584 -0.2192 | 0.000 | 0.007 | 0.102 | 0.027 | 0.006 | 0.002 | 0.037 |
| 190.3 | A | -0.0855 -0.1365 -0.1154 | 0.015 | 0.039 | 0.028 | 0.033 | 0.020 | 0.024 | 0.027 |
| 192.5 | A | -0.0128 -0.0811 0.0223 | 0.000 | 0.013 | 0.001 | -0.004 | -0.001 | 0.002 | 0.005 |
| 194.8 | A | -0.0592 0.0172 -0.0466 | 0.007 | 0.001 | 0.004 | -0.002 | 0.005 | -0.002 | 0.004 |
| 196.7 | A | 0.2609 0.1296 -0.0040 | 0.132 | 0.033 | 0.000 | -0.001 | -0.002 | 0.066 | 0.055 |
| 199.9 | A | -0.2049 0.2197 0.0079 | 0.079 | 0.091 | 0.000 | 0.003 | -0.003 | -0.085 | 0.057 |
| 202.4 | A | -0.0270 0.0949 -0.0873 | 0.001 | 0.017 | 0.014 | -0.015 | 0.004 | -0.005 | 0.011 |
| 204.5 | A | -0.0326 -0.0888 0.2930 | 0.002 | 0.014 | 0.154 | -0.047 | -0.017 | 0.005 | 0.057 |
| 205.1 | A | -0.0408 -0.0884 0.0130 | 0.003 | 0.014 | 0.000 | -0.002 | -0.001 | 0.006 | 0.006 |
| 206.8 | A | 0.0579 0.0325 -0.2659 | 0.006 | 0.002 | 0.124 | -0.015 | -0.027 | 0.003 | 0.044 |
| 210.3 | A | 0.0028 0.0194 0.1318 | 0.000 | 0.001 | 0.030 | 0.004 | 0.001 | 0.000 | 0.010 |
| 211.5 | A | -0.0139 0.0204 -0.0863 | 0.000 | 0.001 | 0.013 | -0.003 | 0.002 | 0.000 | 0.005 |
| 219.1 | A | 0.0467 0.0635 0.0442 | 0.003 | 0.006 | 0.003 | 0.004 | 0.003 | 0.005 | 0.004 |
| 220.1 | A | 0.0101 -0.0189 0.0312 | 0.000 | 0.001 | 0.002 | -0.001 | 0.000 | 0.000 | 0.001 |
| 221.3 | A | 0.0920 0.0381 -0.0092 | 0.013 | 0.002 | 0.000 | -0.001 | -0.001 | 0.005 | 0.005 |
| 229.4 | A | 0.0601 -0.0070 0.0191 | 0.005 | 0.000 | 0.001 | 0.000 | 0.002 | -0.001 | 0.002 |
| 230.7 | A | -0.0539 0.0685 0.0056 | 0.004 | 0.007 | 0.000 | 0.001 | 0.000 | -0.005 | 0.004 |
| 232.2 | A | 0.0241 0.0311 -0.0082 | 0.001 | 0.001 | 0.000 | 0.000 | 0.000 | 0.001 | 0.001 |
| 233.6 | A | 0.0278 -0.0204 -0.0002 | 0.001 | 0.001 | 0.000 | 0.000 | 0.000 | -0.001 | 0.001 |
| 235.1 | A | 0.0545 -0.0520 -0.0079 | 0.004 | 0.004 | 0.000 | 0.001 | -0.001 | -0.004 | 0.003 |
| 236.4 | A | 0.0315 0.0167 -0.0206 | 0.001 | 0.000 | 0.001 | 0.000 | -0.001 | 0.001 | 0.001 |
| 238.1 | A | -0.0452 0.0250 0.0141 | 0.003 | 0.001 | 0.000 | 0.000 | -0.001 | -0.001 | 0.001 |
| 240.6 | A | 0.0331 -0.0454 -0.0043 | 0.001 | 0.003 | 0.000 | 0.000 | 0.000 | -0.002 | 0.001 |
| 244.9 | A | -0.0113 0.0084 0.0160 | 0.000 | 0.000 | 0.000 | 0.000 | 0.000 | 0.000 | 0.000 |
| 246.1 | A | 0.0409 0.0772 0.1028 | 0.002 | 0.007 | 0.013 | 0.010 | 0.005 | 0.004 | 0.008 |
| 248.4 | A | 0.0327 -0.0148 -0.0086 | 0.001 | 0.000 | 0.000 | 0.000 | 0.000 | -0.001 | 0.001 |
| 249.8 | A | 0.0350 -0.0364 -0.0386 | 0.001 | 0.002 | 0.002 | 0.002 | -0.002 | -0.002 | 0.002 |
| 253.7 | A | -0.0531 -0.0841 -0.0880 | 0.003 | 0.008 | 0.009 | 0.009 | 0.005 | 0.005 | 0.007 |
| 259.2 | A | 0.0246 -0.0171 -0.0473 | 0.001 | 0.000 | 0.003 | 0.001 | -0.001 | 0.000 | 0.001 |
| 264.3 | A | 0.0954 -0.1344 -0.1269 | 0.010 | 0.019 | 0.017 | 0.018 | -0.013 | -0.014 | 0.016 |
| 267.8 | A | -0.1527 0.0236 -0.1608 | 0.024 | 0.001 | 0.027 | -0.004 | 0.026 | -0.004 | 0.017 |
| 273.2 | A | -0.0374 -0.1137 0.0630 | 0.001 | 0.013 | 0.004 | -0.007 | -0.002 | 0.004 | 0.006 |
| 274.9 | A | -0.0692 -0.0315 0.0713 | 0.005 | 0.001 | 0.005 | -0.002 | -0.005 | 0.002 | 0.004 |
| 277.9 | A | -0.1047 -0.1470 0.0297 | 0.011 | 0.021 | 0.001 | -0.004 | -0.003 | 0.015 | 0.011 |
| 285.3 | A | 0.0059 0.0143 -0.0372 | 0.000 | 0.000 | 0.001 | 0.000 | 0.000 | 0.000 | 0.000 |
| 287.1 | A | -0.0329 -0.0021 -0.0122 | 0.001 | 0.000 | 0.000 | 0.000 | 0.000 | 0.000 | 0.000 |
| 406.8 | A | -0.1427 0.1052 -0.0084 | 0.009 | 0.005 | 0.000 | 0.000 | 0.001 | -0.007 | 0.005 |
| 408.9 | A | 0.0859 0.0285 -0.0428 | 0.003 | 0.000 | 0.001 | -0.001 | -0.002 | 0.001 | 0.002 |
| 460.8 | A | -0.1538 0.0985 0.0036 | 0.008 | 0.003 | 0.000 | 0.000 | 0.000 | -0.005 | 0.004 |
| 463.4 | A | 0.0882 0.2150 -0.1010 | 0.003 | 0.016 | 0.004 | -0.008 | -0.003 | 0.007 | 0.007 |
| 467.4 | A | 1.0885 -0.1058 -0.2638 | 0.408 | 0.004 | 0.024 | 0.010 | -0.099 | -0.040 | 0.145 |
| 468.1 | A | -0.0256 1.0309 -0.4301 | 0.000 | 0.364 | 0.063 | -0.152 | 0.004 | -0.009 | 0.143 |
| 497.5 | A | 0.2592 -0.0819 -0.0439 | 0.020 | 0.002 | 0.001 | 0.001 | -0.003 | -0.006 | 0.008 |
| 507.2 | A | 0.1036 0.2348 -0.1320 | 0.003 | 0.016 | 0.005 | -0.009 | -0.004 | 0.007 | 0.008 |
| 565.8 | A | 0.1498 0.1072 -0.1313 | 0.005 | 0.003 | 0.004 | -0.003 | -0.005 | 0.004 | 0.004 |
| 570.6 | A | 0.0850 0.2462 -0.0883 | 0.002 | 0.014 | 0.002 | -0.005 | -0.002 | 0.005 | 0.006 |
| 572.9 | A | -0.2077 0.2390 -0.0248 | 0.010 | 0.013 | 0.000 | -0.001 | 0.001 | -0.011 | 0.008 |
| 574.2 | A | 0.2659 -0.0364 -0.0517 | 0.016 | 0.000 | 0.001 | 0.000 | -0.003 | -0.002 | 0.006 |
| 575.8 | A | -0.0773 0.0857 -0.0363 | 0.001 | 0.002 | 0.000 | -0.001 | 0.001 | -0.002 | 0.001 |
| 578.4 | A | 0.0873 -0.0531 -0.0020 | 0.002 | 0.001 | 0.000 | 0.000 | 0.000 | -0.001 | 0.001 |
| 588.1 | A | 0.1560 0.2199 -0.0382 | 0.005 | 0.011 | 0.000 | -0.002 | -0.001 | 0.007 | 0.005 |
| 588.9 | A | -0.0752 -0.2361 0.0343 | 0.001 | 0.012 | 0.000 | -0.002 | -0.001 | 0.004 | 0.005 |
| 590.2 | A | 0.3131 -0.0763 -0.0301 | 0.021 | 0.001 | 0.000 | 0.000 | -0.002 | -0.005 | 0.008 |
| 591.9 | A | 0.0930 -0.2269 0.0092 | 0.002 | 0.011 | 0.000 | 0.000 | 0.000 | -0.005 | 0.004 |
| 593.1 | A | -0.2898 0.0406 0.0023 | 0.018 | 0.000 | 0.000 | 0.000 | 0.000 | -0.003 | 0.006 |
| 593.4 | A | -0.2009 0.2100 0.0322 | 0.009 | 0.009 | 0.000 | 0.001 | -0.001 | -0.009 | 0.006 |
| 593.6 | A | 0.0769 -0.0828 0.0645 | 0.001 | 0.001 | 0.001 | -0.001 | 0.001 | -0.001 | 0.001 |
| 597.7 | A | -0.0632 0.2797 -0.0574 | 0.001 | 0.016 | 0.001 | -0.003 | 0.001 | -0.004 | 0.006 |
| 600.2 | A | -0.3099 -0.3088 -0.0373 | 0.020 | 0.020 | 0.000 | 0.002 | 0.002 | 0.020 | 0.013 |
| 601.6 | A | 0.1641 0.1923 -0.1192 | 0.006 | 0.008 | 0.003 | -0.005 | -0.004 | 0.007 | 0.005 |
| 603.8 | A | 0.2237 -0.0816 0.1543 | 0.010 | 0.001 | 0.005 | -0.003 | 0.007 | -0.004 | 0.006 |
| 605.9 | A | -0.0997 -0.2402 -0.6476 | 0.002 | 0.012 | 0.086 | 0.032 | 0.013 | 0.005 | 0.033 |
| 608.4 | A | -0.0765 -0.0545 -0.0493 | 0.001 | 0.001 | 0.000 | 0.001 | 0.001 | 0.001 | 0.001 |
| 612.5 | A | -0.0792 -0.1204 -0.3020 | 0.001 | 0.003 | 0.018 | 0.007 | 0.005 | 0.002 | 0.007 |
| 612.9 | A | 0.0273 0.0071 -0.1190 | 0.000 | 0.000 | 0.003 | 0.000 | -0.001 | 0.000 | 0.001 |
| 613.6 | A | 0.0868 0.1179 0.4246 | 0.002 | 0.003 | 0.036 | 0.010 | 0.007 | 0.002 | 0.013 |
| 619.0 | A | -0.1169 -0.0637 -0.1112 | 0.003 | 0.001 | 0.002 | 0.001 | 0.003 | 0.001 | 0.002 |
| 623.0 | A | -0.0196 -0.0769 -0.1672 | 0.000 | 0.001 | 0.005 | 0.002 | 0.001 | 0.000 | 0.002 |
| 635.1 | A | -0.0870 -0.1556 0.2281 | 0.001 | 0.005 | 0.010 | -0.007 | -0.004 | 0.003 | 0.005 |
| 661.8 | A | -0.0950 -0.2724 -0.5359 | 0.002 | 0.013 | 0.049 | 0.025 | 0.009 | 0.004 | 0.021 |
| 670.8 | A | -0.2250 0.3702 -0.1237 | 0.008 | 0.023 | 0.003 | -0.008 | 0.005 | -0.014 | 0.011 |
| 675.9 | A | -0.4209 0.0265 0.0223 | 0.029 | 0.000 | 0.000 | 0.000 | -0.002 | -0.002 | 0.010 |
| 681.8 | A | 0.0186 -0.0868 -0.1615 | 0.000 | 0.001 | 0.004 | 0.002 | 0.000 | 0.000 | 0.002 |
| 702.3 | A | -0.0211 -0.0195 -0.3748 | 0.000 | 0.000 | 0.021 | 0.001 | 0.001 | 0.000 | 0.007 |
| 706.5 | A | 0.2574 0.3314 -0.0779 | 0.010 | 0.017 | 0.001 | -0.004 | -0.003 | 0.013 | 0.009 |
| 744.3 | A | 0.1785 -0.1028 0.0187 | 0.004 | 0.001 | 0.000 | 0.000 | 0.000 | -0.002 | 0.002 |

With ε∞, the static permittivity is:

```
 7.813  -0.666  -0.493
-0.666   7.283  -0.734
-0.493  -0.734   4.832
```

Its principal values are 4.50, 7.17 and 8.26, with a mean of 6.64, of which the lattice gives 61%. It is the value at fixed cell shape, harmonic and at 0 K.

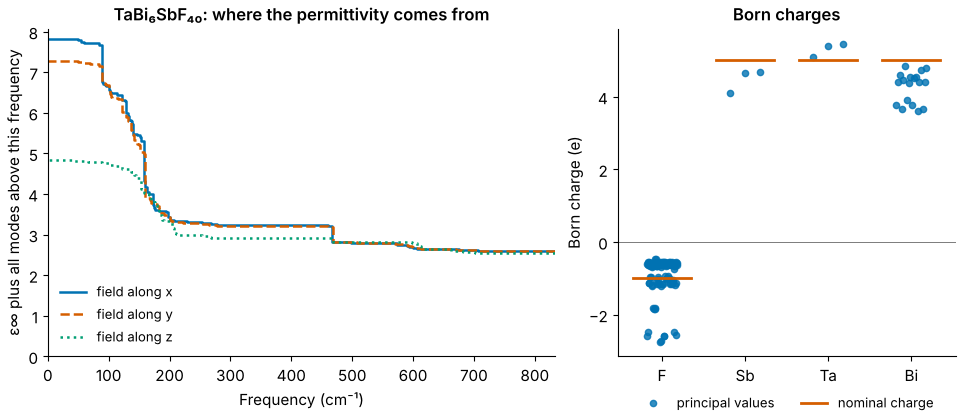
Left: the diagonal entries of the permittivity of ordering F1-6 (P1), as ε∞ plus what each real polar mode adds, summed from the highest mode down, so that they reach the static values at zero frequency. Right: the three principal values of the Born charge of each site, by element.

#### Longitudinal modes

A long longitudinal wave of polarisation carries its own field, which stiffens it. For a wave along the unit vector q, the dynamical matrix gains 4π(e²/4πε₀) (q·p)(q·p)′/(V q·ε∞·q) between any two polar modes. The table has the polar modes' frequencies in cm⁻¹, in order, without that field and for waves along each axis. A row needn't be one mode throughout, since the field mixes them.

| No field | q along x | q along y | q along z |
| --- | --- | --- | --- |
| 39.1 | 39.2 | 39.1 | 39.1 |
| 39.6 | 39.6 | 39.7 | 39.7 |
| 48.7 | 48.7 | 48.7 | 48.7 |
| 50.3 | 50.3 | 50.4 | 50.3 |
| 52.1 | 52.1 | 52.1 | 52.1 |
| 55.0 | 55.1 | 55.0 | 55.0 |
| 56.4 | 56.5 | 56.4 | 56.5 |
| 58.3 | 58.4 | 58.4 | 58.3 |
| 59.3 | 59.3 | 59.3 | 59.3 |
| 60.2 | 60.2 | 60.2 | 60.2 |
| 62.0 | 62.0 | 62.0 | 62.0 |
| 65.7 | 65.7 | 65.7 | 65.7 |
| 69.2 | 69.2 | 69.3 | 69.3 |
| 74.6 | 74.6 | 74.6 | 74.7 |
| 79.6 | 79.6 | 79.7 | 79.6 |
| 84.2 | 84.3 | 84.3 | 84.2 |
| 88.3 | 89.4 | 89.3 | 88.3 |
| 89.6 | 90.5 | 90.1 | 89.6 |
| 90.7 | 92.6 | 91.0 | 90.7 |
| 94.8 | 94.9 | 94.9 | 94.8 |
| 95.5 | 96.0 | 95.6 | 95.5 |
| 99.9 | 100.2 | 99.9 | 99.9 |
| 100.2 | 100.4 | 100.4 | 100.2 |
| 102.3 | 102.7 | 103.0 | 102.7 |
| 103.7 | 104.1 | 104.3 | 103.7 |
| 104.8 | 104.8 | 105.2 | 104.8 |
| 112.2 | 112.2 | 112.2 | 112.2 |
| 112.9 | 113.1 | 112.9 | 113.0 |
| 115.0 | 115.0 | 115.1 | 115.0 |
| 118.7 | 118.7 | 118.7 | 118.7 |
| 121.3 | 121.3 | 121.3 | 121.3 |
| 122.5 | 123.0 | 123.4 | 123.2 |
| 123.4 | 123.5 | 124.2 | 123.4 |
| 125.4 | 125.4 | 125.4 | 125.4 |
| 126.2 | 126.3 | 126.2 | 126.2 |
| 129.2 | 130.4 | 129.8 | 129.2 |
| 131.5 | 132.0 | 132.3 | 131.5 |
| 133.2 | 134.0 | 133.2 | 133.3 |
| 137.1 | 137.1 | 137.8 | 137.4 |
| 137.8 | 138.2 | 137.9 | 137.9 |
| 138.8 | 138.8 | 139.6 | 138.9 |
| 140.3 | 142.0 | 140.6 | 140.6 |
| 142.1 | 142.5 | 143.0 | 142.4 |
| 144.7 | 144.8 | 145.4 | 145.1 |
| 146.1 | 146.3 | 146.5 | 146.5 |
| 149.5 | 149.5 | 149.5 | 149.5 |
| 151.1 | 151.3 | 151.8 | 151.3 |
| 153.1 | 153.4 | 153.5 | 154.5 |
| 154.5 | 154.6 | 154.6 | 155.3 |
| 157.5 | 159.3 | 157.6 | 158.7 |
| 159.7 | 162.3 | 163.0 | 160.7 |
| 163.0 | 166.0 | 166.3 | 163.0 |
| 166.3 | 168.4 | 167.6 | 166.5 |
| 168.4 | 168.8 | 168.7 | 168.5 |
| 168.9 | 169.5 | 171.2 | 170.5 |
| 171.3 | 171.4 | 172.9 | 171.4 |
| 173.1 | 174.3 | 174.5 | 173.4 |
| 174.5 | 176.0 | 176.1 | 174.7 |
| 176.3 | 178.7 | 176.9 | 177.3 |
| 178.8 | 179.3 | 179.3 | 178.9 |
| 179.3 | 182.6 | 180.8 | 180.0 |
| 182.7 | 182.9 | 183.0 | 182.9 |
| 183.0 | 185.5 | 184.2 | 185.5 |
| 185.5 | 186.5 | 186.0 | 185.7 |
| 186.6 | 188.0 | 188.0 | 186.6 |
| 188.1 | 188.9 | 189.4 | 189.8 |
| 190.3 | 191.6 | 192.1 | 192.5 |
| 192.5 | 192.5 | 194.6 | 193.7 |
| 194.8 | 194.9 | 195.0 | 195.2 |
| 196.7 | 198.9 | 197.9 | 196.7 |
| 199.9 | 202.4 | 202.1 | 199.9 |
| 202.4 | 204.4 | 204.0 | 202.5 |
| 204.5 | 205.0 | 204.9 | 205.1 |
| 205.1 | 206.6 | 206.8 | 205.7 |
| 206.8 | 210.3 | 210.3 | 209.8 |
| 210.3 | 211.5 | 211.4 | 211.3 |
| 211.5 | 217.7 | 217.7 | 218.8 |
| 219.1 | 219.7 | 220.1 | 220.0 |
| 220.1 | 220.2 | 220.9 | 221.3 |
| 221.3 | 225.6 | 224.3 | 226.6 |
| 229.4 | 230.0 | 229.4 | 229.6 |
| 230.7 | 231.6 | 231.5 | 230.7 |
| 232.2 | 232.5 | 232.5 | 232.2 |
| 233.6 | 233.8 | 233.7 | 233.6 |
| 235.1 | 235.7 | 235.7 | 235.1 |
| 236.4 | 236.7 | 236.4 | 236.4 |
| 238.1 | 238.6 | 238.2 | 238.1 |
| 240.6 | 240.9 | 240.9 | 240.6 |
| 244.9 | 244.9 | 244.9 | 244.9 |
| 246.1 | 246.3 | 246.8 | 247.1 |
| 248.4 | 248.5 | 248.4 | 248.4 |
| 249.8 | 250.0 | 250.0 | 250.0 |
| 253.7 | 254.0 | 254.4 | 254.4 |
| 259.2 | 259.2 | 259.2 | 259.4 |
| 264.3 | 264.8 | 265.6 | 265.1 |
| 267.8 | 269.7 | 267.8 | 270.2 |
| 273.2 | 273.3 | 274.0 | 273.6 |
| 274.9 | 275.3 | 275.0 | 275.7 |
| 277.9 | 279.1 | 280.0 | 278.0 |
| 285.3 | 285.3 | 285.3 | 285.4 |
| 287.1 | 287.2 | 287.1 | 287.1 |
| 406.8 | 407.2 | 407.1 | 406.8 |
| 408.9 | 409.1 | 408.9 | 408.9 |
| 460.8 | 460.9 | 460.9 | 460.8 |
| 463.4 | 463.4 | 463.6 | 463.5 |
| 467.4 | 468.1 | 467.4 | 467.6 |
| 468.1 | 492.5 | 494.7 | 475.1 |
| 497.5 | 505.0 | 498.7 | 497.6 |
| 507.2 | 510.1 | 511.6 | 507.7 |
| 565.8 | 566.2 | 566.0 | 566.1 |
| 570.6 | 570.7 | 571.3 | 570.7 |
| 572.9 | 573.3 | 574.1 | 572.9 |
| 574.2 | 575.5 | 574.5 | 574.2 |
| 575.8 | 576.5 | 576.1 | 575.8 |
| 578.4 | 578.6 | 578.4 | 578.4 |
| 588.1 | 588.3 | 588.4 | 588.2 |
| 588.9 | 589.0 | 589.7 | 589.0 |
| 590.2 | 591.2 | 590.4 | 590.2 |
| 591.9 | 592.0 | 592.5 | 591.9 |
| 593.1 | 593.3 | 593.1 | 593.1 |
| 593.4 | 593.6 | 593.6 | 593.4 |
| 593.6 | 596.3 | 594.7 | 593.6 |
| 597.7 | 597.8 | 598.6 | 597.7 |
| 600.2 | 601.2 | 601.2 | 600.2 |
| 601.6 | 602.9 | 603.5 | 601.6 |
| 603.8 | 605.6 | 604.5 | 603.9 |
| 605.9 | 608.1 | 608.3 | 608.4 |
| 608.4 | 611.0 | 610.7 | 609.5 |
| 612.5 | 612.8 | 612.9 | 612.8 |
| 612.9 | 613.1 | 613.1 | 613.0 |
| 613.6 | 615.4 | 616.7 | 618.7 |
| 619.0 | 620.5 | 619.6 | 621.5 |
| 623.0 | 623.0 | 623.4 | 626.6 |
| 635.1 | 635.5 | 636.2 | 637.4 |
| 661.8 | 662.1 | 663.5 | 669.0 |
| 670.8 | 671.5 | 675.6 | 672.7 |
| 675.9 | 681.7 | 676.3 | 676.0 |
| 681.8 | 682.7 | 682.2 | 683.0 |
| 702.3 | 702.3 | 702.3 | 706.0 |
| 706.5 | 709.0 | 710.4 | 708.3 |
| 744.3 | 745.3 | 744.6 | 744.3 |

The Lyddane–Sachs–Teller relation checks the bookkeeping: the product of the squared frequencies with the field, over that without it, has to equal ε(0)/ε∞ along q. Along x the product is 3.009, and 7.813/2.597 = 3.009. Along y the product is 2.807, and 7.283/2.595 = 2.807. Along z the product is 1.888, and 4.832/2.560 = 1.888.

Over all directions the highest polar vibration reaches 746 cm⁻¹, against 744 without the field.

#### Error bars

The response was calculated again on the same structure in HSE06, from a mesh of 2×2×2, to see how much rests on the functional. That run printed:

```
  ε∞ (high-frequency dielectric tensor):
        2.450398    -0.000943     0.007468
       -0.000943     2.451091     0.011169
        0.007468     0.011169     2.442631
  Born effective charges Z* (e; rows j = field, columns β = displacement):
    site 0:
        -2.40770   -0.25273    0.55225
        -0.27571   -0.64657    0.08452
         0.61271    0.10527   -0.75789
    site 1:
        -0.75812    0.45225   -0.15571
         0.41430   -2.22464    0.48339
        -0.12968    0.53428   -0.75931
    site 2:
        -0.65094    0.07778   -0.04427
         0.02619   -1.11757    0.08610
         0.01321    0.08888   -0.59065
    site 3:
        -1.09402   -0.12762    0.05565
        -0.09174   -0.67272    0.00417
         0.06364    0.07225   -0.62127
    site 4:
        -0.63943   -0.00377   -0.12936
         0.01768   -0.63091   -0.02501
        -0.10253   -0.01594   -0.93516
    site 5:
        -0.64052    0.00754    0.03302
        -0.00668   -0.66388   -0.17871
         0.04029   -0.11370   -0.89480
    site 6:
        -0.71757    0.13894   -0.00705
         0.18944   -1.14480    0.03359
        -0.04840    0.05069   -0.69558
    site 7:
        -1.18290    0.00765    0.01251
        -0.03301   -0.60712    0.00066
         0.05338   -0.03821   -0.63241
    site 8:
        -0.62681   -0.07221   -0.12447
        -0.01920   -0.77866   -0.41577
        -0.01064   -0.45835   -1.65305
    site 9:
        -0.75931   -0.06228   -0.36248
        -0.11356   -0.67005   -0.26467
        -0.44959   -0.17245   -1.65033
    site 10:
        -1.72114   -0.30291    0.35118
        -0.24273   -0.61299    0.06428
         0.30046    0.12244   -0.58822
    site 11:
        -0.58645    0.21944   -0.06692
         0.16106   -1.73362    0.32769
        -0.00114    0.31844   -0.58291
    site 12:
        -1.10693    0.01194    0.03217
        -0.02575   -0.60658   -0.00119
         0.08102   -0.03145   -0.66000
    site 13:
        -0.70368   -0.04362   -0.09982
        -0.04550   -0.72385   -0.13554
        -0.12768   -0.16976   -1.07078
    site 14:
        -0.64244   -0.05828   -0.06479
        -0.05600   -0.66240   -0.07918
        -0.07024   -0.11412   -0.90258
    site 15:
        -0.62991   -0.04301   -0.09839
        -0.03900   -0.68165   -0.15625
        -0.08243   -0.14115   -0.93279
    site 16:
        -1.17164    0.02444    0.00748
        -0.03551   -0.59597    0.01477
         0.06257   -0.00424   -0.64142
    site 17:
        -0.74586    0.41591   -0.13933
         0.46571   -2.44518    0.56760
        -0.14155    0.62518   -0.76243
    site 18:
        -1.19886   -0.01106    0.04585
        -0.07448   -0.64681    0.01705
         0.06469   -0.00794   -0.69478
    site 19:
        -2.49708   -0.25969    0.57410
        -0.31584   -0.66588    0.09186
         0.63144    0.13718   -0.78525
    site 20:
        -1.10844   -0.15042    0.07138
        -0.13639   -0.64403    0.01888
         0.06771    0.05210   -0.59420
    site 21:
        -0.65390    0.10428   -0.02467
         0.06465   -1.13618    0.07098
         0.04059    0.09530   -0.62388
    site 22:
        -0.70248    0.42942   -0.12554
         0.46322   -2.33199    0.53142
        -0.10917    0.61154   -0.77754
    site 23:
        -2.41866   -0.26965    0.55353
        -0.21639   -0.65331    0.05304
         0.57638    0.10390   -0.75097
    site 24:
        -0.62022   -0.01761   -0.03228
        -0.01531   -0.63966   -0.05029
        -0.03080   -0.05488   -0.94865
    site 25:
        -0.61481   -0.04222   -0.04246
        -0.04403   -0.67692   -0.08356
        -0.06218   -0.08384   -0.99274
    site 26:
        -0.63182    0.02625    0.02830
         0.00924   -0.65931   -0.14790
         0.04102   -0.12417   -0.93873
    site 27:
        -0.66021   -0.02296   -0.16611
        -0.01846   -0.60123   -0.00526
        -0.12590   -0.01639   -0.93989
    site 28:
        -0.64859   -0.01119   -0.16677
        -0.00082   -0.63086   -0.02339
        -0.11254    0.01237   -0.89184
    site 29:
        -0.58419    0.00928    0.06950
         0.00775   -0.65326   -0.13854
         0.05096   -0.10651   -0.93863
    site 30:
        -0.61014    0.07419   -0.00320
         0.06534   -1.14395    0.06447
         0.03475    0.09179   -0.60758
    site 31:
        -1.08928   -0.14952    0.08610
        -0.10303   -0.67754   -0.00464
         0.08166    0.06066   -0.60213
    site 32:
        -0.65446   -0.04749   -0.09975
        -0.05162   -0.68678   -0.17898
        -0.10469   -0.16427   -0.92614
    site 33:
        -0.65774    0.16973    0.01487
         0.23470   -1.08834    0.02089
        -0.01431    0.06191   -0.63784
    site 34:
        -0.63480   -0.03557   -0.12209
        -0.03223   -0.67219   -0.15327
        -0.09898   -0.13983   -0.96305
    site 35:
        -0.70673   -0.05161   -0.09159
        -0.05391   -0.74204   -0.13085
        -0.06032   -0.08096   -1.05892
    site 36:
        -2.30630   -0.23091    0.50546
        -0.19653   -0.65861    0.04583
         0.53788    0.09742   -0.76287
    site 37:
        -0.67465    0.19102   -0.00433
         0.22576   -1.09341    0.00518
        -0.04179    0.03223   -0.65925
    site 38:
        -0.73335    0.47869   -0.15785
         0.43100   -2.32066    0.52673
        -0.11326    0.57239   -0.75131
    site 39:
        -0.68395    0.14012   -0.01326
         0.18247   -1.05310    0.03585
        -0.07419    0.06291   -0.63151
    site 40:
         4.70664   -0.03859   -0.05765
        -0.01921    4.64403   -0.08780
        -0.06811   -0.15278    4.20024
    site 41:
         5.49275    0.01987   -0.00088
         0.02272    5.43730   -0.00880
        -0.08213   -0.18720    5.21312
    site 42:
         4.62775    0.02196   -0.10361
         0.02639    4.45894   -0.14132
        -0.08733   -0.12486    3.89696
    site 43:
         4.70464   -0.24460   -0.11176
        -0.25406    4.58367   -0.16570
        -0.27427   -0.34719    3.89084
    site 44:
         4.42642   -0.08238   -0.08377
        -0.08469    4.54983   -0.13353
        -0.13048   -0.20107    4.06376
    site 45:
         4.55765   -0.05502   -0.11799
        -0.07583    4.53646   -0.17587
        -0.18401   -0.23654    3.94969
    site 46:
         4.56236   -0.18181   -0.12796
        -0.23345    4.62258   -0.11827
        -0.22542   -0.34759    3.80575
    site 47:
         4.79782   -0.15199   -0.04725
        -0.09695    4.46242   -0.14467
        -0.19058   -0.27376    3.78891
  Z* charge neutrality: 1.095e-4 e pre-enforcement
```

Its mean ε∞ is 2.4480, and its Born charges differ from the first run's by at most 0.089 e.

The mean of ε∞ is 2.58 ± 0.02. Worked out again, it changes by 0.011 with ε∞ raised by the program's estimate of its error. With the field's response in HSE06 instead it is 2.45, which the error bar leaves out.

The mean static permittivity is 6.64 ± 0.15. Worked out again, it changes by 0.018 with every frequency raised by 0.08%, as the tests moved the first frozen mode, with its noise added in quadrature; by 0.147 with the Born charges raised by the program's estimate of their error; by 0.011 with ε∞ raised by the program's estimate of its error. In quadrature those give 0.149. With the field's response in HSE06 instead it is 6.63, which the error bar leaves out.

The error bars are numerical, and rounded up. They leave out the functional's own error, which is usually the larger, and all effects of temperature.

Weighted over these orderings, which stand for 87% of the polymorph, the mean of ε∞ is 2.58 ± 0.01, with a spread among them of 0.00, and that of the static permittivity is 6.6 ± 0.2, with a spread among them of 0.0.


```
Our DFT code, r²SCAN, ε∞ and the Born charges: 48 atoms (Cm at rest), 3×3×2 k-points, 500 eV, 73 s on one NVIDIA GB200 GPU
Our DFT code, HSE06, ε∞ and the Born charges: 48 atoms (Cm at rest), 2×2×2 k-points, 500 eV, 63 s on one NVIDIA GB200 GPU
Our DFT code, r²SCAN, ε∞ and the Born charges: 48 atoms (P1 at rest), 3×3×2 k-points, 500 eV, 8 s on one NVIDIA H100 GPU
Our DFT code, HSE06, ε∞ and the Born charges: 48 atoms (P1 at rest), 2×2×2 k-points, 500 eV, 98 s on one NVIDIA H100 GPU
Our DFT code, r²SCAN, ε∞ and the Born charges: 48 atoms (P1 at rest), 3×3×2 k-points, 500 eV, 93 s on one NVIDIA GB200 GPU
Our DFT code, HSE06, ε∞ and the Born charges: 48 atoms (P1 at rest), 2×2×2 k-points, 500 eV, 60 s on one NVIDIA GB200 GPU
```

### Limits

The static value is harmonic, at 0 K and fixed cell shape, and leaves out any conduction by ions or electrons.

## Piezoelectricity, polarisation and second harmonics: polymorph F1 of TaBi6SbF40

Polymorph F1 of TaBi6SbF40 has several orderings, and each that is calculated stands for those nearest to it. At 300 K, ordering F1-3 (Cm) stands for 36%, ordering F1-1 (P1) stands for 28% and ordering F1-6 (P1) stands for 22% of the polymorph. Orderings that stand for the other 13% weren't taken further.

### Ordering F1-3 (Cm)

#### Strained cells

The point group m has no inversion centre, so a strain can polarise the crystal. The relaxed cell was strained in each of the six ways, in both senses, with the atoms held at their fractional places. Each cell gave its polarisation as a Berry phase, its stress and its forces, in r²SCAN+rVV10 in our DFT code, on a mesh of 4×4×3 k-points. Shears are engineering strains, and a positive stress is a tension. The phases are along the cell's three vectors, in cycles, and only their changes mean anything. For each cell our DFT code printed the axis, the mesh, and the electronic, ionic and total phases, and returned the stress in GPa, as xx, yy, zz, yz, xz and xy, and the forces in eV/Å:

```
strain xx +1%
b1 4×4×3 -0.53948058 198.53740643 197.99792585
b2 4×4×3 -0.53948058 198.53740643 197.99792585
b3 4×4×3 0.90933030 184.07339549 184.98272579
stress 1.6172 1.1181 0.7108 0.0000 -0.1679 0.0000
F1 0.02170 -0.00042 -0.00871
F2 0.02259 -0.00120 -0.01018
F3 0.15075 -0.12589 -0.06290
F4 0.16130 0.12749 -0.06653
F5 -0.04319 -0.00899 -0.05256
F6 -0.04761 0.00790 -0.05711
F7 -0.09747 0.10717 0.03091
F8 -0.09821 -0.10804 0.03252
F9 -0.04319 0.00899 -0.05256
F10 0.04688 0.01050 0.06039
F11 -0.16454 -0.12792 0.06543
F12 0.16130 -0.12749 -0.06653
F13 0.13990 0.12932 -0.03816
F14 0.07081 0.00000 0.09117
F15 -0.03965 0.00000 -0.03544
F16 -0.12512 0.00000 -0.14747
F17 0.16839 0.17084 -0.05793
F18 0.02170 0.00042 -0.00871
F19 -0.09747 -0.10717 0.03091
F20 -0.05858 -0.02531 0.01870
F21 -0.16261 -0.12624 0.05979
F22 -0.16454 0.12792 0.06543
F23 -0.05858 0.02531 0.01870
F24 -0.04620 -0.01353 0.01298
F25 0.06844 0.00000 0.09356
F26 0.06143 0.00000 0.05933
F27 0.04688 -0.01050 0.06039
F28 0.04432 0.00733 0.05600
F29 -0.04761 -0.00790 -0.05711
F30 0.04432 -0.00733 0.05600
F31 -0.16261 0.12624 0.05979
F32 0.15075 0.12589 -0.06290
F33 0.06651 0.00000 0.09129
F34 0.16839 -0.17084 -0.05793
F35 -0.08593 0.00000 -0.10567
F36 -0.04084 0.00000 -0.04148
F37 0.02259 0.00120 -0.01018
F38 0.13990 -0.12932 -0.03816
F39 -0.04620 0.01353 0.01298
F40 -0.09821 0.10804 0.03252
Sb1 -0.00823 0.00000 0.05188
Ta1 -0.03342 0.00000 0.09972
Bi1 -0.02136 0.00000 -0.05307
Bi2 -0.03140 0.00000 -0.04282
Bi3 0.00881 0.12971 -0.01477
Bi4 0.00881 -0.12971 -0.01477
Bi5 0.01314 -0.11761 0.00164
Bi6 0.01314 0.11761 0.00164

strain xx -1%
b1 4×4×3 -0.53989174 198.53740643 197.99751468
b2 4×4×3 -0.53989174 198.53740643 197.99751468
b3 4×4×3 0.91058700 184.07339549 184.98398249
stress -1.6862 -1.2065 -0.7708 0.0000 0.1830 0.0000
F1 -0.02568 -0.00301 0.00994
F2 -0.02612 0.00266 0.01052
F3 -0.15519 0.13364 0.06720
F4 -0.16845 -0.13738 0.07031
F5 0.04357 0.00939 0.05375
F6 0.04729 -0.00818 0.05988
F7 0.09882 -0.11116 -0.03274
F8 0.09934 0.11220 -0.03207
F9 0.04357 -0.00939 0.05375
F10 -0.04753 -0.01067 -0.06284
F11 0.17009 0.13611 -0.06972
F12 -0.16845 0.13738 0.07031
F13 -0.14363 -0.13574 0.03965
F14 -0.07199 0.00000 -0.09674
F15 0.04121 0.00000 0.03633
F16 0.12907 0.00000 0.15171
F17 -0.17309 -0.17996 0.06102
F18 -0.02568 0.00301 0.00994
F19 0.09882 0.11116 -0.03274
F20 0.06382 0.02901 -0.02008
F21 0.17014 0.13408 -0.06443
F22 0.17009 -0.13611 -0.06972
F23 0.06382 -0.02901 -0.02008
F24 0.04980 0.01778 -0.01361
F25 -0.06711 0.00000 -0.09821
F26 -0.06322 0.00000 -0.06499
F27 -0.04753 0.01067 -0.06284
F28 -0.04442 -0.00800 -0.05769
F29 0.04729 0.00818 0.05988
F30 -0.04442 0.00800 -0.05769
F31 0.17014 -0.13408 -0.06443
F32 -0.15519 -0.13364 0.06720
F33 -0.06822 0.00000 -0.09483
F34 -0.17309 0.17996 0.06102
F35 0.08847 0.00000 0.11163
F36 0.04375 0.00000 0.04090
F37 -0.02612 -0.00266 0.01052
F38 -0.14363 0.13574 0.03965
F39 0.04980 -0.01778 -0.01361
F40 0.09934 -0.11220 -0.03207
Sb1 0.00224 0.00000 -0.04909
Ta1 0.02590 0.00000 -0.10027
Bi1 0.03025 0.00000 0.05064
Bi2 0.03874 0.00000 0.04648
Bi3 -0.00722 -0.14462 0.01544
Bi4 -0.00722 0.14462 0.01544
Bi5 -0.01607 0.12926 -0.00129
Bi6 -0.01607 -0.12926 -0.00129

strain yy +1%
b1 4×4×3 -0.53886967 198.53740643 197.99853675
b2 4×4×3 -0.53886967 198.53740643 197.99853675
b3 4×4×3 0.90980341 184.07339549 184.98319889
stress 1.1159 1.8485 0.3292 0.0000 -0.4125 0.0000
F1 0.00252 -0.02537 -0.00086
F2 0.00366 0.01731 -0.00250
F3 0.11724 -0.13045 -0.05709
F4 0.11342 0.11649 -0.05426
F5 -0.00646 0.00727 -0.01035
F6 -0.00800 -0.00916 -0.01065
F7 -0.14059 0.20789 0.05626
F8 -0.14089 -0.20640 0.05631
F9 -0.00646 -0.00727 -0.01035
F10 0.00711 -0.00411 0.00956
F11 -0.11597 -0.11955 0.05592
F12 0.11342 -0.11649 -0.05426
F13 0.15689 0.24082 -0.06393
F14 -0.00082 0.00000 -0.00021
F15 0.00195 0.00000 0.00387
F16 -0.01518 0.00000 -0.03967
F17 0.19319 0.29453 -0.08548
F18 0.00252 0.02537 -0.00086
F19 -0.14059 -0.20789 0.05626
F20 -0.02899 -0.02727 0.01398
F21 -0.11443 -0.12427 0.05111
F22 -0.11597 0.11955 0.05592
F23 -0.02899 0.02727 0.01398
F24 -0.02628 -0.00915 0.01347
F25 0.01739 0.00000 0.02925
F26 0.00293 0.00000 0.01000
F27 0.00711 0.00411 0.00956
F28 0.00591 -0.00550 0.00833
F29 -0.00800 0.00916 -0.01065
F30 0.00591 0.00550 0.00833
F31 -0.11443 0.12427 0.05111
F32 0.11724 0.13045 -0.05709
F33 -0.00224 0.00000 -0.00122
F34 0.19319 -0.29453 -0.08548
F35 -0.00603 0.00000 -0.01132
F36 0.00227 0.00000 0.00147
F37 0.00366 -0.01731 -0.00250
F38 0.15689 -0.24082 -0.06393
F39 -0.02628 0.00915 0.01347
F40 -0.14089 0.20640 0.05631
Sb1 -0.14515 0.00000 0.05382
Ta1 -0.20785 0.00000 0.09456
Bi1 0.14620 0.00000 -0.05287
Bi2 0.14346 0.00000 -0.05409
Bi3 0.01429 0.03525 -0.00804
Bi4 0.01429 -0.03525 -0.00804
Bi5 -0.00108 -0.04880 0.01144
Bi6 -0.00108 0.04880 0.01144

strain yy -1%
b1 4×4×3 -0.54049503 198.53740643 197.99691139
b2 4×4×3 -0.54049503 198.53740643 197.99691139
b3 4×4×3 0.91011626 184.07339549 184.98351174
stress -1.2089 -1.9586 -0.3654 0.0000 0.4408 0.0000
F1 -0.00269 0.02659 0.00020
F2 -0.00349 -0.01983 0.00100
F3 -0.12238 0.13351 0.06023
F4 -0.11951 -0.12020 0.05595
F5 0.00717 -0.00801 0.01075
F6 0.00802 0.01017 0.01251
F7 0.15087 -0.21783 -0.06097
F8 0.15089 0.21623 -0.05863
F9 0.00717 0.00801 0.01075
F10 -0.00820 0.00478 -0.01054
F11 0.12051 0.12188 -0.05843
F12 -0.11951 0.12020 0.05595
F13 -0.16854 -0.25300 0.06788
F14 -0.00054 0.00000 -0.00228
F15 -0.00083 0.00000 -0.00309
F16 0.01852 0.00000 0.03856
F17 -0.20813 -0.31013 0.09193
F18 -0.00269 -0.02659 0.00020
F19 0.15087 0.21783 -0.06097
F20 0.03117 0.02785 -0.01380
F21 0.12107 0.12659 -0.05417
F22 0.12051 -0.12188 -0.05843
F23 0.03117 -0.02785 -0.01380
F24 0.02708 0.00975 -0.01276
F25 -0.01544 0.00000 -0.03268
F26 -0.00381 0.00000 -0.01466
F27 -0.00820 -0.00478 -0.01054
F28 -0.00634 0.00555 -0.00902
F29 0.00802 -0.01017 0.01251
F30 -0.00634 -0.00555 -0.00902
F31 0.12107 -0.12659 -0.05417
F32 -0.12238 -0.13351 0.06023
F33 0.00017 0.00000 0.00072
F34 -0.20813 0.31013 0.09193
F35 0.00864 0.00000 0.01373
F36 0.00035 0.00000 -0.00233
F37 -0.00349 0.01983 0.00100
F38 -0.16854 0.25300 0.06788
F39 0.02708 -0.00975 -0.01276
F40 0.15089 -0.21623 -0.05863
Sb1 0.15642 0.00000 -0.05487
Ta1 0.22224 0.00000 -0.09820
Bi1 -0.15703 0.00000 0.05478
Bi2 -0.15663 0.00000 0.06264
Bi3 -0.01332 -0.03265 0.00867
Bi4 -0.01332 0.03265 0.00867
Bi5 -0.00020 0.04569 -0.01196
Bi6 -0.00020 -0.04569 -0.01196

strain zz +1%
b1 4×4×3 -0.53899176 198.53740643 197.99841467
b2 4×4×3 -0.53899176 198.53740643 197.99841467
b3 4×4×3 0.91032541 184.07339549 184.98372090
stress 0.7070 0.3316 2.7148 0.0000 0.7711 0.0000
F1 0.00111 -0.00212 0.00122
F2 0.00213 0.00078 0.00030
F3 0.02903 -0.02746 -0.03399
F4 0.02780 0.02596 -0.03458
F5 -0.12178 -0.04807 -0.32326
F6 -0.12370 0.04466 -0.31518
F7 -0.01978 0.01515 0.02444
F8 -0.01855 -0.01448 0.02535
F9 -0.12178 0.04807 -0.32326
F10 0.12539 0.04999 0.31033
F11 -0.02914 -0.02630 0.03312
F12 0.02780 -0.02596 -0.03458
F13 0.03100 0.02873 -0.04155
F14 0.14316 0.00000 0.27491
F15 -0.09384 0.00000 -0.36507
F16 -0.21812 0.00000 -0.36600
F17 0.05211 0.06242 -0.04558
F18 0.00111 0.00212 0.00122
F19 -0.01978 -0.01515 0.02444
F20 -0.01580 -0.01388 0.01475
F21 -0.02451 -0.02475 0.03106
F22 -0.02914 0.02630 0.03312
F23 -0.01580 0.01388 0.01475
F24 -0.02136 -0.01751 0.01774
F25 0.09925 0.00000 0.50062
F26 0.10828 0.00000 0.41347
F27 0.12539 -0.04999 0.31033
F28 0.12436 0.04529 0.32457
F29 -0.12370 -0.04466 -0.31518
F30 0.12436 -0.04529 0.32457
F31 -0.02451 0.02475 0.03106
F32 0.02903 0.02746 -0.03399
F33 0.14392 0.00000 0.28154
F34 0.05211 -0.06242 -0.04558
F35 -0.15926 0.00000 -0.34948
F36 -0.09317 0.00000 -0.35458
F37 0.00213 -0.00078 0.00030
F38 0.03100 -0.02873 -0.04155
F39 -0.02136 0.01751 0.01774
F40 -0.01855 0.01448 0.02535
Sb1 0.04087 0.00000 -0.04335
Ta1 0.07641 0.00000 -0.10497
Bi1 -0.04186 0.00000 0.06098
Bi2 -0.03922 0.00000 0.05888
Bi3 0.00093 -0.07460 0.01351
Bi4 0.00093 0.07460 0.01351
Bi5 -0.00247 0.06801 -0.00574
Bi6 -0.00247 -0.06801 -0.00574

strain zz -1%
b1 4×4×3 -0.54037978 198.53740643 197.99702665
b2 4×4×3 -0.54037978 198.53740643 197.99702665
b3 4×4×3 0.90957963 184.07339549 184.98297512
stress -0.7754 -0.3632 -2.9505 0.0000 -0.8682 0.0000
F1 -0.00294 0.00024 -0.00109
F2 -0.00364 -0.00070 -0.00109
F3 -0.02910 0.02785 0.03480
F4 -0.02961 -0.02801 0.03440
F5 0.13612 0.05303 0.34947
F6 0.13713 -0.04902 0.34155
F7 0.01963 -0.01497 -0.02505
F8 0.01822 0.01432 -0.02367
F9 0.13612 -0.05303 0.34947
F10 -0.13992 -0.05462 -0.33529
F11 0.02928 0.02675 -0.03352
F12 -0.02961 0.02801 0.03440
F13 -0.03171 -0.02985 0.04182
F14 -0.15769 0.00000 -0.29626
F15 0.10723 0.00000 0.39984
F16 0.24164 0.00000 0.38828
F17 -0.05397 -0.06526 0.04601
F18 -0.00294 -0.00024 -0.00109
F19 0.01963 0.01497 -0.02505
F20 0.01786 0.01497 -0.01488
F21 0.02650 0.02495 -0.03225
F22 0.02928 -0.02675 -0.03352
F23 0.01786 -0.01497 -0.01488
F24 0.02144 0.01890 -0.01706
F25 -0.11073 0.00000 -0.55155
F26 -0.12338 0.00000 -0.45576
F27 -0.13992 0.05462 -0.33529
F28 -0.13845 -0.05019 -0.35094
F29 0.13713 0.04902 0.34155
F30 -0.13845 0.05019 -0.35094
F31 0.02650 -0.02495 -0.03225
F32 -0.02910 -0.02785 0.03480
F33 -0.15945 0.00000 -0.30167
F34 -0.05397 0.06526 0.04601
F35 0.17756 0.00000 0.37711
F36 0.10799 0.00000 0.38633
F37 -0.00364 0.00070 -0.00109
F38 -0.03171 0.02985 0.04182
F39 0.02144 -0.01890 -0.01706
F40 0.01822 -0.01432 -0.02367
Sb1 -0.04562 0.00000 0.06080
Ta1 -0.08567 0.00000 0.13402
Bi1 0.04763 0.00000 -0.07923
Bi2 0.04283 0.00000 -0.07008
Bi3 0.00079 0.08184 -0.01574
Bi4 0.00079 -0.08184 -0.01574
Bi5 0.00119 -0.07649 0.00662
Bi6 0.00119 0.07649 0.00662

strain yz +2%
b1 4×4×3 -0.53965720 198.53740643 197.99774923
b2 4×4×3 -0.53974133 198.53740643 197.99766510
b3 4×4×3 0.90996100 184.07339549 184.98335648
stress -0.0263 -0.0121 -0.0182 0.9410 0.0027 -0.8277
F1 -0.01335 0.01115 -0.00187
F2 0.01426 0.00647 -0.00219
F3 0.10834 -0.11964 -0.07461
F4 -0.11636 -0.11817 0.07647
F5 -0.04634 -0.04998 -0.10027
F6 0.04150 -0.04713 0.09455
F7 -0.08151 0.11971 0.05878
F8 0.08162 0.11896 -0.05712
F9 0.04731 -0.04840 0.10187
F10 0.04784 0.04800 0.10354
F11 0.12312 0.12308 -0.07635
F12 0.10865 -0.11260 -0.07519
F13 -0.09577 -0.14009 0.08787
F14 0.00022 0.03208 -0.00065
F15 -0.00013 -0.03751 -0.00109
F16 0.00078 -0.06649 0.00057
F17 -0.11557 -0.17500 0.10040
F18 0.01137 0.01207 0.00172
F19 0.08567 0.12372 -0.06009
F20 0.02549 0.01767 -0.02549
F21 0.11366 0.11497 -0.07289
F22 -0.11685 0.11961 0.07434
F23 -0.02214 0.01673 0.02515
F24 0.01873 0.00410 -0.02045
F25 0.00174 0.06174 -0.00023
F26 0.00024 0.06786 -0.00162
F27 -0.04920 0.04581 -0.10635
F28 0.04116 0.04322 0.09255
F29 -0.04162 -0.04841 -0.09229
F30 -0.04138 0.04186 -0.09376
F31 -0.10635 0.11222 0.07051
F32 -0.11458 -0.12422 0.07688
F33 -0.00019 0.03083 0.00032
F34 0.10740 -0.16712 -0.09811
F35 0.00035 -0.06038 0.00198
F36 0.00056 -0.03686 -0.00182
F37 -0.01586 0.00737 0.00114
F38 0.08965 -0.13466 -0.08597
F39 -0.01679 0.00213 0.02029
F40 -0.07766 0.11504 0.05806
Sb1 -0.00058 0.11023 0.00010
Ta1 0.00001 0.19633 -0.00088
Bi1 0.00131 -0.10640 -0.00013
Bi2 0.00031 -0.11794 0.00303
Bi3 -0.26731 -0.02066 -0.16903
Bi4 0.26885 -0.01271 0.16903
Bi5 0.22892 0.02360 0.15455
Bi6 -0.22951 0.01784 -0.15526

strain yz -2%
b1 4×4×3 -0.53974133 198.53740643 197.99766510
b2 4×4×3 -0.53965720 198.53740643 197.99774923
b3 4×4×3 0.90996100 184.07339549 184.98335648
stress -0.0263 -0.0121 -0.0182 -0.9410 0.0027 0.8277
F1 0.01137 -0.01207 0.00172
F2 -0.01586 -0.00737 0.00114
F3 -0.11458 0.12422 0.07688
F4 0.10865 0.11260 -0.07519
F5 0.04731 0.04840 0.10187
F6 -0.04162 0.04841 -0.09229
F7 0.08567 -0.12372 -0.06009
F8 -0.07766 -0.11504 0.05806
F9 -0.04634 0.04998 -0.10027
F10 -0.04920 -0.04581 -0.10635
F11 -0.11685 -0.11961 0.07434
F12 -0.11636 0.11817 0.07647
F13 0.08965 0.13466 -0.08597
F14 0.00022 -0.03208 -0.00065
F15 -0.00013 0.03751 -0.00109
F16 0.00078 0.06649 0.00057
F17 0.10740 0.16712 -0.09811
F18 -0.01335 -0.01115 -0.00187
F19 -0.08151 -0.11971 0.05878
F20 -0.02214 -0.01673 0.02515
F21 -0.10635 -0.11222 0.07051
F22 0.12312 -0.12308 -0.07635
F23 0.02549 -0.01767 -0.02549
F24 -0.01679 -0.00213 0.02029
F25 0.00174 -0.06174 -0.00023
F26 0.00024 -0.06786 -0.00162
F27 0.04784 -0.04800 0.10354
F28 -0.04138 -0.04186 -0.09376
F29 0.04150 0.04713 0.09455
F30 0.04116 -0.04322 0.09255
F31 0.11366 -0.11497 -0.07289
F32 0.10833 0.11964 -0.07461
F33 -0.00019 -0.03083 0.00032
F34 -0.11557 0.17500 0.10040
F35 0.00035 0.06038 0.00198
F36 0.00056 0.03686 -0.00182
F37 0.01426 -0.00647 -0.00219
F38 -0.09577 0.14009 0.08787
F39 0.01873 -0.00410 -0.02045
F40 0.08162 -0.11896 -0.05712
Sb1 -0.00058 -0.11023 0.00010
Ta1 0.00001 -0.19633 -0.00088
Bi1 0.00131 0.10640 -0.00013
Bi2 0.00031 0.11794 0.00303
Bi3 0.26885 0.01271 0.16903
Bi4 -0.26731 0.02066 -0.16903
Bi5 -0.22951 -0.01784 -0.15526
Bi6 0.22892 -0.02360 0.15455

strain xz +2%
b1 4×4×3 -0.54062420 198.53740643 197.99678222
b2 4×4×3 -0.54062420 198.53740643 197.99678222
b3 4×4×3 0.90916806 184.07339549 184.98256355
stress -0.3856 -0.8814 1.5742 0.0000 1.6561 0.0000
F1 -0.01959 -0.00390 0.01251
F2 -0.02281 0.00611 0.01434
F3 -0.14127 0.11098 0.08157
F4 -0.15062 -0.11427 0.08366
F5 -0.14157 -0.04474 -0.26155
F6 -0.14927 0.03959 -0.26223
F7 0.07549 -0.09266 -0.05307
F8 0.07592 0.08986 -0.05176
F9 -0.14157 0.04474 -0.26155
F10 0.15541 0.04809 0.26914
F11 0.14705 0.11894 -0.08275
F12 -0.15062 0.11427 0.08366
F13 -0.09110 -0.09911 0.07849
F14 0.20005 0.00000 0.28957
F15 -0.08797 0.00000 -0.20090
F16 -0.29922 0.00000 -0.34674
F17 -0.11217 -0.12231 0.08275
F18 -0.01959 0.00390 0.01251
F19 0.07549 0.09266 -0.05307
F20 0.03660 0.01588 -0.03642
F21 0.13646 0.10917 -0.07618
F22 0.14705 -0.11894 -0.08275
F23 0.03660 -0.01588 -0.03642
F24 0.02186 0.00610 -0.03047
F25 0.11603 0.00000 0.26726
F26 0.13321 0.00000 0.23327
F27 0.15541 -0.04809 0.26914
F28 0.14573 0.04058 0.26490
F29 -0.14927 -0.03959 -0.26223
F30 0.14573 -0.04058 0.26490
F31 0.13646 -0.10917 -0.07618
F32 -0.14127 -0.11098 0.08157
F33 0.20122 0.00000 0.29302
F34 -0.11217 0.12231 0.08275
F35 -0.23408 0.00000 -0.32533
F36 -0.09185 0.00000 -0.20377
F37 -0.02281 -0.00611 0.01434
F38 -0.09110 0.09911 0.07849
F39 0.02186 -0.00610 -0.03047
F40 0.07592 -0.08986 -0.05176
Sb1 0.12216 0.00000 0.10536
Ta1 0.25011 0.00000 0.08513
Bi1 -0.10940 0.00000 -0.12264
Bi2 -0.09420 0.00000 -0.11525
Bi3 -0.02342 -0.25086 -0.00490
Bi4 -0.02342 0.25086 -0.00490
Bi5 0.00426 0.20987 -0.00752
Bi6 0.00426 -0.20987 -0.00752

strain xz -2%
b1 4×4×3 -0.53873030 198.53740643 197.99867612
b2 4×4×3 -0.53873030 198.53740643 197.99867612
b3 4×4×3 0.91075509 184.07339549 184.98415058
stress 0.3158 0.8239 -1.7021 0.0000 -1.7145 0.0000
F1 0.01567 0.00097 -0.01218
F2 0.01923 -0.00496 -0.01483
F3 0.13716 -0.10419 -0.08010
F4 0.14422 0.10552 -0.08299
F5 0.14946 0.04834 0.28301
F6 0.15726 -0.04280 0.28599
F7 -0.07455 0.09026 0.05391
F8 -0.07518 -0.08735 0.05495
F9 0.14946 -0.04834 0.28301
F10 -0.16522 -0.05192 -0.29328
F11 -0.14195 -0.11184 0.08139
F12 0.14422 -0.10552 -0.08299
F13 0.08747 0.09465 -0.08027
F14 -0.21660 0.00000 -0.32115
F15 0.09152 0.00000 0.21234
F16 0.32877 0.00000 0.38413
F17 0.10690 0.11490 -0.08278
F18 0.01567 -0.00097 -0.01218
F19 -0.07455 -0.09026 0.05391
F20 -0.03143 -0.01304 0.03660
F21 -0.13051 -0.10363 0.07498
F22 -0.14195 0.11184 0.08139
F23 -0.03143 0.01304 0.03660
F24 -0.01848 -0.00291 0.03111
F25 -0.11532 0.00000 -0.28597
F26 -0.13883 0.00000 -0.25311
F27 -0.16522 0.05192 -0.29328
F28 -0.15360 -0.04418 -0.28712
F29 0.15726 0.04280 0.28599
F30 -0.15360 0.04418 -0.28712
F31 -0.13051 0.10363 0.07498
F32 0.13716 0.10419 -0.08010
F33 -0.21799 0.00000 -0.32256
F34 0.10690 -0.11490 -0.08278
F35 0.25308 0.00000 0.36001
F36 0.09706 0.00000 0.21438
F37 0.01923 0.00496 -0.01483
F38 0.08747 -0.09465 -0.08027
F39 -0.01848 0.00291 0.03111
F40 -0.07518 0.08735 0.05495
Sb1 -0.13981 0.00000 -0.11995
Ta1 -0.27977 0.00000 -0.10584
Bi1 0.12997 0.00000 0.13799
Bi2 0.11332 0.00000 0.13604
Bi3 0.02663 0.24757 0.00684
Bi4 0.02663 -0.24757 0.00684
Bi5 -0.00577 -0.20931 0.00661
Bi6 -0.00577 0.20931 0.00661

strain xy +2%
b1 4×4×3 -0.54034367 198.53740643 197.99706276
b2 4×4×3 -0.53901489 198.53740643 197.99839154
b3 4×4×3 0.90996231 184.07339549 184.98335780
stress -0.0831 -0.1002 -0.0346 -0.8289 0.0310 2.5665
F1 0.02599 -0.01904 -0.00933
F2 -0.03391 -0.01332 0.01372
F3 -0.29779 0.26391 0.11906
F4 0.27949 0.23473 -0.10606
F5 -0.01943 -0.02860 -0.04007
F6 0.01793 -0.03042 0.03689
F7 0.24769 -0.33345 -0.09538
F8 -0.22913 -0.30305 0.08299
F9 0.02110 -0.02893 0.04101
F10 0.01976 0.03079 0.03995
F11 -0.28093 -0.24127 0.11027
F12 -0.30399 0.25615 0.12010
F13 0.27658 0.33849 -0.09426
F14 -0.00058 0.01986 -0.00071
F15 0.00031 -0.01394 0.00012
F16 0.00181 -0.02577 -0.00123
F17 0.30574 0.38970 -0.11412
F18 -0.03202 -0.02003 0.01136
F19 -0.22936 -0.30457 0.08461
F20 -0.07127 -0.03736 0.02070
F21 -0.27818 -0.24229 0.10047
F22 0.30449 -0.26132 -0.12516
F23 0.08150 -0.04086 -0.02396
F24 -0.04160 0.00217 0.01163
F25 0.00046 0.03620 -0.00201
F26 -0.00072 0.02545 -0.00211
F27 -0.02156 0.03058 -0.04154
F28 0.01494 0.02752 0.03273
F29 -0.01705 -0.03026 -0.03466
F30 -0.01600 0.02803 -0.03368
F31 0.30369 -0.26274 -0.11515
F32 0.27589 0.24259 -0.10393
F33 -0.00109 0.01942 0.00016
F34 -0.33395 0.43036 0.12913
F35 0.00154 -0.03470 0.00071
F36 0.00088 -0.01354 -0.00090
F37 0.02844 -0.01080 -0.01251
F38 -0.30046 0.37184 0.10525
F39 0.04950 0.00023 -0.01363
F40 0.24744 -0.33202 -0.09141
Sb1 0.00376 -0.33910 -0.00035
Ta1 0.00600 -0.50058 -0.00228
Bi1 -0.00071 0.33634 -0.00027
Bi2 -0.00117 0.33501 0.00292
Bi3 0.31143 0.02218 -0.23388
Bi4 -0.31203 0.03340 0.23549
Bi5 -0.28595 0.00139 0.19386
Bi6 0.28252 -0.00837 -0.19452

strain xy -2%
b1 4×4×3 -0.53901489 198.53740643 197.99839154
b2 4×4×3 -0.54034366 198.53740643 197.99706276
b3 4×4×3 0.90996231 184.07339549 184.98335780
stress -0.0831 -0.1002 -0.0346 0.8289 0.0310 -2.5665
F1 -0.03202 0.02003 0.01136
F2 0.02844 0.01080 -0.01251
F3 0.27589 -0.24259 -0.10393
F4 -0.30399 -0.25615 0.12010
F5 0.02110 0.02893 0.04101
F6 -0.01705 0.03026 -0.03466
F7 -0.22936 0.30457 0.08461
F8 0.24744 0.33202 -0.09141
F9 -0.01943 0.02860 -0.04007
F10 -0.02156 -0.03058 -0.04154
F11 0.30449 0.26132 -0.12516
F12 0.27949 -0.23473 -0.10606
F13 -0.30046 -0.37184 0.10525
F14 -0.00058 -0.01986 -0.00071
F15 0.00031 0.01394 0.00012
F16 0.00181 0.02577 -0.00123
F17 -0.33395 -0.43036 0.12913
F18 0.02599 0.01904 -0.00933
F19 0.24769 0.33345 -0.09538
F20 0.08150 0.04086 -0.02396
F21 0.30369 0.26274 -0.11515
F22 -0.28093 0.24127 0.11027
F23 -0.07127 0.03736 0.02070
F24 0.04950 -0.00023 -0.01363
F25 0.00046 -0.03620 -0.00201
F26 -0.00072 -0.02545 -0.00211
F27 0.01976 -0.03079 0.03995
F28 -0.01600 -0.02803 -0.03368
F29 0.01793 0.03042 0.03689
F30 0.01494 -0.02752 0.03273
F31 -0.27818 0.24229 0.10047
F32 -0.29779 -0.26391 0.11906
F33 -0.00109 -0.01942 0.00016
F34 0.30574 -0.38970 -0.11412
F35 0.00154 0.03470 0.00071
F36 0.00088 0.01354 -0.00090
F37 -0.03391 0.01332 0.01372
F38 0.27658 -0.33849 -0.09426
F39 -0.04160 -0.00217 0.01163
F40 -0.22913 0.30305 0.08299
Sb1 0.00376 0.33910 -0.00035
Ta1 0.00600 0.50058 -0.00228
Bi1 -0.00071 -0.33634 -0.00027
Bi2 -0.00117 -0.33501 0.00292
Bi3 -0.31203 -0.03340 0.23549
Bi4 0.31143 -0.02218 -0.23388
Bi5 0.28252 0.00837 -0.19452
Bi6 -0.28595 -0.00139 0.19386
```

A change of one cycle is a polarisation of one electron's charge times that vector over the volume. For the strain yy the phases change by 0.00163, 0.00163, -0.00031 over 2%. Multiplying by the unstrained vectors, dividing by 654.85 Å³ and by the strain, and taking 1 e/Å² as 16.022 C/m² gives 0.020, 0.000, -0.004 C/m² along x, y and z. Here and below a 3×6 matrix has the polarisation along x, y and z as rows and the strains xx, yy, zz, yz, xz and xy as columns. With the atoms held, and averaged over the symmetry, the piezoelectric tensor e in C/m² is:

```
 0.007   0.020   0.015   0.000  -0.009   0.000
 0.000   0.000   0.000  -0.001   0.000   0.012
-0.015  -0.004   0.009   0.000  -0.009   0.000
```

Real atoms don't stay put. The strain's forces on them, Λ, shift them by Φ⁻¹Λ, where Φ is the force constants, and the Born charges turn those shifts into a polarisation. The shifts, in Å for a strain of 1, are the following for one atom of each site, along x, y and z:

| Site | xx | yy | zz | yz | xz | xy |
| --- | --- | --- | --- | --- | --- | --- |
| F1 | -0.38 -0.13 0.28 | 0.26 0.44 0.08 | -0.20 0.17 0.05 | -0.08 0.34 0.48 | 0.24 0.03 -0.27 | 0.31 -0.71 -0.37 |
| F2 | -0.54 0.16 0.35 | 0.14 -0.43 0.21 | -0.22 -0.15 0.10 | 0.13 0.40 -0.48 | 0.28 0.00 -0.22 | -0.28 -0.63 0.43 |
| F3 | 0.60 -0.80 0.21 | 0.90 -2.13 0.17 | 0.03 -0.10 -0.35 | 0.23 -0.38 -0.76 | -0.54 0.17 -0.14 | -1.23 0.73 0.22 |
| F4 | 0.89 0.77 0.17 | 0.94 2.18 -0.03 | -0.01 0.23 -0.32 | -0.15 -0.43 0.81 | -0.54 -0.19 -0.12 | 1.20 0.61 -0.13 |
| F5 | -0.33 0.01 -0.16 | 0.26 1.57 0.00 | -0.15 -0.06 -1.64 | 0.18 -0.76 0.71 | -0.84 -0.09 -0.42 | 0.41 -0.17 -0.05 |
| F6 | -0.56 -0.09 -0.12 | 0.17 -1.61 0.15 | -0.21 0.07 -1.56 | -0.08 -0.63 -0.67 | -0.83 0.20 -0.44 | -0.46 -0.34 0.21 |
| F7 | -2.05 0.57 0.86 | -0.59 1.24 0.32 | -0.38 -0.06 0.42 | 0.02 0.91 0.19 | 0.63 -0.17 -1.36 | 0.79 -1.83 0.11 |
| F8 | -1.81 -0.57 0.83 | -0.53 -1.19 0.08 | -0.25 0.06 0.60 | -0.06 0.95 -0.14 | 0.60 0.15 -1.39 | -0.83 -1.99 -0.20 |
| F10 | 0.31 -0.19 0.24 | -0.31 -1.25 0.08 | 0.15 -0.17 1.70 | -0.18 0.63 -0.70 | 0.81 0.01 0.37 | -0.12 0.20 -0.08 |
| F11 | -1.12 -0.55 -0.41 | -1.19 -1.82 0.23 | -0.05 -0.27 0.16 | 0.12 0.45 -0.77 | 0.24 0.39 0.08 | -0.75 -0.81 0.67 |
| F13 | 2.23 0.32 -1.00 | 0.52 1.25 -0.22 | 0.15 -0.06 -1.00 | 0.10 -0.94 0.44 | -0.53 -0.10 1.66 | 0.65 2.07 0.16 |
| F14 | -0.56 0.00 0.70 | -0.44 0.00 0.18 | 0.34 0.00 1.74 | 0.00 0.36 0.00 | 0.69 0.00 -0.02 | 0.00 -0.51 0.00 |
| F15 | -2.14 0.00 0.74 | -0.45 0.00 0.12 | -0.23 0.00 -1.42 | 0.00 -0.60 0.00 | 0.05 0.00 -1.37 | 0.00 -0.97 0.00 |
| F16 | 0.53 0.00 -0.62 | 0.44 0.00 -0.52 | -0.08 0.00 -1.73 | 0.00 -0.46 0.00 | -0.75 0.00 0.15 | 0.00 0.44 0.00 |
| F17 | 2.02 0.36 -1.00 | 0.31 1.37 -0.39 | 0.21 0.04 -0.52 | 0.20 -1.00 0.28 | -0.64 -0.07 1.40 | 0.69 1.99 0.19 |
| F20 | 0.65 0.11 -0.15 | 0.05 -0.78 -0.32 | 0.27 -0.05 0.22 | 0.01 -0.28 -0.51 | -0.19 -0.05 0.22 | -0.40 0.63 0.12 |
| F21 | -1.30 -0.43 -0.23 | -0.90 -1.95 0.28 | -0.05 -0.16 0.37 | 0.16 0.47 -1.00 | 0.30 0.37 -0.15 | -0.87 -0.82 0.78 |
| F24 | 0.49 0.17 -0.20 | -0.09 -0.51 -0.27 | 0.15 -0.04 0.18 | 0.12 -0.25 -0.44 | -0.17 0.03 0.27 | -0.36 0.68 0.21 |
| F25 | 2.74 0.00 -0.75 | 0.59 0.00 -0.48 | 0.21 0.00 1.43 | 0.00 0.83 0.00 | 0.37 0.00 1.26 | 0.00 0.89 0.00 |
| F26 | 2.85 0.00 -0.87 | 0.45 0.00 -0.31 | 0.50 0.00 1.11 | 0.00 0.41 0.00 | 0.12 0.00 1.45 | 0.00 1.11 0.00 |
| F28 | 0.39 -0.13 0.16 | -0.11 -1.03 0.14 | 0.16 -0.13 1.77 | -0.19 0.59 -0.61 | 0.85 0.01 0.34 | -0.12 0.28 0.07 |
| F33 | -0.50 0.00 0.70 | -0.46 0.00 0.16 | 0.59 0.00 1.70 | 0.00 0.40 0.00 | 0.61 0.00 -0.05 | 0.00 -0.73 0.00 |
| F35 | 0.53 0.00 -0.58 | 0.57 0.00 -0.37 | -0.45 0.00 -1.82 | 0.00 -0.65 0.00 | -0.59 0.00 0.24 | 0.00 0.76 0.00 |
| F36 | -2.22 0.00 0.76 | -0.51 0.00 0.23 | -0.11 0.00 -1.53 | 0.00 -0.56 0.00 | 0.02 0.00 -1.32 | 0.00 -0.89 0.00 |
| Sb1 | 1.69 0.00 -0.73 | 0.26 0.00 -0.23 | 0.12 0.00 -0.52 | 0.00 -0.59 0.00 | -0.48 0.00 1.09 | 0.00 1.41 0.00 |
| Ta1 | 1.60 0.00 -0.67 | 0.22 0.00 -0.39 | 0.16 0.00 -0.33 | 0.00 -0.49 0.00 | -0.46 0.00 0.99 | 0.00 1.37 0.00 |
| Bi1 | -1.56 0.00 0.76 | -0.09 0.00 -0.02 | -0.11 0.00 0.43 | 0.00 0.54 0.00 | 0.55 0.00 -0.99 | 0.00 -1.41 0.00 |
| Bi2 | -1.78 0.00 0.86 | -0.30 0.00 0.13 | -0.17 0.00 0.37 | 0.00 0.54 0.00 | 0.60 0.00 -0.95 | 0.00 -1.28 0.00 |
| Bi3 | 0.04 -0.12 -0.02 | 0.01 -2.15 0.05 | 0.01 -0.09 0.03 | -0.09 -0.03 -0.94 | -0.06 -0.04 -0.02 | -0.58 0.00 0.03 |
| Bi5 | -0.12 0.09 0.04 | 0.03 1.88 0.20 | -0.01 0.07 0.09 | -0.03 0.09 0.90 | 0.03 -0.06 -0.07 | 0.65 0.02 -0.23 |

They add this to e, in C/m²:

```
-0.044   0.005  -0.011   0.000   0.019   0.000
 0.000   0.000   0.000   0.013   0.000   0.001
 0.039   0.007   0.017   0.000   0.005   0.000
```

So the whole tensor is:

```
-0.036   0.024   0.004   0.000   0.009   0.000
 0.000   0.000   0.000   0.012   0.000   0.013
 0.024   0.004   0.026   0.000  -0.004   0.000
```

Its largest entry has a size of 0.04 ± 0.01 C/m². Worked out again, it changes by 0.001 with every frequency raised by 0.36%, as the tests moved the first frozen mode, with its noise added in quadrature; by 0.001 with the Born charges raised by the program's estimate of their error. In quadrature those give 0.001. With the field's response in HSE06 instead it is 0.04 C/m², which the error bar leaves out.

The same shifts lower the elastic constants by ΛᵀΦ⁻¹Λ/V, from a mean of 212.9 GPa for C₁₁, C₂₂ and C₃₃ with the atoms held to 43.2. At zero field, in GPa, they are:

```
44.3  14.6   7.9   0.0  -1.3   0.0
14.6  49.2  10.4   0.0  -2.0   0.0
 7.9  10.4  36.1   0.0  -3.7   0.0
 0.0   0.0   0.0  16.7   0.0  -2.7
-1.3  -2.0  -3.7   0.0  13.8   0.0
 0.0   0.0   0.0  -2.7   0.0  23.8
```

The response to a stress is d = e C⁻¹, in pC/N:

```
-1.09   0.81   0.18   0.00   0.75   0.00
 0.00   0.00   0.00   0.85   0.00   0.63
 0.49  -0.21   0.66   0.00  -0.11   0.00
```

Over all directions, the largest longitudinal coefficient, the charge on two faces for a force across them, is 1.3 ± 0.1 pC/N, along (-0.94, -0.01, 0.34). Worked out again, it changes by 0.04 with every frequency raised by 0.36%, as the tests moved the first frozen mode, with its noise added in quadrature; by 0.03 with the Born charges raised by the program's estimate of their error. In quadrature those give 0.05. With the field's response in HSE06 instead it is 1.3 pC/N, which the error bar leaves out. The strained cells' mesh, cutoff and step weren't tested, and aren't in these error bars. In Kelvin's form, which doubles the shear constants, the lowest eigenvalue of the elastic constants is 24.7 GPa.

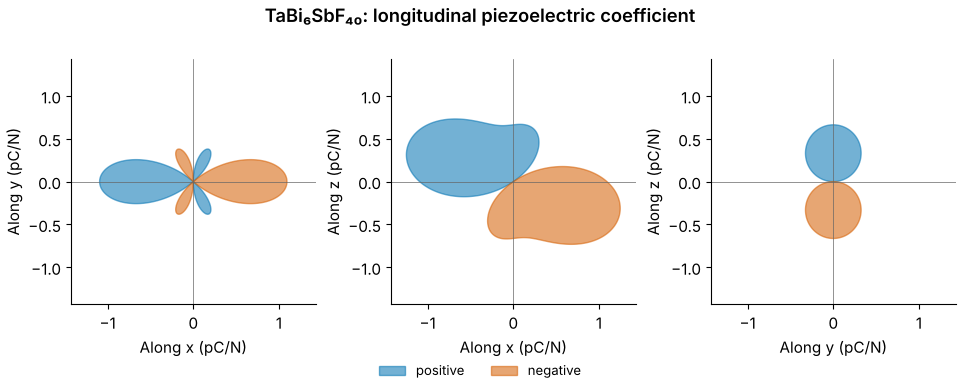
The longitudinal piezoelectric coefficient of ordering F1-3 (Cm) in the three Cartesian planes. The distance from the centre is its size along that direction, and the colour its sign. A plane that looks empty has almost none.

#### Polarisation

The point group m is polar. A polarisation has a meaning only against a non-polar reference, and the nearest centrosymmetric arrangement that was found in this cell needs an atom to move by 1.25 Å, so none is given.

#### Second harmonics

Third-order perturbation theory in r²SCAN gives the electrons' static second-order susceptibility, half of which is the second-harmonic tensor. In pm/V, with the harmonic's polarisation as rows and the pump's pairs xx, yy, zz, yz, xz and xy as columns, it returned the susceptibility:

```
 0.0172  -1.0793  -0.2964   0.0000   0.8371   0.0000
 0.0000   0.0000   0.0000   1.2250   0.0000  -1.0793
 0.8371   1.2250   1.5730   0.0000  -0.2964   0.0000
```

Halved and averaged over the symmetry, that is:

```
 0.009  -0.540  -0.148   0.000   0.419   0.000
 0.000   0.000   0.000   0.612   0.000  -0.540
 0.419   0.612   0.786   0.000  -0.148   0.000
```

The largest static second-harmonic coefficient is d₃₃ = 0.79 ± 0.03 pm/V, and the root mean square for a powder is 0.784. That error bar is the program's own estimate, and leaves out the cutoff and the relaxation's tolerance, which can matter more. These are the limits at long wavelength. The indices' dispersion, which decides whether the phases can be matched, isn't included.

### Ordering F1-1 (P1)

#### Strained cells

The point group 1 has no inversion centre, so a strain can polarise the crystal. The relaxed cell was strained in each of the six ways, in both senses, with the atoms held at their fractional places. Each cell gave its polarisation as a Berry phase, its stress and its forces, in r²SCAN+rVV10 in our DFT code, on a mesh of 4×4×3 k-points. Shears are engineering strains, and a positive stress is a tension. The phases are along the cell's three vectors, in cycles, and only their changes mean anything. For each cell our DFT code printed the axis, the mesh, and the electronic, ionic and total phases, and returned the stress in GPa, as xx, yy, zz, yz, xz and xy, and the forces in eV/Å:

```
strain xx +1%
b1 4×4×3 0.24614893 199.69371775 199.93986668
b2 4×4×3 0.48370290 199.50128273 199.98498563
b3 4×4×3 -0.39461536 185.42083322 185.02621786
stress 2.5334 0.3211 0.4534 -0.0725 -0.4763 0.2714
F1 -0.00836 0.00821 -0.00681
F2 -0.00209 0.03019 -0.01090
F3 0.32955 0.08527 -0.10488
F4 -0.00650 0.00252 -0.00500
F5 -0.01930 -0.00160 -0.00781
F6 -0.02522 -0.01480 -0.03923
F7 -0.38244 -0.01556 0.08706
F8 0.02575 -0.04497 0.01180
F9 -0.05056 -0.02777 -0.09716
F10 0.03462 0.01935 0.04382
F11 0.02462 -0.04527 0.02049
F12 0.50383 0.10712 -0.15370
F13 -0.01866 0.03883 -0.01018
F14 0.01843 0.01444 0.02652
F15 -0.02591 -0.01138 -0.02893
F16 -0.02327 -0.01304 -0.03061
F17 -0.01827 0.03529 -0.01003
F18 0.04087 0.02827 -0.02136
F19 0.01847 -0.03593 0.01038
F20 -0.01234 0.02395 -0.00760
F21 0.00798 -0.00575 0.00751
F22 -0.32671 -0.08933 0.10518
F23 0.01150 -0.03108 0.00560
F24 -0.00454 0.00688 -0.00111
F25 0.01143 0.00647 0.01126
F26 0.01076 0.00778 0.00851
F27 0.02404 0.01890 0.04153
F28 0.01744 -0.00022 0.00943
F29 -0.01582 -0.00185 -0.00682
F30 0.02633 0.01407 0.04277
F31 -0.33250 -0.08416 0.10332
F32 -0.00832 0.00498 -0.00589
F33 0.03006 0.01811 0.04332
F34 0.38609 0.01636 -0.08836
F35 -0.02000 -0.01135 -0.03031
F36 -0.01163 -0.00532 -0.01179
F37 0.00456 -0.00638 0.00135
F38 0.39094 0.01991 -0.08238
F39 -0.00104 -0.02909 0.01314
F40 -0.44891 -0.02951 0.10004
Sb1 0.18116 0.00255 -0.05276
Ta1 -0.27368 -0.08270 0.16121
Bi1 0.16551 -0.00957 -0.04977
Bi2 0.10878 0.08276 -0.09277
Bi3 -0.17752 -0.00193 0.05453
Bi4 -0.16385 0.00791 0.05551
Bi5 0.11955 0.07520 -0.09748
Bi6 -0.11488 -0.07672 0.08936

strain xx -1%
b1 4×4×3 0.24466310 199.69371775 199.93838085
b2 4×4×3 0.48392251 199.50128273 199.98520523
b3 4×4×3 -0.39385081 185.42083322 185.02698241
stress -2.7651 -0.3466 -0.4931 0.0817 0.5411 -0.3028
F1 0.00896 -0.00925 0.00747
F2 0.00499 -0.03385 0.01143
F3 -0.35549 -0.09375 0.11681
F4 0.00620 -0.00146 0.00495
F5 0.01986 0.00151 0.00793
F6 0.02532 0.01477 0.03927
F7 0.41887 0.01778 -0.09825
F8 -0.02643 0.04680 -0.01190
F9 0.05050 0.02899 0.09911
F10 -0.03617 -0.02004 -0.04570
F11 -0.02507 0.04646 -0.02082
F12 -0.54584 -0.11909 0.17128
F13 0.01829 -0.03840 0.00968
F14 -0.01799 -0.01473 -0.02623
F15 0.02701 0.01200 0.03127
F16 0.02313 0.01312 0.03081
F17 0.01770 -0.03456 0.00954
F18 -0.04173 -0.03186 0.02318
F19 -0.01812 0.03533 -0.01002
F20 0.01229 -0.02418 0.00752
F21 -0.00792 0.00470 -0.00749
F22 0.35203 0.09810 -0.11706
F23 -0.01545 0.03451 -0.00568
F24 0.00455 -0.00712 0.00098
F25 -0.01150 -0.00640 -0.01105
F26 -0.01073 -0.00754 -0.00838
F27 -0.02378 -0.01925 -0.04161
F28 -0.01766 0.00012 -0.00946
F29 0.01616 0.00214 0.00702
F30 -0.02646 -0.01418 -0.04285
F31 0.35911 0.09264 -0.11525
F32 0.00841 -0.00390 0.00596
F33 -0.03073 -0.01952 -0.04564
F34 -0.42283 -0.01883 0.09993
F35 0.01974 0.01154 0.03036
F36 0.01183 0.00529 0.01140
F37 -0.00446 0.00628 -0.00126
F38 -0.42850 -0.02245 0.09326
F39 -0.00150 0.03233 -0.01406
F40 0.49320 0.03359 -0.11327
Sb1 -0.20293 -0.00108 0.05687
Ta1 0.29414 0.09259 -0.17245
Bi1 -0.18633 0.01351 0.05288
Bi2 -0.11352 -0.09159 0.09773
Bi3 0.19961 -0.00141 -0.05737
Bi4 0.18487 -0.01165 -0.05907
Bi5 -0.12626 -0.08339 0.10257
Bi6 0.12057 0.08542 -0.09434

strain yy +1%
b1 4×4×3 0.24542047 199.69371775 199.93913822
b2 4×4×3 0.48302357 199.50128273 199.98430629
b3 4×4×3 -0.39385395 185.42083322 185.02697927
stress 0.3190 2.4547 0.5991 -0.3925 0.1696 -0.3732
F1 0.00721 0.09638 -0.02364
F2 0.00288 0.00182 -0.00219
F3 0.02183 0.00865 -0.01174
F4 -0.03736 0.35935 -0.11310
F5 -0.01216 -0.05220 -0.06624
F6 -0.00635 -0.02608 -0.02711
F7 0.00303 -0.00440 -0.00077
F8 0.11227 -0.40320 0.08567
F9 -0.02276 -0.05250 -0.06492
F10 0.01026 0.07490 0.11051
F11 0.06809 -0.51060 0.15533
F12 0.05825 0.01792 -0.02113
F13 -0.11213 0.33098 -0.07707
F14 0.02133 0.05380 0.06994
F15 -0.01786 -0.04436 -0.04307
F16 -0.02164 -0.04378 -0.06132
F17 -0.11035 0.32934 -0.07580
F18 -0.00321 0.00632 -0.00138
F19 0.11039 -0.32751 0.08053
F20 -0.03611 0.03335 0.00740
F21 0.03908 -0.35136 0.11009
F22 -0.02149 -0.00662 0.01212
F23 -0.00437 0.00265 0.00450
F24 -0.02431 -0.02610 0.01288
F25 0.01030 0.02714 0.02872
F26 0.00907 0.02970 0.02737
F27 0.00872 0.02878 0.02416
F28 0.00762 0.04394 0.05899
F29 -0.00780 -0.04356 -0.05717
F30 0.00543 0.02447 0.02324
F31 -0.02076 -0.00763 0.01111
F32 -0.04237 0.35792 -0.10577
F33 0.01941 0.05786 0.07916
F34 -0.00333 0.00319 0.00002
F35 -0.02025 -0.04627 -0.06638
F36 -0.01009 -0.02676 -0.03191
F37 0.02620 0.01267 -0.01557
F38 -0.00345 0.00637 0.00060
F39 -0.00308 -0.00301 0.00084
F40 -0.01248 -0.01060 0.00202
Sb1 -0.09013 0.12768 -0.05510
Ta1 -0.02527 0.24707 -0.13993
Bi1 -0.10945 0.09624 -0.05635
Bi2 0.01178 -0.18721 0.11429
Bi3 0.11266 -0.10722 0.05312
Bi4 0.11164 -0.09788 0.04345
Bi5 0.00646 -0.15574 0.09260
Bi6 -0.00539 0.15610 -0.09099

strain yy -1%
b1 4×4×3 0.24543595 199.69371775 199.93915370
b2 4×4×3 0.48461105 199.50128273 199.98589377
b3 4×4×3 -0.39464276 185.42083322 185.02619046
stress -0.3488 -2.6642 -0.6480 0.4502 -0.1863 0.4221
F1 -0.00784 -0.10698 0.02720
F2 -0.00279 -0.00180 0.00228
F3 -0.02133 -0.00791 0.01197
F4 0.04180 -0.39027 0.12695
F5 0.01189 0.05240 0.06715
F6 0.00635 0.02621 0.02749
F7 -0.00356 0.00416 0.00130
F8 -0.12531 0.43862 -0.09630
F9 0.02302 0.05417 0.06738
F10 -0.01021 -0.07567 -0.11296
F11 -0.07596 0.55460 -0.17332
F12 -0.05910 -0.01764 0.02177
F13 0.12382 -0.35748 0.08603
F14 -0.02131 -0.05387 -0.07136
F15 0.01834 0.04577 0.04548
F16 0.02190 0.04360 0.06267
F17 0.12175 -0.35587 0.08457
F18 0.00141 -0.00680 0.00214
F19 -0.12181 0.35385 -0.08984
F20 0.04092 -0.03690 -0.00797
F21 -0.04390 0.38118 -0.12339
F22 0.02069 0.00564 -0.01246
F23 0.00393 -0.00325 -0.00495
F24 0.02714 0.02954 -0.01498
F25 -0.01035 -0.02729 -0.02871
F26 -0.00892 -0.02982 -0.02747
F27 -0.00866 -0.02915 -0.02419
F28 -0.00702 -0.04412 -0.05959
F29 0.00737 0.04385 0.05774
F30 -0.00545 -0.02489 -0.02356
F31 0.02025 0.00673 -0.01133
F32 0.04769 -0.38896 0.11888
F33 -0.01984 -0.05911 -0.08261
F34 0.00378 -0.00285 -0.00034
F35 0.02037 0.04633 0.06786
F36 0.01020 0.02695 0.03187
F37 -0.02909 -0.01506 0.01766
F38 0.00390 -0.00615 -0.00106
F39 0.00315 0.00306 -0.00099
F40 0.01473 0.01074 -0.00230
Sb1 0.09843 -0.13867 0.05722
Ta1 0.02544 -0.27117 0.15111
Bi1 0.11915 -0.10399 0.05832
Bi2 -0.00951 0.20700 -0.12430
Bi3 -0.12263 0.11544 -0.05488
Bi4 -0.12139 0.10529 -0.04461
Bi5 -0.00416 0.17279 -0.10068
Bi6 0.00267 -0.17222 0.09908

strain zz +1%
b1 4×4×3 0.24524665 199.69371775 199.93896440
b2 4×4×3 0.48348572 199.50128273 199.98476844
b3 4×4×3 -0.39415999 185.42083322 185.02667323
stress 0.4523 0.5959 2.7126 0.6454 0.4280 0.1713
F1 -0.00444 0.02247 -0.01216
F2 0.00279 0.00366 -0.00080
F3 0.03844 0.01116 -0.03890
F4 -0.00411 0.03931 -0.03286
F5 -0.03140 -0.13505 -0.30637
F6 -0.10666 -0.07883 -0.31670
F7 -0.02678 -0.00657 0.02684
F8 0.00539 -0.04054 0.03951
F9 -0.17545 -0.08598 -0.43267
F10 0.00655 0.18769 0.44524
F11 0.01406 -0.09033 0.06101
F12 0.08737 0.02287 -0.05791
F13 -0.00285 0.02183 -0.02381
F14 0.07736 0.12257 0.26706
F15 -0.06605 -0.08939 -0.41774
F16 -0.08310 -0.11805 -0.27480
F17 -0.00357 0.02566 -0.02635
F18 -0.00550 0.00397 0.00119
F19 0.00366 -0.02697 0.02550
F20 -0.01197 0.02651 -0.01748
F21 0.00367 -0.04022 0.03810
F22 -0.03934 -0.01010 0.03485
F23 -0.00175 -0.00209 -0.00191
F24 -0.00256 -0.00238 -0.00059
F25 0.05292 0.07653 0.35365
F26 0.04877 0.08379 0.36534
F27 0.10866 0.08046 0.31888
F28 0.02928 0.12681 0.31377
F29 -0.02745 -0.12843 -0.32180
F30 0.10728 0.07231 0.31915
F31 -0.03606 -0.01032 0.03358
F32 -0.00509 0.03641 -0.03365
F33 0.08890 0.13235 0.35423
F34 0.02502 0.00691 -0.02551
F35 -0.08098 -0.12099 -0.28078
F36 -0.05302 -0.08190 -0.35517
F37 0.00191 0.00495 -0.00212
F38 0.02183 0.00788 -0.02406
F39 -0.00238 -0.00318 0.00055
F40 -0.04036 -0.00859 0.04054
Sb1 -0.01133 -0.03594 0.04008
Ta1 0.12042 -0.07571 -0.01271
Bi1 -0.01887 -0.03468 0.06934
Bi2 -0.05649 0.03575 -0.01305
Bi3 0.03244 0.02955 -0.06426
Bi4 0.02617 0.03335 -0.05806
Bi5 -0.06467 0.04703 0.00151
Bi6 0.05927 -0.03548 0.00231

strain zz -1%
b1 4×4×3 0.24561325 199.69371775 199.93933100
b2 4×4×3 0.48413500 199.50128273 199.98541773
b3 4×4×3 -0.39433265 185.42083322 185.02650057
stress -0.4940 -0.6514 -2.9321 -0.7201 -0.4776 -0.1883
F1 0.00454 -0.02337 0.01267
F2 -0.00267 -0.00385 0.00070
F3 -0.03880 -0.01132 0.03953
F4 0.00391 -0.03959 0.03274
F5 0.03513 0.14849 0.32880
F6 0.11795 0.08754 0.34129
F7 0.02657 0.00675 -0.02695
F8 -0.00602 0.04251 -0.04065
F9 0.19363 0.09585 0.46600
F10 -0.00808 -0.20802 -0.48063
F11 -0.01428 0.09245 -0.06140
F12 -0.08884 -0.02344 0.05817
F13 0.00252 -0.02140 0.02374
F14 -0.08398 -0.13354 -0.28426
F15 0.07470 0.10128 0.45710
F16 0.09080 0.12861 0.29351
F17 0.00318 -0.02551 0.02660
F18 0.00355 -0.00439 -0.00053
F19 -0.00314 0.02670 -0.02546
F20 0.01218 -0.02599 0.01749
F21 -0.00353 0.04047 -0.03839
F22 0.03967 0.01028 -0.03494
F23 0.00094 0.00199 0.00209
F24 0.00270 0.00211 0.00058
F25 -0.05984 -0.08667 -0.38620
F26 -0.05489 -0.09425 -0.39877
F27 -0.11975 -0.08927 -0.34313
F28 -0.03284 -0.14045 -0.33815
F29 0.03081 0.14226 0.34717
F30 -0.11878 -0.08048 -0.34424
F31 0.03622 0.01038 -0.03377
F32 0.00530 -0.03675 0.03411
F33 -0.09823 -0.14633 -0.38169
F34 -0.02462 -0.00731 0.02551
F35 0.08833 0.13213 0.29970
F36 0.06006 0.09278 0.38762
F37 -0.00191 -0.00513 0.00218
F38 -0.02132 -0.00795 0.02407
F39 0.00242 0.00317 -0.00059
F40 0.04275 0.00879 -0.04155
Sb1 0.01183 0.03747 -0.05332
Ta1 -0.13636 0.08538 0.01472
Bi1 0.01902 0.03570 -0.08591
Bi2 0.06490 -0.04104 0.01549
Bi3 -0.03411 -0.03090 0.08018
Bi4 -0.02741 -0.03405 0.07302
Bi5 0.07338 -0.05295 -0.00171
Bi6 -0.06761 0.04088 -0.00252

strain yz +2%
b1 4×4×3 0.24596609 199.69371775 199.93968384
b2 4×4×3 0.48484936 199.50128273 199.98613208
b3 4×4×3 -0.39339251 185.42083322 185.02744071
stress -0.1646 -0.8845 1.3197 1.4557 0.3242 0.3719
F1 -0.00667 -0.04650 0.04370
F2 -0.01334 -0.00179 0.01102
F3 -0.05390 -0.03026 0.02895
F4 0.02862 -0.26223 0.11477
F5 -0.03382 -0.17074 -0.28220
F6 -0.06508 -0.07721 -0.17852
F7 0.01408 0.00978 -0.01059
F8 -0.06073 0.18968 -0.10979
F9 -0.10109 -0.09659 -0.20743
F10 -0.00228 0.23054 0.33311
F11 -0.04403 0.30655 -0.15346
F12 -0.05153 -0.03076 0.03156
F13 0.06674 -0.17904 0.07573
F14 0.08172 0.16103 0.25280
F15 -0.03004 -0.10999 -0.19271
F16 -0.08138 -0.14555 -0.24000
F17 0.05923 -0.16922 0.07863
F18 -0.01354 -0.00982 0.01438
F19 -0.06497 0.18179 -0.08250
F20 0.02348 0.00475 0.01689
F21 -0.02887 0.24971 -0.11564
F22 0.06033 0.03443 -0.03016
F23 0.01058 0.00545 -0.00823
F24 0.01328 0.02434 -0.01296
F25 0.02859 0.07912 0.16552
F26 0.02202 0.07840 0.17900
F27 0.06458 0.07630 0.17774
F28 0.02828 0.15800 0.26841
F29 -0.02809 -0.15233 -0.26927
F30 0.05970 0.07525 0.16001
F31 0.05121 0.03074 -0.02832
F32 0.02927 -0.23626 0.10474
F33 0.08106 0.18179 0.26802
F34 -0.01609 -0.01088 0.01004
F35 -0.08002 -0.15504 -0.24669
F36 -0.03091 -0.08581 -0.18247
F37 -0.01204 -0.02762 0.01683
F38 -0.01459 -0.00942 0.01222
F39 0.01404 0.00200 -0.01209
F40 0.01871 0.01653 -0.01377
Sb1 -0.00766 -0.11142 -0.09120
Ta1 0.15549 -0.31857 -0.09652
Bi1 0.01174 -0.12491 -0.09340
Bi2 -0.08704 0.26555 0.07319
Bi3 0.00179 0.11862 0.08919
Bi4 -0.00466 0.09469 0.09747
Bi5 -0.07595 0.21109 0.09719
Bi6 0.08371 -0.22417 -0.06320

strain yz -2%
b1 4×4×3 0.24488506 199.69371775 199.93860281
b2 4×4×3 0.48281103 199.50128273 199.98409376
b3 4×4×3 -0.39508794 185.42083322 185.02574528
stress 0.1432 0.7979 -1.4083 -1.4715 -0.3574 -0.3680
F1 0.00645 0.04079 -0.04277
F2 0.01283 0.00132 -0.01166
F3 0.05438 0.03118 -0.02901
F4 -0.02609 0.24546 -0.11183
F5 0.03844 0.17970 0.30775
F6 0.06913 0.07798 0.18584
F7 -0.01498 -0.00914 0.01115
F8 0.05712 -0.17754 0.10933
F9 0.10780 0.09699 0.21776
F10 -0.00042 -0.24312 -0.36718
F11 0.03991 -0.28400 0.14913
F12 0.05164 0.03041 -0.03234
F13 -0.06391 0.17187 -0.07658
F14 -0.08998 -0.16965 -0.27423
F15 0.03382 0.11181 0.20439
F16 0.08941 0.15161 0.25867
F17 -0.05651 0.16219 -0.07957
F18 0.01181 0.00873 -0.01459
F19 0.06189 -0.17404 0.08343
F20 -0.02181 -0.00584 -0.01664
F21 0.02579 -0.23302 0.11291
F22 -0.06075 -0.03530 0.03030
F23 -0.01078 -0.00566 0.00863
F24 -0.01261 -0.02215 0.01246
F25 -0.03084 -0.07916 -0.17229
F26 -0.02414 -0.07856 -0.18663
F27 -0.06863 -0.07691 -0.18539
F28 -0.03177 -0.16497 -0.29112
F29 0.03161 0.15919 0.29221
F30 -0.06298 -0.07576 -0.16580
F31 -0.05175 -0.03168 0.02848
F32 -0.02612 0.22141 -0.10269
F33 -0.08965 -0.18930 -0.29211
F34 0.01694 0.01042 -0.01047
F35 0.08767 0.16177 0.26650
F36 0.03336 0.08574 0.18975
F37 0.01152 0.02491 -0.01585
F38 0.01560 0.00905 -0.01270
F39 -0.01350 -0.00144 0.01264
F40 -0.01695 -0.01534 0.01405
Sb1 0.01259 0.11852 0.10428
Ta1 -0.15858 0.32007 0.12564
Bi1 -0.00479 0.13558 0.10735
Bi2 0.08614 -0.26406 -0.09590
Bi3 -0.00847 -0.12780 -0.10110
Bi4 -0.00142 -0.10323 -0.10968
Bi5 0.07527 -0.20995 -0.11907
Bi6 -0.08372 0.22098 0.08457

strain xz +2%
b1 4×4×3 0.24380823 199.69371775 199.93752598
b2 4×4×3 0.48300150 199.50128273 199.98428422
b3 4×4×3 -0.39517133 185.42083322 185.02566189
stress -1.0499 0.3458 0.8774 0.3323 1.1797 -0.1454
F1 -0.00717 0.00234 -0.00390
F2 -0.01408 -0.02300 0.01059
F3 -0.23465 -0.06158 0.11178
F4 -0.01730 0.03537 -0.01413
F5 -0.03928 -0.03664 -0.07530
F6 -0.11773 -0.06486 -0.22328
F7 0.19347 0.00657 -0.08442
F8 0.03540 -0.05290 0.02627
F9 -0.19943 -0.06987 -0.28367
F10 0.04457 0.02953 0.07590
F11 0.03236 -0.05152 0.02845
F12 -0.30621 -0.06566 0.14653
F13 -0.02852 0.05392 -0.02277
F14 0.08204 0.08275 0.16059
F15 -0.09185 -0.03074 -0.14283
F16 -0.09135 -0.08370 -0.17321
F17 -0.02900 0.04939 -0.02180
F18 -0.03438 -0.02451 0.01720
F19 0.02987 -0.05291 0.02229
F20 -0.01416 0.00862 -0.01622
F21 0.02053 -0.03344 0.01398
F22 0.23842 0.06784 -0.11389
F23 -0.00102 0.02075 -0.00503
F24 -0.00930 0.00308 -0.00568
F25 0.05616 0.02949 0.11722
F26 0.05262 0.02262 0.10574
F27 0.12048 0.06416 0.22760
F28 0.03787 0.02899 0.07283
F29 -0.03721 -0.02988 -0.06699
F30 0.11926 0.05992 0.22601
F31 0.23024 0.05857 -0.10367
F32 -0.02015 0.03267 -0.01474
F33 0.11914 0.08268 0.18291
F34 -0.19784 -0.00730 0.08273
F35 -0.08582 -0.08122 -0.16611
F36 -0.05853 -0.03140 -0.11865
F37 0.00844 -0.00432 0.00729
F38 -0.18011 -0.00721 0.07349
F39 0.01513 0.02200 -0.01171
F40 0.23091 0.01174 -0.11975
Sb1 -0.12212 -0.01011 -0.04046
Ta1 0.36591 0.13681 0.16015
Bi1 -0.10993 0.00938 -0.05868
Bi2 -0.22137 -0.10811 -0.11517
Bi3 0.10797 0.00323 0.08446
Bi4 0.12695 -0.00435 0.06990
Bi5 -0.21913 -0.09618 -0.13700
Bi6 0.21985 0.10905 0.11511

strain xz -2%
b1 4×4×3 0.24704645 199.69371775 199.94076420
b2 4×4×3 0.48462984 199.50128273 199.98591257
b3 4×4×3 -0.39329766 185.42083322 185.02753556
stress 0.9812 -0.3650 -0.9308 -0.3488 -1.1684 0.1221
F1 0.00678 -0.00262 0.00392
F2 0.01329 0.02156 -0.01035
F3 0.21924 0.05718 -0.10888
F4 0.01611 -0.03418 0.01391
F5 0.03823 0.03675 0.07506
F6 0.11934 0.06958 0.23820
F7 -0.18423 -0.00595 0.08443
F8 -0.03463 0.05565 -0.02774
F9 0.20573 0.07721 0.30974
F10 -0.04322 -0.03025 -0.07633
F11 -0.03129 0.05188 -0.02878
F12 0.28602 0.05978 -0.14178
F13 0.02748 -0.05461 0.02293
F14 -0.08110 -0.08722 -0.16792
F15 0.09091 0.03296 0.14971
F16 0.09166 0.08832 0.18283
F17 0.02800 -0.05019 0.02231
F18 0.03203 0.02294 -0.01685
F19 -0.02890 0.05370 -0.02266
F20 0.01442 -0.00872 0.01704
F21 -0.01986 0.03233 -0.01400
F22 -0.22300 -0.06308 0.11102
F23 0.00096 -0.01948 0.00478
F24 0.00974 -0.00367 0.00649
F25 -0.05444 -0.03034 -0.11866
F26 -0.05091 -0.02313 -0.10617
F27 -0.12228 -0.06922 -0.24276
F28 -0.03697 -0.02925 -0.07170
F29 0.03657 0.02990 0.06566
F30 -0.12137 -0.06429 -0.24119
F31 -0.21545 -0.05444 0.10120
F32 0.01968 -0.03174 0.01495
F33 -0.11927 -0.08823 -0.19552
F34 0.18840 0.00638 -0.08291
F35 0.08524 0.08550 0.17408
F36 0.05664 0.03248 0.12015
F37 -0.00895 0.00448 -0.00793
F38 0.17214 0.00668 -0.07390
F39 -0.01400 -0.02076 0.01103
F40 -0.21635 -0.00942 0.11742
Sb1 0.12209 0.01248 0.04679
Ta1 -0.36404 -0.14044 -0.19041
Bi1 0.11238 -0.00623 0.06511
Bi2 0.21827 0.10805 0.13682
Bi3 -0.11127 -0.00675 -0.09220
Bi4 -0.12929 0.00038 -0.07865
Bi5 0.21605 0.09685 0.15860
Bi6 -0.21658 -0.10885 -0.13690

strain xy +2%
b1 4×4×3 0.24569177 199.69371775 199.93940952
b2 4×4×3 0.48382598 199.50128273 199.98510871
b3 4×4×3 -0.39444575 185.42083322 185.02638748
stress 0.5574 -0.8149 0.3489 0.3800 -0.1308 0.9170
F1 0.00804 -0.01141 0.00174
F2 0.02619 0.01374 -0.01115
F3 0.17058 0.07353 -0.05383
F4 0.03217 -0.09795 0.03231
F5 -0.01839 -0.03256 -0.03372
F6 -0.04283 -0.02385 -0.05653
F7 -0.04709 -0.02395 0.00903
F8 -0.12883 0.24819 -0.06293
F9 -0.06148 -0.02433 -0.06938
F10 0.01821 0.03490 0.02032
F11 -0.06725 0.16600 -0.05396
F12 0.20048 0.10164 -0.06120
F13 0.11146 -0.24006 0.06428
F14 0.04825 0.05492 0.09080
F15 -0.03836 -0.04538 -0.04520
F16 -0.04383 -0.05615 -0.09055
F17 0.10405 -0.23847 0.06007
F18 0.02681 0.02593 -0.01614
F19 -0.10512 0.23829 -0.06331
F20 0.03199 -0.02588 0.00549
F21 -0.03459 0.09905 -0.03164
F22 -0.17521 -0.07382 0.05790
F23 -0.03162 -0.01239 0.01083
F24 0.01906 -0.01775 0.00286
F25 0.02794 0.03068 0.04448
F26 0.02949 0.02809 0.03526
F27 0.05143 0.02760 0.05861
F28 0.01408 0.02193 0.02696
F29 -0.01704 -0.02369 -0.02787
F30 0.03969 0.02137 0.05386
F31 -0.16896 -0.07150 0.05254
F32 0.03517 -0.10572 0.03180
F33 0.05316 0.05127 0.08717
F34 0.05046 0.02549 -0.01040
F35 -0.04085 -0.05221 -0.08891
F36 -0.02564 -0.03002 -0.04610
F37 -0.01961 0.02282 -0.00073
F38 0.05557 0.02338 -0.01024
F39 -0.02685 -0.01515 0.01253
F40 -0.07738 -0.06352 0.01249
Sb1 0.03885 -0.18127 0.00222
Ta1 -0.13648 -0.11033 0.13289
Bi1 0.01566 -0.21432 0.00953
Bi2 0.14716 0.05024 -0.08146
Bi3 -0.03076 0.21503 0.00299
Bi4 -0.01634 0.21480 -0.00822
Bi5 0.13548 0.03842 -0.07526
Bi6 -0.13694 -0.03562 0.07971

strain xy -2%
b1 4×4×3 0.24514241 199.69371775 199.93886016
b2 4×4×3 0.48378978 199.50128273 199.98507251
b3 4×4×3 -0.39403481 185.42083322 185.02679841
stress -0.5882 0.7729 -0.3693 -0.3597 0.1366 -0.9042
F1 -0.00936 0.01264 -0.00158
F2 -0.02961 -0.01428 0.01213
F3 -0.17636 -0.07218 0.05593
F4 -0.03282 0.09913 -0.03239
F5 0.01880 0.03138 0.03329
F6 0.04238 0.02242 0.05678
F7 0.04277 0.02376 -0.00803
F8 0.12776 -0.23299 0.05798
F9 0.06016 0.02323 0.07040
F10 -0.02017 -0.03306 -0.02105
F11 0.06862 -0.16185 0.05160
F12 -0.20789 -0.09964 0.06387
F13 -0.11041 0.22657 -0.06015
F14 -0.04776 -0.05448 -0.09273
F15 0.03879 0.04553 0.04710
F16 0.04406 0.05489 0.09238
F17 -0.10379 0.22557 -0.05602
F18 -0.03061 -0.02658 0.01755
F19 0.10494 -0.22587 0.05923
F20 -0.02921 0.02058 -0.00393
F21 0.03542 -0.09949 0.03195
F22 0.18176 0.07275 -0.06037
F23 0.03430 0.01285 -0.01189
F24 -0.01708 0.01270 -0.00150
F25 -0.02734 -0.03079 -0.04445
F26 -0.02882 -0.02801 -0.03482
F27 -0.05060 -0.02677 -0.05852
F28 -0.01424 -0.02042 -0.02643
F29 0.01712 0.02243 0.02735
F30 -0.03917 -0.01999 -0.05356
F31 0.17445 0.07012 -0.05453
F32 -0.03609 0.10596 -0.03187
F33 -0.05353 -0.05100 -0.09077
F34 -0.04632 -0.02540 0.00968
F35 0.04076 0.05118 0.09074
F36 0.02531 0.03005 0.04617
F37 0.01778 -0.01795 -0.00062
F38 -0.05131 -0.02296 0.00951
F39 0.03019 0.01544 -0.01370
F40 0.07859 0.06273 -0.01262
Sb1 -0.03176 0.17118 0.00040
Ta1 0.14090 0.11339 -0.13755
Bi1 -0.00547 0.20280 -0.00628
Bi2 -0.15372 -0.05806 0.08832
Bi3 0.02071 -0.20249 -0.00647
Bi4 0.00629 -0.20250 0.00466
Bi5 -0.14141 -0.04540 0.08101
Bi6 0.14296 0.04291 -0.08621
```

A change of one cycle is a polarisation of one electron's charge times that vector over the volume. For the strain xx the phases change by 0.00149, -0.00022, -0.00076 over 2%. Multiplying by the unstrained vectors, dividing by 654.90 Å³ and by the strain, and taking 1 e/Å² as 16.022 C/m² gives 0.017, -0.001, -0.009 C/m² along x, y and z. Here and below a 3×6 matrix has the polarisation along x, y and z as rows and the strains xx, yy, zz, yz, xz and xy as columns. With the atoms held, and averaged over the symmetry, the piezoelectric tensor e in C/m² is:

```
 0.017   0.005  -0.001   0.001  -0.013   0.003
-0.001  -0.017  -0.007   0.008  -0.006   0.001
-0.009   0.009   0.002   0.010  -0.011  -0.002
```

Real atoms don't stay put. The strain's forces on them, Λ, shift them by Φ⁻¹Λ, where Φ is the force constants, and the Born charges turn those shifts into a polarisation. The shifts, in Å for a strain of 1, are the following for one atom of each site, along x, y and z:

| Site | xx | yy | zz | yz | xz | xy |
| --- | --- | --- | --- | --- | --- | --- |
| F1 | -1.58 0.03 0.35 | 0.36 -0.26 0.12 | -0.21 -0.19 -0.20 | -0.07 0.29 0.07 | 0.00 -0.09 -0.55 | -0.23 -0.53 -0.05 |
| F2 | -0.15 0.50 -0.23 | 0.29 -0.79 0.57 | -0.05 -0.13 -0.06 | -0.02 0.19 -0.49 | 0.26 -0.17 0.32 | -0.56 0.22 -0.14 |
| F3 | 3.11 0.17 -0.28 | 0.25 0.27 0.44 | -0.02 -0.04 -0.73 | -0.12 -0.23 -0.41 | -0.64 -0.04 0.74 | -0.02 0.40 -0.02 |
| F4 | -0.12 0.79 0.45 | -0.60 2.38 -0.44 | -0.08 0.30 0.02 | 0.16 -0.55 0.33 | -0.01 0.14 -0.61 | 0.63 -0.80 0.38 |
| F5 | -1.16 0.34 -0.02 | -0.23 -0.01 0.02 | 0.03 0.13 -1.79 | 0.11 -0.69 0.03 | -0.85 -0.05 -0.79 | 0.04 -0.63 0.00 |
| F6 | 0.83 0.04 -0.20 | 0.13 -0.56 -0.10 | -0.19 -0.38 -1.59 | -0.11 -0.86 -0.72 | -0.66 0.06 0.35 | -0.56 0.17 -0.10 |
| F7 | -3.18 0.11 0.24 | 0.43 -0.90 0.70 | -0.16 -0.05 0.58 | -0.02 0.63 -0.98 | 0.81 -0.32 -1.05 | -0.82 -0.43 0.25 |
| F8 | -0.78 0.22 0.53 | 0.55 -3.41 0.47 | -0.24 -0.16 0.82 | -0.30 0.73 -1.49 | 1.03 -0.04 -0.54 | -1.17 0.17 0.25 |
| F9 | 0.72 -0.25 -0.13 | 0.79 -1.10 -0.02 | 0.19 -0.15 -1.67 | -0.11 -0.82 -0.70 | -0.88 0.15 0.49 | -0.67 0.22 -0.08 |
| F10 | 1.82 -0.41 -0.18 | 0.05 -0.24 0.27 | 0.24 -0.02 1.59 | -0.22 0.82 -0.08 | 0.86 0.19 0.85 | -0.09 0.67 -0.01 |
| F11 | 1.53 -0.37 -0.31 | 0.41 -2.70 0.41 | 0.27 -0.10 0.45 | 0.02 0.63 -0.80 | 0.34 0.07 0.83 | -0.93 0.90 -0.19 |
| F12 | 3.05 0.11 -0.75 | 0.40 -0.09 0.88 | 0.23 -0.02 -0.45 | -0.09 -0.05 -0.40 | -0.57 0.10 0.95 | -0.21 0.92 -0.10 |
| F13 | 0.48 -0.34 -0.67 | -0.82 3.13 -0.66 | 0.30 0.20 -0.33 | 0.64 -0.64 0.95 | -0.91 0.15 0.62 | 1.26 -0.18 0.07 |
| F14 | -0.70 -0.27 0.45 | 0.22 -0.86 0.60 | 0.30 0.40 1.70 | 0.24 0.44 0.04 | 0.17 0.29 -0.03 | -0.14 0.14 0.20 |
| F15 | -1.82 -0.34 0.59 | -0.38 -2.30 0.62 | 0.08 -0.28 -1.40 | 0.05 -0.19 -1.10 | -0.34 0.10 -0.73 | -0.83 -0.72 0.08 |
| F16 | 0.85 0.05 -0.37 | -0.18 0.73 -0.56 | -0.21 -0.45 -1.74 | -0.34 -0.43 -0.04 | -0.29 -0.29 -0.07 | 0.21 -0.22 -0.16 |
| F17 | 0.44 -0.26 -0.55 | -0.68 3.33 -0.73 | -0.01 0.13 -0.51 | 0.15 -0.83 1.46 | -0.80 -0.05 0.38 | 0.82 -0.36 -0.36 |
| F18 | 0.06 0.18 -0.01 | 0.15 -1.31 0.22 | 0.09 -0.20 0.10 | -0.04 0.24 -0.54 | 0.22 0.09 0.25 | -0.57 0.29 -0.13 |
| F19 | -0.63 0.18 0.46 | 0.93 -3.08 0.15 | -0.12 -0.16 0.50 | -0.33 0.63 -1.07 | 0.83 -0.04 -0.56 | -0.95 0.39 0.42 |
| F20 | 1.00 -0.23 -0.39 | -0.49 0.19 0.30 | 0.21 -0.03 -0.14 | 0.05 -0.15 0.05 | -0.28 0.09 0.55 | 0.23 0.39 -0.17 |
| F21 | 0.40 -0.50 -0.35 | 0.53 -2.59 -0.21 | -0.08 -0.01 0.69 | -0.15 0.61 -0.25 | 0.18 -0.16 0.54 | -0.62 0.88 -0.17 |
| F22 | -3.13 -0.07 0.24 | -0.37 0.22 -0.09 | -0.18 0.07 0.07 | 0.15 0.33 0.48 | 0.54 0.31 -0.71 | 0.15 -0.45 0.14 |
| F23 | 0.06 -0.69 0.15 | -0.37 1.17 -0.39 | 0.06 0.43 0.06 | 0.03 0.00 0.48 | -0.27 0.07 -0.19 | 0.55 -0.14 0.03 |
| F24 | 1.05 -0.18 -0.62 | -0.54 0.39 0.16 | 0.08 0.06 -0.02 | 0.06 -0.34 -0.11 | -0.34 -0.04 0.63 | 0.24 0.39 -0.18 |
| F25 | 0.99 0.49 -0.32 | 0.26 1.89 -0.61 | 0.00 0.14 1.47 | -0.10 0.13 1.03 | 0.37 -0.15 0.66 | 0.72 0.57 -0.23 |
| F26 | 1.13 0.45 -0.35 | -0.01 2.06 -0.50 | 0.31 0.05 1.49 | -0.25 0.29 1.11 | 0.41 -0.21 0.77 | 0.90 0.29 -0.07 |
| F27 | -0.87 0.06 0.06 | -0.16 1.14 0.00 | 0.03 0.00 1.71 | 0.05 0.86 0.75 | 0.73 -0.21 -0.27 | 0.84 -0.30 0.08 |
| F28 | 0.84 -0.27 -0.04 | 0.22 -0.36 0.23 | 0.18 0.29 1.55 | -0.06 0.81 -0.06 | 0.77 0.03 0.86 | -0.17 0.65 0.02 |
| F29 | -0.97 0.21 -0.01 | -0.12 0.27 -0.14 | -0.28 -0.20 -1.66 | 0.00 -0.75 0.11 | -0.89 -0.33 -0.80 | 0.11 -0.64 -0.04 |
| F30 | -0.92 0.07 0.10 | -0.06 0.94 -0.04 | 0.09 0.23 1.58 | 0.21 0.84 0.72 | 0.79 -0.07 -0.46 | 0.49 -0.15 0.11 |
| F31 | -3.08 -0.32 0.15 | -0.13 0.16 -0.35 | -0.16 -0.03 0.42 | 0.11 0.16 0.49 | 0.66 0.01 -0.54 | 0.01 -0.45 -0.05 |
| F32 | -0.49 0.49 0.29 | -0.56 2.70 -0.43 | -0.16 0.12 -0.46 | 0.19 -0.67 0.58 | -0.26 -0.01 -0.79 | 0.63 -0.85 0.26 |
| F33 | -0.62 0.10 0.36 | 0.32 -0.86 0.40 | -0.04 0.19 1.85 | 0.09 0.77 -0.22 | 0.73 0.09 -0.15 | -0.33 0.07 0.02 |
| F34 | 3.22 0.16 -0.11 | -0.31 0.97 -0.80 | 0.09 0.16 -0.44 | -0.04 -0.81 0.86 | -0.85 0.14 0.92 | 0.83 0.60 -0.24 |
| F35 | 0.70 0.03 -0.31 | -0.22 0.56 -0.40 | -0.29 -0.26 -1.72 | -0.14 -0.62 0.12 | -0.41 -0.10 0.07 | 0.23 0.09 -0.15 |
| F36 | -1.14 -0.34 0.32 | -0.41 -1.55 0.39 | -0.26 -0.23 -1.33 | 0.23 -0.42 -1.05 | -0.42 0.15 -0.73 | -0.67 -0.52 0.23 |
| F37 | -0.95 0.25 0.65 | 0.66 -0.13 -0.08 | -0.25 -0.03 -0.03 | -0.11 0.09 0.16 | 0.39 -0.01 -0.65 | -0.22 -0.34 0.21 |
| F38 | 3.17 0.08 -0.05 | -0.47 0.96 -0.55 | 0.19 0.32 -0.61 | 0.12 -0.70 1.04 | -0.93 0.52 0.80 | 0.95 0.42 -0.16 |
| F39 | 0.12 -0.53 0.12 | -0.22 0.99 -0.73 | -0.10 0.21 -0.10 | 0.03 -0.46 0.55 | -0.28 0.06 -0.43 | 0.55 -0.21 0.14 |
| F40 | -3.11 0.11 0.81 | 0.41 -1.53 0.87 | -0.06 -0.22 0.50 | -0.07 0.77 -0.94 | 0.91 -0.50 -1.03 | -0.86 -0.98 -0.02 |
| Sb1 | -1.44 0.18 0.45 | 0.33 -1.77 0.50 | 0.00 -0.11 0.35 | -0.06 0.59 -0.83 | 0.55 -0.06 -0.53 | -0.75 -0.32 0.09 |
| Ta1 | 1.64 -0.31 -0.21 | 0.34 -1.03 0.27 | 0.23 -0.11 -0.04 | -0.05 0.12 -0.56 | -0.03 0.11 0.87 | -0.55 0.72 -0.06 |
| Bi1 | -1.29 0.13 0.29 | 0.36 -1.48 0.42 | -0.08 -0.06 0.42 | 0.03 0.39 -0.74 | 0.50 0.00 -0.53 | -0.76 -0.24 0.30 |
| Bi2 | -1.67 0.44 0.01 | -0.39 0.83 0.04 | -0.01 0.07 -0.04 | 0.02 0.14 0.49 | -0.02 0.02 -0.73 | 0.68 -0.71 0.06 |
| Bi3 | 1.24 -0.17 -0.24 | -0.46 1.59 -0.45 | 0.19 0.06 -0.37 | 0.07 -0.44 0.78 | -0.57 0.10 0.58 | 0.89 0.28 -0.17 |
| Bi4 | 1.32 -0.10 -0.28 | -0.29 1.76 -0.65 | 0.01 0.06 -0.39 | -0.04 -0.67 0.77 | -0.52 -0.07 0.48 | 0.77 0.30 -0.31 |
| Bi5 | -1.53 0.25 0.04 | -0.20 1.07 -0.14 | -0.17 0.08 -0.05 | 0.04 -0.09 0.59 | -0.03 -0.06 -0.83 | 0.58 -0.69 0.03 |
| Bi6 | 1.56 -0.27 -0.15 | 0.27 -0.75 0.04 | 0.03 -0.05 -0.03 | 0.00 -0.10 -0.47 | 0.00 -0.01 0.78 | -0.60 0.71 -0.05 |

They add this to e, in C/m²:

```
-0.042  -0.007   0.026  -0.001  -0.002   0.030
 0.017   0.052  -0.001  -0.011   0.012   0.006
 0.000  -0.009  -0.026  -0.004   0.020  -0.006
```

So the whole tensor is:

```
-0.025  -0.002   0.024   0.000  -0.014   0.033
 0.017   0.035  -0.007  -0.002   0.005   0.007
-0.009   0.000  -0.024   0.006   0.009  -0.009
```

Its largest entry has a size of 0.03 ± 0.01 C/m². Worked out again, it changes by 0.001 with every frequency raised by 0.15%, as the tests moved the first frozen mode, with its noise added in quadrature. With the field's response in HSE06 instead it is 0.03 C/m², which the error bar leaves out.

The same shifts lower the elastic constants by ΛᵀΦ⁻¹Λ/V, from a mean of 267.7 GPa for C₁₁, C₂₂ and C₃₃ with the atoms held to 47.2. At zero field, in GPa, they are:

```
53.4   8.3   9.2   0.0  -3.2   1.8
 8.3  52.3   8.7  -2.9   1.3  -3.3
 9.2   8.7  36.0  -3.3  -2.3  -1.0
 0.0  -2.9  -3.3  14.9  -1.0   0.8
-3.2   1.3  -2.3  -1.0  15.6  -0.8
 1.8  -3.3  -1.0   0.8  -0.8  17.5
```

The response to a stress is d = e C⁻¹, in pC/N:

```
-0.74   0.08   0.85   0.02  -0.86   1.97
 0.28   0.71  -0.43  -0.11   0.30   0.49
-0.03   0.09  -0.63   0.35   0.48  -0.52
```

Over all directions, the largest longitudinal coefficient, the charge on two faces for a force across them, is 1.3 ± 0.1 pC/N, along (-0.89, 0.44, -0.09). Worked out again, it changes by 0.02 with every frequency raised by 0.15%, as the tests moved the first frozen mode, with its noise added in quadrature. With the field's response in HSE06 instead it is 1.4 pC/N, which the error bar leaves out. The strained cells' mesh, cutoff and step weren't tested, and aren't in these error bars. In Kelvin's form, which doubles the shear constants, the lowest eigenvalue of the elastic constants is 24.9 GPa.

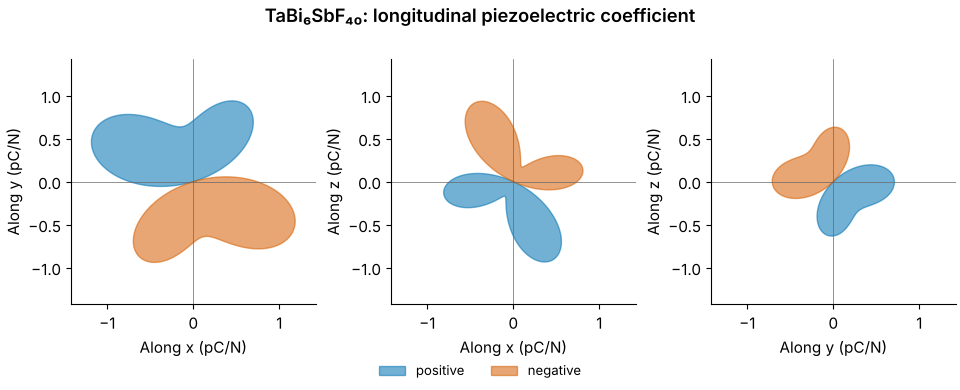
The longitudinal piezoelectric coefficient of ordering F1-1 (P1) in the three Cartesian planes. The distance from the centre is its size along that direction, and the colour its sign. A plane that looks empty has almost none.

#### Polarisation

The point group 1 is polar. A polarisation has a meaning only against a non-polar reference, and the nearest centrosymmetric arrangement that was found in this cell needs an atom to move by 1.26 Å, so none is given.

#### Second harmonics

Third-order perturbation theory in r²SCAN gives the electrons' static second-order susceptibility, half of which is the second-harmonic tensor. In pm/V, with the harmonic's polarisation as rows and the pump's pairs xx, yy, zz, yz, xz and xy as columns, it returned the susceptibility:

```
-0.2942  -0.1988   0.2985   0.1203  -0.2235  -0.2723
-0.2723   1.6602   0.1065  -0.4164   0.1203  -0.1988
-0.2235  -0.4164  -0.7302   0.1065   0.2985   0.1203
```

Halved and averaged over the symmetry, that is:

```
-0.147  -0.099   0.149   0.060  -0.112  -0.136
-0.136   0.830   0.053  -0.208   0.060  -0.099
-0.112  -0.208  -0.365   0.053   0.149   0.060
```

The largest static second-harmonic coefficient is d₂₂ = 0.8301 ± 0.0002 pm/V, and the root mean square for a powder is 0.454. That error bar is the program's own estimate, and leaves out the cutoff and the relaxation's tolerance, which can matter more. These are the limits at long wavelength. The indices' dispersion, which decides whether the phases can be matched, isn't included.

### Ordering F1-6 (P1)

#### Strained cells

The point group 1 has no inversion centre, so a strain can polarise the crystal. The relaxed cell was strained in each of the six ways, in both senses, with the atoms held at their fractional places. Each cell gave its polarisation as a Berry phase, its stress and its forces, in r²SCAN+rVV10 in our DFT code, on a mesh of 4×4×3 k-points. Shears are engineering strains, and a positive stress is a tension. The phases are along the cell's three vectors, in cycles, and only their changes mean anything. For each cell our DFT code printed the axis, the mesh, and the electronic, ionic and total phases, and returned the stress in GPa, as xx, yy, zz, yz, xz and xy, and the forces in eV/Å:

```
strain xx +1%
b1 4×4×3 -0.59060396 198.60486658 198.01426263
b2 4×4×3 -0.12727393 198.18663573 198.05936179
b3 4×4×3 0.22817214 212.74546636 212.97363849
stress 2.5332 0.3186 0.4488 -0.0749 -0.4792 0.2719
F1 0.00417 -0.02972 0.01028
F2 0.00577 -0.00888 0.00516
F3 0.00753 -0.00300 0.00633
F4 -0.32918 -0.08681 0.10370
F5 0.02718 0.01609 0.04027
F6 0.01839 -0.00175 0.00848
F7 -0.02747 0.04525 -0.01209
F8 0.38520 0.01864 -0.08526
F9 0.03326 0.02155 0.04575
F10 -0.04835 -0.02469 -0.09198
F11 0.49191 0.10808 -0.15010
F12 0.02411 -0.04860 0.01964
F13 -0.38532 -0.01467 0.08881
F14 -0.03308 -0.01597 -0.04340
F15 0.01015 0.00738 0.01177
F16 0.01565 0.01254 0.02503
F17 -0.38723 -0.01673 0.08293
F18 -0.01344 0.02213 -0.00728
F19 0.45074 0.03006 -0.09984
F20 -0.03779 0.02540 -0.00918
F21 0.32713 0.08635 -0.10702
F22 -0.00709 0.00416 -0.00544
F23 0.00260 -0.00782 -0.00034
F24 -0.00846 0.03172 -0.00670
F25 -0.01200 -0.00548 -0.00831
F26 -0.01533 -0.00550 -0.01369
F27 -0.01753 -0.00243 -0.00715
F28 -0.02372 -0.01738 -0.04156
F29 0.02717 0.01506 0.04524
F30 -0.01751 0.00114 -0.00466
F31 -0.00957 0.00234 -0.00693
F32 -0.33725 -0.08717 0.10627
F33 -0.02225 -0.01270 -0.03159
F34 0.01679 -0.03575 0.00961
F35 0.01969 0.01432 0.02982
F36 0.02160 0.01269 0.02642
F37 -0.07811 -0.03364 0.02555
F38 0.01597 -0.03389 0.00940
F39 0.00371 -0.00841 0.00169
F40 -0.01893 0.03718 -0.01058
Sb1 -0.17512 -0.00518 0.05616
Ta1 -0.23305 -0.07996 0.14094
Bi1 -0.16679 0.00268 0.05385
Bi2 0.11189 0.08257 -0.09230
Bi3 0.16802 -0.01171 -0.04991
Bi4 0.17612 -0.00600 -0.04857
Bi5 0.15087 0.08221 -0.11423
Bi6 -0.11091 -0.07585 0.09503

strain xx -1%
b1 4×4×3 -0.59202550 198.60486658 198.01284108
b2 4×4×3 -0.12729821 198.18663573 198.05933752
b3 4×4×3 0.22885324 212.74546636 212.97431959
stress -2.7650 -0.3474 -0.4977 0.0822 0.5424 -0.3047
F1 -0.00640 0.03346 -0.01059
F2 -0.00634 0.00925 -0.00523
F3 -0.00712 0.00291 -0.00720
F4 0.35592 0.09580 -0.11550
F5 -0.02723 -0.01663 -0.04112
F6 -0.01914 0.00162 -0.00933
F7 0.02781 -0.04594 0.01149
F8 -0.42373 -0.02116 0.09727
F9 -0.03483 -0.02224 -0.04628
F10 0.04805 0.02673 0.09373
F11 -0.53271 -0.11945 0.16713
F12 -0.02476 0.04898 -0.01932
F13 0.42284 0.01625 -0.10053
F14 0.03348 0.01680 0.04324
F15 -0.01032 -0.00757 -0.01141
F16 -0.01535 -0.01294 -0.02462
F17 0.42590 0.01895 -0.09441
F18 0.01322 -0.02266 0.00710
F19 -0.49297 -0.03420 0.11246
F20 0.04663 -0.02771 0.00851
F21 -0.35316 -0.09555 0.11940
F22 0.00702 -0.00433 0.00611
F23 -0.00227 0.00773 0.00094
F24 0.01114 -0.03557 0.00700
F25 0.01211 0.00544 0.00836
F26 0.01599 0.00566 0.01472
F27 0.01816 0.00289 0.00891
F28 0.02374 0.01773 0.04198
F29 -0.02721 -0.01607 -0.04607
F30 0.01825 -0.00092 0.00533
F31 0.00926 -0.00190 0.00688
F32 0.36513 0.09654 -0.11937
F33 0.02281 0.01348 0.03231
F34 -0.01717 0.03628 -0.00938
F35 -0.01965 -0.01530 -0.03121
F36 -0.02192 -0.01289 -0.02758
F37 0.08332 0.03727 -0.02822
F38 -0.01588 0.03429 -0.00920
F39 -0.00365 0.00780 -0.00130
F40 0.01949 -0.03796 0.01066
Sb1 0.19521 0.00257 -0.05862
Ta1 0.24893 0.08942 -0.15103
Bi1 0.18788 -0.00566 -0.06021
Bi2 -0.11846 -0.09099 0.09526
Bi3 -0.18986 0.01564 0.05365
Bi4 -0.19769 0.01012 0.05120
Bi5 -0.16065 -0.09056 0.12220
Bi6 0.11632 0.08447 -0.09807

strain yy +1%
b1 4×4×3 -0.59112482 198.60486658 198.01374177
b2 4×4×3 -0.12798412 198.18663573 198.05865160
b3 4×4×3 0.22879176 212.74546636 212.97425812
stress 0.3180 2.4540 0.5926 -0.3931 0.1681 -0.3732
F1 -0.00330 0.00151 0.00407
F2 -0.00753 -0.09755 0.02404
F3 0.03848 -0.35801 0.11307
F4 -0.02030 -0.00927 0.01055
F5 0.01093 0.02983 0.02655
F6 0.00825 0.04635 0.06350
F7 -0.11298 0.39958 -0.08545
F8 -0.00413 0.00535 0.00100
F9 0.01090 0.07261 0.10769
F10 -0.02215 -0.05016 -0.06300
F11 0.05799 0.01874 -0.02171
F12 0.06941 -0.51074 0.14979
F13 0.00199 -0.00463 -0.00078
F14 -0.02177 -0.05670 -0.07626
F15 0.00911 0.02966 0.03430
F16 0.01954 0.04866 0.06770
F17 0.00395 -0.00528 -0.00111
F18 -0.03430 0.02950 0.01186
F19 0.01180 0.00941 -0.00260
F20 -0.01794 0.00011 0.00438
F21 0.02150 0.00542 -0.01295
F22 -0.03771 0.35115 -0.10925
F23 0.02339 0.02441 -0.01253
F24 0.00334 0.00052 -0.00287
F25 -0.00989 -0.02641 -0.02461
F26 -0.01191 -0.02738 -0.02768
F27 -0.01060 -0.04852 -0.06017
F28 -0.00422 -0.02443 -0.02379
F29 0.00473 0.02429 0.02460
F30 -0.00865 -0.04349 -0.05744
F31 -0.04142 0.35669 -0.10921
F32 -0.02047 -0.00735 0.00977
F33 -0.02140 -0.04998 -0.06761
F34 0.11102 -0.33172 0.07724
F35 0.01904 0.04601 0.06552
F36 0.01632 0.04378 0.04390
F37 -0.01650 -0.00859 0.00614
F38 0.10906 -0.33352 0.07542
F39 0.02820 0.01009 -0.01184
F40 -0.10970 0.32539 -0.07982
Sb1 0.09455 -0.12249 0.04905
Ta1 -0.02642 0.25085 -0.13631
Bi1 0.11106 -0.09845 0.04969
Bi2 0.00165 -0.15664 0.09199
Bi3 -0.10592 0.10293 -0.05073
Bi4 -0.11048 0.10596 -0.05797
Bi5 0.00704 -0.15328 0.09477
Bi6 -0.01340 0.18567 -0.11091

strain yy -1%
b1 4×4×3 -0.59149279 198.60486658 198.01337379
b2 4×4×3 -0.12654990 198.18663573 198.06008583
b3 4×4×3 0.22820472 212.74546636 212.97367107
stress -0.3480 -2.6673 -0.6507 0.4487 -0.1865 0.4208
F1 0.00403 -0.00149 -0.00431
F2 0.00811 0.10787 -0.02739
F3 -0.04283 0.38951 -0.12768
F4 0.02043 0.00885 -0.01075
F5 -0.01101 -0.03067 -0.02772
F6 -0.00801 -0.04656 -0.06502
F7 0.12555 -0.43358 0.09531
F8 0.00293 -0.00518 -0.00061
F9 -0.01109 -0.07322 -0.10874
F10 0.02225 0.05272 0.06540
F11 -0.05885 -0.01784 0.02225
F12 -0.07779 0.55430 -0.16677
F13 -0.00158 0.00391 0.00108
F14 0.02196 0.05772 0.07741
F15 -0.00929 -0.03011 -0.03435
F16 -0.01973 -0.04877 -0.06884
F17 -0.00303 0.00499 0.00101
F18 0.03869 -0.03352 -0.01289
F19 -0.01204 -0.00929 0.00244
F20 0.01815 0.00003 -0.00451
F21 -0.02151 -0.00517 0.01359
F22 0.04245 -0.38254 0.12339
F23 -0.02582 -0.02774 0.01468
F24 -0.00392 -0.00035 0.00316
F25 0.00981 0.02672 0.02477
F26 0.01231 0.02783 0.02873
F27 0.01057 0.04925 0.06258
F28 0.00427 0.02466 0.02414
F29 -0.00465 -0.02558 -0.02581
F30 0.00849 0.04391 0.05869
F31 0.04609 -0.38818 0.12241
F32 0.02073 0.00703 -0.01074
F33 0.02233 0.05067 0.06984
F34 -0.12350 0.35980 -0.08654
F35 -0.01937 -0.04647 -0.06796
F36 -0.01632 -0.04469 -0.04537
F37 0.01692 0.00828 -0.00650
F38 -0.12105 0.36179 -0.08461
F39 -0.03148 -0.01319 0.01394
F40 0.12199 -0.35251 0.08955
Sb1 -0.10414 0.13159 -0.04949
Ta1 0.02664 -0.27544 0.14638
Bi1 -0.12083 0.10662 -0.05498
Bi2 0.00029 0.17347 -0.10197
Bi3 0.11494 -0.11120 0.05226
Bi4 0.12064 -0.11401 0.05950
Bi5 -0.00434 0.17062 -0.10194
Bi6 0.01179 -0.20495 0.12299

strain zz +1%
b1 4×4×3 -0.59096934 198.60486658 198.01389725
b2 4×4×3 -0.12706340 198.18663573 198.05957232
b3 4×4×3 0.22850107 212.74546636 212.97396743
stress 0.4521 0.5923 2.7122 0.6430 0.4293 0.1710
F1 -0.00382 -0.00335 0.00078
F2 0.00326 -0.02150 0.01245
F3 0.00413 -0.03888 0.03549
F4 -0.03796 -0.01102 0.03609
F5 0.10909 0.08007 0.31440
F6 0.02963 0.13195 0.30922
F7 -0.00723 0.04143 -0.04048
F8 0.02380 0.00813 -0.02461
F9 0.01273 0.18772 0.44552
F10 -0.16828 -0.07904 -0.43618
F11 0.08649 0.02355 -0.06034
F12 0.01191 -0.08786 0.06006
F13 -0.02283 -0.00635 0.02472
F14 -0.09105 -0.13024 -0.35385
F15 0.05017 0.08624 0.35636
F16 0.07730 0.12203 0.27882
F17 -0.02268 -0.00648 0.02536
F18 -0.01161 0.02203 -0.01393
F19 0.04261 0.00939 -0.04137
F20 -0.02592 0.00174 0.01562
F21 0.03931 0.01005 -0.03801
F22 -0.00355 0.03947 -0.03530
F23 0.00169 0.00364 0.00095
F24 -0.00049 0.00241 0.00190
F25 -0.05105 -0.07918 -0.36477
F26 -0.05762 -0.07571 -0.35421
F27 -0.03027 -0.12976 -0.31176
F28 -0.10683 -0.07763 -0.31932
F29 0.11179 0.07478 0.31451
F30 -0.02620 -0.12827 -0.32439
F31 -0.00659 0.03719 -0.03334
F32 -0.03464 -0.00925 0.03029
F33 -0.08069 -0.12075 -0.27048
F34 0.00215 -0.02342 0.02461
F35 0.08061 0.12058 0.27652
F36 0.06302 0.08946 0.41733
F37 -0.02225 -0.00541 0.01409
F38 0.00112 -0.02422 0.02479
F39 0.00189 0.00129 0.00088
F40 -0.00326 0.02439 -0.02508
Sb1 0.02188 0.03150 -0.04118
Ta1 0.11601 -0.08285 -0.00817
Bi1 0.03014 0.02507 -0.06675
Bi2 -0.06134 0.03731 -0.00208
Bi3 -0.01362 -0.03933 0.05587
Bi4 -0.02234 -0.03892 0.06694
Bi5 -0.06425 0.04356 0.01103
Bi6 0.05584 -0.03570 0.01102

strain zz -1%
b1 4×4×3 -0.59164949 198.60486658 198.01321709
b2 4×4×3 -0.12752176 198.18663573 198.05911397
b3 4×4×3 0.22852452 212.74546636 212.97399088
stress -0.4942 -0.6511 -2.9419 -0.7196 -0.4810 -0.1894
F1 0.00423 0.00378 -0.00054
F2 -0.00352 0.02183 -0.01263
F3 -0.00370 0.04004 -0.03645
F4 0.03920 0.01153 -0.03646
F5 -0.12018 -0.08922 -0.33909
F6 -0.03357 -0.14587 -0.33332
F7 0.00754 -0.04256 0.04111
F8 -0.02500 -0.00835 0.02537
F9 -0.01518 -0.20802 -0.47980
F10 0.18598 0.08936 0.47091
F11 -0.08790 -0.02358 0.06070
F12 -0.01236 0.08913 -0.06009
F13 0.02321 0.00610 -0.02478
F14 0.10036 0.14360 0.37915
F15 -0.05685 -0.09758 -0.38841
F16 -0.08438 -0.13336 -0.29744
F17 0.02386 0.00651 -0.02617
F18 0.01154 -0.02189 0.01375
F19 -0.04298 -0.00960 0.04189
F20 0.02603 -0.00170 -0.01590
F21 -0.04020 -0.01091 0.03866
F22 0.00348 -0.04103 0.03615
F23 -0.00164 -0.00361 -0.00074
F24 0.00004 -0.00255 -0.00197
F25 0.05760 0.08959 0.39890
F26 0.06534 0.08590 0.38746
F27 0.03425 0.14363 0.33723
F28 0.11834 0.08641 0.34441
F29 -0.12341 -0.08399 -0.33932
F30 0.02970 0.14233 0.35068
F31 0.00632 -0.03828 0.03338
F32 0.03561 0.00974 -0.03102
F33 0.08863 0.13227 0.28876
F34 -0.00246 0.02420 -0.02484
F35 -0.08819 -0.13216 -0.29625
F36 -0.07095 -0.10103 -0.45614
F37 0.02273 0.00490 -0.01440
F38 -0.00111 0.02496 -0.02507
F39 -0.00204 -0.00198 -0.00067
F40 0.00379 -0.02526 0.02552
Sb1 -0.02422 -0.03347 0.05609
Ta1 -0.13124 0.09313 0.00805
Bi1 -0.03145 -0.02515 0.07934
Bi2 0.06863 -0.04233 0.00041
Bi3 0.01345 0.04091 -0.07044
Bi4 0.02325 0.04101 -0.08360
Bi5 0.07337 -0.04868 -0.01167
Bi6 -0.06387 0.04125 -0.01072

strain yz +2%
b1 4×4×3 -0.59103017 198.60486658 198.01383641
b2 4×4×3 -0.12607351 198.18663573 198.06056222
b3 4×4×3 0.22895290 212.74546636 212.97441926
stress -0.1677 -0.8849 1.3123 1.4501 0.3250 0.3693
F1 0.01296 0.00546 -0.01125
F2 0.00474 0.04915 -0.04458
F3 -0.03089 0.26019 -0.11653
F4 0.05690 0.02992 -0.02997
F5 0.06777 0.07968 0.17742
F6 0.03132 0.16768 0.27919
F7 0.06111 -0.18993 0.11213
F8 -0.01530 -0.01001 0.01323
F9 0.00740 0.22714 0.32903
F10 -0.09290 -0.09047 -0.19888
F11 -0.05242 -0.03334 0.03397
F12 -0.04405 0.29248 -0.14520
F13 0.01566 0.00910 -0.00767
F14 -0.08282 -0.17801 -0.26603
F15 0.02872 0.08878 0.19072
F16 0.07945 0.15751 0.25059
F17 0.01508 0.00910 -0.01076
F18 0.01926 0.01600 0.01127
F19 -0.01757 -0.01774 0.01534
F20 -0.01308 0.00082 0.01028
F21 -0.05779 -0.03503 0.02949
F22 0.02623 -0.25237 0.11472
F23 -0.01397 -0.02157 0.01206
F24 -0.01221 -0.00223 0.00832
F25 -0.02373 -0.07465 -0.17064
F26 -0.02892 -0.07672 -0.16355
F27 -0.03035 -0.15997 -0.27060
F28 -0.06169 -0.07255 -0.17566
F29 0.06539 0.07848 0.16614
F30 -0.02354 -0.15351 -0.27097
F31 0.02758 -0.24542 0.10911
F32 0.05296 0.02911 -0.02713
F33 -0.08087 -0.15673 -0.24749
F34 -0.06209 0.17367 -0.07727
F35 0.07864 0.15042 0.24394
F36 0.03029 0.11209 0.19284
F37 0.01262 0.01113 -0.01480
F38 -0.05774 0.16773 -0.07460
F39 -0.01600 -0.01846 0.01157
F40 0.06969 -0.18787 0.08159
Sb1 0.00592 0.10438 0.08637
Ta1 0.13422 -0.30980 -0.10815
Bi1 -0.00610 0.11828 0.07384
Bi2 -0.08509 0.22321 0.07040
Bi3 0.00411 -0.10196 -0.10787
Bi4 0.00452 -0.12460 -0.10540
Bi5 -0.09052 0.21817 0.08806
Bi6 0.08728 -0.26684 -0.06661

strain yz -2%
b1 4×4×3 -0.59160333 198.60486658 198.01326325
b2 4×4×3 -0.12850106 198.18663573 198.05813466
b3 4×4×3 0.22804174 212.74546636 212.97350809
stress 0.1462 0.7956 -1.4098 -1.4677 -0.3599 -0.3668
F1 -0.01199 -0.00502 0.01173
F2 -0.00468 -0.04402 0.04409
F3 0.02841 -0.24198 0.11256
F4 -0.05652 -0.03016 0.03021
F5 -0.07199 -0.08103 -0.18634
F6 -0.03562 -0.17591 -0.30441
F7 -0.05780 0.17866 -0.11215
F8 0.01460 0.00938 -0.01291
F9 -0.01112 -0.23916 -0.36110
F10 0.09865 0.09157 0.20825
F11 0.05255 0.03362 -0.03473
F12 0.03987 -0.27226 0.14203
F13 -0.01562 -0.00907 0.00823
F14 0.09124 0.18484 0.28708
F15 -0.03136 -0.08927 -0.19912
F16 -0.08724 -0.16509 -0.27135
F17 -0.01455 -0.00870 0.01065
F18 -0.01806 -0.01707 -0.01141
F19 0.01787 0.01676 -0.01594
F20 0.01301 -0.00114 -0.01098
F21 0.05762 0.03561 -0.02910
F22 -0.02322 0.23487 -0.11142
F23 0.01352 0.01921 -0.01132
F24 0.01103 0.00196 -0.00891
F25 0.02575 0.07474 0.17726
F26 0.03150 0.07711 0.17080
F27 0.03465 0.16803 0.29606
F28 0.06568 0.07307 0.18253
F29 -0.06903 -0.07997 -0.17339
F30 0.02704 0.16049 0.29451
F31 -0.02481 0.22878 -0.10694
F32 -0.05263 -0.02958 0.02665
F33 0.08992 0.16485 0.26834
F34 0.05843 -0.16548 0.07819
F35 -0.08668 -0.15769 -0.26471
F36 -0.03356 -0.11337 -0.20400
F37 -0.01203 -0.01078 0.01553
F38 0.05466 -0.15988 0.07553
F39 0.01518 0.01545 -0.01051
F40 -0.06571 0.17864 -0.08166
Sb1 -0.01216 -0.11202 -0.09693
Ta1 -0.13610 0.31245 0.13621
Bi1 -0.00089 -0.12660 -0.08863
Bi2 0.08408 -0.22061 -0.09326
Bi3 0.00124 0.11132 0.12169
Bi4 0.00239 0.13533 0.11957
Bi5 0.09059 -0.21508 -0.10866
Bi6 -0.08600 0.26412 0.09217

strain xz +2%
b1 4×4×3 -0.59261107 198.60486658 198.01225551
b2 4×4×3 -0.12835451 198.18663573 198.05828121
b3 4×4×3 0.22739076 212.74546636 212.97285712
stress -1.0544 0.3428 0.8772 0.3330 1.1820 -0.1477
F1 0.01085 0.02115 -0.00874
F2 0.00368 -0.00456 0.00448
F3 0.02001 -0.03584 0.01480
F4 0.23475 0.06544 -0.11002
F5 0.11873 0.06581 0.22568
F6 0.03776 0.03268 0.07368
F7 -0.03565 0.05377 -0.02918
F8 -0.18999 -0.00726 0.07856
F9 0.04886 0.03887 0.08693
F10 -0.19145 -0.06255 -0.27439
F11 -0.29411 -0.06550 0.14700
F12 0.02923 -0.05209 0.02467
F13 0.20536 0.00560 -0.08203
F14 -0.12002 -0.08504 -0.18930
F15 0.05729 0.02947 0.11300
F16 0.08015 0.08058 0.15974
F17 0.18387 0.00642 -0.07882
F18 -0.01332 0.00603 -0.01658
F19 -0.22237 -0.01195 0.12005
F20 -0.00106 -0.02534 -0.01779
F21 -0.24066 -0.06443 0.11592
F22 -0.01821 0.03138 -0.01184
F23 0.00568 -0.00526 0.00645
F24 -0.00355 -0.02306 0.00628
F25 -0.05393 -0.02406 -0.11009
F26 -0.06018 -0.02962 -0.12571
F27 -0.03878 -0.03240 -0.07219
F28 -0.12215 -0.06248 -0.22658
F29 0.12539 0.06463 0.23524
F30 -0.03555 -0.02440 -0.06311
F31 -0.02294 0.02967 -0.01632
F32 0.24082 0.06070 -0.10424
F33 -0.08703 -0.08233 -0.16659
F34 0.02733 -0.04933 0.02012
F35 0.08888 0.08050 0.16649
F36 0.08938 0.03138 0.13825
F37 0.04422 0.02106 -0.04499
F38 0.02806 -0.04765 0.01753
F39 0.00906 -0.00705 0.00670
F40 -0.02998 0.05601 -0.02357
Sb1 0.12477 0.00608 0.05635
Ta1 0.32020 0.11692 0.15124
Bi1 0.11188 -0.00424 0.07624
Bi2 -0.21747 -0.10467 -0.12656
Bi3 -0.11735 0.00295 -0.04818
Bi4 -0.10431 0.00248 -0.06802
Bi5 -0.25534 -0.11120 -0.13945
Bi6 0.22939 0.11261 0.10888

strain xz -2%
b1 4×4×3 -0.59004791 198.60486658 198.01481867
b2 4×4×3 -0.12621812 198.18663573 198.06041761
b3 4×4×3 0.22963077 212.74546636 212.97509713
stress 0.9853 -0.3653 -0.9404 -0.3514 -1.1720 0.1230
F1 -0.00947 -0.01945 0.00856
F2 -0.00328 0.00444 -0.00381
F3 -0.01892 0.03542 -0.01552
F4 -0.21898 -0.06069 0.10722
F5 -0.12058 -0.07150 -0.24200
F6 -0.03714 -0.03306 -0.07357
F7 0.03452 -0.05556 0.03007
F8 0.17965 0.00660 -0.07809
F9 -0.04768 -0.03967 -0.08658
F10 0.19684 0.06985 0.29912
F11 0.27358 0.06030 -0.14222
F12 -0.02803 0.05166 -0.02433
F13 -0.19508 -0.00505 0.08180
F14 0.12020 0.09031 0.20046
F15 -0.05558 -0.03052 -0.11381
F16 -0.07934 -0.08466 -0.16643
F17 -0.17403 -0.00591 0.07831
F18 0.01350 -0.00648 0.01718
F19 0.20956 0.00996 -0.11855
F20 0.00351 0.02496 0.01701
F21 0.22392 0.05896 -0.11256
F22 0.01733 -0.03168 0.01256
F23 -0.00578 0.00573 -0.00668
F24 0.00236 0.02156 -0.00604
F25 0.05218 0.02500 0.11130
F26 0.05893 0.03102 0.12931
F27 0.03808 0.03298 0.07326
F28 0.12415 0.06729 0.24199
F29 -0.12797 -0.07058 -0.25255
F30 0.03506 0.02448 0.06210
F31 0.02228 -0.02935 0.01644
F32 -0.22524 -0.05559 0.10077
F33 0.08739 0.08769 0.17578
F34 -0.02715 0.05111 -0.02075
F35 -0.08881 -0.08549 -0.17585
F36 -0.08777 -0.03295 -0.14346
F37 -0.04026 -0.01960 0.04384
F38 -0.02749 0.04939 -0.01822
F39 -0.00954 0.00673 -0.00723
F40 0.02977 -0.05807 0.02427
Sb1 -0.12673 -0.00985 -0.06301
Ta1 -0.31935 -0.11906 -0.18134
Bi1 -0.11512 0.00124 -0.08739
Bi2 0.21399 0.10541 0.14611
Bi3 0.11818 0.00055 0.05437
Bi4 0.10731 0.00102 0.07423
Bi5 0.25208 0.11324 0.16333
Bi6 -0.22502 -0.11217 -0.12940

strain xy +2%
b1 4×4×3 -0.59086870 198.60486658 198.01399789
b2 4×4×3 -0.12700026 198.18663573 198.05963547
b3 4×4×3 0.22813819 212.74546636 212.97360455
stress 0.5598 -0.8151 0.3452 0.3771 -0.1331 0.9149
F1 -0.02775 -0.01177 0.01068
F2 -0.01286 0.01261 -0.00282
F3 -0.03234 0.09660 -0.03374
F4 -0.17022 -0.07376 0.05583
F5 0.04693 0.03110 0.05997
F6 0.01288 0.02325 0.03050
F7 0.12895 -0.24808 0.06315
F8 0.05189 0.02384 -0.00979
F9 0.02432 0.03736 0.02910
F10 -0.05648 -0.02216 -0.06182
F11 0.19478 0.10181 -0.06031
F12 -0.07198 0.16909 -0.05327
F13 -0.04799 -0.02907 0.00772
F14 -0.05070 -0.05618 -0.09252
F15 0.02937 0.02857 0.04387
F16 0.04451 0.05208 0.08942
F17 -0.04922 -0.02347 0.00876
F18 0.02971 -0.02192 0.00186
F19 0.07763 0.06049 -0.01453
F20 0.01100 0.00049 -0.01429
F21 0.17351 0.07197 -0.05590
F22 0.03409 -0.10084 0.03060
F23 -0.02316 0.01925 -0.00386
F24 0.02942 0.01457 -0.01149
F25 -0.02547 -0.02912 -0.03695
F26 -0.02633 -0.03342 -0.04422
F27 -0.01870 -0.02968 -0.02895
F28 -0.04695 -0.02032 -0.05458
F29 0.04318 0.02136 0.05927
F30 -0.01111 -0.02401 -0.02248
F31 0.02920 -0.10253 0.03051
F32 -0.17710 -0.07338 0.05340
F33 -0.04323 -0.05447 -0.08917
F34 -0.10587 0.24116 -0.06077
F35 0.04549 0.05002 0.08499
F36 0.04075 0.04312 0.04601
F37 -0.04014 -0.03981 0.01340
F38 -0.10222 0.23805 -0.05862
F39 -0.02351 0.02831 -0.00462
F40 0.11026 -0.23691 0.06664
Sb1 -0.03918 0.18290 -0.00039
Ta1 -0.12305 -0.12006 0.11123
Bi1 -0.02537 0.20986 -0.00618
Bi2 0.14371 0.03506 -0.08125
Bi3 0.01435 -0.21052 0.01083
Bi4 0.02067 -0.21831 0.00242
Bi5 0.15268 0.03437 -0.09050
Bi6 -0.13829 -0.04756 0.08285

strain xy -2%
b1 4×4×3 -0.59175788 198.60486658 198.01310870
b2 4×4×3 -0.12754937 198.18663573 198.05908636
b3 4×4×3 0.22888481 212.74546636 212.97435117
stress -0.5909 0.7701 -0.3747 -0.3588 0.1374 -0.9036
F1 0.03126 0.01251 -0.01144
F2 0.01405 -0.01467 0.00321
F3 0.03338 -0.09645 0.03308
F4 0.17743 0.07284 -0.05819
F5 -0.04666 -0.03061 -0.06100
F6 -0.01337 -0.02182 -0.03090
F7 -0.12802 0.23371 -0.05876
F8 -0.04917 -0.02359 0.00978
F9 -0.02593 -0.03571 -0.02862
F10 0.05507 0.02180 0.06246
F11 -0.20229 -0.09959 0.06285
F12 0.07298 -0.16557 0.05160
F13 0.04524 0.02840 -0.00712
F14 0.05105 0.05520 0.09377
F15 -0.02887 -0.02887 -0.04381
F16 -0.04436 -0.05126 -0.09085
F17 0.04643 0.02312 -0.00850
F18 -0.02709 0.01608 -0.00045
F19 -0.07646 -0.05965 0.01410
F20 -0.01187 -0.00087 0.01514
F21 -0.17991 -0.07135 0.05835
F22 -0.03461 0.10044 -0.03009
F23 0.02146 -0.01488 0.00300
F24 -0.03384 -0.01529 0.01273
F25 0.02512 0.02919 0.03680
F26 0.02632 0.03363 0.04517
F27 0.01936 0.02891 0.03006
F28 0.04616 0.01911 0.05484
F29 -0.04250 -0.02102 -0.06007
F30 0.01191 0.02257 0.02249
F31 -0.03057 0.10233 -0.03071
F32 0.18397 0.07229 -0.05645
F33 0.04387 0.05446 0.09204
F34 0.10492 -0.22744 0.05672
F35 -0.04542 -0.04982 -0.08785
F36 -0.04046 -0.04298 -0.04707
F37 0.04457 0.03949 -0.01443
F38 0.10183 -0.22447 0.05451
F39 0.02158 -0.02394 0.00343
F40 -0.10835 0.22256 -0.06178
Sb1 0.03049 -0.17327 -0.00103
Ta1 0.12734 0.12390 -0.11610
Bi1 0.01534 -0.19720 -0.00096
Bi2 -0.15136 -0.04246 0.08638
Bi3 -0.00540 0.19903 -0.00780
Bi4 -0.01023 0.20681 0.00029
Bi5 -0.15881 -0.04050 0.09816
Bi6 0.14464 0.05473 -0.08696
```

A change of one cycle is a polarisation of one electron's charge times that vector over the volume. For the strain xx the phases change by 0.00142, 0.00002, -0.00068 over 2%. Multiplying by the unstrained vectors, dividing by 654.72 Å³ and by the strain, and taking 1 e/Å² as 16.022 C/m² gives 0.016, 0.001, -0.008 C/m² along x, y and z. Here and below a 3×6 matrix has the polarisation along x, y and z as rows and the strains xx, yy, zz, yz, xz and xy as columns. With the atoms held, and averaged over the symmetry, the piezoelectric tensor e in C/m² is:

```
 0.016   0.009   0.005  -0.002  -0.008   0.004
 0.001  -0.015   0.004   0.011  -0.008   0.003
-0.008   0.007   0.000   0.005  -0.013  -0.004
```

Real atoms don't stay put. The strain's forces on them, Λ, shift them by Φ⁻¹Λ, where Φ is the force constants, and the Born charges turn those shifts into a polarisation. The shifts, in Å for a strain of 1, are the following for one atom of each site, along x, y and z:

| Site | xx | yy | zz | yz | xz | xy |
| --- | --- | --- | --- | --- | --- | --- |
| F1 | 0.03 -0.73 0.12 | -0.33 1.19 -0.56 | 0.07 0.29 0.27 | 0.02 -0.04 0.41 | -0.15 0.09 -0.17 | 0.56 -0.26 0.09 |
| F2 | 1.29 -0.09 -0.32 | -0.30 0.35 -0.03 | 0.10 0.13 -0.01 | 0.08 -0.36 -0.15 | -0.19 0.05 0.66 | 0.11 0.44 0.04 |
| F3 | 0.27 -0.77 -0.51 | 0.38 -2.53 0.05 | 0.03 -0.09 0.44 | -0.30 0.54 -0.18 | 0.14 -0.13 0.45 | -0.57 0.74 -0.48 |
| F4 | -3.18 0.11 0.56 | -0.19 -0.40 -0.34 | -0.18 0.01 0.26 | 0.16 0.18 0.50 | 0.61 0.19 -0.93 | 0.07 -0.29 0.21 |
| F5 | -0.57 0.02 0.12 | -0.01 1.02 -0.14 | -0.09 0.09 1.79 | 0.19 0.84 0.70 | 0.61 -0.11 -0.31 | 0.68 -0.10 0.07 |
| F6 | 0.81 -0.58 0.30 | 0.19 -0.38 0.14 | 0.14 0.22 1.58 | -0.08 0.74 -0.06 | 0.88 -0.02 0.81 | -0.19 0.49 0.11 |
| F7 | 0.92 -0.23 -0.65 | -0.76 3.32 -0.78 | 0.11 0.15 -0.78 | 0.27 -0.73 1.75 | -0.86 0.02 0.36 | 1.25 -0.26 -0.38 |
| F8 | 3.07 0.18 0.06 | -0.35 0.80 -0.58 | 0.15 0.23 -0.57 | 0.09 -0.74 1.04 | -0.85 0.41 0.68 | 0.86 0.44 -0.16 |
| F9 | 1.51 -0.45 -0.21 | 0.18 -0.06 0.26 | 0.33 -0.09 1.69 | -0.06 0.81 -0.14 | 0.81 0.32 0.79 | -0.01 0.58 -0.02 |
| F10 | 0.74 -0.19 -0.24 | 0.46 -1.36 0.27 | 0.14 -0.19 -1.59 | -0.26 -0.74 -0.72 | -0.87 0.08 0.49 | -0.64 0.23 -0.15 |
| F11 | 3.16 0.06 -0.46 | 0.18 -0.29 0.60 | 0.19 -0.01 -0.58 | -0.09 -0.13 -0.50 | -0.60 -0.06 1.00 | -0.21 0.91 -0.10 |
| F12 | 1.01 -0.44 -0.51 | 0.45 -2.71 0.73 | 0.19 -0.11 0.58 | -0.12 0.63 -0.97 | 0.24 -0.01 0.93 | -0.99 0.85 -0.32 |
| F13 | -3.10 -0.10 0.70 | 0.25 -0.86 0.77 | -0.04 -0.18 0.27 | 0.01 0.82 -0.90 | 0.93 -0.33 -0.66 | -0.85 -0.90 0.00 |
| F14 | 0.99 -0.07 -0.41 | -0.33 0.73 -0.46 | -0.07 -0.14 -1.95 | -0.19 -0.66 0.24 | -0.55 -0.16 0.10 | 0.23 -0.25 -0.07 |
| F15 | 0.86 0.50 -0.31 | 0.19 1.79 -0.43 | 0.36 0.22 1.44 | -0.26 0.48 1.01 | 0.63 -0.22 0.71 | 0.81 0.39 -0.09 |
| F16 | -0.71 -0.09 0.32 | 0.40 -0.75 0.43 | 0.28 0.33 1.84 | 0.18 0.50 -0.09 | 0.24 0.23 -0.10 | -0.17 0.18 0.20 |
| F17 | -3.25 0.19 0.32 | 0.51 -1.01 0.68 | -0.18 -0.15 0.62 | -0.06 0.58 -1.01 | 0.89 -0.42 -1.17 | -0.88 -0.43 0.30 |
| F18 | 1.03 -0.19 -0.52 | -0.58 0.12 0.22 | 0.20 -0.05 0.00 | 0.02 -0.05 0.03 | -0.30 0.01 0.48 | 0.20 0.39 -0.16 |
| F19 | 3.31 -0.20 -0.20 | -0.47 1.59 -0.89 | 0.02 0.23 -0.77 | 0.03 -0.77 0.97 | -0.83 0.31 1.29 | 0.84 0.72 -0.27 |
| F20 | -0.07 0.45 -0.25 | 0.20 -1.12 0.61 | 0.17 -0.12 0.15 | -0.03 0.42 -0.49 | 0.21 0.01 0.24 | -0.56 0.20 -0.14 |
| F21 | 3.13 0.34 0.12 | 0.39 -0.27 0.22 | -0.02 -0.13 -0.57 | -0.11 -0.40 -0.42 | -0.61 -0.10 0.48 | -0.08 0.52 0.04 |
| F22 | -0.26 0.57 0.31 | -0.83 2.44 -0.22 | 0.04 0.21 -0.22 | 0.03 -0.61 0.41 | -0.03 0.14 -0.68 | 0.69 -0.93 0.13 |
| F23 | -1.43 0.11 0.57 | 0.69 -0.24 -0.05 | -0.23 -0.11 -0.10 | 0.00 0.29 0.03 | 0.19 0.00 -0.51 | -0.40 -0.48 0.17 |
| F24 | -0.13 0.47 -0.25 | 0.31 -0.83 0.42 | -0.07 -0.22 0.10 | -0.03 0.14 -0.56 | 0.35 -0.15 0.31 | -0.54 0.14 -0.07 |
| F25 | -1.36 -0.27 0.33 | -0.28 -1.74 0.44 | -0.17 -0.13 -1.35 | 0.24 -0.22 -1.16 | -0.23 0.19 -0.81 | -0.74 -0.47 0.28 |
| F26 | -1.46 -0.28 0.43 | -0.39 -1.77 0.50 | 0.11 -0.20 -1.57 | 0.16 -0.25 -1.01 | -0.47 0.20 -0.62 | -0.61 -0.63 0.13 |
| F27 | -1.18 0.09 0.25 | -0.19 0.00 -0.12 | 0.02 0.06 -1.70 | 0.07 -0.76 0.05 | -0.70 -0.12 -0.83 | -0.02 -0.76 0.06 |
| F28 | 1.16 0.00 -0.09 | 0.26 -0.71 -0.20 | -0.31 -0.34 -1.55 | 0.01 -0.89 -0.76 | -0.82 0.17 0.30 | -0.71 0.37 -0.09 |
| F29 | -0.82 0.12 -0.02 | -0.39 0.72 0.29 | 0.05 0.20 1.64 | 0.06 0.91 0.72 | 0.77 -0.14 -0.44 | 0.50 -0.17 0.01 |
| F30 | -1.37 0.33 -0.07 | -0.08 0.52 -0.09 | -0.18 -0.26 -1.59 | 0.12 -0.78 0.07 | -1.00 -0.20 -0.84 | 0.26 -0.76 -0.11 |
| F31 | -1.07 0.43 0.07 | -0.45 2.74 -0.11 | -0.25 0.09 -0.28 | 0.05 -0.67 0.38 | -0.36 -0.07 -0.71 | 0.46 -0.92 0.11 |
| F32 | -2.87 -0.43 0.61 | -0.37 -0.09 -0.66 | -0.28 0.03 0.19 | 0.11 0.06 0.44 | 0.64 -0.16 -0.44 | 0.03 -0.43 -0.11 |
| F33 | 0.70 0.19 -0.41 | -0.04 0.70 -0.56 | -0.34 -0.33 -1.59 | -0.18 -0.58 0.01 | -0.36 -0.14 0.01 | 0.22 0.08 -0.19 |
| F34 | -0.79 0.26 0.42 | 0.95 -3.17 0.26 | -0.24 -0.23 0.58 | -0.45 0.64 -1.19 | 0.84 -0.10 -0.55 | -1.02 0.37 0.41 |
| F35 | -0.53 -0.01 0.34 | 0.11 -0.79 0.50 | 0.17 0.44 1.65 | 0.18 0.55 0.04 | 0.46 0.25 0.03 | -0.30 0.05 0.15 |
| F36 | 1.38 0.48 -0.47 | 0.26 2.44 -0.74 | 0.05 0.18 1.29 | -0.01 0.05 1.17 | 0.21 -0.06 0.74 | 0.96 0.69 -0.24 |
| F37 | -0.05 -0.23 -0.22 | -0.18 1.20 -0.34 | -0.03 0.25 -0.05 | 0.02 -0.27 0.62 | -0.31 0.00 -0.46 | 0.58 -0.30 0.13 |
| F38 | -0.42 0.27 0.42 | 0.44 -3.39 0.39 | -0.17 -0.20 0.51 | -0.21 0.83 -1.15 | 0.97 0.03 -0.58 | -0.70 0.33 0.33 |
| F39 | -0.89 0.28 0.45 | 0.59 -0.15 -0.13 | -0.31 -0.08 0.13 | -0.14 0.19 0.12 | 0.35 -0.06 -0.69 | -0.26 -0.35 0.20 |
| F40 | 0.34 -0.27 -0.69 | -0.70 3.06 -0.48 | 0.15 0.14 -0.36 | 0.50 -0.64 0.85 | -0.91 0.07 0.67 | 1.09 -0.24 -0.05 |
| Sb1 | 1.46 -0.17 -0.37 | -0.41 1.79 -0.61 | 0.01 0.10 -0.46 | 0.04 -0.63 0.88 | -0.58 0.03 0.55 | 0.78 0.23 -0.21 |
| Ta1 | 1.57 -0.26 -0.30 | 0.24 -1.13 0.40 | 0.26 -0.12 0.03 | -0.06 0.19 -0.63 | -0.08 0.01 0.89 | -0.57 0.69 -0.11 |
| Bi1 | 1.13 -0.08 -0.25 | -0.35 1.49 -0.44 | 0.14 0.04 -0.30 | 0.01 -0.38 0.70 | -0.45 0.03 0.53 | 0.80 0.26 -0.17 |
| Bi2 | -1.67 0.36 0.20 | -0.33 0.79 -0.09 | -0.06 0.08 0.05 | 0.01 0.05 0.50 | 0.07 0.04 -0.82 | 0.62 -0.73 0.07 |
| Bi3 | -1.36 0.16 0.37 | 0.21 -1.70 0.53 | 0.06 -0.09 0.29 | 0.03 0.61 -0.76 | 0.51 0.04 -0.43 | -0.75 -0.38 0.23 |
| Bi4 | -1.37 0.23 0.25 | 0.44 -1.56 0.41 | -0.12 -0.10 0.52 | -0.04 0.46 -0.84 | 0.61 -0.05 -0.60 | -0.82 -0.26 0.34 |
| Bi5 | -1.59 0.33 -0.04 | -0.30 1.03 0.04 | -0.14 0.03 0.03 | -0.01 -0.01 0.53 | -0.11 -0.13 -0.80 | 0.61 -0.73 -0.07 |
| Bi6 | 1.61 -0.38 0.09 | 0.33 -0.81 -0.07 | -0.04 -0.05 0.01 | 0.00 -0.19 -0.47 | 0.08 0.02 0.69 | -0.64 0.69 -0.03 |

They add this to e, in C/m²:

```
-0.049  -0.031   0.007  -0.002   0.009  -0.002
 0.019   0.007  -0.018   0.001   0.004  -0.035
 0.005   0.008   0.026  -0.018   0.010   0.012
```

So the whole tensor is:

```
-0.033  -0.022   0.013  -0.005   0.001   0.002
 0.020  -0.008  -0.014   0.012  -0.004  -0.032
-0.003   0.015   0.025  -0.012  -0.003   0.007
```

Its largest entry has a size of 0.03 ± 0.01 C/m². Worked out again, it changes by 0.001 with every frequency raised by 0.08%, as the tests moved the first frozen mode, with its noise added in quadrature; by 0.001 with the Born charges raised by the program's estimate of their error. In quadrature those give 0.001. With the field's response in HSE06 instead it is 0.03 C/m², which the error bar leaves out.

The same shifts lower the elastic constants by ΛᵀΦ⁻¹Λ/V, from a mean of 267.9 GPa for C₁₁, C₂₂ and C₃₃ with the atoms held to 47.3. At zero field, in GPa, they are:

```
53.4   8.3   9.5  -0.2  -3.3   1.8
 8.3  52.5   8.8  -2.9   1.3  -3.1
 9.5   8.8  36.1  -3.3  -2.2  -1.0
-0.2  -2.9  -3.3  14.8  -1.1   0.9
-3.3   1.3  -2.2  -1.1  15.6  -0.8
 1.8  -3.1  -1.0   0.9  -0.8  17.4
```

The response to a stress is d = e C⁻¹, in pC/N:

```
-0.67  -0.42   0.61  -0.27   0.04   0.19
 0.56  -0.23  -0.47   0.79  -0.23  -2.03
-0.24   0.21   0.66  -0.67  -0.19   0.54
```

Over all directions, the largest longitudinal coefficient, the charge on two faces for a force across them, is 1.3 ± 0.1 pC/N, along (-0.74, 0.67, 0.05). Worked out again, it changes by 0.01 with every frequency raised by 0.08%, as the tests moved the first frozen mode, with its noise added in quadrature; by 0.03 with the Born charges raised by the program's estimate of their error. In quadrature those give 0.03. With the field's response in HSE06 instead it is 1.3 pC/N, which the error bar leaves out. The strained cells' mesh, cutoff and step weren't tested, and aren't in these error bars. In Kelvin's form, which doubles the shear constants, the lowest eigenvalue of the elastic constants is 24.9 GPa.

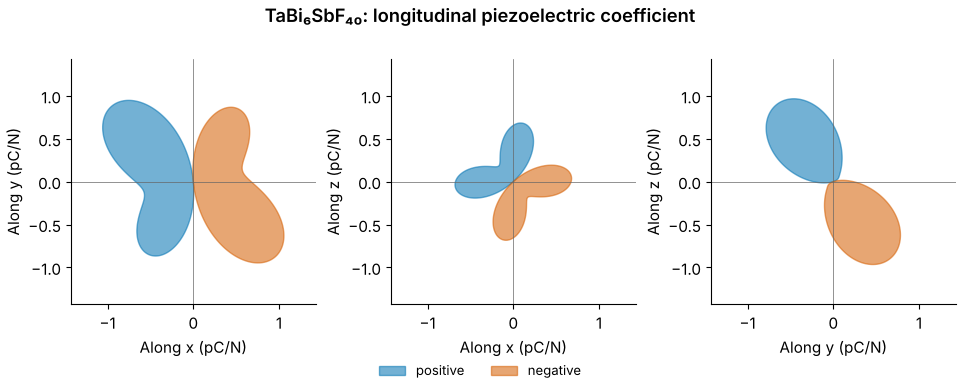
The longitudinal piezoelectric coefficient of ordering F1-6 (P1) in the three Cartesian planes. The distance from the centre is its size along that direction, and the colour its sign. A plane that looks empty has almost none.

#### Polarisation

The point group 1 is polar. A polarisation has a meaning only against a non-polar reference, and the nearest centrosymmetric arrangement that was found in this cell needs an atom to move by 1.26 Å, so none is given.

#### Second harmonics

Third-order perturbation theory in r²SCAN gives the electrons' static second-order susceptibility, half of which is the second-harmonic tensor. In pm/V, with the harmonic's polarisation as rows and the pump's pairs xx, yy, zz, yz, xz and xy as columns, it returned the susceptibility:

```
-1.5414  -0.0855   0.0105  -0.0120   0.6098  -0.5551
-0.5551   0.9838  -0.4346   0.1084  -0.0120  -0.0855
 0.6098   0.1084   0.9959  -0.4346   0.0105  -0.0120
```

Halved and averaged over the symmetry, that is:

```
-0.771  -0.043   0.005  -0.006   0.305  -0.278
-0.278   0.492  -0.217   0.054  -0.006  -0.043
 0.305   0.054   0.498  -0.217   0.005  -0.006
```

The largest static second-harmonic coefficient is d₁₁ = -0.77 ± 0.03 pm/V, and the root mean square for a powder is 0.542. That error bar is the program's own estimate, and leaves out the cutoff and the relaxation's tolerance, which can matter more. These are the limits at long wavelength. The indices' dispersion, which decides whether the phases can be matched, isn't included.

These values belong to single orderings and aren't averaged. A disordered crystal that holds each ordering and its inverse equally has no net piezoelectricity, polarisation or second harmonic.

The error bars are numerical, and rounded up. They leave out the functional's own error, which is usually the larger, and all effects of temperature.


These are this log's own runs. The modes and the unstrained crystal's tensors are from those of the earlier logs, whose wall times name their builds.

```
Our DFT code, r²SCAN+rVV10, the stress and forces of a strained cell: 48 atoms (Cm at rest), 4×4×3 k-points, 500 eV, 14 s (median of 12 runs) on one NVIDIA GB200 GPU
Our DFT code, r²SCAN+rVV10, the stress and forces of a strained cell: 48 atoms (P1 at rest), 4×4×3 k-points, 500 eV, 23 s (median of 12 runs) on one NVIDIA H100 GPU
Our DFT code, r²SCAN+rVV10, the stress and forces of a strained cell: 48 atoms (P1 at rest), 4×4×3 k-points, 500 eV, 18 s (median of 12 runs) on one NVIDIA GB200 GPU
```

### Limits

All values are at 0 K, for a single domain.

## Infrared spectrum and reflectivity: polymorph F1 of TaBi6SbF40

Polymorph F1 of TaBi6SbF40 has several orderings, and each that is calculated stands for those nearest to it. At 300 K, ordering F1-3 (Cm) stands for 36%, ordering F1-1 (P1) stands for 28% and ordering F1-6 (P1) stands for 22% of the polymorph. Orderings that stand for the other 13% weren't taken further.

### Ordering F1-3 (Cm)

#### The lines

A vibration absorbs infrared light if it moves charge. Its dipole p is the sum over the atoms of the Born charge times the mass-weighted eigenvector over the root of the mass. The modes are from r²SCAN+rVV10 and the Born charges from r²SCAN, both in our DFT code. A line's strength, averaged over directions, is 974.88 |p|² in km/mol of cells, with p in e/√amu. For the strongest, at 468 cm⁻¹ (A″), that is 974.88 × 1.32317 = 1289.9 km/mol, and the cell holds one formula unit.

| cm⁻¹ | µm | Symmetry | Strength (km/mol per formula unit) | Share of all (%) | Share along x, y, z (%) | Kinetic energy and motion |
| --- | --- | --- | --- | --- | --- | --- |
| 39.5 | 253.0 | A″ (∥ b) | 0.0447 | 0.0 | 0 100 0 | Bi 61%, F 25% |
| 39.7 | 251.9 | A′ (⊥ b) | 0.0946 | 0.0 | 27 0 73 | Bi 66%, F 26% |
| 48.3 | 207.1 | A″ (∥ b) | 0.0446 | 0.0 | 0 100 0 | Bi 63%, F 32% |
| 50.2 | 199.1 | A′ (⊥ b) | 0.686 | 0.0 | 79 0 21 | Bi 55%, F 26% |
| 52.3 | 191.2 | A″ (∥ b) | 0.0019 | 0.0 | 0 100 0 | Bi 67%, F 19%; turns Bi₃TaF₂₀ groups |
| 55.7 | 179.5 | A′ (⊥ b) | 0.144 | 0.0 | 90 0 10 | Bi 71%, F 26% |
| 56.3 | 177.6 | A′ (⊥ b) | 0.308 | 0.0 | 73 0 27 | Bi 53%, F 23% |
| 57.5 | 174.0 | A″ (∥ b) | 1.13 | 0.0 | 0 100 0 | Bi 67%, F 20%; turns Bi₃SbF₂₀ groups |
| 59.1 | 169.2 | A′ (⊥ b) | 0.191 | 0.0 | 97 0 3 | Bi 50%, F 30%, Ta 20%; turns Bi₃TaF₂₀ groups |
| 60.2 | 166.0 | A′ (⊥ b) | 0.345 | 0.0 | 97 0 3 | Bi 67%, F 26%; bends Bi₃SbF₂₀ groups |
| 61.5 | 162.7 | A″ (∥ b) | 0.109 | 0.0 | 0 100 0 | Bi 76%, F 24% |
| 65.7 | 152.3 | A′ (⊥ b) | 0.0288 | 0.0 | 68 0 32 | Bi 39%, Ta 32%, F 29%; bends Bi₃TaF₂₀ groups |
| 70.5 | 141.9 | A′ (⊥ b) | 1.73 | 0.0 | 75 0 25 | F 41%, Sb 37%, Bi 22%; bends Bi₃SbF₂₀ groups |
| 73.7 | 135.8 | A″ (∥ b) | 0.111 | 0.0 | 0 100 0 | F 85%, Bi 15% |
| 78.3 | 127.7 | A″ (∥ b) | 2.89 | 0.0 | 0 100 0 | F 92% |
| 86.7 | 115.3 | A″ (∥ b) | 0.227 | 0.0 | 0 100 0 | F 97% |
| 87.9 | 113.8 | A″ (∥ b) | 156 | 1.7 | 0 100 0 | F 95%; bends Bi₃SbF₂₀ groups |
| 88.4 | 113.1 | A′ (⊥ b) | 0.0182 | 0.0 | 75 0 25 | F 98% |
| 90.2 | 110.9 | A″ (∥ b) | 7.11 | 0.1 | 0 100 0 | F 99% |
| 93.7 | 106.7 | A″ (∥ b) | 0.277 | 0.0 | 0 100 0 | F 87%; bends Bi₃TaF₂₀ groups |
| 94.7 | 105.6 | A′ (⊥ b) | 1.36 | 0.0 | 99 0 1 | F 98% |
| 100.1 | 99.9 | A′ (⊥ b) | 25.3 | 0.3 | 64 0 36 | F 89% |
| 100.2 | 99.8 | A″ (∥ b) | 1.61 | 0.0 | 0 100 0 | F 85%; bends Bi₃SbF₂₀ groups |
| 101.5 | 98.5 | A″ (∥ b) | 1.42 | 0.0 | 0 100 0 | F 88%; bends Bi₃TaF₂₀ groups |
| 102.1 | 97.9 | A′ (⊥ b) | 35.2 | 0.4 | 100 0 0 | F 69%, Bi 26% |
| 106.1 | 94.3 | A′ (⊥ b) | 12.9 | 0.1 | 100 0 0 | F 91% |
| 111.6 | 89.6 | A′ (⊥ b) | 21.6 | 0.2 | 76 0 24 | F 70%, Bi 19% |
| 112.8 | 88.6 | A″ (∥ b) | 1.64 | 0.0 | 0 100 0 | F 81%, Bi 15% |
| 113.7 | 87.9 | A′ (⊥ b) | 8.80 | 0.1 | 81 0 19 | F 57%, Bi 40% |
| 118.5 | 84.4 | A′ (⊥ b) | 3.89 | 0.0 | 92 0 8 | F 69%, Bi 24%; bends Bi₃SbF₂₀ groups |
| 121.4 | 82.4 | A″ (∥ b) | 2.38 | 0.0 | 0 100 0 | F 54%, Bi 38% |
| 122.8 | 81.5 | A″ (∥ b) | 1.18 | 0.0 | 0 100 0 | F 77%, Bi 20% |
| 123.5 | 81.0 | A′ (⊥ b) | 88.4 | 1.0 | 87 0 13 | F 76%, Bi 18%; bends Bi₃SbF₂₀ groups |
| 125.5 | 79.7 | A′ (⊥ b) | 18.1 | 0.2 | 93 0 7 | F 71%, Bi 22%; bends Bi₃TaF₂₀ groups |
| 125.5 | 79.7 | A″ (∥ b) | 10.0 | 0.1 | 0 100 0 | F 79% |
| 130.1 | 76.9 | A″ (∥ b) | 73.4 | 0.8 | 0 100 0 | F 81% |
| 131.2 | 76.2 | A′ (⊥ b) | 0.412 | 0.0 | 87 0 13 | F 82% |
| 133.4 | 74.9 | A″ (∥ b) | 69.9 | 0.8 | 0 100 0 | F 62%, Bi 27% |
| 135.9 | 73.6 | A″ (∥ b) | 98.0 | 1.1 | 0 100 0 | F 86%; bends Bi₃TaF₂₀ groups |
| 137.3 | 72.8 | A″ (∥ b) | 19.2 | 0.2 | 0 100 0 | F 92%; bends Bi₃TaF₂₀ groups |
| 138.7 | 72.1 | A′ (⊥ b) | 47.2 | 0.5 | 82 0 18 | F 88% |
| 138.9 | 72.0 | A″ (∥ b) | 0.258 | 0.0 | 0 100 0 | F 95% |
| 144.5 | 69.2 | A′ (⊥ b) | 132 | 1.4 | 72 0 28 | F 88%; bends Bi₃TaF₂₀ groups |
| 144.8 | 69.1 | A″ (∥ b) | 0.363 | 0.0 | 0 100 0 | F 94%; bends Bi₃SbF₂₀ groups |
| 149.0 | 67.1 | A″ (∥ b) | 0.859 | 0.0 | 0 100 0 | F 89% |
| 149.8 | 66.8 | A′ (⊥ b) | 3.11 | 0.0 | 44 0 56 | F 80%, Bi 16% |
| 150.0 | 66.7 | A″ (∥ b) | 21.3 | 0.2 | 0 100 0 | F 93% |
| 150.2 | 66.6 | A′ (⊥ b) | 62.0 | 0.7 | 72 0 28 | F 91%; bends Bi₃SbF₂₀ groups |
| 155.4 | 64.3 | A″ (∥ b) | 197 | 2.1 | 0 100 0 | F 93%; bends Bi₃TaF₂₀ groups |
| 158.2 | 63.2 | A″ (∥ b) | 248 | 2.7 | 0 100 0 | F 93%; bends Bi₃SbF₂₀ groups |
| 161.9 | 61.8 | A′ (⊥ b) | 180 | 2.0 | 69 0 31 | F 92%; bends Bi₃TaF₂₀ groups |
| 163.3 | 61.2 | A″ (∥ b) | 62.5 | 0.7 | 0 100 0 | F 88% |
| 165.4 | 60.5 | A′ (⊥ b) | 185 | 2.0 | 58 0 42 | F 89% |
| 167.2 | 59.8 | A′ (⊥ b) | 249 | 2.7 | 57 0 43 | F 86% |
| 167.5 | 59.7 | A′ (⊥ b) | 87.3 | 1.0 | 83 0 17 | F 93% |
| 167.8 | 59.6 | A″ (∥ b) | 6.92 | 0.1 | 0 100 0 | F 95%; bends Bi₃TaF₂₀ groups |
| 169.5 | 59.0 | A″ (∥ b) | 3.24 | 0.0 | 0 100 0 | F 97%; bends Bi₃SbF₂₀ groups |
| 171.5 | 58.3 | A′ (⊥ b) | 48.6 | 0.5 | 3 0 97 | F 95% |
| 175.2 | 57.1 | A″ (∥ b) | 0.139 | 0.0 | 0 100 0 | F 92% |
| 177.0 | 56.5 | A′ (⊥ b) | 8.64 | 0.1 | 48 0 52 | F 88% |
| 178.1 | 56.1 | A″ (∥ b) | 26.6 | 0.3 | 0 100 0 | F 89% |
| 181.4 | 55.1 | A′ (⊥ b) | 45.1 | 0.5 | 75 0 25 | F 93%; bends Bi₃SbF₂₀ groups |
| 183.7 | 54.4 | A′ (⊥ b) | 4.98 | 0.1 | 99 0 1 | F 94% |
| 184.2 | 54.3 | A″ (∥ b) | 12.3 | 0.1 | 0 100 0 | F 88% |
| 184.8 | 54.1 | A′ (⊥ b) | 27.1 | 0.3 | 38 0 62 | F 88% |
| 189.4 | 52.8 | A′ (⊥ b) | 53.2 | 0.6 | 74 0 26 | F 88% |
| 190.0 | 52.6 | A″ (∥ b) | 12.3 | 0.1 | 0 100 0 | F 95% |
| 193.3 | 51.7 | A′ (⊥ b) | 90.0 | 1.0 | 74 0 26 | F 80%, Bi 16% |
| 195.1 | 51.2 | A″ (∥ b) | 1.49 | 0.0 | 0 100 0 | F 87% |
| 197.1 | 50.7 | A″ (∥ b) | 154 | 1.7 | 0 100 0 | F 91% |
| 197.7 | 50.6 | A′ (⊥ b) | 7.43 | 0.1 | 94 0 6 | F 95% |
| 204.1 | 49.0 | A″ (∥ b) | 1.60 | 0.0 | 0 100 0 | F 98% |
| 206.1 | 48.5 | A″ (∥ b) | 0.693 | 0.0 | 0 100 0 | F 94%; bends Bi₃SbF₂₀ groups |
| 206.1 | 48.5 | A′ (⊥ b) | 40.8 | 0.4 | 0 0 100 | F 94% |
| 207.0 | 48.3 | A′ (⊥ b) | 133 | 1.5 | 4 0 96 | F 92% |
| 215.9 | 46.3 | A′ (⊥ b) | 3.09 | 0.0 | 91 0 9 | F 92%; bends Bi₃SbF₂₀ groups |
| 217.1 | 46.1 | A′ (⊥ b) | 19.1 | 0.2 | 23 0 77 | F 95%; bends Bi₃TaF₂₀ groups |
| 220.7 | 45.3 | A″ (∥ b) | 0.0088 | 0.0 | 0 100 0 | F 95% |
| 221.5 | 45.2 | A′ (⊥ b) | 15.4 | 0.2 | 76 0 24 | F 92%; bends Bi₃SbF₂₀ groups |
| 221.9 | 45.1 | A″ (∥ b) | 8.54 | 0.1 | 0 100 0 | F 98% |
| 225.7 | 44.3 | A″ (∥ b) | 4.33 | 0.0 | 0 100 0 | F 94%; bends Bi₃TaF₂₀ groups |
| 231.0 | 43.3 | A′ (⊥ b) | 0.527 | 0.0 | 70 0 30 | F 95% |
| 232.5 | 43.0 | A″ (∥ b) | 6.43 | 0.1 | 0 100 0 | F 94% |
| 233.3 | 42.9 | A′ (⊥ b) | 7.95 | 0.1 | 71 0 29 | F 97% |
| 235.2 | 42.5 | A″ (∥ b) | 0.0305 | 0.0 | 0 100 0 | F 97%; bends Bi₃SbF₂₀ groups |
| 236.8 | 42.2 | A″ (∥ b) | 0.0122 | 0.0 | 0 100 0 | F 96%; bends Bi₃TaF₂₀ groups |
| 237.4 | 42.1 | A′ (⊥ b) | 9.67 | 0.1 | 1 0 99 | F 90%; bends Bi₃TaF₂₀ groups |
| 240.4 | 41.6 | A″ (∥ b) | 0.414 | 0.0 | 0 100 0 | F 98%; bends Bi₃SbF₂₀ groups |
| 240.7 | 41.5 | A′ (⊥ b) | 8.14 | 0.1 | 0 0 100 | F 92%; bends Bi₃TaF₂₀ groups |
| 243.4 | 41.1 | A′ (⊥ b) | 12.6 | 0.1 | 7 0 93 | F 94%; bends Bi₃TaF₂₀ groups |
| 247.1 | 40.5 | A′ (⊥ b) | 10.6 | 0.1 | 55 0 45 | F 97%; bends Bi₃TaF₂₀ groups |
| 247.6 | 40.4 | A″ (∥ b) | 1.97 | 0.0 | 0 100 0 | F 97%; bends Bi₃TaF₂₀ groups |
| 253.9 | 39.4 | A′ (⊥ b) | 17.6 | 0.2 | 67 0 33 | F 97%; bends Bi₃SbF₂₀ groups |
| 257.5 | 38.8 | A′ (⊥ b) | 2.84 | 0.0 | 70 0 30 | F 95%; bends Bi₃TaF₂₀ groups |
| 266.7 | 37.5 | A″ (∥ b) | 45.6 | 0.5 | 0 100 0 | F 80%, Sb 17%; bends Bi₃SbF₂₀ groups |
| 267.8 | 37.3 | A′ (⊥ b) | 42.4 | 0.5 | 13 0 87 | F 87%; bends Bi₃SbF₂₀ groups |
| 269.8 | 37.1 | A′ (⊥ b) | 6.23 | 0.1 | 3 0 97 | F 98%; bends Bi₃SbF₂₀ groups |
| 273.8 | 36.5 | A″ (∥ b) | 0.694 | 0.0 | 0 100 0 | F 99%; bends Bi₃SbF₂₀ groups |
| 275.8 | 36.3 | A′ (⊥ b) | 49.0 | 0.5 | 93 0 7 | F 72%, Sb 23% |
| 284.3 | 35.2 | A″ (∥ b) | 0.204 | 0.0 | 0 100 0 | F 100%; bends Bi₃TaF₂₀ groups |
| 288.5 | 34.7 | A′ (⊥ b) | 0.124 | 0.0 | 82 0 18 | F 99%; bends Bi₃TaF₂₀ groups |
| 407.6 | 24.5 | A″ (∥ b) | 40.1 | 0.4 | 0 100 0 | F 99%; stretches Bi–F out of phase |
| 408.2 | 24.5 | A″ (∥ b) | 1.58 | 0.0 | 0 100 0 | F 99%; stretches Bi–F out of phase |
| 461.2 | 21.7 | A″ (∥ b) | 84.7 | 0.9 | 0 100 0 | F 99% |
| 462.6 | 21.6 | A′ (⊥ b) | 37.4 | 0.4 | 82 0 18 | F 99%; stretches Bi–F |
| 467.6 | 21.4 | A″ (∥ b) | 1290 | 14.1 | 0 100 0 | F 98% |
| 468.8 | 21.3 | A′ (⊥ b) | 1179 | 12.9 | 79 0 21 | F 98%; stretches Bi–F |
| 497.1 | 20.1 | A′ (⊥ b) | 19.9 | 0.2 | 86 0 14 | F 97%; stretches Ta–F symmetrically |
| 507.6 | 19.7 | A′ (⊥ b) | 110 | 1.2 | 77 0 23 | F 97%; stretches Sb–F symmetrically |
| 565.7 | 17.7 | A′ (⊥ b) | 57.8 | 0.6 | 70 0 30 | F 99%; stretches Bi–F |
| 572.3 | 17.5 | A′ (⊥ b) | 2.30 | 0.0 | 91 0 9 | F 99%; stretches Bi–F |
| 573.1 | 17.4 | A″ (∥ b) | 238 | 2.6 | 0 100 0 | F 99%; stretches Bi–F |
| 574.1 | 17.4 | A′ (⊥ b) | 5.99 | 0.1 | 96 0 4 | F 98%; stretches Bi–F |
| 578.0 | 17.3 | A′ (⊥ b) | 0.408 | 0.0 | 23 0 77 | F 99%; stretches Bi–F |
| 579.0 | 17.3 | A″ (∥ b) | 0.190 | 0.0 | 0 100 0 | F 99%; stretches Bi–F |
| 587.4 | 17.0 | A′ (⊥ b) | 2.41 | 0.0 | 93 0 7 | F 95%; stretches Bi–F |
| 589.2 | 17.0 | A′ (⊥ b) | 64.6 | 0.7 | 96 0 4 | F 93%; stretches Bi–F |
| 590.4 | 16.9 | A′ (⊥ b) | 130 | 1.4 | 95 0 5 | F 94%; stretches Bi–F |
| 591.7 | 16.9 | A″ (∥ b) | 245 | 2.7 | 0 100 0 | F 94%; stretches Bi–F |
| 593.3 | 16.9 | A′ (⊥ b) | 8.70 | 0.1 | 4 0 96 | F 93%; stretches Bi–F |
| 594.4 | 16.8 | A″ (∥ b) | 65.5 | 0.7 | 0 100 0 | F 93%; stretches Bi–F |
| 594.8 | 16.8 | A′ (⊥ b) | 171 | 1.9 | 99 0 1 | F 93%; stretches Bi–F out of phase |
| 596.1 | 16.8 | A″ (∥ b) | 1.29 | 0.0 | 0 100 0 | F 91%; stretches Bi–F out of phase |
| 599.6 | 16.7 | A′ (⊥ b) | 182 | 2.0 | 97 0 3 | F 91%; stretches Bi–F out of phase |
| 600.8 | 16.6 | A″ (∥ b) | 0.836 | 0.0 | 0 100 0 | F 92%; stretches Bi–F out of phase |
| 603.3 | 16.6 | A″ (∥ b) | 1.19 | 0.0 | 0 100 0 | F 90%; stretches Bi–F out of phase |
| 605.9 | 16.5 | A′ (⊥ b) | 420 | 4.6 | 18 0 82 | F 86%; stretches Bi–F out of phase |
| 606.6 | 16.5 | A″ (∥ b) | 6.25 | 0.1 | 0 100 0 | F 89%; stretches Bi–F out of phase |
| 611.8 | 16.3 | A′ (⊥ b) | 303 | 3.3 | 14 0 86 | F 86%; stretches Bi–F out of phase |
| 613.4 | 16.3 | A′ (⊥ b) | 154 | 1.7 | 9 0 91 | F 86%; stretches Bi–F out of phase |
| 617.0 | 16.2 | A″ (∥ b) | 1.50 | 0.0 | 0 100 0 | F 85%; stretches Bi–F out of phase |
| 620.7 | 16.1 | A″ (∥ b) | 17.0 | 0.2 | 0 100 0 | F 86%; stretches Bi–F out of phase |
| 626.2 | 16.0 | A′ (⊥ b) | 9.73 | 0.1 | 46 0 54 | F 85%; stretches Bi–F out of phase |
| 634.8 | 15.8 | A′ (⊥ b) | 127 | 1.4 | 18 0 82 | F 95%; stretches Sb–F |
| 654.6 | 15.3 | A′ (⊥ b) | 334 | 3.7 | 21 0 79 | F 85%; stretches Ta–F out of phase |
| 673.0 | 14.9 | A′ (⊥ b) | 123 | 1.3 | 61 0 39 | F 95%; stretches Ta–F out of phase |
| 676.1 | 14.8 | A′ (⊥ b) | 77.2 | 0.8 | 89 0 11 | F 89%; stretches Sb–F |
| 676.6 | 14.8 | A″ (∥ b) | 158 | 1.7 | 0 100 0 | F 84%, Sb 16%; stretches Sb–F out of phase |
| 704.2 | 14.2 | A′ (⊥ b) | 120 | 1.3 | 26 0 74 | F 78%, Sb 22%; stretches Sb–F out of phase |
| 704.9 | 14.2 | A″ (∥ b) | 222 | 2.4 | 0 100 0 | F 90%; stretches Ta–F out of phase |
| 744.2 | 13.4 | A′ (⊥ b) | 48.0 | 0.5 | 95 0 5 | F 97%; stretches Ta–F symmetrically |

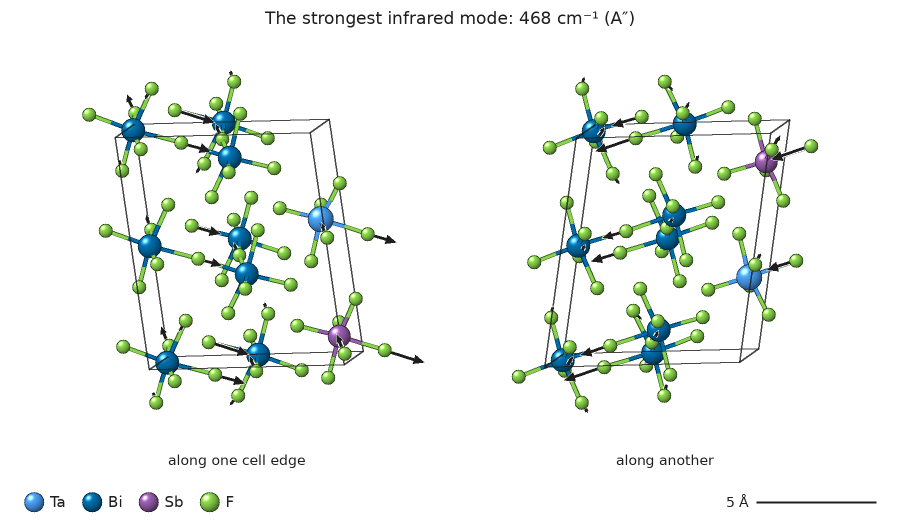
The strongest infrared mode of ordering F1-3 (Cm), at 468 cm⁻¹ (A″). Its kinetic energy and motion: F 98%. The arrows give the atoms' displacements, much enlarged and seen along two edges of the cell. Those under 15% of the largest are left out.

#### The spectrum

A line's oscillator tensor is S(αβ) = 4π(e²/4πε₀) p(α) p(β)/V, with e²/4πε₀ = 14.400 eV Å and V = 654.85 Å³, times 521.47² to put it in cm⁻². With ε∞, from the permittivity's run, in the last row:

| cm⁻¹ | S xx | yy | zz | yz | xz | xy |
| --- | --- | --- | --- | --- | --- | --- |
| 39.5 | 0 | 3 | 0 | 0 | 0 | 0 |
| 39.7 | 2 | 0 | 5 | 0 | -3 | 0 |
| 48.3 | 0 | 3 | 0 | 0 | 0 | 0 |
| 50.2 | 42 | 0 | 11 | 0 | -21 | 0 |
| 52.3 | 0 | 0 | 0 | 0 | 0 | 0 |
| 55.7 | 10 | 0 | 1 | 0 | 3 | 0 |
| 56.3 | 17 | 0 | 6 | 0 | -10 | 0 |
| 57.5 | 0 | 87 | 0 | 0 | 0 | 0 |
| 59.1 | 14 | 0 | 0 | 0 | -2 | 0 |
| 60.2 | 26 | 0 | 1 | 0 | -5 | 0 |
| 61.5 | 0 | 8 | 0 | 0 | 0 | 0 |
| 65.7 | 2 | 0 | 1 | 0 | 1 | 0 |
| 70.5 | 100 | 0 | 33 | 0 | 58 | 0 |
| 73.7 | 0 | 9 | 0 | 0 | 0 | 0 |
| 78.3 | 0 | 223 | 0 | 0 | 0 | 0 |
| 86.7 | 0 | 17 | 0 | 0 | 0 | 0 |
| 87.9 | 0 | 12000 | 0 | 0 | 0 | 0 |
| 88.4 | 1 | 0 | 0 | 0 | 1 | 0 |
| 90.2 | 0 | 548 | 0 | 0 | 0 | 0 |
| 93.7 | 0 | 21 | 0 | 0 | 0 | 0 |
| 94.7 | 104 | 0 | 1 | 0 | -8 | 0 |
| 100.1 | 1245 | 0 | 708 | 0 | 939 | 0 |
| 100.2 | 0 | 124 | 0 | 0 | 0 | 0 |
| 101.5 | 0 | 109 | 0 | 0 | 0 | 0 |
| 102.1 | 2709 | 0 | 6 | 0 | 127 | 0 |
| 106.1 | 987 | 0 | 5 | 0 | 69 | 0 |
| 111.6 | 1271 | 0 | 394 | 0 | -707 | 0 |
| 112.8 | 0 | 126 | 0 | 0 | 0 | 0 |
| 113.7 | 550 | 0 | 128 | 0 | -265 | 0 |
| 118.5 | 275 | 0 | 25 | 0 | -83 | 0 |
| 121.4 | 0 | 183 | 0 | 0 | 0 | 0 |
| 122.8 | 0 | 91 | 0 | 0 | 0 | 0 |
| 123.5 | 5940 | 0 | 870 | 0 | -2274 | 0 |
| 125.5 | 1302 | 0 | 95 | 0 | -352 | 0 |
| 125.5 | 0 | 773 | 0 | 0 | 0 | 0 |
| 130.1 | 0 | 5656 | 0 | 0 | 0 | 0 |
| 131.2 | 28 | 0 | 4 | 0 | -11 | 0 |
| 133.4 | 0 | 5387 | 0 | 0 | 0 | 0 |
| 135.9 | 0 | 7550 | 0 | 0 | 0 | 0 |
| 137.3 | 0 | 1479 | 0 | 0 | 0 | 0 |
| 138.7 | 2986 | 0 | 654 | 0 | -1398 | 0 |
| 138.9 | 0 | 20 | 0 | 0 | 0 | 0 |
| 144.5 | 7331 | 0 | 2862 | 0 | -4580 | 0 |
| 144.8 | 0 | 28 | 0 | 0 | 0 | 0 |
| 149.0 | 0 | 66 | 0 | 0 | 0 | 0 |
| 149.8 | 106 | 0 | 134 | 0 | -119 | 0 |
| 150.0 | 0 | 1641 | 0 | 0 | 0 | 0 |
| 150.2 | 3459 | 0 | 1321 | 0 | -2138 | 0 |
| 155.4 | 0 | 15159 | 0 | 0 | 0 | 0 |
| 158.2 | 0 | 19078 | 0 | 0 | 0 | 0 |
| 161.9 | 9629 | 0 | 4244 | 0 | -6393 | 0 |
| 163.3 | 0 | 4819 | 0 | 0 | 0 | 0 |
| 165.4 | 8258 | 0 | 5975 | 0 | -7024 | 0 |
| 167.2 | 10875 | 0 | 8315 | 0 | 9509 | 0 |
| 167.5 | 5611 | 0 | 1119 | 0 | -2505 | 0 |
| 167.8 | 0 | 534 | 0 | 0 | 0 | 0 |
| 169.5 | 0 | 250 | 0 | 0 | 0 | 0 |
| 171.5 | 98 | 0 | 3644 | 0 | -598 | 0 |
| 175.2 | 0 | 11 | 0 | 0 | 0 | 0 |
| 177.0 | 318 | 0 | 348 | 0 | -333 | 0 |
| 178.1 | 0 | 2047 | 0 | 0 | 0 | 0 |
| 181.4 | 2605 | 0 | 868 | 0 | 1504 | 0 |
| 183.7 | 378 | 0 | 5 | 0 | 45 | 0 |
| 184.2 | 0 | 946 | 0 | 0 | 0 | 0 |
| 184.8 | 785 | 0 | 1301 | 0 | -1011 | 0 |
| 189.4 | 3037 | 0 | 1065 | 0 | 1799 | 0 |
| 190.0 | 0 | 948 | 0 | 0 | 0 | 0 |
| 193.3 | 5165 | 0 | 1776 | 0 | 3028 | 0 |
| 195.1 | 0 | 115 | 0 | 0 | 0 | 0 |
| 197.1 | 0 | 11856 | 0 | 0 | 0 | 0 |
| 197.7 | 537 | 0 | 35 | 0 | 138 | 0 |
| 204.1 | 0 | 123 | 0 | 0 | 0 | 0 |
| 206.1 | 0 | 53 | 0 | 0 | 0 | 0 |
| 206.1 | 7 | 0 | 3141 | 0 | -147 | 0 |
| 207.0 | 374 | 0 | 9865 | 0 | -1920 | 0 |
| 215.9 | 218 | 0 | 20 | 0 | 67 | 0 |
| 217.1 | 332 | 0 | 1138 | 0 | 614 | 0 |
| 220.7 | 0 | 1 | 0 | 0 | 0 | 0 |
| 221.5 | 908 | 0 | 279 | 0 | -504 | 0 |
| 221.9 | 0 | 658 | 0 | 0 | 0 | 0 |
| 225.7 | 0 | 333 | 0 | 0 | 0 | 0 |
| 231.0 | 28 | 0 | 12 | 0 | 19 | 0 |
| 232.5 | 0 | 495 | 0 | 0 | 0 | 0 |
| 233.3 | 435 | 0 | 177 | 0 | 278 | 0 |
| 235.2 | 0 | 2 | 0 | 0 | 0 | 0 |
| 236.8 | 0 | 1 | 0 | 0 | 0 | 0 |
| 237.4 | 6 | 0 | 739 | 0 | 68 | 0 |
| 240.4 | 0 | 32 | 0 | 0 | 0 | 0 |
| 240.7 | 0 | 0 | 628 | 0 | -7 | 0 |
| 243.4 | 67 | 0 | 904 | 0 | 246 | 0 |
| 247.1 | 451 | 0 | 365 | 0 | 405 | 0 |
| 247.6 | 0 | 152 | 0 | 0 | 0 | 0 |
| 253.9 | 904 | 0 | 453 | 0 | 640 | 0 |
| 257.5 | 154 | 0 | 65 | 0 | -100 | 0 |
| 266.7 | 0 | 3519 | 0 | 0 | 0 | 0 |
| 267.8 | 413 | 0 | 2853 | 0 | 1086 | 0 |
| 269.8 | 14 | 0 | 466 | 0 | -81 | 0 |
| 273.8 | 0 | 54 | 0 | 0 | 0 | 0 |
| 275.8 | 3532 | 0 | 248 | 0 | -935 | 0 |
| 284.3 | 0 | 16 | 0 | 0 | 0 | 0 |
| 288.5 | 8 | 0 | 2 | 0 | -4 | 0 |
| 407.6 | 0 | 3088 | 0 | 0 | 0 | 0 |
| 408.2 | 0 | 122 | 0 | 0 | 0 | 0 |
| 461.2 | 0 | 6529 | 0 | 0 | 0 | 0 |
| 462.6 | 2367 | 0 | 518 | 0 | -1108 | 0 |
| 467.6 | 0 | 99426 | 0 | 0 | 0 | 0 |
| 468.8 | 72177 | 0 | 18686 | 0 | -36725 | 0 |
| 497.1 | 1317 | 0 | 217 | 0 | -535 | 0 |
| 507.6 | 6481 | 0 | 1982 | 0 | -3584 | 0 |
| 565.7 | 3129 | 0 | 1326 | 0 | -2037 | 0 |
| 572.3 | 160 | 0 | 17 | 0 | -52 | 0 |
| 573.1 | 0 | 18320 | 0 | 0 | 0 | 0 |
| 574.1 | 441 | 0 | 21 | 0 | 95 | 0 |
| 578.0 | 7 | 0 | 24 | 0 | -13 | 0 |
| 579.0 | 0 | 15 | 0 | 0 | 0 | 0 |
| 587.4 | 172 | 0 | 13 | 0 | 48 | 0 |
| 589.2 | 4787 | 0 | 189 | 0 | -950 | 0 |
| 590.4 | 9483 | 0 | 513 | 0 | -2205 | 0 |
| 591.7 | 0 | 18917 | 0 | 0 | 0 | 0 |
| 593.3 | 25 | 0 | 646 | 0 | 127 | 0 |
| 594.4 | 0 | 5045 | 0 | 0 | 0 | 0 |
| 594.8 | 13072 | 0 | 118 | 0 | -1243 | 0 |
| 596.1 | 0 | 99 | 0 | 0 | 0 | 0 |
| 599.6 | 13652 | 0 | 350 | 0 | -2187 | 0 |
| 600.8 | 0 | 64 | 0 | 0 | 0 | 0 |
| 603.3 | 0 | 92 | 0 | 0 | 0 | 0 |
| 605.9 | 5733 | 0 | 26617 | 0 | 12353 | 0 |
| 606.6 | 0 | 481 | 0 | 0 | 0 | 0 |
| 611.8 | 3363 | 0 | 19970 | 0 | 8195 | 0 |
| 613.4 | 1061 | 0 | 10811 | 0 | 3387 | 0 |
| 617.0 | 0 | 116 | 0 | 0 | 0 | 0 |
| 620.7 | 0 | 1308 | 0 | 0 | 0 | 0 |
| 626.2 | 346 | 0 | 404 | 0 | 374 | 0 |
| 634.8 | 1787 | 0 | 7972 | 0 | -3774 | 0 |
| 654.6 | 5367 | 0 | 20409 | 0 | 10466 | 0 |
| 673.0 | 5751 | 0 | 3702 | 0 | -4614 | 0 |
| 676.1 | 5272 | 0 | 676 | 0 | 1887 | 0 |
| 676.6 | 0 | 12213 | 0 | 0 | 0 | 0 |
| 704.2 | 2353 | 0 | 6866 | 0 | 4019 | 0 |
| 704.9 | 0 | 17128 | 0 | 0 | 0 | 0 |
| 744.2 | 3510 | 0 | 191 | 0 | -818 | 0 |
| ε∞ | 2.582 | 2.606 | 2.561 | 0.000 | 0.001 | 0.000 |

Each line is a damped oscillator, which adds S/(ω₀² − ω² − iγω) to ε∞. A harmonic calculation gives no γ, so for drawing and tabulating the curves it is set to 3 cm⁻¹ plus 2% of ω₀, which is a setting and not a result. The peaks' heights rest on that, and their areas don't. With the complex index N = √ε, the reflectivity at normal incidence is |(N − 1)/(N + 1)|² and the absorption coefficient is 4πω Im N, with ω in cm⁻¹. Where a line is strong enough for its longitudinal frequency to lie well above it compared with the damping, the real part of the permittivity along its polarisation is negative over much of the range between the two, so light of that polarisation is strongly reflected there (a reststrahlen band), with a peak reflectivity that depends on the assumed damping. The permittivity has off-diagonal entries, which mix the polarisations, so these curves from its diagonal are approximate.

| cm⁻¹ | ε xx (real, imaginary) | ε yy (real, imaginary) | ε zz (real, imaginary) | Reflectivity along x, y, z (%) | Mean absorption (cm⁻¹) |
| --- | --- | --- | --- | --- | --- |
| 8 | 6.76, 0.01 | 8.44, 0.02 | 4.79, 0.00 | 19.8 23.8 13.9 | 0.182 |
| 16 | 6.80, 0.02 | 8.51, 0.03 | 4.80, 0.01 | 19.9 24.0 13.9 | 0.751 |
| 24 | 6.87, 0.03 | 8.64, 0.05 | 4.83, 0.01 | 20.0 24.2 14.0 | 1.79 |
| 32 | 6.98, 0.04 | 8.85, 0.08 | 4.87, 0.02 | 20.3 24.7 14.2 | 3.52 |
| 40 | 7.13, 0.08 | 9.13, 0.14 | 4.91, 0.06 | 20.7 25.3 14.3 | 8.42 |
| 48 | 7.39, 0.18 | 9.57, 0.19 | 4.99, 0.06 | 21.4 26.2 14.6 | 15.5 |
| 56 | 7.47, 0.28 | 10.26, 0.49 | 5.03, 0.08 | 21.6 27.5 14.7 | 33.7 |
| 64 | 7.70, 0.20 | 10.92, 0.44 | 5.14, 0.06 | 22.1 28.7 15.1 | 31.4 |
| 72 | 7.92, 0.40 | 12.78, 0.86 | 5.20, 0.13 | 22.7 31.7 15.2 | 66.6 |
| 80 | 8.65, 0.29 | 16.49, 3.03 | 5.42, 0.09 | 24.3 37.1 15.9 | 147 |
| 88 | 9.77, 0.54 | 7.97, 29.62 | 5.71, 0.14 | 26.6 56.5 16.8 | 1285 |
| 96 | 12.07, 2.06 | 1.47, 2.87 | 6.32, 0.51 | 31.0 15.9 18.7 | 536 |
| 104 | 7.19, 5.86 | 5.87, 1.28 | 5.45, 0.64 | 28.3 18.0 16.2 | 619 |
| 112 | 8.30, 4.37 | 8.93, 1.27 | 5.96, 1.09 | 27.2 25.2 18.0 | 549 |
| 120 | 11.58, 5.08 | 12.51, 2.25 | 6.59, 0.88 | 32.4 31.8 19.6 | 612 |
| 128 | 4.20, 4.44 | 17.48, 9.23 | 6.15, 0.83 | 22.1 41.3 18.4 | 1187 |
| 136 | 10.34, 4.15 | 3.40, 17.67 | 7.90, 1.24 | 29.9 48.8 22.9 | 2025 |
| 144 | 8.89, 11.07 | 6.63, 4.80 | 8.03, 4.33 | 38.2 25.6 26.7 | 1961 |
| 152 | 5.56, 6.32 | 16.52, 13.56 | 7.08, 2.88 | 28.1 44.0 22.9 | 2091 |
| 160 | 14.25, 12.48 | -11.92, 22.31 | 11.94, 6.65 | 42.0 67.1 34.4 | 4541 |
| 168 | -8.53, 22.06 | -8.44, 5.39 | -0.76, 14.49 | 63.5 72.2 49.5 | 6904 |
| 176 | -4.76, 4.41 | -2.61, 3.11 | -1.68, 3.69 | 60.2 49.6 39.7 | 4343 |
| 184 | -1.95, 4.57 | -0.92, 2.66 | 1.09, 2.93 | 41.7 32.5 17.4 | 3265 |
| 192 | -2.06, 5.93 | 1.86, 4.03 | 1.92, 2.85 | 43.0 21.0 15.1 | 3256 |
| 200 | -3.19, 1.85 | -5.19, 5.59 | 3.77, 2.66 | 64.8 59.2 15.6 | 4217 |
| 208 | -1.27, 0.96 | -2.58, 1.19 | -1.44, 8.26 | 52.8 68.2 43.2 | 4409 |
| 216 | -0.14, 0.92 | -0.84, 0.66 | -1.19, 2.10 | 21.1 50.7 37.2 | 2761 |
| 224 | -0.03, 0.76 | -0.21, 0.84 | -0.15, 0.86 | 18.7 24.1 21.8 | 1950 |
| 232 | 0.66, 0.55 | 0.25, 0.62 | 1.02, 0.70 | 3.2 10.2 2.6 | 1069 |
| 240 | 1.08, 0.37 | 0.71, 0.32 | 1.24, 1.18 | 0.8 1.5 5.5 | 856 |
| 248 | 1.45, 0.58 | 1.20, 0.32 | 1.03, 0.78 | 2.1 0.7 3.1 | 770 |
| 256 | 1.43, 0.65 | 1.71, 0.36 | 1.45, 0.58 | 2.4 2.2 2.1 | 681 |
| 264 | 1.88, 0.46 | 2.17, 1.25 | 2.06, 0.95 | 3.1 6.8 5.3 | 994 |
| 272 | 2.25, 1.05 | 0.93, 0.71 | 0.89, 0.95 | 6.2 2.9 4.8 | 1302 |
| 280 | 1.00, 0.87 | 1.42, 0.24 | 1.24, 0.29 | 3.8 1.0 0.7 | 744 |
| 288 | 1.48, 0.25 | 1.75, 0.14 | 1.57, 0.14 | 1.2 2.0 1.3 | 254 |
| 296 | 1.80, 0.14 | 1.99, 0.11 | 1.78, 0.09 | 2.2 2.9 2.1 | 152 |
| 304 | 2.02, 0.10 | 2.19, 0.09 | 1.94, 0.07 | 3.0 3.8 2.7 | 115 |
| 312 | 2.19, 0.08 | 2.36, 0.08 | 2.06, 0.06 | 3.8 4.5 3.2 | 97.7 |
| 320 | 2.34, 0.07 | 2.51, 0.08 | 2.17, 0.05 | 4.4 5.1 3.7 | 88.3 |
| 328 | 2.47, 0.07 | 2.66, 0.08 | 2.26, 0.04 | 5.0 5.7 4.0 | 83.5 |
| 336 | 2.59, 0.07 | 2.80, 0.08 | 2.34, 0.04 | 5.5 6.3 4.4 | 81.8 |
| 344 | 2.71, 0.07 | 2.94, 0.08 | 2.41, 0.04 | 6.0 6.9 4.7 | 82.4 |
| 352 | 2.82, 0.07 | 3.08, 0.09 | 2.48, 0.04 | 6.4 7.5 5.0 | 85.3 |
| 360 | 2.94, 0.07 | 3.23, 0.10 | 2.55, 0.04 | 6.9 8.1 5.3 | 90.6 |
| 368 | 3.06, 0.08 | 3.38, 0.11 | 2.61, 0.04 | 7.4 8.8 5.5 | 98.8 |
| 376 | 3.18, 0.09 | 3.56, 0.13 | 2.67, 0.04 | 7.9 9.5 5.8 | 111 |
| 384 | 3.31, 0.10 | 3.77, 0.16 | 2.74, 0.04 | 8.5 10.3 6.1 | 130 |
| 392 | 3.46, 0.11 | 4.02, 0.23 | 2.80, 0.05 | 9.1 11.2 6.4 | 164 |
| 400 | 3.63, 0.13 | 4.36, 0.43 | 2.87, 0.05 | 9.7 12.5 6.6 | 253 |
| 408 | 3.82, 0.16 | 4.23, 0.92 | 2.95, 0.06 | 10.5 12.6 7.0 | 480 |
| 416 | 4.06, 0.21 | 4.30, 0.50 | 3.03, 0.07 | 11.4 12.4 7.3 | 334 |
| 424 | 4.37, 0.28 | 4.84, 0.47 | 3.14, 0.09 | 12.5 14.2 7.8 | 349 |
| 432 | 4.79, 0.39 | 5.50, 0.61 | 3.27, 0.12 | 14.0 16.3 8.3 | 458 |
| 440 | 5.39, 0.62 | 6.42, 0.96 | 3.45, 0.18 | 16.0 19.2 9.0 | 680 |
| 448 | 6.33, 1.12 | 7.89, 1.81 | 3.72, 0.31 | 19.1 23.3 10.1 | 1166 |
| 456 | 7.94, 2.62 | 10.29, 4.54 | 4.16, 0.69 | 24.2 30.2 12.1 | 2521 |
| 464 | 8.82, 8.31 | 9.60, 13.94 | 4.43, 2.16 | 33.9 42.2 15.6 | 7185 |
| 472 | -2.34, 9.93 | -6.00, 11.64 | 1.57, 2.59 | 47.7 57.8 14.1 | 12750 |
| 480 | -2.28, 3.04 | -4.48, 3.55 | 1.61, 0.81 | 46.7 62.0 3.5 | 8669 |
| 488 | -0.47, 1.39 | -2.24, 1.54 | 2.11, 0.39 | 27.1 58.4 3.8 | 5502 |
| 496 | 0.60, 1.11 | -0.93, 0.86 | 2.44, 0.31 | 7.9 47.0 5.0 | 3577 |
| 504 | 1.10, 1.28 | -0.10, 0.56 | 2.62, 0.39 | 6.5 23.7 5.8 | 2623 |
| 512 | 0.72, 1.01 | 0.49, 0.41 | 2.52, 0.33 | 6.2 4.4 5.3 | 1906 |
| 520 | 1.14, 0.48 | 0.94, 0.33 | 2.68, 0.18 | 1.3 0.7 5.9 | 970 |
| 528 | 1.57, 0.33 | 1.32, 0.29 | 2.85, 0.15 | 1.6 0.9 6.6 | 666 |
| 536 | 1.92, 0.28 | 1.66, 0.29 | 3.00, 0.14 | 2.8 1.9 7.2 | 573 |
| 544 | 2.24, 0.29 | 2.01, 0.33 | 3.17, 0.16 | 4.1 3.3 7.9 | 583 |
| 552 | 2.58, 0.36 | 2.41, 0.44 | 3.35, 0.20 | 5.6 5.1 8.7 | 709 |
| 560 | 2.93, 0.59 | 2.92, 0.76 | 3.56, 0.31 | 7.4 7.6 9.5 | 1106 |
| 568 | 3.03, 0.87 | 3.31, 1.81 | 3.67, 0.43 | 8.3 11.8 10.1 | 1998 |
| 576 | 3.46, 1.03 | 1.88, 2.46 | 3.97, 0.46 | 10.1 13.0 11.2 | 2822 |
| 584 | 4.11, 2.02 | 2.05, 2.00 | 4.44, 0.71 | 14.5 10.4 13.1 | 3158 |
| 592 | 3.08, 3.88 | 1.14, 3.05 | 5.03, 1.34 | 19.5 17.9 15.7 | 5691 |
| 600 | 0.89, 3.71 | 0.01, 1.59 | 5.61, 2.95 | 22.1 18.3 20.0 | 6793 |
| 608 | 0.12, 2.31 | 0.47, 0.76 | 3.49, 5.38 | 20.1 6.9 25.0 | 6921 |
| 616 | 0.20, 1.27 | 0.88, 0.51 | 0.38, 3.98 | 14.0 1.7 25.6 | 6044 |
| 624 | 0.71, 0.72 | 1.07, 0.39 | 0.72, 1.91 | 4.1 0.9 12.8 | 3623 |
| 632 | 1.09, 0.60 | 1.31, 0.26 | 1.38, 1.66 | 1.9 0.8 8.5 | 2686 |
| 640 | 1.32, 0.52 | 1.54, 0.22 | 1.45, 1.43 | 1.7 1.3 7.0 | 2286 |
| 648 | 1.61, 0.61 | 1.75, 0.22 | 1.93, 1.68 | 2.6 2.1 8.6 | 2384 |
| 656 | 1.53, 0.81 | 1.97, 0.28 | 0.99, 2.23 | 3.4 3.0 13.6 | 3486 |
| 664 | 1.62, 0.72 | 2.23, 0.46 | 0.65, 1.19 | 3.1 4.4 8.1 | 2851 |
| 672 | 1.55, 1.09 | 2.32, 0.98 | 0.92, 0.89 | 4.9 6.2 4.2 | 3247 |
| 680 | 1.02, 0.82 | 1.63, 1.13 | 1.00, 0.58 | 3.4 5.2 1.9 | 3082 |
| 688 | 1.15, 0.41 | 1.69, 0.71 | 1.29, 0.41 | 1.0 3.3 1.2 | 1820 |
| 696 | 1.36, 0.31 | 2.00, 0.89 | 1.54, 0.48 | 1.0 4.9 2.0 | 1840 |
| 704 | 1.42, 0.34 | 1.57, 1.53 | 1.41, 0.70 | 1.2 7.6 2.6 | 2910 |
| 712 | 1.44, 0.22 | 0.83, 0.92 | 1.23, 0.41 | 1.0 4.8 1.1 | 2167 |
| 720 | 1.56, 0.15 | 1.00, 0.41 | 1.37, 0.21 | 1.3 1.0 0.8 | 1055 |
| 728 | 1.67, 0.14 | 1.21, 0.22 | 1.51, 0.14 | 1.7 0.5 1.1 | 645 |
| 736 | 1.76, 0.21 | 1.36, 0.14 | 1.61, 0.10 | 2.1 0.7 1.4 | 553 |
| 744 | 1.70, 0.32 | 1.47, 0.10 | 1.68, 0.09 | 2.1 1.0 1.7 | 611 |
| 752 | 1.61, 0.19 | 1.56, 0.08 | 1.74, 0.07 | 1.5 1.2 1.9 | 418 |
| 760 | 1.67, 0.10 | 1.63, 0.06 | 1.80, 0.05 | 1.7 1.5 2.1 | 266 |
| 768 | 1.74, 0.07 | 1.69, 0.05 | 1.85, 0.04 | 1.9 1.7 2.3 | 196 |
| 776 | 1.79, 0.05 | 1.74, 0.04 | 1.89, 0.04 | 2.1 1.9 2.5 | 158 |
| 784 | 1.84, 0.04 | 1.78, 0.04 | 1.92, 0.03 | 2.3 2.1 2.6 | 133 |
| 792 | 1.87, 0.03 | 1.82, 0.03 | 1.96, 0.03 | 2.4 2.2 2.8 | 115 |
| 800 | 1.91, 0.03 | 1.85, 0.03 | 1.99, 0.03 | 2.6 2.4 2.9 | 102 |
| 808 | 1.93, 0.02 | 1.89, 0.03 | 2.01, 0.02 | 2.7 2.5 3.0 | 91.3 |
| 816 | 1.96, 0.02 | 1.91, 0.02 | 2.04, 0.02 | 2.8 2.6 3.1 | 82.6 |
| 824 | 1.98, 0.02 | 1.94, 0.02 | 2.06, 0.02 | 2.9 2.7 3.2 | 75.4 |
| 832 | 2.01, 0.02 | 1.96, 0.02 | 2.08, 0.02 | 3.0 2.8 3.3 | 69.3 |
| 840 | 2.03, 0.02 | 1.99, 0.02 | 2.10, 0.02 | 3.1 2.9 3.4 | 64.1 |
| 848 | 2.05, 0.02 | 2.01, 0.02 | 2.12, 0.02 | 3.1 3.0 3.4 | 59.6 |
| 856 | 2.06, 0.01 | 2.03, 0.02 | 2.13, 0.01 | 3.2 3.1 3.5 | 55.6 |
| 864 | 2.08, 0.01 | 2.04, 0.01 | 2.15, 0.01 | 3.3 3.1 3.6 | 52.1 |
| 872 | 2.09, 0.01 | 2.06, 0.01 | 2.16, 0.01 | 3.3 3.2 3.6 | 49.0 |

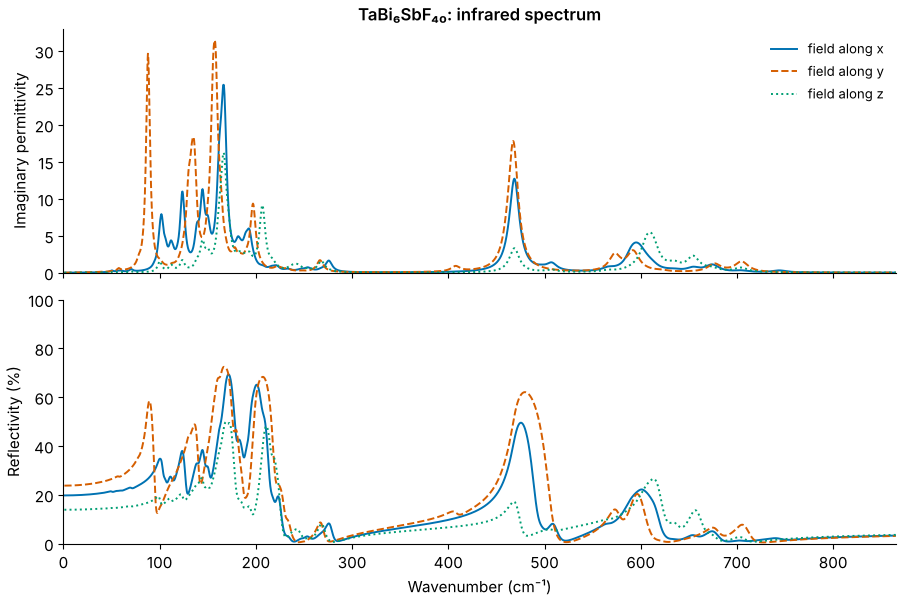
The imaginary permittivity (top) and the reflectivity at normal incidence (bottom) of ordering F1-3 (Cm), for light polarised along each Cartesian axis. Each line has an assumed width of 3 cm⁻¹ plus 2% of its frequency.

Without damping, the widest bands of negative permittivity are 469–491 cm⁻¹ along x; 468–506 cm⁻¹ along y; 614–623 cm⁻¹ along z.

#### Error bars

The whole strength is 9151 ± 328 km/mol per formula unit. Worked out again, it changes by 327.0 with the Born charges raised by the program's estimate of their error. With the field's response in HSE06 instead it is 9377 km/mol per formula unit, which the error bar leaves out.

The error bars are numerical, and rounded up. They leave out the functional's own error, which is usually the larger, and all effects of temperature.

### Ordering F1-1 (P1)

#### The lines

A vibration absorbs infrared light if it moves charge. Its dipole p is the sum over the atoms of the Born charge times the mass-weighted eigenvector over the root of the mass. The modes are from r²SCAN+rVV10 and the Born charges from r²SCAN, both in our DFT code. A line's strength, averaged over directions, is 974.88 |p|² in km/mol of cells, with p in e/√amu. For the strongest, at 476 cm⁻¹ (A), that is 974.88 × 0.86437 = 842.7 km/mol, and the cell holds one formula unit.

| cm⁻¹ | µm | Symmetry | Strength (km/mol per formula unit) | Share of all (%) | Share along x, y, z (%) | Kinetic energy and motion |
| --- | --- | --- | --- | --- | --- | --- |
| 39.1 | 255.7 | A | 0.310 | 0.0 | 69 31 0 | Bi 61%, F 26% |
| 39.6 | 252.8 | A | 0.0363 | 0.0 | 46 53 2 | Bi 57%, F 26% |
| 48.8 | 205.1 | A | 0.0609 | 0.0 | 8 6 86 | Bi 54%, F 36% |
| 49.7 | 201.1 | A | 0.241 | 0.0 | 88 8 4 | Bi 74%, F 23%; bends Bi₄F₂₀ groups |
| 52.2 | 191.6 | A | 0.276 | 0.0 | 15 82 3 | Bi 74%, F 19%; turns Bi₄F₂₀ groups |
| 55.0 | 181.8 | A | 0.240 | 0.0 | 87 13 0 | Bi 68%, F 25% |
| 57.2 | 174.8 | A | 0.879 | 0.0 | 53 21 26 | Bi 61%, F 25% |
| 57.4 | 174.1 | A | 2.29 | 0.0 | 69 26 4 | Bi 47%, F 24%, Ta 17% |
| 59.5 | 168.1 | A | 2.41 | 0.0 | 88 2 11 | Bi 60%, F 28% |
| 60.7 | 164.7 | A | 0.683 | 0.0 | 63 28 8 | Bi 55%, F 27% |
| 62.5 | 160.1 | A | 0.286 | 0.0 | 10 9 81 | Bi 57%, F 27%, Ta 15% |
| 63.2 | 158.3 | A | 0.980 | 0.0 | 23 0 77 | Bi 67%, F 25%; bends Bi₄F₂₀ groups |
| 70.5 | 141.8 | A | 1.14 | 0.0 | 1 72 28 | F 48%, Sb 28%, Bi 15%; bends Bi₂TaSbF₂₀ groups |
| 75.2 | 132.9 | A | 0.625 | 0.0 | 29 30 41 | F 78%; bends Bi₄F₂₀ groups |
| 79.8 | 125.3 | A | 0.434 | 0.0 | 8 73 19 | F 90%; bends Bi₂TaSbF₂₀ groups |
| 84.6 | 118.2 | A | 8.95 | 0.1 | 60 40 0 | F 96% |
| 88.5 | 113.0 | A | 74.5 | 0.8 | 69 31 0 | F 97%; bends Bi₂TaSbF₂₀ groups |
| 88.7 | 112.8 | A | 65.6 | 0.7 | 69 31 0 | F 97% |
| 90.8 | 110.2 | A | 3.10 | 0.0 | 98 0 2 | F 98%; bends Bi₂TaSbF₂₀ groups |
| 94.6 | 105.8 | A | 3.68 | 0.0 | 68 32 0 | F 86%; bends Bi₂TaSbF₂₀ groups |
| 95.9 | 104.3 | A | 1.69 | 0.0 | 12 86 2 | F 94% |
| 100.0 | 100.0 | A | 10.1 | 0.1 | 2 98 0 | F 78%, Bi 19% |
| 100.6 | 99.4 | A | 11.5 | 0.1 | 62 29 8 | F 71%, Bi 28%; bends Bi₄F₂₀ groups |
| 102.4 | 97.7 | A | 40.6 | 0.4 | 30 52 18 | F 98%; bends Bi₂TaSbF₂₀ groups |
| 103.5 | 96.6 | A | 4.74 | 0.1 | 14 84 3 | F 79%, Bi 16%; bends Bi₄F₂₀ groups |
| 104.8 | 95.4 | A | 4.98 | 0.1 | 34 66 0 | F 91%; bends Bi₄F₂₀ groups |
| 112.2 | 89.1 | A | 0.365 | 0.0 | 1 84 15 | F 60%, Bi 36% |
| 113.0 | 88.5 | A | 11.2 | 0.1 | 27 59 13 | F 64%, Bi 29% |
| 114.9 | 87.0 | A | 2.73 | 0.0 | 63 15 22 | F 79%, Bi 17% |
| 119.5 | 83.7 | A | 1.62 | 0.0 | 85 1 14 | F 66%, Bi 24%; bends Bi₂TaSbF₂₀ groups |
| 120.6 | 82.9 | A | 11.5 | 0.1 | 87 12 1 | F 67%, Bi 28% |
| 122.7 | 81.5 | A | 13.8 | 0.2 | 78 15 7 | F 69%, Bi 29% |
| 123.1 | 81.2 | A | 99.2 | 1.1 | 17 69 14 | F 88%; bends Bi₄F₂₀ groups |
| 124.9 | 80.1 | A | 6.26 | 0.1 | 32 42 27 | F 72%, Bi 20% |
| 126.2 | 79.2 | A | 5.96 | 0.1 | 17 71 12 | F 75% |
| 130.5 | 76.6 | A | 97.6 | 1.1 | 94 6 0 | F 82% |
| 132.1 | 75.7 | A | 54.4 | 0.6 | 77 21 2 | F 71%, Bi 19% |
| 134.4 | 74.4 | A | 11.9 | 0.1 | 4 68 28 | F 72%, Bi 25% |
| 134.9 | 74.1 | A | 66.4 | 0.7 | 48 50 2 | F 85%; bends Bi₄F₂₀ groups |
| 137.3 | 72.8 | A | 16.8 | 0.2 | 3 65 32 | F 88%; bends Bi₂TaSbF₂₀ groups |
| 139.6 | 71.6 | A | 39.9 | 0.4 | 25 50 25 | F 88% |
| 141.4 | 70.7 | A | 2.51 | 0.0 | 5 13 82 | F 96%; bends Bi₄F₂₀ groups |
| 142.9 | 70.0 | A | 82.7 | 0.9 | 15 78 7 | F 88%; bends Bi₄F₂₀ groups |
| 145.1 | 68.9 | A | 8.78 | 0.1 | 47 24 28 | F 93%; bends Bi₄F₂₀ groups |
| 145.7 | 68.6 | A | 5.46 | 0.1 | 0 41 59 | F 95% |
| 148.7 | 67.3 | A | 2.00 | 0.0 | 55 42 3 | F 91% |
| 149.6 | 66.8 | A | 6.61 | 0.1 | 4 57 39 | F 87% |
| 153.1 | 65.3 | A | 305 | 3.3 | 8 71 22 | F 89%; bends Bi₂TaSbF₂₀ groups |
| 153.8 | 65.0 | A | 51.2 | 0.6 | 30 42 27 | F 88% |
| 157.1 | 63.7 | A | 297 | 3.3 | 69 9 21 | F 89% |
| 161.3 | 62.0 | A | 252 | 2.8 | 56 41 3 | F 90% |
| 163.8 | 61.0 | A | 31.4 | 0.3 | 86 1 13 | F 92% |
| 165.9 | 60.3 | A | 10.6 | 0.1 | 8 92 0 | F 89%; bends Bi₄F₂₀ groups |
| 167.8 | 59.6 | A | 75.4 | 0.8 | 27 70 3 | F 94%; bends Bi₄F₂₀ groups |
| 168.7 | 59.3 | A | 27.0 | 0.3 | 69 14 18 | F 96%; bends Bi₄F₂₀ groups |
| 169.2 | 59.1 | A | 122 | 1.3 | 66 7 27 | F 92%; bends Bi₂TaSbF₂₀ groups |
| 173.9 | 57.5 | A | 124 | 1.4 | 3 32 65 | F 90% |
| 175.2 | 57.1 | A | 110 | 1.2 | 16 43 40 | F 92%; bends Bi₄F₂₀ groups |
| 176.6 | 56.6 | A | 30.6 | 0.3 | 83 14 3 | F 93%; bends Bi₂TaSbF₂₀ groups |
| 178.3 | 56.1 | A | 7.29 | 0.1 | 9 74 18 | F 89% |
| 179.0 | 55.9 | A | 15.9 | 0.2 | 0 22 78 | F 79%, Bi 18% |
| 181.0 | 55.2 | A | 18.3 | 0.2 | 37 61 2 | F 93% |
| 183.7 | 54.4 | A | 1.83 | 0.0 | 0 98 2 | F 95% |
| 185.6 | 53.9 | A | 32.4 | 0.4 | 28 61 11 | F 92%; bends Bi₂TaSbF₂₀ groups |
| 187.7 | 53.3 | A | 17.6 | 0.2 | 57 10 33 | F 93% |
| 189.6 | 52.7 | A | 56.8 | 0.6 | 1 15 85 | F 91% |
| 191.6 | 52.2 | A | 45.5 | 0.5 | 34 60 6 | F 92% |
| 194.6 | 51.4 | A | 69.7 | 0.8 | 49 10 41 | F 86% |
| 195.3 | 51.2 | A | 74.3 | 0.8 | 11 77 12 | F 89% |
| 196.4 | 50.9 | A | 4.31 | 0.0 | 85 1 13 | F 92%; bends Bi₂TaSbF₂₀ groups |
| 198.7 | 50.3 | A | 61.3 | 0.7 | 39 3 58 | F 91% |
| 204.7 | 48.9 | A | 9.05 | 0.1 | 30 1 68 | F 96%; bends Bi₄F₂₀ groups |
| 205.5 | 48.7 | A | 68.3 | 0.7 | 24 34 42 | F 91% |
| 206.6 | 48.4 | A | 58.6 | 0.6 | 2 5 93 | F 92% |
| 208.2 | 48.0 | A | 26.5 | 0.3 | 55 2 43 | F 95% |
| 209.8 | 47.7 | A | 4.88 | 0.1 | 18 82 0 | F 96%; bends Bi₄F₂₀ groups |
| 212.2 | 47.1 | A | 26.8 | 0.3 | 30 7 63 | F 93%; bends Bi₂TaSbF₂₀ groups |
| 220.1 | 45.4 | A | 8.09 | 0.1 | 64 35 1 | F 98%; bends Bi₄F₂₀ groups |
| 222.2 | 45.0 | A | 7.63 | 0.1 | 70 0 30 | F 93%; bends Bi₄F₂₀ groups |
| 225.7 | 44.3 | A | 12.0 | 0.1 | 85 7 8 | F 93% |
| 228.4 | 43.8 | A | 9.39 | 0.1 | 63 0 37 | F 96%; bends Bi₄F₂₀ groups |
| 229.6 | 43.5 | A | 7.94 | 0.1 | 39 61 0 | F 94% |
| 231.7 | 43.2 | A | 2.02 | 0.0 | 14 0 86 | F 97%; bends Bi₄F₂₀ groups |
| 234.4 | 42.7 | A | 1.54 | 0.0 | 45 29 26 | F 95%; bends Bi₄F₂₀ groups |
| 235.5 | 42.5 | A | 1.44 | 0.0 | 13 38 49 | F 95%; bends Bi₄F₂₀ groups |
| 237.3 | 42.1 | A | 1.17 | 0.0 | 2 5 93 | F 93%; bends Bi₄F₂₀ groups |
| 238.3 | 42.0 | A | 5.19 | 0.1 | 2 70 29 | F 97% |
| 240.0 | 41.7 | A | 8.22 | 0.1 | 7 31 62 | F 97%; bends Bi₄F₂₀ groups |
| 242.3 | 41.3 | A | 9.53 | 0.1 | 75 16 9 | F 98%; bends Bi₄F₂₀ groups |
| 244.7 | 40.9 | A | 7.12 | 0.1 | 26 18 56 | F 89% |
| 246.4 | 40.6 | A | 2.55 | 0.0 | 39 20 41 | F 96%; bends Bi₂TaSbF₂₀ groups |
| 247.1 | 40.5 | A | 2.30 | 0.0 | 3 11 86 | F 95% |
| 250.2 | 40.0 | A | 5.36 | 0.1 | 18 2 80 | F 97% |
| 254.5 | 39.3 | A | 12.1 | 0.1 | 12 1 87 | F 95%; bends Bi₂TaSbF₂₀ groups |
| 260.6 | 38.4 | A | 20.4 | 0.2 | 4 72 23 | F 94%; bends Bi₂TaSbF₂₀ groups |
| 270.5 | 37.0 | A | 36.9 | 0.4 | 78 19 3 | F 82%, Sb 15%; bends Bi₂TaSbF₂₀ groups |
| 274.9 | 36.4 | A | 26.0 | 0.3 | 12 18 71 | F 94%; bends Bi₂TaSbF₂₀ groups |
| 277.5 | 36.0 | A | 13.9 | 0.2 | 2 24 75 | F 93%; bends Bi₂TaSbF₂₀ groups |
| 280.8 | 35.6 | A | 39.7 | 0.4 | 11 82 7 | F 78%, Sb 18%; bends Bi₂TaSbF₂₀ groups |
| 285.6 | 35.0 | A | 2.72 | 0.0 | 33 10 57 | F 100%; bends Bi₂TaSbF₂₀ groups |
| 297.7 | 33.6 | A | 10.4 | 0.1 | 1 11 88 | F 99%; bends Bi₂TaSbF₂₀ groups |
| 396.5 | 25.2 | A | 0.633 | 0.0 | 0 91 9 | F 100%; stretches Bi–F out of phase |
| 418.9 | 23.9 | A | 44.1 | 0.5 | 90 6 4 | F 99% |
| 455.4 | 22.0 | A | 451 | 4.9 | 45 54 2 | F 98%; stretches Bi–F |
| 456.2 | 21.9 | A | 524 | 5.8 | 49 32 20 | F 99%; stretches Bi–F |
| 473.5 | 21.1 | A | 718 | 7.9 | 91 6 3 | F 98% |
| 476.2 | 21.0 | A | 843 | 9.2 | 0 84 15 | F 98%; stretches Ta–F |
| 488.9 | 20.5 | A | 11.2 | 0.1 | 84 4 13 | F 98%; stretches Bi–F |
| 516.7 | 19.4 | A | 125 | 1.4 | 80 7 13 | F 97%; stretches Ta–F symmetrically |
| 565.0 | 17.7 | A | 31.8 | 0.3 | 8 49 43 | F 99%; stretches Bi–F |
| 570.1 | 17.5 | A | 88.8 | 1.0 | 25 63 11 | F 99%; stretches Bi–F |
| 572.9 | 17.5 | A | 151 | 1.7 | 68 32 0 | F 99%; stretches Bi–F |
| 573.4 | 17.4 | A | 16.3 | 0.2 | 69 24 7 | F 99%; stretches Bi–F |
| 574.6 | 17.4 | A | 5.20 | 0.1 | 100 0 0 | F 99%; stretches Bi–F |
| 578.2 | 17.3 | A | 1.70 | 0.0 | 87 13 0 | F 99%; stretches Bi–F |
| 587.6 | 17.0 | A | 23.6 | 0.3 | 27 73 0 | F 95%; stretches Bi–F |
| 588.2 | 17.0 | A | 45.8 | 0.5 | 49 51 0 | F 95%; stretches Bi–F |
| 589.2 | 17.0 | A | 21.8 | 0.2 | 24 69 7 | F 93%; stretches Bi–F |
| 591.3 | 16.9 | A | 241 | 2.6 | 90 10 0 | F 94%; stretches Bi–F |
| 592.2 | 16.9 | A | 103 | 1.1 | 0 93 6 | F 93%; stretches Bi–F |
| 592.7 | 16.9 | A | 42.3 | 0.5 | 99 1 0 | F 92%; stretches Bi–F |
| 593.9 | 16.8 | A | 35.3 | 0.4 | 70 26 4 | F 92%; stretches Bi–F out of phase |
| 596.4 | 16.8 | A | 251 | 2.8 | 24 75 1 | F 92%; stretches Bi–F out of phase |
| 597.9 | 16.7 | A | 7.56 | 0.1 | 23 16 61 | F 92%; stretches Bi–F out of phase |
| 601.6 | 16.6 | A | 53.7 | 0.6 | 25 70 5 | F 90%; stretches Bi–F out of phase |
| 603.7 | 16.6 | A | 53.6 | 0.6 | 17 75 9 | F 90%; stretches Bi–F out of phase |
| 605.1 | 16.5 | A | 377 | 4.1 | 1 5 93 | F 87%; stretches Bi–F out of phase |
| 606.4 | 16.5 | A | 61.2 | 0.7 | 77 22 1 | F 90%; stretches Bi–F out of phase |
| 611.6 | 16.3 | A | 402 | 4.4 | 3 8 89 | F 86%; stretches Bi–F out of phase |
| 612.3 | 16.3 | A | 5.38 | 0.1 | 18 7 75 | F 86%; stretches Bi–F out of phase |
| 614.1 | 16.3 | A | 43.7 | 0.5 | 1 0 99 | F 86%; stretches Bi–F out of phase |
| 616.6 | 16.2 | A | 70.9 | 0.8 | 2 39 59 | F 86%; stretches Bi–F out of phase |
| 623.0 | 16.1 | A | 30.7 | 0.3 | 1 24 75 | F 86%; stretches Bi–F out of phase |
| 635.8 | 15.7 | A | 51.5 | 0.6 | 41 57 2 | F 96%; stretches Sb–F |
| 666.8 | 15.0 | A | 260 | 2.9 | 23 8 69 | F 84%; stretches Ta–F out of phase |
| 674.4 | 14.8 | A | 77.5 | 0.9 | 4 84 12 | F 89%; stretches Sb–F |
| 675.6 | 14.8 | A | 240 | 2.6 | 70 18 12 | F 86%; stretches Sb–F out of phase |
| 685.0 | 14.6 | A | 52.9 | 0.6 | 27 39 34 | F 93%; stretches Ta–F out of phase |
| 702.6 | 14.2 | A | 239 | 2.6 | 8 30 62 | F 78%, Sb 21%; stretches Sb–F out of phase |
| 713.9 | 14.0 | A | 196 | 2.1 | 15 44 41 | F 89%; stretches Ta–F out of phase |
| 751.2 | 13.3 | A | 36.2 | 0.4 | 76 23 1 | F 96%; stretches Ta–F symmetrically |

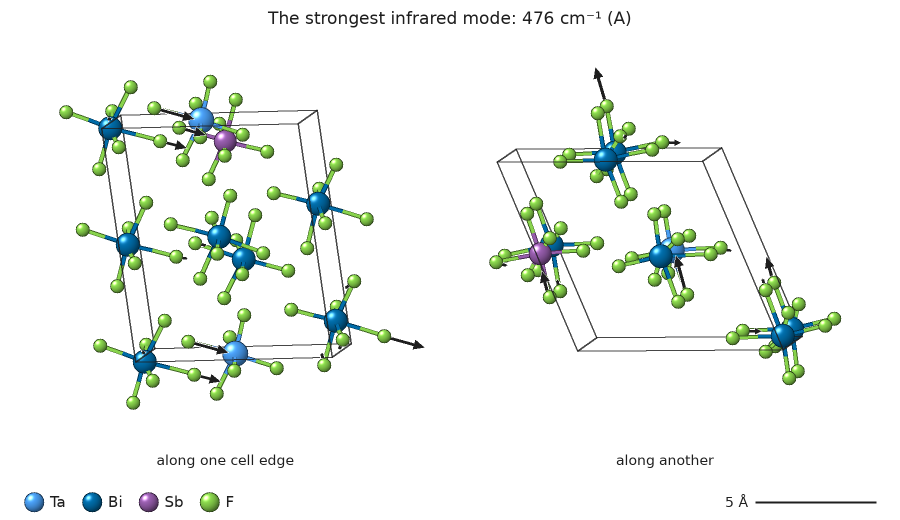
The strongest infrared mode of ordering F1-1 (P1), at 476 cm⁻¹ (A). Its kinetic energy and motion: F 98%; stretches Ta–F. The arrows give the atoms' displacements, much enlarged and seen along two edges of the cell. Those under 15% of the largest are left out.

#### The spectrum

A line's oscillator tensor is S(αβ) = 4π(e²/4πε₀) p(α) p(β)/V, with e²/4πε₀ = 14.400 eV Å and V = 654.90 Å³, times 521.47² to put it in cm⁻². With ε∞, from the permittivity's run, in the last row:

| cm⁻¹ | S xx | yy | zz | yz | xz | xy |
| --- | --- | --- | --- | --- | --- | --- |
| 39.1 | 17 | 7 | 0 | 0 | 0 | -11 |
| 39.6 | 1 | 1 | 0 | 0 | 0 | 1 |
| 48.8 | 0 | 0 | 4 | -1 | 1 | 0 |
| 49.7 | 16 | 1 | 1 | 1 | -3 | -5 |
| 52.2 | 3 | 18 | 1 | 3 | -1 | -7 |
| 55.0 | 16 | 2 | 0 | 0 | -1 | -6 |
| 57.2 | 36 | 14 | 18 | -16 | -25 | 23 |
| 57.4 | 122 | 47 | 8 | 19 | -30 | -76 |
| 59.5 | 163 | 3 | 20 | 8 | -57 | -22 |
| 60.7 | 33 | 15 | 4 | -8 | -12 | 22 |
| 62.5 | 2 | 2 | 18 | 6 | 6 | 2 |
| 63.2 | 17 | 0 | 58 | 0 | 32 | 0 |
| 70.5 | 1 | 63 | 24 | 39 | 4 | 6 |
| 75.2 | 14 | 14 | 20 | -17 | 17 | -14 |
| 79.8 | 3 | 25 | 6 | -12 | 4 | -8 |
| 84.6 | 413 | 276 | 0 | 2 | -3 | -338 |
| 88.5 | 3949 | 1783 | 12 | -146 | 217 | -2654 |
| 88.7 | 3479 | 1570 | 8 | 112 | -167 | -2337 |
| 90.8 | 234 | 0 | 5 | -1 | 33 | -8 |
| 94.6 | 192 | 92 | 0 | 4 | -5 | -133 |
| 95.9 | 16 | 112 | 2 | -15 | 6 | -42 |
| 100.0 | 15 | 758 | 3 | -44 | 6 | -107 |
| 100.6 | 556 | 260 | 73 | -138 | -201 | 380 |
| 102.4 | 952 | 1617 | 562 | 954 | 732 | 1241 |
| 103.5 | 50 | 306 | 10 | -54 | -22 | 123 |
| 104.8 | 131 | 252 | 1 | 19 | 13 | 182 |
| 112.2 | 0 | 24 | 4 | -10 | 1 | -2 |
| 113.0 | 235 | 513 | 116 | -244 | -165 | 347 |
| 114.9 | 133 | 32 | 46 | -38 | -78 | 65 |
| 119.5 | 106 | 1 | 17 | 5 | -43 | -11 |
| 120.6 | 770 | 110 | 9 | 32 | -85 | -291 |
| 122.7 | 834 | 159 | 71 | 106 | -243 | -364 |
| 123.1 | 1274 | 5288 | 1085 | -2395 | -1175 | 2595 |
| 124.9 | 153 | 201 | 128 | -161 | 140 | -176 |
| 126.2 | 79 | 325 | 56 | -135 | 66 | -160 |
| 130.5 | 7046 | 457 | 21 | 97 | -382 | -1795 |
| 132.1 | 3220 | 895 | 79 | 266 | -505 | -1698 |
| 134.4 | 41 | 618 | 255 | -397 | 102 | -159 |
| 134.9 | 2461 | 2548 | 112 | -534 | 525 | -2504 |
| 137.3 | 36 | 840 | 417 | -592 | -122 | 173 |
| 139.6 | 772 | 1543 | 763 | -1085 | -767 | 1091 |
| 141.4 | 10 | 26 | 158 | -64 | -39 | 16 |
| 142.9 | 970 | 4989 | 418 | -1443 | -636 | 2200 |
| 145.1 | 320 | 166 | 191 | -178 | 247 | -230 |
| 145.7 | 0 | 174 | 247 | -207 | 7 | -6 |
| 148.7 | 85 | 65 | 5 | 18 | 20 | 74 |
| 149.6 | 19 | 291 | 200 | 241 | -61 | -74 |
| 153.1 | 1767 | 16586 | 5164 | -9254 | -3021 | 5414 |
| 153.8 | 1196 | 1671 | 1081 | -1344 | 1137 | -1414 |
| 157.1 | 15848 | 2122 | 4920 | -3231 | -8830 | 5799 |
| 161.3 | 10826 | 7958 | 662 | -2295 | 2676 | -9282 |
| 163.8 | 2080 | 27 | 315 | 92 | -809 | -236 |
| 165.9 | 64 | 752 | 0 | 11 | 3 | 220 |
| 167.8 | 1580 | 4085 | 148 | 778 | -484 | -2541 |
| 168.7 | 1431 | 288 | 366 | 325 | -723 | -642 |
| 169.2 | 6210 | 700 | 2531 | 1331 | 3964 | 2085 |
| 173.9 | 322 | 3033 | 6173 | 4327 | -1410 | -988 |
| 175.2 | 1378 | 3676 | 3425 | 3548 | 2173 | 2251 |
| 176.6 | 1953 | 333 | 70 | -153 | 371 | -807 |
| 178.3 | 48 | 413 | 101 | -204 | 69 | -140 |
| 179.0 | 0 | 272 | 957 | 510 | 12 | 7 |
| 181.0 | 524 | 853 | 32 | -165 | 129 | -668 |
| 183.7 | 0 | 138 | 3 | -20 | -1 | 5 |
| 185.6 | 696 | 1529 | 270 | 642 | 433 | 1032 |
| 187.7 | 771 | 138 | 451 | -249 | -590 | 326 |
| 189.6 | 22 | 646 | 3713 | 1549 | 288 | 120 |
| 191.6 | 1201 | 2116 | 193 | 639 | -482 | -1594 |
| 194.6 | 2610 | 535 | 2230 | 1092 | -2412 | -1181 |
| 195.3 | 653 | 4381 | 692 | -1741 | 672 | -1691 |
| 196.4 | 284 | 4 | 45 | -13 | 112 | -33 |
| 198.7 | 1859 | 122 | 2744 | 578 | 2259 | 476 |
| 204.7 | 213 | 9 | 476 | -66 | -318 | 44 |
| 205.5 | 1266 | 1793 | 2205 | -1988 | -1671 | 1507 |
| 206.6 | 93 | 221 | 4202 | -963 | 626 | -143 |
| 208.2 | 1128 | 32 | 885 | 168 | -999 | -189 |
| 209.8 | 68 | 308 | 0 | 6 | 3 | 145 |
| 212.2 | 614 | 147 | 1308 | 438 | 896 | 300 |
| 220.1 | 401 | 218 | 4 | -30 | 41 | -296 |
| 222.2 | 411 | 0 | 177 | -6 | 270 | -10 |
| 225.7 | 787 | 65 | 72 | 69 | 238 | 227 |
| 228.4 | 460 | 0 | 264 | -2 | 348 | -3 |
| 229.6 | 237 | 372 | 3 | 31 | 25 | 297 |
| 231.7 | 21 | 0 | 134 | 3 | 53 | 1 |
| 234.4 | 54 | 34 | 31 | -32 | -41 | 43 |
| 235.5 | 14 | 42 | 55 | 48 | -28 | -24 |
| 237.3 | 2 | 4 | 84 | -19 | 13 | -3 |
| 238.3 | 6 | 278 | 116 | -179 | 27 | -42 |
| 240.0 | 44 | 198 | 391 | 279 | 131 | 93 |
| 242.3 | 554 | 116 | 65 | 87 | -190 | -253 |
| 244.7 | 141 | 98 | 310 | -174 | 209 | -118 |
| 246.4 | 77 | 39 | 81 | -56 | 79 | -55 |
| 247.1 | 6 | 19 | 152 | -54 | 30 | -11 |
| 250.2 | 74 | 10 | 329 | -57 | 156 | -27 |
| 254.5 | 107 | 10 | 815 | 91 | 296 | 33 |
| 260.6 | 68 | 1134 | 369 | 647 | 158 | 277 |
| 270.5 | 2217 | 542 | 84 | 214 | -433 | -1096 |
| 274.9 | 230 | 351 | 1422 | 707 | 572 | 284 |
| 277.5 | 20 | 252 | 798 | -449 | -126 | 71 |
| 280.8 | 335 | 2520 | 207 | -722 | -263 | 919 |
| 285.6 | 69 | 22 | 119 | 51 | 91 | 38 |
| 297.7 | 5 | 90 | 705 | 251 | 61 | 22 |
| 396.5 | 0 | 44 | 4 | -14 | 1 | -3 |
| 418.9 | 3065 | 216 | 120 | 161 | -607 | -813 |
| 455.4 | 15551 | 18631 | 539 | -3168 | 2895 | -17022 |
| 456.2 | 19712 | 12814 | 7882 | -10050 | -12465 | 15893 |
| 473.5 | 50412 | 3415 | 1478 | 2247 | -8632 | -13121 |
| 476.2 | 33 | 54857 | 10055 | -23486 | -580 | 1354 |
| 488.9 | 720 | 33 | 109 | -60 | -280 | 155 |
| 516.7 | 7748 | 644 | 1260 | -901 | -3124 | 2234 |
| 565.0 | 208 | 1195 | 1047 | -1118 | -466 | 498 |
| 570.1 | 1724 | 4335 | 787 | -1847 | -1165 | 2734 |
| 572.9 | 7895 | 3705 | 3 | -103 | 151 | -5408 |
| 573.4 | 873 | 296 | 87 | 161 | -276 | -509 |
| 574.6 | 400 | 0 | 1 | 0 | -21 | 3 |
| 578.2 | 114 | 16 | 1 | 3 | -8 | -43 |
| 587.6 | 486 | 1331 | 1 | -34 | -21 | 804 |
| 588.2 | 1712 | 1802 | 14 | -161 | -157 | 1756 |
| 589.2 | 400 | 1169 | 113 | -364 | -213 | 684 |
| 591.3 | 16618 | 1871 | 78 | 383 | -1140 | -5576 |
| 592.2 | 5 | 7387 | 511 | -1943 | 49 | -188 |
| 592.7 | 3216 | 27 | 16 | -21 | -224 | 294 |
| 593.9 | 1895 | 704 | 120 | -291 | 477 | -1155 |
| 596.4 | 4698 | 14490 | 154 | 1493 | 850 | 8251 |
| 597.9 | 137 | 90 | 355 | -179 | -220 | 111 |
| 601.6 | 1016 | 2912 | 212 | 786 | -464 | -1720 |
| 603.7 | 696 | 3080 | 351 | -1040 | 494 | -1464 |
| 605.1 | 432 | 1488 | 27171 | 6358 | 3426 | 802 |
| 606.4 | 3626 | 1055 | 35 | 192 | 357 | 1956 |
| 611.6 | 1025 | 2534 | 27441 | 8339 | 5303 | 1612 |
| 612.3 | 74 | 29 | 312 | -95 | -152 | 46 |
| 614.1 | 22 | 0 | 3342 | -22 | 272 | -2 |
| 616.6 | 115 | 2109 | 3242 | 2615 | 610 | 492 |
| 623.0 | 27 | 575 | 1766 | -1008 | -218 | 125 |
| 635.8 | 1630 | 2253 | 84 | -436 | -371 | 1916 |
| 666.8 | 4626 | 1632 | 13772 | 4741 | 7982 | 2748 |
| 674.4 | 247 | 5032 | 696 | -1872 | 415 | -1115 |
| 675.6 | 13026 | 3242 | 2249 | 2701 | -5413 | -6499 |
| 685.0 | 1102 | 1590 | 1383 | -1483 | 1234 | -1323 |
| 702.6 | 1444 | 5474 | 11520 | 7941 | 4079 | 2812 |
| 713.9 | 2326 | 6599 | 6165 | -6379 | -3787 | 3918 |
| 751.2 | 2117 | 640 | 35 | 149 | -271 | -1164 |
| ε∞ | 2.600 | 2.592 | 2.554 | 0.002 | 0.001 | -0.004 |

Each line is a damped oscillator, which adds S/(ω₀² − ω² − iγω) to ε∞. A harmonic calculation gives no γ, so for drawing and tabulating the curves it is set to 3 cm⁻¹ plus 2% of ω₀, which is a setting and not a result. The peaks' heights rest on that, and their areas don't. With the complex index N = √ε, the reflectivity at normal incidence is |(N − 1)/(N + 1)|² and the absorption coefficient is 4πω Im N, with ω in cm⁻¹. Where a line is strong enough for its longitudinal frequency to lie well above it compared with the damping, the real part of the permittivity along its polarisation is negative over much of the range between the two, so light of that polarisation is strongly reflected there (a reststrahlen band), with a peak reflectivity that depends on the assumed damping. The permittivity has off-diagonal entries, which mix the polarisations, so these curves from its diagonal are approximate.

| cm⁻¹ | ε xx (real, imaginary) | ε yy (real, imaginary) | ε zz (real, imaginary) | Reflectivity along x, y, z (%) | Mean absorption (cm⁻¹) |
| --- | --- | --- | --- | --- | --- |
| 8 | 7.83, 0.01 | 7.24, 0.01 | 4.82, 0.00 | 22.4 21.0 14.0 | 0.187 |
| 16 | 7.89, 0.03 | 7.29, 0.02 | 4.84, 0.01 | 22.6 21.1 14.1 | 0.773 |
| 24 | 8.01, 0.05 | 7.38, 0.04 | 4.87, 0.01 | 22.8 21.3 14.2 | 1.86 |
| 32 | 8.21, 0.08 | 7.52, 0.06 | 4.91, 0.02 | 23.3 21.7 14.3 | 3.80 |
| 40 | 8.41, 0.21 | 7.67, 0.12 | 4.98, 0.03 | 23.7 22.0 14.5 | 10.8 |
| 48 | 8.89, 0.24 | 7.96, 0.13 | 5.07, 0.06 | 24.8 22.7 14.8 | 15.7 |
| 56 | 9.59, 0.92 | 8.30, 0.36 | 5.23, 0.17 | 26.3 23.5 15.3 | 57.8 |
| 64 | 9.12, 0.56 | 8.58, 0.27 | 5.01, 0.31 | 25.3 24.1 14.7 | 55.7 |
| 72 | 10.62, 0.59 | 9.28, 0.51 | 5.18, 0.15 | 28.2 25.6 15.2 | 62.4 |
| 80 | 13.47, 1.74 | 10.92, 1.04 | 5.36, 0.12 | 32.9 28.8 15.7 | 141 |
| 88 | 12.72, 17.63 | 10.89, 8.22 | 5.65, 0.18 | 46.5 35.3 16.6 | 1229 |
| 96 | 4.58, 2.94 | 8.67, 2.51 | 6.10, 0.31 | 18.0 25.5 18.0 | 459 |
| 104 | 5.76, 2.95 | 6.23, 4.52 | 5.45, 1.01 | 20.3 24.5 16.5 | 726 |
| 112 | 9.03, 1.74 | 9.27, 2.20 | 6.28, 0.56 | 25.6 26.4 18.6 | 357 |
| 120 | 12.32, 4.41 | 13.13, 4.92 | 7.21, 1.18 | 32.8 34.2 21.3 | 757 |
| 128 | 14.07, 9.06 | 8.28, 4.76 | 6.34, 1.09 | 38.6 27.7 19.1 | 1163 |
| 136 | 2.29, 7.91 | 9.23, 8.01 | 7.69, 1.97 | 33.6 33.7 23.0 | 1880 |
| 144 | 7.10, 4.50 | 7.71, 9.58 | 7.96, 2.63 | 25.6 35.5 24.3 | 1678 |
| 152 | 14.88, 9.45 | 11.61, 20.41 | 10.01, 8.08 | 39.6 49.0 34.4 | 3058 |
| 160 | 0.68, 20.75 | -0.45, 12.85 | 2.28, 5.44 | 53.7 47.1 26.1 | 4754 |
| 168 | -3.95, 12.69 | -2.18, 9.19 | 6.10, 5.57 | 53.6 46.5 26.7 | 4494 |
| 176 | -5.11, 6.05 | -3.87, 7.74 | -0.40, 8.41 | 58.0 51.5 40.3 | 5274 |
| 184 | -2.16, 2.91 | -1.69, 3.83 | 1.87, 3.06 | 46.0 39.8 16.3 | 3347 |
| 192 | -0.40, 3.96 | -0.74, 5.02 | 1.71, 4.87 | 30.1 34.7 24.9 | 3618 |
| 200 | -2.12, 3.12 | -2.74, 2.53 | 0.76, 4.40 | 44.8 54.1 25.7 | 4085 |
| 208 | -1.52, 2.42 | -1.90, 1.84 | -1.73, 5.27 | 40.5 49.8 40.6 | 4265 |
| 216 | -0.76, 1.08 | -0.79, 0.70 | -1.36, 1.43 | 37.3 47.6 45.7 | 2961 |
| 224 | -0.03, 1.24 | 0.10, 0.51 | 0.10, 0.73 | 18.0 15.5 14.7 | 1707 |
| 232 | 0.00, 0.74 | 0.60, 0.51 | 0.78, 0.60 | 17.7 3.5 2.7 | 1201 |
| 240 | 0.72, 0.59 | 0.95, 0.55 | 1.21, 0.71 | 3.1 1.8 2.5 | 915 |
| 248 | 0.88, 0.43 | 1.26, 0.35 | 1.38, 0.69 | 1.3 0.9 2.5 | 687 |
| 256 | 1.33, 0.33 | 1.79, 0.44 | 1.37, 0.69 | 1.0 2.7 2.5 | 632 |
| 264 | 1.83, 0.47 | 1.68, 0.58 | 1.62, 0.41 | 2.9 2.8 2.0 | 612 |
| 272 | 1.37, 1.07 | 2.01, 0.71 | 2.06, 0.73 | 4.7 4.2 4.4 | 1052 |
| 280 | 1.41, 0.44 | 1.77, 1.30 | 1.38, 0.70 | 1.5 6.3 2.6 | 1096 |
| 288 | 1.65, 0.20 | 1.40, 0.41 | 1.63, 0.28 | 1.7 1.4 1.7 | 432 |
| 296 | 1.91, 0.12 | 1.79, 0.20 | 1.86, 0.34 | 2.6 2.2 2.7 | 301 |
| 304 | 2.11, 0.09 | 2.02, 0.12 | 1.83, 0.16 | 3.4 3.0 2.3 | 172 |
| 312 | 2.28, 0.08 | 2.21, 0.09 | 2.01, 0.08 | 4.1 3.9 3.0 | 114 |
| 320 | 2.43, 0.08 | 2.37, 0.08 | 2.13, 0.06 | 4.8 4.5 3.5 | 95.6 |
| 328 | 2.57, 0.07 | 2.52, 0.08 | 2.24, 0.05 | 5.4 5.2 4.0 | 87.4 |
| 336 | 2.70, 0.07 | 2.65, 0.07 | 2.33, 0.04 | 5.9 5.7 4.3 | 84.0 |
| 344 | 2.83, 0.08 | 2.78, 0.07 | 2.40, 0.04 | 6.5 6.3 4.7 | 83.8 |
| 352 | 2.96, 0.08 | 2.90, 0.08 | 2.48, 0.04 | 7.0 6.8 5.0 | 86.1 |
| 360 | 3.09, 0.09 | 3.03, 0.08 | 2.54, 0.04 | 7.6 7.3 5.3 | 90.9 |
| 368 | 3.24, 0.10 | 3.16, 0.09 | 2.61, 0.04 | 8.2 7.8 5.5 | 98.5 |
| 376 | 3.39, 0.11 | 3.30, 0.10 | 2.68, 0.04 | 8.8 8.4 5.8 | 110 |
| 384 | 3.56, 0.13 | 3.45, 0.11 | 2.74, 0.04 | 9.5 9.0 6.1 | 126 |
| 392 | 3.77, 0.16 | 3.62, 0.14 | 2.81, 0.05 | 10.3 9.7 6.4 | 152 |
| 400 | 4.02, 0.22 | 3.81, 0.17 | 2.89, 0.06 | 11.2 10.4 6.7 | 190 |
| 408 | 4.35, 0.34 | 4.06, 0.21 | 2.97, 0.07 | 12.5 11.4 7.1 | 263 |
| 416 | 4.66, 0.79 | 4.35, 0.30 | 3.07, 0.10 | 13.8 12.5 7.5 | 489 |
| 424 | 4.50, 0.74 | 4.71, 0.39 | 3.16, 0.12 | 13.3 13.7 7.9 | 529 |
| 432 | 5.18, 0.71 | 5.28, 0.58 | 3.33, 0.16 | 15.4 15.6 8.5 | 588 |
| 440 | 6.19, 1.19 | 6.16, 1.06 | 3.57, 0.28 | 18.7 18.5 9.5 | 964 |
| 448 | 7.68, 2.96 | 7.49, 2.69 | 3.92, 0.67 | 24.1 23.4 11.2 | 2212 |
| 456 | 5.17, 7.38 | 5.15, 6.56 | 3.39, 1.73 | 30.5 28.5 11.8 | 5930 |
| 464 | 3.66, 4.91 | 4.03, 4.12 | 2.93, 1.03 | 23.4 20.9 8.3 | 4544 |
| 472 | 2.64, 8.97 | 5.26, 7.70 | 3.23, 1.65 | 35.8 31.3 11.1 | 7322 |
| 480 | -2.80, 4.55 | -2.93, 7.29 | 1.71, 1.48 | 47.5 47.7 7.3 | 9778 |
| 488 | -1.21, 1.76 | -2.16, 2.33 | 1.94, 0.52 | 39.6 49.1 3.4 | 6369 |
| 496 | -0.03, 0.95 | -0.69, 1.05 | 2.28, 0.27 | 17.9 35.9 4.3 | 3699 |
| 504 | 0.86, 0.76 | 0.22, 0.63 | 2.53, 0.21 | 3.5 11.2 5.3 | 1936 |
| 512 | 1.44, 1.12 | 0.82, 0.48 | 2.72, 0.26 | 5.0 1.8 6.1 | 1656 |
| 520 | 0.86, 1.18 | 1.18, 0.40 | 2.70, 0.27 | 6.7 1.0 6.1 | 1766 |
| 528 | 1.15, 0.54 | 1.54, 0.30 | 2.84, 0.17 | 1.6 1.5 6.5 | 924 |
| 536 | 1.60, 0.37 | 1.87, 0.28 | 3.00, 0.15 | 1.8 2.6 7.2 | 654 |
| 544 | 1.99, 0.35 | 2.20, 0.30 | 3.17, 0.16 | 3.2 4.0 7.9 | 616 |
| 552 | 2.39, 0.41 | 2.56, 0.39 | 3.36, 0.21 | 4.9 5.6 8.7 | 724 |
| 560 | 2.85, 0.65 | 2.97, 0.68 | 3.57, 0.33 | 7.2 7.7 9.6 | 1115 |
| 568 | 3.18, 1.39 | 3.10, 1.34 | 3.69, 0.48 | 10.2 9.8 10.2 | 2094 |
| 576 | 2.59, 1.81 | 2.74, 1.45 | 3.93, 0.52 | 10.2 9.1 11.1 | 2626 |
| 584 | 2.97, 2.12 | 3.27, 1.83 | 4.43, 0.74 | 12.2 11.8 13.0 | 3049 |
| 592 | 1.72, 3.50 | 2.66, 3.27 | 5.09, 1.43 | 18.7 16.9 16.0 | 5553 |
| 600 | 0.35, 2.26 | 0.83, 3.02 | 5.58, 3.33 | 17.7 19.0 20.8 | 6874 |
| 608 | 0.34, 1.40 | 0.35, 1.89 | 3.07, 5.56 | 12.8 15.6 25.7 | 7410 |
| 616 | 0.60, 0.75 | 0.48, 1.18 | -0.05, 4.06 | 5.2 9.7 28.3 | 6420 |
| 624 | 1.01, 0.46 | 0.77, 0.71 | -0.03, 1.81 | 1.2 3.5 19.7 | 4062 |
| 632 | 1.32, 0.43 | 1.10, 0.56 | 0.68, 0.90 | 1.3 1.7 5.6 | 2426 |
| 640 | 1.46, 0.39 | 1.22, 0.45 | 1.28, 0.60 | 1.5 1.2 1.9 | 1660 |
| 648 | 1.71, 0.34 | 1.47, 0.33 | 1.77, 0.54 | 2.2 1.3 2.9 | 1266 |
| 656 | 2.01, 0.47 | 1.75, 0.35 | 2.20, 0.75 | 3.5 2.3 5.0 | 1497 |
| 664 | 2.19, 0.90 | 1.97, 0.57 | 2.24, 1.44 | 5.5 3.7 7.8 | 2669 |
| 672 | 1.85, 1.43 | 1.88, 0.95 | 1.44, 1.36 | 7.1 4.8 6.5 | 3804 |
| 680 | 1.01, 1.19 | 1.46, 0.83 | 1.44, 0.87 | 6.1 3.4 3.6 | 3441 |
| 688 | 1.03, 0.60 | 1.52, 0.58 | 1.70, 0.71 | 2.0 2.3 3.3 | 2264 |
| 696 | 1.26, 0.39 | 1.72, 0.60 | 1.96, 0.93 | 1.1 2.9 4.9 | 2096 |
| 704 | 1.38, 0.37 | 1.62, 0.80 | 1.55, 1.30 | 1.2 3.5 6.1 | 2799 |
| 712 | 1.42, 0.36 | 1.42, 0.81 | 1.20, 1.01 | 1.3 3.2 4.4 | 2702 |
| 720 | 1.41, 0.25 | 1.18, 0.52 | 1.05, 0.60 | 1.0 1.5 1.9 | 1863 |
| 728 | 1.52, 0.15 | 1.31, 0.25 | 1.23, 0.30 | 1.2 0.7 0.7 | 932 |
| 736 | 1.63, 0.13 | 1.45, 0.16 | 1.40, 0.18 | 1.5 1.0 0.8 | 589 |
| 744 | 1.71, 0.16 | 1.56, 0.13 | 1.53, 0.12 | 1.9 1.3 1.2 | 508 |
| 752 | 1.68, 0.21 | 1.61, 0.12 | 1.63, 0.09 | 1.8 1.5 1.5 | 518 |
| 760 | 1.66, 0.12 | 1.66, 0.08 | 1.70, 0.07 | 1.7 1.6 1.8 | 344 |
| 768 | 1.72, 0.07 | 1.72, 0.06 | 1.77, 0.06 | 1.8 1.8 2.0 | 233 |
| 776 | 1.78, 0.05 | 1.77, 0.05 | 1.82, 0.05 | 2.0 2.0 2.2 | 178 |
| 784 | 1.82, 0.04 | 1.81, 0.04 | 1.87, 0.04 | 2.2 2.2 2.4 | 147 |
| 792 | 1.86, 0.03 | 1.85, 0.03 | 1.90, 0.04 | 2.4 2.3 2.6 | 125 |
| 800 | 1.89, 0.03 | 1.88, 0.03 | 1.94, 0.03 | 2.5 2.5 2.7 | 109 |
| 808 | 1.92, 0.03 | 1.91, 0.03 | 1.97, 0.03 | 2.6 2.6 2.8 | 97.1 |
| 816 | 1.95, 0.02 | 1.94, 0.02 | 2.00, 0.03 | 2.7 2.7 2.9 | 87.3 |
| 824 | 1.97, 0.02 | 1.97, 0.02 | 2.02, 0.02 | 2.8 2.8 3.0 | 79.3 |
| 832 | 2.00, 0.02 | 1.99, 0.02 | 2.05, 0.02 | 2.9 2.9 3.1 | 72.6 |
| 840 | 2.02, 0.02 | 2.01, 0.02 | 2.07, 0.02 | 3.0 3.0 3.2 | 66.9 |
| 848 | 2.04, 0.02 | 2.03, 0.02 | 2.09, 0.02 | 3.1 3.1 3.3 | 61.9 |
| 856 | 2.05, 0.01 | 2.05, 0.02 | 2.11, 0.02 | 3.2 3.1 3.4 | 57.6 |
| 864 | 2.07, 0.01 | 2.07, 0.01 | 2.12, 0.01 | 3.2 3.2 3.5 | 53.9 |
| 872 | 2.09, 0.01 | 2.08, 0.01 | 2.14, 0.01 | 3.3 3.3 3.5 | 50.5 |

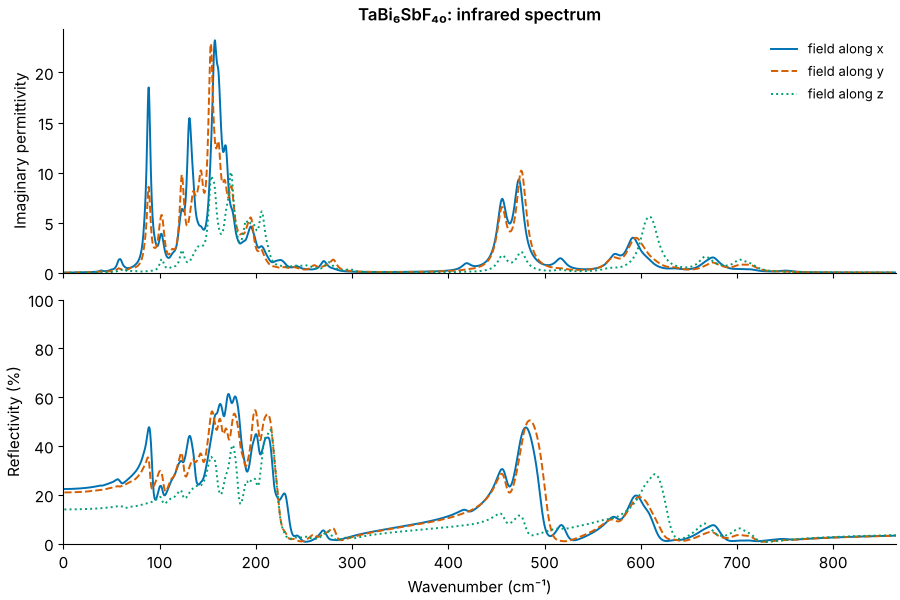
The imaginary permittivity (top) and the reflectivity at normal incidence (bottom) of ordering F1-1 (P1), for light polarised along each Cartesian axis. Each line has an assumed width of 3 cm⁻¹ plus 2% of its frequency.

Without damping, the widest bands of negative permittivity are 474–488 cm⁻¹ along x; 476–503 cm⁻¹ along y; 212–221 cm⁻¹ along z.

#### Error bars

The whole strength is 9112 ± 3 km/mol per formula unit. Worked out again, it changes by 2.3 with the Born charges raised by the program's estimate of their error. With the field's response in HSE06 instead it is 9344 km/mol per formula unit, which the error bar leaves out.

The error bars are numerical, and rounded up. They leave out the functional's own error, which is usually the larger, and all effects of temperature.

### Ordering F1-6 (P1)

#### The lines

A vibration absorbs infrared light if it moves charge. Its dipole p is the sum over the atoms of the Born charge times the mass-weighted eigenvector over the root of the mass. The modes are from r²SCAN+rVV10 and the Born charges from r²SCAN, both in our DFT code. A line's strength, averaged over directions, is 974.88 |p|² in km/mol of cells, with p in e/√amu. For the strongest, at 467 cm⁻¹ (A), that is 974.88 × 1.26557 = 1233.8 km/mol, and the cell holds one formula unit.

| cm⁻¹ | µm | Symmetry | Strength (km/mol per formula unit) | Share of all (%) | Share along x, y, z (%) | Kinetic energy and motion |
| --- | --- | --- | --- | --- | --- | --- |
| 39.1 | 255.4 | A | 0.0277 | 0.0 | 54 27 19 | Bi 63%, F 26% |
| 39.6 | 252.3 | A | 0.350 | 0.0 | 7 42 51 | Bi 59%, F 26% |
| 48.7 | 205.3 | A | 0.0227 | 0.0 | 5 15 80 | Bi 51%, F 37% |
| 50.3 | 198.8 | A | 1.08 | 0.0 | 18 68 13 | Bi 64%, F 27% |
| 52.1 | 192.0 | A | 0.461 | 0.0 | 73 15 12 | Bi 65%, F 19%; turns Bi₃TaF₂₀ groups |
| 55.0 | 181.8 | A | 1.94 | 0.0 | 83 16 2 | Bi 64%, F 21%; bends Bi₃TaF₂₀ groups |
| 56.4 | 177.2 | A | 0.688 | 0.0 | 51 10 39 | Bi 55%, F 27% |
| 58.3 | 171.4 | A | 0.959 | 0.0 | 51 47 2 | Bi 67%, F 20%; turns Bi₃SbF₂₀ groups |
| 59.3 | 168.6 | A | 0.546 | 0.0 | 75 9 16 | Bi 69%, F 27%; turns Bi₃TaF₂₀ groups |
| 60.2 | 166.0 | A | 0.303 | 0.0 | 15 85 0 | Bi 66%, F 27% |
| 62.0 | 161.2 | A | 0.150 | 0.0 | 14 6 80 | Bi 70%, F 24% |
| 65.7 | 152.3 | A | 0.810 | 0.0 | 6 0 94 | Bi 42%, F 31%, Ta 26%; bends Bi₃TaF₂₀ groups |
| 69.2 | 144.5 | A | 1.38 | 0.0 | 10 67 23 | F 41%, Sb 33%, Bi 25%; bends Bi₃SbF₂₀ groups |
| 74.6 | 134.0 | A | 0.519 | 0.0 | 3 0 97 | F 80%; bends Bi₃SbF₂₀ groups |
| 79.6 | 125.6 | A | 1.23 | 0.0 | 4 94 2 | F 92%; bends Bi₃TaF₂₀ groups |
| 84.2 | 118.7 | A | 7.69 | 0.1 | 62 38 0 | F 96%; bends Bi₃TaF₂₀ groups |
| 88.3 | 113.2 | A | 121 | 1.3 | 69 31 0 | F 95%; bends Bi₃SbF₂₀ groups |
| 89.6 | 111.6 | A | 12.2 | 0.1 | 71 28 1 | F 97%; bends Bi₃SbF₂₀ groups |
| 90.7 | 110.3 | A | 6.66 | 0.1 | 59 40 1 | F 99% |
| 94.8 | 105.5 | A | 5.98 | 0.1 | 42 57 1 | F 85%; bends Bi₃TaF₂₀ groups |
| 95.5 | 104.7 | A | 7.99 | 0.1 | 65 26 9 | F 97%; bends Bi₃SbF₂₀ groups |
| 99.9 | 100.1 | A | 11.5 | 0.1 | 91 9 1 | F 77%, Bi 21% |
| 100.2 | 99.8 | A | 8.94 | 0.1 | 0 88 12 | F 75%, Bi 21% |
| 102.3 | 97.8 | A | 36.6 | 0.4 | 20 62 18 | F 98%; bends Bi₃TaF₂₀ groups |
| 103.7 | 96.4 | A | 14.6 | 0.2 | 34 64 1 | F 76%, Bi 16% |
| 104.8 | 95.4 | A | 2.90 | 0.0 | 0 100 0 | F 93% |
| 112.2 | 89.1 | A | 2.04 | 0.0 | 14 24 62 | F 60%, Bi 36% |
| 112.9 | 88.6 | A | 5.69 | 0.1 | 87 4 10 | F 68%, Bi 27% |
| 115.0 | 87.0 | A | 2.95 | 0.0 | 3 89 8 | F 80% |
| 118.7 | 84.2 | A | 0.284 | 0.0 | 42 15 43 | F 59%, Bi 32% |
| 121.3 | 82.5 | A | 0.210 | 0.0 | 38 0 62 | F 62%, Bi 32% |
| 122.5 | 81.6 | A | 103 | 1.1 | 24 61 15 | F 85%; bends Bi₃SbF₂₀ groups |
| 123.4 | 81.0 | A | 3.09 | 0.0 | 85 14 0 | F 78%, Bi 19% |
| 125.4 | 79.8 | A | 1.07 | 0.0 | 12 84 4 | F 74%; bends Bi₃TaF₂₀ groups |
| 126.2 | 79.2 | A | 3.10 | 0.0 | 99 0 1 | F 77%, Bi 16% |
| 129.2 | 77.4 | A | 90.0 | 1.0 | 73 27 0 | F 80% |
| 131.5 | 76.1 | A | 43.4 | 0.5 | 39 61 0 | F 81%, Bi 16% |
| 133.2 | 75.1 | A | 24.6 | 0.3 | 86 0 14 | F 64%, Bi 30% |
| 137.1 | 72.9 | A | 66.3 | 0.7 | 5 78 17 | F 87% |
| 137.8 | 72.6 | A | 22.5 | 0.2 | 85 2 13 | F 87% |
| 138.8 | 72.1 | A | 27.5 | 0.3 | 4 88 8 | F 88% |
| 140.3 | 71.3 | A | 74.7 | 0.8 | 82 9 9 | F 89% |
| 142.1 | 70.4 | A | 39.3 | 0.4 | 3 78 19 | F 94%; bends Bi₃TaF₂₀ groups |
| 144.7 | 69.1 | A | 39.8 | 0.4 | 4 58 38 | F 92% |
| 146.1 | 68.5 | A | 24.1 | 0.3 | 29 32 39 | F 97%; bends Bi₃SbF₂₀ groups |
| 149.5 | 66.9 | A | 3.88 | 0.0 | 2 70 27 | F 85% |
| 151.1 | 66.2 | A | 61.5 | 0.7 | 23 60 16 | F 91%; bends Bi₃SbF₂₀ groups |
| 153.1 | 65.3 | A | 116 | 1.3 | 24 15 61 | F 91% |
| 154.5 | 64.7 | A | 6.38 | 0.1 | 74 23 2 | F 91% |
| 157.5 | 63.5 | A | 354 | 3.9 | 88 4 7 | F 89% |
| 159.7 | 62.6 | A | 421 | 4.6 | 13 84 3 | F 87% |
| 163.0 | 61.4 | A | 42.7 | 0.5 | 100 0 0 | F 90%; bends Bi₃SbF₂₀ groups |
| 166.3 | 60.1 | A | 21.6 | 0.2 | 59 4 37 | F 95%; bends Bi₃TaF₂₀ groups |
| 168.4 | 59.4 | A | 28.9 | 0.3 | 3 58 39 | F 93%; bends Bi₃TaF₂₀ groups |
| 168.9 | 59.2 | A | 62.9 | 0.7 | 2 38 59 | F 87% |
| 171.3 | 58.4 | A | 9.90 | 0.1 | 45 39 16 | F 95%; bends Bi₃SbF₂₀ groups |
| 173.1 | 57.8 | A | 113 | 1.2 | 90 4 6 | F 90% |
| 174.5 | 57.3 | A | 29.9 | 0.3 | 80 5 15 | F 94% |
| 176.3 | 56.7 | A | 59.4 | 0.6 | 39 2 58 | F 88% |
| 178.8 | 55.9 | A | 35.2 | 0.4 | 7 70 23 | F 94%; bends Bi₃TaF₂₀ groups |
| 179.3 | 55.8 | A | 21.7 | 0.2 | 3 6 91 | F 90% |
| 182.7 | 54.7 | A | 95.0 | 1.0 | 3 26 71 | F 90%; bends Bi₃TaF₂₀ groups |
| 183.0 | 54.6 | A | 16.7 | 0.2 | 9 13 78 | F 85%; bends Bi₃SbF₂₀ groups |
| 185.5 | 53.9 | A | 20.1 | 0.2 | 2 97 1 | F 88% |
| 186.6 | 53.6 | A | 26.8 | 0.3 | 4 94 2 | F 94% |
| 188.1 | 53.2 | A | 50.3 | 0.6 | 0 7 93 | F 91%; bends Bi₃TaF₂₀ groups |
| 190.3 | 52.6 | A | 38.3 | 0.4 | 19 47 34 | F 90% |
| 192.5 | 51.9 | A | 7.06 | 0.1 | 2 91 7 | F 91% |
| 194.8 | 51.3 | A | 5.81 | 0.1 | 59 5 36 | F 92% |
| 196.7 | 50.8 | A | 82.8 | 0.9 | 80 20 0 | F 92% |
| 199.9 | 50.0 | A | 88.1 | 1.0 | 46 53 0 | F 90% |
| 202.4 | 49.4 | A | 16.9 | 0.2 | 4 52 44 | F 97%; bends Bi₃SbF₂₀ groups |
| 204.5 | 48.9 | A | 92.4 | 1.0 | 1 8 91 | F 93% |
| 205.1 | 48.7 | A | 9.41 | 0.1 | 17 81 2 | F 91% |
| 206.8 | 48.4 | A | 73.2 | 0.8 | 4 1 94 | F 92%; bends Bi₃TaF₂₀ groups |
| 210.3 | 47.5 | A | 17.3 | 0.2 | 0 2 98 | F 95% |
| 211.5 | 47.3 | A | 7.86 | 0.1 | 2 5 92 | F 97%; bends Bi₃TaF₂₀ groups |
| 219.1 | 45.6 | A | 7.96 | 0.1 | 27 49 24 | F 96%; bends Bi₃SbF₂₀ groups |
| 220.1 | 45.4 | A | 1.40 | 0.0 | 7 25 68 | F 92% |
| 221.3 | 45.2 | A | 9.75 | 0.1 | 85 14 1 | F 97%; bends Bi₃SbF₂₀ groups |
| 229.4 | 43.6 | A | 3.93 | 0.0 | 90 1 9 | F 93% |
| 230.7 | 43.3 | A | 7.43 | 0.1 | 38 62 0 | F 94% |
| 232.2 | 43.1 | A | 1.58 | 0.0 | 36 60 4 | F 97%; bends Bi₃SbF₂₀ groups |
| 233.6 | 42.8 | A | 1.16 | 0.0 | 65 35 0 | F 95% |
| 235.1 | 42.5 | A | 5.59 | 0.1 | 52 47 1 | F 97%; bends Bi₃SbF₂₀ groups |
| 236.4 | 42.3 | A | 1.65 | 0.0 | 59 16 25 | F 96%; bends Bi₃TaF₂₀ groups |
| 238.1 | 42.0 | A | 2.80 | 0.0 | 71 22 7 | F 94%; bends Bi₃TaF₂₀ groups |
| 240.6 | 41.6 | A | 3.10 | 0.0 | 34 65 1 | F 97% |
| 244.9 | 40.8 | A | 0.441 | 0.0 | 28 16 56 | F 96% |
| 246.1 | 40.6 | A | 17.7 | 0.2 | 9 33 58 | F 93%; bends Bi₃TaF₂₀ groups |
| 248.4 | 40.3 | A | 1.33 | 0.0 | 79 16 5 | F 91%; bends Bi₃TaF₂₀ groups |
| 249.8 | 40.0 | A | 3.94 | 0.0 | 30 33 37 | F 97% |
| 253.7 | 39.4 | A | 17.2 | 0.2 | 16 40 44 | F 96%; bends Bi₃SbF₂₀ groups |
| 259.2 | 38.6 | A | 3.06 | 0.0 | 19 9 71 | F 97%; bends Bi₃TaF₂₀ groups |
| 264.3 | 37.8 | A | 42.2 | 0.5 | 21 42 37 | F 83%; bends Bi₃SbF₂₀ groups |
| 267.8 | 37.3 | A | 48.5 | 0.5 | 47 1 52 | F 86%; bends Bi₃SbF₂₀ groups |
| 273.2 | 36.6 | A | 17.8 | 0.2 | 8 71 22 | F 92%; bends Bi₃SbF₂₀ groups |
| 274.9 | 36.4 | A | 10.6 | 0.1 | 44 9 47 | F 95%; bends Bi₃SbF₂₀ groups |
| 277.9 | 36.0 | A | 32.6 | 0.4 | 33 65 3 | F 82%; bends Bi₃SbF₂₀ groups |
| 285.3 | 35.0 | A | 1.58 | 0.0 | 2 13 85 | F 99%; bends Bi₃TaF₂₀ groups |
| 287.1 | 34.8 | A | 1.20 | 0.0 | 88 0 12 | F 99%; bends Bi₃TaF₂₀ groups |
| 406.8 | 24.6 | A | 30.7 | 0.3 | 65 35 0 | F 99%; stretches Bi–F out of phase |
| 408.9 | 24.5 | A | 9.77 | 0.1 | 74 8 18 | F 99%; stretches Bi–F out of phase |
| 460.8 | 21.7 | A | 32.5 | 0.4 | 71 29 0 | F 99% |
| 463.4 | 21.6 | A | 62.6 | 0.7 | 12 72 16 | F 99% |
| 467.4 | 21.4 | A | 1234 | 13.5 | 94 1 5 | F 98% |
| 468.1 | 21.4 | A | 1217 | 13.3 | 0 85 15 | F 98%; stretches Bi–F |
| 497.5 | 20.1 | A | 73.9 | 0.8 | 89 9 3 | F 97%; stretches Ta–F symmetrically |
| 507.2 | 19.7 | A | 81.2 | 0.9 | 13 66 21 | F 97%; stretches Sb–F symmetrically |
| 565.8 | 17.7 | A | 49.9 | 0.5 | 44 22 34 | F 99%; stretches Bi–F |
| 570.6 | 17.5 | A | 73.7 | 0.8 | 10 80 10 | F 98%; stretches Bi–F |
| 572.9 | 17.5 | A | 98.3 | 1.1 | 43 57 1 | F 99%; stretches Bi–F |
| 574.2 | 17.4 | A | 72.8 | 0.8 | 95 2 4 | F 99%; stretches Bi–F |
| 575.8 | 17.4 | A | 14.3 | 0.2 | 41 50 9 | F 99%; stretches Bi–F |
| 578.4 | 17.3 | A | 10.2 | 0.1 | 73 27 0 | F 99%; stretches Bi–F |
| 588.1 | 17.0 | A | 72.3 | 0.8 | 33 65 2 | F 95%; stretches Bi–F |
| 588.9 | 17.0 | A | 61.0 | 0.7 | 9 89 2 | F 95%; stretches Bi–F |
| 590.2 | 16.9 | A | 102 | 1.1 | 94 6 1 | F 94%; stretches Bi–F |
| 591.9 | 16.9 | A | 58.7 | 0.6 | 14 85 0 | F 94%; stretches Bi–F |
| 593.1 | 16.9 | A | 83.5 | 0.9 | 98 2 0 | F 92%; stretches Bi–F |
| 593.4 | 16.9 | A | 83.4 | 0.9 | 47 52 1 | F 93%; stretches Bi–F |
| 593.6 | 16.8 | A | 16.5 | 0.2 | 35 41 25 | F 92%; stretches Bi–F |
| 597.7 | 16.7 | A | 83.4 | 0.9 | 5 91 4 | F 91%; stretches Bi–F out of phase |
| 600.2 | 16.7 | A | 188 | 2.1 | 50 49 1 | F 91%; stretches Bi–F out of phase |
| 601.6 | 16.6 | A | 76.2 | 0.8 | 34 47 18 | F 91%; stretches Bi–F out of phase |
| 603.8 | 16.6 | A | 78.5 | 0.9 | 62 8 30 | F 90%; stretches Bi–F out of phase |
| 605.9 | 16.5 | A | 475 | 5.2 | 2 12 86 | F 87%; stretches Bi–F out of phase |
| 608.4 | 16.4 | A | 11.0 | 0.1 | 52 26 22 | F 90%; stretches Bi–F out of phase |
| 612.5 | 16.3 | A | 109 | 1.2 | 6 13 81 | F 86%; stretches Bi–F out of phase |
| 612.9 | 16.3 | A | 14.6 | 0.2 | 5 0 95 | F 86%; stretches Bi–F out of phase |
| 613.6 | 16.3 | A | 197 | 2.2 | 4 7 89 | F 86%; stretches Bi–F out of phase |
| 619.0 | 16.2 | A | 29.3 | 0.3 | 45 13 41 | F 86%; stretches Bi–F out of phase |
| 623.0 | 16.1 | A | 33.4 | 0.4 | 1 17 82 | F 86%; stretches Bi–F out of phase |
| 635.1 | 15.7 | A | 81.7 | 0.9 | 9 29 62 | F 96%; stretches Sb–F |
| 661.8 | 15.1 | A | 361 | 4.0 | 2 20 78 | F 84%; stretches Ta–F out of phase |
| 670.8 | 14.9 | A | 198 | 2.2 | 25 68 8 | F 89%; stretches Sb–F |
| 675.9 | 14.8 | A | 174 | 1.9 | 99 0 0 | F 89%; stretches Sb–F |
| 681.8 | 14.7 | A | 33.1 | 0.4 | 1 22 77 | F 91%; stretches Ta–F out of phase |
| 702.3 | 14.2 | A | 138 | 1.5 | 0 0 99 | F 79%, Sb 20%; stretches Sb–F out of phase |
| 706.5 | 14.2 | A | 178 | 1.9 | 36 60 3 | F 88%; stretches Ta–F out of phase |
| 744.3 | 13.4 | A | 41.7 | 0.5 | 74 25 1 | F 97%; stretches Ta–F symmetrically |

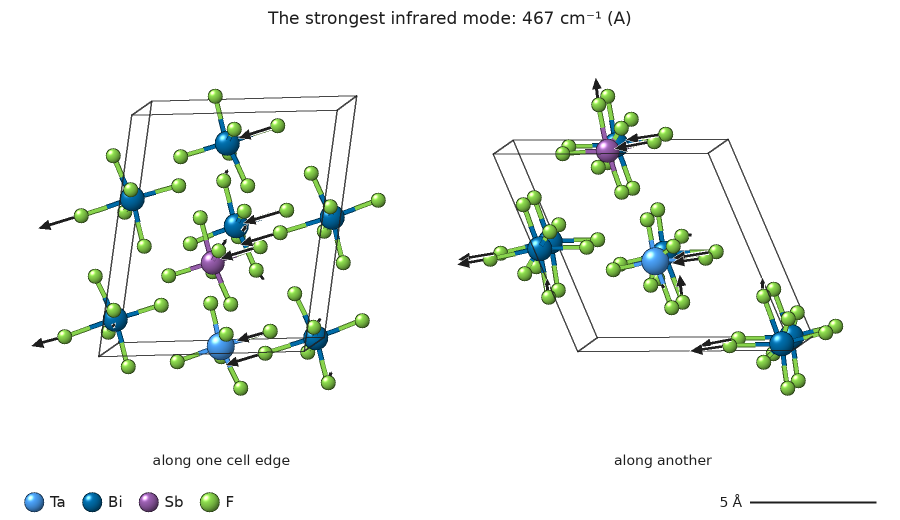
The strongest infrared mode of ordering F1-6 (P1), at 467 cm⁻¹ (A). Its kinetic energy and motion: F 98%. The arrows give the atoms' displacements, much enlarged and seen along two edges of the cell. Those under 15% of the largest are left out.

#### The spectrum

A line's oscillator tensor is S(αβ) = 4π(e²/4πε₀) p(α) p(β)/V, with e²/4πε₀ = 14.400 eV Å and V = 654.72 Å³, times 521.47² to put it in cm⁻². With ε∞, from the permittivity's run, in the last row:

| cm⁻¹ | S xx | yy | zz | yz | xz | xy |
| --- | --- | --- | --- | --- | --- | --- |
| 39.1 | 1 | 1 | 0 | 0 | -1 | -1 |
| 39.6 | 2 | 11 | 14 | -13 | -5 | 5 |
| 48.7 | 0 | 0 | 1 | 1 | 0 | 0 |
| 50.3 | 15 | 57 | 11 | -25 | 13 | -29 |
| 52.1 | 26 | 5 | 4 | -5 | -11 | 12 |
| 55.0 | 123 | 24 | 2 | 8 | -17 | -54 |
| 56.4 | 27 | 5 | 21 | -10 | -24 | 12 |
| 58.3 | 38 | 35 | 2 | -7 | 8 | -36 |
| 59.3 | 31 | 4 | 7 | -5 | -15 | 11 |
| 60.2 | 3 | 20 | 0 | 0 | 0 | 8 |
| 62.0 | 2 | 1 | 9 | -2 | 4 | -1 |
| 65.7 | 3 | 0 | 59 | -2 | 14 | -1 |
| 69.2 | 11 | 71 | 24 | 42 | 16 | 28 |
| 74.6 | 1 | 0 | 39 | -1 | 7 | 0 |
| 79.6 | 4 | 89 | 2 | 13 | -3 | -19 |
| 84.2 | 369 | 224 | 1 | 14 | -18 | -287 |
| 88.3 | 6476 | 2871 | 0 | 4 | -7 | -4312 |
| 89.6 | 668 | 265 | 7 | 43 | -68 | -421 |
| 90.7 | 304 | 205 | 5 | -31 | 37 | -250 |
| 94.8 | 194 | 263 | 4 | 33 | -28 | -226 |
| 95.5 | 403 | 160 | 53 | 92 | 146 | 254 |
| 99.9 | 806 | 76 | 8 | -25 | -80 | 248 |
| 100.2 | 2 | 605 | 83 | -224 | -12 | 33 |
| 102.3 | 573 | 1740 | 509 | 941 | 540 | 998 |
| 103.7 | 387 | 721 | 15 | -106 | -77 | 528 |
| 104.8 | 0 | 223 | 1 | 13 | 0 | 5 |
| 112.2 | 21 | 38 | 98 | -61 | -46 | 29 |
| 112.9 | 380 | 16 | 43 | -26 | -128 | 77 |
| 115.0 | 7 | 202 | 19 | -62 | -11 | 36 |
| 118.7 | 9 | 3 | 9 | -6 | 9 | -5 |
| 121.3 | 6 | 0 | 10 | 0 | -8 | 0 |
| 122.5 | 1865 | 4848 | 1192 | -2404 | -1491 | 3007 |
| 123.4 | 203 | 34 | 1 | -6 | 14 | -83 |
| 125.4 | 10 | 69 | 4 | -16 | 6 | -26 |
| 126.2 | 238 | 0 | 1 | 0 | 19 | -1 |
| 129.2 | 5032 | 1902 | 4 | -88 | 144 | -3094 |
| 131.5 | 1302 | 2032 | 13 | -162 | 129 | -1627 |
| 133.2 | 1640 | 0 | 256 | -5 | -648 | 13 |
| 137.1 | 245 | 3971 | 894 | -1884 | 468 | -986 |
| 137.8 | 1469 | 38 | 224 | -92 | -574 | 235 |
| 138.8 | 84 | 1859 | 174 | -568 | 121 | -395 |
| 140.3 | 4713 | 514 | 533 | -523 | -1585 | 1556 |
| 142.1 | 83 | 2367 | 577 | -1169 | 219 | -443 |
| 144.7 | 120 | 1780 | 1166 | -1440 | -375 | 463 |
| 146.1 | 538 | 597 | 724 | -658 | -624 | 567 |
| 149.5 | 7 | 211 | 81 | 131 | -24 | -39 |
| 151.1 | 1101 | 2866 | 775 | -1490 | -924 | 1776 |
| 153.1 | 2155 | 1295 | 5471 | -2661 | -3434 | 1670 |
| 154.5 | 366 | 114 | 11 | 36 | -65 | -205 |
| 157.5 | 24007 | 1221 | 2030 | -1575 | -6981 | 5415 |
| 159.7 | 4178 | 27382 | 876 | -4897 | 1913 | -10695 |
| 163.0 | 3288 | 5 | 2 | -3 | 79 | -122 |
| 166.3 | 990 | 62 | 614 | -195 | -779 | 247 |
| 168.4 | 63 | 1296 | 873 | 1064 | 234 | 286 |
| 168.9 | 118 | 1847 | 2886 | 2309 | 584 | 467 |
| 171.3 | 343 | 295 | 125 | 192 | -208 | -318 |
| 173.1 | 7861 | 318 | 530 | -411 | 2041 | -1582 |
| 174.5 | 1843 | 118 | 346 | 202 | 799 | 465 |
| 176.3 | 1807 | 102 | 2667 | -522 | 2195 | -430 |
| 178.8 | 203 | 1893 | 618 | 1081 | -354 | -619 |
| 179.3 | 56 | 93 | 1525 | 377 | 293 | 72 |
| 182.7 | 185 | 1922 | 5220 | 3167 | 983 | 596 |
| 183.0 | 114 | 169 | 1007 | 412 | 338 | 139 |
| 185.5 | 25 | 1511 | 14 | -147 | -19 | 194 |
| 186.6 | 77 | 1944 | 43 | 288 | -57 | -388 |
| 188.1 | 11 | 256 | 3611 | 962 | 200 | 53 |
| 190.3 | 549 | 1400 | 1001 | 1184 | 741 | 877 |
| 192.5 | 12 | 494 | 38 | -136 | -21 | 78 |
| 194.8 | 263 | 22 | 163 | -60 | 207 | -76 |
| 196.7 | 5118 | 1263 | 1 | -39 | -78 | 2542 |
| 199.9 | 3155 | 3629 | 5 | 131 | -122 | -3384 |
| 202.4 | 55 | 676 | 572 | -622 | 177 | -192 |
| 204.5 | 80 | 593 | 6454 | -1956 | -718 | 218 |
| 205.1 | 125 | 588 | 13 | -86 | -40 | 271 |
| 206.8 | 252 | 79 | 5313 | -650 | -1157 | 142 |
| 210.3 | 1 | 28 | 1306 | 192 | 28 | 4 |
| 211.5 | 15 | 31 | 560 | -132 | 90 | -21 |
| 219.1 | 164 | 303 | 147 | 211 | 155 | 223 |
| 220.1 | 8 | 27 | 73 | -44 | 24 | -14 |
| 221.3 | 637 | 109 | 6 | -26 | -63 | 263 |
| 229.4 | 272 | 4 | 27 | -10 | 86 | -32 |
| 230.7 | 218 | 352 | 2 | 29 | -23 | -277 |
| 232.2 | 44 | 73 | 5 | -19 | -15 | 56 |
| 233.6 | 58 | 31 | 0 | 0 | 0 | -43 |
| 235.1 | 223 | 203 | 5 | 31 | -32 | -213 |
| 236.4 | 75 | 21 | 32 | -26 | -49 | 40 |
| 238.1 | 154 | 47 | 15 | 27 | -48 | -85 |
| 240.6 | 82 | 155 | 1 | 15 | -11 | -113 |
| 244.9 | 10 | 5 | 19 | 10 | -14 | -7 |
| 246.1 | 126 | 447 | 794 | 596 | 316 | 237 |
| 248.4 | 81 | 16 | 6 | 10 | -21 | -36 |
| 249.8 | 92 | 100 | 112 | 106 | -102 | -96 |
| 253.7 | 212 | 531 | 582 | 556 | 351 | 336 |
| 259.2 | 46 | 22 | 168 | 61 | -88 | -32 |
| 264.3 | 683 | 1358 | 1210 | 1282 | -910 | -963 |
| 267.8 | 1751 | 42 | 1944 | -286 | 1845 | -271 |
| 273.2 | 105 | 972 | 298 | -538 | -177 | 320 |
| 274.9 | 360 | 75 | 382 | -169 | -371 | 164 |
| 277.9 | 824 | 1623 | 66 | -328 | -233 | 1156 |
| 285.3 | 3 | 15 | 104 | -40 | -16 | 6 |
| 287.1 | 81 | 0 | 11 | 2 | 30 | 5 |
| 406.8 | 1531 | 831 | 5 | -67 | 90 | -1128 |
| 408.9 | 554 | 61 | 138 | -92 | -276 | 184 |
| 460.8 | 1779 | 729 | 1 | 26 | -41 | -1139 |
| 463.4 | 585 | 3475 | 767 | -1633 | -670 | 1425 |
| 467.4 | 89045 | 841 | 5229 | 2097 | -21578 | -8655 |
| 468.1 | 49 | 79866 | 13901 | -33320 | 826 | -1981 |
| 497.5 | 5051 | 505 | 145 | 270 | -854 | -1597 |
| 507.2 | 807 | 4143 | 1310 | -2330 | -1028 | 1828 |
| 565.8 | 1686 | 863 | 1295 | -1057 | -1478 | 1207 |
| 570.6 | 543 | 4555 | 586 | -1634 | -564 | 1573 |
| 572.9 | 3242 | 4293 | 46 | -446 | 388 | -3731 |
| 574.2 | 5314 | 100 | 201 | 141 | -1033 | -727 |
| 575.8 | 449 | 552 | 99 | -233 | 211 | -498 |
| 578.4 | 573 | 212 | 0 | 8 | -13 | -349 |
| 588.1 | 1828 | 3634 | 110 | -632 | -448 | 2578 |
| 588.9 | 425 | 4191 | 88 | -609 | -194 | 1334 |
| 590.2 | 7369 | 438 | 68 | 173 | -709 | -1796 |
| 591.9 | 651 | 3870 | 6 | -156 | 64 | -1587 |
| 593.1 | 6310 | 124 | 0 | 7 | -50 | -885 |
| 593.4 | 3033 | 3315 | 78 | 508 | -486 | -3171 |
| 593.6 | 444 | 515 | 312 | -401 | 373 | -479 |
| 597.7 | 300 | 5881 | 247 | -1206 | 273 | -1329 |
| 600.2 | 7217 | 7166 | 105 | 867 | 870 | 7191 |
| 601.6 | 2025 | 2780 | 1069 | -1724 | -1471 | 2373 |
| 603.8 | 3763 | 500 | 1790 | -946 | 2595 | -1372 |
| 605.9 | 747 | 4338 | 31522 | 11693 | 4852 | 1800 |
| 608.4 | 440 | 224 | 183 | 202 | 284 | 314 |
| 612.5 | 471 | 1089 | 6854 | 2732 | 1797 | 716 |
| 612.9 | 56 | 4 | 1064 | -63 | -244 | 14 |
| 613.6 | 566 | 1045 | 13548 | 3763 | 2770 | 769 |
| 619.0 | 1027 | 305 | 929 | 533 | 977 | 560 |
| 623.0 | 29 | 445 | 2101 | 967 | 247 | 113 |
| 635.1 | 569 | 1819 | 3910 | -2667 | -1492 | 1018 |
| 661.8 | 679 | 5578 | 21583 | 10972 | 3827 | 1946 |
| 670.8 | 3804 | 10301 | 1150 | -3443 | 2092 | -6260 |
| 675.9 | 13314 | 53 | 38 | 44 | -707 | -838 |
| 681.8 | 26 | 566 | 1960 | 1053 | -226 | -121 |
| 702.3 | 33 | 29 | 10559 | 550 | 593 | 31 |
| 706.5 | 4980 | 8255 | 456 | -1939 | -1506 | 6412 |
| 744.3 | 2395 | 794 | 26 | -145 | 251 | -1380 |
| ε∞ | 2.597 | 2.595 | 2.560 | 0.001 | 0.002 | -0.005 |

Each line is a damped oscillator, which adds S/(ω₀² − ω² − iγω) to ε∞. A harmonic calculation gives no γ, so for drawing and tabulating the curves it is set to 3 cm⁻¹ plus 2% of ω₀, which is a setting and not a result. The peaks' heights rest on that, and their areas don't. With the complex index N = √ε, the reflectivity at normal incidence is |(N − 1)/(N + 1)|² and the absorption coefficient is 4πω Im N, with ω in cm⁻¹. Where a line is strong enough for its longitudinal frequency to lie well above it compared with the damping, the real part of the permittivity along its polarisation is negative over much of the range between the two, so light of that polarisation is strongly reflected there (a reststrahlen band), with a peak reflectivity that depends on the assumed damping. The permittivity has off-diagonal entries, which mix the polarisations, so these curves from its diagonal are approximate.

| cm⁻¹ | ε xx (real, imaginary) | ε yy (real, imaginary) | ε zz (real, imaginary) | Reflectivity along x, y, z (%) | Mean absorption (cm⁻¹) |
| --- | --- | --- | --- | --- | --- |
| 8 | 7.83, 0.01 | 7.30, 0.01 | 4.84, 0.00 | 22.4 21.1 14.1 | 0.188 |
| 16 | 7.90, 0.03 | 7.35, 0.02 | 4.86, 0.01 | 22.6 21.3 14.1 | 0.779 |
| 24 | 8.01, 0.05 | 7.44, 0.04 | 4.89, 0.01 | 22.8 21.5 14.2 | 1.88 |
| 32 | 8.19, 0.07 | 7.59, 0.06 | 4.94, 0.02 | 23.2 21.8 14.4 | 3.88 |
| 40 | 8.45, 0.13 | 7.76, 0.16 | 4.96, 0.12 | 23.8 22.3 14.5 | 12.9 |
| 48 | 8.92, 0.24 | 8.13, 0.25 | 5.07, 0.08 | 24.8 23.1 14.8 | 20.3 |
| 56 | 8.92, 0.87 | 8.23, 0.37 | 5.13, 0.17 | 25.0 23.4 15.0 | 57.8 |
| 64 | 9.46, 0.38 | 8.63, 0.29 | 5.24, 0.23 | 26.0 24.2 15.4 | 43.0 |
| 72 | 10.75, 0.58 | 9.31, 0.46 | 5.21, 0.16 | 28.4 25.7 15.3 | 60.2 |
| 80 | 13.63, 1.77 | 10.93, 1.21 | 5.36, 0.11 | 33.2 28.9 15.7 | 150 |
| 88 | 11.85, 17.31 | 10.64, 8.06 | 5.68, 0.15 | 46.1 34.9 16.7 | 1228 |
| 96 | 4.78, 3.81 | 8.45, 2.83 | 6.07, 0.42 | 20.8 25.4 17.9 | 556 |
| 104 | 5.61, 2.87 | 6.12, 5.12 | 5.46, 0.94 | 19.9 25.7 16.5 | 764 |
| 112 | 8.66, 1.79 | 9.02, 1.69 | 6.25, 0.60 | 24.9 25.6 18.5 | 330 |
| 120 | 12.06, 3.27 | 13.16, 5.25 | 7.22, 1.33 | 31.6 34.5 21.4 | 715 |
| 128 | 12.78, 9.06 | 10.07, 6.18 | 6.65, 0.96 | 37.7 31.9 19.8 | 1245 |
| 136 | 8.57, 7.21 | 10.59, 8.95 | 8.19, 2.53 | 32.0 36.0 24.6 | 1632 |
| 144 | 7.07, 5.91 | 6.56, 8.27 | 7.62, 4.01 | 28.3 32.8 25.6 | 1902 |
| 152 | 15.52, 11.31 | 10.42, 9.93 | 7.54, 7.58 | 41.6 37.2 31.9 | 2561 |
| 160 | -7.84, 22.56 | -2.09, 29.70 | 3.10, 4.28 | 62.9 61.1 21.1 | 6045 |
| 168 | -3.38, 7.43 | -5.71, 7.32 | 5.45, 5.49 | 49.5 58.7 26.0 | 4369 |
| 176 | -6.89, 8.57 | -1.82, 3.91 | 4.94, 6.10 | 61.4 40.8 27.3 | 4384 |
| 184 | -3.33, 2.47 | -0.94, 5.38 | 0.91, 7.41 | 60.2 36.5 34.8 | 4265 |
| 192 | 0.08, 2.98 | -1.81, 3.61 | -0.20, 3.53 | 23.4 41.0 27.5 | 3445 |
| 200 | -3.11, 4.90 | -1.68, 4.48 | 3.66, 3.67 | 49.1 39.7 19.0 | 4005 |
| 208 | -2.25, 1.31 | -2.29, 1.57 | -2.36, 6.72 | 62.1 58.5 44.9 | 4639 |
| 216 | -0.64, 0.72 | -0.68, 0.70 | -1.88, 1.57 | 41.7 43.8 52.8 | 2965 |
| 224 | -0.11, 0.72 | 0.06, 0.52 | -0.31, 0.62 | 21.8 17.0 31.8 | 1725 |
| 232 | 0.42, 0.69 | 0.64, 0.61 | 0.64, 0.39 | 7.2 3.8 2.4 | 993 |
| 240 | 0.73, 0.48 | 1.02, 0.49 | 1.32, 0.41 | 2.3 1.4 1.2 | 683 |
| 248 | 1.20, 0.42 | 1.32, 0.56 | 1.50, 0.71 | 1.1 1.8 2.8 | 741 |
| 256 | 1.57, 0.43 | 1.54, 0.55 | 1.70, 0.67 | 1.9 2.2 3.1 | 685 |
| 264 | 1.95, 0.94 | 1.78, 0.92 | 1.95, 1.26 | 4.9 4.4 6.4 | 1209 |
| 272 | 1.36, 0.83 | 1.81, 0.90 | 1.08, 0.90 | 3.2 4.4 3.8 | 1220 |
| 280 | 1.29, 0.55 | 1.20, 0.81 | 1.26, 0.34 | 1.7 3.1 0.9 | 867 |
| 288 | 1.61, 0.22 | 1.53, 0.24 | 1.55, 0.18 | 1.6 1.3 1.3 | 305 |
| 296 | 1.88, 0.13 | 1.84, 0.13 | 1.77, 0.10 | 2.5 2.4 2.1 | 163 |
| 304 | 2.09, 0.10 | 2.06, 0.10 | 1.94, 0.07 | 3.4 3.2 2.7 | 119 |
| 312 | 2.27, 0.08 | 2.24, 0.08 | 2.06, 0.06 | 4.1 4.0 3.2 | 99.8 |
| 320 | 2.42, 0.08 | 2.39, 0.08 | 2.17, 0.05 | 4.8 4.6 3.7 | 89.6 |
| 328 | 2.57, 0.08 | 2.53, 0.07 | 2.26, 0.04 | 5.4 5.2 4.1 | 84.4 |
| 336 | 2.70, 0.08 | 2.66, 0.07 | 2.34, 0.04 | 5.9 5.7 4.4 | 82.4 |
| 344 | 2.83, 0.08 | 2.78, 0.07 | 2.42, 0.04 | 6.5 6.3 4.7 | 82.9 |
| 352 | 2.97, 0.08 | 2.90, 0.08 | 2.49, 0.04 | 7.0 6.8 5.0 | 85.7 |
| 360 | 3.10, 0.09 | 3.03, 0.08 | 2.55, 0.04 | 7.6 7.3 5.3 | 90.9 |
| 368 | 3.25, 0.10 | 3.16, 0.09 | 2.62, 0.04 | 8.2 7.8 5.6 | 99.1 |
| 376 | 3.40, 0.11 | 3.30, 0.10 | 2.68, 0.04 | 8.8 8.4 5.8 | 111 |
| 384 | 3.58, 0.14 | 3.46, 0.12 | 2.75, 0.04 | 9.6 9.0 6.1 | 131 |
| 392 | 3.80, 0.19 | 3.64, 0.15 | 2.82, 0.05 | 10.4 9.8 6.4 | 166 |
| 400 | 4.08, 0.33 | 3.85, 0.22 | 2.89, 0.06 | 11.5 10.6 6.7 | 263 |
| 408 | 4.04, 0.64 | 3.94, 0.37 | 2.96, 0.09 | 11.6 11.0 7.0 | 475 |
| 416 | 4.19, 0.39 | 4.16, 0.29 | 3.03, 0.08 | 11.9 11.8 7.3 | 332 |
| 424 | 4.64, 0.39 | 4.54, 0.33 | 3.14, 0.10 | 13.5 13.1 7.8 | 350 |
| 432 | 5.21, 0.53 | 5.04, 0.46 | 3.29, 0.13 | 15.4 14.8 8.4 | 461 |
| 440 | 6.01, 0.83 | 5.74, 0.73 | 3.48, 0.19 | 18.0 17.1 9.2 | 687 |
| 448 | 7.28, 1.55 | 6.87, 1.36 | 3.77, 0.34 | 21.8 20.6 10.4 | 1183 |
| 456 | 9.41, 3.82 | 8.76, 3.27 | 4.25, 0.79 | 28.1 26.5 12.5 | 2571 |
| 464 | 9.12, 12.36 | 9.09, 10.48 | 4.34, 2.54 | 40.1 37.4 16.4 | 7581 |
| 472 | -4.71, 10.03 | -3.78, 10.23 | 1.33, 2.38 | 54.4 51.9 13.3 | 12564 |
| 480 | -3.19, 3.15 | -2.98, 3.12 | 1.59, 0.75 | 54.7 53.0 3.2 | 8358 |
| 488 | -1.14, 1.59 | -1.05, 1.40 | 2.07, 0.36 | 39.6 39.9 3.6 | 5215 |
| 496 | -0.18, 1.52 | 0.11, 0.96 | 2.39, 0.27 | 21.3 14.6 4.7 | 3465 |
| 504 | -0.03, 0.98 | 0.72, 1.02 | 2.56, 0.32 | 17.8 6.2 5.5 | 2788 |
| 512 | 0.48, 0.57 | 0.68, 0.76 | 2.55, 0.25 | 5.4 4.5 5.4 | 1829 |
| 520 | 0.97, 0.38 | 1.12, 0.42 | 2.71, 0.16 | 0.9 1.0 6.0 | 933 |
| 528 | 1.37, 0.30 | 1.52, 0.31 | 2.87, 0.14 | 1.0 1.5 6.7 | 652 |
| 536 | 1.71, 0.28 | 1.86, 0.28 | 3.02, 0.14 | 2.1 2.6 7.3 | 565 |
| 544 | 2.05, 0.31 | 2.19, 0.30 | 3.18, 0.16 | 3.4 4.0 8.0 | 577 |
| 552 | 2.42, 0.39 | 2.56, 0.39 | 3.37, 0.21 | 5.0 5.6 8.7 | 705 |
| 560 | 2.84, 0.66 | 2.98, 0.66 | 3.58, 0.33 | 7.2 7.7 9.6 | 1107 |
| 568 | 3.08, 1.31 | 3.18, 1.38 | 3.69, 0.50 | 9.6 10.1 10.2 | 2082 |
| 576 | 2.59, 1.80 | 2.69, 1.60 | 3.89, 0.53 | 10.2 9.5 11.0 | 2740 |
| 584 | 2.82, 1.95 | 3.08, 1.89 | 4.36, 0.72 | 11.2 11.6 12.8 | 3036 |
| 592 | 2.04, 3.05 | 2.42, 2.94 | 5.03, 1.36 | 16.0 15.3 15.7 | 5045 |
| 600 | 0.80, 2.67 | 1.10, 2.99 | 5.51, 3.21 | 17.2 17.7 20.4 | 6729 |
| 608 | 0.22, 1.60 | 0.31, 1.89 | 2.87, 5.21 | 15.5 16.0 24.7 | 7566 |
| 616 | 0.52, 0.87 | 0.52, 1.03 | 0.45, 3.69 | 6.9 8.1 24.0 | 6030 |
| 624 | 0.86, 0.52 | 0.92, 0.63 | 0.53, 1.85 | 1.9 2.4 13.8 | 3710 |
| 632 | 1.18, 0.38 | 1.26, 0.54 | 1.15, 1.24 | 0.9 1.6 6.1 | 2454 |
| 640 | 1.42, 0.32 | 1.44, 0.46 | 1.47, 0.96 | 1.2 1.7 4.1 | 1878 |
| 648 | 1.69, 0.31 | 1.74, 0.45 | 2.03, 0.92 | 2.0 2.5 5.1 | 1633 |
| 656 | 1.97, 0.42 | 2.03, 0.72 | 2.40, 1.63 | 3.3 4.3 9.0 | 2465 |
| 664 | 2.20, 0.76 | 1.86, 1.18 | 1.18, 2.17 | 5.0 5.8 12.4 | 4080 |
| 672 | 1.97, 1.44 | 1.27, 1.26 | 0.85, 1.14 | 7.3 6.0 6.4 | 4303 |
| 680 | 1.02, 1.22 | 1.10, 0.68 | 1.16, 0.76 | 6.3 2.3 2.8 | 3354 |
| 688 | 1.09, 0.58 | 1.35, 0.43 | 1.42, 0.62 | 1.8 1.3 2.3 | 2029 |
| 696 | 1.36, 0.43 | 1.60, 0.45 | 1.66, 0.81 | 1.4 2.1 3.6 | 1938 |
| 704 | 1.44, 0.55 | 1.58, 0.76 | 1.22, 1.03 | 2.0 3.2 4.5 | 2803 |
| 712 | 1.28, 0.41 | 1.19, 0.57 | 1.06, 0.52 | 1.1 1.8 1.5 | 2028 |
| 720 | 1.39, 0.22 | 1.28, 0.27 | 1.25, 0.26 | 0.9 0.7 0.6 | 993 |
| 728 | 1.52, 0.16 | 1.43, 0.16 | 1.41, 0.16 | 1.2 0.9 0.9 | 618 |
| 736 | 1.63, 0.18 | 1.54, 0.13 | 1.53, 0.11 | 1.6 1.2 1.2 | 528 |
| 744 | 1.62, 0.25 | 1.60, 0.13 | 1.63, 0.09 | 1.7 1.4 1.5 | 573 |
| 752 | 1.59, 0.16 | 1.64, 0.09 | 1.70, 0.07 | 1.4 1.5 1.8 | 394 |
| 760 | 1.65, 0.09 | 1.70, 0.06 | 1.76, 0.06 | 1.6 1.7 2.0 | 256 |
| 768 | 1.71, 0.06 | 1.75, 0.05 | 1.82, 0.05 | 1.8 1.9 2.2 | 192 |
| 776 | 1.77, 0.05 | 1.79, 0.04 | 1.86, 0.04 | 2.0 2.1 2.4 | 155 |
| 784 | 1.81, 0.04 | 1.83, 0.03 | 1.90, 0.04 | 2.2 2.3 2.5 | 132 |
| 792 | 1.85, 0.03 | 1.87, 0.03 | 1.94, 0.03 | 2.3 2.4 2.7 | 114 |
| 800 | 1.88, 0.03 | 1.90, 0.03 | 1.97, 0.03 | 2.5 2.5 2.8 | 101 |
| 808 | 1.91, 0.03 | 1.93, 0.02 | 2.00, 0.03 | 2.6 2.7 2.9 | 90.9 |
| 816 | 1.94, 0.02 | 1.96, 0.02 | 2.02, 0.02 | 2.7 2.8 3.0 | 82.4 |
| 824 | 1.96, 0.02 | 1.98, 0.02 | 2.05, 0.02 | 2.8 2.9 3.1 | 75.3 |
| 832 | 1.99, 0.02 | 2.00, 0.02 | 2.07, 0.02 | 2.9 2.9 3.2 | 69.3 |
| 840 | 2.01, 0.02 | 2.02, 0.02 | 2.09, 0.02 | 3.0 3.0 3.3 | 64.1 |
| 848 | 2.03, 0.02 | 2.04, 0.02 | 2.10, 0.02 | 3.1 3.1 3.4 | 59.6 |
| 856 | 2.04, 0.01 | 2.06, 0.01 | 2.12, 0.02 | 3.1 3.2 3.5 | 55.6 |
| 864 | 2.06, 0.01 | 2.08, 0.01 | 2.14, 0.01 | 3.2 3.3 3.5 | 52.1 |
| 872 | 2.08, 0.01 | 2.09, 0.01 | 2.15, 0.01 | 3.3 3.3 3.6 | 49.0 |

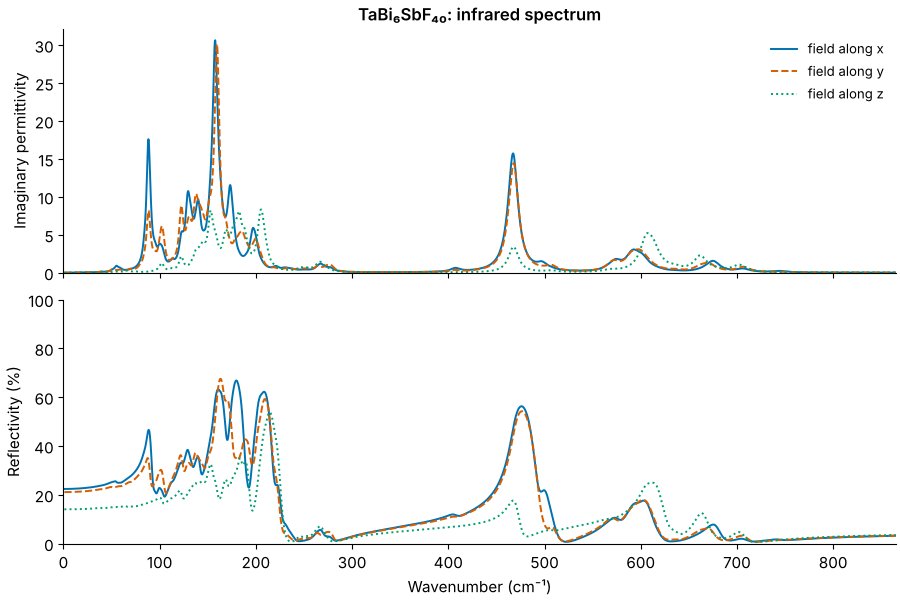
The imaginary permittivity (top) and the reflectivity at normal incidence (bottom) of ordering F1-6 (P1), for light polarised along each Cartesian axis. Each line has an assumed width of 3 cm⁻¹ plus 2% of its frequency.

Without damping, the widest bands of negative permittivity are 468–492 cm⁻¹ along x; 468–494 cm⁻¹ along y; 211–226 cm⁻¹ along z.

#### Error bars

The whole strength is 9137 ± 332 km/mol per formula unit. Worked out again, it changes by 331.9 with the Born charges raised by the program's estimate of their error. With the field's response in HSE06 instead it is 9365 km/mol per formula unit, which the error bar leaves out.

The error bars are numerical, and rounded up. They leave out the functional's own error, which is usually the larger, and all effects of temperature.

### The polymorph's average

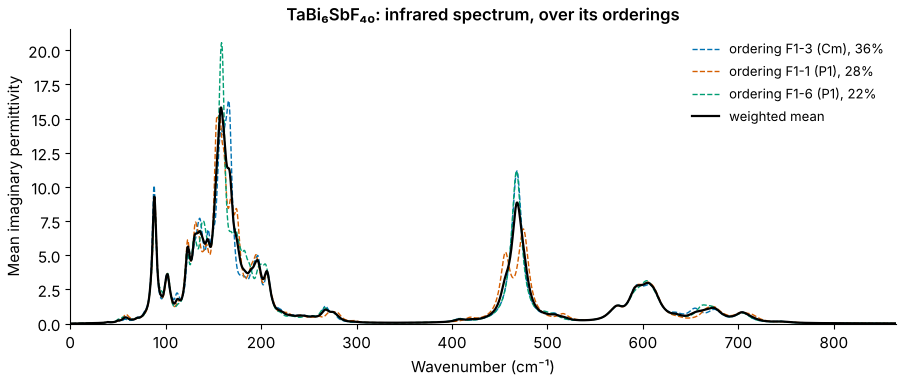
The infrared spectrum of each ordering that was calculated, with the share of the polymorph that it stands for at 300 K, and their mean, weighted by those shares alone. Real disorder would also widen the lines.

### Limits

Widths are assumed. Overtones, combinations, free carriers and the shifts that a powder's grains cause are left out.

## Raman spectrum: polymorph F1 of TaBi6SbF40

Polymorph F1 of TaBi6SbF40 has several orderings, and each that is calculated stands for those nearest to it. At 300 K, ordering F1-3 (Cm) stands for 36%, ordering F1-1 (P1) stands for 28% and ordering F1-6 (P1) stands for 22% of the polymorph. Orderings that stand for the other 13% weren't taken further.

### Ordering F1-3 (Cm)

#### The Raman tensors

A vibration scatters light if it changes the polarisability. The modes are from r²SCAN+rVV10. Third-order perturbation theory in r²SCAN, in our DFT code, gives how a shift of each atom changes the cell's polarisability. It bounds its own error by the change between its k-meshes and by a sum rule.

It returned these slopes of the polarisability in Å², for a shift of each atom along each axis, and 0.34 Å² as its estimate of any one's error. They were then made to sum to zero over the atoms, and averaged over the symmetry.

| Atom | Shift | xx | yy | zz | yz | xz | xy |
| --- | --- | --- | --- | --- | --- | --- | --- |
| F1 | x | -0.6115 | -0.2396 | -0.2355 | 0.0657 | 0.0123 | -0.2617 |
| F1 | y | -0.4425 | 0.3213 | 0.2302 | 0.2508 | 0.0342 | -0.4260 |
| F1 | z | 0.2110 | 0.0784 | 0.0347 | -0.0139 | -0.0382 | -0.0695 |
| F2 | x | -1.1368 | -0.8022 | -0.4176 | -0.0954 | 0.1991 | 0.4692 |
| F2 | y | 0.9610 | 0.3791 | 0.0182 | 0.2891 | -0.2284 | -0.7095 |
| F2 | z | 0.3907 | 0.3335 | 0.2329 | 0.0638 | -0.1847 | -0.0004 |
| F3 | x | -5.3681 | -2.6473 | -2.6248 | 0.2212 | 0.6336 | 1.4338 |
| F3 | y | 2.8972 | 5.1108 | 2.6216 | 0.2479 | -0.2877 | -1.3959 |
| F3 | z | 1.5854 | 1.5113 | 2.7385 | 1.1982 | -1.2750 | -0.2941 |
| F4 | x | -6.0030 | -2.9081 | -2.7760 | -0.1761 | 0.6882 | -1.5826 |
| F4 | y | -3.2419 | -5.1550 | -2.7453 | 0.3158 | 0.3028 | -1.5990 |
| F4 | z | 1.8000 | 1.5712 | 2.9433 | -1.3153 | -1.3651 | 0.4234 |
| F5 | x | 4.0753 | 2.5202 | 2.4784 | 0.3366 | 1.4005 | -0.0612 |
| F5 | y | 0.6090 | 0.7481 | 0.6522 | 1.7492 | 0.0941 | 0.7461 |
| F5 | z | 5.4154 | 5.4460 | 9.3945 | 0.3367 | 0.3139 | 0.3384 |
| F6 | x | 3.7236 | 2.3610 | 2.2112 | -0.2722 | 1.3045 | 0.1751 |
| F6 | y | -0.4476 | -0.4971 | -0.4341 | 1.6524 | -0.0538 | 0.7558 |
| F6 | z | 4.7992 | 4.8963 | 8.3887 | -0.2949 | 0.3243 | -0.1322 |
| F7 | x | 4.6551 | 3.7206 | 2.8372 | -0.3293 | -0.2825 | -1.7369 |
| F7 | y | -3.4816 | -6.9255 | -3.4667 | -0.3815 | -0.1855 | 1.9465 |
| F7 | z | -0.8856 | -1.0082 | -2.7119 | -1.5138 | 1.2488 | -0.0531 |
| F8 | x | 4.8349 | 3.7351 | 2.7155 | 0.3750 | -0.2033 | 1.6118 |
| F8 | y | 3.4252 | 6.7004 | 3.3236 | -0.2099 | 0.1470 | 1.9438 |
| F8 | z | -0.8390 | -0.9355 | -2.7470 | 1.4352 | 1.3025 | 0.1038 |
| F9 | x | 4.0753 | 2.5202 | 2.4784 | -0.3366 | 1.4005 | 0.0612 |
| F9 | y | -0.6090 | -0.7481 | -0.6522 | 1.7492 | -0.0941 | 0.7461 |
| F9 | z | 5.4154 | 5.4460 | 9.3945 | -0.3367 | 0.3139 | -0.3384 |
| F10 | x | -4.6737 | -2.8105 | -2.3574 | -0.3163 | -1.2027 | 0.3189 |
| F10 | y | -0.9651 | -0.7794 | -0.5909 | -1.7125 | -0.0762 | -0.7590 |
| F10 | z | -5.6260 | -5.7921 | -8.8012 | -0.3625 | -0.4929 | 0.4501 |
| F11 | x | 6.3321 | 3.2933 | 2.6853 | 0.0428 | -0.8100 | 1.8556 |
| F11 | y | 3.7239 | 5.6471 | 2.3508 | -0.4304 | -0.1208 | 1.1154 |
| F11 | z | -2.1192 | -1.7837 | -2.4298 | 1.0170 | 1.1043 | 0.0975 |
| F12 | x | -6.0030 | -2.9081 | -2.7760 | 0.1761 | 0.6882 | 1.5826 |
| F12 | y | 3.2419 | 5.1550 | 2.7453 | 0.3158 | -0.3028 | -1.5990 |
| F12 | z | 1.8000 | 1.5712 | 2.9433 | 1.3153 | -1.3651 | -0.4234 |
| F13 | x | -3.4141 | -1.8061 | -1.5501 | -0.1183 | -0.1185 | -0.6143 |
| F13 | y | -2.1748 | -3.3664 | -1.9792 | 0.2272 | -0.4038 | -0.7567 |
| F13 | z | 0.9254 | 0.5796 | 1.8011 | -0.9461 | -0.6201 | -0.0724 |
| F14 | x | -3.7225 | -3.1947 | -2.5158 | 0.0000 | -1.3533 | 0.0000 |
| F14 | y | 0.0000 | 0.0000 | 0.0000 | -1.5311 | 0.0000 | -0.7739 |
| F14 | z | -4.7254 | -5.4550 | -7.5648 | 0.0000 | -0.4532 | 0.0000 |
| F15 | x | 4.3225 | 2.2595 | 1.4697 | 0.0000 | 1.5856 | 0.0000 |
| F15 | y | 0.0000 | 0.0000 | 0.0000 | 1.3299 | 0.0000 | 0.8897 |
| F15 | z | 5.6028 | 6.2741 | 9.2233 | 0.0000 | 0.1591 | 0.0000 |
| F16 | x | 1.6887 | 0.6782 | 1.1161 | 0.0000 | 0.7926 | 0.0000 |
| F16 | y | 0.0000 | 0.0000 | 0.0000 | 1.1450 | 0.0000 | 0.4060 |
| F16 | z | 1.1196 | 1.6890 | 3.5507 | 0.0000 | 0.4728 | 0.0000 |
| F17 | x | -3.7760 | -1.5890 | -1.3324 | 0.0631 | 0.3016 | -1.4478 |
| F17 | y | -2.2106 | -4.1749 | -1.9834 | 0.7167 | -0.2458 | -1.5699 |
| F17 | z | 0.9891 | 0.6038 | 1.5350 | -1.5043 | -0.9133 | 0.1133 |
| F18 | x | -0.6115 | -0.2396 | -0.2355 | -0.0657 | 0.0123 | 0.2617 |
| F18 | y | 0.4425 | -0.3213 | -0.2302 | 0.2508 | -0.0342 | -0.4260 |
| F18 | z | 0.2110 | 0.0784 | 0.0347 | 0.0139 | -0.0382 | 0.0695 |
| F19 | x | 4.6551 | 3.7206 | 2.8372 | 0.3293 | -0.2825 | 1.7369 |
| F19 | y | 3.4816 | 6.9255 | 3.4667 | -0.3815 | 0.1855 | 1.9465 |
| F19 | z | -0.8856 | -1.0082 | -2.7119 | 1.5138 | 1.2488 | 0.0531 |
| F20 | x | -0.8972 | -0.6896 | -0.7199 | -0.6312 | -0.3456 | 0.6075 |
| F20 | y | -0.6374 | -1.6408 | -1.2135 | -0.4630 | -0.4707 | 0.9261 |
| F20 | z | -0.1181 | 0.1252 | 0.9851 | -0.0743 | -0.1233 | -0.4229 |
| F21 | x | 5.9813 | 3.2258 | 2.7558 | 0.2301 | -0.5926 | 1.7843 |
| F21 | y | 3.5963 | 5.5200 | 2.4152 | -0.1975 | 0.0435 | 1.1129 |
| F21 | z | -1.8131 | -1.4894 | -2.3532 | 0.8984 | 0.9727 | 0.2848 |
| F22 | x | 6.3321 | 3.2933 | 2.6853 | -0.0428 | -0.8100 | -1.8556 |
| F22 | y | -3.7239 | -5.6471 | -2.3508 | -0.4304 | 0.1208 | 1.1154 |
| F22 | z | -2.1192 | -1.7837 | -2.4298 | -1.0170 | 1.1043 | -0.0975 |
| F23 | x | -0.8972 | -0.6896 | -0.7199 | 0.6312 | -0.3456 | -0.6075 |
| F23 | y | 0.6374 | 1.6408 | 1.2135 | -0.4630 | 0.4707 | 0.9261 |
| F23 | z | -0.1181 | 0.1252 | 0.9851 | 0.0743 | -0.1233 | 0.4229 |
| F24 | x | -2.7597 | -2.5854 | -1.6218 | -0.0744 | 0.2143 | -0.5735 |
| F24 | y | -2.8956 | -3.6425 | -2.3219 | 0.2012 | 0.1592 | -0.5254 |
| F24 | z | 0.7579 | 0.9347 | 1.1996 | -0.3642 | -0.2637 | 0.1095 |
| F25 | x | -1.8189 | -0.7912 | -0.4110 | 0.0000 | -1.5139 | 0.0000 |
| F25 | y | 0.0000 | 0.0000 | 0.0000 | -1.0683 | 0.0000 | -0.6160 |
| F25 | z | -2.8216 | -2.5219 | -4.0485 | 0.0000 | -0.6793 | 0.0000 |
| F26 | x | -2.6548 | -1.2229 | -0.9363 | 0.0000 | -0.9862 | 0.0000 |
| F26 | y | 0.0000 | 0.0000 | 0.0000 | -0.6664 | 0.0000 | -0.3853 |
| F26 | z | -3.3052 | -3.6285 | -4.0787 | 0.0000 | -0.3615 | 0.0000 |
| F27 | x | -4.6737 | -2.8105 | -2.3574 | 0.3163 | -1.2027 | -0.3189 |
| F27 | y | 0.9651 | 0.7794 | 0.5909 | -1.7125 | 0.0762 | -0.7590 |
| F27 | z | -5.6260 | -5.7921 | -8.8012 | 0.3625 | -0.4929 | -0.4501 |
| F28 | x | -4.2299 | -2.5511 | -2.3318 | -0.3077 | -1.4406 | 0.1520 |
| F28 | y | -0.8817 | -0.5500 | -0.4760 | -1.6572 | -0.1278 | -0.7951 |
| F28 | z | -5.1928 | -5.3474 | -8.2355 | -0.3509 | -0.6640 | 0.2649 |
| F29 | x | 3.7236 | 2.3610 | 2.2112 | 0.2722 | 1.3045 | -0.1751 |
| F29 | y | 0.4476 | 0.4971 | 0.4341 | 1.6524 | 0.0538 | 0.7558 |
| F29 | z | 4.7992 | 4.8963 | 8.3887 | 0.2949 | 0.3243 | 0.1322 |
| F30 | x | -4.2299 | -2.5511 | -2.3318 | 0.3077 | -1.4406 | -0.1520 |
| F30 | y | 0.8817 | 0.5500 | 0.4760 | -1.6572 | 0.1278 | -0.7951 |
| F30 | z | -5.1928 | -5.3474 | -8.2355 | 0.3509 | -0.6640 | -0.2649 |
| F31 | x | 5.9813 | 3.2258 | 2.7558 | -0.2301 | -0.5926 | -1.7843 |
| F31 | y | -3.5963 | -5.5200 | -2.4152 | -0.1975 | -0.0435 | 1.1129 |
| F31 | z | -1.8131 | -1.4894 | -2.3532 | -0.8984 | 0.9727 | -0.2848 |
| F32 | x | -5.3681 | -2.6473 | -2.6248 | -0.2212 | 0.6336 | -1.4338 |
| F32 | y | -2.8972 | -5.1108 | -2.6216 | 0.2479 | 0.2877 | -1.3959 |
| F32 | z | 1.5854 | 1.5113 | 2.7385 | -1.1982 | -1.2750 | 0.2941 |
| F33 | x | -3.8386 | -3.1501 | -2.7912 | 0.0000 | -1.4708 | 0.0000 |
| F33 | y | 0.0000 | 0.0000 | 0.0000 | -1.5542 | 0.0000 | -0.7551 |
| F33 | z | -4.9879 | -5.6434 | -8.4173 | 0.0000 | -0.4046 | 0.0000 |
| F34 | x | -3.7760 | -1.5890 | -1.3324 | -0.0631 | 0.3016 | 1.4478 |
| F34 | y | 2.2106 | 4.1749 | 1.9834 | 0.7167 | 0.2458 | -1.5699 |
| F34 | z | 0.9891 | 0.6038 | 1.5350 | 1.5043 | -0.9133 | -0.1133 |
| F35 | x | 1.5202 | 1.3598 | 1.4125 | 0.0000 | 0.7214 | 0.0000 |
| F35 | y | 0.0000 | 0.0000 | 0.0000 | 0.9052 | 0.0000 | 0.3651 |
| F35 | z | 2.5843 | 2.9787 | 4.9008 | 0.0000 | 0.1645 | 0.0000 |
| F36 | x | 3.9791 | 2.1796 | 1.3918 | 0.0000 | 1.4105 | 0.0000 |
| F36 | y | 0.0000 | 0.0000 | 0.0000 | 1.1757 | 0.0000 | 0.7813 |
| F36 | z | 5.2039 | 6.0169 | 8.3033 | 0.0000 | 0.1120 | 0.0000 |
| F37 | x | -1.1368 | -0.8022 | -0.4176 | 0.0954 | 0.1991 | -0.4692 |
| F37 | y | -0.9610 | -0.3791 | -0.0182 | 0.2891 | 0.2284 | -0.7095 |
| F37 | z | 0.3907 | 0.3335 | 0.2329 | -0.0638 | -0.1847 | 0.0004 |
| F38 | x | -3.4141 | -1.8061 | -1.5501 | 0.1183 | -0.1185 | 0.6143 |
| F38 | y | 2.1748 | 3.3664 | 1.9792 | 0.2272 | 0.4038 | -0.7567 |
| F38 | z | 0.9254 | 0.5796 | 1.8011 | 0.9461 | -0.6201 | 0.0724 |
| F39 | x | -2.7597 | -2.5854 | -1.6218 | 0.0744 | 0.2143 | 0.5735 |
| F39 | y | 2.8956 | 3.6425 | 2.3219 | 0.2012 | -0.1592 | -0.5254 |
| F39 | z | 0.7579 | 0.9347 | 1.1996 | 0.3642 | -0.2637 | -0.1095 |
| F40 | x | 4.8349 | 3.7351 | 2.7155 | -0.3750 | -0.2033 | -1.6118 |
| F40 | y | -3.4252 | -6.7004 | -3.3236 | -0.2099 | -0.1470 | 1.9438 |
| F40 | z | -0.8390 | -0.9355 | -2.7470 | -1.4352 | 1.3025 | -0.1038 |
| Sb1 | x | 2.3865 | 0.5580 | 0.9794 | 0.0000 | 1.5724 | 0.0000 |
| Sb1 | y | 0.0000 | 0.0000 | 0.0000 | 0.6525 | 0.0000 | -1.2239 |
| Sb1 | z | 0.6139 | 0.7247 | -2.2020 | 0.0000 | 0.1831 | 0.0000 |
| Ta1 | x | 4.9011 | 3.2048 | 1.5425 | 0.0000 | 0.0750 | 0.0000 |
| Ta1 | y | 0.0000 | 0.0000 | 0.0000 | -0.9362 | 0.0000 | 2.4751 |
| Ta1 | z | -0.3844 | -0.3577 | -0.6550 | 0.0000 | 0.6545 | 0.0000 |
| Bi1 | x | -1.1272 | -1.1706 | -0.5545 | 0.0000 | -0.4831 | 0.0000 |
| Bi1 | y | 0.0000 | 0.0000 | 0.0000 | -0.4240 | 0.0000 | -0.2781 |
| Bi1 | z | -0.5486 | -0.3415 | 0.3281 | 0.0000 | 0.1751 | 0.0000 |
| Bi2 | x | -0.4124 | -0.5824 | -0.8352 | 0.0000 | -0.5607 | 0.0000 |
| Bi2 | y | 0.0000 | 0.0000 | 0.0000 | -0.1774 | 0.0000 | -0.2518 |
| Bi2 | z | -0.5319 | -0.5282 | -0.2731 | 0.0000 | 0.5067 | 0.0000 |
| Bi3 | x | 0.1215 | -0.4472 | 0.0688 | 0.7616 | 0.3345 | -1.1689 |
| Bi3 | y | -0.9458 | 0.7923 | 0.0664 | 0.1768 | 0.8367 | -0.4606 |
| Bi3 | z | 0.5503 | 0.5259 | -0.9134 | 0.3949 | 0.0531 | 0.1575 |
| Bi4 | x | 0.1215 | -0.4472 | 0.0688 | -0.7616 | 0.3345 | 1.1689 |
| Bi4 | y | 0.9458 | -0.7923 | -0.0664 | 0.1768 | -0.8367 | -0.4606 |
| Bi4 | z | 0.5503 | 0.5259 | -0.9134 | -0.3949 | 0.0531 | -0.1575 |
| Bi5 | x | 0.5341 | 0.1559 | 0.2814 | -0.3432 | 0.0123 | 0.7856 |
| Bi5 | y | 0.4190 | -0.4825 | 0.0759 | -0.2004 | -0.5379 | 0.1339 |
| Bi5 | z | 0.2596 | 0.1470 | -0.5946 | -0.5237 | 0.3564 | 0.2021 |
| Bi6 | x | 0.5341 | 0.1559 | 0.2814 | 0.3432 | 0.0123 | -0.7856 |
| Bi6 | y | -0.4190 | 0.4825 | -0.0759 | -0.2004 | 0.5379 | 0.1339 |
| Bi6 | z | 0.2596 | 0.1470 | -0.5946 | 0.5237 | 0.3564 | -0.2021 |

Summing over the atoms with a mode's eigenvector, over the roots of the masses, gives its Raman tensor, in Å²/√amu. A degenerate mode has one for each partner.

| cm⁻¹ | Symmetry | xx | yy | zz | yz | xz | xy |
| --- | --- | --- | --- | --- | --- | --- | --- |
| 39.5 | A″ | 0.000 | 0.000 | 0.000 | 0.001 | 0.000 | -0.005 |
| 39.7 | A′ | 0.004 | -0.019 | -0.010 | 0.000 | 0.014 | 0.000 |
| 48.3 | A″ | 0.000 | 0.000 | 0.000 | -0.078 | 0.000 | -0.024 |
| 50.2 | A′ | 0.021 | 0.051 | -0.134 | 0.000 | 0.069 | 0.000 |
| 52.3 | A″ | 0.000 | 0.000 | 0.000 | -0.018 | 0.000 | -0.013 |
| 55.7 | A′ | -0.027 | 0.019 | -0.029 | 0.000 | 0.002 | 0.000 |
| 56.3 | A′ | -0.001 | -0.002 | 0.017 | 0.000 | -0.005 | 0.000 |
| 57.5 | A″ | 0.000 | 0.000 | 0.000 | -0.007 | 0.000 | 0.014 |
| 59.1 | A′ | 0.055 | -0.105 | -0.085 | 0.000 | 0.041 | 0.000 |
| 60.2 | A′ | -0.056 | 0.119 | 0.072 | 0.000 | -0.025 | 0.000 |
| 61.5 | A″ | 0.000 | 0.000 | 0.000 | 0.006 | 0.000 | 0.012 |
| 65.7 | A′ | -0.039 | -0.025 | -0.019 | 0.000 | -0.010 | 0.000 |
| 70.5 | A′ | 0.015 | 0.106 | 0.062 | 0.000 | 0.002 | 0.000 |
| 73.7 | A″ | 0.000 | 0.000 | 0.000 | 0.135 | 0.000 | -0.090 |
| 78.3 | A″ | 0.000 | 0.000 | 0.000 | 0.026 | 0.000 | 0.025 |
| 86.7 | A″ | 0.000 | 0.000 | 0.000 | 0.015 | 0.000 | -0.007 |
| 87.9 | A″ | 0.000 | 0.000 | 0.000 | 0.086 | 0.000 | -0.056 |
| 88.4 | A′ | -0.034 | -0.003 | -0.032 | 0.000 | -0.014 | 0.000 |
| 90.2 | A″ | 0.000 | 0.000 | 0.000 | -0.231 | 0.000 | -0.100 |
| 93.7 | A″ | 0.000 | 0.000 | 0.000 | 0.032 | 0.000 | -0.002 |
| 94.7 | A′ | -0.001 | -0.018 | -0.019 | 0.000 | 0.022 | 0.000 |
| 100.1 | A′ | 0.055 | 0.017 | -0.011 | 0.000 | 0.000 | 0.000 |
| 100.2 | A″ | 0.000 | 0.000 | 0.000 | -0.003 | 0.000 | 0.087 |
| 101.5 | A″ | 0.000 | 0.000 | 0.000 | -0.011 | 0.000 | 0.065 |
| 102.1 | A′ | -0.163 | -0.236 | -0.057 | 0.000 | 0.005 | 0.000 |
| 106.1 | A′ | 0.008 | 0.408 | 0.219 | 0.000 | 0.011 | 0.000 |
| 111.6 | A′ | -0.131 | -0.100 | -0.047 | 0.000 | 0.062 | 0.000 |
| 112.8 | A″ | 0.000 | 0.000 | 0.000 | -0.001 | 0.000 | -0.008 |
| 113.7 | A′ | -0.124 | -0.052 | -0.030 | 0.000 | 0.046 | 0.000 |
| 118.5 | A′ | 0.737 | 0.557 | 0.335 | 0.000 | -0.131 | 0.000 |
| 121.4 | A″ | 0.000 | 0.000 | 0.000 | -0.014 | 0.000 | 0.372 |
| 122.8 | A″ | 0.000 | 0.000 | 0.000 | -0.027 | 0.000 | 0.103 |
| 123.5 | A′ | -0.489 | -0.387 | -0.137 | 0.000 | -0.031 | 0.000 |
| 125.5 | A′ | 0.196 | 0.169 | 0.003 | 0.000 | 0.029 | 0.000 |
| 125.5 | A″ | 0.000 | 0.000 | 0.000 | 0.060 | 0.000 | -0.085 |
| 130.1 | A″ | 0.000 | 0.000 | 0.000 | -0.135 | 0.000 | 0.172 |
| 131.2 | A′ | 0.002 | -0.036 | -0.015 | 0.000 | -0.030 | 0.000 |
| 133.4 | A″ | 0.000 | 0.000 | 0.000 | -0.036 | 0.000 | -0.038 |
| 135.9 | A″ | 0.000 | 0.000 | 0.000 | -0.035 | 0.000 | 0.068 |
| 137.3 | A″ | 0.000 | 0.000 | 0.000 | 0.190 | 0.000 | 0.183 |
| 138.7 | A′ | -0.431 | -0.436 | -0.121 | 0.000 | -0.049 | 0.000 |
| 138.9 | A″ | 0.000 | 0.000 | 0.000 | -0.044 | 0.000 | 0.049 |
| 144.5 | A′ | -0.260 | -0.369 | -0.224 | 0.000 | -0.053 | 0.000 |
| 144.8 | A″ | 0.000 | 0.000 | 0.000 | -0.071 | 0.000 | 0.020 |
| 149.0 | A″ | 0.000 | 0.000 | 0.000 | -0.146 | 0.000 | -0.181 |
| 149.8 | A′ | -0.039 | 0.034 | -0.024 | 0.000 | 0.022 | 0.000 |
| 150.0 | A″ | 0.000 | 0.000 | 0.000 | 0.082 | 0.000 | -0.009 |
| 150.2 | A′ | -0.206 | -0.160 | -0.092 | 0.000 | 0.017 | 0.000 |
| 155.4 | A″ | 0.000 | 0.000 | 0.000 | -0.016 | 0.000 | 0.008 |
| 158.2 | A″ | 0.000 | 0.000 | 0.000 | -0.160 | 0.000 | -0.087 |
| 161.9 | A′ | 0.227 | -0.326 | -0.051 | 0.000 | -0.088 | 0.000 |
| 163.3 | A″ | 0.000 | 0.000 | 0.000 | 0.072 | 0.000 | 0.065 |
| 165.4 | A′ | 0.093 | -0.004 | 0.053 | 0.000 | 0.099 | 0.000 |
| 167.2 | A′ | -0.229 | 0.022 | -0.199 | 0.000 | 0.143 | 0.000 |
| 167.5 | A′ | 0.290 | -0.033 | 0.245 | 0.000 | -0.145 | 0.000 |
| 167.8 | A″ | 0.000 | 0.000 | 0.000 | 0.022 | 0.000 | 0.043 |
| 169.5 | A″ | 0.000 | 0.000 | 0.000 | -0.102 | 0.000 | -0.138 |
| 171.5 | A′ | -0.173 | -0.050 | -0.341 | 0.000 | -0.039 | 0.000 |
| 175.2 | A″ | 0.000 | 0.000 | 0.000 | 0.079 | 0.000 | 0.086 |
| 177.0 | A′ | 0.098 | -0.098 | -0.013 | 0.000 | -0.038 | 0.000 |
| 178.1 | A″ | 0.000 | 0.000 | 0.000 | -0.047 | 0.000 | 0.017 |
| 181.4 | A′ | 0.569 | -0.547 | 0.197 | 0.000 | -0.225 | 0.000 |
| 183.7 | A′ | 0.267 | -0.150 | 0.056 | 0.000 | -0.016 | 0.000 |
| 184.2 | A″ | 0.000 | 0.000 | 0.000 | 0.170 | 0.000 | -0.092 |
| 184.8 | A′ | -0.137 | -0.083 | -0.282 | 0.000 | -0.013 | 0.000 |
| 189.4 | A′ | 0.172 | -0.299 | -0.026 | 0.000 | 0.062 | 0.000 |
| 190.0 | A″ | 0.000 | 0.000 | 0.000 | -0.043 | 0.000 | -0.034 |
| 193.3 | A′ | -0.283 | 0.257 | 0.017 | 0.000 | -0.096 | 0.000 |
| 195.1 | A″ | 0.000 | 0.000 | 0.000 | 0.193 | 0.000 | 0.076 |
| 197.1 | A″ | 0.000 | 0.000 | 0.000 | 0.197 | 0.000 | 0.117 |
| 197.7 | A′ | 0.116 | -0.059 | -0.030 | 0.000 | 0.042 | 0.000 |
| 204.1 | A″ | 0.000 | 0.000 | 0.000 | 0.081 | 0.000 | 0.010 |
| 206.1 | A″ | 0.000 | 0.000 | 0.000 | -0.300 | 0.000 | -0.014 |
| 206.1 | A′ | -0.359 | 0.164 | 0.165 | 0.000 | -0.119 | 0.000 |
| 207.0 | A′ | -0.500 | -0.126 | 0.274 | 0.000 | -0.275 | 0.000 |
| 215.9 | A′ | 0.260 | -0.308 | -0.044 | 0.000 | -0.064 | 0.000 |
| 217.1 | A′ | -0.661 | 1.247 | -0.168 | 0.000 | 0.415 | 0.000 |
| 220.7 | A″ | 0.000 | 0.000 | 0.000 | 0.142 | 0.000 | -0.019 |
| 221.5 | A′ | 0.457 | -0.259 | -0.213 | 0.000 | 0.017 | 0.000 |
| 221.9 | A″ | 0.000 | 0.000 | 0.000 | 0.227 | 0.000 | 0.253 |
| 225.7 | A″ | 0.000 | 0.000 | 0.000 | -0.320 | 0.000 | -0.125 |
| 231.0 | A′ | -0.525 | 0.082 | 0.530 | 0.000 | -0.288 | 0.000 |
| 232.5 | A″ | 0.000 | 0.000 | 0.000 | 0.698 | 0.000 | 0.360 |
| 233.3 | A′ | 0.698 | -0.132 | -0.904 | 0.000 | 0.587 | 0.000 |
| 235.2 | A″ | 0.000 | 0.000 | 0.000 | -1.052 | 0.000 | -0.522 |
| 236.8 | A″ | 0.000 | 0.000 | 0.000 | 0.775 | 0.000 | 0.346 |
| 237.4 | A′ | 0.560 | 0.518 | -0.411 | 0.000 | 0.380 | 0.000 |
| 240.4 | A″ | 0.000 | 0.000 | 0.000 | -0.110 | 0.000 | 0.111 |
| 240.7 | A′ | -0.253 | -0.392 | 0.209 | 0.000 | -0.181 | 0.000 |
| 243.4 | A′ | -0.894 | -0.069 | 0.776 | 0.000 | -0.625 | 0.000 |
| 247.1 | A′ | 0.030 | 0.134 | -0.222 | 0.000 | 0.221 | 0.000 |
| 247.6 | A″ | 0.000 | 0.000 | 0.000 | 0.149 | 0.000 | 0.060 |
| 253.9 | A′ | 0.149 | 0.120 | 0.152 | 0.000 | -0.035 | 0.000 |
| 257.5 | A′ | 0.023 | 0.038 | 0.310 | 0.000 | -0.360 | 0.000 |
| 266.7 | A″ | 0.000 | 0.000 | 0.000 | 0.111 | 0.000 | -0.134 |
| 267.8 | A′ | 0.190 | 0.082 | -0.456 | 0.000 | 0.373 | 0.000 |
| 269.8 | A′ | -0.096 | -0.189 | 0.117 | 0.000 | -0.082 | 0.000 |
| 273.8 | A″ | 0.000 | 0.000 | 0.000 | -0.394 | 0.000 | -0.182 |
| 275.8 | A′ | -0.077 | 0.433 | 0.244 | 0.000 | -0.245 | 0.000 |
| 284.3 | A″ | 0.000 | 0.000 | 0.000 | -0.106 | 0.000 | -0.018 |
| 288.5 | A′ | 0.143 | 0.032 | -0.344 | 0.000 | 0.331 | 0.000 |
| 407.6 | A″ | 0.000 | 0.000 | 0.000 | -0.205 | 0.000 | 0.368 |
| 408.2 | A″ | 0.000 | 0.000 | 0.000 | -0.004 | 0.000 | -0.019 |
| 461.2 | A″ | 0.000 | 0.000 | 0.000 | 0.195 | 0.000 | -0.471 |
| 462.6 | A′ | -0.599 | -0.594 | -0.256 | 0.000 | 0.159 | 0.000 |
| 467.6 | A″ | 0.000 | 0.000 | 0.000 | -0.063 | 0.000 | -0.042 |
| 468.8 | A′ | 0.782 | 0.433 | 0.247 | 0.000 | -0.066 | 0.000 |
| 497.1 | A′ | -0.504 | -0.765 | -0.268 | 0.000 | 0.083 | 0.000 |
| 507.6 | A′ | -0.218 | 0.352 | 0.046 | 0.000 | 0.178 | 0.000 |
| 565.7 | A′ | -3.622 | -3.478 | -4.715 | 0.000 | -0.410 | 0.000 |
| 572.3 | A′ | 1.649 | 1.582 | 2.381 | 0.000 | 0.234 | 0.000 |
| 573.1 | A″ | 0.000 | 0.000 | 0.000 | -0.009 | 0.000 | -0.276 |
| 574.1 | A′ | -3.066 | -3.061 | -4.522 | 0.000 | -0.571 | 0.000 |
| 578.0 | A′ | -0.868 | -0.831 | -1.051 | 0.000 | -0.040 | 0.000 |
| 579.0 | A″ | 0.000 | 0.000 | 0.000 | -0.036 | 0.000 | 0.140 |
| 587.4 | A′ | 2.803 | 2.045 | 1.892 | 0.000 | -0.281 | 0.000 |
| 589.2 | A′ | 1.607 | 1.754 | 1.170 | 0.000 | -0.091 | 0.000 |
| 590.4 | A′ | 0.172 | 0.877 | 0.317 | 0.000 | 0.101 | 0.000 |
| 591.7 | A″ | 0.000 | 0.000 | 0.000 | -0.020 | 0.000 | -0.399 |
| 593.3 | A′ | 4.011 | 4.309 | 3.105 | 0.000 | -0.385 | 0.000 |
| 594.4 | A″ | 0.000 | 0.000 | 0.000 | -0.012 | 0.000 | -0.060 |
| 594.8 | A′ | 0.149 | 0.125 | -0.147 | 0.000 | -0.024 | 0.000 |
| 596.1 | A″ | 0.000 | 0.000 | 0.000 | -0.004 | 0.000 | 0.111 |
| 599.6 | A′ | -0.773 | -0.620 | -0.281 | 0.000 | 0.076 | 0.000 |
| 600.8 | A″ | 0.000 | 0.000 | 0.000 | -0.022 | 0.000 | -0.114 |
| 603.3 | A″ | 0.000 | 0.000 | 0.000 | -0.014 | 0.000 | 1.213 |
| 605.9 | A′ | 0.694 | 0.704 | 0.494 | 0.000 | -0.285 | 0.000 |
| 606.6 | A″ | 0.000 | 0.000 | 0.000 | 0.040 | 0.000 | -0.683 |
| 611.8 | A′ | 0.184 | 0.184 | 0.087 | 0.000 | 0.128 | 0.000 |
| 613.4 | A′ | 0.677 | 0.660 | 0.286 | 0.000 | -0.003 | 0.000 |
| 617.0 | A″ | 0.000 | 0.000 | 0.000 | -0.065 | 0.000 | 0.208 |
| 620.7 | A″ | 0.000 | 0.000 | 0.000 | -0.528 | 0.000 | 0.768 |
| 626.2 | A′ | -0.059 | -0.062 | 0.239 | 0.000 | 0.102 | 0.000 |
| 634.8 | A′ | 0.529 | 0.483 | 0.739 | 0.000 | 0.104 | 0.000 |
| 654.6 | A′ | 0.001 | 0.065 | 0.447 | 0.000 | 0.106 | 0.000 |
| 673.0 | A′ | 0.569 | 0.653 | -0.044 | 0.000 | -0.285 | 0.000 |
| 676.1 | A′ | 1.524 | 1.376 | 1.261 | 0.000 | 0.167 | 0.000 |
| 676.6 | A″ | 0.000 | 0.000 | 0.000 | 0.069 | 0.000 | -0.206 |
| 704.2 | A′ | 0.143 | 0.092 | -0.370 | 0.000 | -0.047 | 0.000 |
| 704.9 | A″ | 0.000 | 0.000 | 0.000 | 0.337 | 0.000 | -0.707 |
| 744.2 | A′ | 1.328 | 1.250 | 1.067 | 0.000 | 0.072 | 0.000 |

#### The lines of a powder

A powder sees only a tensor's mean a and its anisotropy γ, summed in squares over any partners. The activity, here for each primitive cell, is 45a² + 7γ², and the depolarisation ratio is 3γ²/(45a² + 4γ²), which is 0.75 unless the mode keeps the whole symmetry. For the strongest line, at 566 cm⁻¹ (A′), a² = 15.5112 and γ² = 1.8774 Å⁴/amu, so 45a² + 7γ² = 711.15. A line's area is the activity times (ν₀ − ν)⁴ (n + 1)/ν, where ν₀ is the laser's 18,797 cm⁻¹ and n is the mode's occupation, here 0.071 at 300 K. These modes include polar ones. Light that is sent straight back makes a wave along its own path, whose field mixes those modes and moves some of their scattering to other frequencies. So the waves were found for 300 directions, and each one's scattering was shared among the modes that it is made of, with a weight of 1/(1 + (Δ/15 cm⁻¹)⁴) for its distance Δ from each. That usually lowers a polar line's activity, and mixing can raise it. The depolarisation ratios are those of the plain tensors. For this line the activity that is seen becomes 718.29. As the share of the light that is sent straight back, this line's is 134 × 10⁻⁹ per cm and steradian.

| cm⁻¹ | Symmetry | a² | γ² | Activity (Å⁴/amu) | Activity seen | Depolarisation | Area (strongest = 100) | Kinetic energy and motion |
| --- | --- | --- | --- | --- | --- | --- | --- | --- |
| 39.5 | A″ | 0 | 0.0001 | 0.0006 | 0.0006 | 0.75 | 0.0 | Bi 61%, F 25% |
| 39.7 | A′ | 0.0001 | 0.0010 | 0.0100 | 0.0097 | 0.42 | 0.1 | Bi 66%, F 26% |
| 48.3 | A″ | 0 | 0.0199 | 0.139 | 0.139 | 0.75 | 1.1 | Bi 63%, F 32% |
| 50.2 | A′ | 0.0004 | 0.0439 | 0.326 | 0.327 | 0.68 | 2.5 | Bi 55%, F 26% |
| 52.3 | A″ | 0 | 0.0015 | 0.0105 | 0.0105 | 0.75 | 0.1 | Bi 67%, F 19%; turns Bi₃TaF₂₀ groups |
| 55.7 | A′ | 0.0002 | 0.0022 | 0.0224 | 0.0224 | 0.42 | 0.1 | Bi 71%, F 26% |
| 56.3 | A′ | 0 | 0.0004 | 0.0040 | 0.0042 | 0.49 | 0.0 | Bi 53%, F 23% |
| 57.5 | A″ | 0 | 0.0007 | 0.0051 | 0.0054 | 0.75 | 0.0 | Bi 67%, F 20%; turns Bi₃SbF₂₀ groups |
| 59.1 | A′ | 0.0020 | 0.0279 | 0.287 | 0.286 | 0.41 | 1.6 | Bi 50%, F 30%, Ta 20%; turns Bi₃TaF₂₀ groups |
| 60.2 | A′ | 0.0020 | 0.0264 | 0.276 | 0.284 | 0.40 | 1.5 | Bi 67%, F 26%; bends Bi₃SbF₂₀ groups |
| 61.5 | A″ | 0 | 0.0005 | 0.0037 | 0.0038 | 0.75 | 0.0 | Bi 76%, F 24% |
| 65.7 | A′ | 0.0008 | 0.0006 | 0.0395 | 0.0395 | 0.05 | 0.2 | Bi 39%, Ta 32%, F 29%; bends Bi₃TaF₂₀ groups |
| 70.5 | A′ | 0.0037 | 0.0063 | 0.210 | 0.217 | 0.10 | 0.9 | F 41%, Sb 37%, Bi 22%; bends Bi₃SbF₂₀ groups |
| 73.7 | A″ | 0 | 0.0789 | 0.552 | 0.551 | 0.75 | 2.1 | F 85%, Bi 15% |
| 78.3 | A″ | 0 | 0.0039 | 0.0270 | 0.0283 | 0.75 | 0.1 | F 92% |
| 86.7 | A″ | 0 | 0.0008 | 0.0055 | 0.0047 | 0.75 | 0.0 | F 97% |
| 87.9 | A″ | 0 | 0.0317 | 0.222 | 0.392 | 0.75 | 1.1 | F 95%; bends Bi₃SbF₂₀ groups |
| 88.4 | A′ | 0.0005 | 0.0015 | 0.0345 | 0.0382 | 0.15 | 0.1 | F 98% |
| 90.2 | A″ | 0 | 0.190 | 1.33 | 1.16 | 0.75 | 3.0 | F 99% |
| 93.7 | A″ | 0 | 0.0031 | 0.0219 | 0.0294 | 0.75 | 0.1 | F 87%; bends Bi₃TaF₂₀ groups |
| 94.7 | A′ | 0.0002 | 0.0018 | 0.0195 | 0.0222 | 0.37 | 0.1 | F 98% |
| 100.1 | A′ | 0.0004 | 0.0032 | 0.0413 | 0.256 | 0.31 | 0.5 | F 89% |
| 100.2 | A″ | 0 | 0.0225 | 0.158 | 0.150 | 0.75 | 0.3 | F 85%; bends Bi₃SbF₂₀ groups |
| 101.5 | A″ | 0 | 0.0129 | 0.0903 | 0.153 | 0.75 | 0.3 | F 88%; bends Bi₃TaF₂₀ groups |
| 102.1 | A′ | 0.0231 | 0.0245 | 1.21 | 1.46 | 0.06 | 3.0 | F 69%, Bi 26% |
| 106.1 | A′ | 0.0447 | 0.121 | 2.85 | 2.33 | 0.15 | 4.5 | F 91% |
| 111.6 | A′ | 0.0086 | 0.0169 | 0.505 | 0.513 | 0.11 | 0.9 | F 70%, Bi 19% |
| 112.8 | A″ | 0 | 0.0002 | 0.0013 | 0.0049 | 0.75 | 0.0 | F 81%, Bi 15% |
| 113.7 | A′ | 0.0047 | 0.0137 | 0.309 | 0.409 | 0.15 | 0.7 | F 57%, Bi 40% |
| 118.5 | A′ | 0.295 | 0.173 | 14.5 | 15.2 | 0.04 | 23.9 | F 69%, Bi 24%; bends Bi₃SbF₂₀ groups |
| 121.4 | A″ | 0 | 0.416 | 2.92 | 2.79 | 0.75 | 4.2 | F 54%, Bi 38% |
| 122.8 | A″ | 0 | 0.0341 | 0.238 | 0.298 | 0.75 | 0.4 | F 77%, Bi 20% |
| 123.5 | A′ | 0.114 | 0.101 | 5.85 | 4.14 | 0.05 | 6.1 | F 76%, Bi 18%; bends Bi₃SbF₂₀ groups |
| 125.5 | A′ | 0.0150 | 0.0353 | 0.920 | 1.41 | 0.13 | 2.0 | F 71%, Bi 22%; bends Bi₃TaF₂₀ groups |
| 125.5 | A″ | 0 | 0.0326 | 0.228 | 0.587 | 0.75 | 0.8 | F 79% |
| 130.1 | A″ | 0 | 0.143 | 1.00 | 0.840 | 0.75 | 1.1 | F 81% |
| 131.2 | A′ | 0.0003 | 0.0038 | 0.0387 | 0.0377 | 0.42 | 0.0 | F 82% |
| 133.4 | A″ | 0 | 0.0084 | 0.0586 | 0.190 | 0.75 | 0.2 | F 62%, Bi 27% |
| 135.9 | A″ | 0 | 0.0175 | 0.122 | 0.703 | 0.75 | 0.9 | F 86%; bends Bi₃TaF₂₀ groups |
| 137.3 | A″ | 0 | 0.209 | 1.46 | 1.37 | 0.75 | 1.7 | F 92%; bends Bi₃TaF₂₀ groups |
| 138.7 | A′ | 0.109 | 0.105 | 5.62 | 5.62 | 0.06 | 6.7 | F 88% |
| 138.9 | A″ | 0 | 0.0130 | 0.0912 | 0.227 | 0.75 | 0.3 | F 95% |
| 144.5 | A′ | 0.0808 | 0.0255 | 3.81 | 2.15 | 0.02 | 2.4 | F 88%; bends Bi₃TaF₂₀ groups |
| 144.8 | A″ | 0 | 0.0162 | 0.113 | 0.261 | 0.75 | 0.3 | F 94%; bends Bi₃SbF₂₀ groups |
| 149.0 | A″ | 0 | 0.162 | 1.14 | 1.16 | 0.75 | 1.2 | F 89% |
| 149.8 | A′ | 0.0001 | 0.0059 | 0.0454 | 0.0719 | 0.63 | 0.1 | F 80%, Bi 16% |
| 150.0 | A″ | 0 | 0.0205 | 0.143 | 0.402 | 0.75 | 0.4 | F 93% |
| 150.2 | A′ | 0.0233 | 0.0108 | 1.12 | 0.949 | 0.03 | 1.0 | F 91%; bends Bi₃SbF₂₀ groups |
| 155.4 | A″ | 0 | 0.0009 | 0.0063 | 0.182 | 0.75 | 0.2 | F 93%; bends Bi₃TaF₂₀ groups |
| 158.2 | A″ | 0 | 0.0994 | 0.696 | 0.655 | 0.75 | 0.6 | F 93%; bends Bi₃SbF₂₀ groups |
| 161.9 | A′ | 0.0025 | 0.252 | 1.88 | 1.40 | 0.68 | 1.3 | F 92%; bends Bi₃TaF₂₀ groups |
| 163.3 | A″ | 0 | 0.0283 | 0.198 | 0.524 | 0.75 | 0.5 | F 88% |
| 165.4 | A′ | 0.0022 | 0.0366 | 0.356 | 0.581 | 0.45 | 0.5 | F 89% |
| 167.2 | A′ | 0.0182 | 0.118 | 1.64 | 1.35 | 0.27 | 1.2 | F 86% |
| 167.5 | A′ | 0.0280 | 0.155 | 2.34 | 2.49 | 0.25 | 2.2 | F 93% |
| 167.8 | A″ | 0 | 0.0070 | 0.0488 | 0.109 | 0.75 | 0.1 | F 95%; bends Bi₃TaF₂₀ groups |
| 169.5 | A″ | 0 | 0.0886 | 0.620 | 0.647 | 0.75 | 0.5 | F 97%; bends Bi₃SbF₂₀ groups |
| 171.5 | A′ | 0.0353 | 0.0687 | 2.07 | 2.38 | 0.11 | 2.0 | F 95% |
| 175.2 | A″ | 0 | 0.0411 | 0.287 | 0.310 | 0.75 | 0.2 | F 92% |
| 177.0 | A′ | 0 | 0.0331 | 0.233 | 0.480 | 0.75 | 0.4 | F 88% |
| 178.1 | A″ | 0 | 0.0074 | 0.0518 | 0.939 | 0.75 | 0.7 | F 89% |
| 181.4 | A′ | 0.0053 | 1.12 | 8.08 | 4.37 | 0.71 | 3.3 | F 93%; bends Bi₃SbF₂₀ groups |
| 183.7 | A′ | 0.0033 | 0.132 | 1.07 | 1.68 | 0.58 | 1.2 | F 94% |
| 184.2 | A″ | 0 | 0.112 | 0.787 | 1.41 | 0.75 | 1.0 | F 88% |
| 184.8 | A′ | 0.0280 | 0.0322 | 1.48 | 2.16 | 0.07 | 1.6 | F 88% |
| 189.4 | A′ | 0.0026 | 0.180 | 1.37 | 1.06 | 0.65 | 0.7 | F 88% |
| 190.0 | A″ | 0 | 0.0089 | 0.0626 | 0.268 | 0.75 | 0.2 | F 95% |
| 193.3 | A′ | 0 | 0.247 | 1.73 | 1.30 | 0.75 | 0.9 | F 80%, Bi 16% |
| 195.1 | A″ | 0 | 0.129 | 0.901 | 0.862 | 0.75 | 0.6 | F 87% |
| 197.1 | A″ | 0 | 0.158 | 1.11 | 1.27 | 0.75 | 0.8 | F 91% |
| 197.7 | A′ | 0.0001 | 0.0316 | 0.225 | 0.364 | 0.73 | 0.2 | F 95% |
| 204.1 | A″ | 0 | 0.0200 | 0.140 | 0.484 | 0.75 | 0.3 | F 98% |
| 206.1 | A″ | 0 | 0.270 | 1.89 | 2.22 | 0.75 | 1.4 | F 94%; bends Bi₃SbF₂₀ groups |
| 206.1 | A′ | 0.0001 | 0.317 | 2.22 | 2.10 | 0.75 | 1.3 | F 94% |
| 207.0 | A′ | 0.0137 | 0.677 | 5.35 | 4.24 | 0.61 | 2.6 | F 92% |
| 215.9 | A′ | 0.0009 | 0.255 | 1.83 | 4.91 | 0.72 | 2.8 | F 92%; bends Bi₃SbF₂₀ groups |
| 217.1 | A′ | 0.0194 | 3.46 | 25.1 | 13.2 | 0.71 | 7.5 | F 95%; bends Bi₃TaF₂₀ groups |
| 220.7 | A″ | 0 | 0.0616 | 0.431 | 0.696 | 0.75 | 0.4 | F 95% |
| 221.5 | A′ | 0 | 0.483 | 3.38 | 6.23 | 0.75 | 3.4 | F 92%; bends Bi₃SbF₂₀ groups |
| 221.9 | A″ | 0 | 0.347 | 2.43 | 4.19 | 0.75 | 2.3 | F 98% |
| 225.7 | A″ | 0 | 0.355 | 2.49 | 4.39 | 0.75 | 2.3 | F 94%; bends Bi₃TaF₂₀ groups |
| 231.0 | A′ | 0.0008 | 1.09 | 7.67 | 7.49 | 0.74 | 3.8 | F 95% |
| 232.5 | A″ | 0 | 1.85 | 12.9 | 14.8 | 0.75 | 7.5 | F 94% |
| 233.3 | A′ | 0.0127 | 2.96 | 21.3 | 21.9 | 0.72 | 11.0 | F 97% |
| 235.2 | A″ | 0 | 4.14 | 29.0 | 29.1 | 0.75 | 14.5 | F 97%; bends Bi₃SbF₂₀ groups |
| 236.8 | A″ | 0 | 2.16 | 15.1 | 15.2 | 0.75 | 7.5 | F 96%; bends Bi₃TaF₂₀ groups |
| 237.4 | A′ | 0.0495 | 1.34 | 11.6 | 6.66 | 0.53 | 3.3 | F 90%; bends Bi₃TaF₂₀ groups |
| 240.4 | A″ | 0 | 0.0735 | 0.515 | 0.588 | 0.75 | 0.3 | F 98%; bends Bi₃SbF₂₀ groups |
| 240.7 | A′ | 0.0211 | 0.395 | 3.72 | 3.09 | 0.47 | 1.5 | F 92%; bends Bi₃TaF₂₀ groups |
| 243.4 | A′ | 0.0039 | 3.26 | 23.0 | 19.2 | 0.74 | 9.0 | F 94%; bends Bi₃TaF₂₀ groups |
| 247.1 | A′ | 0.0004 | 0.247 | 1.75 | 2.16 | 0.74 | 1.0 | F 97%; bends Bi₃TaF₂₀ groups |
| 247.6 | A″ | 0 | 0.0773 | 0.541 | 1.01 | 0.75 | 0.5 | F 97%; bends Bi₃TaF₂₀ groups |
| 253.9 | A′ | 0.0196 | 0.0046 | 0.916 | 1.30 | 0.02 | 0.6 | F 97%; bends Bi₃SbF₂₀ groups |
| 257.5 | A′ | 0.0153 | 0.466 | 3.95 | 3.72 | 0.55 | 1.6 | F 95%; bends Bi₃TaF₂₀ groups |
| 266.7 | A″ | 0 | 0.0911 | 0.638 | 1.70 | 0.75 | 0.7 | F 80%, Sb 17%; bends Bi₃SbF₂₀ groups |
| 267.8 | A′ | 0.0037 | 0.776 | 5.60 | 3.71 | 0.71 | 1.5 | F 87%; bends Bi₃SbF₂₀ groups |
| 269.8 | A′ | 0.0031 | 0.0943 | 0.800 | 1.38 | 0.55 | 0.6 | F 98%; bends Bi₃SbF₂₀ groups |
| 273.8 | A″ | 0 | 0.564 | 3.95 | 4.01 | 0.75 | 1.6 | F 99%; bends Bi₃SbF₂₀ groups |
| 275.8 | A′ | 0.0400 | 0.380 | 4.46 | 4.38 | 0.34 | 1.7 | F 72%, Sb 23% |
| 284.3 | A″ | 0 | 0.0350 | 0.245 | 0.244 | 0.75 | 0.1 | F 100%; bends Bi₃TaF₂₀ groups |
| 288.5 | A′ | 0.0032 | 0.524 | 3.81 | 3.78 | 0.70 | 1.4 | F 99%; bends Bi₃TaF₂₀ groups |
| 407.6 | A″ | 0 | 0.532 | 3.73 | 3.36 | 0.75 | 0.7 | F 99%; stretches Bi–F out of phase |
| 408.2 | A″ | 0 | 0.0012 | 0.0083 | 0.503 | 0.75 | 0.1 | F 99%; stretches Bi–F out of phase |
| 461.2 | A″ | 0 | 0.779 | 5.46 | 6.36 | 0.75 | 1.2 | F 99% |
| 462.6 | A′ | 0.233 | 0.192 | 11.8 | 9.94 | 0.05 | 1.8 | F 99%; stretches Bi–F |
| 467.6 | A″ | 0 | 0.0172 | 0.120 | 2.14 | 0.75 | 0.4 | F 98% |
| 468.8 | A′ | 0.238 | 0.235 | 12.3 | 6.97 | 0.06 | 1.2 | F 98%; stretches Bi–F |
| 497.1 | A′ | 0.263 | 0.207 | 13.3 | 11.2 | 0.05 | 1.9 | F 97%; stretches Ta–F symmetrically |
| 507.6 | A′ | 0.0036 | 0.340 | 2.54 | 3.67 | 0.67 | 0.6 | F 97%; stretches Sb–F symmetrically |
| 565.7 | A′ | 15.5 | 1.88 | 711 | 718 | 0.01 | 100.0 | F 99%; stretches Bi–F |
| 572.3 | A′ | 3.50 | 0.754 | 163 | 174 | 0.01 | 23.8 | F 99%; stretches Bi–F |
| 573.1 | A″ | 0 | 0.229 | 1.61 | 71.5 | 0.75 | 9.8 | F 99%; stretches Bi–F |
| 574.1 | A′ | 12.6 | 3.11 | 589 | 513 | 0.02 | 70.0 | F 98%; stretches Bi–F |
| 578.0 | A′ | 0.841 | 0.0463 | 38.2 | 36.1 | 0.00 | 4.9 | F 99%; stretches Bi–F |
| 579.0 | A″ | 0 | 0.0627 | 0.439 | 0.494 | 0.75 | 0.1 | F 99%; stretches Bi–F |
| 587.4 | A′ | 5.05 | 0.951 | 234 | 240 | 0.01 | 31.8 | F 95%; stretches Bi–F |
| 589.2 | A′ | 2.28 | 0.302 | 105 | 79.6 | 0.01 | 10.5 | F 93%; stretches Bi–F |
| 590.4 | A′ | 0.208 | 0.446 | 12.5 | 19.3 | 0.12 | 2.5 | F 94%; stretches Bi–F |
| 591.7 | A″ | 0 | 0.480 | 3.36 | 43.8 | 0.75 | 5.7 | F 94%; stretches Bi–F |
| 593.3 | A′ | 14.5 | 1.63 | 664 | 583 | 0.01 | 76.3 | F 93%; stretches Bi–F |
| 594.4 | A″ | 0 | 0.0111 | 0.0776 | 23.7 | 0.75 | 3.1 | F 93%; stretches Bi–F |
| 594.8 | A′ | 0.0018 | 0.0825 | 0.658 | 14.5 | 0.60 | 1.9 | F 93%; stretches Bi–F out of phase |
| 596.1 | A″ | 0 | 0.0369 | 0.259 | 0.746 | 0.75 | 0.1 | F 91%; stretches Bi–F out of phase |
| 599.6 | A′ | 0.311 | 0.208 | 15.5 | 12.9 | 0.04 | 1.7 | F 91%; stretches Bi–F out of phase |
| 600.8 | A″ | 0 | 0.0403 | 0.282 | 0.867 | 0.75 | 0.1 | F 92%; stretches Bi–F out of phase |
| 603.3 | A″ | 0 | 4.41 | 30.9 | 30.5 | 0.75 | 3.9 | F 90%; stretches Bi–F out of phase |
| 605.9 | A′ | 0.397 | 0.286 | 19.9 | 15.4 | 0.05 | 2.0 | F 86%; stretches Bi–F out of phase |
| 606.6 | A″ | 0 | 1.40 | 9.83 | 11.0 | 0.75 | 1.4 | F 89%; stretches Bi–F out of phase |
| 611.8 | A′ | 0.0230 | 0.0586 | 1.44 | 9.68 | 0.14 | 1.2 | F 86%; stretches Bi–F out of phase |
| 613.4 | A′ | 0.293 | 0.146 | 14.2 | 9.52 | 0.03 | 1.2 | F 86%; stretches Bi–F out of phase |
| 617.0 | A″ | 0 | 0.142 | 0.995 | 1.21 | 0.75 | 0.1 | F 85%; stretches Bi–F out of phase |
| 620.7 | A″ | 0 | 2.60 | 18.2 | 15.2 | 0.75 | 1.9 | F 86%; stretches Bi–F out of phase |
| 626.2 | A′ | 0.0015 | 0.121 | 0.913 | 1.49 | 0.66 | 0.2 | F 85%; stretches Bi–F out of phase |
| 634.8 | A′ | 0.341 | 0.0881 | 16.0 | 16.1 | 0.02 | 1.9 | F 95%; stretches Sb–F |
| 654.6 | A′ | 0.0292 | 0.208 | 2.77 | 5.02 | 0.29 | 0.6 | F 85%; stretches Ta–F out of phase |
| 673.0 | A′ | 0.154 | 0.679 | 11.7 | 16.7 | 0.21 | 1.9 | F 95%; stretches Ta–F out of phase |
| 676.1 | A′ | 1.92 | 0.135 | 87.5 | 59.5 | 0.00 | 6.6 | F 89%; stretches Sb–F |
| 676.6 | A″ | 0 | 0.141 | 0.990 | 18.2 | 0.75 | 2.0 | F 84%, Sb 16%; stretches Sb–F out of phase |
| 704.2 | A′ | 0.0020 | 0.246 | 1.82 | 4.75 | 0.69 | 0.5 | F 78%, Sb 22%; stretches Sb–F out of phase |
| 704.9 | A″ | 0 | 1.84 | 12.9 | 8.69 | 0.75 | 0.9 | F 90%; stretches Ta–F out of phase |
| 744.2 | A′ | 1.48 | 0.0695 | 66.9 | 67.7 | 0.00 | 6.6 | F 97%; stretches Ta–F symmetrically |

The Raman tensors are static ones, which hold for a laser well below the crystal's electronic transitions. On its k-mesh, r²SCAN+rVV10 gives a gap of 2.65 eV and a smallest direct gap of 2.67 eV. The r²SCAN run for the field gives a gap of 2.66 eV on its own mesh. HSE06 gives 4.06 eV, on the mesh of its run in a field. The laser's 2.33 eV is 0.32 eV below the smallest calculated gap, where the approach to resonance can already strengthen some lines more than others.

These gaps are only a guide to where absorption starts, since semilocal functionals tend to make gaps too small, a k-mesh can miss the band edges, and excitons are left out. The modes' frequencies and symmetries don't depend on the laser, but the strengths are those of scattering far from resonance, and a spectrum measured with this laser may have different ones.

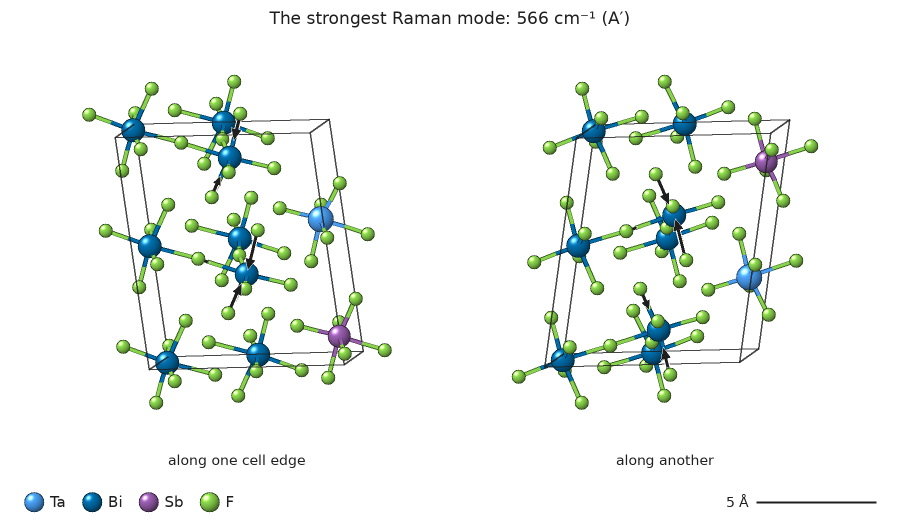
The strongest Raman mode of ordering F1-3 (Cm), at 566 cm⁻¹ (A′). Its kinetic energy and motion: F 99%; stretches Bi–F. The arrows give the atoms' displacements, much enlarged and seen along two edges of the cell. Those under 15% of the largest are left out.

With each line a Lorentzian of 6 cm⁻¹, an assumed width, the spectrum's peaks are as follows, in % of the tallest.

| cm⁻¹ | Height |
| --- | --- |
| 50 | 3.4 |
| 60 | 3.4 |
| 73 | 2.8 |
| 90 | 4.2 |
| 106 | 7.2 |
| 119 | 25.7 |
| 138 | 9.7 |
| 148 | 4.5 |
| 168 | 5.6 |
| 183 | 6.4 |
| 195 | 3.4 |
| 207 | 6.6 |
| 217 | 12.4 |
| 221 | 11.3 |
| 234 | 33.6 |
| 257 | 3.3 |
| 268 | 3.4 |
| 274 | 3.5 |
| 288 | 1.7 |
| 408 | 0.9 |
| 462 | 3.0 |
| 468 | 2.2 |
| 497 | 2.1 |
| 508 | 1.2 |
| 566 | 99.9 |
| 574 | 100.0 |
| 593 | 87.8 |
| 620 | 4.2 |
| 634 | 2.9 |
| 654 | 1.3 |
| 676 | 8.5 |
| 704 | 1.5 |
| 744 | 5.9 |

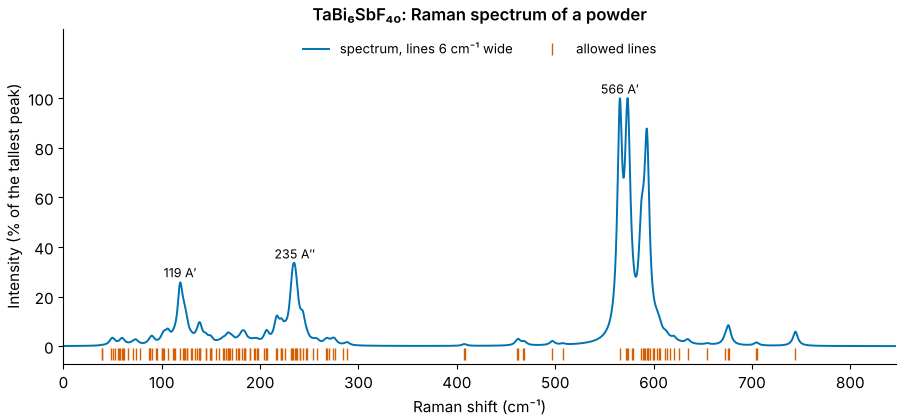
The Stokes Raman spectrum of a powder of ordering F1-3 (Cm), for a laser at 532 nm and 300 K, with resonance left out, with an assumed width of 6 cm⁻¹. The ticks mark every real line that symmetry allows.

#### Error bars

The program's estimate of 0.34 Å² is 4% of the largest slope, 9.39 Å². An area goes as a slope's square, so the strongest lines' areas are within about 8%, and weak lines' less well.

The error bars are numerical, and rounded up. They leave out the functional's own error, which is usually the larger, and all effects of temperature.

### Ordering F1-1 (P1)

#### The Raman tensors

A vibration scatters light if it changes the polarisability. The modes are from r²SCAN+rVV10. Third-order perturbation theory in r²SCAN, in our DFT code, gives how a shift of each atom changes the cell's polarisability. It also gives an estimate of its own error.

It returned these slopes of the polarisability in Å², for a shift of each atom along each axis, and 0.0515 Å² as its estimate of any one's error. They were then made to sum to zero over the atoms, and averaged over the symmetry.

| Atom | Shift | xx | yy | zz | yz | xz | xy |
| --- | --- | --- | --- | --- | --- | --- | --- |
| F1 | x | -0.8855 | 0.1299 | -0.7698 | -0.2827 | -0.1104 | 0.1084 |
| F1 | y | 1.9383 | 0.7058 | 1.6407 | 0.8799 | -0.3306 | 0.3005 |
| F1 | z | -0.5354 | 0.1539 | -0.8790 | 0.2017 | -0.1892 | -0.0676 |
| F2 | x | -0.4971 | -0.3265 | -0.1499 | 0.1072 | 0.1904 | -0.3671 |
| F2 | y | -0.0904 | -0.4824 | -0.4308 | -0.0312 | -0.0202 | -0.0216 |
| F2 | z | 0.1423 | 0.4771 | 0.0704 | -0.1289 | -0.1071 | -0.0083 |
| F3 | x | -7.6069 | -4.7105 | -2.8495 | 0.1055 | 0.2333 | -0.7191 |
| F3 | y | -1.3206 | -1.4460 | -0.5709 | 0.5012 | 0.0916 | -1.8512 |
| F3 | z | 1.5062 | 2.1719 | 2.0970 | -0.1656 | -1.5196 | 0.0695 |
| F4 | x | 1.6234 | 0.5478 | 0.6645 | -0.1240 | 0.5976 | -1.4856 |
| F4 | y | -4.1050 | -9.0959 | -4.3942 | 0.9152 | 0.1876 | 0.4740 |
| F4 | z | 1.8494 | 2.1453 | 2.9379 | -1.8345 | 0.3891 | -0.1890 |
| F5 | x | 2.1215 | 0.7667 | 1.0209 | -0.1039 | 1.4903 | 0.5903 |
| F5 | y | 2.6248 | 4.1514 | 2.8634 | 2.1553 | -0.2530 | 0.3239 |
| F5 | z | 5.6682 | 5.2574 | 8.4781 | 1.1150 | 0.0826 | -0.0964 |
| F6 | x | 2.7824 | 2.2643 | 2.0934 | -0.0435 | 1.6433 | 0.7386 |
| F6 | y | 1.9701 | 3.4869 | 1.6327 | 1.3827 | 0.0614 | 0.2979 |
| F6 | z | 5.6548 | 6.2961 | 8.5743 | 0.3794 | 0.5358 | -0.2739 |
| F7 | x | 8.6733 | 4.8925 | 3.5573 | 0.3696 | 0.3054 | 0.2221 |
| F7 | y | 0.3346 | 1.1797 | 0.1880 | -0.6072 | 0.0751 | 1.6603 |
| F7 | z | -0.6044 | -1.4979 | -2.1955 | 0.0672 | 1.5336 | -0.1583 |
| F8 | x | -1.0943 | -0.8233 | -0.7678 | -0.1315 | -0.3832 | 1.1113 |
| F8 | y | 2.5435 | 4.2345 | 2.7303 | 0.4045 | -0.0115 | -0.3538 |
| F8 | z | -0.7106 | -0.6342 | -1.7131 | 0.9526 | -0.4064 | -0.1144 |
| F9 | x | 1.2913 | 1.3630 | 0.7347 | -0.0077 | 1.1323 | 0.2060 |
| F9 | y | 0.4053 | 2.0545 | 0.3744 | 0.9151 | -0.1412 | 0.4984 |
| F9 | z | 1.7844 | 2.4256 | 3.9688 | 0.2656 | 0.2226 | -0.1891 |
| F10 | x | -0.8699 | -0.2026 | -0.0174 | 0.1210 | -0.9900 | -0.8468 |
| F10 | y | -1.3157 | -1.3484 | -0.8508 | -0.9875 | 0.0392 | -0.4062 |
| F10 | z | -2.0825 | -1.4895 | -4.5735 | -0.2325 | -0.0072 | -0.2455 |
| F11 | x | -0.9349 | -0.4873 | -0.2306 | 0.0608 | -0.3521 | 1.3951 |
| F11 | y | 1.9397 | 5.8904 | 2.1257 | -0.4352 | -0.0583 | -0.6758 |
| F11 | z | -0.6454 | -1.1249 | -2.1583 | 1.4697 | -0.1494 | 0.2846 |
| F12 | x | -5.4363 | -1.8507 | -1.8315 | -0.1942 | 0.4534 | -0.4457 |
| F12 | y | -0.7714 | -0.4987 | -0.4725 | 0.3284 | 0.0048 | -1.4559 |
| F12 | z | 0.9445 | 0.5512 | 1.6210 | -0.2418 | -1.3048 | -0.0428 |
| F13 | x | 2.0413 | 1.9329 | 1.3632 | -0.1690 | 0.6334 | -1.6592 |
| F13 | y | -4.3186 | -8.2995 | -4.4094 | 0.8737 | 0.0867 | 0.7501 |
| F13 | z | 1.1365 | 1.4090 | 2.6376 | -1.9788 | 0.4874 | 0.0597 |
| F14 | x | -2.3025 | -1.5156 | -1.4743 | 0.0543 | -1.4840 | -0.4949 |
| F14 | y | -2.5526 | -3.5072 | -2.4034 | -1.6295 | 0.0402 | -0.2005 |
| F14 | z | -5.2339 | -5.3424 | -7.6807 | -0.6578 | -0.3071 | 0.0916 |
| F15 | x | 0.9956 | 0.7976 | 0.5290 | 0.1395 | 0.7592 | 0.6930 |
| F15 | y | 1.0962 | 1.7766 | 0.7848 | 0.9106 | 0.1116 | 0.4091 |
| F15 | z | 2.2770 | 2.8646 | 4.3702 | 0.1676 | -0.0785 | 0.0722 |
| F16 | x | 2.5323 | 1.4830 | 1.6353 | -0.0669 | 1.5763 | 0.3732 |
| F16 | y | 2.3237 | 3.3679 | 2.1862 | 1.3493 | -0.0547 | 0.1055 |
| F16 | z | 5.2818 | 5.0215 | 8.2032 | 0.3533 | 0.4220 | -0.1452 |
| F17 | x | 2.1683 | 1.8296 | 1.0849 | 0.1654 | 0.4757 | -1.8842 |
| F17 | y | -4.7104 | -8.3277 | -3.8282 | -0.5725 | 0.0344 | 1.0288 |
| F17 | z | 1.0580 | 0.5491 | 2.6446 | -1.3856 | 0.4228 | 0.2018 |
| F18 | x | -3.1054 | -1.2544 | -1.2977 | 0.1271 | 0.7296 | -0.3002 |
| F18 | y | -0.4333 | -0.1913 | -0.3014 | 0.0494 | 0.0853 | -0.1650 |
| F18 | z | 0.8422 | 0.4394 | 0.4672 | -0.0756 | -0.3986 | 0.0183 |
| F19 | x | -1.8448 | -1.8310 | -1.0453 | 0.2576 | -0.2158 | 2.1110 |
| F19 | y | 4.6091 | 8.4123 | 3.5305 | -0.3264 | -0.0958 | -0.8997 |
| F19 | z | -1.0903 | -1.4152 | -2.4257 | 2.0697 | -0.5094 | -0.0375 |
| F20 | x | -0.7347 | -0.8079 | -0.4125 | 0.2558 | -0.0508 | 0.3131 |
| F20 | y | 3.2468 | 5.1578 | 3.1614 | -0.5892 | 0.0654 | -0.3801 |
| F20 | z | -1.1627 | -1.1523 | -1.4920 | 0.7110 | -0.1037 | 0.1590 |
| F21 | x | -1.5446 | -0.6295 | -0.7212 | 0.0137 | -0.4209 | 1.5076 |
| F21 | y | 4.2261 | 8.1766 | 3.1335 | -0.6939 | -0.0477 | -0.1671 |
| F21 | z | -1.9512 | -2.0822 | -2.2322 | 1.8549 | -0.6491 | -0.0228 |
| F22 | x | 8.0920 | 3.8231 | 4.3667 | -0.4332 | -0.5190 | 0.8850 |
| F22 | y | 1.2081 | 1.7037 | 1.0660 | -0.6085 | 0.1162 | 1.7371 |
| F22 | z | -1.9954 | -1.3469 | -3.3400 | 0.5146 | 1.8195 | -0.1185 |
| F23 | x | -0.5198 | -0.5551 | -0.6335 | -0.1173 | -0.2071 | 0.2324 |
| F23 | y | -0.2725 | 0.2971 | 0.3593 | 0.1675 | 0.1031 | -0.0671 |
| F23 | z | 0.1630 | 0.0736 | -0.0512 | 0.2486 | -0.0560 | -0.0322 |
| F24 | x | 0.2650 | -0.2553 | 0.3783 | 0.0669 | -0.1365 | 0.0512 |
| F24 | y | 0.4055 | 1.5776 | 0.2861 | -0.2045 | -0.0611 | 0.0406 |
| F24 | z | -0.4011 | -0.1642 | -0.0714 | 0.0295 | 0.0770 | -0.0999 |
| F25 | x | -2.2429 | -1.5392 | -0.7667 | -0.2156 | -1.3295 | -0.8770 |
| F25 | y | -1.9433 | -3.6293 | -1.1835 | -1.5559 | -0.2253 | -0.8470 |
| F25 | z | -6.0671 | -5.9418 | -7.9353 | -0.3321 | -0.0702 | 0.0248 |
| F26 | x | -1.9580 | -1.1128 | -0.7342 | -0.1229 | -1.3724 | -0.6230 |
| F26 | y | -1.6089 | -3.1304 | -1.2645 | -1.4604 | -0.1118 | -0.7205 |
| F26 | z | -5.3247 | -4.6672 | -9.3840 | 0.1359 | -0.1144 | -0.1002 |
| F27 | x | -2.8781 | -1.6643 | -2.0677 | 0.0470 | -1.9871 | -0.5177 |
| F27 | y | -1.8392 | -2.9805 | -2.0746 | -1.5084 | -0.0819 | -0.2998 |
| F27 | z | -5.4605 | -4.8513 | -9.4719 | -0.2713 | -0.6127 | -0.0137 |
| F28 | x | -2.0907 | -0.9447 | -0.5474 | 0.0598 | -1.3735 | -0.5840 |
| F28 | y | -2.7257 | -3.7095 | -2.4581 | -1.6362 | 0.2254 | -0.5182 |
| F28 | z | -6.2005 | -5.5735 | -8.1329 | -0.7169 | -0.0803 | 0.0417 |
| F29 | x | 1.8239 | 0.8596 | 0.7829 | -0.1972 | 1.2236 | 0.4447 |
| F29 | y | 2.5973 | 3.9834 | 2.1774 | 1.4898 | -0.3374 | 0.5224 |
| F29 | z | 5.8742 | 5.4797 | 9.1063 | 0.2380 | 0.0338 | -0.1404 |
| F30 | x | -2.7709 | -1.9968 | -1.7018 | 0.2186 | -1.7242 | -0.7235 |
| F30 | y | -1.8778 | -2.9805 | -1.4772 | -0.9932 | 0.0135 | -0.2819 |
| F30 | z | -5.7142 | -5.4916 | -8.7019 | -0.0790 | -0.3239 | 0.2378 |
| F31 | x | 7.9351 | 4.4307 | 3.5340 | -0.2498 | -0.3415 | 0.5728 |
| F31 | y | 1.1939 | 1.4825 | 0.7729 | -0.4958 | 0.0400 | 1.8038 |
| F31 | z | -1.7694 | -1.7368 | -2.4664 | 0.1816 | 1.6680 | -0.0414 |
| F32 | x | 1.7127 | 0.6194 | 0.4528 | 0.1365 | 0.3918 | -1.5420 |
| F32 | y | -4.3829 | -8.1948 | -3.5003 | 0.2056 | 0.4245 | 0.0949 |
| F32 | z | 1.8081 | 1.4099 | 2.5352 | -1.3327 | 0.2245 | 0.2478 |
| F33 | x | -1.1817 | -0.6491 | -0.6302 | 0.0798 | -0.9762 | -0.1489 |
| F33 | y | -0.8527 | -1.4330 | -0.9016 | -0.6494 | -0.0634 | -0.0736 |
| F33 | z | -2.5171 | -2.4672 | -4.0519 | -0.0802 | -0.2322 | 0.1006 |
| F34 | x | -9.4751 | -4.0042 | -4.1346 | 0.0478 | 0.1232 | 0.1238 |
| F34 | y | -0.1537 | -1.1560 | -0.6010 | 0.0694 | -0.3269 | -1.5112 |
| F34 | z | 1.1512 | 0.8920 | 2.9816 | -0.3357 | -1.9619 | -0.0282 |
| F35 | x | 2.1593 | 1.3029 | 1.2807 | -0.0067 | 1.4047 | 0.5486 |
| F35 | y | 2.3711 | 3.2725 | 2.0336 | 1.5866 | -0.1003 | 0.2395 |
| F35 | z | 5.0122 | 4.6894 | 7.1612 | 0.5000 | 0.1611 | 0.0030 |
| F36 | x | 2.1856 | 1.5627 | 0.8550 | 0.2759 | 1.4218 | 1.0156 |
| F36 | y | 2.0106 | 3.6780 | 1.2546 | 1.5724 | 0.2516 | 0.8497 |
| F36 | z | 6.1400 | 6.2615 | 7.7531 | 0.4108 | 0.4577 | -0.0195 |
| F37 | x | -0.4005 | -0.0030 | -0.3593 | -0.1027 | 0.0172 | -0.0270 |
| F37 | y | -0.1366 | -0.2373 | 0.0717 | 0.3424 | -0.0291 | -0.2558 |
| F37 | z | 0.4290 | 0.3125 | -0.0523 | -0.2669 | 0.0452 | 0.0828 |
| F38 | x | -9.0342 | -3.6921 | -4.1759 | 0.1574 | -0.1097 | 0.0654 |
| F38 | y | -0.2165 | -0.9995 | -0.3889 | 0.6418 | -0.0443 | -1.5293 |
| F38 | z | 0.8546 | 1.0999 | 2.2579 | -0.2205 | -1.9174 | 0.0978 |
| F39 | x | 0.9091 | 0.3188 | -0.1693 | -0.0935 | -0.3345 | 0.3844 |
| F39 | y | 0.2599 | 0.4310 | 0.2993 | -0.1587 | -0.0023 | -0.0046 |
| F39 | z | -0.2740 | -0.4303 | 0.0825 | 0.0054 | 0.1684 | -0.0259 |
| F40 | x | 4.8301 | 2.9136 | 3.0388 | 0.2918 | -0.3266 | 0.5290 |
| F40 | y | 0.3198 | 0.7050 | 0.5054 | -0.2163 | 0.1814 | 0.9416 |
| F40 | z | -0.7676 | -0.8362 | -1.9406 | 0.0905 | 1.0524 | -0.0959 |
| Sb1 | x | 0.2747 | -0.9658 | -0.6224 | -0.2333 | -0.1171 | -0.6669 |
| Sb1 | y | -1.2632 | -0.2974 | -1.4924 | -1.6217 | 0.0517 | -0.5736 |
| Sb1 | z | 0.4517 | -0.4147 | 0.3486 | 0.0057 | 0.5375 | 0.0283 |
| Ta1 | x | 3.7900 | 0.4233 | 0.9483 | -0.3059 | -0.7717 | 0.3508 |
| Ta1 | y | -0.2502 | -4.3750 | -1.1558 | 0.6846 | -0.1764 | 1.2167 |
| Ta1 | z | 0.0182 | 0.0159 | 1.1449 | -0.6932 | 0.6194 | -0.0441 |
| Bi1 | x | -0.1381 | -0.4899 | 0.0120 | -0.7153 | -0.6995 | -0.3511 |
| Bi1 | y | -0.2648 | -1.2212 | 0.0773 | -0.1978 | -0.1041 | 0.0012 |
| Bi1 | z | -0.6431 | -0.2557 | 0.5733 | 0.4144 | -0.0156 | -0.0182 |
| Bi2 | x | 0.0608 | 0.0253 | -0.1523 | 0.5881 | 0.5018 | -0.4359 |
| Bi2 | y | -0.4420 | 1.6724 | 0.2153 | -1.3086 | 0.1749 | -0.5164 |
| Bi2 | z | -0.0296 | -0.9306 | 1.1391 | -0.5776 | 0.4176 | 0.2722 |
| Bi3 | x | 1.3613 | -0.0313 | 0.4647 | 0.1706 | 0.5503 | -0.0130 |
| Bi3 | y | -0.0375 | 1.1528 | 0.3147 | -0.3714 | 0.2550 | 0.0246 |
| Bi3 | z | 0.1729 | -0.3138 | 1.7011 | -0.6718 | -0.0215 | 0.1142 |
| Bi4 | x | 0.5333 | 0.0953 | 0.1400 | -0.0119 | 0.2304 | 0.0638 |
| Bi4 | y | 0.3346 | 0.0072 | 0.2889 | 1.1247 | 0.4171 | 0.3455 |
| Bi4 | z | 0.4917 | 0.8688 | -1.1007 | -0.1662 | -0.4115 | 0.0159 |
| Bi5 | x | -0.0944 | -0.2145 | -0.0070 | 0.0978 | 0.4140 | -0.5253 |
| Bi5 | y | -0.1729 | -0.3064 | -0.0210 | -0.1782 | -0.1406 | 0.3943 |
| Bi5 | z | -0.4706 | 0.4051 | -0.4185 | -0.0002 | 0.1584 | -0.2453 |
| Bi6 | x | -0.5208 | 0.1755 | -0.6673 | -0.0870 | -0.1655 | 0.6010 |
| Bi6 | y | 0.0990 | -0.7096 | 0.1064 | 0.4873 | -0.3197 | -0.2848 |
| Bi6 | z | 0.9391 | -1.1102 | -0.3859 | 0.0628 | 0.0112 | 0.3903 |

Summing over the atoms with a mode's eigenvector, over the roots of the masses, gives its Raman tensor, in Å²/√amu. A degenerate mode has one for each partner.

| cm⁻¹ | Symmetry | xx | yy | zz | yz | xz | xy |
| --- | --- | --- | --- | --- | --- | --- | --- |
| 39.1 | A | -0.016 | -0.019 | -0.006 | 0.010 | 0.002 | 0.009 |
| 39.6 | A | 0.015 | -0.005 | 0.016 | 0.018 | -0.007 | -0.004 |
| 48.8 | A | -0.001 | 0.003 | -0.002 | -0.034 | 0.062 | -0.001 |
| 49.7 | A | 0.041 | -0.012 | -0.139 | 0.063 | 0.036 | -0.036 |
| 52.2 | A | 0.030 | -0.018 | 0.004 | -0.011 | 0.007 | 0.015 |
| 55.0 | A | -0.011 | -0.037 | -0.015 | 0.031 | 0.000 | 0.046 |
| 57.2 | A | -0.008 | 0.028 | -0.084 | 0.028 | 0.026 | 0.038 |
| 57.4 | A | 0.036 | -0.040 | 0.065 | -0.026 | -0.034 | -0.016 |
| 59.5 | A | 0.018 | -0.040 | 0.033 | -0.022 | -0.010 | -0.076 |
| 60.7 | A | -0.049 | 0.014 | -0.023 | -0.019 | 0.004 | 0.052 |
| 62.5 | A | -0.021 | 0.033 | 0.004 | -0.007 | 0.028 | -0.015 |
| 63.2 | A | -0.019 | -0.007 | -0.028 | 0.028 | -0.008 | 0.029 |
| 70.5 | A | -0.093 | -0.017 | -0.069 | -0.001 | 0.016 | 0.007 |
| 75.2 | A | -0.122 | 0.114 | 0.014 | -0.055 | 0.073 | -0.052 |
| 79.8 | A | 0.029 | -0.018 | 0.042 | 0.003 | 0.003 | 0.004 |
| 84.6 | A | 0.019 | -0.008 | -0.017 | 0.003 | -0.024 | 0.027 |
| 88.5 | A | 0.049 | 0.052 | 0.067 | 0.027 | -0.061 | -0.015 |
| 88.7 | A | -0.012 | 0.046 | 0.016 | 0.014 | -0.044 | -0.031 |
| 90.8 | A | -0.046 | 0.056 | 0.025 | 0.068 | -0.100 | -0.030 |
| 94.6 | A | 0.105 | 0.093 | 0.087 | 0.009 | 0.037 | 0.007 |
| 95.9 | A | -0.070 | 0.004 | -0.057 | -0.003 | -0.014 | -0.006 |
| 100.0 | A | -0.058 | 0.009 | -0.019 | 0.020 | 0.051 | 0.002 |
| 100.6 | A | 0.125 | 0.020 | 0.043 | -0.047 | -0.002 | -0.028 |
| 102.4 | A | 0.020 | -0.015 | 0.006 | -0.020 | 0.026 | -0.018 |
| 103.5 | A | -0.088 | -0.021 | -0.056 | -0.041 | 0.047 | 0.017 |
| 104.8 | A | -0.243 | -0.159 | -0.224 | 0.033 | 0.023 | 0.144 |
| 112.2 | A | 0.017 | 0.204 | 0.082 | 0.001 | 0.020 | -0.027 |
| 113.0 | A | 0.471 | 0.386 | 0.157 | -0.040 | -0.026 | 0.096 |
| 114.9 | A | -0.184 | -0.122 | -0.058 | 0.064 | 0.061 | -0.059 |
| 119.5 | A | -0.671 | -0.582 | -0.251 | 0.039 | 0.083 | -0.146 |
| 120.6 | A | 0.078 | -0.480 | -0.096 | 0.066 | -0.030 | 0.046 |
| 122.7 | A | -0.107 | 0.344 | 0.037 | -0.013 | 0.026 | -0.094 |
| 123.1 | A | -0.260 | -0.263 | -0.043 | 0.027 | -0.075 | -0.034 |
| 124.9 | A | 0.089 | 0.246 | 0.102 | -0.012 | 0.010 | -0.030 |
| 126.2 | A | 0.068 | -0.098 | 0.042 | 0.001 | 0.049 | 0.052 |
| 130.5 | A | -0.024 | 0.161 | -0.024 | -0.009 | 0.043 | 0.033 |
| 132.1 | A | 0.066 | -0.005 | -0.080 | 0.028 | 0.003 | -0.019 |
| 134.4 | A | -0.253 | -0.066 | -0.010 | -0.028 | -0.017 | -0.013 |
| 134.9 | A | 0.094 | 0.088 | 0.017 | 0.044 | 0.016 | -0.032 |
| 137.3 | A | -0.263 | -0.125 | -0.067 | 0.007 | -0.108 | -0.005 |
| 139.6 | A | 0.371 | 0.390 | 0.108 | 0.134 | -0.011 | -0.106 |
| 141.4 | A | 0.204 | 0.017 | 0.034 | -0.091 | 0.165 | 0.002 |
| 142.9 | A | 0.164 | 0.192 | 0.073 | 0.033 | -0.021 | -0.016 |
| 145.1 | A | -0.044 | 0.133 | -0.002 | 0.046 | -0.089 | -0.072 |
| 145.7 | A | 0.126 | -0.080 | -0.030 | -0.025 | 0.068 | -0.045 |
| 148.7 | A | 0.026 | 0.090 | 0.054 | -0.054 | -0.104 | 0.039 |
| 149.6 | A | -0.139 | -0.029 | -0.123 | 0.105 | -0.048 | -0.042 |
| 153.1 | A | 0.107 | 0.058 | 0.012 | 0.118 | -0.020 | -0.141 |
| 153.8 | A | -0.024 | -0.083 | 0.015 | 0.048 | -0.065 | 0.019 |
| 157.1 | A | -0.135 | 0.011 | -0.038 | -0.024 | -0.074 | -0.044 |
| 161.3 | A | -0.077 | -0.197 | -0.129 | 0.125 | 0.012 | -0.173 |
| 163.8 | A | 0.059 | 0.068 | -0.002 | 0.106 | -0.061 | -0.032 |
| 165.9 | A | 0.043 | -0.053 | -0.028 | 0.060 | 0.027 | -0.119 |
| 167.8 | A | -0.121 | -0.150 | -0.193 | -0.023 | 0.045 | 0.067 |
| 168.7 | A | -0.096 | -0.022 | -0.090 | -0.110 | -0.075 | 0.118 |
| 169.2 | A | 0.049 | -0.031 | -0.086 | -0.017 | 0.070 | -0.105 |
| 173.9 | A | 0.052 | 0.102 | 0.055 | 0.053 | -0.141 | -0.060 |
| 175.2 | A | -0.039 | -0.004 | -0.034 | 0.003 | -0.029 | -0.017 |
| 176.6 | A | 0.165 | -0.121 | 0.061 | -0.128 | 0.076 | 0.058 |
| 178.3 | A | 0.178 | 0.034 | 0.093 | 0.032 | -0.032 | 0.046 |
| 179.0 | A | 0.054 | 0.053 | -0.001 | 0.017 | -0.066 | 0.131 |
| 181.0 | A | 0.050 | 0.106 | 0.028 | -0.052 | 0.050 | 0.218 |
| 183.7 | A | 0.241 | 0.090 | 0.117 | -0.020 | 0.100 | -0.007 |
| 185.6 | A | 0.009 | 0.128 | 0.179 | 0.058 | -0.083 | 0.170 |
| 187.7 | A | -0.084 | -0.226 | -0.294 | 0.167 | -0.088 | -0.153 |
| 189.6 | A | 0.122 | -0.250 | -0.081 | -0.100 | 0.209 | -0.181 |
| 191.6 | A | 0.051 | -0.013 | 0.044 | 0.074 | -0.212 | -0.168 |
| 194.6 | A | -0.316 | 0.125 | -0.078 | 0.016 | -0.073 | 0.323 |
| 195.3 | A | 0.221 | -0.226 | -0.033 | 0.037 | 0.016 | -0.498 |
| 196.4 | A | 0.068 | 0.103 | 0.091 | -0.096 | 0.061 | 0.204 |
| 198.7 | A | 0.003 | 0.043 | -0.008 | 0.044 | -0.034 | 0.082 |
| 204.7 | A | -0.234 | 0.257 | 0.021 | -0.062 | -0.075 | 0.677 |
| 205.5 | A | -0.120 | -0.029 | -0.062 | -0.154 | 0.090 | 0.197 |
| 206.6 | A | 0.116 | -0.244 | 0.047 | -0.121 | -0.071 | -0.286 |
| 208.2 | A | 0.148 | -0.042 | 0.299 | -0.039 | -0.187 | -0.431 |
| 209.8 | A | -0.022 | -0.222 | 0.141 | -0.034 | -0.023 | -0.129 |
| 212.2 | A | 0.049 | -0.014 | 0.142 | -0.233 | 0.080 | -0.057 |
| 220.1 | A | 0.099 | -0.262 | 0.082 | -0.265 | 0.118 | 0.087 |
| 222.2 | A | -0.438 | 0.268 | 0.040 | 0.223 | -0.474 | -0.026 |
| 225.7 | A | 0.578 | 0.047 | -0.322 | 0.306 | 0.337 | -0.410 |
| 228.4 | A | 0.263 | 0.003 | -0.289 | 0.038 | 0.353 | 0.048 |
| 229.6 | A | -0.044 | -0.493 | 0.158 | -0.310 | 0.109 | -0.251 |
| 231.7 | A | -0.488 | -0.713 | 0.740 | -0.593 | -0.325 | -0.105 |
| 234.4 | A | -0.125 | 0.475 | -0.237 | 0.453 | -0.382 | -0.151 |
| 235.5 | A | -0.286 | 0.054 | 0.214 | 0.194 | -0.571 | -0.056 |
| 237.3 | A | -0.361 | 0.061 | 0.232 | 0.136 | -0.422 | -0.108 |
| 238.3 | A | -0.028 | 0.582 | -0.801 | 0.570 | 0.008 | 0.368 |
| 240.0 | A | 0.181 | 0.225 | -0.279 | 0.070 | 0.199 | 0.078 |
| 242.3 | A | 0.160 | -0.055 | 0.038 | -0.138 | 0.160 | 0.221 |
| 244.7 | A | -0.058 | -0.250 | -0.356 | 0.134 | 0.358 | 0.119 |
| 246.4 | A | 0.137 | -0.017 | -0.160 | -0.149 | 0.530 | 0.289 |
| 247.1 | A | 0.025 | 0.234 | -0.515 | 0.497 | 0.088 | 0.095 |
| 250.2 | A | 0.232 | 0.033 | 0.008 | -0.059 | 0.133 | 0.011 |
| 254.5 | A | 0.391 | -0.186 | -0.088 | -0.284 | 0.527 | 0.226 |
| 260.6 | A | -0.011 | 0.029 | 0.041 | 0.205 | -0.188 | -0.043 |
| 270.5 | A | -0.126 | 0.045 | 0.014 | -0.084 | 0.061 | 0.014 |
| 274.9 | A | 0.159 | 0.074 | -0.304 | 0.133 | 0.333 | 0.122 |
| 277.5 | A | 0.187 | 0.324 | -0.418 | 0.353 | 0.127 | 0.021 |
| 280.8 | A | -0.056 | 0.065 | -0.342 | 0.335 | 0.121 | 0.213 |
| 285.6 | A | -0.065 | 0.117 | -0.078 | 0.136 | -0.150 | 0.034 |
| 297.7 | A | 0.002 | 0.019 | -0.005 | -0.013 | 0.025 | 0.031 |
| 396.5 | A | 0.132 | -0.149 | 0.003 | 0.055 | -0.079 | 0.064 |
| 418.9 | A | -0.008 | -0.558 | -0.152 | 0.155 | -0.128 | 0.166 |
| 455.4 | A | 0.142 | -0.125 | 0.043 | -0.032 | -0.030 | 0.028 |
| 456.2 | A | 0.101 | 0.053 | -0.057 | 0.033 | -0.039 | 0.017 |
| 473.5 | A | 0.683 | 0.164 | 0.317 | 0.092 | -0.129 | 0.058 |
| 476.2 | A | 0.399 | 0.677 | 0.370 | -0.051 | -0.007 | -0.063 |
| 488.9 | A | 0.110 | 0.313 | 0.062 | -0.139 | -0.074 | 0.177 |
| 516.7 | A | -0.589 | -0.582 | -0.242 | 0.213 | 0.152 | -0.039 |
| 565.0 | A | -3.719 | -3.802 | -4.935 | -0.426 | -0.289 | -0.205 |
| 570.1 | A | -1.190 | -1.310 | -1.416 | -0.207 | -0.158 | -0.028 |
| 572.9 | A | -1.922 | -1.706 | -2.689 | -0.215 | -0.150 | -0.020 |
| 573.4 | A | -2.750 | -2.825 | -3.645 | -0.361 | -0.214 | 0.005 |
| 574.6 | A | -0.414 | -0.231 | -0.665 | -0.125 | -0.067 | 0.096 |
| 578.2 | A | -0.767 | -0.704 | -1.109 | -0.267 | -0.103 | -0.021 |
| 587.6 | A | -1.549 | -1.728 | -0.991 | 0.136 | 0.119 | -0.325 |
| 588.2 | A | -0.608 | -0.347 | -0.063 | -0.182 | -0.060 | 0.059 |
| 589.2 | A | 1.840 | 2.056 | 1.294 | 0.022 | -0.027 | -0.218 |
| 591.3 | A | -0.075 | 0.681 | 0.511 | -0.025 | -0.078 | -0.044 |
| 592.2 | A | 3.923 | 3.516 | 2.581 | -0.164 | -0.093 | -0.056 |
| 592.7 | A | 0.766 | 0.315 | 0.640 | -0.010 | -0.032 | 0.183 |
| 593.9 | A | 0.200 | -0.752 | -0.069 | 0.090 | 0.013 | 0.180 |
| 596.4 | A | 1.604 | 1.511 | 1.127 | -0.244 | 0.046 | -0.111 |
| 597.9 | A | 1.368 | 0.867 | 0.842 | -0.246 | -0.111 | 0.118 |
| 601.6 | A | 0.510 | 0.775 | 0.448 | -0.169 | -0.071 | -0.154 |
| 603.7 | A | 0.694 | -1.407 | -0.236 | 0.139 | -0.115 | 0.380 |
| 605.1 | A | -0.467 | -0.302 | -0.166 | 0.172 | 0.096 | -0.031 |
| 606.4 | A | 0.815 | 1.005 | 0.550 | -0.181 | -0.074 | -0.118 |
| 611.6 | A | -0.112 | 0.120 | -0.150 | 0.174 | 0.002 | -0.009 |
| 612.3 | A | -0.824 | -0.848 | -0.166 | 0.254 | 0.114 | -0.031 |
| 614.1 | A | 0.380 | 0.664 | 0.524 | -0.125 | 0.002 | -0.067 |
| 616.6 | A | 0.487 | -0.510 | 0.089 | 0.237 | -0.299 | 0.202 |
| 623.0 | A | -0.037 | 0.214 | 0.540 | -0.188 | 0.198 | -0.008 |
| 635.8 | A | -0.336 | -0.434 | -0.693 | -0.063 | -0.025 | -0.031 |
| 666.8 | A | 0.154 | 0.674 | 0.176 | -0.030 | 0.082 | -0.102 |
| 674.4 | A | -1.261 | -1.313 | -1.273 | -0.103 | -0.002 | 0.036 |
| 675.6 | A | -0.682 | -0.169 | -0.732 | -0.122 | 0.084 | -0.245 |
| 685.0 | A | 0.333 | 0.277 | -0.366 | -0.194 | -0.154 | -0.047 |
| 702.6 | A | 0.173 | -0.328 | 0.046 | 0.050 | 0.057 | 0.048 |
| 713.9 | A | -0.462 | 0.786 | 0.303 | -0.137 | 0.192 | -0.293 |
| 751.2 | A | 1.298 | 1.214 | 1.122 | 0.005 | -0.071 | 0.046 |

#### The lines of a powder

A powder sees only a tensor's mean a and its anisotropy γ, summed in squares over any partners. The activity, here for each primitive cell, is 45a² + 7γ², and the depolarisation ratio is 3γ²/(45a² + 4γ²), which is 0.75 unless the mode keeps the whole symmetry. For the strongest line, at 565 cm⁻¹ (A), a² = 17.2408 and γ² = 2.3069 Å⁴/amu, so 45a² + 7γ² = 791.98. A line's area is the activity times (ν₀ − ν)⁴ (n + 1)/ν, where ν₀ is the laser's 18,797 cm⁻¹ and n is the mode's occupation, here 0.071 at 300 K. These modes include polar ones. Light that is sent straight back makes a wave along its own path, whose field mixes those modes and moves some of their scattering to other frequencies. So the waves were found for 300 directions, and each one's scattering was shared among the modes that it is made of, with a weight of 1/(1 + (Δ/15 cm⁻¹)⁴) for its distance Δ from each. That usually lowers a polar line's activity, and mixing can raise it. The depolarisation ratios are those of the plain tensors. For this line the activity that is seen becomes 804.44. As the share of the light that is sent straight back, this line's is 150 × 10⁻⁹ per cm and steradian.

| cm⁻¹ | Symmetry | a² | γ² | Activity (Å⁴/amu) | Activity seen | Depolarisation | Area (strongest = 100) | Kinetic energy and motion |
| --- | --- | --- | --- | --- | --- | --- | --- | --- |
| 39.1 | A | 0.0002 | 0.0007 | 0.0127 | 0.0132 | 0.18 | 0.1 | Bi 61%, F 26% |
| 39.6 | A | 0.0001 | 0.0017 | 0.0151 | 0.0149 | 0.50 | 0.2 | Bi 57%, F 26% |
| 48.8 | A | 0 | 0.0150 | 0.105 | 0.105 | 0.75 | 0.8 | Bi 54%, F 36% |
| 49.7 | A | 0.0013 | 0.0455 | 0.378 | 0.379 | 0.56 | 2.6 | Bi 74%, F 23%; bends Bi₄F₂₀ groups |
| 52.2 | A | 0 | 0.0030 | 0.0222 | 0.0226 | 0.67 | 0.1 | Bi 74%, F 19%; turns Bi₄F₂₀ groups |
| 55.0 | A | 0.0004 | 0.0097 | 0.0876 | 0.0874 | 0.50 | 0.5 | Bi 68%, F 25% |
| 57.2 | A | 0.0005 | 0.0183 | 0.148 | 0.138 | 0.59 | 0.7 | Bi 61%, F 25% |
| 57.4 | A | 0.0004 | 0.0151 | 0.124 | 0.149 | 0.57 | 0.8 | Bi 47%, F 24%, Ta 17% |
| 59.5 | A | 0 | 0.0237 | 0.167 | 0.156 | 0.75 | 0.8 | Bi 60%, F 28% |
| 60.7 | A | 0.0004 | 0.0123 | 0.102 | 0.107 | 0.56 | 0.5 | Bi 55%, F 27% |
| 62.5 | A | 0 | 0.0054 | 0.0391 | 0.0384 | 0.71 | 0.2 | Bi 57%, F 27%, Ta 15% |
| 63.2 | A | 0.0003 | 0.0054 | 0.0523 | 0.0522 | 0.45 | 0.2 | Bi 67%, F 25%; bends Bi₄F₂₀ groups |
| 70.5 | A | 0.0036 | 0.0054 | 0.199 | 0.204 | 0.09 | 0.7 | F 48%, Sb 28%, Bi 15%; bends Bi₂TaSbF₂₀ groups |
| 75.2 | A | 0 | 0.0755 | 0.529 | 0.525 | 0.75 | 1.7 | F 78%; bends Bi₄F₂₀ groups |
| 79.8 | A | 0.0003 | 0.0032 | 0.0359 | 0.0343 | 0.36 | 0.1 | F 90%; bends Bi₂TaSbF₂₀ groups |
| 84.6 | A | 0 | 0.0050 | 0.0351 | 0.0343 | 0.74 | 0.1 | F 96% |
| 88.5 | A | 0.0031 | 0.0145 | 0.242 | 0.209 | 0.22 | 0.5 | F 97%; bends Bi₂TaSbF₂₀ groups |
| 88.7 | A | 0.0003 | 0.0118 | 0.0955 | 0.172 | 0.59 | 0.4 | F 97% |
| 90.8 | A | 0.0001 | 0.0547 | 0.389 | 0.350 | 0.73 | 0.8 | F 98%; bends Bi₂TaSbF₂₀ groups |
| 94.6 | A | 0.0090 | 0.0047 | 0.438 | 0.375 | 0.03 | 0.8 | F 86%; bends Bi₂TaSbF₂₀ groups |
| 95.9 | A | 0.0017 | 0.0054 | 0.113 | 0.134 | 0.17 | 0.3 | F 94% |
| 100.0 | A | 0.0005 | 0.0125 | 0.111 | 0.155 | 0.52 | 0.3 | F 78%, Bi 19% |
| 100.6 | A | 0.0039 | 0.0180 | 0.303 | 0.284 | 0.22 | 0.5 | F 71%, Bi 28%; bends Bi₄F₂₀ groups |
| 102.4 | A | 0 | 0.0051 | 0.0362 | 0.383 | 0.73 | 0.7 | F 98%; bends Bi₂TaSbF₂₀ groups |
| 103.5 | A | 0.0030 | 0.0159 | 0.248 | 0.387 | 0.24 | 0.7 | F 79%, Bi 16%; bends Bi₄F₂₀ groups |
| 104.8 | A | 0.0434 | 0.0724 | 2.46 | 1.94 | 0.10 | 3.4 | F 91%; bends Bi₄F₂₀ groups |
| 112.2 | A | 0.0102 | 0.0305 | 0.670 | 0.708 | 0.16 | 1.1 | F 60%, Bi 36% |
| 113.0 | A | 0.114 | 0.114 | 5.93 | 6.17 | 0.06 | 9.4 | F 64%, Bi 29% |
| 114.9 | A | 0.0146 | 0.0458 | 0.979 | 0.857 | 0.16 | 1.3 | F 79%, Bi 17% |
| 119.5 | A | 0.251 | 0.236 | 13.0 | 12.6 | 0.06 | 17.5 | F 66%, Bi 24%; bends Bi₂TaSbF₂₀ groups |
| 120.6 | A | 0.0276 | 0.267 | 3.11 | 3.53 | 0.35 | 4.8 | F 67%, Bi 28% |
| 122.7 | A | 0.0084 | 0.188 | 1.69 | 1.89 | 0.50 | 2.5 | F 69%, Bi 29% |
| 123.1 | A | 0.0355 | 0.0704 | 2.09 | 1.53 | 0.11 | 2.0 | F 88%; bends Bi₄F₂₀ groups |
| 124.9 | A | 0.0212 | 0.0261 | 1.14 | 1.12 | 0.07 | 1.4 | F 72%, Bi 20% |
| 126.2 | A | 0 | 0.0392 | 0.276 | 0.431 | 0.75 | 0.5 | F 75% |
| 130.5 | A | 0.0014 | 0.0430 | 0.365 | 0.331 | 0.55 | 0.4 | F 82% |
| 132.1 | A | 0 | 0.0194 | 0.138 | 0.231 | 0.73 | 0.3 | F 71%, Bi 19% |
| 134.4 | A | 0.0120 | 0.0525 | 0.909 | 0.710 | 0.21 | 0.8 | F 72%, Bi 25% |
| 134.9 | A | 0.0044 | 0.0152 | 0.303 | 0.596 | 0.18 | 0.7 | F 85%; bends Bi₄F₂₀ groups |
| 137.3 | A | 0.0230 | 0.0660 | 1.50 | 1.69 | 0.15 | 1.8 | F 88%; bends Bi₂TaSbF₂₀ groups |
| 139.6 | A | 0.0838 | 0.162 | 4.91 | 4.61 | 0.11 | 4.9 | F 88% |
| 141.4 | A | 0.0072 | 0.139 | 1.29 | 1.40 | 0.47 | 1.4 | F 96%; bends Bi₄F₂₀ groups |
| 142.9 | A | 0.0204 | 0.0170 | 1.04 | 0.736 | 0.05 | 0.7 | F 88%; bends Bi₄F₂₀ groups |
| 145.1 | A | 0.0009 | 0.0715 | 0.539 | 0.622 | 0.66 | 0.6 | F 93%; bends Bi₄F₂₀ groups |
| 145.7 | A | 0 | 0.0563 | 0.395 | 0.368 | 0.75 | 0.4 | F 95% |
| 148.7 | A | 0.0032 | 0.0487 | 0.484 | 0.468 | 0.43 | 0.4 | F 91% |
| 149.6 | A | 0.0094 | 0.0557 | 0.813 | 0.840 | 0.26 | 0.8 | F 87% |
| 153.1 | A | 0.0035 | 0.110 | 0.922 | 0.660 | 0.55 | 0.6 | F 89%; bends Bi₂TaSbF₂₀ groups |
| 153.8 | A | 0.0009 | 0.0277 | 0.236 | 0.369 | 0.54 | 0.3 | F 88% |
| 157.1 | A | 0.0029 | 0.0402 | 0.413 | 0.548 | 0.41 | 0.5 | F 89% |
| 161.3 | A | 0.0180 | 0.148 | 1.85 | 0.982 | 0.32 | 0.8 | F 90% |
| 163.8 | A | 0.0017 | 0.0522 | 0.443 | 0.599 | 0.55 | 0.5 | F 92% |
| 165.9 | A | 0.0002 | 0.0623 | 0.444 | 0.551 | 0.73 | 0.4 | F 89%; bends Bi₄F₂₀ groups |
| 167.8 | A | 0.0240 | 0.0253 | 1.26 | 1.14 | 0.06 | 0.9 | F 94%; bends Bi₄F₂₀ groups |
| 168.7 | A | 0.0048 | 0.0997 | 0.913 | 0.888 | 0.49 | 0.7 | F 96%; bends Bi₄F₂₀ groups |
| 169.2 | A | 0.0005 | 0.0621 | 0.458 | 0.645 | 0.69 | 0.5 | F 92%; bends Bi₂TaSbF₂₀ groups |
| 173.9 | A | 0.0048 | 0.0806 | 0.781 | 0.703 | 0.45 | 0.5 | F 90% |
| 175.2 | A | 0.0007 | 0.0046 | 0.0614 | 0.492 | 0.29 | 0.4 | F 92%; bends Bi₄F₂₀ groups |
| 176.6 | A | 0.0012 | 0.140 | 1.03 | 1.01 | 0.68 | 0.7 | F 93%; bends Bi₂TaSbF₂₀ groups |
| 178.3 | A | 0.0103 | 0.0282 | 0.663 | 0.575 | 0.15 | 0.4 | F 89% |
| 179.0 | A | 0.0013 | 0.0682 | 0.535 | 0.555 | 0.62 | 0.4 | F 79%, Bi 18% |
| 181.0 | A | 0.0037 | 0.164 | 1.31 | 1.18 | 0.60 | 0.8 | F 93% |
| 183.7 | A | 0.0224 | 0.0511 | 1.37 | 1.11 | 0.13 | 0.7 | F 95% |
| 185.6 | A | 0.0111 | 0.140 | 1.48 | 1.95 | 0.40 | 1.3 | F 92%; bends Bi₂TaSbF₂₀ groups |
| 187.7 | A | 0.0404 | 0.212 | 3.30 | 2.60 | 0.24 | 1.7 | F 93% |
| 189.6 | A | 0.0048 | 0.363 | 2.76 | 2.73 | 0.65 | 1.7 | F 91% |
| 191.6 | A | 0.0007 | 0.240 | 1.71 | 2.16 | 0.72 | 1.3 | F 92% |
| 194.6 | A | 0.0081 | 0.477 | 3.70 | 2.83 | 0.63 | 1.7 | F 86% |
| 195.3 | A | 0.0002 | 0.901 | 6.31 | 4.39 | 0.75 | 2.6 | F 89% |
| 196.4 | A | 0.0076 | 0.165 | 1.50 | 2.12 | 0.49 | 1.3 | F 92%; bends Bi₂TaSbF₂₀ groups |
| 198.7 | A | 0.0002 | 0.0317 | 0.229 | 1.73 | 0.71 | 1.0 | F 91% |
| 204.7 | A | 0.0002 | 1.59 | 11.1 | 11.3 | 0.75 | 6.2 | F 96%; bends Bi₄F₂₀ groups |
| 205.5 | A | 0.0050 | 0.218 | 1.75 | 2.95 | 0.60 | 1.6 | F 91% |
| 206.6 | A | 0.0007 | 0.414 | 2.93 | 2.57 | 0.74 | 1.4 | F 92% |
| 208.2 | A | 0.0183 | 0.755 | 6.11 | 4.75 | 0.59 | 2.6 | F 95% |
| 209.8 | A | 0.0012 | 0.154 | 1.13 | 1.33 | 0.69 | 0.7 | F 96%; bends Bi₄F₂₀ groups |
| 212.2 | A | 0.0035 | 0.210 | 1.62 | 1.58 | 0.63 | 0.8 | F 93%; bends Bi₂TaSbF₂₀ groups |
| 220.1 | A | 0.0007 | 0.400 | 2.83 | 3.06 | 0.73 | 1.5 | F 98%; bends Bi₄F₂₀ groups |
| 222.2 | A | 0.0019 | 1.21 | 8.59 | 9.06 | 0.74 | 4.4 | F 93%; bends Bi₄F₂₀ groups |
| 225.7 | A | 0.0102 | 1.74 | 12.6 | 8.75 | 0.70 | 4.1 | F 93% |
| 228.4 | A | 0.0001 | 0.613 | 4.29 | 5.90 | 0.75 | 2.7 | F 96%; bends Bi₄F₂₀ groups |
| 229.6 | A | 0.0159 | 0.845 | 6.63 | 7.05 | 0.62 | 3.2 | F 94% |
| 231.7 | A | 0.0235 | 3.24 | 23.8 | 21.3 | 0.69 | 9.7 | F 97%; bends Bi₄F₂₀ groups |
| 234.4 | A | 0.0014 | 1.56 | 11.0 | 10.7 | 0.74 | 4.7 | F 95%; bends Bi₄F₂₀ groups |
| 235.5 | A | 0 | 1.30 | 9.08 | 9.21 | 0.75 | 4.1 | F 95%; bends Bi₄F₂₀ groups |
| 237.3 | A | 0.0005 | 0.905 | 6.36 | 6.44 | 0.75 | 2.8 | F 93%; bends Bi₄F₂₀ groups |
| 238.3 | A | 0.0068 | 2.82 | 20.1 | 18.1 | 0.73 | 7.9 | F 97% |
| 240.0 | A | 0.0018 | 0.385 | 2.77 | 2.77 | 0.71 | 1.2 | F 97%; bends Bi₄F₂₀ groups |
| 242.3 | A | 0.0023 | 0.315 | 2.31 | 2.97 | 0.69 | 1.3 | F 98%; bends Bi₄F₂₀ groups |
| 244.7 | A | 0.0490 | 0.549 | 6.05 | 7.01 | 0.37 | 2.9 | F 89% |
| 246.4 | A | 0.0002 | 1.23 | 8.60 | 7.45 | 0.75 | 3.1 | F 96%; bends Bi₂TaSbF₂₀ groups |
| 247.1 | A | 0.0072 | 1.24 | 9.01 | 8.66 | 0.70 | 3.5 | F 95% |
| 250.2 | A | 0.0083 | 0.109 | 1.14 | 1.02 | 0.41 | 0.4 | F 97% |
| 254.5 | A | 0.0015 | 1.51 | 10.7 | 10.2 | 0.74 | 4.0 | F 95%; bends Bi₂TaSbF₂₀ groups |
| 260.6 | A | 0.0004 | 0.240 | 1.70 | 2.04 | 0.74 | 0.8 | F 94%; bends Bi₂TaSbF₂₀ groups |
| 270.5 | A | 0.0005 | 0.0577 | 0.426 | 0.653 | 0.68 | 0.2 | F 82%, Sb 15%; bends Bi₂TaSbF₂₀ groups |
| 274.9 | A | 0.0005 | 0.612 | 4.31 | 3.27 | 0.74 | 1.1 | F 94%; bends Bi₂TaSbF₂₀ groups |
| 277.5 | A | 0.0010 | 0.891 | 6.28 | 7.04 | 0.74 | 2.4 | F 93%; bends Bi₂TaSbF₂₀ groups |
| 280.8 | A | 0.0123 | 0.648 | 5.09 | 4.60 | 0.62 | 1.5 | F 78%, Sb 18%; bends Bi₂TaSbF₂₀ groups |
| 285.6 | A | 0.0001 | 0.162 | 1.14 | 1.06 | 0.75 | 0.3 | F 100%; bends Bi₂TaSbF₂₀ groups |
| 297.7 | A | 0 | 0.0059 | 0.0424 | 0.0465 | 0.71 | 0.0 | F 99%; bends Bi₂TaSbF₂₀ groups |
| 396.5 | A | 0 | 0.0991 | 0.695 | 0.699 | 0.75 | 0.1 | F 100%; stretches Bi–F out of phase |
| 418.9 | A | 0.0573 | 0.448 | 5.71 | 5.57 | 0.31 | 1.0 | F 99% |
| 455.4 | A | 0.0004 | 0.0627 | 0.456 | 1.25 | 0.70 | 0.2 | F 98%; stretches Bi–F |
| 456.2 | A | 0.0010 | 0.0285 | 0.246 | 0.683 | 0.53 | 0.1 | F 99%; stretches Bi–F |
| 473.5 | A | 0.150 | 0.298 | 8.86 | 6.77 | 0.11 | 1.1 | F 98% |
| 476.2 | A | 0.232 | 0.106 | 11.2 | 6.95 | 0.03 | 1.1 | F 98%; stretches Ta–F |
| 488.9 | A | 0.0261 | 0.222 | 2.73 | 3.15 | 0.32 | 0.5 | F 98%; stretches Bi–F |
| 516.7 | A | 0.222 | 0.328 | 12.3 | 11.8 | 0.09 | 1.7 | F 97%; stretches Ta–F symmetrically |
| 565.0 | A | 17.2 | 2.31 | 792 | 804 | 0.01 | 100.0 | F 99%; stretches Bi–F |
| 570.1 | A | 1.70 | 0.244 | 78.4 | 70.4 | 0.01 | 8.7 | F 99%; stretches Bi–F |
| 572.9 | A | 4.43 | 1.01 | 207 | 194 | 0.01 | 23.7 | F 99%; stretches Bi–F |
| 573.4 | A | 9.44 | 1.27 | 434 | 448 | 0.01 | 54.6 | F 99%; stretches Bi–F |
| 574.6 | A | 0.191 | 0.231 | 10.2 | 12.7 | 0.07 | 1.5 | F 99%; stretches Bi–F |
| 578.2 | A | 0.739 | 0.389 | 36.0 | 41.8 | 0.03 | 5.0 | F 99%; stretches Bi–F |
| 587.6 | A | 2.02 | 0.858 | 97.1 | 100 | 0.03 | 11.8 | F 95%; stretches Bi–F |
| 588.2 | A | 0.115 | 0.344 | 7.59 | 39.5 | 0.16 | 4.7 | F 95%; stretches Bi–F |
| 589.2 | A | 2.99 | 0.608 | 139 | 104 | 0.01 | 12.2 | F 93%; stretches Bi–F |
| 591.3 | A | 0.139 | 0.498 | 9.72 | 78.2 | 0.18 | 9.2 | F 94%; stretches Bi–F |
| 592.2 | A | 11.2 | 1.54 | 513 | 317 | 0.01 | 37.0 | F 93%; stretches Bi–F |
| 592.7 | A | 0.329 | 0.266 | 16.7 | 88.5 | 0.05 | 10.3 | F 92%; stretches Bi–F |
| 593.9 | A | 0.0428 | 0.844 | 7.84 | 54.7 | 0.48 | 6.4 | F 92%; stretches Bi–F out of phase |
| 596.4 | A | 2.00 | 0.414 | 92.9 | 70.4 | 0.01 | 8.2 | F 92%; stretches Bi–F out of phase |
| 597.9 | A | 1.05 | 0.525 | 51.0 | 58.4 | 0.03 | 6.7 | F 92%; stretches Bi–F out of phase |
| 601.6 | A | 0.334 | 0.262 | 16.9 | 19.3 | 0.05 | 2.2 | F 90%; stretches Bi–F out of phase |
| 603.7 | A | 0.100 | 3.86 | 31.5 | 30.4 | 0.58 | 3.5 | F 90%; stretches Bi–F out of phase |
| 605.1 | A | 0.0970 | 0.188 | 5.68 | 12.2 | 0.11 | 1.4 | F 87%; stretches Bi–F out of phase |
| 606.4 | A | 0.624 | 0.312 | 30.3 | 21.9 | 0.03 | 2.5 | F 90%; stretches Bi–F out of phase |
| 611.6 | A | 0.0022 | 0.155 | 1.19 | 5.90 | 0.65 | 0.7 | F 86%; stretches Bi–F out of phase |
| 612.3 | A | 0.375 | 0.685 | 21.7 | 20.2 | 0.10 | 2.3 | F 86%; stretches Bi–F out of phase |
| 614.1 | A | 0.273 | 0.120 | 13.1 | 10.9 | 0.03 | 1.2 | F 86%; stretches Bi–F out of phase |
| 616.6 | A | 0.0005 | 1.31 | 9.22 | 8.28 | 0.75 | 0.9 | F 86%; stretches Bi–F out of phase |
| 623.0 | A | 0.0572 | 0.476 | 5.91 | 6.00 | 0.32 | 0.7 | F 86%; stretches Bi–F out of phase |
| 635.8 | A | 0.238 | 0.119 | 11.5 | 13.5 | 0.03 | 1.4 | F 96%; stretches Sb–F |
| 666.8 | A | 0.112 | 0.314 | 7.23 | 10.4 | 0.15 | 1.0 | F 84%; stretches Ta–F out of phase |
| 674.4 | A | 1.64 | 0.0381 | 74.3 | 60.2 | 0.00 | 5.9 | F 89%; stretches Sb–F |
| 675.6 | A | 0.279 | 0.537 | 16.3 | 23.3 | 0.11 | 2.3 | F 86%; stretches Sb–F out of phase |
| 685.0 | A | 0.0066 | 0.644 | 4.81 | 5.16 | 0.67 | 0.5 | F 93%; stretches Ta–F out of phase |
| 702.6 | A | 0.0013 | 0.228 | 1.66 | 3.25 | 0.70 | 0.3 | F 78%, Sb 21%; stretches Sb–F out of phase |
| 713.9 | A | 0.0437 | 1.61 | 13.2 | 11.7 | 0.57 | 1.1 | F 89%; stretches Ta–F out of phase |
| 751.2 | A | 1.47 | 0.0450 | 66.4 | 66.0 | 0.00 | 5.7 | F 96%; stretches Ta–F symmetrically |

The Raman tensors are static ones, which hold for a laser well below the crystal's electronic transitions. On its k-mesh, r²SCAN+rVV10 gives a gap of 2.61 eV and a smallest direct gap of 2.62 eV. The r²SCAN run for the field gives a gap of 2.63 eV on its own mesh. HSE06 gives 4.02 eV, on the mesh of its run in a field. The laser's 2.33 eV is 0.28 eV below the smallest calculated gap, where the approach to resonance can already strengthen some lines more than others.

These gaps are only a guide to where absorption starts, since semilocal functionals tend to make gaps too small, a k-mesh can miss the band edges, and excitons are left out. The modes' frequencies and symmetries don't depend on the laser, but the strengths are those of scattering far from resonance, and a spectrum measured with this laser may have different ones.

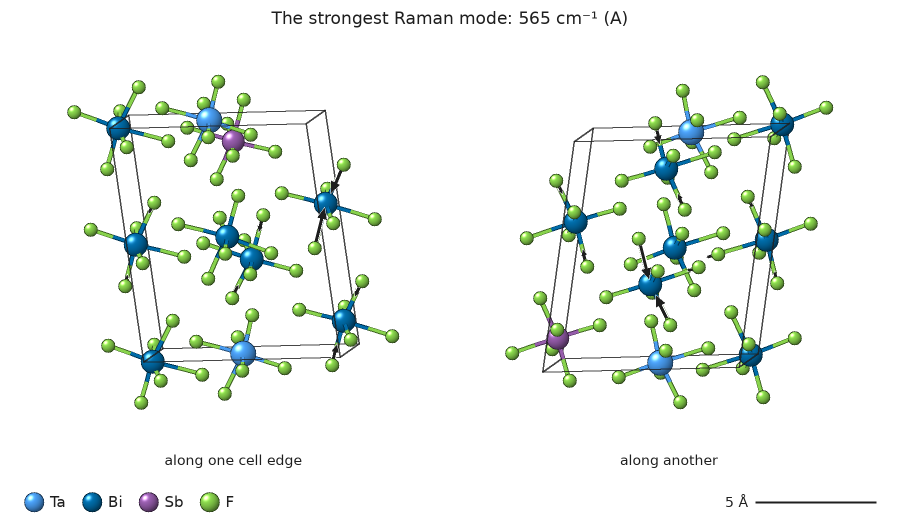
The strongest Raman mode of ordering F1-1 (P1), at 565 cm⁻¹ (A). Its kinetic energy and motion: F 99%; stretches Bi–F. The arrows give the atoms' displacements, much enlarged and seen along two edges of the cell. Those under 15% of the largest are left out.

With each line a Lorentzian of 6 cm⁻¹, an assumed width, the spectrum's peaks are as follows, in % of the tallest.

| cm⁻¹ | Height |
| --- | --- |
| 50 | 3.6 |
| 58 | 3.0 |
| 75 | 2.3 |
| 91 | 2.5 |
| 105 | 6.6 |
| 114 | 14.9 |
| 120 | 24.1 |
| 140 | 8.3 |
| 168 | 3.3 |
| 195 | 7.7 |
| 205 | 10.9 |
| 232 | 19.3 |
| 235 | 19.3 |
| 246 | 11.4 |
| 254 | 5.9 |
| 278 | 3.8 |
| 396 | 0.3 |
| 419 | 1.1 |
| 456 | 0.5 |
| 475 | 1.9 |
| 489 | 0.9 |
| 517 | 2.2 |
| 565 | 100.0 |
| 573 | 87.7 |
| 592 | 70.9 |
| 611 | 7.9 |
| 636 | 2.3 |
| 675 | 7.5 |
| 702 | 0.6 |
| 714 | 1.2 |
| 751 | 5.1 |

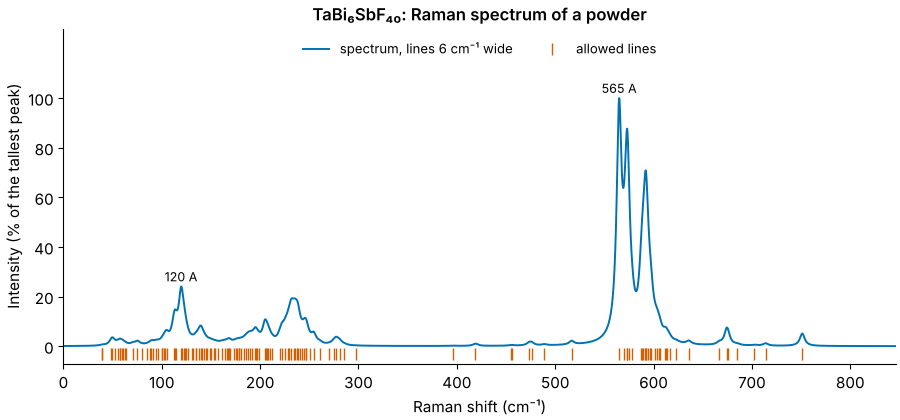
The Stokes Raman spectrum of a powder of ordering F1-1 (P1), for a laser at 532 nm and 300 K, with resonance left out, with an assumed width of 6 cm⁻¹. The ticks mark every real line that symmetry allows.

#### Error bars

The program's estimate of 0.0515 Å² is 1% of the largest slope, 9.48 Å². An area goes as a slope's square, so the strongest lines' areas are within about 2%, and weak lines' less well.

The error bars are numerical, and rounded up. They leave out the functional's own error, which is usually the larger, and all effects of temperature.

### Ordering F1-6 (P1)

#### The Raman tensors

A vibration scatters light if it changes the polarisability. The modes are from r²SCAN+rVV10. Third-order perturbation theory in r²SCAN, in our DFT code, gives how a shift of each atom changes the cell's polarisability. It bounds its own error by the change between its k-meshes and by a sum rule.

It returned these slopes of the polarisability in Å², for a shift of each atom along each axis, and 0.342 Å² as its estimate of any one's error. They were then made to sum to zero over the atoms, and averaged over the symmetry.

| Atom | Shift | xx | yy | zz | yz | xz | xy |
| --- | --- | --- | --- | --- | --- | --- | --- |
| F1 | x | -0.5557 | -0.1354 | -0.3553 | -0.1802 | -0.2745 | 0.0123 |
| F1 | y | -0.2587 | 0.3851 | 0.2592 | 0.0728 | -0.0258 | -0.0054 |
| F1 | z | -0.0355 | -0.2679 | -0.0126 | 0.2226 | 0.1643 | 0.0004 |
| F2 | x | 0.9681 | -0.2415 | 0.7071 | 0.2675 | 0.0574 | -0.2259 |
| F2 | y | -2.1754 | 0.1359 | -1.2318 | -0.8133 | 0.3419 | -0.2930 |
| F2 | z | 0.5182 | -0.2262 | 0.8980 | -0.2557 | 0.1042 | 0.0459 |
| F3 | x | -1.8026 | -0.5426 | -0.7949 | 0.0937 | -0.5055 | 1.4685 |
| F3 | y | 4.2727 | 9.1609 | 3.4773 | -1.0500 | 0.1658 | -0.2584 |
| F3 | z | -2.0945 | -2.5203 | -2.3557 | 2.0033 | -0.7189 | 0.0526 |
| F4 | x | 7.7100 | 4.3356 | 3.6952 | -0.3264 | -0.0759 | 0.6474 |
| F4 | y | 1.3556 | 1.4272 | 1.0794 | -0.6853 | 0.0475 | 1.7806 |
| F4 | z | -1.2551 | -1.8459 | -2.7539 | 0.4211 | 1.2953 | 0.0827 |
| F5 | x | -2.9220 | -1.8882 | -1.9644 | 0.0128 | -1.7083 | -0.6643 |
| F5 | y | -1.9487 | -3.2241 | -1.9511 | -1.4925 | -0.0312 | -0.1446 |
| F5 | z | -5.2721 | -5.5729 | -8.8041 | -0.4385 | -0.4228 | 0.2633 |
| F6 | x | -2.0923 | -0.8836 | -0.6289 | 0.1167 | -1.3513 | -0.7276 |
| F6 | y | -3.0673 | -4.2551 | -2.8053 | -2.0193 | 0.3356 | -0.6856 |
| F6 | z | -6.3673 | -5.6769 | -8.3286 | -1.0942 | 0.0445 | -0.0617 |
| F7 | x | 1.0004 | 0.8125 | 0.6146 | 0.1685 | 0.3498 | -0.9577 |
| F7 | y | -2.6795 | -4.6482 | -2.5629 | -0.5220 | -0.0191 | 0.0075 |
| F7 | z | 0.7110 | 0.5838 | 2.0156 | -0.8149 | 0.2535 | 0.2276 |
| F8 | x | -8.7013 | -4.1699 | -3.9132 | -0.2592 | 0.0274 | 0.1573 |
| F8 | y | -0.0908 | -1.0484 | -0.1272 | 0.5697 | -0.1126 | -1.6044 |
| F8 | z | 1.0883 | 1.2968 | 2.1098 | 0.0198 | -2.0140 | 0.1245 |
| F9 | x | -0.8353 | -0.2850 | -0.0926 | 0.0458 | -1.0560 | -0.7086 |
| F9 | y | -1.6114 | -1.7468 | -0.9449 | -0.8132 | -0.0673 | -0.4294 |
| F9 | z | -2.6811 | -1.4622 | -4.6032 | -0.1045 | -0.2035 | -0.2502 |
| F10 | x | 1.1373 | 1.0476 | 0.7225 | -0.0262 | 0.9767 | 0.1274 |
| F10 | y | 0.3081 | 1.8456 | 0.3419 | 0.9371 | -0.1087 | 0.3855 |
| F10 | z | 1.4198 | 2.2647 | 3.9983 | 0.2538 | 0.1674 | -0.2549 |
| F11 | x | -5.9460 | -1.9724 | -1.8945 | -0.1274 | 0.4222 | -0.4091 |
| F11 | y | -0.8506 | -0.8374 | -0.5412 | 0.3600 | -0.0092 | -1.4708 |
| F11 | z | 1.1498 | 0.6220 | 1.7417 | -0.2612 | -1.3954 | -0.0397 |
| F12 | x | -1.1310 | -0.4027 | -0.1620 | -0.0596 | -0.4094 | 1.3322 |
| F12 | y | 2.1328 | 5.9120 | 1.9556 | -0.2431 | 0.0677 | -0.5435 |
| F12 | z | -0.8227 | -0.8169 | -1.8785 | 1.2744 | -0.1699 | 0.1070 |
| F13 | x | 8.8054 | 4.4232 | 4.7672 | 0.2542 | -0.7708 | 0.0954 |
| F13 | y | 0.1866 | 0.7772 | 0.4445 | -0.3724 | 0.3047 | 1.4070 |
| F13 | z | -1.3448 | -1.0866 | -2.9745 | 0.1328 | 2.0130 | 0.0079 |
| F14 | x | 1.1070 | 0.5454 | 0.8011 | -0.0288 | 0.8661 | 0.1565 |
| F14 | y | 0.9516 | 1.5758 | 1.2014 | 0.7070 | -0.0258 | -0.0046 |
| F14 | z | 2.8275 | 2.7297 | 5.0739 | 0.0445 | 0.1468 | -0.0899 |
| F15 | x | -1.9431 | -1.2506 | -0.7970 | -0.2858 | -1.3847 | -0.7170 |
| F15 | y | -1.6279 | -3.3153 | -1.3054 | -1.6045 | -0.2960 | -0.9284 |
| F15 | z | -5.4838 | -5.0074 | -8.0603 | -0.1949 | -0.3110 | -0.2696 |
| F16 | x | -2.3341 | -1.4797 | -1.4180 | 0.0301 | -1.4765 | -0.4904 |
| F16 | y | -2.5295 | -3.5311 | -2.3326 | -1.5953 | 0.0298 | -0.1613 |
| F16 | z | -5.4648 | -5.4968 | -8.2115 | -0.4808 | -0.1847 | 0.1534 |
| F17 | x | 9.1817 | 4.3547 | 3.8972 | -0.0987 | 0.3094 | 0.2748 |
| F17 | y | 0.4961 | 1.1252 | 0.5006 | -0.6657 | 0.0283 | 1.5519 |
| F17 | z | -0.4933 | -1.2658 | -2.3929 | 0.3251 | 1.5102 | -0.1122 |
| F18 | x | -0.8302 | -0.6592 | -0.4323 | 0.1650 | -0.0593 | 0.3692 |
| F18 | y | 3.6367 | 4.6131 | 2.8214 | -0.7099 | -0.0991 | -0.1440 |
| F18 | z | -1.4820 | -1.2446 | -1.3584 | 0.8496 | -0.1067 | 0.0954 |
| F19 | x | -4.8138 | -2.4233 | -2.5817 | 0.1282 | -0.1054 | -0.1983 |
| F19 | y | -0.2013 | -0.9406 | -0.5787 | -0.0256 | -0.2327 | -0.9745 |
| F19 | z | 0.7073 | 0.6632 | 2.0812 | -0.3001 | -1.0440 | 0.0774 |
| F20 | x | -5.2658 | -3.7341 | -2.7504 | 0.3398 | 0.5802 | -0.2145 |
| F20 | y | -1.0756 | -0.9225 | -0.7115 | 0.2732 | 0.0540 | -0.4012 |
| F20 | z | 1.2857 | 1.3241 | 1.2632 | -0.1910 | -0.7297 | -0.1361 |
| F21 | x | -7.9990 | -4.0621 | -3.5714 | 0.2590 | 0.7455 | -0.9317 |
| F21 | y | -1.1687 | -1.7438 | -0.5646 | 0.4330 | 0.0757 | -1.8108 |
| F21 | z | 2.2367 | 1.5650 | 2.7515 | -0.2742 | -2.1119 | 0.2509 |
| F22 | x | 1.4597 | 0.5993 | 0.6354 | -0.0337 | 0.4951 | -1.5209 |
| F22 | y | -3.9564 | -8.1842 | -3.9490 | 0.5516 | 0.3260 | 0.3800 |
| F22 | z | 1.7081 | 1.7500 | 2.7008 | -1.6847 | 0.3892 | -0.0763 |
| F23 | x | -0.2948 | 0.1203 | -0.3855 | -0.0896 | 0.0823 | -0.1392 |
| F23 | y | -0.0576 | -0.4024 | 0.2279 | 0.2988 | 0.0836 | -0.0472 |
| F23 | z | 0.2000 | 0.0631 | -0.0145 | -0.1141 | -0.1368 | 0.0824 |
| F24 | x | -0.6220 | 0.0234 | 0.0121 | 0.0422 | 0.2054 | -0.6204 |
| F24 | y | -0.1711 | -0.3903 | -0.5417 | -0.1523 | -0.1115 | 0.0499 |
| F24 | z | -0.0315 | 0.1296 | 0.1542 | -0.1473 | 0.0549 | 0.0234 |
| F25 | x | 2.2119 | 1.3617 | 0.8167 | 0.0980 | 1.3834 | 0.8607 |
| F25 | y | 1.9305 | 3.4903 | 1.1841 | 1.4388 | 0.0955 | 0.6143 |
| F25 | z | 5.9515 | 5.9351 | 9.1245 | 0.1138 | 0.2289 | -0.2417 |
| F26 | x | 1.9314 | 1.4173 | 0.8804 | 0.2544 | 1.3306 | 1.0118 |
| F26 | y | 1.7219 | 3.1185 | 1.1520 | 1.5643 | 0.2569 | 0.6696 |
| F26 | z | 4.7798 | 5.3885 | 8.2138 | 0.1272 | -0.0901 | -0.0163 |
| F27 | x | 2.1293 | 0.8301 | 0.9467 | -0.0958 | 1.4618 | 0.4959 |
| F27 | y | 2.4646 | 3.6398 | 2.4390 | 1.7195 | -0.2379 | 0.2528 |
| F27 | z | 5.5704 | 5.1590 | 8.3249 | 0.6362 | 0.1304 | -0.1524 |
| F28 | x | 2.8382 | 2.0696 | 2.2728 | -0.0803 | 1.8966 | 0.5709 |
| F28 | y | 1.7700 | 3.2188 | 1.6640 | 1.3814 | 0.1231 | 0.4634 |
| F28 | z | 5.8028 | 5.5342 | 9.1676 | 0.1859 | 0.7425 | 0.0354 |
| F29 | x | -3.1826 | -2.4282 | -2.0208 | 0.1332 | -2.0949 | -0.8596 |
| F29 | y | -1.8602 | -3.2520 | -1.6375 | -1.0174 | -0.1266 | -0.4306 |
| F29 | z | -5.7037 | -5.7856 | -8.7952 | -0.1644 | -0.8023 | 0.1841 |
| F30 | x | 1.5003 | 0.8091 | 0.7682 | -0.2459 | 1.2664 | 0.5899 |
| F30 | y | 2.4226 | 3.8369 | 2.3675 | 1.7466 | -0.4518 | 0.3801 |
| F30 | z | 5.0884 | 5.7673 | 9.7748 | 0.3789 | -0.2161 | -0.2786 |
| F31 | x | 1.2499 | 0.8136 | 0.7241 | -0.0558 | 0.3649 | -1.7327 |
| F31 | y | -3.8931 | -8.4426 | -4.0315 | 0.5561 | 0.3488 | 0.1928 |
| F31 | z | 1.3161 | 2.0194 | 3.0814 | -1.7906 | 0.3196 | -0.0623 |
| F32 | x | 8.7721 | 4.6318 | 3.9324 | -0.2169 | -0.7500 | 0.7760 |
| F32 | y | 1.5954 | 1.3182 | 0.9062 | -0.5594 | -0.0351 | 1.9956 |
| F32 | z | -2.1878 | -1.8873 | -2.6538 | 0.2302 | 1.8045 | -0.0917 |
| F33 | x | 2.1147 | 1.3354 | 1.2987 | -0.0270 | 1.4531 | 0.5398 |
| F33 | y | 2.3479 | 3.2202 | 2.0426 | 1.6180 | -0.1259 | 0.2601 |
| F33 | z | 4.8571 | 4.5945 | 6.6704 | 0.6771 | 0.2927 | 0.0279 |
| F34 | x | -1.7519 | -1.9166 | -1.0085 | 0.1081 | -0.2500 | 2.0230 |
| F34 | y | 4.3151 | 8.6980 | 3.9838 | -0.3403 | -0.4343 | -1.1936 |
| F34 | z | -0.9820 | -1.1363 | -2.6728 | 2.0259 | -0.3232 | -0.0595 |
| F35 | x | -2.3597 | -1.4125 | -1.3707 | 0.1121 | -1.5718 | -0.3868 |
| F35 | y | -2.0620 | -3.2247 | -1.9563 | -1.2953 | 0.0283 | -0.1564 |
| F35 | z | -4.4771 | -4.6024 | -7.1366 | -0.3794 | -0.4140 | 0.1762 |
| F36 | x | -1.3062 | -0.9700 | -0.5442 | -0.0661 | -0.7579 | -0.4709 |
| F36 | y | -1.1772 | -2.0981 | -0.7951 | -0.8697 | -0.1177 | -0.5318 |
| F36 | z | -3.3208 | -3.2157 | -4.1987 | -0.3016 | -0.1403 | -0.0159 |
| F37 | x | -0.3884 | -2.2110 | -1.6741 | -0.0704 | -0.9697 | 0.6817 |
| F37 | y | 0.0519 | -0.1702 | 0.0770 | 0.0987 | -0.1682 | -0.3395 |
| F37 | z | -0.2926 | 0.4387 | 1.0005 | -0.0586 | -0.1717 | -0.2565 |
| F38 | x | -2.1199 | -1.9218 | -1.3028 | -0.0306 | -0.4958 | 2.0535 |
| F38 | y | 4.2980 | 7.8492 | 4.1300 | 0.2994 | -0.0099 | -1.4760 |
| F38 | z | -0.9719 | -0.8545 | -2.5682 | 1.7659 | -0.6767 | 0.0097 |
| F39 | x | -0.5268 | 0.1286 | -0.4782 | -0.2195 | -0.0303 | 0.0648 |
| F39 | y | 0.2898 | -0.6156 | 0.1863 | 0.2390 | -0.1271 | -0.2167 |
| F39 | z | 0.0846 | 0.1606 | -0.0019 | -0.1063 | -0.0344 | 0.0493 |
| F40 | x | 2.1538 | 1.8615 | 1.4905 | -0.2492 | 0.7726 | -1.6515 |
| F40 | y | -4.6727 | -8.1901 | -4.0239 | 0.7758 | -0.3656 | 0.4621 |
| F40 | z | 1.3784 | 1.6614 | 2.4639 | -1.9745 | 0.7643 | 0.0873 |
| Sb1 | x | -0.1650 | 1.6338 | 0.6669 | -0.2681 | 0.9286 | -0.0048 |
| Sb1 | y | 1.3699 | 0.2236 | 1.0537 | 1.4635 | 0.2376 | 1.1694 |
| Sb1 | z | 0.4508 | 0.4063 | -2.3777 | 0.3420 | -0.0409 | 0.0279 |
| Ta1 | x | 4.3100 | 1.3165 | 1.2560 | -0.1642 | -0.4834 | 0.2475 |
| Ta1 | y | 0.1349 | -3.1374 | -0.7729 | 0.3977 | -0.0832 | 1.0007 |
| Ta1 | z | 0.7518 | -0.3286 | 0.7144 | -0.8181 | 0.8992 | 0.2534 |
| Bi1 | x | 1.0641 | -0.0450 | 0.3896 | 0.7543 | 0.3079 | -0.0739 |
| Bi1 | y | -0.1205 | 1.2001 | 0.2640 | -0.1405 | 0.9283 | 0.1707 |
| Bi1 | z | 0.2947 | -0.1045 | 1.2444 | -0.7914 | -0.1935 | 0.1068 |
| Bi2 | x | 0.5430 | 0.0720 | -0.1035 | 0.3978 | 0.0134 | -0.1066 |
| Bi2 | y | -0.0393 | 0.4470 | 0.1928 | -0.2972 | 0.0500 | 0.0260 |
| Bi2 | z | -0.5977 | 0.6042 | 0.4951 | -0.2813 | 0.2651 | -0.2320 |
| Bi3 | x | -0.3241 | 0.3840 | -0.3520 | -0.4772 | 0.4425 | -0.5421 |
| Bi3 | y | -0.2089 | -0.1394 | -0.6217 | -1.0774 | -0.4028 | 0.2661 |
| Bi3 | z | -0.1395 | -0.7504 | -0.7234 | 0.4704 | 0.6439 | -0.0541 |
| Bi4 | x | -0.6431 | -0.3673 | -0.1914 | -0.0327 | -0.7331 | -0.3240 |
| Bi4 | y | -0.5217 | -1.4319 | -0.3201 | -0.0222 | 0.3240 | 0.1465 |
| Bi4 | z | -0.2826 | -0.0495 | 0.1357 | 0.2734 | -0.0408 | 0.0077 |
| Bi5 | x | -1.2660 | 0.4395 | 0.0352 | 0.4304 | 1.3566 | -0.8226 |
| Bi5 | y | -1.0091 | 0.6270 | -0.0156 | -0.6251 | 0.3092 | 0.3256 |
| Bi5 | z | 1.0528 | -0.0410 | -1.1944 | -0.0770 | 0.5722 | 0.2308 |
| Bi6 | x | -0.0658 | 0.0365 | -0.5420 | -0.3966 | -0.7814 | 0.9446 |
| Bi6 | y | 0.9826 | -1.9532 | 0.3701 | 1.5065 | -0.7374 | 0.2935 |
| Bi6 | z | 0.5523 | 0.5850 | -1.1281 | 0.3252 | -0.1136 | -0.0396 |

Summing over the atoms with a mode's eigenvector, over the roots of the masses, gives its Raman tensor, in Å²/√amu. A degenerate mode has one for each partner.

| cm⁻¹ | Symmetry | xx | yy | zz | yz | xz | xy |
| --- | --- | --- | --- | --- | --- | --- | --- |
| 39.1 | A | -0.021 | -0.013 | -0.007 | 0.002 | 0.004 | 0.005 |
| 39.6 | A | 0.022 | -0.003 | 0.017 | 0.019 | -0.002 | -0.005 |
| 48.7 | A | 0.002 | -0.005 | 0.006 | 0.037 | -0.063 | 0.004 |
| 50.3 | A | -0.040 | 0.008 | 0.141 | -0.070 | -0.036 | 0.022 |
| 52.1 | A | 0.036 | -0.032 | 0.016 | -0.005 | -0.013 | 0.018 |
| 55.0 | A | 0.019 | 0.024 | 0.043 | -0.006 | -0.018 | 0.043 |
| 56.4 | A | 0.010 | 0.057 | -0.047 | -0.007 | 0.018 | -0.004 |
| 58.3 | A | -0.005 | 0.006 | 0.014 | -0.011 | 0.013 | -0.001 |
| 59.3 | A | 0.062 | -0.015 | 0.094 | -0.035 | -0.027 | -0.089 |
| 60.2 | A | 0.039 | -0.013 | 0.032 | -0.006 | -0.013 | -0.062 |
| 62.0 | A | -0.008 | -0.003 | -0.007 | 0.021 | -0.010 | 0.008 |
| 65.7 | A | -0.031 | 0.013 | -0.026 | 0.018 | 0.015 | 0.006 |
| 69.2 | A | 0.066 | 0.035 | 0.081 | -0.019 | 0.003 | -0.035 |
| 74.6 | A | 0.117 | -0.103 | 0.000 | 0.058 | -0.086 | 0.050 |
| 79.6 | A | -0.005 | 0.000 | -0.004 | -0.017 | 0.038 | -0.002 |
| 84.2 | A | -0.006 | -0.011 | 0.010 | 0.012 | 0.009 | -0.014 |
| 88.3 | A | 0.003 | 0.048 | 0.020 | -0.028 | 0.053 | 0.008 |
| 89.6 | A | -0.081 | -0.056 | -0.037 | 0.004 | -0.026 | -0.025 |
| 90.7 | A | 0.024 | -0.090 | -0.035 | -0.082 | 0.113 | 0.020 |
| 94.8 | A | 0.126 | 0.067 | 0.079 | -0.006 | 0.050 | -0.005 |
| 95.5 | A | -0.035 | 0.026 | -0.028 | 0.041 | -0.007 | 0.025 |
| 99.9 | A | 0.029 | 0.038 | 0.036 | -0.028 | -0.046 | -0.042 |
| 100.2 | A | 0.042 | 0.121 | 0.022 | -0.045 | 0.008 | -0.060 |
| 102.3 | A | 0.014 | 0.002 | 0.021 | -0.037 | 0.031 | 0.006 |
| 103.7 | A | 0.052 | 0.106 | 0.036 | 0.020 | -0.029 | -0.030 |
| 104.8 | A | -0.260 | -0.119 | -0.218 | 0.022 | 0.013 | 0.126 |
| 112.2 | A | -0.281 | -0.093 | -0.043 | 0.017 | 0.005 | -0.036 |
| 112.9 | A | 0.155 | 0.124 | -0.017 | -0.041 | -0.056 | 0.108 |
| 115.0 | A | 0.208 | 0.077 | 0.085 | -0.035 | -0.040 | 0.021 |
| 118.7 | A | -0.631 | -0.886 | -0.342 | 0.086 | 0.032 | -0.085 |
| 121.3 | A | 0.396 | -0.220 | -0.006 | 0.036 | -0.040 | 0.118 |
| 122.5 | A | -0.208 | -0.341 | -0.085 | -0.041 | 0.021 | 0.011 |
| 123.4 | A | 0.041 | 0.065 | 0.025 | -0.045 | 0.007 | 0.062 |
| 125.4 | A | -0.136 | 0.012 | -0.108 | 0.012 | -0.012 | -0.022 |
| 126.2 | A | -0.227 | 0.039 | -0.056 | -0.030 | 0.059 | -0.062 |
| 129.2 | A | 0.096 | -0.034 | 0.038 | 0.003 | -0.058 | 0.102 |
| 131.5 | A | 0.077 | 0.112 | -0.005 | -0.029 | -0.001 | 0.064 |
| 133.2 | A | -0.029 | -0.015 | 0.004 | 0.034 | -0.012 | -0.023 |
| 137.1 | A | 0.122 | 0.073 | 0.052 | -0.055 | 0.087 | 0.032 |
| 137.8 | A | -0.073 | -0.251 | -0.048 | -0.120 | 0.135 | 0.051 |
| 138.8 | A | 0.470 | 0.337 | 0.144 | 0.053 | 0.084 | -0.013 |
| 140.3 | A | 0.026 | 0.054 | 0.014 | 0.010 | -0.023 | -0.039 |
| 142.1 | A | 0.183 | 0.023 | 0.023 | -0.051 | 0.178 | -0.032 |
| 144.7 | A | 0.125 | 0.143 | 0.032 | 0.088 | 0.012 | -0.093 |
| 146.1 | A | 0.036 | 0.167 | 0.007 | 0.119 | -0.074 | -0.063 |
| 149.5 | A | 0.029 | 0.124 | 0.029 | 0.051 | -0.005 | -0.072 |
| 151.1 | A | 0.147 | 0.058 | 0.075 | -0.077 | -0.001 | 0.075 |
| 153.1 | A | -0.045 | -0.050 | 0.016 | -0.044 | -0.095 | 0.094 |
| 154.5 | A | 0.137 | -0.076 | -0.096 | 0.107 | 0.082 | -0.122 |
| 157.5 | A | 0.061 | 0.056 | -0.002 | 0.032 | 0.001 | -0.074 |
| 159.7 | A | -0.064 | 0.217 | 0.080 | 0.031 | -0.107 | 0.082 |
| 163.0 | A | 0.141 | 0.052 | 0.092 | -0.091 | 0.117 | 0.067 |
| 166.3 | A | -0.049 | -0.044 | -0.154 | 0.061 | 0.034 | -0.076 |
| 168.4 | A | -0.185 | 0.004 | -0.118 | -0.041 | 0.003 | 0.059 |
| 168.9 | A | 0.002 | 0.028 | 0.051 | 0.125 | 0.059 | -0.078 |
| 171.3 | A | -0.175 | 0.002 | -0.066 | 0.112 | -0.064 | -0.044 |
| 173.1 | A | 0.009 | 0.158 | 0.080 | -0.020 | -0.094 | -0.035 |
| 174.5 | A | 0.076 | 0.094 | 0.060 | -0.007 | 0.011 | 0.079 |
| 176.3 | A | 0.065 | -0.158 | -0.068 | 0.066 | 0.033 | -0.140 |
| 178.8 | A | -0.062 | -0.073 | -0.155 | -0.018 | -0.006 | 0.004 |
| 179.3 | A | -0.082 | -0.095 | -0.016 | -0.028 | -0.022 | -0.093 |
| 182.7 | A | -0.068 | -0.132 | -0.053 | 0.063 | -0.109 | -0.100 |
| 183.0 | A | -0.197 | 0.004 | -0.031 | -0.091 | -0.118 | 0.308 |
| 185.5 | A | 0.059 | 0.111 | 0.002 | 0.106 | -0.032 | 0.221 |
| 186.6 | A | 0.016 | 0.290 | 0.244 | -0.027 | -0.155 | 0.367 |
| 188.1 | A | 0.028 | 0.239 | 0.258 | -0.085 | 0.030 | 0.142 |
| 190.3 | A | 0.080 | -0.090 | 0.003 | -0.149 | 0.255 | 0.043 |
| 192.5 | A | -0.108 | 0.094 | -0.067 | 0.124 | -0.132 | 0.079 |
| 194.8 | A | 0.011 | 0.004 | 0.042 | 0.089 | -0.085 | -0.024 |
| 196.7 | A | 0.162 | -0.150 | 0.140 | 0.026 | -0.129 | -0.422 |
| 199.9 | A | -0.318 | -0.091 | -0.068 | 0.133 | -0.191 | 0.014 |
| 202.4 | A | 0.154 | 0.005 | 0.038 | 0.093 | -0.045 | -0.260 |
| 204.5 | A | -0.198 | -0.051 | 0.184 | -0.228 | -0.008 | 0.207 |
| 205.1 | A | 0.036 | 0.007 | -0.026 | 0.109 | 0.031 | -0.001 |
| 206.8 | A | -0.160 | 0.209 | -0.181 | 0.055 | 0.120 | 0.579 |
| 210.3 | A | -0.262 | -0.114 | 0.290 | -0.240 | -0.242 | 0.206 |
| 211.5 | A | -0.117 | 0.189 | 0.011 | 0.025 | -0.024 | 0.420 |
| 219.1 | A | -0.269 | -0.038 | -0.040 | -0.250 | 0.106 | 0.636 |
| 220.1 | A | 0.162 | -0.185 | 0.058 | 0.056 | -0.092 | -0.185 |
| 221.3 | A | -0.220 | 0.467 | -0.085 | 0.218 | -0.184 | 0.277 |
| 229.4 | A | 0.068 | 0.236 | -0.081 | 0.129 | -0.095 | 0.004 |
| 230.7 | A | 0.196 | 0.361 | -0.242 | 0.297 | 0.114 | 0.121 |
| 232.2 | A | 0.307 | -0.627 | 0.585 | -0.583 | 0.280 | -0.286 |
| 233.6 | A | 0.390 | 0.217 | -0.447 | 0.091 | 0.448 | 0.142 |
| 235.1 | A | -0.262 | 0.376 | -0.041 | 0.444 | -0.596 | -0.193 |
| 236.4 | A | -0.600 | -0.493 | 0.892 | -0.579 | -0.497 | -0.238 |
| 238.1 | A | 0.380 | 0.064 | -0.379 | -0.057 | 0.438 | 0.256 |
| 240.6 | A | 0.222 | -0.236 | -0.053 | -0.312 | 0.580 | 0.049 |
| 244.9 | A | 0.136 | -0.165 | -0.175 | -0.019 | 0.355 | 0.102 |
| 246.1 | A | 0.352 | -0.168 | 0.118 | -0.444 | 0.477 | 0.114 |
| 248.4 | A | 0.048 | 0.078 | -0.575 | 0.449 | 0.329 | 0.022 |
| 249.8 | A | -0.047 | -0.281 | 0.101 | -0.287 | 0.340 | 0.085 |
| 253.7 | A | -0.165 | -0.186 | -0.030 | -0.157 | -0.052 | -0.035 |
| 259.2 | A | -0.163 | -0.124 | 0.067 | -0.029 | -0.040 | 0.161 |
| 264.3 | A | -0.096 | 0.099 | 0.177 | -0.210 | 0.048 | -0.091 |
| 267.8 | A | 0.060 | -0.190 | 0.368 | -0.218 | -0.166 | -0.026 |
| 273.2 | A | 0.272 | 0.315 | -0.226 | 0.145 | 0.111 | -0.040 |
| 274.9 | A | 0.155 | 0.224 | -0.290 | 0.212 | 0.101 | 0.017 |
| 277.9 | A | 0.089 | -0.149 | 0.489 | -0.355 | -0.236 | -0.260 |
| 285.3 | A | -0.013 | -0.036 | 0.027 | -0.075 | 0.032 | 0.091 |
| 287.1 | A | 0.119 | -0.149 | -0.055 | -0.069 | 0.197 | 0.046 |
| 406.8 | A | -0.375 | 0.378 | -0.024 | -0.120 | 0.177 | -0.156 |
| 408.9 | A | 0.002 | 0.037 | -0.007 | -0.039 | 0.066 | -0.005 |
| 460.8 | A | -0.740 | -0.251 | -0.287 | 0.012 | 0.104 | -0.045 |
| 463.4 | A | 0.299 | -0.111 | -0.045 | 0.043 | -0.089 | 0.012 |
| 467.4 | A | 0.333 | 0.465 | 0.212 | -0.043 | 0.079 | 0.010 |
| 468.1 | A | -0.034 | -0.324 | -0.140 | 0.077 | -0.055 | 0.187 |
| 497.5 | A | 0.809 | 0.800 | 0.372 | -0.242 | -0.145 | -0.021 |
| 507.2 | A | -0.247 | -0.436 | -0.071 | 0.211 | 0.141 | -0.184 |
| 565.8 | A | 3.542 | 3.796 | 4.934 | 0.383 | 0.263 | 0.184 |
| 570.6 | A | -0.463 | -0.469 | -0.534 | -0.078 | -0.034 | -0.100 |
| 572.9 | A | -2.631 | -2.793 | -3.742 | -0.397 | -0.258 | 0.091 |
| 574.2 | A | -1.977 | -1.869 | -2.240 | -0.232 | -0.140 | -0.125 |
| 575.8 | A | 1.903 | 1.747 | 2.552 | 0.330 | 0.180 | 0.005 |
| 578.4 | A | 0.426 | 0.571 | 0.755 | -0.027 | 0.061 | -0.027 |
| 588.1 | A | -0.402 | -0.141 | -0.122 | -0.003 | 0.070 | 0.033 |
| 588.9 | A | -0.348 | -0.558 | -0.281 | 0.214 | 0.057 | -0.392 |
| 590.2 | A | -1.706 | -1.337 | -1.288 | 0.057 | 0.075 | -0.095 |
| 591.9 | A | -1.323 | -0.650 | -0.652 | 0.058 | -0.125 | 0.002 |
| 593.1 | A | -1.744 | -0.734 | -0.771 | -0.052 | 0.100 | -0.123 |
| 593.4 | A | 2.506 | 2.529 | 1.918 | -0.188 | -0.228 | 0.016 |
| 593.6 | A | 3.089 | 3.580 | 2.255 | -0.292 | -0.076 | -0.238 |
| 597.7 | A | -0.720 | -0.286 | -0.264 | 0.037 | 0.181 | -0.073 |
| 600.2 | A | 0.328 | -0.685 | -0.152 | 0.071 | 0.052 | 0.254 |
| 601.6 | A | -1.488 | -1.509 | -0.827 | 0.280 | -0.036 | -0.001 |
| 603.8 | A | -0.279 | 0.822 | 0.114 | 0.043 | 0.050 | -0.383 |
| 605.9 | A | 0.241 | 1.016 | 0.293 | -0.197 | -0.138 | -0.205 |
| 608.4 | A | -0.869 | 0.538 | -0.158 | -0.169 | 0.225 | -0.245 |
| 612.5 | A | 0.494 | 0.053 | 0.124 | -0.058 | -0.092 | 0.051 |
| 612.9 | A | -0.776 | -0.807 | -0.590 | 0.253 | 0.133 | -0.040 |
| 613.6 | A | 0.215 | 0.633 | 0.143 | -0.050 | 0.066 | -0.089 |
| 619.0 | A | 0.291 | -0.551 | -0.034 | 0.356 | -0.498 | 0.185 |
| 623.0 | A | -0.377 | 0.198 | 0.378 | -0.113 | 0.129 | -0.112 |
| 635.1 | A | 0.450 | 0.369 | 0.622 | 0.093 | 0.044 | 0.063 |
| 661.8 | A | -0.325 | 0.363 | 0.020 | -0.022 | 0.097 | -0.172 |
| 670.8 | A | 0.825 | 1.121 | 1.185 | 0.168 | 0.096 | 0.015 |
| 675.9 | A | -1.357 | -0.892 | -0.740 | 0.105 | 0.079 | -0.062 |
| 681.8 | A | -0.063 | 0.211 | -0.588 | -0.090 | -0.109 | -0.093 |
| 702.3 | A | 0.132 | -0.367 | 0.348 | 0.014 | -0.029 | 0.055 |
| 706.5 | A | 0.614 | -0.594 | -0.169 | 0.102 | -0.180 | 0.251 |
| 744.3 | A | 1.246 | 1.198 | 1.080 | 0.024 | -0.005 | 0.022 |

#### The lines of a powder

A powder sees only a tensor's mean a and its anisotropy γ, summed in squares over any partners. The activity, here for each primitive cell, is 45a² + 7γ², and the depolarisation ratio is 3γ²/(45a² + 4γ²), which is 0.75 unless the mode keeps the whole symmetry. For the strongest line, at 566 cm⁻¹ (A), a² = 16.7338 and γ² = 2.3975 Å⁴/amu, so 45a² + 7γ² = 769.80. A line's area is the activity times (ν₀ − ν)⁴ (n + 1)/ν, where ν₀ is the laser's 18,797 cm⁻¹ and n is the mode's occupation, here 0.071 at 300 K. These modes include polar ones. Light that is sent straight back makes a wave along its own path, whose field mixes those modes and moves some of their scattering to other frequencies. So the waves were found for 300 directions, and each one's scattering was shared among the modes that it is made of, with a weight of 1/(1 + (Δ/15 cm⁻¹)⁴) for its distance Δ from each. That usually lowers a polar line's activity, and mixing can raise it. The depolarisation ratios are those of the plain tensors. For this line the activity that is seen becomes 781.56. As the share of the light that is sent straight back, this line's is 146 × 10⁻⁹ per cm and steradian.

| cm⁻¹ | Symmetry | a² | γ² | Activity (Å⁴/amu) | Activity seen | Depolarisation | Area (strongest = 100) | Kinetic energy and motion |
| --- | --- | --- | --- | --- | --- | --- | --- | --- |
| 39.1 | A | 0.0002 | 0.0003 | 0.0104 | 0.0103 | 0.09 | 0.1 | Bi 63%, F 26% |
| 39.6 | A | 0.0001 | 0.0017 | 0.0181 | 0.0178 | 0.38 | 0.2 | Bi 59%, F 26% |
| 48.7 | A | 0 | 0.0160 | 0.112 | 0.112 | 0.75 | 0.8 | Bi 51%, F 37% |
| 50.3 | A | 0.0013 | 0.0463 | 0.383 | 0.384 | 0.57 | 2.7 | Bi 64%, F 27% |
| 52.1 | A | 0 | 0.0052 | 0.0386 | 0.0385 | 0.68 | 0.3 | Bi 65%, F 19%; turns Bi₃TaF₂₀ groups |
| 55.0 | A | 0.0008 | 0.0071 | 0.0871 | 0.0935 | 0.33 | 0.6 | Bi 64%, F 21%; bends Bi₃TaF₂₀ groups |
| 56.4 | A | 0 | 0.0094 | 0.0679 | 0.0699 | 0.71 | 0.4 | Bi 55%, F 27% |
| 58.3 | A | 0 | 0.0011 | 0.0088 | 0.0090 | 0.60 | 0.0 | Bi 67%, F 20%; turns Bi₃SbF₂₀ groups |
| 59.3 | A | 0.0022 | 0.0388 | 0.371 | 0.369 | 0.46 | 1.9 | Bi 69%, F 27%; turns Bi₃TaF₂₀ groups |
| 60.2 | A | 0.0004 | 0.0144 | 0.118 | 0.122 | 0.58 | 0.6 | Bi 66%, F 27% |
| 62.0 | A | 0 | 0.0018 | 0.0139 | 0.0142 | 0.62 | 0.1 | Bi 70%, F 24% |
| 65.7 | A | 0.0002 | 0.0035 | 0.0345 | 0.0342 | 0.44 | 0.1 | Bi 42%, F 31%, Ta 26%; bends Bi₃TaF₂₀ groups |
| 69.2 | A | 0.0037 | 0.0065 | 0.211 | 0.213 | 0.10 | 0.8 | F 41%, Sb 33%, Bi 25%; bends Bi₃SbF₂₀ groups |
| 74.6 | A | 0 | 0.0762 | 0.534 | 0.534 | 0.75 | 1.8 | F 80%; bends Bi₃SbF₂₀ groups |
| 79.6 | A | 0 | 0.0053 | 0.0371 | 0.0375 | 0.74 | 0.1 | F 92%; bends Bi₃TaF₂₀ groups |
| 84.2 | A | 0 | 0.0016 | 0.0117 | 0.0146 | 0.73 | 0.0 | F 96%; bends Bi₃TaF₂₀ groups |
| 88.3 | A | 0.0006 | 0.0126 | 0.114 | 0.187 | 0.50 | 0.5 | F 95%; bends Bi₃SbF₂₀ groups |
| 89.6 | A | 0.0034 | 0.0055 | 0.190 | 0.215 | 0.09 | 0.5 | F 97%; bends Bi₃SbF₂₀ groups |
| 90.7 | A | 0.0011 | 0.0692 | 0.535 | 0.454 | 0.63 | 1.1 | F 99% |
| 94.8 | A | 0.0082 | 0.0105 | 0.443 | 0.373 | 0.08 | 0.8 | F 85%; bends Bi₃TaF₂₀ groups |
| 95.5 | A | 0.0001 | 0.0105 | 0.0805 | 0.124 | 0.65 | 0.3 | F 97%; bends Bi₃SbF₂₀ groups |
| 99.9 | A | 0.0012 | 0.0142 | 0.153 | 0.220 | 0.39 | 0.4 | F 77%, Bi 21% |
| 100.2 | A | 0.0038 | 0.0253 | 0.348 | 0.311 | 0.28 | 0.6 | F 75%, Bi 21% |
| 102.3 | A | 0.0001 | 0.0073 | 0.0574 | 0.197 | 0.61 | 0.4 | F 98%; bends Bi₃TaF₂₀ groups |
| 103.7 | A | 0.0042 | 0.0104 | 0.261 | 0.548 | 0.14 | 1.0 | F 76%, Bi 16% |
| 104.8 | A | 0.0396 | 0.0655 | 2.24 | 1.77 | 0.10 | 3.2 | F 93% |
| 112.2 | A | 0.0193 | 0.0520 | 1.23 | 1.25 | 0.14 | 2.0 | F 60%, Bi 36% |
| 112.9 | A | 0.0076 | 0.0745 | 0.863 | 0.960 | 0.35 | 1.5 | F 68%, Bi 27% |
| 115.0 | A | 0.0152 | 0.0258 | 0.864 | 0.812 | 0.10 | 1.2 | F 80% |
| 118.7 | A | 0.384 | 0.269 | 19.2 | 19.2 | 0.04 | 27.7 | F 59%, Bi 32% |
| 121.3 | A | 0.0032 | 0.344 | 2.55 | 2.56 | 0.68 | 3.6 | F 62%, Bi 32% |
| 122.5 | A | 0.0447 | 0.0557 | 2.40 | 2.09 | 0.07 | 2.9 | F 85%; bends Bi₃SbF₂₀ groups |
| 123.4 | A | 0.0019 | 0.0190 | 0.218 | 0.448 | 0.35 | 0.6 | F 78%, Bi 19% |
| 125.4 | A | 0.0060 | 0.0208 | 0.414 | 0.359 | 0.18 | 0.5 | F 74%; bends Bi₃TaF₂₀ groups |
| 126.2 | A | 0.0066 | 0.0790 | 0.850 | 0.853 | 0.39 | 1.1 | F 77%, Bi 16% |
| 129.2 | A | 0.0011 | 0.0540 | 0.428 | 0.445 | 0.61 | 0.6 | F 80% |
| 131.5 | A | 0.0038 | 0.0258 | 0.349 | 0.415 | 0.28 | 0.5 | F 81%, Bi 16% |
| 133.2 | A | 0.0002 | 0.0063 | 0.0517 | 0.152 | 0.57 | 0.2 | F 64%, Bi 30% |
| 137.1 | A | 0.0068 | 0.0385 | 0.575 | 0.898 | 0.25 | 1.0 | F 87% |
| 137.8 | A | 0.0154 | 0.143 | 1.69 | 1.57 | 0.34 | 1.7 | F 87% |
| 138.8 | A | 0.101 | 0.110 | 5.30 | 4.38 | 0.07 | 4.8 | F 88% |
| 140.3 | A | 0.0010 | 0.0077 | 0.0984 | 0.891 | 0.31 | 1.0 | F 89% |
| 142.1 | A | 0.0058 | 0.131 | 1.18 | 0.752 | 0.50 | 0.8 | F 94%; bends Bi₃TaF₂₀ groups |
| 144.7 | A | 0.0100 | 0.0601 | 0.872 | 1.03 | 0.26 | 1.1 | F 92% |
| 146.1 | A | 0.0049 | 0.0930 | 0.870 | 0.620 | 0.47 | 0.6 | F 97%; bends Bi₃SbF₂₀ groups |
| 149.5 | A | 0.0037 | 0.0323 | 0.391 | 0.385 | 0.33 | 0.4 | F 85% |
| 151.1 | A | 0.0087 | 0.0417 | 0.683 | 0.678 | 0.22 | 0.6 | F 91%; bends Bi₃SbF₂₀ groups |
| 153.1 | A | 0.0007 | 0.0639 | 0.479 | 0.541 | 0.67 | 0.5 | F 91% |
| 154.5 | A | 0.0001 | 0.149 | 1.05 | 1.05 | 0.74 | 1.0 | F 91% |
| 157.5 | A | 0.0015 | 0.0231 | 0.228 | 0.394 | 0.44 | 0.3 | F 89% |
| 159.7 | A | 0.0060 | 0.117 | 1.09 | 0.692 | 0.48 | 0.6 | F 87% |
| 163.0 | A | 0.0091 | 0.0853 | 1.00 | 0.914 | 0.34 | 0.8 | F 90%; bends Bi₃SbF₂₀ groups |
| 166.3 | A | 0.0068 | 0.0435 | 0.609 | 0.544 | 0.27 | 0.4 | F 95%; bends Bi₃TaF₂₀ groups |
| 168.4 | A | 0.0099 | 0.0432 | 0.746 | 0.693 | 0.21 | 0.5 | F 93%; bends Bi₃TaF₂₀ groups |
| 168.9 | A | 0.0007 | 0.0772 | 0.573 | 0.736 | 0.68 | 0.6 | F 87% |
| 171.3 | A | 0.0064 | 0.0796 | 0.844 | 0.857 | 0.39 | 0.7 | F 95%; bends Bi₃SbF₂₀ groups |
| 173.1 | A | 0.0068 | 0.0478 | 0.640 | 0.715 | 0.29 | 0.5 | F 90% |
| 174.5 | A | 0.0059 | 0.0204 | 0.406 | 0.594 | 0.18 | 0.4 | F 94% |
| 176.3 | A | 0.0029 | 0.113 | 0.921 | 0.761 | 0.58 | 0.6 | F 88% |
| 178.8 | A | 0.0093 | 0.0089 | 0.482 | 0.639 | 0.06 | 0.5 | F 94%; bends Bi₃TaF₂₀ groups |
| 179.3 | A | 0.0041 | 0.0349 | 0.429 | 0.522 | 0.32 | 0.4 | F 90% |
| 182.7 | A | 0.0071 | 0.0829 | 0.901 | 1.26 | 0.38 | 0.9 | F 90%; bends Bi₃TaF₂₀ groups |
| 183.0 | A | 0.0055 | 0.386 | 2.95 | 2.28 | 0.65 | 1.6 | F 85%; bends Bi₃SbF₂₀ groups |
| 185.5 | A | 0.0033 | 0.193 | 1.50 | 2.07 | 0.63 | 1.4 | F 88% |
| 186.6 | A | 0.0336 | 0.541 | 5.30 | 4.50 | 0.44 | 3.0 | F 94% |
| 188.1 | A | 0.0306 | 0.134 | 2.32 | 2.84 | 0.21 | 1.9 | F 91%; bends Bi₃TaF₂₀ groups |
| 190.3 | A | 0 | 0.289 | 2.02 | 1.61 | 0.75 | 1.0 | F 90% |
| 192.5 | A | 0.0007 | 0.152 | 1.10 | 1.22 | 0.71 | 0.8 | F 91% |
| 194.8 | A | 0.0004 | 0.0483 | 0.354 | 0.724 | 0.69 | 0.4 | F 92% |
| 196.7 | A | 0.0025 | 0.676 | 4.85 | 3.43 | 0.72 | 2.1 | F 92% |
| 199.9 | A | 0.0253 | 0.221 | 2.69 | 2.56 | 0.33 | 1.5 | F 90% |
| 202.4 | A | 0.0043 | 0.253 | 1.97 | 1.90 | 0.63 | 1.1 | F 97%; bends Bi₃SbF₂₀ groups |
| 204.5 | A | 0.0005 | 0.397 | 2.80 | 4.08 | 0.74 | 2.3 | F 93% |
| 205.1 | A | 0 | 0.0413 | 0.291 | 1.04 | 0.74 | 0.6 | F 91% |
| 206.8 | A | 0.0019 | 1.20 | 8.49 | 7.02 | 0.74 | 3.9 | F 92%; bends Bi₃TaF₂₀ groups |
| 210.3 | A | 0.0008 | 0.720 | 5.08 | 4.44 | 0.74 | 2.4 | F 95% |
| 211.5 | A | 0.0008 | 0.603 | 4.25 | 4.34 | 0.74 | 2.4 | F 97%; bends Bi₃TaF₂₀ groups |
| 219.1 | A | 0.0134 | 1.49 | 11.0 | 8.58 | 0.68 | 4.4 | F 96%; bends Bi₃SbF₂₀ groups |
| 220.1 | A | 0.0001 | 0.232 | 1.63 | 3.02 | 0.75 | 1.5 | F 92% |
| 221.3 | A | 0.0029 | 0.872 | 6.23 | 5.34 | 0.72 | 2.7 | F 97%; bends Bi₃SbF₂₀ groups |
| 229.4 | A | 0.0055 | 0.152 | 1.32 | 3.60 | 0.53 | 1.7 | F 93% |
| 230.7 | A | 0.0110 | 0.639 | 4.97 | 5.53 | 0.63 | 2.6 | F 94% |
| 232.2 | A | 0.0078 | 2.71 | 19.3 | 15.7 | 0.73 | 7.3 | F 97%; bends Bi₃SbF₂₀ groups |
| 233.6 | A | 0.0028 | 1.27 | 9.04 | 9.65 | 0.73 | 4.5 | F 95% |
| 235.1 | A | 0.0006 | 2.09 | 14.6 | 17.0 | 0.75 | 7.8 | F 97%; bends Bi₃SbF₂₀ groups |
| 236.4 | A | 0.0045 | 4.00 | 28.2 | 21.6 | 0.74 | 9.8 | F 96%; bends Bi₃TaF₂₀ groups |
| 238.1 | A | 0.0005 | 1.22 | 8.55 | 10.5 | 0.75 | 4.7 | F 94%; bends Bi₃TaF₂₀ groups |
| 240.6 | A | 0.0005 | 1.47 | 10.3 | 9.75 | 0.75 | 4.3 | F 97% |
| 244.9 | A | 0.0046 | 0.503 | 3.73 | 3.61 | 0.68 | 1.5 | F 96% |
| 246.1 | A | 0.0101 | 1.52 | 11.1 | 11.6 | 0.70 | 4.9 | F 93%; bends Bi₃TaF₂₀ groups |
| 248.4 | A | 0.0224 | 1.34 | 10.4 | 10.1 | 0.63 | 4.2 | F 91%; bends Bi₃TaF₂₀ groups |
| 249.8 | A | 0.0057 | 0.726 | 5.34 | 4.90 | 0.69 | 2.0 | F 97% |
| 253.7 | A | 0.0161 | 0.107 | 1.47 | 1.50 | 0.28 | 0.6 | F 96%; bends Bi₃SbF₂₀ groups |
| 259.2 | A | 0.0054 | 0.131 | 1.16 | 1.20 | 0.51 | 0.5 | F 97%; bends Bi₃TaF₂₀ groups |
| 264.3 | A | 0.0036 | 0.223 | 1.72 | 1.90 | 0.64 | 0.7 | F 83%; bends Bi₃SbF₂₀ groups |
| 267.8 | A | 0.0063 | 0.462 | 3.51 | 2.58 | 0.65 | 1.0 | F 86%; bends Bi₃SbF₂₀ groups |
| 273.2 | A | 0.0144 | 0.376 | 3.28 | 3.02 | 0.52 | 1.1 | F 92%; bends Bi₃SbF₂₀ groups |
| 274.9 | A | 0.0009 | 0.400 | 2.84 | 4.25 | 0.73 | 1.5 | F 95%; bends Bi₃SbF₂₀ groups |
| 277.9 | A | 0.0205 | 1.06 | 8.35 | 6.95 | 0.62 | 2.4 | F 82%; bends Bi₃SbF₂₀ groups |
| 285.3 | A | 0.0001 | 0.0479 | 0.338 | 0.374 | 0.74 | 0.1 | F 99%; bends Bi₃TaF₂₀ groups |
| 287.1 | A | 0.0008 | 0.193 | 1.39 | 1.36 | 0.72 | 0.5 | F 99%; bends Bi₃TaF₂₀ groups |
| 406.8 | A | 0 | 0.636 | 4.45 | 4.53 | 0.75 | 0.9 | F 99%; stretches Bi–F out of phase |
| 408.9 | A | 0.0001 | 0.0195 | 0.141 | 0.136 | 0.70 | 0.0 | F 99%; stretches Bi–F out of phase |
| 460.8 | A | 0.181 | 0.262 | 10.00 | 9.31 | 0.09 | 1.6 | F 99% |
| 463.4 | A | 0.0023 | 0.175 | 1.33 | 1.27 | 0.65 | 0.2 | F 99% |
| 467.4 | A | 0.114 | 0.0725 | 5.62 | 3.17 | 0.04 | 0.5 | F 98% |
| 468.1 | A | 0.0276 | 0.197 | 2.62 | 2.79 | 0.29 | 0.5 | F 98%; stretches Bi–F |
| 497.5 | A | 0.436 | 0.428 | 22.6 | 17.9 | 0.06 | 2.7 | F 97%; stretches Ta–F symmetrically |
| 507.2 | A | 0.0632 | 0.394 | 5.60 | 7.18 | 0.27 | 1.1 | F 97%; stretches Sb–F symmetrically |
| 565.8 | A | 16.7 | 2.40 | 770 | 782 | 0.01 | 100.0 | F 99%; stretches Bi–F |
| 570.6 | A | 0.239 | 0.0567 | 11.1 | 39.2 | 0.02 | 5.0 | F 98%; stretches Bi–F |
| 572.9 | A | 9.34 | 1.78 | 433 | 424 | 0.01 | 53.3 | F 99%; stretches Bi–F |
| 574.2 | A | 4.12 | 0.378 | 188 | 218 | 0.01 | 27.4 | F 99%; stretches Bi–F |
| 575.8 | A | 4.27 | 0.970 | 199 | 139 | 0.01 | 17.4 | F 99%; stretches Bi–F |
| 578.4 | A | 0.341 | 0.0973 | 16.0 | 20.4 | 0.02 | 2.5 | F 99%; stretches Bi–F |
| 588.1 | A | 0.0491 | 0.0911 | 2.85 | 8.53 | 0.11 | 1.0 | F 95%; stretches Bi–F |
| 588.9 | A | 0.157 | 0.672 | 11.8 | 17.7 | 0.21 | 2.2 | F 95%; stretches Bi–F |
| 590.2 | A | 2.08 | 0.210 | 95.3 | 63.5 | 0.01 | 7.7 | F 94%; stretches Bi–F |
| 591.9 | A | 0.766 | 0.508 | 38.0 | 37.2 | 0.04 | 4.5 | F 94%; stretches Bi–F |
| 593.1 | A | 1.17 | 1.07 | 60.2 | 96.5 | 0.06 | 11.6 | F 92%; stretches Bi–F |
| 593.4 | A | 5.37 | 0.622 | 246 | 194 | 0.01 | 23.3 | F 93%; stretches Bi–F |
| 593.6 | A | 8.85 | 1.79 | 411 | 434 | 0.01 | 52.2 | F 92%; stretches Bi–F |
| 597.7 | A | 0.179 | 0.317 | 10.3 | 11.1 | 0.10 | 1.3 | F 91%; stretches Bi–F out of phase |
| 600.2 | A | 0.0288 | 0.987 | 8.21 | 20.9 | 0.56 | 2.5 | F 91%; stretches Bi–F out of phase |
| 601.6 | A | 1.62 | 0.690 | 77.9 | 58.9 | 0.03 | 7.0 | F 91%; stretches Bi–F out of phase |
| 603.8 | A | 0.0479 | 1.39 | 11.9 | 18.2 | 0.54 | 2.1 | F 90%; stretches Bi–F out of phase |
| 605.9 | A | 0.267 | 0.863 | 18.1 | 14.5 | 0.17 | 1.7 | F 87%; stretches Bi–F out of phase |
| 608.4 | A | 0.0266 | 1.90 | 14.5 | 14.3 | 0.65 | 1.7 | F 90%; stretches Bi–F out of phase |
| 612.5 | A | 0.0500 | 0.211 | 3.72 | 14.0 | 0.20 | 1.6 | F 86%; stretches Bi–F out of phase |
| 612.9 | A | 0.524 | 0.292 | 25.6 | 14.3 | 0.04 | 1.7 | F 86%; stretches Bi–F out of phase |
| 613.6 | A | 0.109 | 0.254 | 6.70 | 10.7 | 0.13 | 1.2 | F 86%; stretches Bi–F out of phase |
| 619.0 | A | 0.0096 | 1.77 | 12.8 | 8.13 | 0.71 | 0.9 | F 86%; stretches Bi–F out of phase |
| 623.0 | A | 0.0044 | 0.594 | 4.35 | 5.85 | 0.69 | 0.7 | F 86%; stretches Bi–F out of phase |
| 635.1 | A | 0.231 | 0.0945 | 11.0 | 13.1 | 0.03 | 1.4 | F 96%; stretches Sb–F |
| 661.8 | A | 0.0004 | 0.473 | 3.33 | 7.26 | 0.74 | 0.8 | F 84%; stretches Ta–F out of phase |
| 670.8 | A | 1.09 | 0.223 | 50.6 | 46.1 | 0.01 | 4.7 | F 89%; stretches Sb–F |
| 675.9 | A | 0.993 | 0.373 | 47.3 | 39.6 | 0.02 | 4.0 | F 89%; stretches Sb–F |
| 681.8 | A | 0.0215 | 0.581 | 5.04 | 8.07 | 0.53 | 0.8 | F 91%; stretches Ta–F out of phase |
| 702.3 | A | 0.0014 | 0.415 | 2.97 | 4.50 | 0.72 | 0.4 | F 79%, Sb 20%; stretches Sb–F out of phase |
| 706.5 | A | 0.0025 | 1.44 | 10.2 | 7.77 | 0.74 | 0.7 | F 88%; stretches Ta–F out of phase |
| 744.3 | A | 1.38 | 0.0251 | 62.3 | 62.1 | 0.00 | 5.6 | F 97%; stretches Ta–F symmetrically |

The Raman tensors are static ones, which hold for a laser well below the crystal's electronic transitions. On its k-mesh, r²SCAN+rVV10 gives a gap of 2.67 eV and a smallest direct gap of 2.68 eV. The r²SCAN run for the field gives a gap of 2.68 eV on its own mesh. HSE06 gives 4.07 eV, on the mesh of its run in a field. The laser's 2.33 eV is 0.34 eV below the smallest calculated gap, where the approach to resonance can already strengthen some lines more than others.

These gaps are only a guide to where absorption starts, since semilocal functionals tend to make gaps too small, a k-mesh can miss the band edges, and excitons are left out. The modes' frequencies and symmetries don't depend on the laser, but the strengths are those of scattering far from resonance, and a spectrum measured with this laser may have different ones.

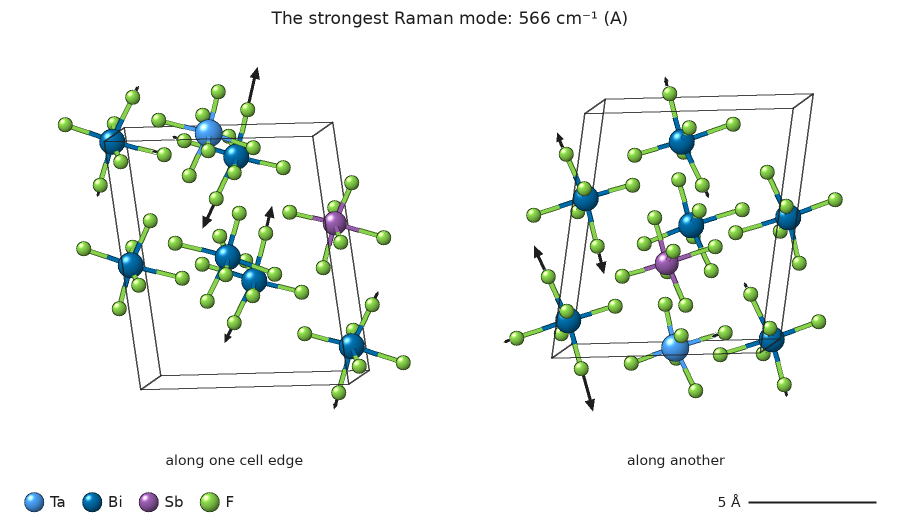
The strongest Raman mode of ordering F1-6 (P1), at 566 cm⁻¹ (A). Its kinetic energy and motion: F 99%; stretches Bi–F. The arrows give the atoms' displacements, much enlarged and seen along two edges of the cell. Those under 15% of the largest are left out.

With each line a Lorentzian of 6 cm⁻¹, an assumed width, the spectrum's peaks are as follows, in % of the tallest.

| cm⁻¹ | Height |
| --- | --- |
| 50 | 3.7 |
| 59 | 3.2 |
| 70 | 1.8 |
| 74 | 2.3 |
| 91 | 2.8 |
| 96 | 2.8 |
| 105 | 6.1 |
| 119 | 28.7 |
| 138 | 8.7 |
| 153 | 3.1 |
| 163 | 2.4 |
| 187 | 7.4 |
| 206 | 8.4 |
| 220 | 9.4 |
| 236 | 25.5 |
| 246 | 12.0 |
| 268 | 2.5 |
| 276 | 3.8 |
| 407 | 0.9 |
| 461 | 1.8 |
| 467 | 1.4 |
| 498 | 2.9 |
| 507 | 1.7 |
| 566 | 100.0 |
| 573 | 93.0 |
| 593 | 86.8 |
| 612 | 8.5 |
| 635 | 2.4 |
| 671 | 5.5 |
| 676 | 5.1 |
| 706 | 1.1 |
| 744 | 4.9 |

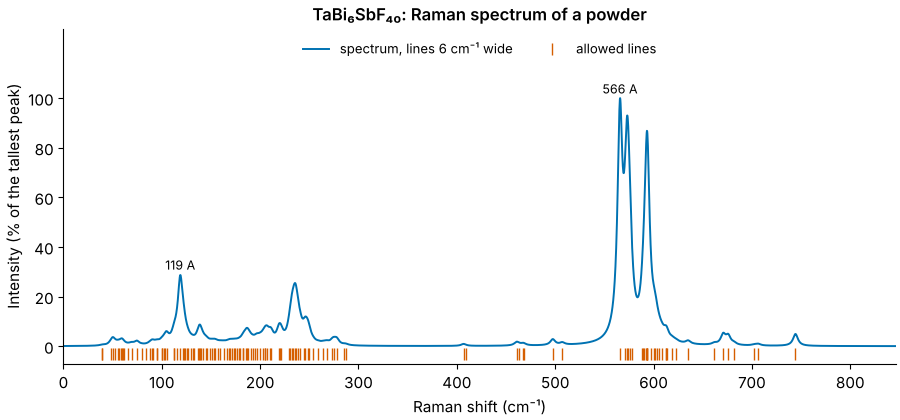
The Stokes Raman spectrum of a powder of ordering F1-6 (P1), for a laser at 532 nm and 300 K, with resonance left out, with an assumed width of 6 cm⁻¹. The ticks mark every real line that symmetry allows.

#### Error bars

The program's estimate of 0.342 Å² is 3% of the largest slope, 9.77 Å². An area goes as a slope's square, so the strongest lines' areas are within about 7%, and weak lines' less well.

The error bars are numerical, and rounded up. They leave out the functional's own error, which is usually the larger, and all effects of temperature.

### The polymorph's average

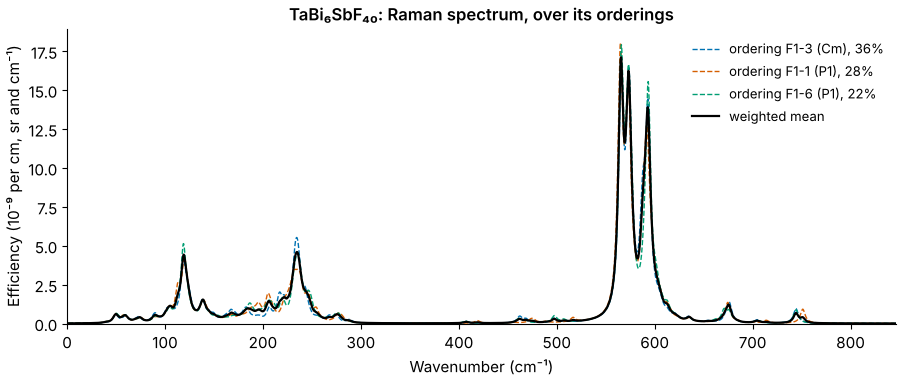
The Raman spectrum of each ordering that was calculated, with the share of the polymorph that it stands for at 300 K, and their mean, weighted by those shares alone. Real disorder would also widen the lines.


```
Our DFT code, r²SCAN, the Raman tensors by third-order perturbation theory: 48 atoms (Cm at rest), 3×3×3 k-points, 500 eV, 4.2 min on one NVIDIA GB200 GPU
Our DFT code, r²SCAN, the Raman tensors by third-order perturbation theory: 48 atoms (P1 at rest), 3×3×3 k-points, 500 eV, 36 s on one NVIDIA H100 GPU
Our DFT code, r²SCAN, the Raman tensors by third-order perturbation theory: 48 atoms (P1 at rest), 3×3×3 k-points, 500 eV, 5.7 min on one NVIDIA GB200 GPU
```

### Limits

The polarisability is the static one. Widths are assumed, and overtones and longitudinal lines are left out.

## The vibrations under pressure: polymorph F1 of TaBi6SbF40

### Ordering F1-3 (Cm)

It stands for 36% of the polymorph at 300 K. Its modes are its own, so what follows isn't averaged with other orderings.

The modes are from r²SCAN+rVV10, in our DFT code.

Pressure shortens bonds and usually raises their frequencies, and a mode that falls instead may point to a coming distortion. The elastic constants and the atoms' shifts under strain, from strained cells, gave the cell and the atoms for a small pressure of each sign. Each of those cells then had its force constants calculated as the relaxed one had, by displacements of 0.015 Å in r²SCAN+rVV10, in our DFT code.

### The squeezed cell

Its vectors, as rows in Å, are:

```
 4.7263  -7.1031  -0.0048
 4.7263   7.1031  -0.0048
-1.7683   0.0000   9.6382
```

It returned this stress in GPa, positive in tension:

```
-0.2563   0.0000  -0.0049
 0.0000  -0.2572   0.0000
-0.0049   0.0000  -0.2632
```

So its pressure is +0.2560 GPa from the relaxed cell's 0.0029, at a volume -1.20% from it. The largest force left on an atom is 2.5 meV/Å. Its displaced cells returned these forces in eV/Å, with the shifts in Å:

```
at rest
F1 -0.00104 -0.00091 -0.00004
F2 -0.00078 -0.00010 -0.00045
F3 0.00058 -0.00052 -0.00024
F4 -0.00024 -0.00022 -0.00076
F5 -0.00001 0.00039 -0.00063
F6 -0.00044 -0.00034 0.00011
F7 -0.00093 0.00042 0.00026
F8 -0.00096 -0.00036 0.00139
F9 -0.00001 -0.00039 -0.00063
F10 -0.00001 -0.00029 0.00013
F11 -0.00060 -0.00066 0.00045
F12 -0.00024 0.00022 -0.00076
F13 0.00038 -0.00019 -0.00069
F14 -0.00042 0.00000 -0.00031
F15 -0.00026 0.00000 -0.00039
F16 0.00135 0.00000 -0.00112
F17 -0.00009 -0.00091 -0.00015
F18 -0.00104 0.00091 -0.00004
F19 -0.00093 -0.00042 0.00026
F20 0.00114 0.00022 0.00025
F21 0.00042 -0.00078 0.00014
F22 -0.00060 0.00066 0.00045
F23 0.00114 -0.00022 0.00025
F24 0.00039 0.00080 0.00049
F25 0.00161 0.00000 -0.00113
F26 0.00021 0.00000 -0.00145
F27 -0.00001 0.00029 0.00013
F28 0.00029 -0.00058 0.00038
F29 -0.00044 0.00034 0.00011
F30 0.00029 0.00058 0.00038
F31 0.00042 0.00078 0.00014
F32 0.00058 0.00052 -0.00024
F33 -0.00075 0.00000 0.00060
F34 -0.00009 0.00091 -0.00015
F35 0.00089 0.00000 0.00050
F36 0.00037 0.00000 -0.00121
F37 -0.00078 0.00010 -0.00045
F38 0.00038 0.00019 -0.00069
F39 0.00039 -0.00080 0.00049
F40 -0.00096 0.00036 0.00139
Sb1 -0.00098 0.00000 0.00180
Ta1 -0.00114 0.00000 0.00175
Bi1 0.00191 0.00000 -0.00165
Bi2 0.00100 0.00000 0.00143
Bi3 0.00086 -0.00123 -0.00006
Bi4 0.00086 0.00123 -0.00006
Bi5 -0.00088 0.00035 0.00002
Bi6 -0.00088 -0.00035 0.00002

F1 moved by 0.00831 -0.01249 -0.00001
F1 0.00554 0.05867 -0.01330
F2 -0.00047 -0.00069 -0.00044
F3 0.00078 -0.00057 -0.00014
F4 -0.00354 -0.00269 0.00042
F5 -0.00312 -0.00096 0.00422
F6 -0.00041 -0.00078 0.00038
F7 -0.00096 0.00106 0.00031
F8 -0.00212 -0.00216 0.00142
F9 0.00068 -0.00122 -0.00076
F10 0.00118 -0.00103 -0.00004
F11 -0.00044 -0.00137 0.00022
F12 0.00596 -0.00374 0.00076
F13 0.00038 -0.00023 -0.00074
F14 -0.00093 -0.00035 -0.00369
F15 -0.00291 0.00062 -0.00131
F16 0.00625 -0.00171 0.00363
F17 0.00018 -0.00031 -0.00030
F18 0.00140 -0.01417 -0.00149
F19 -0.00123 -0.00082 0.00008
F20 0.00205 -0.00022 0.00010
F21 0.00037 -0.00085 0.00020
F22 -0.00395 -0.00761 0.00173
F23 0.00528 0.00187 -0.00191
F24 0.00047 0.00039 0.00085
F25 0.00175 -0.00008 -0.00020
F26 0.00029 -0.00057 -0.00142
F27 -0.00208 0.00188 -0.00059
F28 0.00056 -0.00066 0.00078
F29 -0.00081 -0.00006 -0.00307
F30 0.00003 0.00061 0.00078
F31 0.00043 0.00042 0.00029
F32 0.00023 0.00016 -0.00047
F33 -0.00386 -0.00188 0.00558
F34 0.00059 0.00005 -0.00037
F35 0.00108 -0.00006 0.00056
F36 0.00016 0.00005 -0.00075
F37 0.00005 0.00160 -0.00053
F38 0.00054 -0.00082 -0.00039
F39 -0.00012 0.00028 0.00083
F40 0.00170 0.00403 -0.00023
Sb1 -0.00241 0.00193 0.00182
Ta1 -0.00406 -0.00017 -0.00159
Bi1 0.00685 -0.00650 -0.00081
Bi2 0.00147 -0.00150 0.00215
Bi3 -0.00746 0.00679 0.00286
Bi4 -0.00387 -0.02656 0.00509
Bi5 0.00014 -0.00096 0.00051
Bi6 -0.00160 0.00089 -0.00101

F1 moved by -0.00831 0.01249 0.00001
F1 -0.00675 -0.06021 0.01290
F2 -0.00108 0.00048 -0.00046
F3 0.00038 -0.00047 -0.00034
F4 0.00311 0.00227 -0.00196
F5 0.00308 0.00178 -0.00538
F6 -0.00047 0.00010 -0.00017
F7 -0.00090 -0.00022 0.00021
F8 0.00016 0.00137 0.00137
F9 -0.00071 0.00043 -0.00048
F10 -0.00120 0.00046 0.00029
F11 -0.00074 0.00007 0.00067
F12 -0.00628 0.00408 -0.00220
F13 0.00038 -0.00016 -0.00063
F14 0.00011 0.00035 0.00309
F15 0.00237 -0.00068 0.00057
F16 -0.00367 0.00177 -0.00599
F17 -0.00036 -0.00150 0.00001
F18 -0.00348 0.01646 0.00142
F19 -0.00063 -0.00002 0.00044
F20 0.00023 0.00063 0.00040
F21 0.00048 -0.00071 0.00009
F22 0.00271 0.00861 -0.00083
F23 -0.00307 -0.00231 0.00245
F24 0.00032 0.00122 0.00013
F25 0.00146 0.00008 -0.00208
F26 0.00013 0.00057 -0.00148
F27 0.00208 -0.00124 0.00080
F28 0.00003 -0.00049 -0.00002
F29 -0.00007 0.00074 0.00326
F30 0.00056 0.00054 -0.00001
F31 0.00042 0.00114 0.00000
F32 0.00093 0.00089 -0.00002
F33 0.00237 0.00185 -0.00446
F34 -0.00077 0.00176 0.00008
F35 0.00071 0.00006 0.00044
F36 0.00058 -0.00005 -0.00167
F37 -0.00160 -0.00140 -0.00037
F38 0.00022 0.00119 -0.00098
F39 0.00091 -0.00189 0.00016
F40 -0.00355 -0.00332 0.00296
Sb1 0.00046 -0.00190 0.00179
Ta1 0.00178 0.00019 0.00511
Bi1 -0.00344 0.00620 -0.00232
Bi2 0.00052 0.00151 0.00072
Bi3 0.00921 -0.00930 -0.00297
Bi4 0.00514 0.02902 -0.00509
Bi5 -0.00190 0.00164 -0.00048
Bi6 -0.00016 -0.00159 0.00105

F1 moved by 0.00831 0.01249 -0.00001
F1 -0.12837 -0.14824 0.04744
F2 -0.00124 0.00094 -0.00123
F3 0.00067 -0.00110 -0.00113
F4 0.00912 0.00721 -0.00411
F5 0.00262 0.00565 -0.01249
F6 -0.00022 0.00097 -0.00055
F7 -0.00162 -0.00099 0.00041
F8 0.00559 0.01067 -0.00020
F9 -0.00023 0.00049 0.00064
F10 -0.00233 -0.00037 0.00009
F11 0.00156 0.00056 0.00112
F12 -0.00267 -0.00102 -0.00006
F13 0.00344 0.00032 -0.00089
F14 -0.00168 -0.00079 0.00233
F15 0.01246 0.00864 0.00627
F16 -0.00022 -0.00184 -0.00069
F17 0.00107 -0.00149 0.00021
F18 -0.01104 0.02469 0.00431
F19 -0.00075 0.00062 0.00102
F20 -0.00256 -0.00283 0.00130
F21 0.00090 -0.00041 0.00005
F22 -0.00036 0.01211 -0.00051
F23 0.01606 -0.01068 -0.00651
F24 -0.00105 0.00043 0.00025
F25 0.00182 -0.00003 -0.00111
F26 0.00282 0.00049 -0.00030
F27 0.01326 0.00871 0.00656
F28 -0.00046 -0.00068 -0.00066
F29 -0.00166 -0.00038 0.00255
F30 0.00094 0.00073 -0.00116
F31 0.00060 0.00132 -0.00105
F32 0.00082 0.00150 0.00060
F33 0.00120 0.00589 -0.01118
F34 -0.00052 0.00167 0.00033
F35 0.00096 -0.00094 -0.00095
F36 0.00096 0.00006 -0.00325
F37 -0.00256 -0.00309 -0.00138
F38 0.00114 0.00227 -0.00115
F39 0.00022 -0.00237 0.00061
F40 0.00613 -0.00103 -0.00132
Sb1 -0.01119 0.00641 0.00472
Ta1 0.00015 0.00263 0.00010
Bi1 0.04911 0.03069 -0.02079
Bi2 0.00325 0.00346 0.00188
Bi3 0.01211 -0.00758 -0.00666
Bi4 0.02181 0.04604 -0.00811
Bi5 -0.00024 0.00284 0.00133
Bi6 0.00019 -0.00220 0.00328

F1 moved by -0.00831 -0.01249 0.00001
F1 0.12542 0.14789 -0.04722
F2 -0.00030 -0.00117 0.00031
F3 0.00048 0.00005 0.00064
F4 -0.00956 -0.00761 0.00257
F5 -0.00251 -0.00480 0.01155
F6 -0.00066 -0.00165 0.00074
F7 -0.00025 0.00184 0.00012
F8 -0.00757 -0.01146 0.00299
F9 0.00019 -0.00127 -0.00189
F10 0.00229 -0.00021 0.00016
F11 -0.00276 -0.00188 -0.00021
F12 0.00209 0.00154 -0.00147
F13 -0.00267 -0.00071 -0.00048
F14 0.00080 0.00076 -0.00304
F15 -0.01261 -0.00850 -0.00666
F16 0.00303 0.00180 -0.00143
F17 -0.00123 -0.00030 -0.00052
F18 0.00874 -0.02235 -0.00433
F19 -0.00113 -0.00147 -0.00049
F20 0.00488 0.00326 -0.00081
F21 -0.00005 -0.00115 0.00023
F22 -0.00071 -0.01106 0.00138
F23 -0.01384 0.01040 0.00705
F24 0.00181 0.00116 0.00074
F25 0.00140 0.00002 -0.00113
F26 -0.00239 -0.00050 -0.00261
F27 -0.01371 -0.00828 -0.00672
F28 0.00105 -0.00047 0.00142
F29 0.00081 0.00109 -0.00226
F30 -0.00035 0.00043 0.00193
F31 0.00024 0.00024 0.00136
F32 0.00036 -0.00045 -0.00110
F33 -0.00284 -0.00594 0.01209
F34 0.00036 0.00013 -0.00063
F35 0.00084 0.00094 0.00195
F36 -0.00022 -0.00006 0.00082
F37 0.00100 0.00329 0.00048
F38 -0.00035 -0.00190 -0.00022
F39 0.00057 0.00077 0.00038
F40 -0.00802 0.00155 0.00406
Sb1 0.00914 -0.00638 -0.00112
Ta1 -0.00251 -0.00264 0.00329
Bi1 -0.03843 -0.02470 0.01440
Bi2 -0.00120 -0.00346 0.00104
Bi3 -0.01026 0.00502 0.00647
Bi4 -0.02587 -0.05119 0.01073
Bi5 -0.00157 -0.00215 -0.00135
Bi6 -0.00194 0.00151 -0.00321

F1 moved by -0.00271 0.00000 0.01475
F1 0.04864 0.04895 -0.05713
F2 -0.00140 0.00028 0.00090
F3 0.00037 -0.00024 0.00038
F4 -0.00357 -0.00270 -0.00006
F5 -0.00450 -0.00898 0.00998
F6 -0.00042 -0.00103 0.00060
F7 -0.00037 0.00087 0.00086
F8 -0.00397 -0.00523 0.00179
F9 0.00019 -0.00065 -0.00102
F10 0.00051 -0.00019 -0.00060
F11 -0.00132 -0.00077 -0.00024
F12 0.00214 -0.00058 -0.00157
F13 -0.00096 -0.00041 -0.00048
F14 0.00065 0.00288 0.00565
F15 0.00153 0.00095 -0.00348
F16 0.00422 -0.00067 0.00003
F17 -0.00039 -0.00071 -0.00019
F18 0.00269 -0.00386 -0.00317
F19 -0.00056 -0.00037 0.00043
F20 0.00241 0.00162 -0.00035
F21 0.00033 -0.00089 0.00045
F22 0.00044 -0.00095 -0.00169
F23 -0.00996 0.00437 0.00404
F24 0.00071 0.00048 0.00096
F25 0.00183 -0.00004 -0.00022
F26 -0.00109 0.00005 -0.00264
F27 0.00123 0.00161 -0.00293
F28 0.00062 -0.00052 0.00125
F29 0.00053 0.00312 0.00573
F30 -0.00011 0.00051 0.00156
F31 -0.00006 0.00097 0.00165
F32 0.00093 0.00057 -0.00014
F33 -0.00491 -0.00840 0.00988
F34 0.00021 0.00055 -0.00031
F35 0.00075 0.00048 0.00150
F36 0.00007 -0.00002 0.00027
F37 -0.00151 -0.00012 0.00135
F38 0.00023 -0.00054 -0.00058
F39 0.00088 -0.00048 0.00084
F40 -0.00703 -0.00088 0.00194
Sb1 0.00464 -0.00425 0.00054
Ta1 -0.00340 -0.00010 0.00025
Bi1 -0.01947 -0.01088 0.01897
Bi2 -0.00050 -0.00175 -0.00463
Bi3 -0.00263 -0.00017 0.00445
Bi4 -0.00600 -0.01150 0.01439
Bi5 -0.00160 -0.00090 -0.00609
Bi6 -0.00104 0.00052 -0.00312

F1 moved by 0.00271 0.00000 -0.01475
F1 -0.05117 -0.05116 0.05704
F2 -0.00016 -0.00047 -0.00180
F3 0.00078 -0.00081 -0.00086
F4 0.00314 0.00230 -0.00150
F5 0.00439 0.00944 -0.01079
F6 -0.00047 0.00035 -0.00039
F7 -0.00149 -0.00003 -0.00034
F8 0.00203 0.00447 0.00100
F9 -0.00022 -0.00013 -0.00024
F10 -0.00053 -0.00039 0.00086
F11 0.00014 -0.00056 0.00114
F12 -0.00265 0.00104 0.00004
F13 0.00171 0.00003 -0.00089
F14 -0.00149 -0.00278 -0.00612
F15 -0.00209 -0.00100 0.00277
F16 -0.00152 0.00067 -0.00223
F17 0.00022 -0.00110 -0.00010
F18 -0.00481 0.00563 0.00311
F19 -0.00129 -0.00047 0.00009
F20 -0.00011 -0.00117 0.00084
F21 0.00052 -0.00066 -0.00016
F22 -0.00157 0.00230 0.00254
F23 0.01204 -0.00474 -0.00351
F24 0.00006 0.00112 0.00003
F25 0.00138 0.00004 -0.00203
F26 0.00150 -0.00004 -0.00027
F27 -0.00122 -0.00096 0.00311
F28 -0.00003 -0.00063 -0.00049
F29 -0.00141 -0.00252 -0.00566
F30 0.00069 0.00064 -0.00079
F31 0.00091 0.00057 -0.00136
F32 0.00022 0.00048 -0.00034
F33 0.00350 0.00870 -0.00910
F34 -0.00038 0.00126 0.00002
F35 0.00104 -0.00047 -0.00051
F36 0.00068 0.00002 -0.00270
F37 -0.00005 0.00033 -0.00226
F38 0.00053 0.00092 -0.00080
F39 -0.00011 -0.00112 0.00015
F40 0.00526 0.00156 0.00083
Sb1 -0.00657 0.00421 0.00309
Ta1 0.00111 0.00011 0.00319
Bi1 0.02423 0.01185 -0.02241
Bi2 0.00246 0.00174 0.00752
Bi3 0.00437 -0.00229 -0.00456
Bi4 0.00726 0.01337 -0.01440
Bi5 -0.00013 0.00159 0.00610
Bi6 -0.00072 -0.00122 0.00316

F2 moved by 0.00831 -0.01249 -0.00001
F1 -0.00147 -0.00198 -0.00080
F2 -0.12997 0.14708 0.04884
F3 0.01006 -0.00866 -0.00374
F4 -0.00013 0.00031 -0.00161
F5 0.00021 -0.00084 -0.00126
F6 0.00195 -0.00541 -0.01190
F7 0.00529 -0.01022 -0.00129
F8 -0.00160 0.00098 0.00149
F9 -0.00112 0.00022 0.00171
F10 0.00059 -0.00041 -0.00143
F11 -0.00040 -0.00119 -0.00082
F12 -0.00001 -0.00073 0.00008
F13 0.00007 -0.00074 -0.00038
F14 0.00136 -0.00581 -0.01238
F15 0.00032 -0.00005 -0.00247
F16 0.00142 0.00094 -0.00244
F17 0.00140 -0.00155 -0.00078
F18 -0.00279 0.00412 -0.00097
F19 0.00596 0.00096 -0.00256
F20 0.00109 0.00191 0.00027
F21 0.00059 -0.01247 -0.00097
F22 -0.00014 0.00029 0.00038
F23 -0.00043 0.00025 0.00006
F24 0.01598 0.01041 -0.00670
F25 0.00430 -0.00052 0.00026
F26 0.00035 -0.00004 -0.00138
F27 -0.00076 0.00041 -0.00088
F28 0.01295 -0.00900 0.00684
F29 -0.00066 -0.00054 0.00137
F30 -0.00191 0.00060 0.00041
F31 0.00264 -0.00054 0.00085
F32 -0.00197 0.00175 0.00049
F33 -0.00191 0.00078 0.00313
F34 0.00289 -0.00003 -0.00050
F35 -0.00024 0.00169 0.00118
F36 0.01338 -0.00822 0.00557
F37 -0.01105 -0.02480 0.00394
F38 0.00167 0.00081 -0.00017
F39 -0.00338 0.00190 0.00154
F40 -0.00071 -0.00071 0.00206
Sb1 0.00053 -0.00293 0.00018
Ta1 -0.01306 -0.00625 0.00479
Bi1 0.00398 -0.00337 -0.00088
Bi2 0.05118 -0.03344 -0.01946
Bi3 0.00142 -0.00376 0.00138
Bi4 0.00178 0.00313 0.00301
Bi5 0.01102 0.00699 -0.00667
Bi6 0.01933 -0.04136 -0.00742

F2 moved by -0.00831 0.01249 0.00001
F1 -0.00060 0.00018 0.00069
F2 0.12734 -0.14826 -0.04925
F3 -0.00888 0.00758 0.00324
F4 -0.00035 -0.00075 0.00009
F5 -0.00024 0.00163 -0.00001
F6 -0.00269 0.00466 0.01242
F7 -0.00722 0.01115 0.00184
F8 -0.00033 -0.00170 0.00127
F9 0.00113 -0.00103 -0.00290
F10 -0.00061 -0.00017 0.00168
F11 -0.00080 -0.00014 0.00173
F12 -0.00045 0.00116 -0.00161
F13 0.00071 0.00036 -0.00099
F14 -0.00235 0.00587 0.01146
F15 -0.00085 0.00005 0.00169
F16 0.00129 -0.00094 0.00021
F17 -0.00156 -0.00026 0.00049
F18 0.00071 -0.00230 0.00088
F19 -0.00780 -0.00161 0.00306
F20 0.00120 -0.00149 0.00023
F21 0.00039 0.01121 0.00124
F22 -0.00105 0.00103 0.00051
F23 0.00270 -0.00067 0.00045
F24 -0.01530 -0.00898 0.00775
F25 -0.00108 0.00052 -0.00253
F26 0.00007 0.00004 -0.00152
F27 0.00074 0.00016 0.00114
F28 -0.01277 0.00800 -0.00647
F29 -0.00023 0.00121 -0.00114
F30 0.00248 0.00055 0.00034
F31 -0.00180 0.00209 -0.00056
F32 0.00302 -0.00079 -0.00099
F33 0.00038 -0.00076 -0.00201
F34 -0.00306 0.00185 0.00020
F35 0.00211 -0.00167 -0.00009
F36 -0.01227 0.00810 -0.00763
F37 0.00926 0.02444 -0.00477
F38 -0.00089 -0.00045 -0.00120
F39 0.00419 -0.00351 -0.00056
F40 -0.00123 0.00143 0.00071
Sb1 -0.00253 0.00295 0.00336
Ta1 0.01068 0.00625 -0.00132
Bi1 -0.00011 0.00337 -0.00236
Bi2 -0.04213 0.02734 0.01910
Bi3 0.00027 0.00130 -0.00156
Bi4 -0.00004 -0.00067 -0.00310
Bi5 -0.01265 -0.00621 0.00664
Bi6 -0.02680 0.04791 0.01013

F2 moved by 0.00831 0.01249 -0.00001
F1 -0.00077 -0.00035 -0.00002
F2 0.00574 -0.05808 -0.01357
F3 -0.00252 0.00200 0.00089
F4 -0.00004 -0.00015 -0.00066
F5 0.00002 0.00080 -0.00037
F6 -0.00343 0.00094 0.00486
F7 -0.00199 0.00200 0.00027
F8 -0.00103 -0.00096 0.00144
F9 -0.00038 0.00005 -0.00363
F10 -0.00025 -0.00032 0.00052
F11 -0.00060 -0.00032 0.00061
F12 -0.00059 0.00057 -0.00097
F13 0.00112 0.00056 -0.00063
F14 -0.00362 0.00183 0.00477
F15 -0.00049 -0.00005 0.00007
F16 0.00158 -0.00001 -0.00095
F17 0.00026 0.00018 -0.00005
F18 -0.00025 -0.00057 -0.00012
F19 0.00192 -0.00409 -0.00144
F20 0.00055 -0.00099 0.00070
F21 -0.00290 0.00737 0.00153
F22 -0.00065 0.00075 0.00051
F23 0.00111 0.00032 0.00072
F24 0.00432 -0.00177 -0.00163
F25 0.00166 0.00048 -0.00105
F26 0.00025 0.00002 -0.00141
F27 0.00025 0.00037 0.00051
F28 -0.00173 -0.00200 -0.00037
F29 0.00025 0.00117 -0.00004
F30 0.00145 0.00136 0.00020
F31 0.00063 0.00152 -0.00012
F32 0.00672 0.00455 0.00130
F33 -0.00128 0.00030 -0.00262
F34 -0.00015 0.00095 -0.00018
F35 0.00456 0.00109 0.00411
F36 -0.00216 -0.00077 -0.00208
F37 0.00155 0.01616 -0.00187
F38 0.00065 -0.00036 -0.00068
F39 0.00136 -0.00026 0.00032
F40 -0.00128 0.00074 0.00122
Sb1 -0.00293 0.00056 -0.00055
Ta1 -0.00271 -0.00195 0.00176
Bi1 0.00248 0.00147 -0.00104
Bi2 0.00551 0.00767 0.00270
Bi3 0.00188 0.00002 0.00035
Bi4 0.00024 -0.00004 -0.00106
Bi5 -0.00943 -0.00795 0.00303
Bi6 -0.00484 0.02517 0.00471

F2 moved by -0.00831 -0.01249 0.00001
F1 -0.00131 -0.00147 -0.00006
F2 -0.00653 0.05770 0.01238
F3 0.00372 -0.00307 -0.00139
F4 -0.00044 -0.00029 -0.00085
F5 -0.00004 -0.00002 -0.00089
F6 0.00254 -0.00166 -0.00456
F7 0.00009 -0.00108 0.00027
F8 -0.00089 0.00024 0.00133
F9 0.00035 -0.00083 0.00235
F10 0.00024 -0.00025 -0.00026
F11 -0.00059 -0.00100 0.00029
F12 0.00011 -0.00013 -0.00054
F13 -0.00036 -0.00095 -0.00075
F14 0.00279 -0.00180 -0.00548
F15 -0.00004 0.00005 -0.00084
F16 0.00112 0.00001 -0.00129
F17 -0.00044 -0.00199 -0.00025
F18 -0.00183 0.00239 0.00003
F19 -0.00370 0.00326 0.00193
F20 0.00174 0.00142 -0.00021
F21 0.00370 -0.00861 -0.00123
F22 -0.00054 0.00057 0.00039
F23 0.00118 -0.00076 -0.00023
F24 -0.00360 0.00339 0.00265
F25 0.00155 -0.00048 -0.00122
F26 0.00017 -0.00002 -0.00149
F27 -0.00026 0.00021 -0.00025
F28 0.00232 0.00079 0.00109
F29 -0.00113 -0.00048 0.00027
F30 -0.00087 -0.00021 0.00055
F31 0.00022 0.00002 0.00040
F32 -0.00541 -0.00341 -0.00170
F33 -0.00020 -0.00030 0.00385
F34 -0.00002 0.00086 -0.00011
F35 -0.00287 -0.00114 -0.00321
F36 0.00288 0.00082 -0.00031
F37 -0.00311 -0.01647 0.00099
F38 0.00010 0.00075 -0.00069
F39 -0.00058 -0.00132 0.00067
F40 -0.00064 -0.00002 0.00155
Sb1 0.00097 -0.00057 0.00417
Ta1 0.00044 0.00192 0.00173
Bi1 0.00135 -0.00148 -0.00225
Bi2 -0.00395 -0.00734 0.00033
Bi3 -0.00017 -0.00249 -0.00048
Bi4 0.00148 0.00251 0.00094
Bi5 0.00770 0.00868 -0.00299
Bi6 0.00273 -0.02594 -0.00460

F2 moved by -0.00271 0.00000 0.01475
F1 -0.00169 -0.00129 0.00130
F2 0.05079 -0.05106 -0.05830
F3 -0.00288 0.00226 0.00057
F4 -0.00044 -0.00048 -0.00016
F5 0.00001 0.00105 -0.00012
F6 -0.00477 0.00872 0.01057
F7 -0.00386 0.00523 0.00064
F8 -0.00041 -0.00077 0.00200
F9 0.00090 -0.00305 0.00475
F10 -0.00040 -0.00025 0.00129
F11 -0.00107 -0.00084 0.00198
F12 0.00012 0.00017 -0.00066
F13 0.00063 0.00006 -0.00068
F14 -0.00470 0.00870 0.00946
F15 -0.00060 0.00002 0.00112
F16 0.00114 -0.00045 -0.00025
F17 -0.00070 -0.00092 0.00015
F18 -0.00177 0.00113 0.00176
F19 -0.00703 0.00083 0.00088
F20 0.00160 -0.00016 0.00061
F21 0.00145 0.00114 -0.00196
F22 -0.00069 0.00079 0.00075
F23 0.00156 0.00009 0.00071
F24 -0.01096 -0.00295 0.00432
F25 0.00026 0.00002 -0.00255
F26 0.00035 0.00004 -0.00096
F27 0.00031 0.00022 0.00098
F28 0.00153 -0.00180 -0.00282
F29 -0.00024 0.00059 -0.00027
F30 0.00078 0.00048 -0.00039
F31 -0.00034 0.00092 -0.00056
F32 0.00302 0.00137 -0.00107
F33 0.00033 -0.00278 0.00657
F34 -0.00133 0.00131 0.00012
F35 0.00314 0.00046 0.00128
F36 0.00193 -0.00090 -0.00448
F37 0.00307 0.00490 -0.00379
F38 0.00008 -0.00004 -0.00070
F39 0.00170 -0.00207 -0.00012
F40 -0.00062 0.00031 0.00160
Sb1 -0.00300 0.00035 0.00076
Ta1 0.00522 0.00410 0.00054
Bi1 0.00058 0.00169 -0.00785
Bi2 -0.02182 0.01212 0.02342
Bi3 0.00027 0.00012 -0.00614
Bi4 0.00074 0.00030 -0.00315
Bi5 -0.00459 -0.00085 0.00457
Bi6 -0.00759 0.01119 0.01430

F2 moved by 0.00271 0.00000 -0.01475
F1 -0.00040 -0.00054 -0.00139
F2 -0.05285 0.05130 0.05742
F3 0.00408 -0.00335 -0.00110
F4 -0.00004 0.00004 -0.00136
F5 -0.00003 -0.00028 -0.00114
F6 0.00381 -0.00909 -0.00993
F7 0.00198 -0.00434 -0.00010
F8 -0.00150 0.00005 0.00077
F9 -0.00092 0.00235 -0.00614
F10 0.00038 -0.00033 -0.00103
F11 -0.00012 -0.00048 -0.00108
F12 -0.00060 0.00027 -0.00086
F13 0.00014 -0.00044 -0.00069
F14 0.00395 -0.00902 -0.01052
F15 0.00008 -0.00002 -0.00190
F16 0.00156 0.00045 -0.00200
F17 0.00051 -0.00089 -0.00045
F18 -0.00031 0.00069 -0.00185
F19 0.00533 -0.00164 -0.00036
F20 0.00068 0.00059 -0.00010
F21 -0.00054 -0.00272 0.00220
F22 -0.00050 0.00054 0.00015
F23 0.00071 -0.00051 -0.00021
F24 0.01152 0.00451 -0.00330
F25 0.00295 -0.00002 0.00028
F26 0.00007 -0.00004 -0.00194
F27 -0.00033 0.00035 -0.00073
F28 -0.00091 0.00059 0.00352
F29 -0.00064 0.00009 0.00048
F30 -0.00019 0.00067 0.00116
F31 0.00119 0.00064 0.00085
F32 -0.00189 -0.00034 0.00057
F33 -0.00183 0.00268 -0.00520
F34 0.00115 0.00050 -0.00041
F35 -0.00136 -0.00046 -0.00025
F36 -0.00123 0.00094 0.00213
F37 -0.00467 -0.00463 0.00292
F38 0.00069 0.00042 -0.00067
F39 -0.00091 0.00046 0.00110
F40 -0.00129 0.00041 0.00117
Sb1 0.00105 -0.00036 0.00281
Ta1 -0.00747 -0.00406 0.00298
Bi1 0.00322 -0.00168 0.00458
Bi2 0.02482 -0.01313 -0.02071
Bi3 0.00148 -0.00259 0.00600
Bi4 0.00099 0.00218 0.00304
Bi5 0.00284 0.00153 -0.00452
Bi6 0.00536 -0.01128 -0.01415

F3 moved by 0.00831 -0.01249 -0.00001
F1 -0.00042 -0.00068 -0.00028
F2 0.00657 -0.00961 -0.00343
F3 -0.22118 0.21389 0.10237
F4 -0.00003 -0.00015 -0.00063
F5 0.00007 0.00060 -0.00024
F6 0.00558 -0.00470 0.00106
F7 -0.00220 -0.00310 0.00609
F8 -0.00052 -0.00161 0.00175
F9 0.00019 -0.00041 -0.00134
F10 -0.00079 -0.00048 0.00164
F11 -0.00089 -0.00030 0.00068
F12 -0.00042 0.00081 -0.00131
F13 0.00031 -0.00012 -0.00084
F14 0.00014 -0.00078 -0.00003
F15 -0.00022 -0.00037 -0.00077
F16 0.00091 -0.00052 -0.00085
F17 -0.00238 -0.00240 0.00006
F18 -0.00065 0.00006 0.00027
F19 -0.00073 -0.00137 0.00059
F20 0.00111 -0.00015 -0.00017
F21 0.00057 0.00061 -0.00029
F22 -0.00059 0.00083 0.00028
F23 0.00156 -0.00063 0.00013
F24 -0.00409 -0.00738 0.00182
F25 0.00047 -0.00019 -0.00140
F26 0.00001 -0.00006 -0.00176
F27 0.00046 0.00031 0.00028
F28 0.00109 -0.00078 -0.00135
F29 0.00552 0.00053 -0.00117
F30 0.00152 0.00059 0.00071
F31 0.00238 0.00331 0.00141
F32 0.00244 0.00104 -0.00035
F33 -0.00001 -0.00131 0.00083
F34 -0.00110 0.00155 0.00000
F35 0.00090 -0.00065 0.00018
F36 0.00122 -0.00721 0.00022
F37 0.00485 -0.00405 0.00265
F38 -0.00010 -0.00009 -0.00099
F39 0.00202 -0.00247 0.00026
F40 0.00030 -0.00213 -0.00163
Sb1 -0.00035 0.00153 0.00316
Ta1 0.00703 0.00549 -0.00056
Bi1 -0.00117 0.00534 -0.00090
Bi2 -0.00431 0.01414 -0.00524
Bi3 0.00159 -0.00231 0.00107
Bi4 -0.00035 0.00081 -0.00031
Bi5 -0.01478 -0.00144 -0.00226
Bi6 0.20844 -0.19386 -0.09936

F3 moved by -0.00831 0.01249 0.00001
F1 -0.00166 -0.00114 0.00020
F2 -0.00816 0.00943 0.00254
F3 0.20692 -0.20187 -0.09416
F4 -0.00045 -0.00029 -0.00089
F5 -0.00010 0.00019 -0.00101
F6 -0.00615 0.00388 -0.00052
F7 0.00039 0.00386 -0.00556
F8 -0.00139 0.00088 0.00103
F9 -0.00022 -0.00037 0.00007
F10 0.00075 -0.00008 -0.00144
F11 -0.00031 -0.00102 0.00022
F12 -0.00006 -0.00038 -0.00023
F13 0.00045 -0.00026 -0.00054
F14 -0.00097 0.00078 -0.00061
F15 -0.00031 0.00037 -0.00001
F16 0.00178 0.00051 -0.00139
F17 0.00212 0.00050 -0.00036
F18 -0.00145 0.00178 -0.00035
F19 -0.00112 0.00052 -0.00006
F20 0.00119 0.00059 0.00065
F21 0.00038 -0.00202 0.00052
F22 -0.00059 0.00049 0.00062
F23 0.00073 0.00020 0.00037
F24 0.00469 0.00867 -0.00078
F25 0.00273 0.00019 -0.00086
F26 0.00042 0.00006 -0.00115
F27 -0.00048 0.00026 -0.00002
F28 -0.00063 -0.00038 0.00185
F29 -0.00651 0.00012 0.00144
F30 -0.00092 0.00056 0.00006
F31 -0.00139 -0.00174 -0.00108
F32 -0.00127 0.00001 -0.00014
F33 -0.00148 0.00129 0.00039
F34 0.00092 0.00028 -0.00030
F35 0.00088 0.00065 0.00081
F36 -0.00045 0.00752 -0.00265
F37 -0.00662 0.00436 -0.00367
F38 0.00086 0.00047 -0.00038
F39 -0.00125 0.00087 0.00073
F40 -0.00221 0.00284 0.00446
Sb1 -0.00159 -0.00152 0.00047
Ta1 -0.00915 -0.00540 0.00399
Bi1 0.00498 -0.00530 -0.00244
Bi2 0.00624 -0.01414 0.00818
Bi3 0.00018 -0.00018 -0.00110
Bi4 0.00206 0.00166 0.00019
Bi5 0.01296 0.00224 0.00232
Bi6 -0.19473 0.18010 0.09057

F3 moved by 0.00831 0.01249 -0.00001
F1 -0.00136 -0.00121 0.00002
F2 -0.00183 0.00108 -0.00020
F3 0.01658 -0.05623 -0.01798
F4 -0.00019 -0.00018 -0.00074
F5 0.00001 0.00027 -0.00057
F6 -0.00185 -0.00299 0.00067
F7 -0.00168 0.00464 -0.00582
F8 -0.00102 -0.00006 0.00141
F9 -0.00025 -0.00047 -0.00063
F10 -0.00052 0.00006 -0.00287
F11 -0.00084 -0.00099 0.00052
F12 -0.00021 -0.00025 -0.00078
F13 0.00067 0.00005 -0.00079
F14 -0.00094 0.00027 -0.00063
F15 -0.00031 0.00013 -0.00038
F16 0.00205 0.00062 -0.00112
F17 0.00620 0.00523 0.00089
F18 -0.00156 0.00138 0.00002
F19 -0.00064 0.00051 0.00008
F20 0.00133 0.00069 0.00020
F21 0.00412 -0.00464 -0.00209
F22 -0.00044 0.00059 0.00043
F23 0.00111 -0.00013 0.00030
F24 0.00192 0.01147 -0.00035
F25 0.00258 0.00088 -0.00089
F26 0.00036 0.00014 -0.00125
F27 0.00005 0.00026 0.00015
F28 -0.00296 -0.00040 0.00307
F29 0.00184 -0.00076 -0.00119
F30 0.00100 0.00024 0.00075
F31 0.00957 0.00294 0.00415
F32 0.00141 0.00069 -0.00028
F33 -0.00109 0.00007 0.00050
F34 0.00011 0.00199 -0.00019
F35 0.00097 0.00030 0.00072
F36 -0.00074 0.00533 -0.00169
F37 -0.00294 -0.00139 -0.00019
F38 0.00051 0.00049 -0.00052
F39 0.00069 -0.00006 0.00055
F40 -0.00175 0.00126 0.00279
Sb1 -0.00177 -0.00129 0.00124
Ta1 -0.01043 -0.01125 0.00387
Bi1 0.00329 -0.00089 -0.00200
Bi2 0.00592 -0.00542 0.00402
Bi3 0.00226 -0.00035 0.00050
Bi4 0.00066 0.00153 -0.00019
Bi5 -0.00506 0.00430 0.00012
Bi6 -0.02485 0.04152 0.01638

F3 moved by -0.00831 -0.01249 0.00001
F1 -0.00072 -0.00061 -0.00011
F2 0.00021 -0.00119 -0.00067
F3 -0.01460 0.05373 0.01717
F4 -0.00029 -0.00026 -0.00078
F5 -0.00003 0.00051 -0.00068
F6 0.00095 0.00234 -0.00042
F7 -0.00018 -0.00378 0.00623
F8 -0.00090 -0.00065 0.00136
F9 0.00022 -0.00032 -0.00063
F10 0.00052 -0.00064 0.00316
F11 -0.00035 -0.00033 0.00037
F12 -0.00027 0.00069 -0.00073
F13 0.00010 -0.00043 -0.00059
F14 0.00010 -0.00027 0.00001
F15 -0.00021 -0.00012 -0.00040
F16 0.00066 -0.00062 -0.00110
F17 -0.00622 -0.00694 -0.00111
F18 -0.00052 0.00044 -0.00011
F19 -0.00122 -0.00136 0.00045
F20 0.00096 -0.00026 0.00030
F21 -0.00318 0.00303 0.00231
F22 -0.00075 0.00074 0.00047
F23 0.00118 -0.00030 0.00019
F24 -0.00110 -0.01017 0.00133
F25 0.00062 -0.00089 -0.00139
F26 0.00007 -0.00014 -0.00164
F27 -0.00006 0.00031 0.00010
F28 0.00354 -0.00074 -0.00237
F29 -0.00275 0.00146 0.00142
F30 -0.00043 0.00091 0.00001
F31 -0.00900 -0.00149 -0.00404
F32 -0.00026 0.00036 -0.00020
F33 -0.00040 -0.00007 0.00071
F34 -0.00029 -0.00017 -0.00010
F35 0.00081 -0.00029 0.00028
F36 0.00145 -0.00508 -0.00074
F37 0.00139 0.00159 -0.00071
F38 0.00025 -0.00010 -0.00085
F39 0.00010 -0.00157 0.00042
F40 -0.00018 -0.00054 -0.00001
Sb1 -0.00018 0.00128 0.00236
Ta1 0.00815 0.01126 -0.00039
Bi1 0.00055 0.00087 -0.00130
Bi2 -0.00388 0.00539 -0.00115
Bi3 -0.00054 -0.00212 -0.00061
Bi4 0.00107 0.00094 0.00008
Bi5 0.00328 -0.00363 -0.00010
Bi6 0.02238 -0.04064 -0.01580

F3 moved by -0.00271 0.00000 0.01475
F1 -0.00179 -0.00148 0.00048
F2 -0.00391 0.00402 0.00045
F3 0.10285 -0.09226 -0.08340
F4 -0.00013 -0.00017 -0.00050
F5 0.00017 0.00045 0.00005
F6 0.00584 -0.00419 -0.00057
F7 -0.00065 -0.00697 0.00666
F8 -0.00085 0.00006 0.00140
F9 -0.00018 -0.00043 0.00053
F10 0.00032 -0.00223 0.00647
F11 -0.00029 -0.00064 0.00120
F12 -0.00073 0.00049 0.00047
F13 0.00033 -0.00021 -0.00027
F14 0.00012 -0.00013 0.00040
F15 -0.00019 0.00022 0.00085
F16 0.00127 -0.00011 -0.00140
F17 0.00189 0.00073 -0.00064
F18 -0.00046 0.00033 0.00009
F19 -0.00107 -0.00082 0.00020
F20 0.00028 -0.00059 0.00156
F21 -0.00209 0.00077 -0.00118
F22 -0.00076 0.00072 0.00081
F23 0.00102 -0.00002 0.00060
F24 0.00136 -0.00104 -0.00172
F25 0.00126 -0.00022 -0.00245
F26 0.00034 0.00007 -0.00082
F27 -0.00005 0.00030 0.00030
F28 -0.00315 0.00496 0.00391
F29 -0.00493 0.00057 0.00015
F30 -0.00013 0.00048 0.00030
F31 0.00335 0.00165 -0.00044
F32 0.00001 0.00037 -0.00074
F33 -0.00108 0.00019 0.00025
F34 -0.00004 0.00054 -0.00041
F35 0.00105 0.00051 0.00096
F36 0.00021 0.00062 -0.00322
F37 0.00064 0.00057 -0.00146
F38 0.00060 0.00061 -0.00014
F39 0.00025 -0.00104 -0.00004
F40 -0.00254 0.00347 0.00467
Sb1 -0.00099 -0.00102 -0.00095
Ta1 -0.00226 0.00036 0.00509
Bi1 0.00318 -0.00157 -0.00305
Bi2 -0.00099 0.00179 0.00437
Bi3 0.00044 -0.00063 -0.00734
Bi4 0.00098 0.00128 -0.00208
Bi5 0.00272 0.00111 0.00462
Bi6 -0.10121 0.08852 0.06598

F3 moved by 0.00271 0.00000 -0.01475
F1 -0.00030 -0.00034 -0.00056
F2 0.00233 -0.00418 -0.00134
F3 -0.10464 0.09421 0.08258
F4 -0.00034 -0.00027 -0.00102
F5 -0.00020 0.00033 -0.00130
F6 -0.00667 0.00349 0.00086
F7 -0.00118 0.00804 -0.00636
F8 -0.00107 -0.00077 0.00136
F9 0.00016 -0.00035 -0.00179
F10 -0.00034 0.00156 -0.00606
F11 -0.00089 -0.00068 -0.00031
F12 0.00025 -0.00004 -0.00199
F13 0.00044 -0.00018 -0.00111
F14 -0.00095 0.00013 -0.00103
F15 -0.00034 -0.00022 -0.00162
F16 0.00143 0.00010 -0.00086
F17 -0.00208 -0.00256 0.00034
F18 -0.00160 0.00147 -0.00019
F19 -0.00079 -0.00002 0.00033
F20 0.00199 0.00100 -0.00106
F21 0.00306 -0.00230 0.00146
F22 -0.00043 0.00060 0.00009
F23 0.00127 -0.00042 -0.00011
F24 -0.00062 0.00265 0.00272
F25 0.00195 0.00022 0.00019
F26 0.00008 -0.00007 -0.00208
F27 0.00003 0.00027 -0.00005
F28 0.00380 -0.00632 -0.00339
F29 0.00395 0.00012 0.00007
F30 0.00072 0.00067 0.00047
F31 -0.00247 -0.00009 0.00075
F32 0.00115 0.00067 0.00025
F33 -0.00042 -0.00018 0.00094
F34 -0.00014 0.00127 0.00011
F35 0.00074 -0.00051 0.00004
F36 0.00054 -0.00065 0.00079
F37 -0.00217 -0.00039 0.00057
F38 0.00016 -0.00023 -0.00123
F39 0.00053 -0.00056 0.00102
F40 0.00059 -0.00266 -0.00178
Sb1 -0.00095 0.00104 0.00456
Ta1 -0.00001 -0.00036 -0.00158
Bi1 0.00064 0.00157 -0.00022
Bi2 0.00299 -0.00172 -0.00160
Bi3 0.00124 -0.00184 0.00723
Bi4 0.00075 0.00119 0.00197
Bi5 -0.00455 -0.00040 -0.00455
Bi6 0.10235 -0.09229 -0.06553

F4 moved by 0.00831 -0.01249 -0.00001
F1 -0.00176 -0.00168 0.00007
F2 -0.00107 0.00016 -0.00040
F3 0.00063 -0.00056 -0.00022
F4 0.01098 0.04834 -0.01582
F5 -0.00141 0.00306 -0.00006
F6 -0.00042 -0.00021 0.00017
F7 -0.00099 0.00015 0.00028
F8 -0.00173 -0.00481 -0.00479
F9 0.00232 0.00072 -0.00193
F10 0.00075 0.00007 0.00046
F11 0.00857 -0.00297 0.00471
F12 0.00059 0.00010 -0.00079
F13 0.00088 -0.00147 -0.00088
F14 -0.00075 -0.00006 -0.00042
F15 -0.00132 -0.00481 -0.00071
F16 0.00150 -0.00029 -0.00078
F17 -0.00008 -0.00125 0.00001
F18 -0.00307 0.00243 0.00025
F19 -0.00170 -0.00130 0.00163
F20 0.00172 -0.00047 0.00018
F21 0.00060 -0.00069 0.00013
F22 0.00237 0.00422 -0.00140
F23 0.00258 -0.00949 -0.00052
F24 0.00033 0.00070 0.00056
F25 0.00177 -0.00013 -0.00079
F26 0.00127 -0.00111 -0.00141
F27 -0.00336 0.00001 0.00304
F28 0.00037 -0.00055 0.00044
F29 -0.00069 0.00042 0.00008
F30 -0.00021 0.00012 -0.00291
F31 0.00014 0.00113 0.00022
F32 0.00060 0.00098 -0.00029
F33 -0.00126 -0.00027 0.00026
F34 0.00031 0.00048 -0.00036
F35 0.00172 -0.00091 0.00039
F36 0.00033 -0.00012 -0.00122
F37 -0.00129 -0.00035 -0.00038
F38 0.00557 -0.00449 0.00056
F39 0.00065 -0.00136 0.00036
F40 -0.00065 -0.00056 0.00123
Sb1 -0.00884 0.00936 0.00399
Ta1 -0.00216 0.00159 0.00107
Bi1 0.00669 0.00522 0.00060
Bi2 0.00227 0.00078 0.00113
Bi3 -0.00364 -0.00525 0.00010
Bi4 -0.01858 -0.03365 0.01361
Bi5 0.00056 -0.00047 0.00069
Bi6 -0.00111 -0.00061 -0.00015

F4 moved by -0.00831 0.01249 0.00001
F1 -0.00038 -0.00022 -0.00013
F2 -0.00048 -0.00036 -0.00050
F3 0.00053 -0.00048 -0.00027
F4 -0.01030 -0.04712 0.01389
F5 0.00136 -0.00230 -0.00115
F6 -0.00046 -0.00048 0.00004
F7 -0.00087 0.00069 0.00024
F8 -0.00020 0.00407 0.00744
F9 -0.00238 -0.00152 0.00070
F10 -0.00078 -0.00065 -0.00021
F11 -0.01004 0.00175 -0.00400
F12 -0.00107 0.00034 -0.00073
F13 -0.00013 0.00107 -0.00050
F14 -0.00008 0.00005 -0.00021
F15 0.00076 0.00471 -0.00007
F16 0.00120 0.00028 -0.00147
F17 -0.00010 -0.00056 -0.00030
F18 0.00100 -0.00060 -0.00033
F19 -0.00017 0.00045 -0.00109
F20 0.00059 0.00093 0.00031
F21 0.00025 -0.00086 0.00016
F22 -0.00348 -0.00286 0.00225
F23 -0.00027 0.00935 0.00101
F24 0.00046 0.00091 0.00043
F25 0.00144 0.00013 -0.00147
F26 -0.00085 0.00112 -0.00151
F27 0.00334 0.00054 -0.00286
F28 0.00022 -0.00060 0.00032
F29 -0.00020 0.00026 0.00013
F30 0.00081 0.00103 0.00372
F31 0.00071 0.00043 0.00006
F32 0.00055 0.00006 -0.00019
F33 -0.00024 0.00026 0.00094
F34 -0.00049 0.00134 0.00006
F35 0.00008 0.00091 0.00063
F36 0.00041 0.00012 -0.00120
F37 -0.00027 0.00056 -0.00052
F38 -0.00466 0.00478 -0.00188
F39 0.00013 -0.00024 0.00063
F40 -0.00128 0.00128 0.00154
Sb1 0.00689 -0.00938 -0.00039
Ta1 -0.00012 -0.00158 0.00241
Bi1 -0.00283 -0.00519 -0.00390
Bi2 -0.00027 -0.00076 0.00173
Bi3 0.00535 0.00280 -0.00023
Bi4 0.01927 0.03449 -0.01309
Bi5 -0.00233 0.00116 -0.00064
Bi6 -0.00065 -0.00009 0.00019

F4 moved by 0.00831 0.01249 -0.00001
F1 0.00566 0.00824 -0.00281
F2 -0.00017 -0.00030 -0.00067
F3 0.00079 -0.00059 -0.00010
F4 -0.22656 -0.20654 0.10199
F5 0.00590 0.00457 -0.00010
F6 -0.00035 -0.00055 0.00053
F7 -0.00046 0.00171 0.00066
F8 -0.00224 0.00332 0.00724
F9 0.00591 -0.00051 -0.00201
F10 0.00126 -0.00028 0.00049
F11 0.00136 -0.00317 0.00177
F12 0.00156 -0.00031 -0.00087
F13 -0.00056 -0.00063 -0.00062
F14 0.00031 0.00130 -0.00011
F15 0.00060 0.00686 0.00087
F16 0.00127 0.00072 -0.00157
F17 -0.00046 -0.00064 -0.00034
F18 0.00462 0.00500 0.00299
F19 0.00034 0.00208 -0.00273
F20 0.00256 0.00196 0.00000
F21 0.00041 -0.00096 0.00000
F22 -0.00066 -0.00082 0.00016
F23 -0.00296 0.00712 0.00152
F24 0.00081 0.00120 0.00040
F25 0.00133 0.00008 -0.00164
F26 -0.00092 0.00027 -0.00151
F27 0.00092 0.00062 -0.00153
F28 0.00076 -0.00062 0.00053
F29 -0.00020 0.00038 -0.00061
F30 -0.00056 0.00080 0.00202
F31 0.00015 0.00042 0.00034
F32 0.00041 -0.00008 -0.00078
F33 -0.00020 0.00076 0.00092
F34 -0.00018 0.00086 -0.00026
F35 0.00037 0.00057 0.00076
F36 0.00039 0.00037 -0.00156
F37 -0.00041 0.00093 -0.00013
F38 -0.00121 0.00061 -0.00075
F39 0.00039 -0.00047 0.00003
F40 -0.00080 0.00130 0.00169
Sb1 0.00591 -0.00462 -0.00024
Ta1 -0.00023 -0.00155 0.00332
Bi1 -0.00319 -0.01383 -0.00804
Bi2 -0.00198 -0.00529 0.00210
Bi3 -0.01307 0.00065 -0.00228
Bi4 0.21569 0.18764 -0.09994
Bi5 -0.00024 0.00141 0.00123
Bi6 -0.00208 0.00005 -0.00034

F4 moved by -0.00831 -0.01249 0.00001
F1 -0.00777 -0.01008 0.00274
F2 -0.00139 0.00010 -0.00023
F3 0.00036 -0.00046 -0.00038
F4 0.21038 0.19399 -0.09488
F5 -0.00560 -0.00364 -0.00081
F6 -0.00054 -0.00013 -0.00032
F7 -0.00139 -0.00086 -0.00013
F8 0.00037 -0.00395 -0.00447
F9 -0.00604 -0.00025 0.00081
F10 -0.00127 -0.00028 -0.00023
F11 -0.00241 0.00184 -0.00083
F12 -0.00202 0.00074 -0.00065
F13 0.00132 0.00024 -0.00075
F14 -0.00114 -0.00129 -0.00051
F15 -0.00111 -0.00701 -0.00165
F16 0.00143 -0.00071 -0.00069
F17 0.00028 -0.00117 0.00004
F18 -0.00691 -0.00329 -0.00320
F19 -0.00218 -0.00292 0.00331
F20 -0.00028 -0.00153 0.00050
F21 0.00044 -0.00060 0.00029
F22 -0.00043 0.00201 0.00068
F23 0.00509 -0.00728 -0.00097
F24 -0.00003 0.00041 0.00058
F25 0.00187 -0.00008 -0.00063
F26 0.00132 -0.00027 -0.00138
F27 -0.00107 -0.00003 0.00149
F28 -0.00017 -0.00053 0.00024
F29 -0.00068 0.00030 0.00081
F30 0.00111 0.00034 -0.00131
F31 0.00069 0.00114 -0.00005
F32 0.00075 0.00113 0.00028
F33 -0.00129 -0.00075 0.00028
F34 0.00001 0.00095 -0.00004
F35 0.00140 -0.00056 0.00024
F36 0.00035 -0.00037 -0.00086
F37 -0.00117 -0.00074 -0.00076
F38 0.00190 -0.00016 -0.00063
F39 0.00041 -0.00115 0.00093
F40 -0.00111 -0.00058 0.00107
Sb1 -0.00772 0.00456 0.00379
Ta1 -0.00204 0.00154 0.00021
Bi1 0.00694 0.01382 0.00481
Bi2 0.00396 0.00524 0.00073
Bi3 0.01473 -0.00322 0.00218
Bi4 -0.19821 -0.17289 0.09107
Bi5 -0.00148 -0.00069 -0.00110
Bi6 0.00031 -0.00074 0.00037

F4 moved by -0.00271 0.00000 0.01475
F1 -0.00394 -0.00498 0.00077
F2 -0.00150 0.00045 0.00005
F3 0.00067 -0.00057 0.00002
F4 0.10602 0.08994 -0.08572
F5 0.00637 0.00422 -0.00094
F6 -0.00024 -0.00040 0.00077
F7 -0.00082 0.00002 0.00027
F8 -0.00069 0.00720 0.00782
F9 -0.00441 -0.00066 -0.00043
F10 -0.00047 -0.00018 0.00001
F11 0.00248 -0.00164 0.00003
F12 -0.00079 0.00037 -0.00123
F13 0.00032 0.00006 -0.00099
F14 -0.00071 -0.00017 -0.00064
F15 -0.00038 -0.00061 -0.00228
F16 0.00175 -0.00052 -0.00042
F17 -0.00002 -0.00142 0.00029
F18 0.00030 0.00046 -0.00104
F19 -0.00245 -0.00344 0.00348
F20 0.00114 0.00050 -0.00027
F21 0.00026 -0.00084 0.00049
F22 -0.00257 -0.00066 -0.00094
F23 0.00159 0.00173 -0.00143
F24 0.00021 0.00055 0.00087
F25 0.00185 -0.00007 -0.00016
F26 -0.00001 0.00016 -0.00247
F27 -0.00358 -0.00542 0.00370
F28 0.00026 -0.00058 0.00056
F29 -0.00063 0.00038 0.00127
F30 0.00055 0.00276 0.00725
F31 0.00075 0.00071 0.00089
F32 0.00010 0.00024 0.00099
F33 -0.00021 0.00014 0.00129
F34 -0.00023 0.00109 0.00022
F35 0.00110 0.00005 0.00050
F36 0.00049 -0.00020 -0.00001
F37 -0.00018 0.00067 -0.00032
F38 0.00179 -0.00090 -0.00132
F39 -0.00058 0.00013 0.00196
F40 -0.00108 0.00075 0.00130
Sb1 -0.00169 -0.00074 0.00436
Ta1 -0.00128 0.00097 -0.00160
Bi1 -0.00025 -0.00176 0.00134
Bi2 0.00206 0.00140 0.00011
Bi3 0.00452 -0.00210 0.00450
Bi4 -0.10385 -0.08643 0.06630
Bi5 -0.00126 -0.00023 -0.00725
Bi6 -0.00078 -0.00038 -0.00194

F4 moved by 0.00271 0.00000 -0.01475
F1 0.00184 0.00312 -0.00085
F2 -0.00006 -0.00065 -0.00095
F3 0.00048 -0.00048 -0.00050
F4 -0.10966 -0.09342 0.08390
F5 -0.00633 -0.00341 -0.00023
F6 -0.00064 -0.00029 -0.00056
F7 -0.00104 0.00082 0.00025
F8 -0.00121 -0.00815 -0.00528
F9 0.00430 -0.00013 -0.00081
F10 0.00046 -0.00039 0.00025
F11 -0.00365 0.00032 0.00090
F12 0.00031 0.00007 -0.00029
F13 0.00044 -0.00044 -0.00038
F14 -0.00013 0.00016 0.00000
F15 -0.00014 0.00064 0.00150
F16 0.00095 0.00053 -0.00182
F17 -0.00016 -0.00038 -0.00059
F18 -0.00236 0.00138 0.00096
F19 0.00056 0.00251 -0.00284
F20 0.00115 -0.00007 0.00077
F21 0.00058 -0.00072 -0.00020
F22 0.00150 0.00197 0.00183
F23 0.00067 -0.00216 0.00194
F24 0.00057 0.00107 0.00012
F25 0.00136 0.00007 -0.00212
F26 0.00043 -0.00017 -0.00042
F27 0.00362 0.00623 -0.00372
F28 0.00033 -0.00057 0.00020
F29 -0.00024 0.00030 -0.00106
F30 0.00003 -0.00150 -0.00631
F31 0.00011 0.00084 -0.00060
F32 0.00105 0.00080 -0.00147
F33 -0.00129 -0.00014 -0.00008
F34 0.00006 0.00072 -0.00052
F35 0.00069 -0.00004 0.00049
F36 0.00025 0.00020 -0.00241
F37 -0.00135 -0.00045 -0.00060
F38 -0.00105 0.00130 -0.00006
F39 0.00135 -0.00171 -0.00097
F40 -0.00084 -0.00003 0.00147
Sb1 -0.00026 0.00074 -0.00075
Ta1 -0.00099 -0.00100 0.00510
Bi1 0.00409 0.00169 -0.00472
Bi2 -0.00008 -0.00141 0.00278
Bi3 -0.00287 -0.00038 -0.00459
Bi4 0.10869 0.09198 -0.06605
Bi5 -0.00053 0.00094 0.00731
Bi6 -0.00098 -0.00032 0.00199

F5 moved by 0.00831 -0.01249 -0.00001
F1 -0.00419 -0.00233 0.00465
F2 -0.00003 -0.00099 -0.00087
F3 0.00057 -0.00038 -0.00019
F4 -0.00316 0.00144 -0.00092
F5 -0.03132 0.02334 -0.02977
F6 -0.00037 -0.00036 0.00001
F7 -0.00121 0.00114 0.00033
F8 -0.00125 -0.00067 0.00134
F9 0.00034 -0.00085 -0.00019
F10 0.00041 -0.00052 -0.00020
F11 0.00006 -0.00034 0.00024
F12 0.00471 -0.00036 -0.00256
F13 0.00120 -0.00082 -0.00089
F14 -0.00234 -0.00752 -0.00274
F15 -0.00055 -0.00002 -0.00036
F16 0.00159 -0.00020 -0.00074
F17 -0.00009 -0.00096 -0.00013
F18 -0.00075 0.00036 -0.00010
F19 -0.00139 -0.00077 0.00017
F20 0.00121 -0.00140 0.00046
F21 0.00070 -0.00060 0.00017
F22 -0.00172 -0.00081 -0.00672
F23 0.01276 -0.00847 0.00376
F24 0.00031 0.00049 0.00060
F25 0.00166 -0.00011 -0.00100
F26 0.00127 -0.00118 -0.00142
F27 -0.00091 0.00138 -0.00029
F28 0.00123 -0.00087 0.00160
F29 -0.00056 0.00057 -0.00004
F30 0.00309 0.00147 -0.00291
F31 -0.00034 0.00063 0.00178
F32 0.00049 0.00070 -0.00039
F33 -0.00092 -0.00022 0.00071
F34 0.00016 0.00042 -0.00039
F35 0.00180 -0.00085 0.00052
F36 0.00029 0.00002 -0.00113
F37 -0.00073 -0.00006 -0.00220
F38 0.00217 -0.00591 -0.00097
F39 0.00074 -0.00120 0.00022
F40 -0.00123 0.00060 0.00133
Sb1 -0.00878 0.00961 0.00436
Ta1 -0.00194 0.00115 0.00155
Bi1 0.00404 0.00164 -0.00201
Bi2 0.00319 0.00007 0.00408
Bi3 -0.00227 0.00085 0.00038
Bi4 0.02323 -0.00581 0.02973
Bi5 0.00062 -0.00120 0.00180
Bi6 -0.00182 -0.00009 -0.00065

F5 moved by -0.00831 0.01249 0.00001
F1 0.00213 0.00048 -0.00475
F2 -0.00152 0.00079 -0.00003
F3 0.00059 -0.00067 -0.00029
F4 0.00268 -0.00188 -0.00054
F5 0.03029 -0.02270 0.02692
F6 -0.00052 -0.00033 0.00020
F7 -0.00066 -0.00028 0.00019
F8 -0.00067 -0.00004 0.00143
F9 -0.00036 0.00006 -0.00107
F10 -0.00044 -0.00005 0.00045
F11 -0.00125 -0.00099 0.00065
F12 -0.00511 0.00081 0.00099
F13 -0.00044 0.00042 -0.00048
F14 0.00156 0.00780 0.00216
F15 0.00002 0.00003 -0.00042
F16 0.00111 0.00020 -0.00150
F17 -0.00009 -0.00084 -0.00016
F18 -0.00132 0.00146 0.00001
F19 -0.00046 -0.00007 0.00036
F20 0.00109 0.00185 0.00002
F21 0.00015 -0.00096 0.00012
F22 0.00054 0.00209 0.00745
F23 -0.01083 0.00827 -0.00345
F24 0.00047 0.00111 0.00038
F25 0.00155 0.00011 -0.00126
F26 -0.00086 0.00120 -0.00150
F27 0.00090 -0.00082 0.00055
F28 -0.00061 -0.00030 -0.00081
F29 -0.00032 0.00011 0.00025
F30 -0.00254 -0.00035 0.00371
F31 0.00118 0.00092 -0.00148
F32 0.00067 0.00035 -0.00009
F33 -0.00057 0.00022 0.00050
F34 -0.00034 0.00140 0.00010
F35 0.00000 0.00085 0.00049
F36 0.00045 -0.00002 -0.00129
F37 -0.00083 0.00027 0.00132
F38 -0.00139 0.00613 -0.00042
F39 0.00005 -0.00041 0.00076
F40 -0.00069 0.00013 0.00144
Sb1 0.00685 -0.00964 -0.00076
Ta1 -0.00034 -0.00116 0.00194
Bi1 -0.00018 -0.00163 -0.00131
Bi2 -0.00118 -0.00006 -0.00122
Bi3 0.00396 -0.00331 -0.00048
Bi4 -0.02036 0.00818 -0.02803
Bi5 -0.00239 0.00188 -0.00175
Bi6 0.00006 -0.00060 0.00070

F5 moved by 0.00831 0.01249 -0.00001
F1 0.00159 0.00431 -0.00995
F2 -0.00127 0.00066 0.00004
F3 0.00069 -0.00071 -0.00007
F4 0.00689 0.00279 0.00728
F5 -0.06293 -0.04457 -0.09473
F6 -0.00038 -0.00032 0.00037
F7 0.00191 0.00192 0.00264
F8 -0.00048 0.00078 0.00199
F9 0.00104 -0.00040 -0.00049
F10 -0.00046 -0.00057 -0.00028
F11 0.00064 -0.00073 0.00055
F12 0.00319 -0.00163 -0.00237
F13 0.00050 0.00035 -0.00077
F14 0.00062 0.00985 0.00246
F15 0.00029 0.00096 -0.00051
F16 0.00112 0.00005 -0.00117
F17 -0.00003 -0.00080 -0.00008
F18 -0.00084 0.00206 0.00033
F19 0.00001 0.00078 0.00012
F20 0.00015 -0.00038 0.00034
F21 0.00068 -0.00072 0.00018
F22 -0.00173 -0.00056 0.00305
F23 -0.00083 -0.00131 -0.00056
F24 0.00006 0.00052 0.00066
F25 0.00169 0.00007 -0.00118
F26 0.00003 0.00045 -0.00122
F27 -0.00043 -0.00116 0.00081
F28 0.00049 -0.00076 0.00054
F29 -0.00051 0.00013 0.00043
F30 0.00265 -0.00010 -0.00284
F31 -0.00010 0.00110 -0.00136
F32 0.00064 0.00065 -0.00030
F33 -0.00049 0.00045 0.00037
F34 -0.00035 0.00127 0.00016
F35 0.00006 0.00017 -0.00011
F36 0.00051 0.00023 -0.00102
F37 -0.00233 -0.00025 0.00208
F38 -0.00139 0.00444 -0.00066
F39 0.00036 -0.00101 0.00038
F40 -0.00057 0.00053 0.00131
Sb1 0.00176 -0.00202 0.00232
Ta1 -0.00060 -0.00041 0.00134
Bi1 -0.00198 -0.00551 -0.00137
Bi2 -0.00190 -0.00463 -0.00380
Bi3 -0.00150 0.00018 0.00056
Bi4 0.05290 0.03202 0.09511
Bi5 0.00172 0.00208 0.00036
Bi6 -0.00109 -0.00023 -0.00091

F5 moved by -0.00831 -0.01249 0.00001
F1 -0.00366 -0.00606 0.00970
F2 -0.00029 -0.00086 -0.00093
F3 0.00046 -0.00034 -0.00042
F4 -0.00770 -0.00339 -0.00902
F5 0.06289 0.04409 0.09506
F6 -0.00050 -0.00036 -0.00016
F7 -0.00367 -0.00106 -0.00204
F8 -0.00143 -0.00150 0.00078
F9 -0.00107 -0.00038 -0.00076
F10 0.00043 -0.00001 0.00053
F11 -0.00183 -0.00059 0.00035
F12 -0.00365 0.00204 0.00084
F13 0.00027 -0.00073 -0.00061
F14 -0.00147 -0.00947 -0.00303
F15 -0.00081 -0.00096 -0.00027
F16 0.00158 -0.00005 -0.00107
F17 -0.00015 -0.00101 -0.00021
F18 -0.00125 -0.00025 -0.00042
F19 -0.00186 -0.00162 0.00041
F20 0.00213 0.00080 0.00016
F21 0.00017 -0.00084 0.00011
F22 0.00063 0.00187 -0.00218
F23 0.00317 0.00085 0.00109
F24 0.00072 0.00109 0.00033
F25 0.00152 -0.00007 -0.00109
F26 0.00040 -0.00045 -0.00168
F27 0.00043 0.00173 -0.00054
F28 0.00009 -0.00039 0.00022
F29 -0.00037 0.00055 -0.00022
F30 -0.00209 0.00128 0.00362
F31 0.00096 0.00045 0.00165
F32 0.00052 0.00040 -0.00019
F33 -0.00101 -0.00045 0.00083
F34 0.00017 0.00055 -0.00045
F35 0.00173 -0.00018 0.00111
F36 0.00023 -0.00023 -0.00140
F37 0.00075 0.00045 -0.00294
F38 0.00218 -0.00416 -0.00072
F39 0.00042 -0.00059 0.00060
F40 -0.00134 0.00018 0.00146
Sb1 -0.00375 0.00205 0.00132
Ta1 -0.00167 0.00040 0.00216
Bi1 0.00581 0.00553 -0.00192
Bi2 0.00386 0.00464 0.00661
Bi3 0.00326 -0.00265 -0.00067
Bi4 -0.05105 -0.02849 -0.09665
Bi5 -0.00349 -0.00135 -0.00027
Bi6 -0.00067 -0.00047 0.00095

F5 moved by -0.00271 0.00000 0.01475
F1 -0.00723 -0.01124 0.00982
F2 -0.00114 0.00044 -0.00002
F3 0.00095 -0.00071 0.00046
F4 -0.00020 -0.00116 -0.00218
F5 -0.09016 -0.03406 -0.25553
F6 -0.00030 -0.00055 0.00110
F7 0.00160 0.00259 0.00172
F8 -0.00063 0.00013 0.00199
F9 0.00026 -0.00013 -0.00167
F10 -0.00070 -0.00025 0.00036
F11 -0.00033 -0.00074 0.00047
F12 -0.00399 0.00068 -0.00045
F13 0.00035 -0.00024 -0.00146
F14 -0.00004 0.00338 -0.00146
F15 -0.00058 0.00014 -0.00143
F16 0.00208 0.00005 0.00033
F17 -0.00017 -0.00094 0.00030
F18 -0.00013 0.00000 -0.00030
F19 -0.00075 -0.00004 -0.00010
F20 0.00122 0.00070 -0.00063
F21 0.00050 -0.00080 0.00036
F22 0.00118 0.00311 0.00485
F23 0.00353 -0.00215 -0.00224
F24 -0.00001 0.00011 0.00124
F25 0.00187 -0.00004 -0.00009
F26 0.00015 0.00036 -0.00241
F27 0.00041 -0.00032 -0.00066
F28 0.00137 -0.00110 0.00125
F29 -0.00021 0.00059 0.00243
F30 -0.00641 0.00050 0.00509
F31 -0.00065 -0.00188 0.00633
F32 -0.00004 0.00006 0.00083
F33 -0.00067 -0.00039 0.00235
F34 -0.00055 0.00153 0.00093
F35 0.00033 0.00016 -0.00075
F36 0.00064 0.00028 -0.00006
F37 -0.00115 0.00338 0.00485
F38 0.00065 -0.00024 -0.00213
F39 -0.00069 0.00047 0.00163
F40 -0.00150 0.00046 0.00185
Sb1 -0.00161 0.00055 0.00803
Ta1 -0.00057 -0.00095 -0.00308
Bi1 0.00667 0.00403 -0.00452
Bi2 -0.00217 -0.00805 -0.00172
Bi3 0.00114 -0.00140 0.00198
Bi4 0.09573 0.04259 0.23870
Bi5 0.00415 0.00051 -0.01310
Bi6 -0.00216 0.00057 -0.00328

F5 moved by 0.00271 0.00000 -0.01475
F1 0.00540 0.00986 -0.01026
F2 -0.00041 -0.00065 -0.00090
F3 0.00021 -0.00034 -0.00095
F4 -0.00037 0.00062 0.00083
F5 0.09890 0.03766 0.26914
F6 -0.00058 -0.00013 -0.00090
F7 -0.00342 -0.00172 -0.00121
F8 -0.00129 -0.00086 0.00078
F9 -0.00029 -0.00065 0.00041
F10 0.00070 -0.00031 -0.00009
F11 -0.00087 -0.00059 0.00043
F12 0.00355 -0.00022 -0.00104
F13 0.00041 -0.00013 0.00008
F14 -0.00081 -0.00346 0.00076
F15 0.00006 -0.00014 0.00068
F16 0.00062 -0.00005 -0.00258
F17 0.00000 -0.00087 -0.00060
F18 -0.00197 0.00185 0.00022
F19 -0.00112 -0.00081 0.00062
F20 0.00107 -0.00027 0.00114
F21 0.00035 -0.00075 -0.00007
F22 -0.00223 -0.00205 -0.00416
F23 -0.00126 0.00178 0.00284
F24 0.00080 0.00150 -0.00026
F25 0.00134 0.00004 -0.00219
F26 0.00028 -0.00037 -0.00047
F27 -0.00036 0.00082 0.00112
F28 -0.00077 -0.00006 -0.00050
F29 -0.00067 0.00009 -0.00223
F30 0.00682 0.00065 -0.00430
F31 0.00150 0.00330 -0.00587
F32 0.00119 0.00099 -0.00132
F33 -0.00083 0.00040 -0.00117
F34 0.00038 0.00027 -0.00123
F35 0.00146 -0.00015 0.00174
F36 0.00010 -0.00028 -0.00237
F37 -0.00042 -0.00304 -0.00557
F38 0.00009 0.00069 0.00077
F39 0.00147 -0.00207 -0.00065
F40 -0.00040 0.00025 0.00092
Sb1 -0.00034 -0.00056 -0.00446
Ta1 -0.00171 0.00095 0.00660
Bi1 -0.00292 -0.00408 0.00119
Bi2 0.00417 0.00800 0.00466
Bi3 0.00061 -0.00111 -0.00216
Bi4 -0.10295 -0.04291 -0.25393
Bi5 -0.00587 0.00020 0.01313
Bi6 0.00039 -0.00126 0.00336

F6 moved by 0.00831 -0.01249 -0.00001
F1 -0.00158 -0.00173 0.00046
F2 0.00170 -0.00507 -0.01003
F3 0.00788 -0.00367 0.00779
F4 -0.00013 -0.00002 -0.00058
F5 0.00005 0.00037 -0.00036
F6 -0.06322 0.04288 -0.09076
F7 -0.00046 -0.00070 0.00086
F8 0.00179 -0.00189 0.00372
F9 -0.00009 -0.00018 -0.00030
F10 0.00232 0.00038 -0.00311
F11 -0.00110 -0.00110 -0.00146
F12 -0.00015 0.00008 -0.00082
F13 0.00019 -0.00044 -0.00044
F14 -0.00016 -0.00045 -0.00054
F15 -0.00014 -0.00024 -0.00019
F16 0.00040 -0.00003 -0.00207
F17 -0.00197 -0.00553 -0.00003
F18 -0.00271 0.00137 0.00260
F19 -0.00056 -0.00059 0.00019
F20 0.00116 0.00045 0.00014
F21 -0.00105 0.00033 0.00338
F22 -0.00033 0.00061 0.00049
F23 0.00079 0.00009 0.00041
F24 -0.00204 0.00231 -0.00038
F25 0.00153 -0.00032 -0.00115
F26 0.00029 -0.00008 -0.00145
F27 0.00016 0.00048 0.00027
F28 0.00003 0.00086 0.00131
F29 0.00058 0.00032 0.00019
F30 -0.00011 0.00083 0.00002
F31 0.00172 0.00080 0.00021
F32 0.00405 0.00243 -0.00192
F33 0.00039 -0.01006 0.00346
F34 0.00029 0.00039 -0.00033
F35 0.00072 -0.00003 0.00052
F36 0.00095 -0.00098 -0.00134
F37 -0.00058 -0.00105 -0.00009
F38 0.00045 0.00008 -0.00060
F39 -0.00055 -0.00016 0.00056
F40 0.00003 -0.00091 0.00126
Sb1 -0.00055 0.00024 0.00140
Ta1 0.00185 0.00270 0.00282
Bi1 -0.00095 0.00497 -0.00719
Bi2 -0.00284 0.00545 0.00171
Bi3 0.00343 -0.00316 0.00038
Bi4 0.00064 0.00109 -0.00103
Bi5 -0.00308 -0.00108 0.00074
Bi6 0.05098 -0.03001 0.09128

F6 moved by -0.00831 0.01249 0.00001
F1 -0.00051 -0.00010 -0.00054
F2 -0.00324 0.00481 0.00898
F3 -0.00705 0.00278 -0.00850
F4 -0.00035 -0.00042 -0.00094
F5 -0.00008 0.00041 -0.00090
F6 0.06229 -0.04230 0.09241
F7 -0.00140 0.00154 -0.00034
F8 -0.00361 0.00115 -0.00088
F9 0.00007 -0.00059 -0.00096
F10 -0.00236 -0.00098 0.00338
F11 -0.00008 -0.00022 0.00237
F12 -0.00032 0.00036 -0.00070
F13 0.00057 0.00006 -0.00093
F14 -0.00067 0.00045 -0.00010
F15 -0.00039 0.00024 -0.00059
F16 0.00230 0.00004 -0.00018
F17 0.00183 0.00386 -0.00026
F18 0.00060 0.00046 -0.00265
F19 -0.00130 -0.00025 0.00033
F20 0.00113 -0.00002 0.00035
F21 0.00198 -0.00188 -0.00311
F22 -0.00085 0.00072 0.00041
F23 0.00150 -0.00052 0.00008
F24 0.00288 -0.00068 0.00140
F25 0.00169 0.00032 -0.00112
F26 0.00014 0.00008 -0.00145
F27 -0.00018 0.00010 -0.00002
F28 0.00058 -0.00200 -0.00052
F29 -0.00146 0.00036 0.00003
F30 0.00069 0.00032 0.00074
F31 -0.00087 0.00075 0.00007
F32 -0.00288 -0.00136 0.00142
F33 -0.00190 0.00966 -0.00220
F34 -0.00046 0.00142 0.00003
F35 0.00107 0.00002 0.00047
F36 -0.00021 0.00098 -0.00109
F37 -0.00098 0.00126 -0.00082
F38 0.00032 0.00030 -0.00077
F39 0.00132 -0.00144 0.00043
F40 -0.00194 0.00162 0.00152
Sb1 -0.00140 -0.00023 0.00221
Ta1 -0.00418 -0.00275 0.00071
Bi1 0.00475 -0.00497 0.00383
Bi2 0.00485 -0.00547 0.00116
Bi3 -0.00172 0.00066 -0.00045
Bi4 0.00109 0.00137 0.00091
Bi5 0.00136 0.00177 -0.00069
Bi6 -0.05260 0.02826 -0.09252

F6 moved by 0.00831 0.01249 -0.00001
F1 -0.00026 0.00003 -0.00047
F2 -0.00390 0.00131 0.00408
F3 -0.00242 -0.00213 -0.00049
F4 -0.00024 -0.00037 -0.00069
F5 0.00006 0.00041 -0.00072
F6 -0.03536 -0.02411 -0.03339
F7 -0.00122 0.00073 0.00023
F8 -0.00123 -0.00115 0.00147
F9 -0.00012 -0.00063 -0.00073
F10 0.00268 -0.00121 -0.00314
F11 -0.00146 -0.00036 0.00251
F12 -0.00033 0.00004 -0.00092
F13 0.00053 0.00014 -0.00082
F14 -0.00059 0.00022 -0.00020
F15 -0.00034 -0.00002 -0.00029
F16 0.00215 0.00070 -0.00098
F17 0.00247 0.00646 -0.00077
F18 -0.00099 0.00103 -0.00187
F19 -0.00120 -0.00065 0.00021
F20 0.00143 0.00053 0.00004
F21 -0.00062 0.00113 -0.00808
F22 -0.00032 0.00049 0.00048
F23 0.00106 0.00012 0.00037
F24 0.01355 0.00940 0.00499
F25 0.00250 0.00099 -0.00080
F26 0.00027 0.00011 -0.00145
F27 0.00090 0.00053 0.00134
F28 -0.00059 -0.00162 -0.00002
F29 -0.00005 0.00079 0.00053
F30 0.00069 0.00081 0.00005
F31 0.00114 0.00042 -0.00005
F32 0.00545 0.00110 -0.00207
F33 -0.00278 0.00753 -0.00189
F34 0.00041 0.00131 -0.00023
F35 0.00107 0.00018 0.00076
F36 0.00008 0.00001 -0.00118
F37 -0.00050 0.00066 -0.00050
F38 0.00043 0.00022 -0.00067
F39 0.00041 0.00070 0.00073
F40 -0.00143 0.00070 0.00127
Sb1 -0.00159 -0.00092 0.00168
Ta1 -0.00996 -0.01135 0.00415
Bi1 0.00418 0.00000 0.00108
Bi2 0.00314 -0.00160 0.00101
Bi3 0.00253 0.00055 0.00160
Bi4 -0.00015 0.00097 -0.00078
Bi5 -0.00416 -0.00183 0.00056
Bi6 0.02469 0.00763 0.03410

F6 moved by -0.00831 -0.01249 0.00001
F1 -0.00182 -0.00185 0.00038
F2 0.00236 -0.00148 -0.00499
F3 0.00358 0.00108 0.00006
F4 -0.00024 -0.00007 -0.00083
F5 -0.00009 0.00038 -0.00054
F6 0.03352 0.02347 0.03222
F7 -0.00064 0.00011 0.00030
F8 -0.00069 0.00042 0.00130
F9 0.00010 -0.00016 -0.00052
F10 -0.00273 0.00066 0.00343
F11 0.00026 -0.00095 -0.00158
F12 -0.00015 0.00040 -0.00060
F13 0.00023 -0.00052 -0.00055
F14 -0.00025 -0.00022 -0.00043
F15 -0.00018 0.00002 -0.00049
F16 0.00056 -0.00070 -0.00125
F17 -0.00264 -0.00810 0.00047
F18 -0.00109 0.00078 0.00180
F19 -0.00066 -0.00020 0.00032
F20 0.00086 -0.00010 0.00045
F21 0.00148 -0.00264 0.00818
F22 -0.00087 0.00083 0.00042
F23 0.00123 -0.00055 0.00013
F24 -0.01315 -0.00801 -0.00423
F25 0.00069 -0.00100 -0.00148
F26 0.00016 -0.00011 -0.00144
F27 -0.00089 0.00007 -0.00107
F28 0.00119 0.00049 0.00080
F29 -0.00082 -0.00010 -0.00032
F30 -0.00011 0.00034 0.00071
F31 -0.00029 0.00114 0.00034
F32 -0.00422 -0.00007 0.00154
F33 0.00135 -0.00781 0.00314
F34 -0.00060 0.00051 -0.00006
F35 0.00072 -0.00018 0.00023
F36 0.00065 -0.00001 -0.00125
F37 -0.00105 -0.00045 -0.00040
F38 0.00034 0.00016 -0.00071
F39 0.00038 -0.00232 0.00025
F40 -0.00048 0.00001 0.00150
Sb1 -0.00036 0.00093 0.00193
Ta1 0.00771 0.01137 -0.00065
Bi1 -0.00034 -0.00001 -0.00438
Bi2 -0.00112 0.00159 0.00182
Bi3 -0.00081 -0.00301 -0.00171
Bi4 0.00187 0.00149 0.00067
Bi5 0.00238 0.00251 -0.00050
Bi6 -0.02533 -0.00812 -0.03242

F6 moved by -0.00271 0.00000 0.01475
F1 -0.00141 -0.00147 0.00037
F2 -0.00715 0.01024 0.00923
F3 0.00099 0.00016 -0.00194
F4 0.00018 -0.00001 -0.00006
F5 0.00011 0.00060 0.00037
F6 -0.09106 0.03009 -0.24918
F7 -0.00060 -0.00009 0.00089
F8 0.00150 -0.00252 0.00279
F9 0.00018 -0.00067 0.00170
F10 -0.00676 -0.00026 0.00484
F11 -0.00177 0.00251 0.00745
F12 -0.00089 0.00068 0.00032
F13 0.00021 -0.00037 0.00040
F14 -0.00031 0.00038 0.00153
F15 -0.00002 -0.00030 0.00076
F16 0.00010 -0.00022 -0.00322
F17 0.00058 0.00042 -0.00158
F18 -0.00145 -0.00255 0.00550
F19 -0.00149 -0.00054 0.00077
F20 0.00012 -0.00102 0.00133
F21 0.00194 -0.00399 0.00562
F22 -0.00053 0.00070 0.00065
F23 0.00075 0.00045 0.00100
F24 0.00374 0.00350 -0.00256
F25 0.00137 -0.00042 -0.00269
F26 0.00030 0.00002 -0.00092
F27 0.00100 0.00078 0.00094
F28 0.00091 0.00015 0.00011
F29 -0.00022 0.00007 -0.00103
F30 -0.00036 0.00053 0.00071
F31 0.00074 0.00081 0.00016
F32 -0.00308 0.00011 -0.00005
F33 -0.00039 -0.00339 -0.00060
F34 0.00015 0.00058 -0.00087
F35 0.00126 -0.00008 0.00163
F36 0.00000 -0.00016 -0.00227
F37 0.00011 0.00102 -0.00069
F38 0.00037 0.00013 -0.00011
F39 0.00033 -0.00121 -0.00036
F40 -0.00080 0.00000 0.00102
Sb1 -0.00031 0.00062 -0.00215
Ta1 -0.00195 -0.00120 0.00994
Bi1 -0.00129 0.00836 -0.00476
Bi2 0.00578 -0.00389 -0.00162
Bi3 0.00638 -0.00154 -0.01386
Bi4 -0.00048 0.00030 -0.00332
Bi5 -0.00040 0.00053 0.00209
Bi6 0.09361 -0.03783 0.23175

F6 moved by 0.00271 0.00000 -0.01475
F1 -0.00067 -0.00035 -0.00047
F2 0.00583 -0.01085 -0.01046
F3 0.00009 -0.00112 0.00162
F4 -0.00066 -0.00042 -0.00147
F5 -0.00014 0.00018 -0.00163
F6 0.09889 -0.03326 0.26363
F7 -0.00127 0.00094 -0.00036
F8 -0.00338 0.00178 -0.00003
F9 -0.00021 -0.00012 -0.00296
F10 0.00657 -0.00031 -0.00455
F11 0.00057 -0.00368 -0.00635
F12 0.00041 -0.00024 -0.00184
F13 0.00056 -0.00001 -0.00178
F14 -0.00052 -0.00038 -0.00217
F15 -0.00050 0.00030 -0.00154
F16 0.00261 0.00022 0.00097
F17 -0.00078 -0.00231 0.00131
F18 -0.00064 0.00422 -0.00540
F19 -0.00036 -0.00030 -0.00024
F20 0.00216 0.00145 -0.00083
F21 -0.00095 0.00272 -0.00555
F22 -0.00066 0.00062 0.00024
F23 0.00155 -0.00089 -0.00051
F24 -0.00300 -0.00199 0.00368
F25 0.00185 0.00043 0.00045
F26 0.00012 -0.00002 -0.00199
F27 -0.00101 -0.00019 -0.00070
F28 -0.00026 -0.00123 0.00087
F29 -0.00067 0.00061 0.00124
F30 0.00096 0.00061 0.00007
F31 0.00010 0.00075 0.00013
F32 0.00426 0.00092 -0.00041
F33 -0.00112 0.00347 0.00174
F34 -0.00032 0.00123 0.00057
F35 0.00053 0.00008 -0.00064
F36 0.00074 0.00016 -0.00013
F37 -0.00168 -0.00084 -0.00020
F38 0.00039 0.00026 -0.00126
F39 0.00045 -0.00039 0.00136
F40 -0.00113 0.00072 0.00175
Sb1 -0.00165 -0.00063 0.00577
Ta1 -0.00033 0.00123 -0.00648
Bi1 0.00511 -0.00830 0.00154
Bi2 -0.00385 0.00394 0.00444
Bi3 -0.00461 -0.00094 0.01370
Bi4 0.00219 0.00216 0.00323
Bi5 -0.00134 0.00021 -0.00211
Bi6 -0.10424 0.03955 -0.24625

F7 moved by 0.00831 -0.01249 -0.00001
F1 -0.00081 -0.00010 -0.00007
F2 0.00871 -0.00866 -0.00441
F3 -0.00102 -0.00415 0.00598
F4 -0.00079 -0.00082 -0.00046
F5 -0.00038 0.00103 -0.00108
F6 0.00026 -0.00131 0.00087
F7 -0.18752 0.24962 0.07318
F8 -0.00072 -0.00052 0.00081
F9 0.00086 -0.00163 -0.00004
F10 -0.00002 -0.00072 -0.00031
F11 -0.00019 -0.00080 0.00041
F12 0.00122 -0.00214 -0.00388
F13 0.00265 0.00100 -0.00169
F14 0.00400 -0.00332 0.00033
F15 -0.00093 -0.00019 0.00123
F16 0.00178 -0.00010 -0.00062
F17 0.00008 -0.00025 0.00012
F18 -0.00060 0.00002 0.00028
F19 -0.00035 -0.00308 -0.00105
F20 0.00146 -0.00085 0.00062
F21 0.00754 -0.00682 0.00411
F22 -0.00085 0.00062 0.00021
F23 0.00202 -0.00009 0.00031
F24 -0.00006 -0.00055 0.00102
F25 0.00220 0.00101 0.00031
F26 0.00026 0.00025 -0.00191
F27 0.00012 0.00020 0.00021
F28 0.00130 -0.00851 0.00123
F29 -0.00069 0.00058 -0.00036
F30 0.00070 0.00010 0.00034
F31 -0.00103 0.00072 -0.00005
F32 0.00081 -0.00044 -0.00062
F33 -0.00045 -0.00007 -0.00003
F34 -0.00103 0.00139 -0.00004
F35 0.00222 -0.00018 0.00089
F36 0.00102 -0.00028 -0.00305
F37 0.00222 0.00384 -0.00230
F38 0.00023 0.00044 -0.00077
F39 0.00176 -0.00170 0.00010
F40 -0.00113 0.00108 0.00089
Sb1 -0.00480 -0.00129 0.00240
Ta1 -0.00122 -0.00092 -0.00075
Bi1 0.00168 -0.00087 -0.00031
Bi2 0.16987 -0.23383 -0.06573
Bi3 -0.00219 0.00337 0.00061
Bi4 0.00177 0.00061 0.00018
Bi5 -0.00189 -0.00051 0.00227
Bi6 -0.00806 0.01887 -0.00935

F7 moved by -0.00831 0.01249 0.00001
F1 -0.00126 -0.00172 -0.00002
F2 -0.01024 0.00843 0.00350
F3 0.00211 0.00317 -0.00644
F4 0.00033 0.00039 -0.00106
F5 0.00041 -0.00023 -0.00011
F6 -0.00114 0.00063 -0.00064
F7 0.20022 -0.26756 -0.07987
F8 -0.00121 -0.00021 0.00198
F9 -0.00090 0.00086 -0.00123
F10 0.00000 0.00014 0.00056
F11 -0.00100 -0.00052 0.00049
F12 -0.00172 0.00259 0.00231
F13 -0.00190 -0.00138 0.00032
F14 -0.00514 0.00339 -0.00130
F15 0.00043 0.00017 -0.00195
F16 0.00090 0.00010 -0.00163
F17 -0.00025 -0.00156 -0.00042
F18 -0.00146 0.00179 -0.00038
F19 -0.00138 0.00248 0.00156
F20 0.00081 0.00128 -0.00013
F21 -0.00641 0.00514 -0.00369
F22 -0.00034 0.00071 0.00069
F23 0.00027 -0.00035 0.00018
F24 0.00082 0.00214 -0.00003
F25 0.00094 -0.00103 -0.00265
F26 0.00016 -0.00025 -0.00099
F27 -0.00014 0.00038 0.00004
F28 -0.00074 0.00716 -0.00048
F29 -0.00019 0.00010 0.00058
F30 -0.00011 0.00106 0.00042
F31 0.00190 0.00084 0.00034
F32 0.00035 0.00150 0.00014
F33 -0.00105 0.00007 0.00124
F34 0.00087 0.00041 -0.00026
F35 -0.00045 0.00017 0.00010
F36 -0.00015 0.00023 0.00094
F37 -0.00388 -0.00383 0.00146
F38 0.00052 -0.00006 -0.00060
F39 -0.00100 0.00011 0.00090
F40 -0.00079 -0.00036 0.00189
Sb1 0.00294 0.00131 0.00121
Ta1 -0.00100 0.00094 0.00435
Bi1 0.00212 0.00089 -0.00308
Bi2 -0.18253 0.25290 0.07581
Bi3 0.00394 -0.00588 -0.00070
Bi4 -0.00009 0.00186 -0.00034
Bi5 0.00010 0.00117 -0.00225
Bi6 0.00633 -0.01949 0.00926

F7 moved by 0.00831 0.01249 -0.00001
F1 -0.00198 -0.00215 0.00048
F2 -0.00500 0.00356 0.00116
F3 0.00010 0.00349 -0.00647
F4 0.00072 0.00073 -0.00086
F5 0.00286 0.00179 0.00310
F6 -0.00096 0.00012 -0.00023
F7 0.04641 -0.09779 -0.02454
F8 -0.00100 0.00001 0.00146
F9 -0.00042 -0.00009 -0.00092
F10 -0.00007 -0.00008 0.00024
F11 -0.00077 -0.00072 0.00043
F12 -0.00121 0.00123 0.00073
F13 0.00131 -0.00048 -0.00122
F14 -0.00150 -0.00290 0.00014
F15 -0.00066 0.00036 -0.00326
F16 0.00199 0.00004 -0.00053
F17 -0.00014 -0.00146 0.00003
F18 -0.00158 0.00147 0.00002
F19 -0.00458 0.00522 0.00168
F20 0.00128 0.00065 0.00016
F21 -0.00131 -0.00046 -0.00049
F22 -0.00068 0.00106 0.00085
F23 0.00179 -0.00102 0.00006
F24 0.00149 0.00238 0.00007
F25 0.00560 0.00112 0.00259
F26 0.00039 -0.00002 -0.00140
F27 -0.00005 0.00036 0.00005
F28 -0.00099 0.00492 0.00003
F29 -0.00009 0.00053 -0.00004
F30 0.00070 0.00133 0.00058
F31 0.00148 0.00160 0.00018
F32 0.00083 0.00143 0.00006
F33 -0.00101 -0.00009 0.00081
F34 0.00018 0.00116 0.00008
F35 0.00103 0.00011 0.00054
F36 -0.00316 -0.00001 0.00175
F37 0.00582 -0.00100 -0.00373
F38 0.00089 0.00038 -0.00088
F39 0.00126 -0.00130 0.00026
F40 -0.00093 -0.00025 0.00143
Sb1 -0.00270 -0.00007 0.00241
Ta1 -0.00482 0.00002 -0.00194
Bi1 0.00367 0.00092 -0.00159
Bi2 -0.04597 0.08846 0.02517
Bi3 0.00234 -0.00253 -0.00026
Bi4 -0.00060 0.00106 -0.00240
Bi5 -0.00526 -0.00412 0.00025
Bi6 0.00530 -0.00894 0.00399

F7 moved by -0.00831 -0.01249 0.00001
F1 -0.00009 0.00034 -0.00057
F2 0.00352 -0.00381 -0.00209
F3 0.00106 -0.00456 0.00611
F4 -0.00121 -0.00118 -0.00066
F5 -0.00296 -0.00103 -0.00444
F6 0.00008 -0.00081 0.00045
F7 -0.04676 0.09902 0.02471
F8 -0.00092 -0.00074 0.00131
F9 0.00039 -0.00070 -0.00033
F10 0.00005 -0.00050 0.00001
F11 -0.00042 -0.00060 0.00047
F12 0.00073 -0.00079 -0.00226
F13 -0.00054 0.00009 -0.00016
F14 0.00067 0.00285 -0.00082
F15 0.00013 -0.00036 0.00246
F16 0.00071 -0.00004 -0.00171
F17 -0.00004 -0.00036 -0.00032
F18 -0.00050 0.00034 -0.00010
F19 0.00264 -0.00584 -0.00114
F20 0.00101 -0.00022 0.00034
F21 0.00215 -0.00108 0.00078
F22 -0.00050 0.00026 0.00004
F23 0.00049 0.00061 0.00044
F24 -0.00070 -0.00078 0.00091
F25 -0.00229 -0.00109 -0.00479
F26 0.00003 0.00002 -0.00150
F27 0.00004 0.00021 0.00020
F28 0.00161 -0.00620 0.00072
F29 -0.00079 0.00016 0.00026
F30 -0.00011 -0.00017 0.00018
F31 -0.00064 -0.00004 0.00011
F32 0.00032 -0.00038 -0.00055
F33 -0.00049 0.00009 0.00039
F34 -0.00036 0.00065 -0.00038
F35 0.00077 -0.00011 0.00045
F36 0.00389 -0.00003 -0.00409
F37 -0.00746 0.00125 0.00288
F38 -0.00012 -0.00001 -0.00049
F39 -0.00047 -0.00031 0.00073
F40 -0.00099 0.00097 0.00134
Sb1 0.00075 0.00009 0.00119
Ta1 0.00255 -0.00001 0.00542
Bi1 0.00015 -0.00092 -0.00172
Bi2 0.04654 -0.08875 -0.02203
Bi3 -0.00062 0.00008 0.00014
Bi4 0.00231 0.00138 0.00230
Bi5 0.00350 0.00478 -0.00021
Bi6 -0.00711 0.00830 -0.00397

F7 moved by -0.00271 0.00000 0.01475
F1 -0.00076 -0.00079 0.00051
F2 -0.00299 0.00159 0.00003
F3 0.00072 -0.00769 0.00636
F4 0.00006 -0.00006 -0.00072
F5 0.00171 0.00140 0.00070
F6 0.00003 -0.00063 0.00075
F7 0.06938 -0.08595 -0.06046
F8 -0.00147 -0.00080 0.00282
F9 -0.00030 -0.00021 -0.00107
F10 0.00013 0.00003 0.00133
F11 -0.00089 -0.00065 0.00079
F12 -0.00178 0.00298 0.00233
F13 -0.00143 -0.00063 -0.00010
F14 0.00489 -0.00364 -0.00084
F15 0.00000 -0.00170 0.00568
F16 0.00171 0.00002 -0.00030
F17 0.00053 -0.00070 0.00006
F18 -0.00052 0.00042 0.00016
F19 -0.00032 -0.00246 -0.00253
F20 0.00138 0.00055 0.00016
F21 0.00163 -0.00131 -0.00068
F22 -0.00062 0.00081 0.00084
F23 0.00120 -0.00035 0.00030
F24 0.00028 0.00037 0.00056
F25 0.00253 0.00034 -0.00146
F26 0.00015 -0.00011 -0.00087
F27 0.00006 0.00025 0.00063
F28 0.00021 -0.00011 -0.00122
F29 -0.00056 0.00026 0.00069
F30 -0.00002 0.00048 -0.00035
F31 0.00029 0.00054 -0.00013
F32 0.00062 0.00084 -0.00028
F33 -0.00103 0.00002 0.00160
F34 0.00036 0.00097 0.00012
F35 0.00058 -0.00005 -0.00029
F36 -0.00343 0.00797 0.00411
F37 -0.00640 -0.00102 0.00029
F38 0.00009 0.00003 -0.00079
F39 0.00001 -0.00065 0.00070
F40 -0.00136 0.00067 0.00262
Sb1 0.00063 0.00093 0.00201
Ta1 -0.00324 -0.00041 0.00026
Bi1 0.00188 0.00036 -0.00902
Bi2 -0.06373 0.08521 0.04484
Bi3 0.00198 -0.00263 -0.00156
Bi4 -0.00029 0.00068 -0.00212
Bi5 0.00149 0.00271 -0.00013
Bi6 -0.00343 0.00214 0.00366

F7 moved by 0.00271 0.00000 -0.01475
F1 -0.00133 -0.00104 -0.00059
F2 0.00150 -0.00184 -0.00096
F3 0.00040 0.00643 -0.00662
F4 -0.00054 -0.00038 -0.00080
F5 -0.00175 -0.00062 -0.00194
F6 -0.00091 -0.00005 -0.00055
F7 -0.07037 0.08550 0.06188
F8 -0.00044 0.00010 -0.00006
F9 0.00028 -0.00058 -0.00017
F10 -0.00015 -0.00061 -0.00109
F11 -0.00030 -0.00067 0.00011
F12 0.00133 -0.00264 -0.00397
F13 0.00224 0.00025 -0.00129
F14 -0.00579 0.00365 0.00018
F15 -0.00053 0.00177 -0.00661
F16 0.00098 -0.00002 -0.00195
F17 -0.00071 -0.00110 -0.00036
F18 -0.00158 0.00142 -0.00024
F19 -0.00150 0.00164 0.00304
F20 0.00091 -0.00013 0.00034
F21 -0.00080 -0.00023 0.00096
F22 -0.00057 0.00052 0.00006
F23 0.00110 -0.00008 0.00020
F24 0.00050 0.00123 0.00043
F25 0.00066 -0.00034 -0.00084
F26 0.00028 0.00011 -0.00202
F27 -0.00008 0.00033 -0.00038
F28 0.00037 -0.00102 0.00200
F29 -0.00032 0.00042 -0.00048
F30 0.00060 0.00067 0.00111
F31 0.00056 0.00101 0.00041
F32 0.00053 0.00021 -0.00021
F33 -0.00047 -0.00003 -0.00039
F34 -0.00052 0.00084 -0.00042
F35 0.00121 0.00005 0.00129
F36 0.00408 -0.00769 -0.00625
F37 0.00472 0.00120 -0.00118
F38 0.00067 0.00036 -0.00058
F39 0.00077 -0.00096 0.00028
F40 -0.00056 0.00003 0.00015
Sb1 -0.00260 -0.00093 0.00158
Ta1 0.00097 0.00042 0.00328
Bi1 0.00198 -0.00035 0.00571
Bi2 0.06500 -0.08387 -0.04308
Bi3 -0.00025 0.00017 0.00141
Bi4 0.00202 0.00178 0.00198
Bi5 -0.00325 -0.00200 0.00019
Bi6 0.00168 -0.00291 -0.00355

F8 moved by 0.00831 -0.01249 -0.00001
F1 -0.00527 -0.00473 0.00158
F2 -0.00168 0.00105 0.00003
F3 0.00147 -0.00145 -0.00037
F4 -0.00068 -0.00442 -0.00712
F5 -0.00054 -0.00008 -0.00096
F6 0.00247 -0.00168 0.00380
F7 -0.00099 0.00006 0.00034
F8 0.04496 0.09613 -0.02280
F9 0.00035 -0.00058 -0.00078
F10 0.00038 -0.00102 0.00032
F11 0.00047 -0.00149 0.00050
F12 0.00001 -0.00065 -0.00045
F13 0.00066 -0.00052 -0.00028
F14 -0.00070 0.00009 -0.00011
F15 -0.00383 0.00013 0.00239
F16 0.00155 -0.00010 -0.00098
F17 0.00048 -0.00088 -0.00040
F18 0.00556 0.00189 -0.00330
F19 -0.00091 0.00017 0.00031
F20 0.00210 0.00089 0.00006
F21 0.00033 -0.00119 0.00055
F22 -0.00235 0.00028 -0.00019
F23 0.00245 -0.00193 -0.00014
F24 0.00115 0.00168 0.00029
F25 0.00177 0.00001 -0.00110
F26 0.00401 -0.00112 0.00169
F27 -0.00127 -0.00518 -0.00028
F28 0.00026 -0.00066 0.00027
F29 -0.00087 0.00002 -0.00018
F30 0.00022 0.00039 0.00045
F31 0.00023 0.00085 0.00013
F32 -0.00037 -0.00049 0.00129
F33 -0.00188 0.00287 0.00104
F34 0.00108 0.00104 -0.00081
F35 0.00103 -0.00001 0.00055
F36 -0.00005 -0.00031 -0.00399
F37 -0.00132 -0.00043 -0.00040
F38 0.00041 0.00079 -0.00039
F39 0.00055 -0.00131 0.00037
F40 -0.00463 -0.00544 0.00291
Sb1 -0.00398 -0.00006 -0.00084
Ta1 -0.00329 0.00007 0.00253
Bi1 -0.04409 -0.08675 0.02106
Bi2 0.00280 -0.00088 0.00153
Bi3 -0.00365 0.00332 0.00017
Bi4 0.00743 0.01021 0.00416
Bi5 0.00061 0.00166 -0.00016
Bi6 -0.00243 -0.00020 -0.00228

F8 moved by -0.00831 0.01249 0.00001
F1 0.00326 0.00296 -0.00170
F2 0.00014 -0.00127 -0.00094
F3 -0.00033 0.00041 -0.00012
F4 0.00021 0.00401 0.00574
F5 0.00052 0.00087 -0.00029
F6 -0.00342 0.00103 -0.00367
F7 -0.00087 0.00078 0.00018
F8 -0.04544 -0.09724 0.02523
F9 -0.00038 -0.00020 -0.00048
F10 -0.00040 0.00044 -0.00007
F11 -0.00166 0.00016 0.00041
F12 -0.00049 0.00109 -0.00106
F13 0.00010 0.00014 -0.00109
F14 -0.00013 -0.00009 -0.00052
F15 0.00330 -0.00008 -0.00310
F16 0.00116 0.00010 -0.00126
F17 -0.00065 -0.00092 0.00010
F18 -0.00773 -0.00011 0.00325
F19 -0.00095 -0.00102 0.00021
F20 0.00019 -0.00045 0.00044
F21 0.00053 -0.00036 -0.00027
F22 0.00116 0.00103 0.00109
F23 -0.00015 0.00150 0.00063
F24 -0.00038 -0.00009 0.00070
F25 0.00144 -0.00001 -0.00117
F26 -0.00348 0.00108 -0.00452
F27 0.00128 0.00591 0.00052
F28 0.00033 -0.00049 0.00049
F29 -0.00001 0.00067 0.00039
F30 0.00036 0.00076 0.00031
F31 0.00062 0.00071 0.00016
F32 0.00153 0.00154 -0.00179
F33 0.00040 -0.00282 0.00012
F34 -0.00124 0.00078 0.00051
F35 0.00076 0.00001 0.00045
F36 0.00078 0.00031 0.00154
F37 -0.00023 0.00064 -0.00049
F38 0.00035 -0.00040 -0.00098
F39 0.00023 -0.00030 0.00062
F40 0.00263 0.00592 -0.00012
Sb1 0.00204 0.00005 0.00443
Ta1 0.00101 -0.00008 0.00096
Bi1 0.04655 0.08707 -0.02411
Bi2 -0.00081 0.00088 0.00132
Bi3 0.00537 -0.00576 -0.00030
Bi4 -0.00576 -0.00780 -0.00431
Bi5 -0.00238 -0.00098 0.00020
Bi6 0.00066 -0.00046 0.00234

F8 moved by 0.00831 0.01249 -0.00001
F1 0.00867 0.00809 -0.00407
F2 -0.00057 -0.00088 -0.00045
F3 0.00006 0.00008 0.00008
F4 -0.00190 0.00360 0.00559
F5 0.00070 0.00137 0.00012
F6 -0.00093 -0.00097 -0.00040
F7 -0.00067 0.00060 -0.00035
F8 -0.18698 -0.24660 0.07328
F9 -0.00026 -0.00064 -0.00107
F10 0.00045 0.00019 0.00008
F11 -0.00206 -0.00060 0.00026
F12 -0.00002 0.00120 -0.00111
F13 -0.00051 -0.00059 -0.00055
F14 -0.00008 0.00007 -0.00094
F15 0.00075 0.00037 -0.00221
F16 0.00287 0.00032 -0.00047
F17 -0.00044 -0.00117 -0.00016
F18 0.00197 -0.00296 -0.00188
F19 -0.00108 -0.00116 -0.00025
F20 0.00264 0.00128 -0.00015
F21 0.00014 -0.00075 -0.00008
F22 0.00686 0.00694 0.00444
F23 0.00066 0.00109 0.00079
F24 0.00111 0.00067 0.00054
F25 0.00159 -0.00012 -0.00142
F26 0.00068 -0.00096 -0.00047
F27 0.00097 0.00822 0.00107
F28 0.00042 -0.00049 0.00051
F29 0.00050 0.00162 0.00067
F30 0.00031 0.00097 -0.00001
F31 0.00087 0.00089 0.00010
F32 0.00199 0.00289 -0.00349
F33 0.00381 0.00338 0.00130
F34 0.00304 -0.00102 -0.00166
F35 0.00107 0.00007 0.00073
F36 -0.00032 0.00009 0.00022
F37 -0.00028 0.00103 -0.00014
F38 0.00062 -0.00055 -0.00018
F39 0.00107 -0.00002 0.00064
F40 -0.00050 0.00324 0.00002
Sb1 -0.00110 0.00062 -0.00012
Ta1 -0.00563 0.00216 0.00256
Bi1 0.16980 0.23094 -0.06724
Bi2 0.00070 0.00086 0.00287
Bi3 0.00004 -0.00050 0.00220
Bi4 -0.00693 -0.01910 -0.01015
Bi5 -0.00410 -0.00419 0.00074
Bi6 -0.00001 0.00032 0.00021

F8 moved by -0.00831 -0.01249 0.00001
F1 -0.01073 -0.00988 0.00397
F2 -0.00098 0.00068 -0.00045
F3 0.00111 -0.00114 -0.00057
F4 0.00136 -0.00411 -0.00708
F5 -0.00073 -0.00059 -0.00136
F6 0.00011 0.00027 0.00068
F7 -0.00120 0.00026 0.00089
F8 0.19961 0.26452 -0.07758
F9 0.00024 -0.00014 -0.00017
F10 -0.00046 -0.00077 0.00016
F11 0.00089 -0.00073 0.00064
F12 -0.00046 -0.00077 -0.00040
F13 0.00128 0.00022 -0.00083
F14 -0.00076 -0.00007 0.00031
F15 -0.00115 -0.00031 0.00173
F16 -0.00019 -0.00032 -0.00178
F17 0.00025 -0.00064 -0.00013
F18 -0.00414 0.00496 0.00185
F19 -0.00078 0.00031 0.00079
F20 -0.00037 -0.00088 0.00065
F21 0.00070 -0.00081 0.00038
F22 -0.00775 -0.00548 -0.00341
F23 0.00160 -0.00149 -0.00029
F24 -0.00033 0.00095 0.00044
F25 0.00161 0.00012 -0.00085
F26 -0.00032 0.00099 -0.00249
F27 -0.00101 -0.00741 -0.00083
F28 0.00017 -0.00066 0.00026
F29 -0.00139 -0.00095 -0.00047
F30 0.00028 0.00018 0.00077
F31 -0.00002 0.00066 0.00019
F32 -0.00085 -0.00185 0.00295
F33 -0.00561 -0.00346 -0.00043
F34 -0.00322 0.00283 0.00136
F35 0.00072 -0.00007 0.00027
F36 0.00108 -0.00007 -0.00258
F37 -0.00125 -0.00081 -0.00078
F38 0.00015 0.00093 -0.00120
F39 -0.00031 -0.00159 0.00034
F40 -0.00130 -0.00275 0.00274
Sb1 -0.00080 -0.00063 0.00380
Ta1 0.00346 -0.00219 0.00093
Bi1 -0.18064 -0.24983 0.07105
Bi2 0.00127 -0.00088 -0.00010
Bi3 0.00164 -0.00194 -0.00233
Bi4 0.00867 0.02147 0.00987
Bi5 0.00236 0.00492 -0.00067
Bi6 -0.00180 -0.00102 -0.00021

F8 moved by -0.00271 0.00000 0.01475
F1 -0.00329 -0.00268 0.00047
F2 -0.00052 -0.00019 0.00012
F3 0.00085 -0.00067 -0.00019
F4 -0.00014 0.00702 0.00588
F5 0.00045 0.00069 0.00000
F6 0.00128 -0.00132 0.00139
F7 -0.00141 0.00084 0.00171
F8 0.06904 0.08477 -0.05883
F9 -0.00015 -0.00031 -0.00009
F10 -0.00033 -0.00020 -0.00058
F11 -0.00073 -0.00041 0.00016
F12 -0.00018 -0.00007 -0.00081
F13 0.00088 -0.00027 -0.00044
F14 -0.00072 -0.00002 0.00068
F15 -0.00433 -0.00785 0.00465
F16 0.00098 -0.00003 -0.00207
F17 -0.00022 -0.00074 -0.00030
F18 -0.00648 0.00205 0.00066
F19 -0.00131 -0.00072 0.00150
F20 0.00076 -0.00001 0.00046
F21 0.00041 -0.00092 0.00053
F22 0.00051 0.00112 -0.00044
F23 0.00091 0.00028 0.00037
F24 0.00047 0.00090 0.00057
F25 0.00158 0.00004 -0.00061
F26 0.00128 -0.00046 -0.00190
F27 -0.00012 -0.00013 -0.00147
F28 0.00036 -0.00054 0.00089
F29 -0.00074 0.00018 -0.00034
F30 0.00040 0.00029 0.00159
F31 0.00012 0.00077 0.00049
F32 -0.00094 -0.00228 0.00293
F33 0.00466 0.00370 0.00016
F34 -0.00249 0.00172 0.00075
F35 0.00118 -0.00004 0.00114
F36 0.00069 0.00158 0.00464
F37 -0.00032 0.00053 -0.00021
F38 0.00104 0.00005 -0.00040
F39 0.00039 -0.00097 0.00052
F40 -0.00028 0.00249 -0.00143
Sb1 -0.00271 0.00039 0.00068
Ta1 0.00108 -0.00138 0.00192
Bi1 -0.06263 -0.08384 0.04139
Bi2 0.00101 -0.00039 -0.00600
Bi3 0.00317 -0.00359 -0.00013
Bi4 -0.00177 -0.00130 0.00367
Bi5 0.00033 0.00173 -0.00156
Bi6 -0.00204 0.00017 -0.00207

F8 moved by 0.00271 0.00000 -0.01475
F1 0.00127 0.00091 -0.00058
F2 -0.00105 0.00000 -0.00101
F3 0.00030 -0.00038 -0.00029
F4 -0.00038 -0.00724 -0.00716
F5 -0.00048 0.00009 -0.00126
F6 -0.00217 0.00064 -0.00116
F7 -0.00044 -0.00001 -0.00119
F8 -0.07012 -0.08425 0.06249
F9 0.00012 -0.00047 -0.00117
F10 0.00031 -0.00037 0.00083
F11 -0.00046 -0.00091 0.00073
F12 -0.00030 0.00051 -0.00071
F13 -0.00011 -0.00011 -0.00094
F14 -0.00012 0.00002 -0.00131
F15 0.00371 0.00758 -0.00516
F16 0.00173 0.00003 -0.00016
F17 0.00005 -0.00107 0.00001
F18 0.00428 -0.00021 -0.00074
F19 -0.00055 -0.00012 -0.00098
F20 0.00152 0.00044 0.00004
F21 0.00043 -0.00064 -0.00024
F22 -0.00172 0.00019 0.00133
F23 0.00138 -0.00071 0.00012
F24 0.00032 0.00071 0.00042
F25 0.00164 -0.00004 -0.00165
F26 -0.00087 0.00047 -0.00103
F27 0.00009 0.00069 0.00174
F28 0.00022 -0.00061 -0.00012
F29 -0.00014 0.00051 0.00056
F30 0.00018 0.00086 -0.00084
F31 0.00074 0.00078 -0.00020
F32 0.00212 0.00342 -0.00354
F33 -0.00622 -0.00372 0.00101
F34 0.00237 0.00008 -0.00106
F35 0.00061 0.00005 -0.00015
F36 0.00005 -0.00165 -0.00720
F37 -0.00125 -0.00034 -0.00069
F38 -0.00027 0.00033 -0.00098
F39 0.00039 -0.00063 0.00047
F40 -0.00160 -0.00179 0.00418
Sb1 0.00076 -0.00040 0.00296
Ta1 -0.00338 0.00139 0.00156
Bi1 0.06576 0.08254 -0.04578
Bi2 0.00102 0.00038 0.00885
Bi3 -0.00145 0.00110 0.00004
Bi4 0.00350 0.00385 -0.00372
Bi5 -0.00208 -0.00104 0.00158
Bi6 0.00029 -0.00086 0.00209

F10 moved by 0.00831 -0.01249 -0.00001
F1 -0.00099 -0.00242 0.00018
F2 -0.00049 -0.00042 -0.00065
F3 -0.00017 -0.00071 0.00139
F4 0.00050 0.00013 -0.00097
F5 0.00037 0.00013 -0.00098
F6 0.00230 0.00060 -0.00319
F7 -0.00080 0.00008 0.00010
F8 -0.00034 -0.00093 0.00124
F9 -0.00094 0.00074 -0.00106
F10 -0.03364 0.02407 -0.02797
F11 -0.00309 0.00086 0.00029
F12 -0.00138 -0.00150 -0.00784
F13 0.00009 -0.00049 -0.00072
F14 -0.00022 -0.00018 -0.00002
F15 0.00058 -0.00099 -0.00058
F16 -0.00097 -0.00766 -0.00502
F17 -0.00064 -0.00137 -0.00013
F18 0.01242 -0.00784 0.00427
F19 -0.00090 -0.00045 0.00028
F20 -0.00188 -0.00155 0.00486
F21 0.00033 -0.00061 0.00000
F22 0.00509 0.00000 -0.00165
F23 0.00144 -0.00084 0.00017
F24 0.00032 0.00060 -0.00102
F25 0.00138 -0.00006 -0.00192
F26 -0.00016 -0.00006 -0.00148
F27 0.00035 -0.00017 0.00056
F28 0.00018 -0.00037 0.00026
F29 0.00039 0.00009 0.00123
F30 0.00037 0.00056 0.00032
F31 0.00041 0.00092 0.00020
F32 0.00084 0.00069 -0.00021
F33 0.00014 -0.00070 0.00074
F34 -0.00050 0.00174 0.00008
F35 0.00074 -0.00028 0.00073
F36 0.00040 -0.00008 -0.00122
F37 -0.00087 -0.00021 -0.00034
F38 -0.00001 0.00046 -0.00070
F39 0.00101 -0.00156 0.00012
F40 0.00060 -0.00695 0.00127
Sb1 0.00134 0.00187 0.00137
Ta1 0.00199 -0.00023 0.00549
Bi1 -0.00565 0.00906 0.00095
Bi2 0.00042 0.00087 0.00132
Bi3 0.02302 -0.00698 0.02886
Bi4 -0.00228 0.00346 0.00044
Bi5 -0.00174 0.00060 -0.00068
Bi6 0.00067 -0.00182 0.00169

F10 moved by -0.00831 0.01249 0.00001
F1 -0.00111 0.00058 -0.00026
F2 -0.00107 0.00022 -0.00025
F3 0.00134 -0.00033 -0.00190
F4 -0.00099 -0.00056 -0.00055
F5 -0.00039 0.00066 -0.00027
F6 -0.00314 -0.00126 0.00337
F7 -0.00106 0.00076 0.00043
F8 -0.00157 0.00023 0.00153
F9 0.00091 -0.00150 -0.00019
F10 0.03463 -0.02453 0.02973
F11 0.00190 -0.00218 0.00056
F12 0.00090 0.00198 0.00650
F13 0.00067 0.00011 -0.00066
F14 -0.00061 0.00017 -0.00061
F15 -0.00109 0.00098 -0.00017
F16 0.00362 0.00739 0.00271
F17 0.00046 -0.00045 -0.00016
F18 -0.01411 0.00944 -0.00416
F19 -0.00096 -0.00040 0.00025
F20 0.00414 0.00200 -0.00435
F21 0.00051 -0.00094 0.00029
F22 -0.00638 0.00130 0.00260
F23 0.00084 0.00041 0.00032
F24 0.00047 0.00100 0.00199
F25 0.00183 0.00006 -0.00035
F26 0.00058 0.00006 -0.00142
F27 -0.00037 0.00075 -0.00031
F28 0.00041 -0.00079 0.00050
F29 -0.00130 0.00061 -0.00104
F30 0.00022 0.00060 0.00045
F31 0.00044 0.00064 0.00009
F32 0.00031 0.00036 -0.00028
F33 -0.00164 0.00070 0.00045
F34 0.00033 0.00006 -0.00037
F35 0.00105 0.00028 0.00026
F36 0.00034 0.00008 -0.00121
F37 -0.00068 0.00041 -0.00056
F38 0.00078 -0.00008 -0.00067
F39 -0.00023 -0.00005 0.00087
F40 -0.00252 0.00791 0.00151
Sb1 -0.00332 -0.00188 0.00227
Ta1 -0.00429 0.00022 -0.00200
Bi1 0.00948 -0.00903 -0.00424
Bi2 0.00157 -0.00086 0.00154
Bi3 -0.02249 0.00462 -0.03071
Bi4 0.00403 -0.00101 -0.00056
Bi5 -0.00002 0.00009 0.00072
Bi6 -0.00243 0.00113 -0.00165

F10 moved by 0.00831 0.01249 -0.00001
F1 -0.00222 -0.00174 0.00012
F2 -0.00072 -0.00034 -0.00062
F3 0.00004 -0.00016 -0.00176
F4 0.00105 -0.00024 -0.00069
F5 -0.00041 0.00008 -0.00107
F6 0.00190 -0.00104 -0.00321
F7 -0.00113 0.00072 0.00058
F8 -0.00072 0.00027 0.00132
F9 -0.00043 -0.00182 -0.00002
F10 -0.06808 -0.04647 -0.10115
F11 0.00581 0.00186 0.00780
F12 -0.00150 -0.00093 0.00193
F13 0.00099 0.00102 -0.00019
F14 -0.00062 0.00004 -0.00031
F15 -0.00040 0.00044 -0.00002
F16 0.00281 0.00872 0.00309
F17 0.00120 0.00071 -0.00057
F18 -0.00293 -0.00078 -0.00080
F19 -0.00087 -0.00028 0.00035
F20 0.00390 0.00581 -0.00922
F21 0.00052 -0.00063 0.00005
F22 0.00344 -0.00142 -0.00140
F23 0.00121 0.00113 0.00064
F24 -0.00091 0.00058 0.00272
F25 0.00196 0.00025 0.00027
F26 0.00093 0.00108 -0.00153
F27 0.00115 0.00022 0.00028
F28 0.00023 -0.00077 0.00068
F29 -0.00022 0.00012 0.00030
F30 0.00034 0.00061 0.00062
F31 0.00056 0.00059 0.00032
F32 0.00084 0.00064 -0.00023
F33 -0.00158 0.00015 -0.00006
F34 0.00213 0.00314 0.00219
F35 0.00116 0.00060 0.00008
F36 0.00048 0.00006 -0.00121
F37 -0.00118 -0.00025 -0.00029
F38 0.00094 0.00038 -0.00082
F39 -0.00028 0.00013 0.00112
F40 -0.00283 0.00639 0.00134
Sb1 -0.00531 -0.00609 0.00250
Ta1 -0.00459 -0.00508 -0.00483
Bi1 0.00453 -0.00189 -0.00127
Bi2 0.00143 -0.00031 0.00101
Bi3 0.05822 0.02998 0.10209
Bi4 -0.00147 0.00281 0.00045
Bi5 -0.00110 0.00039 -0.00092
Bi6 0.00173 0.00132 0.00036

F10 moved by -0.00831 -0.01249 0.00001
F1 0.00015 -0.00007 -0.00021
F2 -0.00084 0.00014 -0.00028
F3 0.00110 -0.00088 0.00127
F4 -0.00153 -0.00021 -0.00082
F5 0.00039 0.00071 -0.00018
F6 -0.00276 0.00033 0.00340
F7 -0.00073 0.00012 -0.00005
F8 -0.00120 -0.00098 0.00145
F9 0.00038 0.00105 -0.00127
F10 0.06797 0.04712 0.09948
F11 -0.00670 -0.00304 -0.00670
F12 0.00093 0.00138 -0.00342
F13 -0.00023 -0.00141 -0.00118
F14 -0.00021 -0.00004 -0.00032
F15 -0.00013 -0.00044 -0.00076
F16 -0.00009 -0.00905 -0.00543
F17 -0.00138 -0.00252 0.00027
F18 0.00079 0.00263 0.00067
F19 -0.00099 -0.00056 0.00018
F20 -0.00163 -0.00545 0.00988
F21 0.00033 -0.00093 0.00024
F22 -0.00465 0.00277 0.00231
F23 0.00109 -0.00156 -0.00014
F24 0.00172 0.00103 -0.00177
F25 0.00124 -0.00025 -0.00255
F26 -0.00051 -0.00108 -0.00136
F27 -0.00116 0.00035 -0.00003
F28 0.00036 -0.00038 0.00009
F29 -0.00066 0.00056 -0.00009
F30 0.00024 0.00054 0.00015
F31 0.00028 0.00097 -0.00004
F32 0.00031 0.00041 -0.00025
F33 0.00007 -0.00014 0.00126
F34 -0.00242 -0.00138 -0.00256
F35 0.00063 -0.00060 0.00092
F36 0.00026 -0.00007 -0.00122
F37 -0.00037 0.00046 -0.00061
F38 -0.00018 0.00001 -0.00056
F39 0.00107 -0.00174 -0.00014
F40 0.00086 -0.00546 0.00144
Sb1 0.00335 0.00607 0.00109
Ta1 0.00235 0.00505 0.00837
Bi1 -0.00065 0.00186 -0.00206
Bi2 0.00057 0.00032 0.00185
Bi3 -0.05644 -0.03351 -0.10036
Bi4 0.00314 -0.00034 -0.00056
Bi5 -0.00067 0.00030 0.00097
Bi6 -0.00348 -0.00204 -0.00037

F10 moved by -0.00271 0.00000 0.01475
F1 -0.00104 -0.00045 -0.00087
F2 -0.00186 0.00114 0.00058
F3 -0.00051 -0.00318 0.00568
F4 0.00005 -0.00026 -0.00074
F5 -0.00067 0.00043 -0.00041
F6 -0.00697 -0.00041 0.00479
F7 -0.00120 0.00076 0.00140
F8 -0.00096 -0.00051 0.00074
F9 0.00040 -0.00095 -0.00161
F10 -0.10283 -0.04028 -0.26183
F11 -0.00070 -0.00157 -0.00143
F12 0.00136 0.00346 0.00402
F13 0.00074 0.00026 -0.00019
F14 -0.00016 0.00010 0.00063
F15 -0.00029 0.00039 -0.00138
F16 0.00200 0.00383 -0.00146
F17 0.00053 0.00001 -0.00060
F18 0.00239 -0.00178 -0.00273
F19 -0.00093 -0.00034 0.00075
F20 -0.00472 -0.00990 0.00952
F21 -0.00020 -0.00121 0.00124
F22 -0.00512 0.00114 0.00090
F23 0.00195 -0.00124 0.00001
F24 -0.00002 0.00366 0.00532
F25 0.00213 0.00033 0.00067
F26 -0.00025 0.00008 -0.00260
F27 0.00027 0.00053 -0.00089
F28 0.00046 -0.00039 0.00260
F29 0.00058 -0.00020 0.00094
F30 0.00041 0.00041 0.00134
F31 0.00085 0.00057 0.00081
F32 0.00065 0.00056 -0.00004
F33 -0.00112 0.00008 -0.00040
F34 0.00181 0.00375 0.00152
F35 0.00093 -0.00051 0.00242
F36 0.00049 -0.00002 -0.00069
F37 -0.00126 -0.00062 0.00026
F38 -0.00032 0.00034 -0.00018
F39 -0.00027 0.00007 0.00110
F40 -0.00041 -0.00024 -0.00011
Sb1 0.00397 0.00432 -0.00076
Ta1 -0.00424 -0.00856 -0.00236
Bi1 0.00065 0.00083 0.00429
Bi2 0.00182 -0.00070 -0.00220
Bi3 0.10822 0.04417 0.24633
Bi4 0.00129 0.00110 0.00192
Bi5 -0.00201 0.00113 -0.00320
Bi6 0.00410 -0.00015 -0.01309

F10 moved by 0.00271 0.00000 -0.01475
F1 -0.00105 -0.00137 0.00077
F2 0.00031 -0.00135 -0.00148
F3 0.00167 0.00226 -0.00634
F4 -0.00052 -0.00018 -0.00078
F5 0.00063 0.00034 -0.00087
F6 0.00626 -0.00028 -0.00461
F7 -0.00066 0.00009 -0.00087
F8 -0.00096 -0.00021 0.00203
F9 -0.00048 0.00024 0.00016
F10 0.09397 0.03686 0.24817
F11 -0.00041 0.00034 0.00218
F12 -0.00198 -0.00274 -0.00533
F13 0.00003 -0.00064 -0.00119
F14 -0.00067 -0.00010 -0.00126
F15 -0.00024 -0.00038 0.00058
F16 0.00073 -0.00378 -0.00069
F17 -0.00070 -0.00182 0.00031
F18 -0.00444 0.00351 0.00251
F19 -0.00092 -0.00050 -0.00023
F20 0.00680 0.00993 -0.00871
F21 0.00105 -0.00035 -0.00095
F22 0.00388 0.00016 -0.00003
F23 0.00035 0.00078 0.00047
F24 0.00081 -0.00218 -0.00450
F25 0.00108 -0.00033 -0.00291
F26 0.00067 -0.00007 -0.00033
F27 -0.00028 0.00004 0.00114
F28 0.00013 -0.00076 -0.00183
F29 -0.00147 0.00089 -0.00072
F30 0.00018 0.00074 -0.00057
F31 0.00000 0.00099 -0.00052
F32 0.00051 0.00049 -0.00044
F33 -0.00037 -0.00008 0.00161
F34 -0.00203 -0.00198 -0.00181
F35 0.00086 0.00050 -0.00141
F36 0.00025 0.00002 -0.00172
F37 -0.00031 0.00081 -0.00116
F38 0.00107 0.00005 -0.00120
F39 0.00105 -0.00167 -0.00010
F40 -0.00148 0.00087 0.00287
Sb1 -0.00585 -0.00427 0.00440
Ta1 0.00195 0.00861 0.00575
Bi1 0.00316 -0.00082 -0.00756
Bi2 0.00017 0.00070 0.00503
Bi3 -0.09750 -0.04379 -0.23228
Bi4 0.00040 0.00142 -0.00197
Bi5 0.00025 -0.00045 0.00322
Bi6 -0.00590 -0.00055 0.01317

F11 moved by 0.00831 -0.01249 -0.00001
F1 -0.00028 -0.00123 -0.00022
F2 -0.00054 -0.00060 -0.00053
F3 0.00029 -0.00017 -0.00015
F4 0.00916 -0.00266 0.00359
F5 0.00074 0.00078 -0.00027
F6 -0.00103 -0.00083 -0.00330
F7 -0.00066 0.00019 0.00014
F8 -0.00059 -0.00164 0.00117
F9 -0.00317 -0.00048 0.00197
F10 -0.00111 0.00216 0.00063
F11 0.00802 0.04890 -0.01433
F12 0.00272 0.00368 -0.00244
F13 -0.00089 -0.00471 -0.00612
F14 -0.00031 -0.00025 -0.00010
F15 0.00061 -0.00102 -0.00059
F16 0.00090 -0.00005 -0.00139
F17 -0.00091 -0.00189 0.00109
F18 -0.00002 -0.01027 -0.00066
F19 -0.00084 -0.00070 0.00039
F20 0.00045 -0.00051 0.00032
F21 0.00046 -0.00035 0.00008
F22 0.00020 0.00056 0.00039
F23 -0.00074 0.00105 0.00047
F24 -0.00021 0.00026 0.00063
F25 0.00155 -0.00010 -0.00134
F26 -0.00095 -0.00431 -0.00190
F27 0.00284 0.00159 -0.00149
F28 0.00008 -0.00049 0.00037
F29 -0.00035 0.00039 0.00020
F30 0.00031 0.00069 0.00044
F31 0.00046 0.00076 0.00019
F32 0.00073 0.00060 -0.00026
F33 0.00021 -0.00085 0.00082
F34 -0.00009 0.00070 -0.00011
F35 0.00026 -0.00031 0.00013
F36 0.00049 -0.00011 -0.00100
F37 -0.00079 0.00005 -0.00040
F38 0.00064 -0.00077 -0.00088
F39 0.00020 -0.00061 0.00053
F40 0.00609 -0.00588 0.00367
Sb1 0.00392 0.00474 0.00358
Ta1 0.00039 0.00101 0.00146
Bi1 -0.00609 0.00933 0.00077
Bi2 0.00015 0.00118 0.00094
Bi3 -0.01802 -0.03409 0.01269
Bi4 -0.00370 -0.00276 0.00040
Bi5 -0.00112 0.00008 -0.00017
Bi6 0.00053 -0.00110 0.00062

F11 moved by -0.00831 0.01249 0.00001
F1 -0.00183 -0.00062 0.00014
F2 -0.00101 0.00040 -0.00038
F3 0.00087 -0.00088 -0.00034
F4 -0.00936 0.00212 -0.00492
F5 -0.00076 0.00000 -0.00098
F6 0.00013 0.00014 0.00347
F7 -0.00119 0.00066 0.00039
F8 -0.00132 0.00094 0.00160
F9 0.00314 -0.00029 -0.00316
F10 0.00110 -0.00272 -0.00042
F11 -0.01030 -0.05185 0.01570
F12 -0.00328 -0.00329 0.00098
F13 0.00168 0.00435 0.00486
F14 -0.00053 0.00026 -0.00052
F15 -0.00113 0.00102 -0.00017
F16 0.00180 0.00006 -0.00085
F17 0.00075 0.00009 -0.00140
F18 -0.00209 0.01176 0.00058
F19 -0.00103 -0.00015 0.00014
F20 0.00189 0.00103 0.00015
F21 0.00039 -0.00120 0.00020
F22 -0.00138 0.00076 0.00051
F23 0.00301 -0.00149 0.00002
F24 0.00099 0.00135 0.00036
F25 0.00166 0.00010 -0.00093
F26 0.00141 0.00443 -0.00100
F27 -0.00282 -0.00098 0.00171
F28 0.00051 -0.00066 0.00039
F29 -0.00054 0.00029 0.00001
F30 0.00028 0.00046 0.00032
F31 0.00039 0.00080 0.00010
F32 0.00043 0.00045 -0.00023
F33 -0.00172 0.00085 0.00036
F34 -0.00008 0.00111 -0.00018
F35 0.00153 0.00032 0.00087
F36 0.00025 0.00011 -0.00143
F37 -0.00077 0.00016 -0.00050
F38 0.00013 0.00115 -0.00049
F39 0.00058 -0.00100 0.00045
F40 -0.00824 0.00673 -0.00101
Sb1 -0.00590 -0.00476 0.00004
Ta1 -0.00267 -0.00103 0.00203
Bi1 0.00990 -0.00932 -0.00407
Bi2 0.00185 -0.00119 0.00192
Bi3 0.02079 0.03327 -0.01345
Bi4 0.00544 0.00521 -0.00049
Bi5 -0.00064 0.00061 0.00022
Bi6 -0.00229 0.00040 -0.00057

F11 moved by 0.00831 0.01249 -0.00001
F1 0.00049 0.00073 -0.00027
F2 -0.00083 0.00026 -0.00087
F3 0.00034 -0.00085 -0.00010
F4 0.00162 -0.00275 0.00047
F5 0.00112 0.00038 -0.00033
F6 -0.00122 -0.00008 0.00194
F7 -0.00097 0.00027 0.00010
F8 -0.00173 -0.00075 0.00138
F9 0.00090 -0.00026 -0.00157
F10 0.00471 0.00301 -0.00002
F11 -0.21424 -0.19850 0.09492
F12 -0.00049 -0.00118 -0.00080
F13 -0.00036 0.00415 0.00517
F14 -0.00047 0.00055 -0.00062
F15 -0.00121 0.00023 -0.00031
F16 0.00225 0.00120 -0.00059
F17 0.00181 0.00232 -0.00326
F18 -0.00514 0.00942 0.00110
F19 -0.00137 -0.00026 0.00005
F20 0.00793 0.00964 -0.00244
F21 0.00027 -0.00130 -0.00037
F22 0.00121 0.00008 0.00030
F23 0.00633 0.00409 0.00323
F24 0.00107 0.00188 0.00051
F25 0.00163 0.00029 -0.00110
F26 0.00136 0.00700 -0.00006
F27 0.00701 0.00011 -0.00158
F28 0.00050 -0.00055 -0.00034
F29 -0.00001 0.00028 0.00018
F30 0.00039 0.00039 0.00081
F31 0.00063 0.00069 0.00026
F32 0.00058 0.00035 -0.00038
F33 -0.00131 0.00051 0.00064
F34 -0.00007 0.00229 0.00025
F35 0.00168 0.00098 0.00101
F36 0.00018 0.00002 -0.00149
F37 -0.00037 0.00050 -0.00054
F38 0.00064 0.00136 -0.00030
F39 0.00076 -0.00079 0.00036
F40 -0.00253 0.00060 0.00133
Sb1 -0.00692 -0.01415 -0.00408
Ta1 -0.00469 -0.00638 0.00268
Bi1 0.00888 -0.00457 -0.00363
Bi2 0.00174 -0.00124 0.00262
Bi3 0.20330 0.17565 -0.09289
Bi4 -0.01300 0.00314 -0.00234
Bi5 -0.00199 0.00067 -0.00026
Bi6 -0.00043 0.00056 0.00123

F11 moved by -0.00831 -0.01249 0.00001
F1 -0.00257 -0.00255 0.00017
F2 -0.00074 -0.00045 -0.00001
F3 0.00083 -0.00019 -0.00038
F4 -0.00224 0.00232 -0.00203
F5 -0.00116 0.00040 -0.00093
F6 0.00037 -0.00058 -0.00168
F7 -0.00089 0.00058 0.00043
F8 -0.00019 0.00004 0.00139
F9 -0.00081 -0.00054 0.00058
F10 -0.00502 -0.00372 -0.00003
F11 0.22892 0.20950 -0.10279
F12 -0.00010 0.00175 -0.00066
F13 0.00106 -0.00460 -0.00652
F14 -0.00037 -0.00056 0.00000
F15 0.00070 -0.00023 -0.00048
F16 0.00044 -0.00121 -0.00166
F17 -0.00199 -0.00412 0.00291
F18 0.00325 -0.00794 -0.00125
F19 -0.00048 -0.00059 0.00048
F20 -0.00563 -0.00921 0.00293
F21 0.00058 -0.00026 0.00067
F22 -0.00242 0.00125 0.00060
F23 -0.00386 -0.00441 -0.00261
F24 -0.00027 -0.00026 0.00047
F25 0.00158 -0.00029 -0.00118
F26 -0.00095 -0.00681 -0.00283
F27 -0.00690 0.00043 0.00177
F28 0.00008 -0.00060 0.00112
F29 -0.00088 0.00040 0.00002
F30 0.00020 0.00076 -0.00005
F31 0.00022 0.00087 0.00003
F32 0.00057 0.00070 -0.00010
F33 -0.00017 -0.00052 0.00056
F34 -0.00010 -0.00050 -0.00056
F35 0.00010 -0.00099 -0.00002
F36 0.00055 -0.00002 -0.00093
F37 -0.00119 -0.00030 -0.00036
F38 0.00011 -0.00099 -0.00107
F39 0.00003 -0.00082 0.00062
F40 0.00070 0.00004 0.00146
Sb1 0.00504 0.01417 0.00762
Ta1 0.00243 0.00644 0.00086
Bi1 -0.00519 0.00463 0.00039
Bi2 0.00025 0.00125 0.00021
Bi3 -0.21755 -0.19048 0.10161
Bi4 0.01479 -0.00057 0.00220
Bi5 0.00024 0.00003 0.00031
Bi6 -0.00137 -0.00127 -0.00127

F11 moved by -0.00271 0.00000 0.01475
F1 -0.00103 -0.00060 -0.00060
F2 -0.00179 0.00076 0.00098
F3 0.00093 -0.00062 0.00052
F4 0.00294 -0.00122 -0.00119
F5 -0.00042 0.00051 -0.00073
F6 -0.00009 0.00198 0.00719
F7 -0.00102 0.00050 0.00064
F8 -0.00102 -0.00022 0.00111
F9 -0.00364 -0.00624 0.00303
F10 0.00566 0.00312 -0.00064
F11 0.10979 0.09307 -0.08283
F12 -0.00261 -0.00102 -0.00219
F13 0.00136 0.00745 0.00498
F14 -0.00025 -0.00049 0.00007
F15 -0.00043 0.00011 -0.00148
F16 0.00122 -0.00009 -0.00133
F17 -0.00178 -0.00391 0.00273
F18 -0.00021 0.00261 -0.00221
F19 -0.00072 -0.00079 0.00070
F20 -0.00184 -0.00401 0.00112
F21 -0.00010 -0.00110 0.00143
F22 -0.00120 0.00083 -0.00002
F23 0.00241 -0.00074 -0.00070
F24 0.00068 0.00108 0.00086
F25 0.00181 -0.00003 0.00004
F26 -0.00003 -0.00070 -0.00337
F27 -0.00508 -0.00005 0.00047
F28 0.00009 -0.00056 0.00158
F29 -0.00046 0.00035 0.00030
F30 0.00049 0.00052 0.00103
F31 0.00055 0.00073 0.00039
F32 0.00039 0.00046 0.00011
F33 -0.00037 -0.00003 0.00082
F34 0.00013 0.00055 -0.00016
F35 0.00142 0.00012 0.00107
F36 0.00047 -0.00005 -0.00063
F37 -0.00085 -0.00003 -0.00014
F38 0.00020 0.00068 -0.00083
F39 -0.00014 -0.00037 0.00095
F40 0.00107 -0.00137 0.00067
Sb1 -0.00287 -0.00118 0.00523
Ta1 0.00022 0.00214 -0.00043
Bi1 0.00082 -0.00038 0.00101
Bi2 0.00097 0.00093 -0.00110
Bi3 -0.10808 -0.09245 0.06650
Bi4 0.00450 0.00028 0.00448
Bi5 -0.00084 0.00033 -0.00192
Bi6 -0.00123 -0.00085 -0.00751

F11 moved by 0.00271 0.00000 -0.01475
F1 -0.00105 -0.00122 0.00051
F2 0.00025 -0.00099 -0.00189
F3 0.00021 -0.00043 -0.00101
F4 -0.00344 0.00078 -0.00037
F5 0.00038 0.00027 -0.00053
F6 -0.00079 -0.00278 -0.00716
F7 -0.00084 0.00035 -0.00011
F8 -0.00089 -0.00049 0.00166
F9 0.00354 0.00524 -0.00404
F10 -0.00574 -0.00371 0.00082
F11 -0.10784 -0.09132 0.08407
F12 0.00201 0.00148 0.00068
F13 -0.00060 -0.00762 -0.00616
F14 -0.00058 0.00048 -0.00070
F15 -0.00010 -0.00011 0.00070
F16 0.00149 0.00009 -0.00090
F17 0.00164 0.00218 -0.00313
F18 -0.00183 -0.00078 0.00210
F19 -0.00113 -0.00006 -0.00017
F20 0.00415 0.00447 -0.00064
F21 0.00096 -0.00045 -0.00115
F22 0.00001 0.00050 0.00091
F23 -0.00014 0.00029 0.00118
F24 0.00008 0.00051 0.00013
F25 0.00140 0.00003 -0.00230
F26 0.00045 0.00067 0.00047
F27 0.00517 0.00063 -0.00023
F28 0.00049 -0.00059 -0.00082
F29 -0.00042 0.00033 -0.00008
F30 0.00010 0.00064 -0.00027
F31 0.00030 0.00083 -0.00011
F32 0.00077 0.00059 -0.00060
F33 -0.00112 0.00003 0.00039
F34 -0.00031 0.00126 -0.00013
F35 0.00037 -0.00012 -0.00008
F36 0.00027 0.00005 -0.00178
F37 -0.00071 0.00023 -0.00076
F38 0.00056 -0.00029 -0.00054
F39 0.00092 -0.00123 0.00004
F40 -0.00295 0.00206 0.00212
Sb1 0.00091 0.00125 -0.00155
Ta1 -0.00250 -0.00215 0.00390
Bi1 0.00300 0.00038 -0.00432
Bi2 0.00102 -0.00091 0.00395
Bi3 0.10667 0.08691 -0.06702
Bi4 -0.00270 0.00220 -0.00461
Bi5 -0.00092 0.00036 0.00196
Bi6 -0.00050 0.00015 0.00755

F13 moved by 0.00831 -0.01249 -0.00001
F1 0.00012 -0.00017 -0.00039
F2 -0.00073 -0.00040 -0.00051
F3 0.00045 -0.00049 -0.00029
F4 0.00083 -0.00112 -0.00081
F5 0.00052 -0.00042 -0.00050
F6 -0.00052 -0.00052 0.00014
F7 -0.00002 0.00071 -0.00023
F8 -0.00071 -0.00071 0.00177
F9 -0.00133 -0.00443 -0.00110
F10 -0.00054 -0.00075 -0.00015
F11 -0.00149 -0.00495 -0.00561
F12 -0.00166 -0.00007 -0.00115
F13 0.04517 0.11468 -0.02943
F14 -0.00027 -0.00008 -0.00029
F15 0.00359 -0.00115 0.00267
F16 0.00065 0.00013 -0.00137
F17 -0.00005 -0.00040 -0.00005
F18 0.00022 -0.00083 -0.00051
F19 -0.00041 -0.00061 0.00005
F20 -0.00316 -0.00304 0.00171
F21 -0.00038 -0.00147 0.00096
F22 -0.00017 -0.00041 0.00083
F23 0.01253 0.00166 -0.00551
F24 0.00005 0.00048 0.00047
F25 0.00121 -0.00029 -0.00416
F26 -0.00512 -0.00064 0.00539
F27 0.00041 0.00001 -0.00006
F28 -0.00014 -0.00084 -0.00003
F29 -0.00045 0.00028 0.00004
F30 0.00369 -0.00119 0.00480
F31 0.00149 -0.00021 0.00007
F32 0.00041 0.00003 0.00021
F33 -0.00072 0.00002 0.00062
F34 -0.00024 0.00079 0.00011
F35 -0.00166 0.00430 0.00034
F36 0.00055 0.00002 -0.00115
F37 0.00006 0.00104 -0.00067
F38 -0.00458 -0.01404 0.00110
F39 -0.00056 0.00045 0.00106
F40 -0.00094 0.00096 0.00164
Sb1 -0.04619 -0.10028 0.02778
Ta1 0.00103 -0.00112 0.00252
Bi1 -0.00102 -0.00026 -0.00413
Bi2 -0.00093 -0.00005 0.00209
Bi3 0.00760 0.00718 0.00354
Bi4 -0.00469 0.00701 0.00056
Bi5 -0.00250 0.00045 -0.00246
Bi6 0.00060 0.00075 0.00010

F13 moved by -0.00831 0.01249 0.00001
F1 -0.00221 -0.00165 0.00031
F2 -0.00083 0.00019 -0.00039
F3 0.00070 -0.00056 -0.00020
F4 -0.00130 0.00068 -0.00071
F5 -0.00054 0.00121 -0.00076
F6 -0.00036 -0.00016 0.00007
F7 -0.00185 0.00013 0.00076
F8 -0.00120 0.00000 0.00100
F9 0.00127 0.00351 -0.00015
F10 0.00052 0.00017 0.00041
F11 0.00029 0.00359 0.00637
F12 0.00117 0.00051 -0.00037
F13 -0.04592 -0.11457 0.02840
F14 -0.00058 0.00008 -0.00035
F15 -0.00422 0.00120 -0.00353
F16 0.00205 -0.00013 -0.00087
F17 -0.00012 -0.00141 -0.00024
F18 -0.00230 0.00265 0.00042
F19 -0.00145 -0.00024 0.00047
F20 0.00539 0.00341 -0.00119
F21 0.00122 -0.00009 -0.00067
F22 -0.00102 0.00173 0.00006
F23 -0.01014 -0.00199 0.00594
F24 0.00073 0.00112 0.00051
F25 0.00201 0.00029 0.00191
F26 0.00557 0.00055 -0.00831
F27 -0.00043 0.00057 0.00032
F28 0.00072 -0.00032 0.00080
F29 -0.00043 0.00040 0.00017
F30 -0.00301 0.00230 -0.00393
F31 -0.00062 0.00175 0.00022
F32 0.00074 0.00101 -0.00069
F33 -0.00077 -0.00002 0.00058
F34 0.00006 0.00102 -0.00039
F35 0.00336 -0.00439 0.00065
F36 0.00019 -0.00002 -0.00127
F37 -0.00160 -0.00081 -0.00024
F38 0.00548 0.01488 -0.00250
F39 0.00132 -0.00203 -0.00007
F40 -0.00098 -0.00024 0.00113
Sb1 0.04562 0.09963 -0.02440
Ta1 -0.00330 0.00112 0.00098
Bi1 0.00482 0.00027 0.00083
Bi2 0.00294 0.00005 0.00077
Bi3 -0.00581 -0.00957 -0.00361
Bi4 0.00642 -0.00458 -0.00067
Bi5 0.00075 0.00021 0.00250
Bi6 -0.00235 -0.00142 -0.00005

F13 moved by 0.00831 0.01249 -0.00001
F1 0.00085 0.00039 -0.00064
F2 -0.00041 0.00090 -0.00003
F3 0.00092 -0.00032 -0.00022
F4 -0.00174 -0.00028 -0.00086
F5 0.00039 0.00074 -0.00061
F6 -0.00040 0.00006 -0.00014
F7 0.00135 -0.00076 -0.00072
F8 -0.00182 -0.00079 0.00144
F9 0.00128 0.00584 0.00016
F10 0.00084 0.00077 0.00085
F11 -0.00166 0.00399 0.00713
F12 0.00464 0.00489 0.00184
F13 -0.24989 -0.31712 0.09781
F14 0.00103 0.00014 0.00023
F15 0.00038 -0.00102 0.00072
F16 0.00163 0.00005 -0.00195
F17 -0.00036 -0.00163 -0.00053
F18 -0.00138 0.00224 0.00041
F19 -0.00108 -0.00067 0.00021
F20 0.01048 0.00954 -0.00393
F21 0.00188 0.00109 -0.00186
F22 -0.00050 0.00172 -0.00005
F23 0.00929 -0.00703 -0.00420
F24 0.00067 0.00151 0.00083
F25 0.00076 -0.00043 -0.00056
F26 0.00074 0.00199 -0.01048
F27 -0.00027 -0.00007 -0.00044
F28 0.00118 0.00073 0.00114
F29 -0.00032 0.00042 0.00018
F30 -0.00047 -0.00002 -0.00044
F31 -0.00027 0.00143 0.00040
F32 0.00039 0.00061 -0.00051
F33 -0.00059 0.00007 0.00078
F34 0.00013 0.00096 -0.00073
F35 0.01334 0.00715 0.00653
F36 0.00036 -0.00025 -0.00175
F37 -0.00006 -0.00016 -0.00029
F38 -0.00021 0.01182 -0.00223
F39 0.00077 -0.00181 0.00030
F40 -0.00072 -0.00037 0.00192
Sb1 0.22341 0.29271 -0.08648
Ta1 -0.00097 0.00134 0.00387
Bi1 0.00158 0.00074 -0.00343
Bi2 -0.00297 0.00156 0.00193
Bi3 -0.00819 -0.02192 -0.00872
Bi4 -0.00022 0.00300 0.00260
Bi5 0.00021 0.00119 0.00049
Bi6 -0.00398 -0.00495 0.00003

F13 moved by -0.00831 -0.01249 0.00001
F1 -0.00292 -0.00219 0.00055
F2 -0.00113 -0.00111 -0.00086
F3 0.00023 -0.00072 -0.00026
F4 0.00126 -0.00015 -0.00066
F5 -0.00043 0.00005 -0.00064
F6 -0.00048 -0.00075 0.00035
F7 -0.00322 0.00162 0.00126
F8 -0.00009 0.00007 0.00133
F9 -0.00131 -0.00685 -0.00142
F10 -0.00085 -0.00135 -0.00062
F11 0.00055 -0.00529 -0.00632
F12 -0.00532 -0.00457 -0.00345
F13 0.23156 0.29354 -0.08998
F14 -0.00186 -0.00015 -0.00086
F15 -0.00084 0.00100 -0.00145
F16 0.00106 -0.00006 -0.00031
F17 0.00019 -0.00017 0.00023
F18 -0.00067 -0.00046 -0.00052
F19 -0.00077 -0.00018 0.00031
F20 -0.00821 -0.00914 0.00442
F21 -0.00103 -0.00265 0.00219
F22 -0.00070 -0.00040 0.00094
F23 -0.00695 0.00644 0.00465
F24 0.00009 0.00008 0.00016
F25 0.00244 0.00041 -0.00180
F26 -0.00046 -0.00208 0.00734
F27 0.00025 0.00065 0.00069
F28 -0.00060 -0.00188 -0.00036
F29 -0.00056 0.00027 0.00004
F30 0.00099 0.00120 0.00114
F31 0.00111 0.00013 -0.00011
F32 0.00076 0.00044 0.00002
F33 -0.00091 -0.00007 0.00042
F34 -0.00030 0.00084 0.00043
F35 -0.01116 -0.00701 -0.00517
F36 0.00039 0.00025 -0.00067
F37 -0.00150 0.00035 -0.00061
F38 0.00083 -0.01109 0.00087
F39 0.00000 0.00020 0.00068
F40 -0.00120 0.00110 0.00086
Sb1 -0.20630 -0.26959 0.08080
Ta1 -0.00126 -0.00131 -0.00028
Bi1 0.00220 -0.00074 0.00008
Bi2 0.00491 -0.00155 0.00092
Bi3 0.00992 0.01965 0.00883
Bi4 0.00200 -0.00058 -0.00272
Bi5 -0.00193 -0.00050 -0.00041
Bi6 0.00223 0.00426 -0.00002

F13 moved by -0.00271 0.00000 0.01475
F1 -0.00177 -0.00132 0.00027
F2 -0.00052 -0.00037 -0.00045
F3 0.00032 -0.00054 0.00014
F4 -0.00028 0.00009 -0.00106
F5 -0.00042 0.00054 -0.00147
F6 -0.00034 -0.00061 0.00125
F7 -0.00283 0.00086 0.00086
F8 -0.00038 -0.00038 0.00165
F9 -0.00023 -0.00095 -0.00217
F10 0.00035 -0.00007 0.00064
F11 0.00006 0.00588 0.00586
F12 0.00021 0.00026 -0.00157
F13 0.08887 0.10223 -0.08240
F14 -0.00069 0.00003 -0.00121
F15 0.00099 -0.00051 -0.00097
F16 0.00211 0.00007 0.00150
F17 -0.00070 -0.00138 0.00112
F18 -0.00133 0.00142 0.00004
F19 -0.00124 -0.00029 0.00015
F20 -0.00140 -0.00217 0.00007
F21 -0.00092 -0.00269 0.00201
F22 -0.00051 0.00032 0.00036
F23 -0.01004 0.00196 0.00218
F24 0.00053 0.00097 0.00097
F25 0.00207 0.00214 0.00656
F26 -0.00577 -0.01339 0.01086
F27 -0.00016 0.00046 0.00074
F28 0.00005 -0.00067 0.00007
F29 -0.00037 0.00038 0.00070
F30 0.00238 -0.00072 0.00209
F31 0.00078 0.00057 0.00026
F32 0.00051 0.00031 0.00025
F33 -0.00047 -0.00004 0.00128
F34 -0.00076 0.00151 0.00126
F35 0.00928 0.00586 -0.00092
F36 0.00034 0.00011 -0.00052
F37 -0.00057 0.00029 -0.00037
F38 0.00148 0.00263 -0.00532
F39 0.00032 -0.00059 0.00133
F40 -0.00029 0.00025 0.00168
Sb1 -0.08105 -0.09820 0.06440
Ta1 -0.00142 -0.00094 -0.00983
Bi1 -0.00007 0.00041 -0.00286
Bi2 0.00268 -0.00102 0.00158
Bi3 -0.00085 -0.00249 0.00378
Bi4 0.00387 -0.00214 -0.00030
Bi5 -0.00214 0.00092 -0.00258
Bi6 0.00032 0.00104 -0.00190

F13 moved by 0.00271 0.00000 -0.01475
F1 -0.00031 -0.00049 -0.00036
F2 -0.00103 0.00016 -0.00046
F3 0.00083 -0.00051 -0.00063
F4 -0.00020 -0.00053 -0.00045
F5 0.00040 0.00024 0.00021
F6 -0.00054 -0.00008 -0.00103
F7 0.00093 0.00000 -0.00031
F8 -0.00155 -0.00033 0.00112
F9 0.00021 0.00017 0.00091
F10 -0.00037 -0.00050 -0.00037
F11 -0.00123 -0.00739 -0.00516
F12 -0.00069 0.00019 0.00005
F13 -0.08957 -0.10470 0.08021
F14 -0.00016 -0.00003 0.00057
F15 -0.00149 0.00050 0.00022
F16 0.00061 -0.00007 -0.00373
F17 0.00052 -0.00043 -0.00141
F18 -0.00074 0.00039 -0.00013
F19 -0.00062 -0.00055 0.00037
F20 0.00363 0.00256 0.00046
F21 0.00173 0.00108 -0.00166
F22 -0.00068 0.00100 0.00055
F23 0.01251 -0.00241 -0.00168
F24 0.00026 0.00064 0.00000
F25 0.00114 -0.00205 -0.00866
F26 0.00635 0.01386 -0.01423
F27 0.00015 0.00012 -0.00048
F28 0.00053 -0.00049 0.00068
F29 -0.00051 0.00031 -0.00048
F30 -0.00177 0.00187 -0.00134
F31 0.00007 0.00098 0.00002
F32 0.00064 0.00074 -0.00073
F33 -0.00103 0.00004 -0.00007
F34 0.00058 0.00031 -0.00155
F35 -0.00745 -0.00587 0.00190
F36 0.00040 -0.00011 -0.00190
F37 -0.00099 -0.00009 -0.00053
F38 -0.00076 -0.00231 0.00397
F39 0.00047 -0.00102 -0.00035
F40 -0.00163 0.00046 0.00110
Sb1 0.08028 0.10016 -0.05953
Ta1 -0.00090 0.00093 0.01329
Bi1 0.00390 -0.00040 -0.00048
Bi2 -0.00065 0.00101 0.00128
Bi3 0.00257 -0.00002 -0.00393
Bi4 -0.00214 0.00463 0.00015
Bi5 0.00037 -0.00023 0.00264
Bi6 -0.00207 -0.00170 0.00196

F14 moved by 0.00831 -0.01249 -0.00001
F1 -0.00108 -0.00094 -0.00185
F2 0.00156 -0.00560 -0.00988
F3 0.00098 -0.00140 0.00024
F4 -0.00098 -0.00054 -0.00092
F5 -0.00200 -0.00740 -0.00369
F6 -0.00022 -0.00082 -0.00012
F7 0.00564 -0.00176 0.00764
F8 -0.00105 -0.00014 0.00121
F9 0.00105 -0.00986 0.00265
F10 0.00009 -0.00053 0.00020
F11 -0.00079 -0.00112 0.00091
F12 0.00088 -0.00080 -0.00086
F13 0.00113 0.00013 -0.00073
F14 -0.06615 0.03255 -0.07307
F15 0.00299 0.00093 -0.00441
F16 0.00161 0.00013 -0.00064
F17 -0.00005 -0.00085 -0.00002
F18 -0.00275 0.00136 0.00262
F19 -0.00387 0.00123 -0.00037
F20 0.00458 -0.00111 0.00246
F21 0.00085 -0.00198 0.00046
F22 -0.00034 0.00031 0.00018
F23 0.00072 0.00161 0.00099
F24 0.00105 0.00103 0.00027
F25 0.00219 0.00015 -0.00067
F26 0.00060 0.00008 -0.00125
F27 -0.00011 0.00031 0.00034
F28 0.00075 -0.00162 0.00015
F29 -0.00057 0.00015 0.00046
F30 -0.00009 0.00074 0.00015
F31 0.00037 0.00060 0.00032
F32 0.00022 0.00035 -0.00012
F33 -0.00080 0.00026 0.00075
F34 0.00003 0.00086 -0.00005
F35 0.00730 0.00090 -0.00003
F36 -0.00024 0.00092 -0.00017
F37 -0.00449 -0.00202 0.00393
F38 0.00122 -0.00035 -0.00065
F39 -0.00012 -0.00038 0.00069
F40 -0.00081 0.00016 0.00123
Sb1 -0.00595 -0.00147 -0.00033
Ta1 -0.00214 -0.00068 0.00056
Bi1 0.00416 -0.00180 -0.00064
Bi2 0.05552 -0.01299 0.07520
Bi3 -0.00138 0.00274 -0.00488
Bi4 0.00327 0.00041 0.00242
Bi5 0.00186 0.00212 -0.00094
Bi6 -0.00461 0.00614 0.00026

F14 moved by -0.00831 0.01249 0.00001
F1 -0.00101 -0.00088 0.00175
F2 -0.00313 0.00544 0.00914
F3 0.00018 0.00035 -0.00073
F4 0.00050 0.00010 -0.00060
F5 0.00191 0.00792 0.00238
F6 -0.00066 0.00013 0.00033
F7 -0.00722 0.00247 -0.00690
F8 -0.00087 -0.00058 0.00156
F9 -0.00106 0.00944 -0.00397
F10 -0.00010 -0.00005 0.00005
F11 -0.00040 -0.00020 -0.00002
F12 -0.00137 0.00125 -0.00066
F13 -0.00037 -0.00051 -0.00065
F14 0.06583 -0.03362 0.07204
F15 -0.00347 -0.00090 0.00359
F16 0.00109 -0.00013 -0.00160
F17 -0.00013 -0.00096 -0.00028
F18 0.00069 0.00045 -0.00274
F19 0.00201 -0.00205 0.00085
F20 -0.00241 0.00158 -0.00205
F21 0.00001 0.00042 -0.00017
F22 -0.00085 0.00101 0.00072
F23 0.00158 -0.00206 -0.00050
F24 -0.00028 0.00057 0.00072
F25 0.00101 -0.00015 -0.00160
F26 -0.00018 -0.00008 -0.00165
F27 0.00010 0.00026 -0.00008
F28 -0.00016 0.00047 0.00062
F29 -0.00031 0.00053 -0.00025
F30 0.00068 0.00040 0.00061
F31 0.00047 0.00096 -0.00003
F32 0.00094 0.00069 -0.00037
F33 -0.00069 -0.00026 0.00045
F34 -0.00021 0.00095 -0.00025
F35 -0.00562 -0.00094 0.00107
F36 0.00098 -0.00091 -0.00228
F37 0.00289 0.00225 -0.00483
F38 -0.00046 0.00073 -0.00072
F39 0.00091 -0.00123 0.00029
F40 -0.00111 0.00056 0.00154
Sb1 0.00402 0.00147 0.00394
Ta1 -0.00014 0.00068 0.00295
Bi1 -0.00033 0.00183 -0.00269
Bi2 -0.05404 0.01396 -0.07203
Bi3 0.00312 -0.00521 0.00481
Bi4 -0.00157 0.00202 -0.00254
Bi5 -0.00365 -0.00143 0.00101
Bi6 0.00284 -0.00681 -0.00023

F14 moved by -0.00271 0.00000 0.01475
F1 -0.00136 0.00268 0.00549
F2 -0.00670 0.01072 0.00944
F3 0.00054 -0.00077 0.00037
F4 -0.00021 -0.00015 -0.00102
F5 0.00040 0.00317 -0.00170
F6 -0.00055 -0.00010 0.00193
F7 -0.00032 0.00079 -0.00118
F8 -0.00134 -0.00092 0.00236
F9 0.00040 -0.00317 -0.00170
F10 0.00026 -0.00041 0.00107
F11 -0.00070 -0.00095 0.00079
F12 -0.00021 0.00015 -0.00102
F13 0.00063 -0.00003 -0.00148
F14 -0.11255 0.00000 -0.23511
F15 -0.00752 0.00000 0.00509
F16 0.00232 0.00000 0.00090
F17 -0.00012 -0.00101 0.00043
F18 -0.00136 -0.00268 0.00549
F19 -0.00032 -0.00079 -0.00118
F20 0.00446 -0.00103 0.00107
F21 0.00058 -0.00068 0.00034
F22 -0.00070 0.00095 0.00079
F23 0.00446 0.00103 0.00107
F24 -0.00069 0.00003 0.00129
F25 0.00215 0.00000 -0.00010
F26 0.00048 0.00000 -0.00131
F27 0.00026 0.00041 0.00107
F28 -0.00016 -0.00086 -0.00070
F29 -0.00055 0.00010 0.00193
F30 -0.00016 0.00086 -0.00070
F31 0.00058 0.00068 0.00034
F32 0.00054 0.00077 0.00037
F33 -0.00046 0.00000 0.00243
F34 -0.00012 0.00101 0.00043
F35 -0.00231 0.00000 -0.00144
F36 0.00021 0.00000 -0.00124
F37 -0.00670 -0.01072 0.00944
F38 0.00063 0.00003 -0.00148
F39 -0.00069 -0.00003 0.00129
F40 -0.00134 0.00092 0.00236
Sb1 -0.00687 0.00000 0.00601
Ta1 -0.00138 0.00000 -0.00347
Bi1 0.00590 0.00000 -0.01333
Bi2 0.12494 0.00000 0.21447
Bi3 -0.00124 0.00478 -0.00239
Bi4 -0.00124 -0.00478 -0.00239
Bi5 0.00406 0.00406 -0.00255
Bi6 0.00406 -0.00406 -0.00255

F14 moved by 0.00271 0.00000 -0.01475
F1 -0.00071 -0.00465 -0.00578
F2 0.00491 -0.01051 -0.01000
F3 0.00061 -0.00028 -0.00086
F4 -0.00026 -0.00028 -0.00049
F5 -0.00041 -0.00231 0.00051
F6 -0.00034 -0.00058 -0.00170
F7 -0.00147 -0.00005 0.00159
F8 -0.00058 0.00020 0.00041
F9 -0.00041 0.00231 0.00051
F10 -0.00028 -0.00016 -0.00081
F11 -0.00050 -0.00037 0.00012
F12 -0.00026 0.00028 -0.00049
F13 0.00014 -0.00035 0.00011
F14 0.10278 0.00000 0.22353
F15 0.00718 0.00000 -0.00589
F16 0.00038 0.00000 -0.00314
F17 -0.00005 -0.00080 -0.00072
F18 -0.00071 0.00465 -0.00578
F19 -0.00147 0.00005 0.00159
F20 -0.00221 0.00148 -0.00056
F21 0.00027 -0.00086 -0.00006
F22 -0.00050 0.00037 0.00012
F23 -0.00221 -0.00148 -0.00056
F24 0.00145 0.00157 -0.00030
F25 0.00106 0.00000 -0.00218
F26 -0.00005 0.00000 -0.00158
F27 -0.00028 0.00016 -0.00081
F28 0.00074 -0.00030 0.00143
F29 -0.00034 0.00058 -0.00170
F30 0.00074 0.00030 0.00143
F31 0.00027 0.00086 -0.00006
F32 0.00061 0.00028 -0.00086
F33 -0.00103 0.00000 -0.00122
F34 -0.00005 0.00080 -0.00072
F35 0.00413 0.00000 0.00244
F36 0.00051 0.00000 -0.00140
F37 0.00491 0.01051 -0.01000
F38 0.00014 0.00035 0.00011
F39 0.00145 -0.00157 -0.00030
F40 -0.00058 -0.00020 0.00041
Sb1 0.00485 0.00000 -0.00249
Ta1 -0.00090 0.00000 0.00697
Bi1 -0.00210 0.00000 0.01003
Bi2 -0.11389 0.00000 -0.20047
Bi3 0.00296 -0.00727 0.00220
Bi4 0.00296 0.00727 0.00220
Bi5 -0.00575 -0.00330 0.00262
Bi6 -0.00575 0.00330 0.00262

F15 moved by 0.00831 -0.01249 -0.00001
F1 -0.00300 0.00020 -0.00020
F2 -0.00052 -0.00037 -0.00061
F3 0.00076 -0.00080 -0.00035
F4 -0.00194 -0.00532 -0.00061
F5 -0.00058 0.00018 -0.00103
F6 -0.00022 -0.00052 0.00053
F7 -0.00160 0.00025 0.00176
F8 -0.00256 0.00103 0.00533
F9 0.00083 -0.00116 -0.00053
F10 0.00075 -0.00132 -0.00009
F11 -0.00004 -0.00189 0.00036
F12 0.00131 -0.00639 -0.00107
F13 0.00433 -0.00140 0.00119
F14 0.00279 0.00090 -0.00385
F15 -0.03391 0.02683 -0.04724
F16 0.00176 0.00008 -0.00082
F17 0.00024 -0.00074 -0.00029
F18 0.01066 -0.00799 0.00389
F19 -0.00133 -0.00078 -0.00112
F20 0.00222 0.00045 -0.00006
F21 0.00047 -0.00093 0.00023
F22 -0.00124 0.00064 0.00033
F23 0.00235 -0.00147 -0.00012
F24 0.00048 0.00084 0.00054
F25 0.00168 0.00005 -0.00078
F26 0.00284 0.00046 -0.00164
F27 -0.00007 -0.00010 0.00042
F28 0.00037 -0.00064 0.00046
F29 -0.00062 0.00030 -0.00004
F30 0.00034 0.00050 0.00043
F31 0.00033 0.00081 0.00013
F32 0.00039 0.00031 -0.00005
F33 -0.00141 0.00097 0.00035
F34 -0.00024 0.00112 -0.00011
F35 0.00147 0.00013 0.00078
F36 0.00028 0.00017 -0.00112
F37 -0.00067 0.00037 -0.00061
F38 0.00099 0.00121 -0.00031
F39 0.00050 -0.00091 0.00051
F40 -0.00194 -0.00130 -0.00768
Sb1 -0.00731 -0.00161 0.00020
Ta1 -0.00191 -0.00046 0.00135
Bi1 0.02525 -0.01374 0.04660
Bi2 0.00318 -0.00142 0.00255
Bi3 -0.00668 0.00878 0.00284
Bi4 0.00345 0.00385 0.00000
Bi5 -0.00059 0.00054 0.00001
Bi6 -0.00163 0.00038 -0.00044

F15 moved by -0.00831 0.01249 0.00001
F1 0.00098 -0.00197 0.00014
F2 -0.00103 0.00017 -0.00029
F3 0.00039 -0.00024 -0.00013
F4 0.00151 0.00512 -0.00091
F5 0.00056 0.00061 -0.00022
F6 -0.00066 -0.00016 -0.00032
F7 -0.00026 0.00059 -0.00122
F8 0.00071 -0.00174 -0.00259
F9 -0.00084 0.00038 -0.00071
F10 -0.00078 0.00075 0.00032
F11 -0.00114 0.00058 0.00053
F12 -0.00178 0.00656 -0.00045
F13 -0.00346 0.00096 -0.00249
F14 -0.00367 -0.00093 0.00326
F15 0.03271 -0.02623 0.04535
F16 0.00094 -0.00008 -0.00142
F17 -0.00041 -0.00108 0.00000
F18 -0.01309 0.01002 -0.00417
F19 -0.00052 -0.00005 0.00166
F20 0.00005 -0.00004 0.00056
F21 0.00038 -0.00063 0.00006
F22 0.00004 0.00068 0.00056
F23 -0.00006 0.00103 0.00061
F24 0.00030 0.00076 0.00044
F25 0.00153 -0.00005 -0.00148
F26 -0.00239 -0.00046 -0.00128
F27 0.00006 0.00068 -0.00018
F28 0.00022 -0.00051 0.00031
F29 -0.00027 0.00038 0.00026
F30 0.00025 0.00065 0.00034
F31 0.00052 0.00075 0.00016
F32 0.00076 0.00074 -0.00043
F33 -0.00006 -0.00098 0.00086
F34 0.00006 0.00070 -0.00019
F35 0.00032 -0.00013 0.00022
F36 0.00046 -0.00017 -0.00130
F37 -0.00088 -0.00017 -0.00029
F38 -0.00024 -0.00082 -0.00107
F39 0.00028 -0.00070 0.00047
F40 0.00003 0.00195 0.01026
Sb1 0.00535 0.00162 0.00340
Ta1 -0.00035 0.00046 0.00215
Bi1 -0.02065 0.01312 -0.04856
Bi2 -0.00119 0.00140 0.00031
Bi3 0.00841 -0.01129 -0.00296
Bi4 -0.00178 -0.00141 -0.00006
Bi5 -0.00116 0.00016 0.00003
Bi6 -0.00014 -0.00108 0.00048

F15 moved by -0.00271 0.00000 0.01475
F1 0.00222 0.00178 -0.00282
F2 -0.00228 0.00149 0.00085
F3 0.00025 -0.00028 0.00091
F4 0.00061 0.00047 -0.00246
F5 -0.00014 0.00021 -0.00165
F6 -0.00018 -0.00038 0.00126
F7 -0.00188 -0.00230 0.00627
F8 0.00024 -0.00347 0.00713
F9 -0.00014 -0.00021 -0.00165
F10 0.00002 0.00015 -0.00084
F11 -0.00069 -0.00029 -0.00062
F12 0.00061 -0.00047 -0.00246
F13 0.00335 -0.00102 -0.00098
F14 -0.00868 0.00000 0.00505
F15 -0.06814 0.00000 -0.27988
F16 0.00173 0.00000 -0.00054
F17 -0.00071 -0.00145 0.00041
F18 0.00222 -0.00178 -0.00282
F19 -0.00188 0.00230 0.00627
F20 0.00175 0.00067 -0.00063
F21 0.00038 -0.00103 0.00068
F22 -0.00069 0.00029 -0.00062
F23 0.00175 -0.00067 -0.00063
F24 0.00016 0.00079 0.00096
F25 0.00223 0.00000 0.00072
F26 -0.00133 0.00000 -0.00361
F27 0.00002 -0.00015 -0.00084
F28 0.00026 -0.00058 0.00084
F29 -0.00018 0.00038 0.00126
F30 0.00026 0.00058 0.00084
F31 0.00038 0.00103 0.00068
F32 0.00025 0.00028 0.00091
F33 0.00107 0.00000 0.00068
F34 -0.00071 0.00145 0.00041
F35 0.00107 0.00000 0.00065
F36 0.00065 0.00000 0.00174
F37 -0.00228 -0.00149 0.00085
F38 0.00335 0.00102 -0.00098
F39 0.00016 -0.00079 0.00096
F40 0.00024 0.00347 0.00713
Sb1 -0.00687 0.00000 0.00679
Ta1 -0.00048 0.00000 -0.00234
Bi1 0.06626 0.00000 0.26278
Bi2 0.00782 0.00000 -0.01664
Bi3 -0.00099 -0.00083 0.00675
Bi4 -0.00099 0.00083 0.00675
Bi5 -0.00005 0.00096 -0.00377
Bi6 -0.00005 -0.00096 -0.00377

F15 moved by 0.00271 0.00000 -0.01475
F1 -0.00437 -0.00368 0.00288
F2 0.00072 -0.00168 -0.00175
F3 0.00090 -0.00077 -0.00140
F4 -0.00112 -0.00099 0.00096
F5 0.00011 0.00057 0.00039
F6 -0.00070 -0.00031 -0.00105
F7 0.00001 0.00302 -0.00557
F8 -0.00200 0.00308 -0.00457
F9 0.00011 -0.00057 0.00039
F10 -0.00004 -0.00074 0.00111
F11 -0.00049 -0.00103 0.00153
F12 -0.00112 0.00099 0.00096
F13 -0.00261 0.00064 -0.00043
F14 0.00762 0.00000 -0.00564
F15 0.07537 0.00000 0.29789
F16 0.00097 0.00000 -0.00169
F17 0.00054 -0.00036 -0.00071
F18 -0.00437 0.00368 0.00288
F19 0.00001 -0.00302 -0.00557
F20 0.00052 -0.00024 0.00113
F21 0.00047 -0.00053 -0.00040
F22 -0.00049 0.00103 0.00153
F23 0.00052 0.00024 0.00113
F24 0.00062 0.00082 0.00002
F25 0.00099 0.00000 -0.00299
F26 0.00172 0.00000 0.00072
F27 -0.00004 0.00074 0.00111
F28 0.00033 -0.00057 -0.00009
F29 -0.00070 0.00031 -0.00105
F30 0.00033 0.00057 -0.00009
F31 0.00047 0.00053 -0.00040
F32 0.00090 0.00077 -0.00140
F33 -0.00243 0.00000 0.00074
F34 0.00054 0.00036 -0.00071
F35 0.00071 0.00000 0.00033
F36 0.00008 0.00000 -0.00417
F37 0.00072 0.00168 -0.00175
F38 -0.00261 -0.00064 -0.00043
F39 0.00062 -0.00082 0.00002
F40 -0.00200 -0.00308 -0.00457
Sb1 0.00509 0.00000 -0.00309
Ta1 -0.00182 0.00000 0.00582
Bi1 -0.07035 0.00000 -0.28520
Bi2 -0.00574 0.00000 0.01939
Bi3 0.00273 -0.00166 -0.00693
Bi4 0.00273 0.00166 -0.00693
Bi5 -0.00171 -0.00028 0.00384
Bi6 -0.00171 0.00028 0.00384

F16 moved by 0.00831 -0.01249 -0.00001
F1 0.00338 -0.00310 0.00300
F2 -0.00134 0.00043 -0.00029
F3 0.00063 -0.00072 -0.00019
F4 -0.00053 -0.00080 -0.00014
F5 0.00010 0.00011 -0.00023
F6 -0.00102 -0.00012 -0.00053
F7 -0.00034 0.00042 0.00056
F8 -0.00026 -0.00013 0.00132
F9 -0.00012 -0.00036 -0.00020
F10 -0.00144 -0.00712 -0.00298
F11 -0.00123 -0.00084 0.00033
F12 0.00012 -0.00021 -0.00091
F13 0.00003 0.00018 -0.00039
F14 -0.00015 0.00013 0.00028
F15 0.00015 0.00008 -0.00010
F16 -0.09270 0.03756 -0.09881
F17 0.00024 0.00637 -0.00441
F18 -0.00207 0.00314 0.00081
F19 -0.00043 -0.00056 0.00058
F20 0.00101 0.00020 -0.00075
F21 0.00021 -0.00047 0.00023
F22 0.00051 -0.00043 0.00050
F23 -0.00098 0.00084 0.00273
F24 -0.00633 -0.00429 0.00874
F25 0.00696 -0.00616 0.01936
F26 0.00182 0.00073 -0.00445
F27 0.00058 -0.00934 0.00386
F28 0.00015 -0.00082 0.00093
F29 -0.00002 -0.00061 -0.00072
F30 0.00054 0.00008 0.00011
F31 0.00117 -0.00051 0.00035
F32 0.00079 -0.00042 -0.00034
F33 0.00683 0.00107 -0.00038
F34 0.01186 -0.00385 0.00992
F35 0.00044 0.00042 0.00117
F36 0.00133 0.00006 -0.00116
F37 0.00008 0.00053 -0.00080
F38 0.00031 -0.00010 -0.00021
F39 0.00032 -0.00696 -0.01459
F40 0.00007 -0.00030 0.00134
Sb1 0.00288 -0.00253 -0.00005
Ta1 0.07330 -0.01150 0.08364
Bi1 -0.00512 -0.00204 -0.00388
Bi2 -0.00170 -0.00063 0.00019
Bi3 0.00343 -0.00215 0.00157
Bi4 -0.00093 0.00681 -0.00635
Bi5 -0.00489 0.00653 0.00201
Bi6 0.00234 0.00136 -0.00071

F16 moved by -0.00831 0.01249 0.00001
F1 -0.00530 0.00121 -0.00297
F2 -0.00023 -0.00063 -0.00061
F3 0.00053 -0.00033 -0.00030
F4 0.00004 0.00035 -0.00137
F5 -0.00013 0.00067 -0.00101
F6 0.00013 -0.00056 0.00073
F7 -0.00151 0.00042 -0.00003
F8 -0.00166 -0.00059 0.00145
F9 0.00009 -0.00042 -0.00106
F10 0.00145 0.00680 0.00327
F11 0.00004 -0.00048 0.00056
F12 -0.00059 0.00064 -0.00060
F13 0.00073 -0.00055 -0.00098
F14 -0.00068 -0.00013 -0.00090
F15 -0.00067 -0.00008 -0.00068
F16 0.09484 -0.03591 0.09763
F17 -0.00033 -0.00809 0.00418
F18 -0.00004 -0.00131 -0.00091
F19 -0.00142 -0.00029 -0.00005
F20 0.00126 0.00024 0.00128
F21 0.00064 -0.00108 0.00006
F22 -0.00168 0.00174 0.00040
F23 0.00324 -0.00124 -0.00220
F24 0.00710 0.00578 -0.00774
F25 -0.00383 0.00633 -0.02129
F26 -0.00142 -0.00075 0.00155
F27 -0.00062 0.00956 -0.00352
F28 0.00043 -0.00033 -0.00015
F29 -0.00086 0.00129 0.00091
F30 0.00005 0.00107 0.00065
F31 -0.00031 0.00206 -0.00007
F32 0.00036 0.00147 -0.00015
F33 -0.00817 -0.00101 0.00153
F34 -0.01243 0.00575 -0.01059
F35 0.00134 -0.00042 -0.00016
F36 -0.00058 -0.00007 -0.00127
F37 -0.00163 -0.00031 -0.00011
F38 0.00045 0.00048 -0.00115
F39 0.00042 0.00533 0.01532
F40 -0.00198 0.00101 0.00143
Sb1 -0.00478 0.00251 0.00363
Ta1 -0.07480 0.00972 -0.08117
Bi1 0.00887 0.00199 0.00056
Bi2 0.00366 0.00063 0.00265
Bi3 -0.00170 -0.00031 -0.00169
Bi4 0.00264 -0.00428 0.00613
Bi5 0.00312 -0.00584 -0.00193
Bi6 -0.00406 -0.00203 0.00074

F16 moved by -0.00271 0.00000 0.01475
F1 0.00304 -0.00282 0.00129
F2 -0.00185 0.00076 0.00027
F3 0.00077 -0.00081 -0.00046
F4 -0.00033 -0.00066 -0.00016
F5 0.00028 0.00019 0.00075
F6 -0.00113 0.00010 -0.00188
F7 -0.00013 0.00045 0.00117
F8 -0.00055 -0.00020 0.00057
F9 0.00028 -0.00019 0.00075
F10 0.00047 0.00408 -0.00033
F11 -0.00044 -0.00033 0.00028
F12 -0.00033 0.00066 -0.00016
F13 -0.00051 -0.00064 0.00163
F14 0.00035 0.00000 0.00167
F15 0.00013 0.00000 0.00018
F16 -0.13745 0.00000 -0.25844
F17 0.00717 0.01052 -0.00886
F18 0.00304 0.00282 0.00129
F19 -0.00013 -0.00045 0.00117
F20 -0.00012 0.00294 0.00589
F21 0.00104 0.00046 0.00051
F22 -0.00044 0.00033 0.00028
F23 -0.00012 -0.00294 0.00589
F24 -0.01022 -0.01783 0.01686
F25 0.00066 0.00000 0.03312
F26 -0.00674 0.00000 0.00472
F27 0.00047 -0.00408 -0.00033
F28 0.00021 -0.00088 0.00255
F29 -0.00113 -0.00010 -0.00188
F30 0.00021 0.00088 0.00255
F31 0.00104 -0.00046 0.00051
F32 0.00077 0.00081 -0.00046
F33 -0.00303 0.00000 -0.00117
F34 0.00717 -0.01052 -0.00886
F35 0.00052 0.00000 0.00413
F36 0.00146 0.00000 -0.00106
F37 -0.00185 -0.00076 0.00027
F38 -0.00051 0.00064 0.00163
F39 -0.01022 0.01783 0.01686
F40 -0.00055 0.00020 0.00057
Sb1 0.00706 0.00000 -0.01738
Ta1 0.14534 0.00000 0.20745
Bi1 -0.00682 0.00000 0.00214
Bi2 -0.00188 0.00000 -0.00354
Bi3 -0.00165 -0.00976 -0.00464
Bi4 -0.00165 0.00976 -0.00464
Bi5 0.00418 -0.00324 -0.00136
Bi6 0.00418 0.00324 -0.00136

F16 moved by 0.00271 0.00000 -0.01475
F1 -0.00507 0.00100 -0.00140
F2 0.00029 -0.00097 -0.00117
F3 0.00039 -0.00023 -0.00002
F4 -0.00014 0.00022 -0.00137
F5 -0.00030 0.00059 -0.00200
F6 0.00025 -0.00079 0.00211
F7 -0.00173 0.00040 -0.00064
F8 -0.00138 -0.00052 0.00219
F9 -0.00030 -0.00059 -0.00200
F10 -0.00050 -0.00471 0.00050
F11 -0.00075 -0.00099 0.00061
F12 -0.00014 -0.00022 -0.00137
F13 0.00126 0.00025 -0.00300
F14 -0.00119 0.00000 -0.00230
F15 -0.00066 0.00000 -0.00097
F16 0.15104 0.00000 0.26763
F17 -0.00728 -0.01246 0.00881
F18 -0.00507 -0.00100 -0.00140
F19 -0.00173 -0.00040 -0.00064
F20 0.00239 -0.00237 -0.00523
F21 -0.00019 -0.00202 -0.00022
F22 -0.00075 0.00099 0.00061
F23 0.00239 0.00237 -0.00523
F24 0.01113 0.01985 -0.01627
F25 0.00273 0.00000 -0.03571
F26 0.00698 0.00000 -0.00756
F27 -0.00050 0.00471 0.00050
F28 0.00038 -0.00026 -0.00178
F29 0.00025 0.00079 0.00211
F30 0.00038 0.00026 -0.00178
F31 -0.00019 0.00202 -0.00022
F32 0.00039 0.00023 -0.00002
F33 0.00152 0.00000 0.00234
F34 -0.00728 0.01246 0.00881
F35 0.00128 0.00000 -0.00312
F36 -0.00072 0.00000 -0.00135
F37 0.00029 0.00097 -0.00117
F38 0.00126 -0.00025 -0.00300
F39 0.01113 -0.01985 -0.01627
F40 -0.00138 0.00052 0.00219
Sb1 -0.00890 0.00000 0.02088
Ta1 -0.15894 0.00000 -0.21500
Bi1 0.01072 0.00000 -0.00532
Bi2 0.00389 0.00000 0.00637
Bi3 0.00334 0.00722 0.00460
Bi4 0.00334 -0.00722 0.00460
Bi5 -0.00595 0.00391 0.00133
Bi6 -0.00595 -0.00391 0.00133

F17 moved by 0.00831 -0.01249 -0.00001
F1 -0.00032 -0.00001 -0.00026
F2 -0.00020 -0.00134 -0.00067
F3 -0.00093 -0.00147 -0.00079
F4 -0.00036 -0.00065 -0.00030
F5 -0.00002 0.00033 -0.00065
F6 -0.00208 -0.00492 -0.00097
F7 -0.00095 0.00096 0.00044
F8 -0.00066 -0.00052 0.00122
F9 -0.00012 -0.00065 -0.00038
F10 -0.00051 -0.00072 -0.00040
F11 -0.00174 -0.00186 0.00186
F12 -0.00045 0.00019 -0.00072
F13 0.00043 0.00033 -0.00062
F14 -0.00042 0.00003 -0.00025
F15 -0.00014 0.00003 -0.00026
F16 -0.00156 0.00513 -0.00732
F17 0.06006 0.13199 -0.03782
F18 -0.00099 0.00047 -0.00017
F19 -0.00071 -0.00071 0.00061
F20 0.00079 -0.00016 0.00024
F21 -0.00051 -0.00511 -0.00537
F22 0.00031 -0.00015 0.00044
F23 0.00034 0.00098 0.00072
F24 -0.01219 -0.01471 0.00632
F25 0.00006 0.00007 0.00754
F26 0.00000 -0.00014 -0.00384
F27 0.00330 -0.00134 0.00429
F28 -0.00034 -0.00129 0.00055
F29 -0.00009 -0.00016 0.00003
F30 0.00067 0.00041 0.00037
F31 0.00093 -0.00021 0.00041
F32 0.00147 -0.00010 -0.00037
F33 -0.00090 -0.00005 0.00040
F34 -0.00544 -0.01451 0.00193
F35 0.00066 0.00019 0.00090
F36 0.00427 -0.00116 0.00173
F37 0.00001 0.00063 -0.00067
F38 0.00037 -0.00002 -0.00055
F39 0.00841 0.00382 -0.00382
F40 -0.00017 0.00073 0.00087
Sb1 0.00022 -0.00119 0.00145
Ta1 -0.05577 -0.11031 0.03449
Bi1 0.00103 -0.00022 -0.00098
Bi2 -0.00103 -0.00050 -0.00074
Bi3 0.00280 0.00058 -0.00035
Bi4 -0.00081 0.00126 -0.00259
Bi5 -0.00535 0.00419 0.00094
Bi6 0.00861 0.01191 0.00311

F17 moved by -0.00831 0.01249 0.00001
F1 -0.00174 -0.00178 0.00016
F2 -0.00136 0.00113 -0.00023
F3 0.00208 0.00043 0.00030
F4 -0.00012 0.00021 -0.00121
F5 -0.00001 0.00045 -0.00061
F6 0.00114 0.00409 0.00116
F7 -0.00091 -0.00011 0.00009
F8 -0.00125 -0.00020 0.00155
F9 0.00009 -0.00014 -0.00088
F10 0.00049 0.00013 0.00064
F11 0.00054 0.00053 -0.00095
F12 -0.00003 0.00024 -0.00079
F13 0.00033 -0.00070 -0.00075
F14 -0.00042 -0.00003 -0.00038
F15 -0.00038 -0.00003 -0.00052
F16 0.00412 -0.00518 0.00502
F17 -0.06211 -0.13292 0.03789
F18 -0.00109 0.00134 0.00008
F19 -0.00115 -0.00014 -0.00008
F20 0.00149 0.00058 0.00025
F21 0.00134 0.00350 0.00551
F22 -0.00148 0.00146 0.00046
F23 0.00194 -0.00138 -0.00021
F24 0.01267 0.01611 -0.00522
F25 0.00319 -0.00012 -0.00972
F26 0.00042 0.00014 0.00094
F27 -0.00322 0.00187 -0.00392
F28 0.00092 0.00013 0.00022
F29 -0.00080 0.00085 0.00018
F30 -0.00008 0.00074 0.00040
F31 -0.00008 0.00176 -0.00013
F32 -0.00030 0.00115 -0.00013
F33 -0.00061 0.00005 0.00080
F34 0.00550 0.01675 -0.00229
F35 0.00113 -0.00018 0.00010
F36 -0.00363 0.00121 -0.00422
F37 -0.00156 -0.00042 -0.00024
F38 0.00039 0.00040 -0.00082
F39 -0.00751 -0.00535 0.00472
F40 -0.00177 -0.00001 0.00192
Sb1 -0.00216 0.00118 0.00216
Ta1 0.05538 0.10929 -0.03133
Bi1 0.00280 0.00022 -0.00231
Bi2 0.00300 0.00051 0.00358
Bi3 -0.00106 -0.00302 0.00024
Bi4 0.00252 0.00118 0.00245
Bi5 0.00356 -0.00349 -0.00087
Bi6 -0.01020 -0.01242 -0.00301

F17 moved by 0.00831 0.01249 -0.00001
F1 -0.00034 -0.00122 0.00008
F2 0.00051 0.00035 -0.00059
F3 0.00594 0.00602 0.00321
F4 -0.00048 -0.00004 -0.00121
F5 0.00005 0.00049 -0.00070
F6 0.00185 0.00704 0.00207
F7 -0.00080 -0.00024 0.00081
F8 -0.00103 -0.00081 0.00144
F9 0.00008 0.00021 -0.00141
F10 0.00123 0.00136 0.00149
F11 0.00163 0.00235 -0.00267
F12 0.00027 0.00058 -0.00091
F13 0.00009 -0.00091 -0.00150
F14 -0.00026 0.00002 -0.00040
F15 -0.00020 -0.00035 -0.00119
F16 0.01675 0.00270 0.01570
F17 -0.28846 -0.37235 0.12349
F18 -0.00085 0.00209 0.00046
F19 -0.00183 -0.00095 0.00029
F20 0.00130 0.00073 0.00038
F21 -0.00007 0.00477 0.00699
F22 -0.00149 0.00146 0.00071
F23 0.00144 -0.00134 -0.00016
F24 0.03488 0.03503 -0.01422
F25 -0.00562 -0.00250 -0.02122
F26 -0.00080 -0.00070 -0.00140
F27 -0.00145 0.00013 -0.00152
F28 0.00146 0.00118 0.00016
F29 0.00007 0.00076 0.00061
F30 -0.00011 0.00029 -0.00055
F31 -0.00007 0.00242 -0.00037
F32 -0.00112 0.00035 -0.00021
F33 0.00114 -0.00005 0.00173
F34 -0.01191 0.02082 0.00415
F35 0.00107 -0.00014 -0.00095
F36 0.00169 -0.00148 0.00095
F37 0.00135 0.00161 -0.00110
F38 0.00046 0.00014 -0.00158
F39 0.01068 -0.01261 -0.00470
F40 0.00253 -0.00131 -0.00003
Sb1 -0.00020 0.00172 0.00582
Ta1 0.25419 0.33399 -0.10739
Bi1 -0.00349 0.00264 -0.00138
Bi2 -0.00028 0.00149 -0.00063
Bi3 -0.00356 -0.00725 0.00080
Bi4 0.00279 0.00175 0.00144
Bi5 -0.00139 0.00161 0.00234
Bi6 -0.01764 -0.03187 -0.00712

F17 moved by -0.00831 -0.01249 0.00001
F1 -0.00176 -0.00062 -0.00017
F2 -0.00198 -0.00063 -0.00034
F3 -0.00499 -0.00715 -0.00381
F4 0.00000 -0.00039 -0.00032
F5 -0.00008 0.00029 -0.00056
F6 -0.00269 -0.00789 -0.00184
F7 -0.00107 0.00110 -0.00028
F8 -0.00087 0.00009 0.00133
F9 -0.00010 -0.00099 0.00015
F10 -0.00125 -0.00194 -0.00121
F11 -0.00280 -0.00367 0.00361
F12 -0.00075 -0.00013 -0.00061
F13 0.00068 0.00054 0.00010
F14 -0.00058 -0.00002 -0.00024
F15 -0.00032 0.00035 0.00041
F16 -0.01378 -0.00275 -0.01750
F17 0.26684 0.34390 -0.11250
F18 -0.00122 -0.00028 -0.00054
F19 -0.00003 0.00010 0.00024
F20 0.00095 -0.00034 0.00012
F21 0.00101 -0.00628 -0.00678
F22 0.00029 -0.00013 0.00019
F23 0.00083 0.00092 0.00064
F24 -0.03333 -0.03269 0.01490
F25 0.00851 0.00223 0.01868
F26 0.00121 0.00067 -0.00164
F27 0.00135 0.00050 0.00168
F28 -0.00087 -0.00232 0.00054
F29 -0.00097 -0.00007 -0.00039
F30 0.00069 0.00087 0.00131
F31 0.00089 -0.00085 0.00065
F32 0.00226 0.00071 -0.00027
F33 -0.00262 0.00004 -0.00051
F34 0.01135 -0.01863 -0.00429
F35 0.00071 0.00013 0.00193
F36 -0.00085 0.00145 -0.00328
F37 -0.00291 -0.00139 0.00019
F38 0.00031 0.00022 0.00017
F39 -0.01000 0.01086 0.00572
F40 -0.00445 0.00205 0.00281
Sb1 -0.00168 -0.00168 -0.00203
Ta1 -0.23507 -0.30761 0.09956
Bi1 0.00723 -0.00262 -0.00194
Bi2 0.00220 -0.00147 0.00342
Bi3 0.00527 0.00476 -0.00095
Bi4 -0.00100 0.00071 -0.00148
Bi5 -0.00026 -0.00101 -0.00231
Bi6 0.01569 0.03114 0.00744

F17 moved by -0.00271 0.00000 0.01475
F1 -0.00109 -0.00070 -0.00004
F2 -0.00156 0.00046 -0.00018
F3 0.00100 -0.00098 -0.00102
F4 -0.00021 -0.00039 -0.00033
F5 0.00005 0.00041 -0.00015
F6 -0.00100 -0.00125 -0.00158
F7 -0.00055 0.00039 0.00044
F8 -0.00123 -0.00012 0.00121
F9 0.00004 -0.00078 0.00056
F10 -0.00049 -0.00075 -0.00054
F11 -0.00242 -0.00357 0.00343
F12 -0.00058 0.00010 -0.00042
F13 0.00017 -0.00044 0.00066
F14 -0.00024 -0.00003 0.00031
F15 -0.00039 0.00016 0.00027
F16 0.00462 0.00729 -0.01071
F17 0.10523 0.12649 -0.08807
F18 -0.00084 0.00036 -0.00023
F19 -0.00052 -0.00036 0.00053
F20 0.00173 0.00070 0.00054
F21 0.00088 0.00402 0.00424
F22 -0.00020 0.00045 0.00046
F23 0.00145 -0.00020 0.00088
F24 -0.01003 -0.00830 0.00640
F25 -0.00388 -0.01114 0.01066
F26 0.00068 0.00219 0.00550
F27 0.00201 -0.00070 0.00181
F28 0.00037 -0.00077 0.00114
F29 -0.00082 0.00030 -0.00073
F30 0.00026 0.00072 0.00115
F31 0.00071 0.00020 0.00021
F32 0.00080 0.00077 -0.00047
F33 -0.00137 0.00009 -0.00040
F34 0.00828 -0.00107 -0.00624
F35 0.00088 0.00007 0.00194
F36 0.00156 -0.00037 -0.00175
F37 -0.00159 -0.00042 -0.00011
F38 0.00008 0.00073 0.00080
F39 -0.01023 0.00286 0.00329
F40 -0.00362 0.00108 0.00226
Sb1 -0.00219 -0.00076 -0.00631
Ta1 -0.09546 -0.11982 0.07296
Bi1 0.00472 -0.00150 -0.00128
Bi2 0.00016 -0.00002 0.00029
Bi3 0.00281 0.00130 -0.00158
Bi4 -0.00059 0.00156 -0.00215
Bi5 0.00149 -0.00202 -0.00064
Bi6 0.00115 0.00374 0.00300

F17 moved by 0.00271 0.00000 -0.01475
F1 -0.00100 -0.00112 -0.00005
F2 -0.00001 -0.00065 -0.00072
F3 0.00016 -0.00008 0.00053
F4 -0.00026 -0.00005 -0.00119
F5 -0.00007 0.00037 -0.00110
F6 0.00011 0.00058 0.00177
F7 -0.00131 0.00046 0.00010
F8 -0.00069 -0.00059 0.00156
F9 -0.00007 -0.00001 -0.00179
F10 0.00046 0.00016 0.00078
F11 0.00118 0.00214 -0.00241
F12 0.00009 0.00033 -0.00109
F13 0.00059 0.00005 -0.00202
F14 -0.00059 0.00003 -0.00093
F15 -0.00014 -0.00016 -0.00104
F16 -0.00190 -0.00733 0.00841
F17 -0.10701 -0.13079 0.08635
F18 -0.00123 0.00144 0.00014
F19 -0.00134 -0.00048 0.00001
F20 0.00058 -0.00025 -0.00005
F21 0.00000 -0.00571 -0.00412
F22 -0.00098 0.00088 0.00043
F23 0.00085 -0.00024 -0.00038
F24 0.01054 0.00963 -0.00534
F25 0.00727 0.01155 -0.01326
F26 -0.00026 -0.00209 -0.00820
F27 -0.00200 0.00126 -0.00156
F28 0.00022 -0.00038 -0.00036
F29 -0.00006 0.00038 0.00094
F30 0.00033 0.00043 -0.00037
F31 0.00014 0.00135 0.00008
F32 0.00035 0.00028 -0.00002
F33 -0.00013 -0.00009 0.00159
F34 -0.00850 0.00276 0.00591
F35 0.00092 -0.00007 -0.00094
F36 -0.00080 0.00036 -0.00065
F37 0.00004 0.00062 -0.00079
F38 0.00068 -0.00033 -0.00215
F39 0.01110 -0.00444 -0.00228
F40 0.00163 -0.00035 0.00053
Sb1 0.00019 0.00076 0.00984
Ta1 0.09479 0.12242 -0.06782
Bi1 -0.00085 0.00148 -0.00200
Bi2 0.00183 0.00002 0.00251
Bi3 -0.00105 -0.00373 0.00146
Bi4 0.00230 0.00091 0.00203
Bi5 -0.00323 0.00271 0.00066
Bi6 -0.00286 -0.00440 -0.00301

F20 moved by 0.00831 -0.01249 -0.00001
F1 0.00017 -0.00113 -0.00030
F2 -0.00148 0.00117 -0.00001
F3 0.00057 -0.00087 -0.00005
F4 -0.00003 -0.00117 -0.00096
F5 0.00119 -0.00048 -0.00077
F6 -0.00071 -0.00029 0.00052
F7 -0.00022 -0.00039 0.00024
F8 -0.00104 -0.00038 0.00135
F9 -0.00221 0.00053 -0.00131
F10 -0.00302 -0.00207 0.00465
F11 -0.00408 -0.00327 0.00172
F12 -0.00319 -0.00614 0.00060
F13 -0.00166 -0.00191 -0.00049
F14 0.00355 -0.00108 0.00340
F15 -0.00024 -0.00046 -0.00042
F16 0.00102 -0.00015 -0.00415
F17 -0.00030 -0.00118 -0.00026
F18 0.00222 0.00363 -0.00181
F19 -0.00067 0.00013 0.00022
F20 0.00272 0.06492 -0.01421
F21 0.00009 -0.00113 -0.00005
F22 0.00508 -0.00310 0.00176
F23 0.00381 -0.02345 -0.00150
F24 0.00096 0.00206 0.00048
F25 0.00136 0.00009 -0.00106
F26 -0.00420 0.00156 -0.00308
F27 0.00071 -0.00061 -0.00015
F28 -0.00002 -0.00098 -0.00253
F29 -0.00018 0.00023 0.00049
F30 0.00034 0.00009 0.00077
F31 0.00068 0.00066 0.00023
F32 0.00052 0.00042 -0.00016
F33 -0.00055 0.00000 0.00076
F34 -0.00030 0.00169 0.00000
F35 -0.00385 -0.00302 0.00964
F36 0.00035 -0.00002 -0.00135
F37 -0.00083 -0.00045 0.00004
F38 0.00639 0.00553 -0.00406
F39 0.00043 -0.00110 0.00065
F40 -0.00086 -0.00055 0.00169
Sb1 0.00521 -0.01659 0.00441
Ta1 -0.00023 -0.00166 0.00294
Bi1 0.00088 0.00128 -0.00178
Bi2 -0.00075 -0.00066 -0.00046
Bi3 0.00216 -0.02042 0.00212
Bi4 -0.00849 0.01063 0.00319
Bi5 -0.00153 0.00173 -0.00122
Bi6 0.00022 -0.00164 0.00028

F20 moved by -0.00831 0.01249 0.00001
F1 -0.00224 -0.00067 0.00020
F2 -0.00008 -0.00137 -0.00090
F3 0.00058 -0.00018 -0.00044
F4 -0.00045 0.00071 -0.00055
F5 -0.00121 0.00125 -0.00048
F6 -0.00018 -0.00039 -0.00032
F7 -0.00163 0.00124 0.00029
F8 -0.00087 -0.00034 0.00142
F9 0.00220 -0.00136 0.00012
F10 0.00301 0.00147 -0.00452
F11 0.00286 0.00193 -0.00081
F12 0.00275 0.00686 -0.00212
F13 0.00246 0.00159 -0.00090
F14 -0.00429 0.00104 -0.00393
F15 -0.00028 0.00047 -0.00036
F16 0.00167 0.00015 0.00188
F17 0.00012 -0.00062 -0.00003
F18 -0.00421 -0.00182 0.00168
F19 -0.00118 -0.00097 0.00031
F20 -0.00099 -0.06448 0.01486
F21 0.00076 -0.00043 0.00034
F22 -0.00643 0.00452 -0.00093
F23 -0.00156 0.02233 0.00198
F24 -0.00019 -0.00047 0.00051
F25 0.00185 -0.00009 -0.00122
F26 0.00471 -0.00145 0.00019
F27 -0.00073 0.00119 0.00039
F28 0.00061 -0.00017 0.00332
F29 -0.00070 0.00045 -0.00029
F30 0.00025 0.00106 -0.00001
F31 0.00017 0.00090 0.00005
F32 0.00063 0.00063 -0.00033
F33 -0.00094 0.00000 0.00045
F34 0.00012 0.00012 -0.00029
F35 0.00561 0.00309 -0.00858
F36 0.00039 0.00002 -0.00107
F37 -0.00073 0.00065 -0.00093
F38 -0.00570 -0.00517 0.00273
F39 0.00035 -0.00050 0.00033
F40 -0.00105 0.00128 0.00108
Sb1 -0.00688 0.01685 -0.00093
Ta1 -0.00203 0.00166 0.00056
Bi1 0.00292 -0.00130 -0.00152
Bi2 0.00276 0.00065 0.00330
Bi3 -0.00022 0.01789 -0.00228
Bi4 0.01019 -0.00812 -0.00331
Bi5 -0.00023 -0.00104 0.00128
Bi6 -0.00197 0.00096 -0.00021

F20 moved by 0.00831 0.01249 -0.00001
F1 -0.00507 -0.00377 0.00111
F2 -0.00073 -0.00174 -0.00050
F3 0.00073 -0.00003 -0.00138
F4 0.00154 0.00129 -0.00019
F5 -0.00213 0.00056 -0.00056
F6 0.00013 -0.00021 -0.00142
F7 -0.00118 0.00112 0.00064
F8 0.00159 0.00004 0.00144
F9 0.01220 0.00793 0.00478
F10 0.00270 0.00532 -0.01118
F11 0.00894 0.00693 -0.00308
F12 0.00008 0.01048 -0.00207
F13 0.00754 0.01065 -0.00279
F14 -0.00132 -0.00154 0.00030
F15 0.00201 0.00055 0.00077
F16 -0.00055 -0.00116 0.00011
F17 -0.00004 -0.00027 0.00058
F18 0.01496 -0.00910 -0.00723
F19 0.00035 -0.00083 0.00065
F20 -0.13759 -0.15805 0.05184
F21 0.00065 0.00007 0.00089
F22 -0.00309 -0.00021 0.00114
F23 -0.01047 0.03192 0.00501
F24 -0.00108 -0.00195 -0.00030
F25 0.00198 0.00006 -0.00381
F26 0.02160 0.01345 0.01101
F27 -0.00036 0.00135 0.00136
F28 -0.00078 -0.00115 0.00264
F29 -0.00115 0.00027 -0.00082
F30 0.00044 0.00191 -0.00046
F31 0.00046 0.00040 -0.00056
F32 0.00102 0.00093 -0.00040
F33 -0.00078 -0.00075 -0.00061
F34 -0.00037 -0.00062 -0.00006
F35 0.00277 0.00899 -0.01884
F36 0.00060 0.00010 -0.00112
F37 -0.00232 -0.00036 -0.00076
F38 0.01379 -0.00290 -0.00641
F39 0.00001 -0.00001 -0.00021
F40 -0.00023 0.00246 0.00096
Sb1 0.05519 0.04518 -0.01971
Ta1 0.00162 0.00373 0.00316
Bi1 -0.00815 0.00555 0.00052
Bi2 0.00192 0.00230 0.00003
Bi3 0.00939 0.02754 -0.00233
Bi4 0.01325 -0.00690 -0.00712
Bi5 0.00021 -0.00165 0.00330
Bi6 -0.00027 0.00210 0.00168

F20 moved by -0.00831 -0.01249 0.00001
F1 0.00295 0.00194 -0.00119
F2 -0.00082 0.00152 -0.00040
F3 0.00043 -0.00102 0.00087
F4 -0.00200 -0.00173 -0.00133
F5 0.00212 0.00022 -0.00068
F6 -0.00100 -0.00047 0.00162
F7 -0.00069 -0.00026 -0.00011
F8 -0.00350 -0.00074 0.00132
F9 -0.01181 -0.00854 -0.00566
F10 -0.00283 -0.00593 0.01109
F11 -0.01011 -0.00825 0.00397
F12 -0.00066 -0.00976 0.00057
F13 -0.00673 -0.01098 0.00142
F14 0.00040 0.00155 -0.00101
F15 -0.00253 -0.00054 -0.00153
F16 0.00328 0.00118 -0.00225
F17 -0.00011 -0.00152 -0.00088
F18 -0.01686 0.01070 0.00704
F19 -0.00221 -0.00004 -0.00011
F20 0.14541 0.16235 -0.05378
F21 0.00019 -0.00163 -0.00060
F22 0.00198 0.00145 -0.00023
F23 0.01299 -0.03305 -0.00457
F24 0.00186 0.00354 0.00127
F25 0.00124 -0.00006 0.00155
F26 -0.02176 -0.01367 -0.01442
F27 0.00036 -0.00078 -0.00112
F28 0.00133 -0.00004 -0.00194
F29 0.00026 0.00041 0.00103
F30 0.00015 -0.00075 0.00123
F31 0.00040 0.00115 0.00084
F32 0.00014 0.00012 -0.00009
F33 -0.00072 0.00074 0.00179
F34 0.00020 0.00242 -0.00024
F35 -0.00082 -0.00889 0.02014
F36 0.00014 -0.00010 -0.00130
F37 0.00078 0.00058 -0.00016
F38 -0.01303 0.00352 0.00508
F39 0.00076 -0.00158 0.00121
F40 -0.00170 -0.00172 0.00180
Sb1 -0.06697 -0.05435 0.02787
Ta1 -0.00396 -0.00372 0.00027
Bi1 0.01201 -0.00555 -0.00380
Bi2 0.00012 -0.00227 0.00287
Bi3 -0.00359 -0.02445 0.00033
Bi4 -0.01163 0.00945 0.00704
Bi5 -0.00198 0.00233 -0.00325
Bi6 -0.00145 -0.00277 -0.00157

F20 moved by -0.00271 0.00000 0.01475
F1 0.00022 0.00029 -0.00063
F2 -0.00024 0.00021 -0.00009
F3 0.00014 -0.00033 0.00114
F4 -0.00084 -0.00042 -0.00139
F5 0.00041 0.00043 -0.00145
F6 -0.00076 -0.00043 0.00131
F7 -0.00076 0.00017 0.00016
F8 -0.00187 -0.00054 0.00149
F9 0.00086 0.00071 -0.00340
F10 -0.00431 -0.00912 0.00928
F11 -0.00392 -0.00312 0.00129
F12 0.00058 -0.00155 -0.00235
F13 -0.00286 -0.00497 -0.00103
F14 0.00174 -0.00047 0.00027
F15 -0.00123 -0.00004 -0.00156
F16 0.00301 0.00223 0.00491
F17 0.00005 -0.00088 0.00007
F18 -0.01198 0.00475 0.00369
F19 -0.00129 -0.00029 0.00024
F20 0.05831 0.05612 -0.06915
F21 0.00074 -0.00074 0.00027
F22 0.00168 -0.00018 -0.00030
F23 0.00532 -0.00556 -0.00402
F24 -0.00020 0.00067 0.00217
F25 0.00152 -0.00001 0.00211
F26 0.00422 0.00257 -0.00574
F27 0.00021 -0.00001 -0.00020
F28 0.00108 0.00201 0.00545
F29 -0.00012 0.00040 0.00099
F30 0.00036 -0.00022 0.00094
F31 0.00026 0.00097 0.00068
F32 0.00046 0.00037 0.00011
F33 -0.00076 0.00036 0.00155
F34 0.00005 0.00153 0.00046
F35 -0.00494 -0.01472 0.01808
F36 0.00045 -0.00004 -0.00076
F37 -0.00026 -0.00013 0.00003
F38 -0.01191 -0.00091 0.00108
F39 -0.00012 -0.00051 0.00178
F40 -0.00095 -0.00038 0.00155
Sb1 -0.03052 -0.01934 0.03449
Ta1 -0.00303 -0.00207 -0.00765
Bi1 0.00669 -0.00347 -0.00277
Bi2 -0.00079 -0.00023 0.00075
Bi3 0.00083 -0.00531 0.01083
Bi4 -0.00264 0.00248 0.00446
Bi5 -0.00118 0.00150 -0.00324
Bi6 -0.00170 -0.00177 -0.00590

F20 moved by 0.00271 0.00000 -0.01475
F1 -0.00232 -0.00213 0.00055
F2 -0.00130 -0.00042 -0.00082
F3 0.00101 -0.00071 -0.00163
F4 0.00037 -0.00001 -0.00013
F5 -0.00044 0.00036 0.00019
F6 -0.00012 -0.00025 -0.00111
F7 -0.00111 0.00068 0.00036
F8 -0.00003 -0.00018 0.00128
F9 -0.00088 -0.00154 0.00224
F10 0.00437 0.00887 -0.00948
F11 0.00269 0.00177 -0.00036
F12 -0.00112 0.00200 0.00088
F13 0.00364 0.00462 -0.00037
F14 -0.00258 0.00046 -0.00093
F15 0.00072 0.00004 0.00079
F16 -0.00031 -0.00231 -0.00728
F17 -0.00023 -0.00093 -0.00036
F18 0.01015 -0.00302 -0.00384
F19 -0.00057 -0.00055 0.00029
F20 -0.05478 -0.05438 0.06923
F21 0.00012 -0.00081 0.00001
F22 -0.00285 0.00149 0.00122
F23 -0.00303 0.00528 0.00449
F24 0.00098 0.00093 -0.00119
F25 0.00169 0.00001 -0.00438
F26 -0.00370 -0.00249 0.00283
F27 -0.00023 0.00059 0.00047
F28 -0.00050 -0.00309 -0.00456
F29 -0.00077 0.00029 -0.00078
F30 0.00023 0.00137 -0.00018
F31 0.00059 0.00058 -0.00040
F32 0.00070 0.00068 -0.00060
F33 -0.00073 -0.00036 -0.00035
F34 -0.00023 0.00028 -0.00074
F35 0.00658 0.01420 -0.01643
F36 0.00029 0.00004 -0.00166
F37 -0.00128 0.00034 -0.00093
F38 0.01244 0.00132 -0.00246
F39 0.00090 -0.00110 -0.00080
F40 -0.00096 0.00110 0.00122
Sb1 0.02713 0.01779 -0.03063
Ta1 0.00080 0.00209 0.01113
Bi1 -0.00291 0.00352 -0.00054
Bi2 0.00279 0.00023 0.00213
Bi3 0.00110 0.00313 -0.01104
Bi4 0.00439 -0.00004 -0.00460
Bi5 -0.00058 -0.00079 0.00329
Bi6 -0.00009 0.00108 0.00598

F21 moved by 0.00831 -0.01249 -0.00001
F1 -0.00105 -0.00095 -0.00001
F2 0.00050 -0.01131 -0.00128
F3 0.00430 0.00321 -0.00227
F4 -0.00009 -0.00015 -0.00077
F5 0.00007 0.00044 -0.00055
F6 -0.00397 -0.00056 0.00314
F7 0.00585 -0.00555 0.00261
F8 -0.00086 -0.00064 0.00151
F9 -0.00053 -0.00070 -0.00354
F10 -0.00024 -0.00022 0.00010
F11 -0.00058 -0.00025 0.00042
F12 -0.00053 0.00057 -0.00069
F13 -0.00018 -0.00071 0.00005
F14 0.00052 -0.00084 -0.00014
F15 -0.00015 -0.00011 -0.00019
F16 0.00042 -0.00017 -0.00199
F17 -0.00174 -0.00568 -0.00428
F18 -0.00081 0.00040 -0.00011
F19 -0.00055 -0.00169 0.00005
F20 0.00071 -0.00019 0.00031
F21 0.01021 0.04993 -0.01545
F22 -0.00055 0.00064 0.00049
F23 0.00092 -0.00002 0.00028
F24 -0.00066 -0.00034 0.00073
F25 0.00040 -0.00391 -0.00224
F26 0.00015 -0.00012 -0.00155
F27 0.00002 0.00040 0.00019
F28 -0.00090 0.00196 0.00102
F29 0.00032 0.00073 0.00046
F30 0.00266 0.00171 -0.00097
F31 0.00130 0.00065 0.00009
F32 0.00986 -0.00183 0.00390
F33 -0.00065 -0.00026 0.00081
F34 0.00041 -0.00008 -0.00038
F35 0.00056 -0.00006 0.00038
F36 0.00129 -0.00104 -0.00136
F37 -0.00001 -0.00028 -0.00061
F38 0.00032 -0.00004 -0.00067
F39 -0.00143 0.00056 0.00072
F40 -0.00070 0.00012 0.00126
Sb1 0.00021 0.00069 0.00161
Ta1 0.00440 0.00553 0.00432
Bi1 0.00109 0.00121 -0.00212
Bi2 -0.00708 0.00934 0.00376
Bi3 0.00221 -0.00202 0.00049
Bi4 0.00061 0.00095 -0.00024
Bi5 -0.00543 -0.00379 0.00037
Bi6 -0.02064 -0.03556 0.01234

F21 moved by -0.00831 0.01249 0.00001
F1 -0.00103 -0.00087 -0.00008
F2 -0.00208 0.01078 0.00038
F3 -0.00324 -0.00431 0.00184
F4 -0.00039 -0.00029 -0.00075
F5 -0.00010 0.00034 -0.00071
F6 0.00308 -0.00010 -0.00287
F7 -0.00792 0.00653 -0.00219
F8 -0.00106 -0.00008 0.00126
F9 0.00049 -0.00008 0.00225
F10 0.00023 -0.00036 0.00015
F11 -0.00061 -0.00107 0.00047
F12 0.00005 -0.00013 -0.00083
F13 0.00094 0.00034 -0.00144
F14 -0.00138 0.00085 -0.00051
F15 -0.00038 0.00011 -0.00060
F16 0.00228 0.00017 -0.00025
F17 0.00158 0.00391 0.00408
F18 -0.00127 0.00142 0.00002
F19 -0.00130 0.00086 0.00047
F20 0.00157 0.00063 0.00018
F21 -0.01032 -0.05305 0.01612
F22 -0.00064 0.00068 0.00041
F23 0.00137 -0.00042 0.00022
F24 0.00151 0.00204 0.00023
F25 0.00284 0.00403 -0.00003
F26 0.00027 0.00012 -0.00135
F27 -0.00003 0.00017 0.00006
F28 0.00150 -0.00309 -0.00030
F29 -0.00119 -0.00004 -0.00024
F30 -0.00205 -0.00054 0.00171
F31 -0.00044 0.00091 0.00020
F32 -0.00843 0.00278 -0.00421
F33 -0.00085 0.00026 0.00040
F34 -0.00058 0.00189 0.00009
F35 0.00122 0.00007 0.00061
F36 -0.00055 0.00104 -0.00105
F37 -0.00157 0.00045 -0.00028
F38 0.00045 0.00043 -0.00070
F39 0.00220 -0.00217 0.00026
F40 -0.00122 0.00059 0.00151
Sb1 -0.00216 -0.00072 0.00200
Ta1 -0.00671 -0.00556 -0.00082
Bi1 0.00275 -0.00122 -0.00117
Bi2 0.00906 -0.00933 -0.00091
Bi3 -0.00049 -0.00045 -0.00060
Bi4 0.00111 0.00152 0.00013
Bi5 0.00368 0.00446 -0.00030
Bi6 0.01979 0.03643 -0.01285

F21 moved by 0.00831 0.01249 -0.00001
F1 -0.00060 -0.00051 -0.00011
F2 -0.00517 0.00852 0.00089
F3 0.00051 -0.00184 -0.00037
F4 -0.00023 -0.00041 -0.00090
F5 0.00043 0.00033 -0.00053
F6 0.00059 0.00021 -0.00160
F7 -0.00252 0.00063 0.00020
F8 -0.00144 -0.00020 0.00118
F9 -0.00078 -0.00023 0.00084
F10 0.00023 -0.00023 -0.00054
F11 -0.00073 -0.00120 -0.00014
F12 -0.00050 -0.00014 -0.00058
F13 0.00159 0.00184 -0.00283
F14 -0.00099 0.00053 -0.00026
F15 -0.00042 0.00002 -0.00065
F16 0.00280 0.00081 0.00054
F17 0.00006 0.00410 0.00427
F18 -0.00108 0.00131 -0.00049
F19 -0.00170 -0.00082 0.00024
F20 0.00148 0.00101 0.00051
F21 -0.20920 -0.19763 0.08745
F22 -0.00040 0.00057 0.00060
F23 0.00166 -0.00027 0.00008
F24 0.00753 0.01085 -0.00250
F25 0.00283 0.00660 0.00124
F26 0.00028 0.00043 -0.00154
F27 0.00009 0.00007 0.00056
F28 0.00509 0.00283 0.00060
F29 0.00081 0.00034 0.00049
F30 0.00653 0.00045 -0.00117
F31 0.00231 0.00023 -0.00001
F32 0.00253 -0.00209 0.00101
F33 -0.00076 0.00057 0.00031
F34 -0.00056 0.00254 0.00041
F35 0.00160 0.00134 0.00069
F36 -0.00067 0.00017 -0.00116
F37 0.00086 0.00180 -0.00070
F38 0.00081 0.00158 -0.00024
F39 0.00632 0.00341 0.00354
F40 -0.00098 0.00017 0.00121
Sb1 -0.00376 -0.00533 0.00231
Ta1 -0.00748 -0.01525 -0.00586
Bi1 0.00259 -0.00130 -0.00047
Bi2 0.00807 -0.00452 -0.00051
Bi3 0.00144 -0.00020 0.00124
Bi4 -0.00030 0.00170 -0.00043
Bi5 -0.01569 0.00233 -0.00215
Bi6 0.19692 0.17489 -0.08466

F21 moved by -0.00831 -0.01249 0.00001
F1 -0.00148 -0.00131 0.00003
F2 0.00381 -0.00905 -0.00185
F3 0.00055 0.00094 -0.00006
F4 -0.00025 -0.00002 -0.00062
F5 -0.00046 0.00046 -0.00073
F6 -0.00134 -0.00089 0.00210
F7 0.00075 0.00013 0.00034
F8 -0.00048 -0.00052 0.00160
F9 0.00078 -0.00054 -0.00204
F10 -0.00025 -0.00034 0.00080
F11 -0.00047 -0.00012 0.00105
F12 0.00004 0.00058 -0.00094
F13 -0.00083 -0.00222 0.00142
F14 0.00017 -0.00053 -0.00037
F15 -0.00011 -0.00002 -0.00012
F16 -0.00011 -0.00081 -0.00278
F17 -0.00031 -0.00598 -0.00453
F18 -0.00101 0.00052 0.00041
F19 -0.00015 -0.00002 0.00028
F20 0.00083 -0.00057 -0.00002
F21 0.22583 0.20867 -0.09535
F22 -0.00080 0.00076 0.00030
F23 0.00063 -0.00017 0.00041
F24 -0.00672 -0.00923 0.00347
F25 0.00037 -0.00640 -0.00350
F26 0.00014 -0.00043 -0.00136
F27 -0.00011 0.00051 -0.00031
F28 -0.00479 -0.00411 -0.00016
F29 -0.00170 0.00034 -0.00028
F30 -0.00584 0.00067 0.00187
F31 -0.00148 0.00133 0.00031
F32 -0.00151 0.00314 -0.00154
F33 -0.00073 -0.00057 0.00090
F34 0.00039 -0.00073 -0.00071
F35 0.00018 -0.00135 0.00030
F36 0.00142 -0.00017 -0.00126
F37 -0.00241 -0.00160 -0.00020
F38 -0.00005 -0.00121 -0.00114
F39 -0.00533 -0.00489 -0.00243
F40 -0.00094 0.00055 0.00156
Sb1 0.00182 0.00538 0.00133
Ta1 0.00528 0.01528 0.00928
Bi1 0.00123 0.00131 -0.00286
Bi2 -0.00621 0.00458 0.00343
Bi3 0.00025 -0.00229 -0.00143
Bi4 0.00203 0.00077 0.00033
Bi5 0.01399 -0.00153 0.00217
Bi6 -0.21462 -0.18830 0.09293

F21 moved by -0.00271 0.00000 0.01475
F1 -0.00114 -0.00106 0.00026
F2 0.00001 0.00174 -0.00258
F3 -0.00241 -0.00196 -0.00162
F4 -0.00041 -0.00027 -0.00041
F5 -0.00004 0.00040 -0.00043
F6 -0.00440 -0.00724 0.00484
F7 0.00113 -0.00133 -0.00039
F8 -0.00074 -0.00072 0.00182
F9 0.00031 0.00144 0.00564
F10 -0.00022 -0.00027 0.00130
F11 -0.00109 -0.00091 0.00175
F12 0.00009 0.00015 -0.00001
F13 -0.00079 -0.00209 0.00115
F14 -0.00004 -0.00003 -0.00007
F15 -0.00019 -0.00004 0.00017
F16 0.00153 -0.00003 -0.00084
F17 0.00144 0.00643 0.00432
F18 -0.00200 0.00171 0.00137
F19 -0.00100 -0.00029 0.00001
F20 0.00164 0.00070 0.00042
F21 0.10244 0.08849 -0.07557
F22 -0.00049 0.00064 0.00069
F23 0.00056 0.00023 0.00071
F24 -0.00201 -0.00288 0.00114
F25 0.00114 -0.00083 -0.00329
F26 0.00030 -0.00016 -0.00045
F27 0.00018 0.00023 0.00075
F28 0.00622 0.00294 -0.00030
F29 -0.00088 0.00044 -0.00002
F30 -0.00412 0.00025 0.00060
F31 -0.00022 0.00095 -0.00033
F32 0.00348 -0.00035 -0.00085
F33 -0.00060 -0.00051 0.00098
F34 -0.00031 0.00126 -0.00018
F35 0.00066 -0.00017 0.00030
F36 0.00016 0.00016 -0.00233
F37 -0.00077 0.00045 -0.00102
F38 0.00049 -0.00019 -0.00061
F39 0.00151 -0.00118 -0.00044
F40 -0.00105 0.00044 0.00177
Sb1 0.00003 0.00138 0.00025
Ta1 -0.00335 -0.00214 0.00580
Bi1 0.00189 0.00100 -0.00418
Bi2 0.00007 -0.00050 0.00407
Bi3 0.00066 -0.00180 -0.00754
Bi4 0.00088 0.00116 -0.00197
Bi5 0.00294 -0.00056 0.00460
Bi6 -0.10146 -0.08509 0.06077

F21 moved by 0.00271 0.00000 -0.01475
F1 -0.00094 -0.00077 -0.00035
F2 -0.00153 -0.00193 0.00167
F3 0.00344 0.00093 0.00114
F4 -0.00007 -0.00016 -0.00110
F5 0.00002 0.00038 -0.00082
F6 0.00344 0.00631 -0.00436
F7 -0.00295 0.00214 0.00095
F8 -0.00118 0.00000 0.00096
F9 -0.00034 -0.00231 -0.00706
F10 0.00020 -0.00030 -0.00105
F11 -0.00010 -0.00041 -0.00085
F12 -0.00058 0.00029 -0.00151
F13 0.00157 0.00176 -0.00258
F14 -0.00079 0.00003 -0.00056
F15 -0.00033 0.00004 -0.00095
F16 0.00117 0.00003 -0.00141
F17 -0.00162 -0.00805 -0.00444
F18 -0.00006 0.00008 -0.00147
F19 -0.00085 -0.00056 0.00052
F20 0.00063 -0.00029 0.00008
F21 -0.09893 -0.08736 0.07632
F22 -0.00070 0.00069 0.00020
F23 0.00174 -0.00066 -0.00021
F24 0.00282 0.00454 -0.00016
F25 0.00206 0.00080 0.00102
F26 0.00013 0.00016 -0.00245
F27 -0.00020 0.00034 -0.00050
F28 -0.00569 -0.00412 0.00100
F29 -0.00001 0.00024 0.00023
F30 0.00479 0.00090 0.00015
F31 0.00106 0.00060 0.00062
F32 -0.00235 0.00141 0.00033
F33 -0.00090 0.00050 0.00022
F34 0.00013 0.00055 -0.00012
F35 0.00113 0.00017 0.00071
F36 0.00059 -0.00015 -0.00009
F37 -0.00078 -0.00025 0.00012
F38 0.00028 0.00058 -0.00075
F39 -0.00075 -0.00045 0.00141
F40 -0.00087 0.00027 0.00100
Sb1 -0.00198 -0.00138 0.00334
Ta1 0.00107 0.00220 -0.00223
Bi1 0.00193 -0.00098 0.00088
Bi2 0.00193 0.00050 -0.00123
Bi3 0.00109 -0.00067 0.00742
Bi4 0.00084 0.00131 0.00185
Bi5 -0.00463 0.00127 -0.00458
Bi6 0.09708 0.08174 -0.06130

F24 moved by 0.00831 -0.01249 -0.00001
F1 -0.00114 -0.00144 0.00040
F2 0.00374 0.00215 -0.00284
F3 -0.00293 -0.00782 0.00122
F4 -0.00028 -0.00031 -0.00065
F5 0.00023 0.00029 -0.00023
F6 -0.00267 0.00128 -0.00070
F7 -0.00078 -0.00053 0.00059
F8 -0.00077 0.00014 0.00138
F9 -0.00031 -0.00036 -0.00022
F10 -0.00039 -0.00069 -0.00264
F11 -0.00095 -0.00104 0.00031
F12 -0.00028 -0.00014 -0.00053
F13 0.00006 -0.00050 -0.00081
F14 -0.00020 -0.00007 -0.00023
F15 -0.00028 -0.00002 -0.00051
F16 -0.00289 -0.00334 0.00805
F17 -0.00303 -0.00999 0.00106
F18 -0.00175 0.00213 0.00038
F19 -0.00086 -0.00046 0.00019
F20 0.00181 0.00154 0.00014
F21 -0.00322 -0.00367 0.00127
F22 -0.00035 0.00057 0.00056
F23 0.00134 -0.00062 0.00025
F24 0.00504 0.06656 -0.01592
F25 -0.00236 0.00170 -0.00385
F26 0.00002 0.00012 -0.00094
F27 0.00010 -0.00013 0.00051
F28 -0.00298 -0.00191 0.00500
F29 0.00071 -0.00041 -0.00006
F30 0.00098 -0.00024 0.00022
F31 0.00648 -0.00311 0.00155
F32 0.00085 -0.00025 -0.00047
F33 0.00245 -0.00088 0.00388
F34 0.00368 0.00825 -0.00236
F35 0.00048 -0.00006 -0.00201
F36 0.00036 -0.00059 -0.00128
F37 0.00025 -0.00038 -0.00060
F38 0.00028 0.00087 -0.00056
F39 0.00293 -0.01976 -0.00107
F40 -0.00032 -0.00047 0.00136
Sb1 -0.00044 -0.00160 0.00243
Ta1 0.00847 -0.00531 0.00255
Bi1 0.00041 -0.00051 -0.00355
Bi2 -0.00061 0.00219 0.00153
Bi3 0.00215 -0.00225 0.00009
Bi4 0.00017 0.00244 -0.00129
Bi5 -0.00944 0.00874 0.00302
Bi6 -0.00377 -0.03014 0.00541

F24 moved by -0.00831 0.01249 0.00001
F1 -0.00096 -0.00039 -0.00048
F2 -0.00518 -0.00235 0.00188
F3 0.00416 0.00710 -0.00172
F4 -0.00019 -0.00013 -0.00087
F5 -0.00026 0.00049 -0.00103
F6 0.00178 -0.00203 0.00097
F7 -0.00108 0.00138 -0.00006
F8 -0.00114 -0.00085 0.00139
F9 0.00028 -0.00042 -0.00104
F10 0.00038 0.00011 0.00292
F11 -0.00023 -0.00028 0.00058
F12 -0.00020 0.00058 -0.00098
F13 0.00071 0.00012 -0.00056
F14 -0.00064 0.00007 -0.00041
F15 -0.00025 0.00003 -0.00027
F16 0.00552 0.00339 -0.01025
F17 0.00301 0.00830 -0.00141
F18 -0.00034 -0.00030 -0.00047
F19 -0.00100 -0.00039 0.00033
F20 0.00048 -0.00111 0.00035
F21 0.00402 0.00209 -0.00096
F22 -0.00084 0.00075 0.00034
F23 0.00095 0.00019 0.00025
F24 -0.00500 -0.06518 0.01714
F25 0.00567 -0.00159 0.00164
F26 0.00040 -0.00012 -0.00196
F27 -0.00012 0.00071 -0.00026
F28 0.00358 0.00073 -0.00434
F29 -0.00159 0.00109 0.00028
F30 -0.00040 0.00139 0.00053
F31 -0.00580 0.00476 -0.00135
F32 0.00030 0.00128 -0.00001
F33 -0.00386 0.00084 -0.00259
F34 -0.00388 -0.00648 0.00209
F35 0.00130 0.00005 0.00298
F36 0.00039 0.00060 -0.00113
F37 -0.00180 0.00060 -0.00031
F38 0.00048 -0.00049 -0.00081
F39 -0.00220 0.01768 0.00206
F40 -0.00159 0.00118 0.00142
Sb1 -0.00151 0.00160 0.00119
Ta1 -0.01051 0.00559 0.00084
Bi1 0.00343 0.00049 0.00023
Bi2 0.00258 -0.00221 0.00133
Bi3 -0.00043 -0.00021 -0.00019
Bi4 0.00155 0.00003 0.00119
Bi5 0.00767 -0.00802 -0.00298
Bi6 0.00236 0.02934 -0.00546

F24 moved by 0.00831 0.01249 -0.00001
F1 -0.00229 -0.00137 -0.00037
F2 0.01438 -0.01019 -0.00718
F3 0.00118 0.01097 -0.00112
F4 0.00016 0.00019 -0.00101
F5 -0.00067 0.00032 -0.00156
F6 0.01286 0.00857 0.00693
F7 -0.00044 0.00240 -0.00007
F8 0.00033 -0.00090 0.00175
F9 0.00059 -0.00018 -0.00220
F10 -0.00104 -0.00073 0.00214
F11 -0.00017 0.00056 0.00094
F12 0.00005 0.00075 -0.00203
F13 0.00067 0.00054 -0.00042
F14 -0.00050 -0.00072 -0.00159
F15 -0.00006 0.00004 -0.00049
F16 -0.00109 0.00785 -0.02335
F17 0.02430 0.03869 -0.00892
F18 -0.00103 -0.00054 -0.00003
F19 0.00124 -0.00004 0.00031
F20 -0.00041 -0.00247 -0.00048
F21 0.01006 0.00753 -0.00258
F22 -0.00066 0.00039 -0.00023
F23 0.00060 0.00048 -0.00038
F24 -0.13991 -0.16284 0.05313
F25 0.02242 0.01247 0.01512
F26 0.00051 -0.00016 -0.00418
F27 -0.00016 0.00156 -0.00100
F28 0.00287 0.00440 -0.01100
F29 -0.00251 0.00046 0.00004
F30 0.00004 0.00147 0.00162
F31 -0.00165 -0.00042 0.00070
F32 0.00224 0.00218 0.00018
F33 -0.00135 -0.00148 0.00122
F34 0.01435 -0.00784 -0.00653
F35 -0.00016 -0.00107 0.00207
F36 0.00309 0.00052 0.00050
F37 -0.00463 -0.00257 0.00065
F38 -0.00006 -0.00137 -0.00099
F39 -0.01195 0.02764 0.00581
F40 -0.00076 0.00084 0.00157
Sb1 0.00128 0.00369 0.00389
Ta1 0.02241 0.00418 -0.00691
Bi1 0.00200 0.00274 -0.00267
Bi2 -0.00839 0.00517 0.00301
Bi3 0.00087 0.00009 0.00197
Bi4 0.00218 -0.00045 0.00347
Bi5 0.01027 -0.00714 -0.00620
Bi6 0.02892 0.05578 -0.01352

F24 moved by -0.00831 -0.01249 0.00001
F1 0.00024 -0.00042 0.00027
F2 -0.01590 0.00986 0.00624
F3 -0.00015 -0.01180 0.00065
F4 -0.00064 -0.00063 -0.00051
F5 0.00064 0.00046 0.00031
F6 -0.01337 -0.00915 -0.00634
F7 -0.00144 -0.00155 0.00059
F8 -0.00227 0.00016 0.00102
F9 -0.00062 -0.00061 0.00095
F10 0.00098 0.00012 -0.00196
F11 -0.00104 -0.00190 -0.00003
F12 -0.00052 -0.00033 0.00050
F13 0.00012 -0.00091 -0.00095
F14 -0.00035 0.00072 0.00095
F15 -0.00047 -0.00004 -0.00028
F16 0.00406 -0.00778 0.02153
F17 -0.02507 -0.04156 0.00880
F18 -0.00106 0.00235 -0.00006
F19 -0.00311 -0.00079 0.00021
F20 0.00270 0.00290 0.00098
F21 -0.00928 -0.00916 0.00287
F22 -0.00052 0.00094 0.00113
F23 0.00167 -0.00089 0.00090
F24 0.14183 0.16327 -0.05253
F25 -0.01985 -0.01276 -0.01801
F26 -0.00009 0.00016 0.00131
F27 0.00016 -0.00099 0.00128
F28 -0.00243 -0.00564 0.01148
F29 0.00164 0.00022 0.00017
F30 0.00056 -0.00033 -0.00087
F31 0.00263 0.00187 -0.00040
F32 -0.00107 -0.00114 -0.00068
F33 -0.00022 0.00150 -0.00011
F34 -0.01469 0.01008 0.00634
F35 0.00198 0.00110 -0.00096
F36 -0.00238 -0.00051 -0.00293
F37 0.00305 0.00277 -0.00155
F38 0.00084 0.00175 -0.00037
F39 0.01301 -0.02983 -0.00492
F40 -0.00119 -0.00010 0.00120
Sb1 -0.00330 -0.00371 -0.00041
Ta1 -0.03134 -0.00975 0.01363
Bi1 0.00190 -0.00273 -0.00058
Bi2 0.01053 -0.00522 -0.00013
Bi3 0.00091 -0.00253 -0.00203
Bi4 -0.00048 0.00291 -0.00363
Bi5 -0.01221 0.00792 0.00635
Bi6 -0.02439 -0.04830 0.01060

F24 moved by -0.00271 0.00000 0.01475
F1 -0.00071 -0.00110 0.00042
F2 -0.01216 0.00412 0.00329
F3 0.00142 -0.00242 -0.00246
F4 -0.00032 -0.00036 -0.00037
F5 0.00030 0.00045 0.00025
F6 0.00109 0.00117 -0.00331
F7 -0.00094 -0.00030 0.00035
F8 -0.00134 -0.00020 0.00138
F9 -0.00039 -0.00053 0.00064
F10 0.00088 0.00209 0.00533
F11 -0.00046 -0.00087 0.00078
F12 -0.00080 0.00038 0.00078
F13 0.00067 -0.00005 -0.00017
F14 -0.00046 0.00038 0.00066
F15 -0.00023 -0.00002 0.00013
F16 -0.00356 -0.01470 0.01682
F17 -0.01145 -0.01800 0.00561
F18 -0.00052 0.00107 0.00030
F19 -0.00185 -0.00057 0.00038
F20 0.00058 -0.00002 0.00193
F21 -0.00302 -0.00360 0.00063
F22 -0.00070 0.00082 0.00098
F23 0.00072 0.00025 0.00155
F24 0.05493 0.05785 -0.07052
F25 0.00494 0.00332 -0.00946
F26 0.00000 0.00011 0.00063
F27 0.00023 -0.00045 0.00089
F28 -0.00439 -0.00995 0.01012
F29 -0.00002 0.00034 -0.00067
F30 0.00050 0.00033 0.00004
F31 0.00264 -0.00003 -0.00058
F32 0.00011 0.00020 -0.00083
F33 0.00083 -0.00032 0.00098
F34 -0.01159 0.00172 0.00251
F35 0.00189 0.00206 0.00503
F36 -0.00092 0.00003 -0.00266
F37 0.00045 0.00133 -0.00107
F38 0.00080 0.00078 0.00024
F39 0.00537 -0.00645 -0.00367
F40 -0.00108 0.00026 0.00139
Sb1 -0.00232 -0.00206 -0.00559
Ta1 -0.01465 -0.00191 0.02631
Bi1 0.00081 -0.00035 -0.00245
Bi2 0.00624 -0.00377 0.00054
Bi3 0.00051 -0.00201 -0.00638
Bi4 0.00039 0.00207 -0.00346
Bi5 -0.00428 0.00181 0.00433
Bi6 -0.00812 -0.01289 0.01841

F24 moved by 0.00271 0.00000 -0.01475
F1 -0.00136 -0.00071 -0.00052
F2 0.01084 -0.00441 -0.00423
F3 -0.00033 0.00138 0.00202
F4 -0.00016 -0.00008 -0.00115
F5 -0.00032 0.00033 -0.00151
F6 -0.00195 -0.00190 0.00360
F7 -0.00092 0.00115 0.00018
F8 -0.00059 -0.00052 0.00139
F9 0.00037 -0.00026 -0.00190
F10 -0.00090 -0.00260 -0.00496
F11 -0.00072 -0.00045 0.00011
F12 0.00032 0.00007 -0.00230
F13 0.00009 -0.00033 -0.00120
F14 -0.00037 -0.00038 -0.00130
F15 -0.00029 0.00002 -0.00091
F16 0.00612 0.01416 -0.01846
F17 0.01120 0.01610 -0.00576
F18 -0.00155 0.00074 -0.00040
F19 0.00001 -0.00027 0.00015
F20 0.00171 0.00045 -0.00144
F21 0.00381 0.00200 -0.00030
F22 -0.00049 0.00050 -0.00009
F23 0.00158 -0.00069 -0.00106
F24 -0.05344 -0.05559 0.07104
F25 -0.00159 -0.00321 0.00718
F26 0.00042 -0.00011 -0.00353
F27 -0.00024 0.00102 -0.00064
F28 0.00506 0.00915 -0.00982
F29 -0.00086 0.00034 0.00088
F30 0.00009 0.00082 0.00074
F31 -0.00177 0.00157 0.00088
F32 0.00105 0.00085 0.00035
F33 -0.00232 0.00032 0.00019
F34 0.01120 0.00009 -0.00280
F35 -0.00010 -0.00213 -0.00415
F36 0.00167 -0.00004 0.00025
F37 -0.00202 -0.00114 0.00017
F38 -0.00004 -0.00040 -0.00161
F39 -0.00460 0.00499 0.00464
F40 -0.00085 0.00046 0.00138
Sb1 0.00040 0.00208 0.00918
Ta1 0.01131 0.00083 -0.02271
Bi1 0.00301 0.00035 -0.00082
Bi2 -0.00428 0.00381 0.00230
Bi3 0.00118 -0.00046 0.00630
Bi4 0.00132 0.00041 0.00335
Bi5 0.00253 -0.00114 -0.00431
Bi6 0.00680 0.01281 -0.01842

F25 moved by 0.00831 -0.01249 -0.00001
F1 -0.00079 -0.00091 0.00016
F2 0.00061 -0.00147 -0.00096
F3 -0.00001 -0.00036 -0.00036
F4 -0.00025 -0.00047 -0.00057
F5 0.00008 0.00031 -0.00043
F6 -0.00054 -0.00067 0.00032
F7 -0.00024 0.00148 0.00063
F8 -0.00080 -0.00036 0.00137
F9 0.00003 -0.00049 -0.00051
F10 -0.00008 -0.00025 0.00013
F11 -0.00075 -0.00083 0.00056
F12 -0.00033 0.00026 -0.00070
F13 0.00030 -0.00028 -0.00224
F14 0.00017 0.00015 0.00009
F15 -0.00019 0.00005 -0.00003
F16 0.00650 -0.00626 -0.00097
F17 -0.00267 -0.00143 0.00583
F18 -0.00095 0.00086 0.00006
F19 0.00288 -0.00154 0.00176
F20 0.00110 0.00044 0.00019
F21 -0.00149 -0.00527 0.00024
F22 -0.00047 0.00045 0.00056
F23 0.00132 -0.00041 0.00022
F24 -0.00186 0.00360 -0.00083
F25 -0.03311 0.03125 -0.05246
F26 0.00007 0.00032 -0.00118
F27 0.00019 -0.00005 0.00073
F28 -0.00026 -0.00073 -0.00007
F29 0.00049 -0.00064 -0.00020
F30 0.00114 -0.00028 0.00029
F31 0.00232 -0.00516 -0.00045
F32 0.00102 -0.00072 -0.00054
F33 -0.00021 0.00010 0.00073
F34 -0.00610 0.00395 -0.01387
F35 0.00313 0.00090 -0.00243
F36 0.00339 0.00044 -0.00176
F37 0.00058 0.00049 -0.00095
F38 -0.00076 0.00040 0.00112
F39 0.01994 -0.01480 0.00882
F40 -0.00096 0.00048 0.00140
Sb1 0.00127 -0.00258 0.00218
Ta1 0.01905 -0.01111 0.05355
Bi1 0.00091 -0.00030 -0.00217
Bi2 -0.00738 -0.00211 -0.00019
Bi3 0.00112 -0.00110 -0.00041
Bi4 0.00020 0.00228 -0.00132
Bi5 -0.00921 0.01066 0.00419
Bi6 0.00162 0.00177 0.00049

F25 moved by -0.00831 0.01249 0.00001
F1 -0.00130 -0.00090 -0.00025
F2 -0.00220 0.00128 0.00007
F3 0.00117 -0.00069 -0.00012
F4 -0.00023 0.00003 -0.00096
F5 -0.00011 0.00047 -0.00084
F6 -0.00035 -0.00002 -0.00010
F7 -0.00161 -0.00064 -0.00010
F8 -0.00112 -0.00036 0.00141
F9 -0.00006 -0.00029 -0.00076
F10 0.00006 -0.00033 0.00012
F11 -0.00044 -0.00049 0.00033
F12 -0.00015 0.00018 -0.00082
F13 0.00047 -0.00011 0.00082
F14 -0.00101 -0.00015 -0.00074
F15 -0.00034 -0.00005 -0.00076
F16 -0.00425 0.00622 -0.00174
F17 0.00252 -0.00024 -0.00612
F18 -0.00115 0.00096 -0.00016
F19 -0.00489 0.00075 -0.00130
F20 0.00119 0.00000 0.00029
F21 0.00230 0.00357 0.00007
F22 -0.00073 0.00088 0.00034
F23 0.00097 -0.00002 0.00026
F24 0.00247 -0.00215 0.00181
F25 0.03701 -0.03185 0.05216
F26 0.00036 -0.00032 -0.00174
F27 -0.00022 0.00064 -0.00049
F28 0.00085 -0.00042 0.00084
F29 -0.00135 0.00132 0.00045
F30 -0.00056 0.00144 0.00046
F31 -0.00149 0.00694 0.00074
F32 0.00013 0.00176 0.00006
F33 -0.00130 -0.00009 0.00048
F34 0.00596 -0.00214 0.01383
F35 -0.00129 -0.00087 0.00338
F36 -0.00269 -0.00046 -0.00063
F37 -0.00211 -0.00026 0.00004
F38 0.00154 -0.00002 -0.00252
F39 -0.01862 0.01290 -0.00747
F40 -0.00095 0.00024 0.00137
Sb1 -0.00326 0.00258 0.00150
Ta1 -0.02198 0.01185 -0.05206
Bi1 0.00296 0.00030 -0.00113
Bi2 0.00949 0.00216 0.00306
Bi3 0.00061 -0.00135 0.00034
Bi4 0.00153 0.00016 0.00124
Bi5 0.00746 -0.00998 -0.00415
Bi6 -0.00332 -0.00241 -0.00052

F25 moved by -0.00271 0.00000 0.01475
F1 -0.00024 -0.00147 0.00097
F2 0.00010 -0.00059 -0.00146
F3 0.00058 -0.00045 -0.00150
F4 -0.00037 -0.00067 0.00016
F5 0.00005 0.00029 0.00039
F6 -0.00029 -0.00024 -0.00141
F7 0.00292 0.00136 0.00051
F8 -0.00121 -0.00053 0.00186
F9 0.00005 -0.00029 0.00039
F10 0.00053 0.00096 0.00192
F11 -0.00074 -0.00053 0.00155
F12 -0.00037 0.00067 0.00016
F13 -0.00154 0.00196 0.00640
F14 0.00023 0.00000 0.00076
F15 0.00033 0.00000 0.00147
F16 0.03619 0.00000 0.04044
F17 -0.00883 -0.01740 0.01136
F18 -0.00024 0.00147 0.00097
F19 0.00292 -0.00136 0.00051
F20 -0.00117 -0.00147 0.00308
F21 0.00156 0.00107 -0.00173
F22 -0.00074 0.00053 0.00155
F23 -0.00117 0.00147 0.00308
F24 0.00977 0.00942 -0.00679
F25 -0.08516 0.00000 -0.39573
F26 -0.00049 0.00000 0.00381
F27 0.00053 -0.00096 0.00192
F28 0.00016 -0.00061 -0.00081
F29 -0.00029 0.00024 -0.00141
F30 0.00016 0.00061 -0.00081
F31 0.00156 -0.00107 -0.00173
F32 0.00058 0.00045 -0.00150
F33 0.00069 0.00000 0.00055
F34 -0.00883 0.01740 0.01136
F35 -0.00698 0.00000 0.00752
F36 -0.00029 0.00000 -0.00422
F37 0.00010 0.00059 -0.00146
F38 -0.00154 -0.00196 0.00640
F39 0.00977 -0.00942 -0.00679
F40 -0.00121 0.00053 0.00186
Sb1 0.01061 0.00000 -0.02471
Ta1 0.05994 0.00000 0.33767
Bi1 -0.00137 0.00000 -0.00529
Bi2 -0.01053 0.00000 0.00489
Bi3 0.00098 -0.00355 -0.00670
Bi4 0.00098 0.00355 -0.00670
Bi5 -0.00385 0.00311 0.00863
Bi6 -0.00385 -0.00311 0.00863

F25 moved by 0.00271 0.00000 -0.01475
F1 -0.00182 -0.00036 -0.00105
F2 -0.00164 0.00039 0.00056
F3 0.00057 -0.00060 0.00100
F4 -0.00011 0.00023 -0.00167
F5 -0.00007 0.00050 -0.00163
F6 -0.00060 -0.00044 0.00159
F7 -0.00477 -0.00052 0.00006
F8 -0.00072 -0.00019 0.00090
F9 -0.00007 -0.00050 -0.00163
F10 -0.00054 -0.00151 -0.00167
F11 -0.00046 -0.00080 -0.00066
F12 -0.00011 -0.00023 -0.00167
F13 0.00233 -0.00246 -0.00794
F14 -0.00104 0.00000 -0.00136
F15 -0.00086 0.00000 -0.00224
F16 -0.03257 0.00000 -0.04141
F17 0.00843 0.01517 -0.01144
F18 -0.00182 0.00036 -0.00105
F19 -0.00477 0.00052 0.00006
F20 0.00348 0.00193 -0.00258
F21 -0.00068 -0.00251 0.00201
F22 -0.00046 0.00080 -0.00066
F23 0.00348 -0.00193 -0.00258
F24 -0.00916 -0.00793 0.00757
F25 0.07887 0.00000 0.36796
F26 0.00090 0.00000 -0.00670
F27 -0.00054 0.00151 -0.00167
F28 0.00043 -0.00053 0.00160
F29 -0.00060 0.00044 0.00159
F30 0.00043 0.00053 0.00160
F31 -0.00068 0.00251 0.00201
F32 0.00057 0.00060 0.00100
F33 -0.00217 0.00000 0.00063
F34 0.00843 -0.01517 -0.01144
F35 0.00903 0.00000 -0.00658
F36 0.00112 0.00000 0.00180
F37 -0.00164 -0.00039 0.00056
F38 0.00233 0.00246 -0.00794
F39 -0.00916 0.00793 0.00757
F40 -0.00072 0.00019 0.00090
Sb1 -0.01271 0.00000 0.02841
Ta1 -0.05307 0.00000 -0.30959
Bi1 0.00514 0.00000 0.00203
Bi2 0.01233 0.00000 -0.00222
Bi3 0.00072 0.00105 0.00655
Bi4 0.00072 -0.00105 0.00655
Bi5 0.00210 -0.00240 -0.00857
Bi6 0.00210 0.00240 -0.00857

F26 moved by 0.00831 -0.01249 -0.00001
F1 0.00037 -0.00059 -0.00056
F2 -0.00068 -0.00017 -0.00039
F3 0.00049 -0.00051 -0.00025
F4 0.00036 -0.00164 -0.00091
F5 0.00099 -0.00085 -0.00078
F6 -0.00040 -0.00044 0.00015
F7 -0.00099 0.00060 0.00031
F8 0.00267 -0.00148 0.00303
F9 -0.00013 -0.00080 -0.00037
F10 -0.00060 -0.00050 -0.00030
F11 -0.00254 -0.00561 0.00055
F12 -0.00090 0.00025 -0.00086
F13 -0.00310 0.00050 0.00679
F14 -0.00003 0.00008 -0.00009
F15 0.00233 0.00045 -0.00076
F16 0.00299 0.00075 -0.00471
F17 -0.00008 -0.00090 -0.00170
F18 0.00024 -0.00046 -0.00050
F19 -0.00064 -0.00033 0.00019
F20 -0.00165 0.00282 -0.00018
F21 0.00019 -0.00101 0.00028
F22 0.00129 -0.00564 0.00008
F23 0.02138 -0.01510 0.00846
F24 0.00048 0.00111 0.00030
F25 0.00146 0.00032 -0.00156
F26 -0.04401 0.03898 -0.05914
F27 0.00093 -0.00065 0.00010
F28 0.00009 -0.00061 0.00019
F29 -0.00035 0.00025 0.00019
F30 0.00053 0.00034 0.00099
F31 0.00067 0.00046 0.00010
F32 0.00061 0.00031 -0.00011
F33 -0.00024 0.00014 0.00090
F34 -0.00130 0.00144 0.00169
F35 0.00039 0.00139 0.00100
F36 0.00042 0.00006 -0.00098
F37 -0.00070 0.00011 -0.00032
F38 -0.00091 -0.00309 -0.01574
F39 0.00041 -0.00083 0.00047
F40 -0.00040 0.00137 0.00170
Sb1 0.03081 -0.02099 0.05822
Ta1 0.00174 -0.00282 0.00357
Bi1 -0.00561 -0.00203 -0.00322
Bi2 0.00021 -0.00040 0.00107
Bi3 0.00361 0.00134 0.00023
Bi4 -0.00828 0.01330 0.00364
Bi5 -0.00167 0.00122 -0.00079
Bi6 -0.00046 -0.00014 0.00006

F26 moved by -0.00831 0.01249 0.00001
F1 -0.00243 -0.00121 0.00046
F2 -0.00088 -0.00004 -0.00051
F3 0.00067 -0.00054 -0.00024
F4 -0.00085 0.00119 -0.00061
F5 -0.00100 0.00162 -0.00045
F6 -0.00048 -0.00024 0.00006
F7 -0.00087 0.00024 0.00022
F8 -0.00470 0.00081 -0.00032
F9 0.00010 0.00001 -0.00087
F10 0.00058 -0.00008 0.00056
F11 0.00130 0.00411 0.00036
F12 0.00043 0.00018 -0.00065
F13 0.00379 -0.00083 -0.00816
F14 -0.00081 -0.00008 -0.00053
F15 -0.00289 -0.00047 0.00000
F16 -0.00026 -0.00073 0.00244
F17 -0.00010 -0.00092 0.00139
F18 -0.00234 0.00228 0.00042
F19 -0.00122 -0.00052 0.00034
F20 0.00379 -0.00251 0.00063
F21 0.00066 -0.00054 0.00000
F22 -0.00249 0.00719 0.00082
F23 -0.01850 0.01433 -0.00761
F24 0.00030 0.00050 0.00069
F25 0.00175 -0.00032 -0.00072
F26 0.04508 -0.03962 0.05718
F27 -0.00096 0.00123 0.00014
F28 0.00049 -0.00054 0.00057
F29 -0.00053 0.00043 0.00002
F30 0.00005 0.00081 -0.00023
F31 0.00018 0.00110 0.00019
F32 0.00055 0.00074 -0.00038
F33 -0.00126 -0.00014 0.00030
F34 0.00114 0.00037 -0.00200
F35 0.00136 -0.00139 -0.00004
F36 0.00032 -0.00006 -0.00145
F37 -0.00086 0.00010 -0.00058
F38 0.00169 0.00352 0.01463
F39 0.00037 -0.00078 0.00051
F40 -0.00152 -0.00066 0.00107
Sb1 -0.03368 0.02179 -0.05597
Ta1 -0.00403 0.00284 -0.00006
Bi1 0.00949 0.00205 -0.00007
Bi2 0.00179 0.00040 0.00179
Bi3 -0.00182 -0.00376 -0.00041
Bi4 0.00999 -0.01080 -0.00374
Bi5 -0.00009 -0.00053 0.00085
Bi6 -0.00130 -0.00056 0.00000

F26 moved by -0.00271 0.00000 0.01475
F1 -0.00042 -0.00052 -0.00088
F2 -0.00071 -0.00011 0.00002
F3 0.00049 -0.00027 0.00035
F4 -0.00025 -0.00005 -0.00175
F5 0.00008 0.00064 -0.00158
F6 -0.00046 -0.00034 0.00062
F7 -0.00133 0.00072 0.00077
F8 0.00201 -0.00124 0.00131
F9 0.00008 -0.00064 -0.00158
F10 -0.00017 -0.00043 -0.00095
F11 0.00025 0.00020 -0.00128
F12 -0.00025 0.00005 -0.00175
F13 -0.00074 -0.01038 0.01298
F14 -0.00019 0.00000 -0.00019
F15 -0.00142 0.00000 -0.00249
F16 -0.00438 0.00000 0.00518
F17 -0.00188 0.00060 0.00617
F18 -0.00042 0.00052 -0.00088
F19 -0.00133 -0.00072 0.00077
F20 0.00815 0.00585 -0.00356
F21 0.00025 -0.00079 0.00109
F22 0.00025 -0.00020 -0.00128
F23 0.00815 -0.00585 -0.00356
F24 -0.00159 -0.00116 0.00224
F25 0.00216 0.00000 0.00434
F26 -0.09393 0.00000 -0.35701
F27 -0.00017 0.00043 -0.00095
F28 0.00061 -0.00033 0.00168
F29 -0.00046 0.00034 0.00062
F30 0.00061 0.00033 0.00168
F31 0.00025 0.00079 0.00109
F32 0.00049 0.00027 0.00035
F33 -0.00047 0.00000 0.00099
F34 -0.00188 -0.00060 0.00617
F35 0.00488 0.00000 0.00393
F36 0.00083 0.00000 0.00016
F37 -0.00071 0.00011 0.00002
F38 -0.00074 0.01038 0.01298
F39 -0.00159 0.00116 0.00224
F40 0.00201 0.00124 0.00131
Sb1 0.08492 0.00000 0.32442
Ta1 0.00665 0.00000 -0.02072
Bi1 -0.00532 0.00000 0.00250
Bi2 0.00096 0.00000 -0.00151
Bi3 -0.00135 -0.00260 0.00707
Bi4 -0.00135 0.00260 0.00707
Bi5 -0.00027 0.00015 -0.00413
Bi6 -0.00027 -0.00015 -0.00413

F26 moved by 0.00271 0.00000 -0.01475
F1 -0.00165 -0.00130 0.00079
F2 -0.00084 -0.00009 -0.00093
F3 0.00066 -0.00078 -0.00083
F4 -0.00023 -0.00039 0.00022
F5 -0.00011 0.00015 0.00031
F6 -0.00041 -0.00034 -0.00040
F7 -0.00053 0.00013 -0.00025
F8 -0.00392 0.00053 0.00149
F9 -0.00011 -0.00015 0.00031
F10 0.00015 -0.00014 0.00122
F11 -0.00142 -0.00145 0.00217
F12 -0.00023 0.00039 0.00022
F13 0.00135 0.00954 -0.01395
F14 -0.00065 0.00000 -0.00045
F15 0.00093 0.00000 0.00171
F16 0.00732 0.00000 -0.00747
F17 0.00174 -0.00254 -0.00670
F18 -0.00165 0.00130 0.00079
F19 -0.00053 -0.00013 -0.00025
F20 -0.00590 -0.00543 0.00389
F21 0.00059 -0.00078 -0.00081
F22 -0.00142 0.00145 0.00217
F23 -0.00590 0.00543 0.00389
F24 0.00240 0.00279 -0.00127
F25 0.00105 0.00000 -0.00663
F26 0.08462 0.00000 0.33153
F27 0.00015 0.00014 0.00122
F28 -0.00003 -0.00082 -0.00093
F29 -0.00041 0.00034 -0.00040
F30 -0.00003 0.00082 -0.00093
F31 0.00059 0.00078 -0.00081
F32 0.00066 0.00078 -0.00083
F33 -0.00102 0.00000 0.00023
F34 0.00174 0.00254 -0.00670
F35 -0.00312 0.00000 -0.00301
F36 -0.00010 0.00000 -0.00259
F37 -0.00084 0.00009 -0.00093
F38 0.00135 -0.00954 -0.01395
F39 0.00240 -0.00279 -0.00127
F40 -0.00392 -0.00053 0.00149
Sb1 -0.07691 0.00000 -0.29827
Ta1 -0.00911 0.00000 0.02442
Bi1 0.00905 0.00000 -0.00592
Bi2 0.00105 0.00000 0.00441
Bi3 0.00308 0.00014 -0.00718
Bi4 0.00308 -0.00014 -0.00718
Bi5 -0.00150 0.00054 0.00418
Bi6 -0.00150 -0.00054 0.00418

F28 moved by 0.00831 -0.01249 -0.00001
F1 -0.00114 -0.00124 0.00007
F2 0.01226 -0.00871 0.00370
F3 -0.00060 -0.00206 -0.00712
F4 0.00004 -0.00005 -0.00072
F5 0.00088 0.00011 0.00057
F6 -0.00131 0.00070 -0.00031
F7 0.00063 -0.00691 0.00012
F8 -0.00092 -0.00039 0.00141
F9 0.00277 0.00057 -0.00393
F10 -0.00011 -0.00007 0.00004
F11 -0.00068 -0.00049 0.00031
F12 -0.00107 -0.00001 0.00102
F13 -0.00018 -0.00054 -0.00085
F14 0.00052 -0.00071 -0.00016
F15 -0.00021 -0.00008 -0.00040
F16 0.00121 -0.00024 -0.00094
F17 -0.00061 -0.00154 -0.00004
F18 -0.00071 0.00055 -0.00027
F19 -0.00032 -0.00103 0.00012
F20 0.00118 0.00004 -0.00147
F21 -0.00222 0.00079 0.00000
F22 -0.00060 0.00079 0.00051
F23 0.00187 -0.00115 -0.00026
F24 -0.00270 -0.00037 0.00535
F25 0.00123 -0.00004 -0.00124
F26 0.00008 0.00001 -0.00150
F27 0.00007 0.00027 0.00006
F28 -0.03233 0.02392 -0.03088
F29 -0.00007 0.00009 -0.00023
F30 0.00065 0.00012 0.00081
F31 0.00541 0.00012 -0.00169
F32 0.00130 0.00087 -0.00043
F33 -0.00056 -0.00017 0.00089
F34 -0.00044 0.00122 -0.00011
F35 -0.00094 -0.00783 -0.00255
F36 0.00120 -0.00097 -0.00141
F37 -0.00070 -0.00141 -0.00023
F38 -0.00008 0.00097 -0.00070
F39 0.00066 -0.00134 0.00045
F40 -0.00083 0.00003 0.00123
Sb1 0.00140 -0.00004 0.00493
Ta1 0.00141 0.00188 0.00112
Bi1 0.00128 0.00088 -0.00176
Bi2 -0.00665 0.00900 0.00397
Bi3 0.00236 -0.00284 0.00166
Bi4 -0.00007 0.00152 -0.00080
Bi5 -0.00400 0.00258 0.00040
Bi6 0.02162 -0.00675 0.03129

F28 moved by -0.00831 0.01249 0.00001
F1 -0.00094 -0.00058 -0.00016
F2 -0.01345 0.00829 -0.00441
F3 0.00176 0.00105 0.00679
F4 -0.00052 -0.00038 -0.00080
F5 -0.00094 0.00069 -0.00185
F6 0.00042 -0.00137 0.00051
F7 -0.00250 0.00803 0.00041
F8 -0.00100 -0.00033 0.00137
F9 -0.00275 -0.00132 0.00264
F10 0.00009 -0.00051 0.00021
F11 -0.00051 -0.00083 0.00059
F12 0.00061 0.00045 -0.00256
F13 0.00094 0.00015 -0.00052
F14 -0.00137 0.00072 -0.00048
F15 -0.00032 0.00008 -0.00039
F16 0.00149 0.00024 -0.00131
F17 0.00043 -0.00027 -0.00026
F18 -0.00137 0.00127 0.00018
F19 -0.00153 0.00020 0.00040
F20 0.00111 0.00039 0.00194
F21 0.00306 -0.00235 0.00023
F22 -0.00059 0.00054 0.00039
F23 0.00042 0.00072 0.00075
F24 0.00347 0.00201 -0.00435
F25 0.00199 0.00004 -0.00102
F26 0.00034 -0.00001 -0.00140
F27 -0.00009 0.00031 0.00019
F28 0.03389 -0.02503 0.03318
F29 -0.00081 0.00060 0.00045
F30 -0.00007 0.00103 -0.00005
F31 -0.00465 0.00143 0.00203
F32 -0.00015 0.00018 -0.00006
F33 -0.00094 0.00017 0.00032
F34 0.00028 0.00058 -0.00018
F35 0.00268 0.00754 0.00349
F36 -0.00045 0.00096 -0.00098
F37 -0.00088 0.00159 -0.00066
F38 0.00085 -0.00060 -0.00067
F39 0.00011 -0.00026 0.00054
F40 -0.00109 0.00068 0.00154
Sb1 -0.00337 0.00002 -0.00133
Ta1 -0.00373 -0.00189 0.00240
Bi1 0.00255 -0.00087 -0.00154
Bi2 0.00865 -0.00898 -0.00112
Bi3 -0.00064 0.00037 -0.00178
Bi4 0.00178 0.00095 0.00069
Bi5 0.00227 -0.00190 -0.00037
Bi6 -0.02453 0.00624 -0.03297

F28 moved by 0.00831 0.01249 -0.00001
F1 -0.00142 -0.00126 0.00011
F2 -0.00283 -0.00149 -0.00116
F3 -0.00068 -0.00170 0.00236
F4 0.00002 -0.00012 -0.00074
F5 0.00019 0.00020 -0.00042
F6 -0.00075 -0.00178 0.00095
F7 -0.00280 0.00647 0.00026
F8 -0.00091 -0.00022 0.00146
F9 0.00243 -0.00105 -0.00386
F10 -0.00008 -0.00047 0.00037
F11 -0.00052 -0.00055 0.00036
F12 -0.00075 0.00068 -0.00252
F13 0.00139 0.00103 -0.00072
F14 -0.00130 0.00016 -0.00097
F15 -0.00020 0.00006 -0.00040
F16 0.00160 0.00050 -0.00138
F17 0.00096 0.00092 -0.00008
F18 -0.00099 0.00066 -0.00021
F19 -0.00073 0.00020 0.00020
F20 -0.00025 -0.00010 0.00258
F21 0.00696 0.00181 0.00776
F22 -0.00048 0.00049 0.00063
F23 0.00061 0.00065 0.00085
F24 0.00284 0.00592 -0.00972
F25 0.00228 0.00097 -0.00112
F26 0.00038 0.00028 -0.00103
F27 0.00004 0.00032 0.00034
F28 -0.06225 -0.04399 -0.09493
F29 -0.00080 0.00007 -0.00029
F30 0.00129 0.00060 0.00048
F31 0.00393 -0.00110 -0.00144
F32 0.00178 0.00051 -0.00018
F33 -0.00092 0.00003 0.00060
F34 0.00024 0.00110 -0.00023
F35 0.00168 0.00914 0.00376
F36 0.00024 0.00044 -0.00081
F37 -0.00190 -0.00063 -0.00030
F38 0.00341 0.00210 0.00210
F39 0.00055 0.00037 0.00085
F40 -0.00114 0.00062 0.00165
Sb1 -0.00350 -0.00434 -0.00382
Ta1 -0.00571 -0.00651 0.00279
Bi1 0.00235 -0.00027 -0.00201
Bi2 0.00376 -0.00200 0.00168
Bi3 0.00330 0.00045 0.00046
Bi4 0.00064 0.00134 -0.00101
Bi5 -0.00329 0.00171 0.00056
Bi6 0.05133 0.02782 0.09618

F28 moved by -0.00831 -0.01249 0.00001
F1 -0.00065 -0.00056 -0.00020
F2 0.00122 0.00131 0.00022
F3 0.00175 0.00067 -0.00282
F4 -0.00049 -0.00031 -0.00078
F5 -0.00022 0.00058 -0.00083
F6 -0.00016 0.00111 -0.00076
F7 0.00089 -0.00539 0.00027
F8 -0.00101 -0.00050 0.00131
F9 -0.00243 0.00025 0.00258
F10 0.00007 -0.00010 -0.00011
F11 -0.00067 -0.00078 0.00054
F12 0.00026 -0.00023 0.00099
F13 -0.00063 -0.00141 -0.00066
F14 0.00046 -0.00015 0.00033
F15 -0.00033 -0.00006 -0.00038
F16 0.00111 -0.00050 -0.00085
F17 -0.00114 -0.00273 -0.00021
F18 -0.00109 0.00116 0.00012
F19 -0.00113 -0.00103 0.00032
F20 0.00255 0.00054 -0.00211
F21 -0.00581 -0.00322 -0.00727
F22 -0.00071 0.00084 0.00027
F23 0.00169 -0.00109 -0.00037
F24 -0.00208 -0.00438 0.01087
F25 0.00093 -0.00097 -0.00114
F26 0.00004 -0.00028 -0.00187
F27 -0.00006 0.00025 -0.00009
F28 0.06295 0.04411 0.09430
F29 -0.00008 0.00062 0.00051
F30 -0.00070 0.00055 0.00028
F31 -0.00309 0.00268 0.00174
F32 -0.00063 0.00053 -0.00030
F33 -0.00057 -0.00003 0.00060
F34 -0.00042 0.00071 -0.00007
F35 0.00013 -0.00949 -0.00284
F36 0.00049 -0.00044 -0.00160
F37 0.00036 0.00084 -0.00060
F38 -0.00275 -0.00175 -0.00356
F39 0.00024 -0.00197 0.00014
F40 -0.00077 0.00009 0.00112
Sb1 0.00158 0.00431 0.00747
Ta1 0.00343 0.00649 0.00068
Bi1 0.00147 0.00028 -0.00130
Bi2 -0.00171 0.00197 0.00115
Bi3 -0.00156 -0.00295 -0.00062
Bi4 0.00107 0.00114 0.00089
Bi5 0.00148 -0.00102 -0.00052
Bi6 -0.05327 -0.02961 -0.09484

F28 moved by -0.00271 0.00000 0.01475
F1 -0.00153 -0.00165 0.00068
F2 0.00273 -0.00289 -0.00327
F3 0.00190 0.00261 0.00440
F4 -0.00014 -0.00021 -0.00055
F5 0.00102 -0.00014 0.00024
F6 0.00016 -0.00102 -0.00037
F7 -0.00042 -0.00008 -0.00125
F8 -0.00096 -0.00024 0.00188
F9 -0.00657 -0.00049 0.00405
F10 0.00018 -0.00005 0.00235
F11 -0.00125 -0.00113 0.00157
F12 -0.00147 -0.00268 0.00565
F13 0.00061 0.00036 -0.00090
F14 -0.00084 0.00009 -0.00137
F15 -0.00018 -0.00001 0.00010
F16 0.00157 -0.00052 0.00111
F17 -0.00020 -0.00132 0.00057
F18 -0.00212 0.00215 0.00100
F19 -0.00092 -0.00056 -0.00041
F20 0.00082 0.00331 0.00496
F21 0.00078 -0.00156 -0.00162
F22 -0.00018 0.00045 0.00114
F23 0.00071 0.00053 0.00072
F24 -0.00545 -0.00945 0.01045
F25 0.00107 0.00007 -0.00243
F26 0.00058 0.00042 -0.00013
F27 0.00013 0.00011 0.00109
F28 -0.10137 -0.03566 -0.26988
F29 -0.00106 0.00041 0.00042
F30 0.00055 0.00084 -0.00071
F31 -0.00352 0.00129 0.00046
F32 0.00088 0.00045 -0.00020
F33 -0.00049 0.00010 0.00158
F34 -0.00093 0.00137 0.00047
F35 0.00121 0.00386 -0.00035
F36 0.00030 0.00043 -0.00224
F37 -0.00074 0.00059 -0.00131
F38 0.00311 0.00278 0.00115
F39 0.00129 -0.00175 0.00026
F40 -0.00124 0.00065 0.00253
Sb1 -0.00380 -0.00828 -0.00180
Ta1 0.00425 0.00474 -0.00172
Bi1 0.00276 -0.00070 -0.00534
Bi2 -0.00023 0.00075 0.00752
Bi3 0.00616 -0.00091 -0.01334
Bi4 -0.00043 0.00211 -0.00338
Bi5 -0.00060 0.00010 0.00200
Bi6 0.10388 0.04079 0.25423

F28 moved by 0.00271 0.00000 -0.01475
F1 -0.00055 -0.00017 -0.00076
F2 -0.00425 0.00261 0.00224
F3 -0.00088 -0.00339 -0.00468
F4 -0.00033 -0.00022 -0.00096
F5 -0.00105 0.00093 -0.00149
F6 -0.00111 0.00041 0.00037
F7 -0.00141 0.00083 0.00176
F8 -0.00096 -0.00048 0.00089
F9 0.00672 -0.00030 -0.00533
F10 -0.00020 -0.00053 -0.00209
F11 0.00006 -0.00019 -0.00067
F12 0.00101 0.00327 -0.00736
F13 0.00016 -0.00073 -0.00047
F14 0.00001 -0.00010 0.00075
F15 -0.00034 0.00002 -0.00087
F16 0.00112 0.00052 -0.00334
F17 0.00002 -0.00051 -0.00086
F18 0.00005 -0.00034 -0.00109
F19 -0.00094 -0.00028 0.00093
F20 0.00148 -0.00301 -0.00463
F21 0.00016 0.00010 0.00175
F22 -0.00102 0.00087 -0.00024
F23 0.00158 -0.00095 -0.00021
F24 0.00600 0.01063 -0.00912
F25 0.00213 -0.00006 0.00012
F26 -0.00016 -0.00043 -0.00276
F27 -0.00014 0.00047 -0.00083
F28 0.09309 0.03194 0.25588
F29 0.00017 0.00027 -0.00023
F30 0.00005 0.00031 0.00148
F31 0.00433 0.00025 -0.00019
F32 0.00028 0.00060 -0.00029
F33 -0.00100 -0.00010 -0.00037
F34 0.00074 0.00045 -0.00076
F35 0.00059 -0.00380 0.00142
F36 0.00044 -0.00042 -0.00020
F37 -0.00082 -0.00039 0.00040
F38 -0.00239 -0.00243 -0.00252
F39 -0.00050 0.00012 0.00071
F40 -0.00069 0.00008 0.00024
Sb1 0.00186 0.00833 0.00532
Ta1 -0.00644 -0.00466 0.00525
Bi1 0.00107 0.00070 0.00203
Bi2 0.00222 -0.00074 -0.00463
Bi3 -0.00449 -0.00156 0.01326
Bi4 0.00215 0.00035 0.00324
Bi5 -0.00119 0.00063 -0.00190
Bi6 -0.09663 -0.03891 -0.23916

F33 moved by 0.00831 -0.01249 -0.00001
F1 -0.00464 -0.00308 0.00416
F2 -0.00241 0.00034 0.00214
F3 0.00169 -0.00157 -0.00038
F4 -0.00059 -0.00038 -0.00064
F5 -0.00015 0.00020 -0.00028
F6 0.00075 -0.00999 0.00340
F7 -0.00079 0.00024 0.00011
F8 -0.00388 0.00131 0.00075
F9 0.00021 -0.00087 -0.00088
F10 0.00044 -0.00128 -0.00006
F11 -0.00014 -0.00185 0.00077
F12 0.00015 -0.00064 -0.00026
F13 0.00041 -0.00017 -0.00049
F14 -0.00048 0.00026 -0.00016
F15 -0.00094 0.00098 0.00046
F16 0.00879 0.00101 -0.00100
F17 0.00085 -0.00024 -0.00040
F18 0.00144 -0.00467 -0.00912
F19 -0.00103 -0.00023 0.00011
F20 0.00178 0.00051 0.00005
F21 0.00024 -0.00123 0.00062
F22 -0.00065 0.00049 0.00062
F23 0.00068 0.00023 0.00045
F24 0.00340 -0.00010 0.00218
F25 0.00215 0.00009 -0.00023
F26 0.00072 0.00014 -0.00120
F27 -0.00039 0.00043 -0.00009
F28 0.00041 -0.00080 0.00046
F29 -0.00258 -0.00748 -0.00300
F30 0.00020 0.00060 0.00059
F31 0.00070 0.00040 -0.00015
F32 -0.00015 0.00020 -0.00040
F33 -0.06537 0.03238 -0.07208
F34 0.00071 0.00023 -0.00027
F35 0.00101 0.00012 0.00078
F36 0.00342 0.00088 -0.00505
F37 -0.00082 0.00013 -0.00217
F38 0.00054 0.00012 -0.00054
F39 -0.00007 0.00074 0.00103
F40 0.00568 -0.00195 0.00889
Sb1 -0.00176 -0.00067 0.00093
Ta1 -0.00677 -0.00152 -0.00103
Bi1 0.05533 -0.01279 0.07231
Bi2 0.00317 -0.00171 0.00238
Bi3 -0.00290 0.00532 0.00003
Bi4 0.00350 0.00303 -0.00107
Bi5 0.00148 -0.00055 0.00252
Bi6 -0.00333 0.00338 -0.00478

F33 moved by -0.00831 0.01249 0.00001
F1 0.00252 0.00128 -0.00425
F2 0.00088 -0.00055 -0.00308
F3 -0.00055 0.00052 -0.00011
F4 0.00011 -0.00006 -0.00089
F5 0.00012 0.00058 -0.00098
F6 -0.00162 0.00967 -0.00326
F7 -0.00107 0.00060 0.00042
F8 0.00197 -0.00200 0.00197
F9 -0.00023 0.00009 -0.00038
F10 -0.00046 0.00070 0.00032
F11 -0.00104 0.00053 0.00013
F12 -0.00063 0.00108 -0.00125
F13 0.00036 -0.00022 -0.00089
F14 -0.00036 -0.00026 -0.00047
F15 0.00041 -0.00097 -0.00127
F16 -0.00621 -0.00106 -0.00120
F17 -0.00103 -0.00157 0.00011
F18 -0.00354 0.00654 0.00919
F19 -0.00083 -0.00062 0.00042
F20 0.00050 -0.00009 0.00044
F21 0.00062 -0.00032 -0.00034
F22 -0.00054 0.00083 0.00027
F23 0.00162 -0.00067 0.00004
F24 -0.00272 0.00174 -0.00126
F25 0.00106 -0.00010 -0.00204
F26 -0.00030 -0.00014 -0.00170
F27 0.00038 0.00014 0.00034
F28 0.00018 -0.00035 0.00030
F29 0.00163 0.00791 0.00316
F30 0.00039 0.00055 0.00017
F31 0.00015 0.00116 0.00044
F32 0.00130 0.00085 -0.00008
F33 0.06444 -0.03344 0.07294
F34 -0.00089 0.00159 -0.00002
F35 0.00078 -0.00012 0.00021
F36 -0.00264 -0.00085 0.00260
F37 -0.00074 0.00007 0.00126
F38 0.00022 0.00026 -0.00084
F39 0.00086 -0.00236 -0.00004
F40 -0.00732 0.00253 -0.00591
Sb1 -0.00019 0.00067 0.00268
Ta1 0.00451 0.00152 0.00453
Bi1 -0.05206 0.01375 -0.07537
Bi2 -0.00117 0.00173 0.00045
Bi3 0.00461 -0.00776 -0.00015
Bi4 -0.00181 -0.00056 0.00098
Bi5 -0.00326 0.00122 -0.00249
Bi6 0.00159 -0.00406 0.00487

F33 moved by -0.00271 0.00000 0.01475
F1 -0.00684 -0.01151 0.00934
F2 -0.00108 -0.00353 0.00508
F3 0.00061 -0.00060 -0.00052
F4 -0.00026 0.00006 -0.00018
F5 -0.00014 0.00014 0.00110
F6 0.00000 -0.00319 -0.00102
F7 -0.00131 0.00098 0.00124
F8 -0.00033 -0.00070 0.00001
F9 -0.00014 -0.00014 0.00110
F10 -0.00048 -0.00058 -0.00091
F11 -0.00042 -0.00060 0.00062
F12 -0.00026 -0.00006 -0.00018
F13 0.00053 -0.00011 -0.00003
F14 -0.00013 0.00000 0.00151
F15 -0.00051 0.00000 -0.00090
F16 -0.00277 0.00000 -0.00321
F17 0.00045 -0.00034 -0.00093
F18 -0.00684 0.01151 0.00934
F19 -0.00131 -0.00098 0.00124
F20 0.00019 -0.00056 0.00103
F21 0.00033 -0.00106 0.00048
F22 -0.00042 0.00060 0.00062
F23 0.00019 0.00056 0.00103
F24 0.00341 -0.00030 0.00116
F25 0.00165 0.00000 -0.00141
F26 0.00057 0.00000 -0.00105
F27 -0.00048 0.00058 -0.00091
F28 0.00054 -0.00070 0.00136
F29 0.00000 0.00319 -0.00102
F30 0.00054 0.00070 0.00136
F31 0.00033 0.00106 0.00048
F32 0.00061 0.00060 -0.00052
F33 -0.11323 0.00000 -0.23804
F34 0.00045 0.00034 -0.00093
F35 0.00140 0.00000 0.00190
F36 -0.00664 0.00000 0.00408
F37 -0.00108 0.00353 0.00508
F38 0.00053 0.00011 -0.00003
F39 0.00341 0.00030 0.00116
F40 -0.00033 0.00070 0.00001
Sb1 -0.00100 0.00000 -0.00217
Ta1 -0.00639 0.00000 0.00682
Bi1 0.12676 0.00000 0.21702
Bi2 0.00493 0.00000 -0.01013
Bi3 0.00557 -0.00483 -0.00257
Bi4 0.00557 0.00483 -0.00257
Bi5 -0.00308 -0.00557 -0.00246
Bi6 -0.00308 0.00557 -0.00246

F33 moved by 0.00271 0.00000 -0.01475
F1 0.00453 0.00929 -0.00910
F2 -0.00046 0.00347 -0.00618
F3 0.00055 -0.00045 0.00004
F4 -0.00022 -0.00049 -0.00134
F5 0.00011 0.00063 -0.00234
F6 -0.00086 0.00243 0.00130
F7 -0.00055 -0.00014 -0.00071
F8 -0.00152 0.00009 0.00264
F9 0.00011 -0.00063 -0.00234
F10 0.00045 0.00000 0.00113
F11 -0.00077 -0.00071 0.00027
F12 -0.00022 0.00049 -0.00134
F13 0.00023 -0.00027 -0.00134
F14 -0.00070 0.00000 -0.00213
F15 -0.00003 0.00000 -0.00011
F16 0.00552 0.00000 0.00098
F17 -0.00061 -0.00146 0.00064
F18 0.00453 -0.00929 -0.00910
F19 -0.00055 0.00014 -0.00071
F20 0.00209 0.00099 -0.00053
F21 0.00052 -0.00050 -0.00019
F22 -0.00077 0.00071 0.00027
F23 0.00209 -0.00099 -0.00053
F24 -0.00266 0.00193 -0.00016
F25 0.00157 0.00000 -0.00083
F26 -0.00015 0.00000 -0.00185
F27 0.00045 0.00000 0.00113
F28 0.00004 -0.00045 -0.00059
F29 -0.00086 -0.00243 0.00130
F30 0.00004 0.00045 -0.00059
F31 0.00052 0.00050 -0.00019
F32 0.00055 0.00045 0.00004
F33 0.10268 0.00000 0.22788
F34 -0.00061 0.00146 0.00064
F35 0.00038 0.00000 -0.00090
F36 0.00756 0.00000 -0.00653
F37 -0.00046 -0.00347 -0.00618
F38 0.00023 0.00027 -0.00134
F39 -0.00266 -0.00193 -0.00016
F40 -0.00152 -0.00009 0.00264
Sb1 -0.00095 0.00000 0.00578
Ta1 0.00402 0.00000 -0.00344
Bi1 -0.11375 0.00000 -0.20872
Bi2 -0.00297 0.00000 0.01299
Bi3 -0.00378 0.00229 0.00248
Bi4 -0.00378 -0.00229 0.00248
Bi5 0.00132 0.00629 0.00243
Bi6 0.00132 -0.00629 0.00243

F35 moved by 0.00831 -0.01249 -0.00001
F1 -0.00017 -0.00051 -0.00037
F2 -0.00161 0.00181 0.00028
F3 0.00089 -0.00098 -0.00053
F4 0.00017 -0.00140 -0.00061
F5 0.00053 -0.00069 -0.00098
F6 -0.00056 -0.00033 0.00036
F7 -0.00015 -0.00012 0.00027
F8 -0.00085 -0.00039 0.00160
F9 -0.00049 -0.00032 -0.00090
F10 -0.00019 -0.00059 0.00055
F11 -0.00102 -0.00083 0.00057
F12 -0.00034 -0.00008 -0.00062
F13 -0.00330 0.00336 -0.00158
F14 0.00610 0.00094 -0.00097
F15 0.00031 0.00013 -0.00018
F16 0.00090 0.00042 -0.00142
F17 -0.00015 -0.00061 -0.00023
F18 -0.00167 0.00139 0.00016
F19 -0.00025 -0.00017 0.00017
F20 -0.00472 -0.00365 0.00815
F21 -0.00035 -0.00114 0.00002
F22 -0.00001 -0.00046 0.00095
F23 0.00408 -0.00841 -0.01482
F24 0.00050 0.00110 -0.00069
F25 0.00380 0.00087 -0.00523
F26 -0.00026 0.00138 0.00073
F27 0.00029 -0.00029 -0.00023
F28 -0.00143 -0.00808 -0.00298
F29 -0.00032 0.00012 0.00027
F30 0.00099 -0.00895 0.00397
F31 0.00159 -0.00028 0.00008
F32 0.00035 0.00002 0.00024
F33 -0.00063 0.00012 0.00091
F34 -0.00007 0.00092 -0.00009
F35 -0.07682 0.04488 -0.08519
F36 0.00068 0.00006 -0.00113
F37 0.00265 -0.00126 0.00187
F38 0.01362 -0.00598 0.01128
F39 -0.00122 -0.00006 0.00254
F40 -0.00076 0.00030 0.00155
Sb1 0.06260 -0.02137 0.08483
Ta1 0.00136 -0.00238 0.00333
Bi1 0.00078 -0.00075 -0.00253
Bi2 -0.00409 -0.00165 -0.00043
Bi3 0.00433 0.00144 -0.00113
Bi4 -0.00396 0.00884 0.00064
Bi5 -0.00294 0.00446 -0.00513
Bi6 0.00183 -0.00086 0.00266

F35 moved by -0.00831 0.01249 0.00001
F1 -0.00191 -0.00131 0.00028
F2 0.00005 -0.00200 -0.00118
F3 0.00027 -0.00007 0.00005
F4 -0.00065 0.00097 -0.00091
F5 -0.00055 0.00148 -0.00028
F6 -0.00033 -0.00036 -0.00014
F7 -0.00170 0.00096 0.00025
F8 -0.00107 -0.00033 0.00117
F9 0.00046 -0.00045 -0.00036
F10 0.00017 0.00001 -0.00028
F11 -0.00018 -0.00048 0.00034
F12 -0.00013 0.00052 -0.00089
F13 0.00414 -0.00371 0.00029
F14 -0.00682 -0.00090 0.00029
F15 -0.00083 -0.00013 -0.00060
F16 0.00180 -0.00042 -0.00082
F17 -0.00002 -0.00120 -0.00006
F18 -0.00042 0.00044 -0.00025
F19 -0.00161 -0.00068 0.00035
F20 0.00703 0.00399 -0.00765
F21 0.00120 -0.00042 0.00027
F22 -0.00117 0.00179 -0.00006
F23 -0.00181 0.00795 0.01508
F24 0.00027 0.00051 0.00169
F25 -0.00062 -0.00089 0.00298
F26 0.00070 -0.00139 -0.00359
F27 -0.00031 0.00087 0.00048
F28 0.00206 0.00720 0.00380
F29 -0.00056 0.00056 -0.00005
F30 -0.00043 0.00976 -0.00313
F31 -0.00073 0.00183 0.00021
F32 0.00080 0.00102 -0.00072
F33 -0.00086 -0.00012 0.00030
F34 -0.00010 0.00089 -0.00020
F35 0.07806 -0.04374 0.08673
F36 0.00007 -0.00006 -0.00129
F37 -0.00409 0.00142 -0.00268
F38 -0.01332 0.00657 -0.01302
F39 0.00197 -0.00153 -0.00153
F40 -0.00116 0.00041 0.00123
Sb1 -0.06385 0.02020 -0.08148
Ta1 -0.00362 0.00237 0.00017
Bi1 0.00304 0.00075 -0.00079
Bi2 0.00604 0.00164 0.00328
Bi3 -0.00258 -0.00390 0.00098
Bi4 0.00570 -0.00641 -0.00075
Bi5 0.00117 -0.00375 0.00511
Bi6 -0.00359 0.00019 -0.00261

F35 moved by -0.00271 0.00000 0.01475
F1 -0.00230 -0.00178 0.00075
F2 0.00265 0.00117 0.00052
F3 0.00048 -0.00022 0.00017
F4 -0.00016 0.00014 -0.00077
F5 -0.00055 0.00021 -0.00186
F6 -0.00018 -0.00024 0.00122
F7 -0.00078 0.00035 -0.00045
F8 -0.00076 -0.00026 0.00202
F9 -0.00055 -0.00021 -0.00186
F10 -0.00018 -0.00071 0.00200
F11 -0.00049 -0.00029 0.00095
F12 -0.00016 -0.00014 -0.00077
F13 0.00385 0.00174 -0.00290
F14 -0.00352 0.00000 -0.00223
F15 0.00005 0.00000 -0.00020
F16 0.00268 0.00000 0.00282
F17 -0.00101 -0.00204 0.00113
F18 -0.00230 0.00178 0.00075
F19 -0.00078 -0.00035 -0.00045
F20 -0.00745 -0.01710 0.01669
F21 0.00043 -0.00071 -0.00002
F22 -0.00049 0.00029 0.00095
F23 -0.00745 0.01710 0.01669
F24 -0.00025 0.00330 0.00485
F25 -0.00436 0.00000 0.00634
F26 0.00129 0.00000 0.00154
F27 -0.00018 0.00071 0.00200
F28 0.00070 0.00285 -0.00051
F29 -0.00018 0.00024 0.00122
F30 0.00070 -0.00285 -0.00051
F31 0.00043 0.00071 -0.00002
F32 0.00048 0.00022 0.00017
F33 -0.00028 0.00000 0.00200
F34 -0.00101 0.00204 0.00113
F35 -0.12131 0.00000 -0.28359
F36 0.00055 0.00000 -0.00096
F37 0.00265 -0.00117 0.00052
F38 0.00385 -0.00174 -0.00290
F39 -0.00025 -0.00330 0.00485
F40 -0.00076 0.00026 0.00202
Sb1 0.12987 0.00000 0.25178
Ta1 0.00249 0.00000 -0.01405
Bi1 0.00187 0.00000 -0.00551
Bi2 -0.00474 0.00000 0.00552
Bi3 0.00669 0.00407 -0.00239
Bi4 0.00669 -0.00407 -0.00239
Bi5 -0.00299 0.00669 -0.00312
Bi6 -0.00299 -0.00669 -0.00312

F35 moved by 0.00271 0.00000 -0.01475
F1 0.00024 -0.00003 -0.00084
F2 -0.00415 -0.00135 -0.00143
F3 0.00068 -0.00083 -0.00066
F4 -0.00032 -0.00060 -0.00074
F5 0.00053 0.00057 0.00062
F6 -0.00070 -0.00045 -0.00101
F7 -0.00108 0.00050 0.00097
F8 -0.00116 -0.00046 0.00075
F9 0.00053 -0.00057 0.00062
F10 0.00017 0.00015 -0.00176
F11 -0.00070 -0.00103 -0.00005
F12 -0.00032 0.00060 -0.00074
F13 -0.00309 -0.00216 0.00171
F14 0.00266 0.00000 0.00160
F15 -0.00058 0.00000 -0.00057
F16 0.00002 0.00000 -0.00505
F17 0.00082 0.00022 -0.00142
F18 0.00024 0.00003 -0.00084
F19 -0.00108 -0.00050 0.00097
F20 0.00999 0.01812 -0.01674
F21 0.00041 -0.00085 0.00030
F22 -0.00070 0.00103 -0.00005
F23 0.00999 -0.01812 -0.01674
F24 0.00101 -0.00159 -0.00373
F25 0.00738 0.00000 -0.00854
F26 -0.00087 0.00000 -0.00433
F27 0.00017 -0.00015 -0.00176
F28 -0.00013 -0.00405 0.00121
F29 -0.00070 0.00045 -0.00101
F30 -0.00013 0.00405 0.00121
F31 0.00041 0.00085 0.00030
F32 0.00068 0.00083 -0.00066
F33 -0.00121 0.00000 -0.00079
F34 0.00082 -0.00022 -0.00142
F35 0.13437 0.00000 0.29991
F36 0.00019 0.00000 -0.00147
F37 -0.00415 0.00135 -0.00143
F38 -0.00309 0.00216 0.00171
F39 0.00101 0.00159 -0.00373
F40 -0.00116 0.00046 0.00075
Sb1 -0.14337 0.00000 -0.26315
Ta1 -0.00470 0.00000 0.01751
Bi1 0.00195 0.00000 0.00218
Bi2 0.00675 0.00000 -0.00257
Bi3 -0.00504 -0.00663 0.00224
Bi4 -0.00504 0.00663 0.00224
Bi5 0.00121 -0.00594 0.00323
Bi6 0.00121 0.00594 0.00323

F36 moved by 0.00831 -0.01249 -0.00001
F1 -0.00093 -0.00065 -0.00018
F2 0.01093 -0.00879 0.00331
F3 0.00206 -0.00752 -0.00060
F4 -0.00044 -0.00044 -0.00056
F5 -0.00017 0.00036 -0.00074
F6 0.00044 -0.00113 0.00020
F7 -0.00222 -0.00111 -0.00881
F8 -0.00134 -0.00065 0.00013
F9 0.00020 -0.00057 -0.00020
F10 0.00008 -0.00033 0.00023
F11 -0.00056 -0.00083 0.00055
F12 -0.00006 -0.00004 -0.00083
F13 0.00064 -0.00012 -0.00075
F14 -0.00101 0.00091 -0.00051
F15 -0.00035 0.00017 -0.00025
F16 0.00231 0.00006 -0.00033
F17 0.00458 -0.00169 0.00171
F18 -0.00076 0.00064 -0.00018
F19 -0.00254 0.00082 0.00445
F20 0.00118 0.00024 0.00034
F21 0.00102 -0.00203 0.00000
F22 -0.00070 0.00070 0.00045
F23 0.00131 -0.00037 0.00029
F24 0.00180 0.00115 0.00000
F25 0.00466 0.00045 -0.00098
F26 0.00026 0.00006 -0.00118
F27 0.00005 0.00019 0.00019
F28 0.00104 -0.00159 0.00011
F29 -0.00102 0.00013 -0.00035
F30 0.00025 0.00019 0.00069
F31 -0.00029 0.00082 0.00002
F32 -0.00115 -0.00506 -0.00012
F33 0.00226 0.00085 -0.00282
F34 0.00053 0.00194 0.00032
F35 0.00120 0.00005 0.00065
F36 -0.03396 0.02788 -0.04839
F37 -0.00234 0.00154 -0.00061
F38 0.00029 0.00039 -0.00063
F39 0.00170 -0.00228 0.00003
F40 -0.00169 0.00026 0.00281
Sb1 -0.00160 -0.00028 0.00143
Ta1 -0.00917 -0.00227 -0.00065
Bi1 0.00406 -0.00149 -0.00056
Bi2 0.02528 -0.01399 0.04977
Bi3 0.00012 -0.00049 -0.00064
Bi4 0.00115 0.00148 -0.00016
Bi5 0.00155 0.00293 0.00020
Bi6 -0.00863 0.00961 0.00314

F36 moved by -0.00831 0.01249 0.00001
F1 -0.00115 -0.00117 0.00009
F2 -0.01283 0.00879 -0.00439
F3 -0.00092 0.00633 0.00011
F4 -0.00005 0.00000 -0.00096
F5 0.00014 0.00042 -0.00051
F6 -0.00131 0.00044 0.00002
F7 0.00037 0.00189 0.00915
F8 -0.00057 -0.00006 0.00266
F9 -0.00023 -0.00021 -0.00106
F10 -0.00009 -0.00024 0.00003
F11 -0.00064 -0.00050 0.00035
F12 -0.00042 0.00048 -0.00069
F13 0.00012 -0.00026 -0.00062
F14 0.00021 -0.00092 -0.00011
F15 -0.00017 -0.00017 -0.00053
F16 0.00040 -0.00006 -0.00191
F17 -0.00462 -0.00019 -0.00192
F18 -0.00131 0.00118 0.00009
F19 0.00075 -0.00166 -0.00396
F20 0.00110 0.00020 0.00016
F21 -0.00017 0.00049 0.00028
F22 -0.00049 0.00062 0.00045
F23 0.00098 -0.00007 0.00021
F24 -0.00103 0.00044 0.00099
F25 -0.00142 -0.00044 -0.00131
F26 0.00016 -0.00006 -0.00172
F27 -0.00006 0.00039 0.00007
F28 -0.00046 0.00045 0.00063
F29 0.00015 0.00055 0.00056
F30 0.00034 0.00096 0.00007
F31 0.00114 0.00073 0.00026
F32 0.00235 0.00622 -0.00037
F33 -0.00380 -0.00088 0.00407
F34 -0.00071 -0.00012 -0.00062
F35 0.00059 -0.00006 0.00034
F36 0.03403 -0.02727 0.04494
F37 0.00084 -0.00130 -0.00026
F38 0.00047 -0.00001 -0.00074
F39 -0.00091 0.00067 0.00095
F40 -0.00024 0.00046 -0.00002
Sb1 -0.00034 0.00029 0.00218
Ta1 0.00686 0.00226 0.00414
Bi1 -0.00024 0.00147 -0.00273
Bi2 -0.02252 0.01337 -0.04568
Bi3 0.00160 -0.00198 0.00052
Bi4 0.00057 0.00100 0.00004
Bi5 -0.00336 -0.00226 -0.00011
Bi6 0.00689 -0.01034 -0.00310

F36 moved by -0.00271 0.00000 0.01475
F1 -0.00251 -0.00248 0.00123
F2 0.00258 -0.00282 -0.00335
F3 0.00146 -0.00140 -0.00205
F4 -0.00055 -0.00042 0.00036
F5 0.00022 0.00043 0.00052
F6 -0.00057 -0.00015 -0.00092
F7 0.00045 0.00361 0.00626
F8 -0.00199 0.00219 0.00714
F9 0.00022 -0.00043 0.00052
F10 -0.00003 -0.00029 0.00061
F11 -0.00064 -0.00092 0.00100
F12 -0.00055 0.00042 0.00036
F13 -0.00007 -0.00052 -0.00007
F14 0.00172 0.00000 0.00028
F15 -0.00007 0.00000 0.00255
F16 0.00112 0.00000 -0.00123
F17 0.00357 -0.00112 -0.00026
F18 -0.00251 0.00248 0.00123
F19 0.00045 -0.00361 0.00626
F20 0.00107 0.00032 0.00067
F21 0.00035 -0.00044 -0.00094
F22 -0.00064 0.00092 0.00100
F23 0.00107 -0.00032 0.00067
F24 0.00139 0.00156 -0.00054
F25 -0.00040 0.00000 -0.00438
F26 0.00062 0.00000 -0.00009
F27 -0.00003 0.00029 0.00061
F28 0.00034 -0.00012 -0.00061
F29 -0.00057 0.00015 -0.00092
F30 0.00034 0.00012 -0.00061
F31 0.00035 0.00044 -0.00094
F32 0.00146 0.00140 -0.00205
F33 -0.00864 0.00000 0.00580
F34 0.00357 0.00112 -0.00026
F35 0.00094 0.00000 0.00074
F36 -0.06795 0.00000 -0.27256
F37 0.00258 0.00282 -0.00335
F38 -0.00007 0.00052 -0.00007
F39 0.00139 -0.00156 -0.00054
F40 -0.00199 -0.00219 0.00714
Sb1 -0.00046 0.00000 -0.00133
Ta1 -0.00885 0.00000 0.00833
Bi1 0.00902 0.00000 -0.01954
Bi2 0.06556 0.00000 0.25738
Bi3 0.00162 -0.00176 -0.00390
Bi4 0.00162 0.00176 -0.00390
Bi5 -0.00297 -0.00017 0.00690
Bi6 -0.00297 0.00017 0.00690

F36 moved by 0.00271 0.00000 -0.01475
F1 0.00041 0.00065 -0.00131
F2 -0.00420 0.00270 0.00259
F3 -0.00033 0.00044 0.00158
F4 0.00008 -0.00001 -0.00188
F5 -0.00024 0.00035 -0.00178
F6 -0.00032 -0.00053 0.00113
F7 -0.00217 -0.00309 -0.00595
F8 0.00006 -0.00279 -0.00421
F9 -0.00024 -0.00035 -0.00178
F10 0.00001 -0.00029 -0.00036
F11 -0.00055 -0.00040 -0.00010
F12 0.00008 0.00001 -0.00188
F13 0.00084 0.00014 -0.00130
F14 -0.00242 0.00000 -0.00070
F15 -0.00046 0.00000 -0.00333
F16 0.00156 0.00000 -0.00104
F17 -0.00377 -0.00069 -0.00007
F18 0.00041 -0.00065 -0.00131
F19 -0.00217 0.00309 -0.00595
F20 0.00122 0.00011 -0.00017
F21 0.00050 -0.00111 0.00125
F22 -0.00055 0.00040 -0.00010
F23 0.00122 -0.00011 -0.00017
F24 -0.00063 0.00004 0.00153
F25 0.00357 0.00000 0.00211
F26 -0.00019 0.00000 -0.00281
F27 0.00001 0.00029 -0.00036
F28 0.00025 -0.00104 0.00139
F29 -0.00032 0.00053 0.00113
F30 0.00025 0.00104 0.00139
F31 0.00050 0.00111 0.00125
F32 -0.00033 -0.00044 0.00158
F33 0.00692 0.00000 -0.00456
F34 -0.00377 0.00069 -0.00007
F35 0.00085 0.00000 0.00027
F36 0.07641 0.00000 0.28815
F37 -0.00420 -0.00270 0.00259
F38 0.00084 -0.00014 -0.00130
F39 -0.00063 -0.00004 0.00153
F40 0.00006 0.00279 -0.00421
Sb1 -0.00151 0.00000 0.00493
Ta1 0.00677 0.00000 -0.00470
Bi1 -0.00509 0.00000 0.01613
Bi2 -0.07146 0.00000 -0.27284
Bi3 0.00011 -0.00069 0.00381
Bi4 0.00011 0.00069 0.00381
Bi5 0.00124 0.00089 -0.00692
Bi6 0.00124 -0.00089 -0.00692

Sb1 moved by 0.00831 -0.01249 -0.00001
F1 -0.01307 -0.00603 0.00448
F2 0.00082 -0.00302 -0.00161
F3 0.00030 0.00042 0.00057
F4 -0.00438 0.01160 -0.00126
F5 -0.00822 0.00973 -0.00289
F6 -0.00001 -0.00011 0.00004
F7 -0.00270 0.00053 0.00006
F8 -0.00295 0.00027 -0.00028
F9 0.00320 0.00194 0.00010
F10 0.00215 0.00149 -0.00038
F11 0.00601 0.00521 0.00162
F12 0.00280 0.00233 -0.00123
F13 -0.05182 -0.10354 0.02845
F14 -0.00544 -0.00149 -0.00457
F15 -0.00653 -0.00158 -0.00487
F16 0.00520 -0.00254 0.00409
F17 0.00049 -0.00250 -0.00007
F18 -0.00055 0.00154 -0.00040
F19 -0.00474 -0.00173 0.00125
F20 0.00983 -0.01480 0.00136
F21 0.00313 0.00093 0.00004
F22 -0.00818 0.01363 -0.00297
F23 0.06444 -0.05636 -0.02340
F24 0.00022 -0.00126 0.00146
F25 0.00387 -0.00256 0.00586
F26 0.03293 -0.02175 0.05042
F27 -0.00419 0.00648 0.00570
F28 0.00343 -0.00009 0.00635
F29 -0.00105 0.00127 0.00091
F30 -0.00309 0.00440 -0.00898
F31 -0.00387 0.00512 0.00106
F32 0.00068 0.00240 -0.00112
F33 -0.00153 -0.00067 0.00044
F34 0.00126 -0.00038 -0.00122
F35 0.06381 -0.02016 0.08894
F36 -0.00026 -0.00028 -0.00103
F37 -0.00279 -0.00051 -0.00166
F38 0.21122 -0.26547 -0.08517
F39 0.00340 -0.00407 -0.00149
F40 -0.00212 -0.00093 0.00053
Sb1 -0.35609 0.54317 -0.05548
Ta1 -0.01242 0.00896 -0.00584
Bi1 0.01880 0.00718 0.00477
Bi2 0.01315 0.00518 0.00536
Bi3 -0.02544 -0.02512 0.00457
Bi4 0.07007 -0.08873 -0.01652
Bi5 0.00770 -0.00817 0.00963
Bi6 -0.00744 0.00006 -0.00559

Sb1 moved by -0.00831 0.01249 0.00001
F1 0.01102 0.00426 -0.00457
F2 -0.00233 0.00280 0.00070
F3 0.00084 -0.00145 -0.00106
F4 0.00385 -0.01214 -0.00019
F5 0.00826 -0.00897 0.00180
F6 -0.00086 -0.00057 0.00018
F7 0.00082 0.00032 0.00046
F8 0.00106 -0.00095 0.00307
F9 -0.00315 -0.00269 -0.00129
F10 -0.00217 -0.00203 0.00056
F11 -0.00707 -0.00646 -0.00069
F12 -0.00334 -0.00186 -0.00029
F13 0.05121 0.10383 -0.02960
F14 0.00454 0.00145 0.00387
F15 0.00613 0.00165 0.00419
F16 -0.00247 0.00251 -0.00633
F17 -0.00066 0.00069 -0.00024
F18 -0.00143 0.00021 0.00028
F19 0.00293 0.00091 -0.00074
F20 -0.00769 0.01502 -0.00077
F21 -0.00226 -0.00249 0.00025
F22 0.00703 -0.01252 0.00400
F23 -0.05228 0.04678 0.01929
F24 0.00056 0.00287 -0.00047
F25 -0.00068 0.00260 -0.00814
F26 -0.03155 0.02103 -0.05201
F27 0.00412 -0.00591 -0.00558
F28 -0.00296 -0.00111 -0.00570
F29 0.00017 -0.00059 -0.00069
F30 0.00362 -0.00316 0.00950
F31 0.00472 -0.00358 -0.00083
F32 0.00049 -0.00135 0.00061
F33 0.00004 0.00067 0.00075
F34 -0.00144 0.00221 0.00090
F35 -0.06265 0.02140 -0.08768
F36 0.00100 0.00029 -0.00140
F37 0.00120 0.00068 0.00075
F38 -0.22970 0.28937 0.09316
F39 -0.00258 0.00240 0.00245
F40 0.00018 0.00165 0.00224
Sb1 0.36449 -0.55799 0.05259
Ta1 0.01011 -0.00895 0.00939
Bi1 -0.01498 -0.00721 -0.00816
Bi2 -0.01116 -0.00517 -0.00243
Bi3 0.02689 0.02233 -0.00456
Bi4 -0.06812 0.09111 0.01612
Bi5 -0.00944 0.00891 -0.00936
Bi6 0.00570 -0.00078 0.00569

Sb1 moved by -0.00271 0.00000 0.01475
F1 0.00348 0.00179 -0.00156
F2 -0.00423 -0.00017 -0.00172
F3 0.00130 -0.00149 -0.00287
F4 0.00007 -0.00432 0.00198
F5 0.00357 -0.00197 0.00644
F6 -0.00089 -0.00006 -0.00407
F7 0.00107 0.00020 0.00056
F8 -0.00451 -0.00027 -0.00011
F9 0.00357 0.00197 0.00644
F10 0.00052 0.00110 -0.00333
F11 -0.00401 -0.00394 0.00352
F12 0.00007 0.00432 0.00198
F13 -0.07868 -0.09427 0.06109
F14 -0.00259 0.00000 0.00464
F15 -0.00103 0.00000 0.00550
F16 -0.00324 0.00000 -0.02247
F17 0.00278 0.00170 -0.00748
F18 0.00348 -0.00179 -0.00156
F19 0.00107 -0.00020 0.00056
F20 -0.02759 -0.02045 0.03252
F21 0.00095 0.00008 -0.00149
F22 -0.00401 0.00394 0.00352
F23 -0.02759 0.02045 0.03252
F24 0.00233 0.00145 -0.00627
F25 0.00148 0.00000 -0.03012
F26 0.08661 0.00000 0.30043
F27 0.00052 -0.00110 -0.00333
F28 -0.00195 -0.00527 -0.00306
F29 -0.00089 0.00006 -0.00407
F30 -0.00195 0.00527 -0.00306
F31 0.00095 -0.00008 -0.00149
F32 0.00130 0.00149 -0.00287
F33 -0.00206 0.00000 -0.00364
F34 0.00278 -0.00170 -0.00748
F35 0.13425 0.00000 0.26395
F36 -0.00007 0.00000 -0.00451
F37 -0.00423 0.00017 -0.00172
F38 -0.07868 0.09427 0.06109
F39 0.00233 -0.00145 -0.00627
F40 -0.00451 0.00027 -0.00011
Sb1 0.01760 0.00000 -0.76657
Ta1 -0.00356 0.00000 0.07773
Bi1 0.00966 0.00000 0.00275
Bi2 0.00502 0.00000 0.00056
Bi3 -0.01751 -0.02706 -0.00513
Bi4 -0.01751 0.02706 -0.00513
Bi5 0.00228 -0.00610 0.01684
Bi6 0.00228 0.00610 0.01684

Sb1 moved by 0.00271 0.00000 -0.01475
F1 -0.00550 -0.00353 0.00141
F2 0.00265 -0.00001 0.00085
F3 -0.00014 0.00045 0.00238
F4 -0.00059 0.00383 -0.00351
F5 -0.00352 0.00275 -0.00758
F6 0.00000 -0.00062 0.00427
F7 -0.00289 0.00065 0.00000
F8 0.00263 -0.00045 0.00285
F9 -0.00352 -0.00275 -0.00758
F10 -0.00058 -0.00170 0.00342
F11 0.00287 0.00270 -0.00269
F12 -0.00059 -0.00383 -0.00351
F13 0.07806 0.09167 -0.06368
F14 0.00174 0.00000 -0.00523
F15 0.00051 0.00000 -0.00629
F16 0.00584 0.00000 0.02040
F17 -0.00293 -0.00345 0.00719
F18 -0.00550 0.00353 0.00141
F19 -0.00289 -0.00065 0.00000
F20 0.03155 0.02264 -0.03232
F21 -0.00008 -0.00159 0.00178
F22 0.00287 -0.00270 -0.00269
F23 0.03155 -0.02264 -0.03232
F24 -0.00166 0.00002 0.00726
F25 0.00183 0.00000 0.02736
F26 -0.09610 0.00000 -0.32610
F27 -0.00058 0.00170 0.00342
F28 0.00248 0.00403 0.00382
F29 0.00000 0.00062 0.00427
F30 0.00248 -0.00403 0.00382
F31 -0.00008 0.00159 0.00178
F32 -0.00014 -0.00045 0.00238
F33 0.00054 0.00000 0.00478
F34 -0.00293 0.00345 0.00719
F35 -0.12069 0.00000 -0.24764
F36 0.00084 0.00000 0.00211
F37 0.00265 0.00001 0.00085
F38 0.07806 -0.09167 -0.06368
F39 -0.00166 -0.00002 0.00726
F40 0.00263 0.00045 0.00285
Sb1 -0.02199 0.00000 0.78050
Ta1 0.00141 0.00000 -0.07407
Bi1 -0.00590 0.00000 -0.00586
Bi2 -0.00309 0.00000 0.00213
Bi3 0.01911 0.02456 0.00532
Bi4 0.01911 -0.02456 0.00532
Bi5 -0.00394 0.00673 -0.01681
Bi6 -0.00394 -0.00673 -0.01681

Ta1 moved by 0.00831 -0.01249 -0.00001
F1 -0.00371 -0.00092 -0.00172
F2 -0.00132 0.00114 -0.00044
F3 0.00432 0.00205 -0.00049
F4 -0.00032 0.00199 -0.00170
F5 -0.00070 0.00161 0.00038
F6 0.00317 0.00277 0.00136
F7 -0.00216 -0.00124 -0.00080
F8 -0.00597 -0.00219 0.00287
F9 0.00042 -0.00006 -0.00102
F10 0.00375 -0.00009 0.00629
F11 0.00245 0.00136 -0.00004
F12 -0.00028 0.00115 -0.00001
F13 0.00139 -0.00209 0.00014
F14 -0.00142 -0.00068 -0.00064
F15 -0.00105 -0.00046 -0.00016
F16 0.07470 -0.00955 0.09822
F17 -0.06484 -0.11554 0.03728
F18 0.00003 -0.00193 -0.00122
F19 -0.00351 0.00031 -0.00174
F20 0.00144 -0.00184 0.00099
F21 0.00739 0.00569 0.00201
F22 -0.00566 0.00605 0.00206
F23 0.00456 -0.00357 -0.00198
F24 0.01712 0.00019 -0.00237
F25 0.02231 -0.01142 0.03555
F26 0.00309 -0.00281 0.00352
F27 -0.00420 0.00495 -0.00978
F28 0.00276 0.00125 -0.00016
F29 -0.00982 0.01131 -0.00301
F30 -0.00421 0.00714 0.00647
F31 -0.00730 0.01506 -0.00427
F32 -0.00441 0.01460 -0.00144
F33 -0.00642 -0.00154 -0.00340
F34 0.24176 -0.30082 -0.10439
F35 0.00340 -0.00239 0.00300
F36 -0.00758 -0.00222 -0.00702
F37 -0.01365 -0.00545 0.00422
F38 0.00169 -0.00035 -0.00139
F39 0.02319 -0.01596 -0.00614
F40 -0.00264 0.00012 0.00117
Sb1 -0.01227 0.00897 -0.00169
Ta1 -0.34290 0.51827 -0.05102
Bi1 0.01738 0.00665 0.00195
Bi2 0.02053 0.00761 0.00957
Bi3 -0.00684 -0.00108 -0.00474
Bi4 0.01168 -0.01114 0.01007
Bi5 0.07527 -0.09837 -0.01765
Bi6 -0.03065 -0.02658 0.00332

Ta1 moved by -0.00831 0.01249 0.00001
F1 0.00158 -0.00093 0.00161
F2 -0.00017 -0.00139 -0.00048
F3 -0.00321 -0.00308 0.00000
F4 -0.00015 -0.00242 0.00016
F5 0.00068 -0.00083 -0.00162
F6 -0.00399 -0.00343 -0.00110
F7 0.00026 0.00208 0.00131
F8 0.00411 0.00151 -0.00014
F9 -0.00044 -0.00073 -0.00023
F10 -0.00389 -0.00053 -0.00616
F11 -0.00363 -0.00268 0.00094
F12 -0.00022 -0.00070 -0.00151
F13 -0.00062 0.00170 -0.00153
F14 0.00058 0.00068 -0.00001
F15 0.00052 0.00047 -0.00063
F16 -0.07344 0.01168 -0.09992
F17 0.06279 0.11505 -0.03709
F18 -0.00207 0.00371 0.00111
F19 0.00165 -0.00112 0.00228
F20 0.00085 0.00229 -0.00048
F21 -0.00641 -0.00718 -0.00170
F22 0.00448 -0.00476 -0.00125
F23 -0.00222 0.00307 0.00245
F24 -0.01699 0.00104 0.00370
F25 -0.01871 0.01155 -0.03511
F26 -0.00269 0.00285 -0.00644
F27 0.00411 -0.00427 0.00976
F28 -0.00217 -0.00238 0.00087
F29 0.00900 -0.01066 0.00343
F30 0.00472 -0.00599 -0.00586
F31 0.00815 -0.01370 0.00473
F32 0.00552 -0.01367 0.00105
F33 0.00486 0.00150 0.00454
F34 -0.26401 0.32981 0.11556
F35 -0.00158 0.00236 -0.00199
F36 0.00846 0.00231 0.00473
F37 0.01210 0.00571 -0.00511
F38 -0.00093 0.00075 -0.00001
F39 -0.01546 0.00806 0.00388
F40 0.00068 0.00062 0.00161
Sb1 0.01025 -0.00894 0.00533
Ta1 0.35876 -0.54161 0.04254
Bi1 -0.01351 -0.00667 -0.00516
Bi2 -0.01842 -0.00764 -0.00682
Bi3 0.00858 -0.00140 0.00467
Bi4 -0.00996 0.01365 -0.00993
Bi5 -0.07646 0.09859 0.01717
Bi6 0.02864 0.02571 -0.00316

Ta1 moved by -0.00271 0.00000 0.01475
F1 -0.00518 -0.00035 -0.00184
F2 0.00414 -0.00304 -0.00196
F3 0.00062 0.00397 0.00330
F4 0.00056 0.00088 -0.00392
F5 -0.00051 0.00012 -0.00565
F6 0.00361 0.00173 0.00924
F7 -0.00581 0.00014 -0.00177
F8 0.00156 -0.00008 0.00163
F9 -0.00051 -0.00012 -0.00565
F10 -0.00251 -0.00572 -0.00382
F11 0.00030 0.00062 -0.00180
F12 0.00056 -0.00088 -0.00392
F13 0.00252 0.00083 -0.01178
F14 -0.00223 0.00000 -0.00584
F15 -0.00071 0.00000 -0.00465
F16 0.12945 0.00000 0.21089
F17 -0.09411 -0.11523 0.06986
F18 -0.00518 0.00035 -0.00184
F19 -0.00581 -0.00014 -0.00177
F20 0.00280 0.00009 -0.00845
F21 -0.00385 -0.00542 0.00373
F22 0.00030 -0.00062 -0.00180
F23 0.00280 -0.00009 -0.00845
F24 -0.01355 -0.00734 0.02475
F25 0.08440 0.00000 0.31590
F26 0.00251 0.00000 -0.02532
F27 -0.00251 0.00572 -0.00382
F28 0.00095 0.00118 -0.00402
F29 0.00361 -0.00173 0.00924
F30 0.00095 -0.00118 -0.00402
F31 -0.00385 0.00542 0.00373
F32 0.00062 -0.00397 0.00330
F33 -0.00383 0.00000 0.00612
F34 -0.09411 0.11523 0.06986
F35 0.00282 0.00000 -0.01546
F36 -0.00127 0.00000 0.00640
F37 0.00414 0.00304 -0.00196
F38 0.00252 -0.00083 -0.01178
F39 -0.01355 0.00734 0.02475
F40 0.00156 0.00008 0.00163
Sb1 -0.01060 0.00000 0.07631
Ta1 0.02871 0.00000 -0.72945
Bi1 0.00746 0.00000 -0.00182
Bi2 0.01408 0.00000 0.00740
Bi3 0.00414 0.00722 0.02006
Bi4 0.00414 -0.00722 0.02006
Bi5 -0.02111 0.02723 -0.00780
Bi6 -0.02111 -0.02723 -0.00780

Ta1 moved by 0.00271 0.00000 -0.01475
F1 0.00309 -0.00150 0.00179
F2 -0.00568 0.00279 0.00101
F3 0.00049 -0.00500 -0.00381
F4 -0.00104 -0.00133 0.00243
F5 0.00048 0.00066 0.00442
F6 -0.00444 -0.00242 -0.00895
F7 0.00402 0.00070 0.00227
F8 -0.00346 -0.00064 0.00117
F9 0.00048 -0.00066 0.00442
F10 0.00245 0.00507 0.00407
F11 -0.00147 -0.00190 0.00271
F12 -0.00104 0.00133 0.00243
F13 -0.00177 -0.00115 0.01047
F14 0.00137 0.00000 0.00518
F15 0.00021 0.00000 0.00393
F16 -0.11562 0.00000 -0.20071
F17 0.09221 0.11073 -0.07165
F18 0.00309 0.00150 0.00179
F19 0.00402 -0.00070 0.00227
F20 -0.00065 0.00020 0.00900
F21 0.00476 0.00397 -0.00353
F22 -0.00147 0.00190 0.00271
F23 -0.00065 -0.00020 0.00900
F24 0.01485 0.00950 -0.02382
F25 -0.09077 0.00000 -0.34276
F26 -0.00200 0.00000 0.02189
F27 0.00245 -0.00507 0.00407
F28 -0.00042 -0.00237 0.00466
F29 -0.00444 0.00242 -0.00895
F30 -0.00042 0.00237 0.00466
F31 0.00476 -0.00397 -0.00353
F32 0.00049 0.00500 -0.00381
F33 0.00235 0.00000 -0.00492
F34 0.09221 -0.11073 -0.07165
F35 -0.00112 0.00000 0.01670
F36 0.00200 0.00000 -0.00889
F37 -0.00568 -0.00279 0.00101
F38 -0.00177 0.00115 0.01047
F39 0.01485 -0.00950 -0.02382
F40 -0.00346 0.00064 0.00117
Sb1 0.00895 0.00000 -0.07282
Ta1 -0.03052 0.00000 0.74826
Bi1 -0.00377 0.00000 -0.00166
Bi2 -0.01219 0.00000 -0.00435
Bi3 -0.00234 -0.00969 -0.02032
Bi4 -0.00234 0.00969 -0.02032
Bi5 0.01946 -0.02683 0.00816
Bi6 0.01946 0.02683 0.00816

Bi1 moved by 0.00831 -0.01249 -0.00001
F1 0.00745 -0.00506 -0.00123
F2 0.00192 -0.00297 -0.00211
F3 -0.00362 0.00407 0.00107
F4 0.00602 0.00599 0.00062
F5 0.00201 0.00195 -0.00095
F6 -0.00445 0.00380 -0.00936
F7 -0.00018 0.00016 0.00009
F8 -0.05044 -0.09064 0.02625
F9 -0.00380 0.00519 0.00485
F10 -0.00791 0.00857 -0.00279
F11 -0.00461 0.01135 -0.00062
F12 -0.00689 0.01311 -0.00474
F13 -0.00160 0.00016 -0.00252
F14 0.00181 -0.00180 0.00235
F15 0.02233 -0.01314 0.04160
F16 -0.00563 -0.00199 -0.00732
F17 -0.00505 -0.00384 0.00179
F18 0.03593 -0.02594 -0.01301
F19 -0.00014 -0.00197 0.00070
F20 -0.00954 -0.00494 0.00394
F21 0.00041 0.00098 -0.00069
F22 0.00251 0.00261 0.00008
F23 0.00068 0.00071 -0.00006
F24 -0.00201 -0.00027 -0.00027
F25 0.00058 -0.00030 -0.00314
F26 -0.00739 -0.00207 -0.00693
F27 0.00285 0.00235 0.00062
F28 -0.00025 0.00036 0.00135
F29 0.00306 0.00114 0.00603
F30 0.00064 0.00079 0.00033
F31 0.00029 0.00153 0.00095
F32 0.00306 0.00215 -0.00040
F33 0.05313 -0.01380 0.07772
F34 -0.00138 0.00096 -0.00008
F35 -0.00024 -0.00075 0.00027
F36 0.00254 -0.00151 0.00319
F37 -0.00090 -0.00184 0.00021
F38 -0.00085 -0.00119 -0.00169
F39 0.00131 -0.00293 -0.00025
F40 0.18661 -0.24635 -0.07593
Sb1 0.01591 0.00721 0.00935
Ta1 0.01434 0.00667 0.00769
Bi1 -0.28386 0.44973 -0.04848
Bi2 -0.00778 0.00618 -0.00247
Bi3 0.06458 -0.08574 -0.01330
Bi4 -0.02284 -0.02067 0.00385
Bi5 -0.00684 0.00066 -0.00524
Bi6 0.00823 -0.00866 0.00871

Bi1 moved by -0.00831 0.01249 0.00001
F1 -0.00941 0.00326 0.00108
F2 -0.00354 0.00286 0.00123
F3 0.00476 -0.00509 -0.00148
F4 -0.00664 -0.00650 -0.00218
F5 -0.00204 -0.00121 -0.00023
F6 0.00363 -0.00457 0.00983
F7 -0.00167 0.00064 0.00046
F8 0.05004 0.08973 -0.02378
F9 0.00380 -0.00596 -0.00603
F10 0.00785 -0.00911 0.00291
F11 0.00345 -0.01258 0.00145
F12 0.00639 -0.01245 0.00307
F13 0.00234 -0.00057 0.00112
F14 -0.00268 0.00183 -0.00299
F15 -0.02356 0.01371 -0.04331
F16 0.00837 0.00204 0.00514
F17 0.00481 0.00199 -0.00205
F18 -0.04504 0.03383 0.01613
F19 -0.00173 0.00115 -0.00014
F20 0.01183 0.00536 -0.00346
F21 0.00042 -0.00255 0.00100
F22 -0.00364 -0.00131 0.00082
F23 0.00150 -0.00106 0.00059
F24 0.00281 0.00192 0.00126
F25 0.00264 0.00030 0.00090
F26 0.00772 0.00201 0.00393
F27 -0.00295 -0.00180 -0.00042
F28 0.00084 -0.00151 -0.00059
F29 -0.00384 -0.00044 -0.00573
F30 -0.00007 0.00036 0.00043
F31 0.00057 0.00002 -0.00065
F32 -0.00191 -0.00109 -0.00009
F33 -0.05427 0.01273 -0.07707
F34 0.00123 0.00083 -0.00021
F35 0.00202 0.00075 0.00072
F36 -0.00177 0.00146 -0.00557
F37 -0.00066 0.00201 -0.00111
F38 0.00166 0.00155 0.00032
F39 -0.00058 0.00134 0.00124
F40 -0.17366 0.22787 0.07145
Sb1 -0.01788 -0.00718 -0.00561
Ta1 -0.01656 -0.00665 -0.00431
Bi1 0.27876 -0.43648 0.05093
Bi2 0.00983 -0.00620 0.00523
Bi3 -0.06317 0.08338 0.01357
Bi4 0.02489 0.02347 -0.00411
Bi5 0.00507 0.00008 0.00525
Bi6 -0.00999 0.00787 -0.00891

Bi1 moved by -0.00271 0.00000 0.01475
F1 -0.02457 -0.01659 0.02057
F2 0.00004 -0.00009 -0.00629
F3 0.00121 -0.00165 -0.00178
F4 -0.00392 -0.00432 0.00204
F5 0.00022 0.00142 -0.00425
F6 -0.00279 0.00393 -0.00291
F7 0.00009 -0.00055 -0.00691
F8 -0.06279 -0.07751 0.04584
F9 0.00022 -0.00142 -0.00425
F10 0.00343 -0.00270 0.00687
F11 -0.00005 -0.00489 0.00342
F12 -0.00392 0.00432 0.00204
F13 -0.00287 -0.00005 -0.00209
F14 0.00070 0.00000 -0.01265
F15 0.08112 0.00000 0.28495
F16 -0.00032 0.00000 0.00387
F17 0.00176 -0.00064 0.00003
F18 -0.02457 0.01659 0.02057
F19 0.00009 0.00055 -0.00691
F20 0.00472 0.00252 -0.00106
F21 0.00108 0.00005 -0.00227
F22 -0.00005 0.00489 0.00342
F23 0.00472 -0.00252 -0.00106
F24 -0.00196 0.00114 -0.00057
F25 0.00100 0.00000 -0.00434
F26 -0.00011 0.00000 0.00405
F27 0.00343 0.00270 0.00687
F28 -0.00009 -0.00083 -0.00352
F29 -0.00279 -0.00393 -0.00291
F30 -0.00009 0.00083 -0.00352
F31 0.00108 -0.00005 -0.00227
F32 0.00121 0.00165 -0.00178
F33 0.10841 0.00000 0.20633
F34 0.00176 0.00064 0.00003
F35 -0.00027 0.00000 -0.00353
F36 0.00152 0.00000 -0.01986
F37 0.00004 0.00009 -0.00629
F38 -0.00287 0.00005 -0.00209
F39 -0.00196 -0.00114 -0.00057
F40 -0.06279 0.07751 0.04584
Sb1 0.00505 0.00000 0.00566
Ta1 0.00017 0.00000 0.00100
Bi1 0.00524 0.00000 -0.63503
Bi2 -0.00292 0.00000 0.05605
Bi3 -0.01515 0.02220 -0.00553
Bi4 -0.01515 -0.02220 -0.00553
Bi5 0.00185 0.00536 0.01516
Bi6 0.00185 -0.00536 0.01516

Bi1 moved by 0.00271 0.00000 -0.01475
F1 0.02112 0.01339 -0.02044
F2 -0.00148 -0.00025 0.00538
F3 -0.00008 0.00064 0.00128
F4 0.00339 0.00380 -0.00347
F5 -0.00022 -0.00062 0.00314
F6 0.00196 -0.00469 0.00309
F7 -0.00196 0.00144 0.00742
F8 0.06185 0.07850 -0.04202
F9 -0.00022 0.00062 0.00314
F10 -0.00351 0.00211 -0.00671
F11 -0.00110 0.00360 -0.00250
F12 0.00339 -0.00380 -0.00347
F13 0.00359 -0.00034 0.00075
F14 -0.00146 0.00000 0.01178
F15 -0.07370 0.00000 -0.26638
F16 0.00299 0.00000 -0.00620
F17 -0.00195 -0.00116 -0.00035
F18 0.02112 -0.01339 -0.02044
F19 -0.00196 -0.00144 0.00742
F20 -0.00250 -0.00215 0.00161
F21 -0.00024 -0.00160 0.00255
F22 -0.00110 -0.00360 -0.00250
F23 -0.00250 0.00215 0.00161
F24 0.00277 0.00048 0.00152
F25 0.00217 0.00000 0.00201
F26 0.00055 0.00000 -0.00689
F27 -0.00351 -0.00211 -0.00671
F28 0.00068 -0.00031 0.00430
F29 0.00196 0.00469 0.00309
F30 0.00068 0.00031 0.00430
F31 -0.00024 0.00160 0.00255
F32 -0.00008 -0.00064 0.00128
F33 -0.11950 0.00000 -0.21710
F34 -0.00195 0.00116 -0.00035
F35 0.00208 0.00000 0.00458
F36 -0.00090 0.00000 0.01796
F37 -0.00148 0.00025 0.00538
F38 0.00359 0.00034 0.00075
F39 0.00277 -0.00048 0.00152
F40 0.06185 -0.07850 -0.04202
Sb1 -0.00691 0.00000 -0.00230
Ta1 -0.00238 0.00000 0.00276
Bi1 0.00098 0.00000 0.62197
Bi2 0.00478 0.00000 -0.05330
Bi3 0.01701 -0.02470 0.00507
Bi4 0.01701 0.02470 0.00507
Bi5 -0.00370 -0.00474 -0.01506
Bi6 -0.00370 0.00474 -0.01506

Bi2 moved by 0.00831 -0.01249 -0.00001
F1 -0.00117 -0.00283 0.00058
F2 0.03848 -0.02992 -0.01481
F3 -0.00619 0.01274 -0.00417
F4 0.00228 0.00139 -0.00088
F5 0.00313 0.00107 0.00500
F6 -0.00418 0.00518 0.00548
F7 0.18762 -0.24935 -0.07818
F8 -0.00020 -0.00192 0.00187
F9 -0.00377 0.00360 -0.00977
F10 -0.00049 0.00064 0.00109
F11 -0.00061 0.00108 -0.00033
F12 -0.00447 0.00466 0.00029
F13 -0.00372 -0.00168 0.00038
F14 0.05452 -0.01401 0.07650
F15 0.00194 -0.00143 0.00387
F16 -0.00134 -0.00062 -0.00324
F17 -0.00245 -0.00166 -0.00104
F18 0.00175 -0.00211 -0.00182
F19 -0.05132 -0.09238 0.02599
F20 -0.00050 -0.00035 -0.00087
F21 -0.00363 0.01127 -0.00074
F22 -0.00069 0.00134 0.00120
F23 0.00191 -0.00256 -0.00080
F24 -0.01069 -0.00332 0.00463
F25 -0.00688 -0.00217 -0.00919
F26 -0.00058 -0.00040 -0.00161
F27 0.00032 0.00055 0.00006
F28 -0.00745 0.00839 -0.00242
F29 0.00161 0.00186 -0.00009
F30 0.00306 0.00259 0.00081
F31 0.00359 0.00265 -0.00023
F32 0.00689 0.00688 0.00127
F33 0.00140 -0.00170 0.00323
F34 -0.00095 -0.00036 -0.00080
F35 -0.00416 -0.00163 -0.00365
F36 0.02393 -0.01339 0.04112
F37 0.00780 -0.00486 -0.00139
F38 -0.00141 0.00005 -0.00094
F39 0.00037 0.00035 0.00027
F40 -0.00020 0.00016 0.00121
Sb1 0.01121 0.00517 0.00627
Ta1 0.01833 0.00765 0.01280
Bi1 -0.00686 0.00618 -0.00551
Bi2 -0.28952 0.45635 -0.04475
Bi3 0.00954 -0.00985 0.00863
Bi4 -0.00498 0.00142 -0.00504
Bi5 -0.02419 -0.02110 0.00369
Bi6 0.06293 -0.08361 -0.01393

Bi2 moved by -0.00831 0.01249 0.00001
F1 -0.00092 0.00098 -0.00067
F2 -0.04727 0.03589 0.01725
F3 0.00732 -0.01358 0.00352
F4 -0.00277 -0.00182 -0.00064
F5 -0.00306 -0.00026 -0.00616
F6 0.00333 -0.00585 -0.00520
F7 -0.17462 0.23082 0.07132
F8 -0.00173 0.00123 0.00093
F9 0.00381 -0.00446 0.00877
F10 0.00047 -0.00121 -0.00085
F11 -0.00060 -0.00241 0.00125
F12 0.00399 -0.00419 -0.00173
F13 0.00443 0.00126 -0.00172
F14 -0.05504 0.01294 -0.07775
F15 -0.00244 0.00138 -0.00459
F16 0.00402 0.00063 0.00098
F17 0.00226 -0.00019 0.00073
F18 -0.00389 0.00402 0.00175
F19 0.05105 0.09138 -0.02580
F20 0.00281 0.00083 0.00137
F21 0.00450 -0.01273 0.00096
F22 -0.00049 -0.00003 -0.00029
F23 0.00032 0.00215 0.00130
F24 0.01147 0.00491 -0.00365
F25 0.01000 0.00210 0.00679
F26 0.00100 0.00040 -0.00127
F27 -0.00035 0.00003 0.00018
F28 0.00800 -0.00950 0.00306
F29 -0.00249 -0.00122 0.00037
F30 -0.00255 -0.00147 -0.00010
F31 -0.00267 -0.00112 0.00052
F32 -0.00587 -0.00591 -0.00179
F33 -0.00294 0.00173 -0.00203
F34 0.00084 0.00214 0.00050
F35 0.00598 0.00167 0.00469
F36 -0.02386 0.01395 -0.04438
F37 -0.00922 0.00511 0.00042
F38 0.00220 0.00032 -0.00043
F39 0.00031 -0.00189 0.00075
F40 -0.00170 0.00052 0.00159
Sb1 -0.01310 -0.00518 -0.00276
Ta1 -0.02063 -0.00760 -0.00914
Bi1 0.01074 -0.00620 0.00212
Bi2 0.28272 -0.44307 0.05336
Bi3 -0.00781 0.00729 -0.00899
Bi4 0.00668 0.00108 0.00489
Bi5 0.02277 0.02214 -0.00378
Bi6 -0.06499 0.08298 0.01435

Bi2 moved by -0.00271 0.00000 0.01475
F1 -0.00042 -0.00121 -0.00575
F2 -0.02586 0.01722 0.02153
F3 -0.00305 0.00391 0.00248
F4 0.00037 0.00080 -0.00218
F5 -0.00215 -0.00366 -0.00364
F6 -0.00027 -0.00140 -0.00371
F7 -0.06330 0.07932 0.04503
F8 0.00019 0.00066 -0.00584
F9 -0.00215 0.00366 -0.00364
F10 -0.00046 -0.00058 -0.00372
F11 0.00005 0.00016 -0.00196
F12 0.00037 -0.00080 -0.00218
F13 0.00236 -0.00006 -0.00049
F14 0.10804 0.00000 0.20026
F15 0.00094 0.00000 -0.01914
F16 0.00006 0.00000 -0.00575
F17 -0.00330 -0.00092 -0.00167
F18 -0.00042 0.00121 -0.00575
F19 -0.06330 -0.07932 0.04503
F20 -0.00164 0.00021 -0.00064
F21 0.00092 -0.00495 0.00307
F22 0.00005 -0.00016 -0.00196
F23 -0.00164 -0.00021 -0.00064
F24 0.00364 0.00249 -0.00071
F25 0.00150 0.00000 0.00455
F26 -0.00019 0.00000 -0.00449
F27 -0.00046 0.00058 -0.00372
F28 0.00356 -0.00305 0.00724
F29 -0.00027 0.00140 -0.00371
F30 0.00356 0.00305 0.00724
F31 0.00092 0.00495 0.00307
F32 -0.00305 -0.00391 0.00248
F33 0.00028 0.00000 -0.01162
F34 -0.00330 0.00092 -0.00167
F35 -0.00075 0.00000 0.00527
F36 0.08170 0.00000 0.27480
F37 -0.02586 -0.01722 0.02153
F38 0.00236 0.00006 -0.00049
F39 0.00364 -0.00249 -0.00071
F40 0.00019 -0.00066 -0.00584
Sb1 0.00201 0.00000 0.00092
Ta1 0.00712 0.00000 0.00656
Bi1 -0.00206 0.00000 0.05295
Bi2 0.00707 0.00000 -0.62155
Bi3 0.00355 -0.00648 0.01480
Bi4 0.00355 0.00648 0.01480
Bi5 -0.01707 -0.02253 -0.00520
Bi6 -0.01707 0.02253 -0.00520

Bi2 moved by 0.00271 0.00000 -0.01475
F1 -0.00154 -0.00048 0.00565
F2 0.02286 -0.01599 -0.02221
F3 0.00415 -0.00487 -0.00289
F4 -0.00087 -0.00128 0.00065
F5 0.00217 0.00452 0.00237
F6 -0.00058 0.00070 0.00407
F7 0.06243 -0.08022 -0.04344
F8 -0.00212 -0.00143 0.00859
F9 0.00217 -0.00452 0.00237
F10 0.00045 0.00001 0.00398
F11 -0.00125 -0.00148 0.00285
F12 -0.00087 0.00128 0.00065
F13 -0.00162 -0.00031 -0.00091
F14 -0.11834 0.00000 -0.21240
F15 -0.00158 0.00000 0.01891
F16 0.00269 0.00000 0.00358
F17 0.00307 -0.00092 0.00141
F18 -0.00154 0.00048 0.00565
F19 0.06243 0.08022 -0.04344
F20 0.00395 0.00024 0.00111
F21 -0.00004 0.00343 -0.00276
F22 -0.00125 0.00148 0.00285
F23 0.00395 -0.00024 0.00111
F24 -0.00293 -0.00096 0.00177
F25 0.00175 0.00000 -0.00671
F26 0.00058 0.00000 0.00155
F27 0.00045 -0.00001 0.00398
F28 -0.00304 0.00189 -0.00656
F29 -0.00058 -0.00070 0.00407
F30 -0.00304 -0.00189 -0.00656
F31 -0.00004 -0.00343 -0.00276
F32 0.00415 0.00487 -0.00289
F33 -0.00171 0.00000 0.01258
F34 0.00307 0.00092 0.00141
F35 0.00252 0.00000 -0.00433
F36 -0.07301 0.00000 -0.25867
F37 0.02286 0.01599 -0.02221
F38 -0.00162 0.00031 -0.00091
F39 -0.00293 0.00096 0.00177
F40 -0.00212 0.00143 0.00859
Sb1 -0.00390 0.00000 0.00289
Ta1 -0.00930 0.00000 -0.00338
Bi1 0.00575 0.00000 -0.05638
Bi2 -0.00269 0.00000 0.61494
Bi3 -0.00192 0.00408 -0.01486
Bi4 -0.00192 -0.00408 -0.01486
Bi5 0.01546 0.02328 0.00489
Bi6 0.01546 -0.02328 0.00489

Bi3 moved by 0.00831 -0.01249 -0.00001
F1 -0.00091 0.01277 -0.00289
F2 0.00101 -0.00188 -0.00161
F3 0.00176 -0.00125 -0.00077
F4 -0.00790 -0.00639 0.00065
F5 -0.00538 0.00097 -0.00134
F6 0.00180 -0.00251 0.00389
F7 -0.00421 0.00489 0.00144
F8 -0.00755 0.00280 0.00347
F9 0.05434 -0.02854 0.10213
F10 0.02096 -0.00773 0.02510
F11 -0.01767 -0.03331 0.01305
F12 0.19554 -0.17589 -0.09442
F13 0.00846 0.00911 0.00088
F14 -0.00395 0.00316 -0.00733
F15 -0.00828 0.00968 -0.00321
F16 0.00665 0.00086 0.00567
F17 0.00183 0.00089 -0.00084
F18 0.02721 -0.05069 -0.01117
F19 -0.00179 0.00012 -0.00102
F20 -0.00045 -0.02076 0.00362
F21 0.00120 -0.00193 0.00065
F22 -0.01136 0.00087 -0.00031
F23 0.00364 0.00127 -0.00023
F24 0.00080 -0.00082 0.00103
F25 0.00210 0.00029 0.00098
F26 0.00410 0.00334 -0.00084
F27 0.00014 0.00033 0.00026
F28 0.00218 -0.00190 0.00344
F29 -0.00136 0.00067 -0.00159
F30 0.00002 0.00043 0.00036
F31 -0.00015 0.00071 -0.00002
F32 -0.00022 -0.00017 -0.00028
F33 -0.00487 0.00629 0.00546
F34 0.00044 -0.00054 -0.00059
F35 0.00393 0.00237 -0.00014
F36 -0.00023 0.00084 -0.00043
F37 -0.00015 0.00221 -0.00121
F38 0.00272 0.00073 -0.00142
F39 0.00036 -0.00004 0.00093
F40 -0.00997 0.01958 -0.00382
Sb1 -0.02909 -0.02499 0.00810
Ta1 -0.00904 0.00009 -0.00504
Bi1 0.06899 -0.08256 -0.01845
Bi2 0.00897 -0.00897 0.00899
Bi3 -0.31067 0.36160 -0.02815
Bi4 0.02377 -0.00108 -0.00031
Bi5 0.00144 -0.00080 0.00184
Bi6 -0.00917 0.00585 -0.00452

Bi3 moved by -0.00831 0.01249 0.00001
F1 -0.00113 -0.01457 0.00282
F2 -0.00250 0.00160 0.00070
F3 -0.00062 0.00024 0.00026
F4 0.00734 0.00583 -0.00216
F5 0.00538 -0.00018 0.00008
F6 -0.00264 0.00179 -0.00365
F7 0.00236 -0.00407 -0.00098
F8 0.00566 -0.00349 -0.00069
F9 -0.05447 0.02873 -0.10163
F10 -0.02003 0.00687 -0.02348
F11 0.01569 0.03042 -0.01160
F12 -0.21206 0.18882 0.10186
F13 -0.00785 -0.00958 -0.00228
F14 0.00308 -0.00312 0.00652
F15 0.00780 -0.00975 0.00254
F16 -0.00387 -0.00088 -0.00783
F17 -0.00200 -0.00269 0.00054
F18 -0.02332 0.04464 0.00821
F19 -0.00007 -0.00100 0.00152
F20 0.00208 0.02082 -0.00289
F21 -0.00035 0.00040 -0.00035
F22 0.01031 0.00050 0.00123
F23 -0.00126 -0.00178 0.00070
F24 -0.00003 0.00238 -0.00006
F25 0.00110 -0.00029 -0.00325
F26 -0.00376 -0.00337 -0.00210
F27 -0.00012 0.00024 0.00000
F28 -0.00161 0.00078 -0.00271
F29 0.00048 0.00003 0.00183
F30 0.00058 0.00072 0.00041
F31 0.00100 0.00085 0.00030
F32 0.00138 0.00121 -0.00020
F33 0.00335 -0.00631 -0.00432
F34 -0.00063 0.00231 0.00028
F35 -0.00215 -0.00241 0.00119
F36 0.00097 -0.00084 -0.00197
F37 -0.00138 -0.00198 0.00029
F38 -0.00202 -0.00032 0.00006
F39 0.00044 -0.00158 0.00006
F40 0.00819 -0.01928 0.00684
Sb1 0.02744 0.02526 -0.00460
Ta1 0.00673 0.00001 0.00853
Bi1 -0.06491 0.08247 0.01479
Bi2 -0.00701 0.00907 -0.00595
Bi3 0.32263 -0.36700 0.01816
Bi4 -0.02233 0.00357 0.00020
Bi5 -0.00324 0.00146 -0.00183
Bi6 0.00739 -0.00654 0.00461

Bi3 moved by 0.00831 0.01249 -0.00001
F1 0.00163 -0.00163 -0.00060
F2 -0.00093 0.00191 0.00033
F3 0.00149 0.00069 0.00021
F4 -0.01108 -0.00034 -0.00139
F5 -0.00015 0.00030 -0.00063
F6 0.00159 0.00123 0.00334
F7 0.00077 -0.00102 0.00002
F8 0.00038 -0.00102 0.00093
F9 0.01890 0.00810 0.02180
F10 0.05954 0.03044 0.10492
F11 0.21523 0.19051 -0.10253
F12 -0.01563 0.03145 0.01168
F13 -0.01019 -0.02019 -0.00472
F14 0.00323 -0.00004 0.00425
F15 0.00288 -0.00296 -0.00048
F16 -0.00311 -0.00374 -0.01044
F17 -0.00449 -0.00693 0.00228
F18 -0.00655 0.02946 0.00550
F19 -0.00059 0.00059 0.00015
F20 0.00789 0.02163 -0.00077
F21 0.00160 -0.00010 -0.00023
F22 -0.00819 0.00663 0.00189
F23 0.00174 -0.01620 -0.00268
F24 0.00121 0.00149 -0.00019
F25 0.00070 -0.00090 -0.00317
F26 -0.01015 -0.01127 -0.00578
F27 -0.00561 -0.00032 -0.00051
F28 0.00231 0.00137 0.00403
F29 -0.00076 0.00054 0.00008
F30 -0.00057 0.00026 -0.00126
F31 -0.00042 0.00146 0.00006
F32 -0.00002 0.00056 -0.00033
F33 0.00226 -0.00205 0.00074
F34 -0.00039 -0.00006 -0.00129
F35 -0.00352 -0.00791 0.00751
F36 0.00053 -0.00015 -0.00120
F37 -0.00112 -0.00098 0.00021
F38 -0.00863 -0.00330 0.00220
F39 0.00106 -0.00290 -0.00034
F40 0.00703 -0.00957 0.00356
Sb1 0.07005 0.08839 -0.01710
Ta1 0.00987 0.01233 0.01263
Bi1 -0.02520 0.02428 0.00426
Bi2 -0.00415 -0.00057 -0.00246
Bi3 -0.30715 -0.35827 -0.03132
Bi4 0.02389 0.00369 0.00002
Bi5 0.00176 0.00161 0.00178
Bi6 -0.00894 -0.00645 -0.00494

Bi3 moved by -0.00831 -0.01249 0.00001
F1 -0.00384 -0.00028 0.00054
F2 -0.00062 -0.00217 -0.00123
F3 -0.00034 -0.00172 -0.00071
F4 0.01046 -0.00005 -0.00014
F5 0.00008 0.00048 -0.00063
F6 -0.00246 -0.00187 -0.00310
F7 -0.00263 0.00188 0.00051
F8 -0.00222 0.00033 0.00183
F9 -0.01983 -0.00912 -0.02447
F10 -0.05963 -0.03005 -0.10681
F11 -0.20017 -0.17924 0.09437
F12 0.01594 -0.03251 -0.01374
F13 0.01081 0.01945 0.00316
F14 -0.00414 0.00002 -0.00494
F15 -0.00332 0.00293 -0.00023
F16 0.00584 0.00378 0.00838
F17 0.00430 0.00510 -0.00254
F18 0.00532 -0.02802 -0.00589
F19 -0.00124 -0.00146 0.00040
F20 -0.01000 -0.02709 0.00334
F21 -0.00073 -0.00142 0.00054
F22 0.00707 -0.00542 -0.00099
F23 0.00045 0.01586 0.00318
F24 -0.00049 0.00003 0.00118
F25 0.00252 0.00089 0.00091
F26 0.01057 0.01122 0.00284
F27 0.00556 0.00091 0.00077
F28 -0.00176 -0.00256 -0.00328
F29 -0.00014 0.00014 0.00012
F30 0.00115 0.00091 0.00200
F31 0.00126 0.00010 0.00021
F32 0.00119 0.00050 -0.00016
F33 -0.00377 0.00202 0.00039
F34 0.00022 0.00183 0.00101
F35 0.00530 0.00791 -0.00654
F36 0.00022 0.00015 -0.00120
F37 -0.00046 0.00117 -0.00112
F38 0.00943 0.00366 -0.00360
F39 -0.00031 0.00133 0.00134
F40 -0.00873 0.01015 -0.00072
Sb1 -0.07234 -0.08866 0.02110
Ta1 -0.01212 -0.01222 -0.00935
Bi1 0.02868 -0.02396 -0.00745
Bi2 0.00615 0.00067 0.00531
Bi3 0.29686 0.35078 0.04235
Bi4 -0.02184 -0.00121 -0.00017
Bi5 -0.00348 -0.00095 -0.00169
Bi6 0.00721 0.00577 0.00496

Bi3 moved by -0.00271 0.00000 0.01475
F1 -0.00477 -0.00866 0.00442
F2 0.00057 -0.00071 -0.00614
F3 0.00169 -0.00093 -0.00723
F4 0.00093 -0.00061 0.00333
F5 0.00182 0.00043 0.00177
F6 0.00065 0.00050 -0.01430
F7 -0.00025 -0.00060 -0.00129
F8 0.00215 0.00045 0.00141
F9 0.10371 -0.03823 0.25338
F10 0.09896 0.03667 0.23232
F11 -0.10448 -0.08897 0.06765
F12 -0.10536 0.09062 0.06584
F13 -0.00387 -0.00582 0.00275
F14 -0.00255 0.00385 -0.00260
F15 0.00318 -0.00281 0.00747
F16 -0.00287 -0.00415 -0.00608
F17 0.00082 0.00046 -0.00187
F18 -0.00755 0.01197 0.01422
F19 -0.00271 0.00086 -0.00189
F20 0.00039 -0.00284 0.01120
F21 0.00176 -0.00025 -0.00707
F22 0.00080 0.00125 0.00457
F23 -0.00273 0.00823 0.00472
F24 0.00212 0.00210 -0.00549
F25 0.00019 -0.00044 -0.00804
F26 0.00480 0.00327 0.00690
F27 0.00176 0.00038 0.00227
F28 0.00168 -0.00137 -0.01382
F29 -0.00174 0.00011 -0.00317
F30 -0.00104 0.00077 -0.00293
F31 0.00017 0.00079 -0.00182
F32 0.00045 0.00056 -0.00231
F33 -0.00142 -0.00136 -0.00298
F34 -0.00106 -0.00107 -0.00216
F35 0.00081 0.00193 -0.00284
F36 -0.00016 0.00017 -0.00531
F37 0.00101 0.00233 -0.00319
F38 0.00436 -0.00052 -0.00070
F39 0.00232 -0.00341 -0.00247
F40 -0.00585 0.00715 0.00461
Sb1 -0.01832 -0.02260 -0.00343
Ta1 0.00303 0.00663 0.02217
Bi1 -0.01310 0.01986 -0.00656
Bi2 0.00400 -0.00660 0.01625
Bi3 0.04707 -0.01032 -0.66038
Bi4 -0.00677 0.00100 -0.01625
Bi5 0.00136 0.00045 0.01346
Bi6 -0.00596 -0.00059 0.05160

Bi3 moved by 0.00271 0.00000 -0.01475
F1 0.00262 0.00677 -0.00451
F2 -0.00224 0.00064 0.00527
F3 -0.00051 -0.00016 0.00679
F4 -0.00141 0.00018 -0.00483
F5 -0.00183 0.00037 -0.00294
F6 -0.00162 -0.00116 0.01486
F7 -0.00158 0.00140 0.00184
F8 -0.00402 -0.00114 0.00130
F9 -0.09452 0.03446 -0.23918
F10 -0.10830 -0.04029 -0.24658
F11 0.10682 0.09104 -0.06650
F12 0.10138 -0.08680 -0.06758
F13 0.00458 0.00536 -0.00404
F14 0.00170 -0.00379 0.00200
F15 -0.00365 0.00279 -0.00816
F16 0.00558 0.00421 0.00379
F17 -0.00101 -0.00229 0.00155
F18 0.00631 -0.01124 -0.01445
F19 0.00083 -0.00171 0.00244
F20 0.00126 0.00244 -0.01055
F21 -0.00094 -0.00134 0.00731
F22 -0.00198 0.00007 -0.00370
F23 0.00506 -0.00870 -0.00421
F24 -0.00125 -0.00038 0.00645
F25 0.00302 0.00044 0.00578
F26 -0.00443 -0.00328 -0.00985
F27 -0.00180 0.00021 -0.00210
F28 -0.00101 0.00023 0.01425
F29 0.00087 0.00056 0.00336
F30 0.00161 0.00037 0.00371
F31 0.00071 0.00075 0.00211
F32 0.00068 0.00048 0.00182
F33 -0.00011 0.00135 0.00403
F34 0.00091 0.00287 0.00184
F35 0.00101 -0.00193 0.00398
F36 0.00090 -0.00018 0.00287
F37 -0.00255 -0.00212 0.00229
F38 -0.00363 0.00093 -0.00061
F39 -0.00156 0.00182 0.00345
F40 0.00401 -0.00655 -0.00193
Sb1 0.01654 0.02272 0.00669
Ta1 -0.00539 -0.00672 -0.01857
Bi1 0.01672 -0.01973 0.00361
Bi2 -0.00192 0.00653 -0.01349
Bi3 -0.04544 0.00899 0.65923
Bi4 0.00850 0.00146 0.01612
Bi5 -0.00311 0.00027 -0.01341
Bi6 0.00420 -0.00016 -0.05157

Bi5 moved by 0.00831 -0.01249 -0.00001
F1 -0.00109 -0.00290 0.00059
F2 0.00209 0.00061 -0.00099
F3 -0.01011 -0.00023 -0.00080
F4 0.00062 -0.00144 -0.00031
F5 0.00192 -0.00089 0.00244
F6 -0.00050 -0.00032 0.00022
F7 0.00039 0.00108 -0.00017
F8 0.00060 0.00100 0.00118
F9 -0.00032 -0.00057 -0.00063
F10 -0.00077 0.00002 -0.00133
F11 -0.00132 -0.00125 0.00035
F12 -0.00084 0.00021 -0.00084
F13 -0.00062 0.00036 -0.00205
F14 0.00262 0.00199 -0.00014
F15 -0.00008 0.00012 -0.00040
F16 -0.00244 0.00633 0.00402
F17 -0.00644 0.00166 0.00200
F18 -0.00133 0.00187 0.00055
F19 0.00662 0.00909 0.00236
F20 0.00180 0.00247 -0.00076
F21 -0.00758 -0.00716 0.00157
F22 0.00047 0.00012 0.00003
F23 0.00280 -0.00187 -0.00109
F24 0.00103 0.01529 -0.00254
F25 -0.00751 0.00982 -0.00685
F26 -0.00048 0.00095 -0.00107
F27 0.00220 -0.00162 0.00352
F28 -0.00520 0.00011 -0.00023
F29 0.02151 -0.00912 0.02637
F30 0.05480 -0.02723 0.09951
F31 0.21067 -0.18974 -0.09368
F32 -0.01975 -0.03781 0.01491
F33 0.00264 -0.00018 0.00498
F34 -0.01833 0.03162 0.00102
F35 -0.00225 0.00336 -0.00653
F36 0.00331 0.00290 -0.00139
F37 -0.00507 -0.02590 0.00442
F38 -0.00308 0.00456 0.00053
F39 0.02577 -0.04756 -0.00788
F40 -0.00067 -0.00072 0.00122
Sb1 0.00678 -0.00914 0.01030
Ta1 0.07624 -0.09744 -0.01816
Bi1 -0.00293 0.00097 -0.00527
Bi2 -0.02526 -0.02351 0.00692
Bi3 0.00325 -0.00233 0.00157
Bi4 -0.00724 0.00732 -0.00464
Bi5 -0.31927 0.38820 -0.03268
Bi6 0.02232 -0.00314 -0.00018

Bi5 moved by -0.00831 0.01249 0.00001
F1 -0.00098 0.00113 -0.00067
F2 -0.00377 -0.00072 0.00012
F3 0.01113 -0.00087 0.00029
F4 -0.00110 0.00098 -0.00122
F5 -0.00193 0.00163 -0.00365
F6 -0.00043 -0.00036 -0.00002
F7 -0.00218 -0.00028 0.00068
F8 -0.00252 -0.00173 0.00159
F9 0.00028 -0.00022 -0.00063
F10 0.00075 -0.00062 0.00155
F11 0.00012 -0.00007 0.00054
F12 0.00037 0.00022 -0.00068
F13 0.00138 -0.00071 0.00070
F14 -0.00347 -0.00195 -0.00056
F15 -0.00043 -0.00012 -0.00036
F16 0.00511 -0.00635 -0.00636
F17 0.00632 -0.00345 -0.00233
F18 -0.00077 -0.00004 -0.00064
F19 -0.00827 -0.00980 -0.00176
F20 0.00045 -0.00207 0.00127
F21 0.00851 0.00573 -0.00128
F22 -0.00165 0.00116 0.00089
F23 -0.00058 0.00153 0.00160
F24 -0.00036 -0.01380 0.00353
F25 0.01074 -0.00979 0.00452
F26 0.00090 -0.00094 -0.00184
F27 -0.00226 0.00224 -0.00328
F28 0.00575 -0.00127 0.00100
F29 -0.02325 0.01012 -0.02741
F30 -0.05405 0.02736 -0.10038
F31 -0.19358 0.17830 0.08553
F32 0.02140 0.04030 -0.01585
F33 -0.00420 0.00020 -0.00384
F34 0.01799 -0.02939 -0.00147
F35 0.00406 -0.00339 0.00769
F36 -0.00247 -0.00288 -0.00097
F37 0.00423 0.02636 -0.00557
F38 0.00384 -0.00417 -0.00186
F39 -0.03125 0.05406 0.01195
F40 -0.00122 0.00145 0.00156
Sb1 -0.00870 0.00904 -0.00688
Ta1 -0.07864 0.09741 0.02204
Bi1 0.00677 -0.00107 0.00195
Bi2 0.02692 0.02321 -0.00396
Bi3 -0.00149 -0.00011 -0.00165
Bi4 0.00898 -0.00486 0.00448
Bi5 0.30730 -0.38385 0.04146
Bi6 -0.02375 0.00243 0.00021

Bi5 moved by 0.00831 0.01249 -0.00001
F1 0.00073 0.00091 -0.00120
F2 -0.00042 -0.01436 -0.00348
F3 -0.00688 0.00566 0.00108
F4 0.00096 0.00042 -0.00124
F5 0.00219 0.00240 0.00275
F6 -0.00588 -0.00107 -0.00050
F7 -0.00758 -0.00252 0.00237
F8 -0.00425 -0.00486 0.00260
F9 -0.00086 -0.00071 -0.00226
F10 -0.00031 -0.00018 0.00011
F11 -0.00123 -0.00067 0.00034
F12 -0.00105 0.00087 -0.00082
F13 0.00082 0.00108 -0.00083
F14 -0.00445 -0.00628 0.00480
F15 -0.00089 -0.00080 0.00050
F16 0.00432 -0.00153 -0.00073
F17 0.00125 -0.00089 -0.00057
F18 -0.00039 -0.00124 -0.00076
F19 -0.00931 -0.01858 -0.00474
F20 0.00092 -0.00089 0.00101
F21 -0.01085 -0.00119 -0.00057
F22 0.00022 0.00180 0.00083
F23 0.00113 0.00185 0.00099
F24 0.00242 -0.00054 0.00018
F25 0.00483 -0.00260 0.00010
F26 0.00053 -0.00014 -0.00121
F27 0.00191 0.00150 0.00312
F28 0.00026 -0.00076 0.00031
F29 0.05391 0.02724 0.09913
F30 0.02171 0.00864 0.02745
F31 -0.01649 0.03508 0.01200
F32 0.19123 0.18287 -0.09332
F33 -0.00428 -0.00304 -0.00639
F34 0.01073 -0.01218 -0.00047
F35 0.00474 -0.00020 0.00539
F36 -0.00781 -0.00965 -0.00430
F37 0.02611 0.04790 -0.01067
F38 0.00221 -0.00114 -0.00083
F39 -0.00493 0.03033 0.00639
F40 -0.00189 -0.00017 0.00012
Sb1 -0.00672 -0.00103 -0.00294
Ta1 -0.03219 0.02702 0.00742
Bi1 0.00991 0.00895 0.00574
Bi2 0.06773 0.08162 -0.01509
Bi3 0.00344 0.00008 0.00173
Bi4 -0.00739 -0.00499 -0.00426
Bi5 -0.29931 -0.37699 -0.02943
Bi6 0.02118 0.00297 0.00019

Bi5 moved by -0.00831 -0.01249 0.00001
F1 -0.00275 -0.00265 0.00110
F2 -0.00110 0.01414 0.00260
F3 0.00796 -0.00659 -0.00157
F4 -0.00146 -0.00090 -0.00030
F5 -0.00218 -0.00158 -0.00398
F6 0.00503 0.00038 0.00071
F7 0.00575 0.00334 -0.00184
F8 0.00234 0.00416 0.00011
F9 0.00084 -0.00009 0.00103
F10 0.00031 -0.00040 0.00016
F11 0.00004 -0.00067 0.00056
F12 0.00058 -0.00043 -0.00069
F13 -0.00008 -0.00143 -0.00056
F14 0.00358 0.00629 -0.00549
F15 0.00037 0.00081 -0.00125
F16 -0.00162 0.00156 -0.00147
F17 -0.00148 -0.00095 0.00028
F18 -0.00166 0.00303 0.00066
F19 0.00757 0.01813 0.00551
F20 0.00138 0.00133 -0.00051
F21 0.01185 -0.00041 0.00088
F22 -0.00141 -0.00050 0.00009
F23 0.00115 -0.00223 -0.00051
F24 -0.00155 0.00220 0.00079
F25 -0.00169 0.00262 -0.00240
F26 -0.00011 0.00014 -0.00170
F27 -0.00194 -0.00096 -0.00290
F28 0.00037 -0.00039 0.00046
F29 -0.05492 -0.02755 -0.09731
F30 -0.02018 -0.00717 -0.02533
F31 0.01665 -0.03205 -0.01123
F32 -0.20584 -0.19514 0.10188
F33 0.00274 0.00300 0.00741
F34 -0.01109 0.01415 0.00016
F35 -0.00288 0.00022 -0.00433
F36 0.00859 0.00972 0.00199
F37 -0.02176 -0.04021 0.00699
F38 -0.00144 0.00150 -0.00054
F39 0.00490 -0.03161 -0.00513
F40 -0.00003 0.00091 0.00263
Sb1 0.00475 0.00092 0.00654
Ta1 0.03028 -0.02738 -0.00404
Bi1 -0.00611 -0.00904 -0.00886
Bi2 -0.06543 -0.08149 0.01758
Bi3 -0.00175 -0.00252 -0.00187
Bi4 0.00909 0.00745 0.00418
Bi5 0.30758 0.38200 0.01969
Bi6 -0.02325 -0.00369 -0.00014

Bi5 moved by -0.00271 0.00000 0.01475
F1 0.00026 -0.00044 -0.00575
F2 -0.00457 0.00785 0.00408
F3 0.00158 -0.00016 0.00387
F4 0.00105 0.00018 -0.00771
F5 0.00111 -0.00060 -0.01429
F6 0.00157 -0.00034 0.00253
F7 0.00218 -0.00043 0.00020
F8 -0.00020 0.00070 -0.00026
F9 -0.00124 -0.00015 -0.00395
F10 -0.00131 -0.00050 -0.00311
F11 -0.00079 -0.00061 -0.00154
F12 -0.00049 0.00023 -0.00279
F13 -0.00132 0.00125 -0.00339
F14 -0.00093 0.00142 -0.00397
F15 -0.00061 -0.00016 -0.00442
F16 0.00262 -0.00238 -0.00310
F17 0.00358 -0.00051 -0.00052
F18 0.00087 -0.00143 -0.00281
F19 -0.00545 -0.00676 0.00346
F20 0.00285 0.00269 -0.00265
F21 0.00197 -0.00114 0.00431
F22 0.00072 0.00019 -0.00680
F23 0.00257 -0.00115 -0.00530
F24 -0.00294 -0.00681 0.00484
F25 0.00670 -0.00333 0.00895
F26 -0.00043 0.00037 -0.00583
F27 0.00115 0.00117 -0.01389
F28 0.00201 -0.00057 0.00255
F29 0.10312 0.03340 0.24657
F30 0.09707 -0.03236 0.23961
F31 -0.09576 0.08361 0.06170
F32 -0.09987 -0.09111 0.06593
F33 -0.00281 -0.00384 -0.00180
F34 -0.00270 0.00427 0.00207
F35 -0.00142 0.00403 -0.00273
F36 0.00418 0.00286 0.00682
F37 -0.00709 -0.01018 0.01365
F38 0.00072 -0.00026 -0.00278
F39 -0.00970 0.01331 0.01855
F40 -0.00273 -0.00087 -0.00079
Sb1 0.00209 -0.00725 0.01866
Ta1 -0.02115 0.02354 -0.00642
Bi1 0.00462 0.00671 0.01340
Bi2 -0.01493 -0.02010 -0.00337
Bi3 0.00323 -0.00134 0.01340
Bi4 -0.00486 0.00150 0.05141
Bi5 0.04377 0.00610 -0.66060
Bi6 -0.00829 -0.00065 -0.01601

Bi5 moved by 0.00271 0.00000 -0.01475
F1 -0.00244 -0.00152 0.00568
F2 0.00295 -0.00799 -0.00498
F3 -0.00043 -0.00089 -0.00433
F4 -0.00150 -0.00058 0.00625
F5 -0.00122 0.00137 0.01336
F6 -0.00243 -0.00035 -0.00223
F7 -0.00399 0.00124 0.00026
F8 -0.00170 -0.00137 0.00305
F9 0.00124 -0.00062 0.00268
F10 0.00127 -0.00007 0.00337
F11 -0.00037 -0.00070 0.00244
F12 -0.00002 0.00022 0.00126
F13 0.00211 -0.00163 0.00200
F14 0.00005 -0.00142 0.00319
F15 0.00008 0.00016 0.00363
F16 0.00015 0.00236 0.00100
F17 -0.00379 -0.00134 0.00028
F18 -0.00293 0.00324 0.00272
F19 0.00366 0.00603 -0.00302
F20 -0.00059 -0.00228 0.00314
F21 -0.00112 -0.00042 -0.00404
F22 -0.00193 0.00117 0.00765
F23 -0.00019 0.00059 0.00578
F24 0.00374 0.00843 -0.00383
F25 -0.00351 0.00334 -0.01122
F26 0.00086 -0.00037 0.00295
F27 -0.00109 -0.00060 0.01381
F28 -0.00144 -0.00059 -0.00187
F29 -0.09483 -0.03013 -0.23146
F30 -0.10577 0.03625 -0.25422
F31 0.09960 -0.08501 -0.06095
F32 0.09776 0.08877 -0.06667
F33 0.00129 0.00377 0.00303
F34 0.00242 -0.00229 -0.00227
F35 0.00322 -0.00410 0.00369
F36 -0.00338 -0.00285 -0.00916
F37 0.00637 0.01144 -0.01470
F38 0.00002 0.00068 0.00139
F39 0.00961 -0.01374 -0.01748
F40 0.00079 0.00158 0.00358
Sb1 -0.00413 0.00735 -0.01499
Ta1 0.01908 -0.02374 0.00948
Bi1 -0.00071 -0.00663 -0.01679
Bi2 0.01674 0.01997 0.00657
Bi3 -0.00151 -0.00116 -0.01351
Bi4 0.00660 0.00100 -0.05153
Bi5 -0.04515 -0.00655 0.66098
Bi6 0.00654 -0.00004 0.01604
```

### The stretched cell

Its vectors, as rows in Å, are:

```
 4.7617  -7.1436   0.0058
 4.7617   7.1436   0.0058
-1.7597   0.0000   9.7394
```

It returned this stress in GPa, positive in tension:

```
 0.2353   0.0000  -0.0047
 0.0000   0.2348   0.0000
-0.0047   0.0000   0.2292
```

So its pressure is -0.2360 GPa from the relaxed cell's 0.0029, at a volume +1.20% from it. The largest force left on an atom is 2.6 meV/Å. Its displaced cells returned these forces in eV/Å, with the shifts in Å:

```
at rest
F1 -0.00102 -0.00093 -0.00005
F2 -0.00076 -0.00008 -0.00046
F3 0.00069 -0.00054 -0.00020
F4 -0.00012 -0.00019 -0.00071
F5 0.00015 0.00041 -0.00046
F6 -0.00027 -0.00036 0.00027
F7 -0.00098 0.00053 0.00022
F8 -0.00102 -0.00046 0.00133
F9 0.00015 -0.00041 -0.00046
F10 -0.00017 -0.00031 -0.00003
F11 -0.00073 -0.00069 0.00042
F12 -0.00012 0.00019 -0.00071
F13 0.00044 -0.00014 -0.00063
F14 -0.00056 0.00000 -0.00049
F15 -0.00006 0.00000 -0.00017
F16 0.00166 0.00000 -0.00084
F17 0.00000 -0.00082 -0.00009
F18 -0.00102 0.00093 -0.00005
F19 -0.00098 -0.00053 0.00022
F20 0.00113 0.00029 0.00022
F21 0.00030 -0.00081 0.00011
F22 -0.00073 0.00069 0.00042
F23 0.00113 -0.00029 0.00022
F24 0.00039 0.00085 0.00047
F25 0.00140 0.00000 -0.00149
F26 -0.00001 0.00000 -0.00169
F27 -0.00017 0.00031 -0.00003
F28 0.00012 -0.00060 0.00022
F29 -0.00027 0.00036 0.00027
F30 0.00012 0.00060 0.00022
F31 0.00030 0.00081 0.00011
F32 0.00069 0.00054 -0.00020
F33 -0.00089 0.00000 0.00043
F34 0.00000 0.00082 -0.00009
F35 0.00111 0.00000 0.00073
F36 0.00057 0.00000 -0.00100
F37 -0.00076 0.00008 -0.00046
F38 0.00044 0.00014 -0.00063
F39 0.00039 -0.00085 0.00047
F40 -0.00102 0.00046 0.00133
Sb1 -0.00118 0.00000 0.00183
Ta1 -0.00153 0.00000 0.00182
Bi1 0.00203 0.00000 -0.00169
Bi2 0.00110 0.00000 0.00138
Bi3 0.00088 -0.00110 -0.00007
Bi4 0.00088 0.00110 -0.00007
Bi5 -0.00087 0.00023 0.00002
Bi6 -0.00087 -0.00023 0.00002

F1 moved by 0.00832 -0.01248 0.00001
F1 0.00586 0.05691 -0.01316
F2 -0.00048 -0.00061 -0.00043
F3 0.00089 -0.00060 -0.00011
F4 -0.00342 -0.00264 0.00048
F5 -0.00298 -0.00093 0.00439
F6 -0.00024 -0.00078 0.00055
F7 -0.00101 0.00114 0.00027
F8 -0.00219 -0.00223 0.00139
F9 0.00082 -0.00122 -0.00062
F10 0.00101 -0.00105 -0.00017
F11 -0.00058 -0.00142 0.00021
F12 0.00537 -0.00331 0.00050
F13 0.00045 -0.00020 -0.00069
F14 -0.00104 -0.00019 -0.00339
F15 -0.00270 0.00066 -0.00105
F16 0.00603 -0.00142 0.00354
F17 0.00026 -0.00026 -0.00024
F18 0.00136 -0.01388 -0.00146
F19 -0.00127 -0.00090 0.00005
F20 0.00206 -0.00010 0.00005
F21 0.00025 -0.00088 0.00017
F22 -0.00416 -0.00754 0.00169
F23 0.00518 0.00185 -0.00190
F24 0.00048 0.00047 0.00082
F25 0.00153 -0.00007 -0.00060
F26 0.00009 -0.00055 -0.00166
F27 -0.00223 0.00195 -0.00074
F28 0.00037 -0.00068 0.00060
F29 -0.00062 0.00010 -0.00248
F30 -0.00013 0.00064 0.00061
F31 0.00030 0.00048 0.00026
F32 0.00036 0.00021 -0.00042
F33 -0.00401 -0.00185 0.00535
F34 0.00066 0.00001 -0.00031
F35 0.00129 -0.00006 0.00079
F36 0.00037 0.00005 -0.00055
F37 0.00003 0.00150 -0.00053
F38 0.00063 -0.00084 -0.00035
F39 -0.00010 0.00019 0.00080
F40 0.00165 0.00415 -0.00028
Sb1 -0.00270 0.00186 0.00188
Ta1 -0.00434 -0.00018 -0.00137
Bi1 0.00726 -0.00677 -0.00090
Bi2 0.00154 -0.00146 0.00201
Bi3 -0.00730 0.00685 0.00275
Bi4 -0.00309 -0.02632 0.00483
Bi5 0.00008 -0.00105 0.00044
Bi6 -0.00156 0.00097 -0.00100

F1 moved by -0.00832 0.01248 -0.00001
F1 -0.00704 -0.05851 0.01278
F2 -0.00103 0.00045 -0.00048
F3 0.00049 -0.00048 -0.00029
F4 0.00322 0.00228 -0.00192
F5 0.00328 0.00180 -0.00521
F6 -0.00031 0.00007 -0.00001
F7 -0.00095 -0.00008 0.00015
F8 0.00011 0.00125 0.00130
F9 -0.00051 0.00039 -0.00028
F10 -0.00135 0.00043 0.00011
F11 -0.00086 0.00005 0.00064
F12 -0.00547 0.00361 -0.00186
F13 0.00044 -0.00008 -0.00057
F14 -0.00007 0.00019 0.00244
F15 0.00257 -0.00072 0.00076
F16 -0.00282 0.00147 -0.00530
F17 -0.00027 -0.00139 0.00006
F18 -0.00341 0.01619 0.00139
F19 -0.00070 -0.00016 0.00038
F20 0.00019 0.00066 0.00040
F21 0.00035 -0.00073 0.00005
F22 0.00265 0.00860 -0.00084
F23 -0.00299 -0.00245 0.00239
F24 0.00032 0.00124 0.00012
F25 0.00126 0.00007 -0.00239
F26 -0.00012 0.00054 -0.00173
F27 0.00191 -0.00126 0.00064
F28 -0.00013 -0.00052 -0.00015
F29 0.00007 0.00062 0.00300
F30 0.00038 0.00056 -0.00017
F31 0.00029 0.00113 -0.00004
F32 0.00102 0.00088 0.00002
F33 0.00223 0.00182 -0.00457
F34 -0.00066 0.00163 0.00013
F35 0.00094 0.00005 0.00068
F36 0.00077 -0.00005 -0.00145
F37 -0.00154 -0.00134 -0.00038
F38 0.00025 0.00112 -0.00091
F39 0.00089 -0.00190 0.00014
F40 -0.00361 -0.00325 0.00291
Sb1 0.00035 -0.00183 0.00177
Ta1 0.00129 0.00020 0.00503
Bi1 -0.00362 0.00648 -0.00232
Bi2 0.00067 0.00147 0.00077
Bi3 0.00909 -0.00910 -0.00290
Bi4 0.00443 0.02853 -0.00486
Bi5 -0.00182 0.00150 -0.00042
Bi6 -0.00018 -0.00143 0.00103

F1 moved by 0.00832 0.01248 0.00001
F1 -0.12619 -0.14538 0.04670
F2 -0.00120 0.00088 -0.00122
F3 0.00077 -0.00108 -0.00106
F4 0.00927 0.00726 -0.00413
F5 0.00276 0.00567 -0.01224
F6 -0.00011 0.00092 -0.00043
F7 -0.00165 -0.00084 0.00032
F8 0.00554 0.01054 -0.00033
F9 -0.00008 0.00049 0.00083
F10 -0.00247 -0.00034 -0.00006
F11 0.00134 0.00057 0.00106
F12 -0.00248 -0.00095 -0.00001
F13 0.00346 0.00039 -0.00086
F14 -0.00174 -0.00087 0.00182
F15 0.01263 0.00867 0.00639
F16 0.00013 -0.00178 -0.00041
F17 0.00109 -0.00138 0.00027
F18 -0.01105 0.02441 0.00429
F19 -0.00081 0.00045 0.00092
F20 -0.00261 -0.00285 0.00134
F21 0.00077 -0.00043 -0.00001
F22 -0.00044 0.01210 -0.00049
F23 0.01591 -0.01081 -0.00647
F24 -0.00102 0.00045 0.00024
F25 0.00159 -0.00003 -0.00150
F26 0.00249 0.00040 -0.00056
F27 0.01300 0.00862 0.00626
F28 -0.00060 -0.00070 -0.00079
F29 -0.00142 -0.00043 0.00242
F30 0.00072 0.00074 -0.00132
F31 0.00046 0.00129 -0.00104
F32 0.00093 0.00146 0.00059
F33 0.00102 0.00584 -0.01127
F34 -0.00042 0.00153 0.00036
F35 0.00119 -0.00096 -0.00072
F36 0.00110 0.00005 -0.00302
F37 -0.00253 -0.00300 -0.00133
F38 0.00112 0.00211 -0.00109
F39 0.00024 -0.00237 0.00056
F40 0.00604 -0.00086 -0.00143
Sb1 -0.01115 0.00665 0.00473
Ta1 -0.00023 0.00261 0.00025
Bi1 0.04788 0.02947 -0.01999
Bi2 0.00334 0.00339 0.00200
Bi3 0.01218 -0.00761 -0.00664
Bi4 0.02117 0.04503 -0.00765
Bi5 -0.00016 0.00271 0.00140
Bi6 0.00022 -0.00200 0.00329

F1 moved by -0.00832 -0.01248 -0.00001
F1 0.12333 0.14498 -0.04652
F2 -0.00029 -0.00106 0.00029
F3 0.00060 0.00001 0.00066
F4 -0.00947 -0.00760 0.00269
F5 -0.00232 -0.00477 0.01164
F6 -0.00045 -0.00163 0.00096
F7 -0.00032 0.00190 0.00011
F8 -0.00763 -0.01152 0.00301
F9 0.00037 -0.00130 -0.00173
F10 0.00211 -0.00028 0.00000
F11 -0.00280 -0.00194 -0.00020
F12 0.00214 0.00141 -0.00143
F13 -0.00257 -0.00068 -0.00040
F14 0.00058 0.00085 -0.00286
F15 -0.01237 -0.00853 -0.00635
F16 0.00329 0.00174 -0.00114
F17 -0.00108 -0.00023 -0.00046
F18 0.00880 -0.02205 -0.00432
F19 -0.00117 -0.00151 -0.00049
F20 0.00489 0.00344 -0.00090
F21 -0.00017 -0.00118 0.00022
F22 -0.00089 -0.01099 0.00132
F23 -0.01371 0.01037 0.00696
F24 0.00180 0.00125 0.00071
F25 0.00121 0.00003 -0.00145
F26 -0.00250 -0.00041 -0.00283
F27 -0.01375 -0.00814 -0.00672
F28 0.00084 -0.00050 0.00123
F29 0.00090 0.00117 -0.00181
F30 -0.00048 0.00046 0.00176
F31 0.00013 0.00033 0.00128
F32 0.00047 -0.00037 -0.00100
F33 -0.00295 -0.00590 0.01184
F34 0.00043 0.00010 -0.00055
F35 0.00105 0.00096 0.00219
F36 0.00003 -0.00005 0.00102
F37 0.00101 0.00316 0.00041
F38 -0.00022 -0.00183 -0.00017
F39 0.00056 0.00067 0.00038
F40 -0.00805 0.00158 0.00407
Sb1 0.00870 -0.00662 -0.00108
Ta1 -0.00291 -0.00263 0.00329
Bi1 -0.03710 -0.02356 0.01358
Bi2 -0.00108 -0.00339 0.00082
Bi3 -0.01028 0.00532 0.00643
Bi4 -0.02512 -0.05033 0.01021
Bi5 -0.00162 -0.00226 -0.00143
Bi6 -0.00194 0.00155 -0.00324

F1 moved by -0.00267 0.00000 0.01476
F1 0.04754 0.04808 -0.05563
F2 -0.00135 0.00030 0.00083
F3 0.00050 -0.00027 0.00040
F4 -0.00346 -0.00269 0.00000
F5 -0.00434 -0.00897 0.01003
F6 -0.00023 -0.00103 0.00079
F7 -0.00045 0.00098 0.00082
F8 -0.00402 -0.00530 0.00174
F9 0.00035 -0.00068 -0.00087
F10 0.00034 -0.00023 -0.00074
F11 -0.00142 -0.00082 -0.00024
F12 0.00202 -0.00047 -0.00152
F13 -0.00089 -0.00037 -0.00042
F14 0.00052 0.00246 0.00475
F15 0.00178 0.00099 -0.00324
F16 0.00433 -0.00056 0.00028
F17 -0.00028 -0.00063 -0.00014
F18 0.00273 -0.00379 -0.00317
F19 -0.00065 -0.00048 0.00040
F20 0.00241 0.00174 -0.00039
F21 0.00019 -0.00092 0.00042
F22 0.00031 -0.00089 -0.00177
F23 -0.00982 0.00428 0.00393
F24 0.00070 0.00055 0.00093
F25 0.00161 -0.00004 -0.00058
F26 -0.00127 0.00008 -0.00286
F27 0.00107 0.00162 -0.00308
F28 0.00043 -0.00054 0.00107
F29 0.00070 0.00278 0.00526
F30 -0.00026 0.00054 0.00139
F31 -0.00016 0.00101 0.00154
F32 0.00101 0.00058 -0.00008
F33 -0.00504 -0.00836 0.00960
F34 0.00029 0.00048 -0.00024
F35 0.00097 0.00049 0.00173
F36 0.00029 -0.00001 0.00046
F37 -0.00143 -0.00013 0.00127
F38 0.00031 -0.00054 -0.00053
F39 0.00085 -0.00053 0.00084
F40 -0.00705 -0.00084 0.00188
Sb1 0.00436 -0.00433 0.00056
Ta1 -0.00374 -0.00011 0.00030
Bi1 -0.01855 -0.01006 0.01888
Bi2 -0.00028 -0.00172 -0.00455
Bi3 -0.00263 0.00000 0.00435
Bi4 -0.00575 -0.01123 0.01462
Bi5 -0.00155 -0.00100 -0.00593
Bi6 -0.00103 0.00060 -0.00309

F1 moved by 0.00267 0.00000 -0.01476
F1 -0.05001 -0.05030 0.05553
F2 -0.00017 -0.00045 -0.00174
F3 0.00088 -0.00081 -0.00080
F4 0.00327 0.00234 -0.00146
F5 0.00457 0.00948 -0.01050
F6 -0.00031 0.00032 -0.00025
F7 -0.00151 0.00008 -0.00039
F8 0.00196 0.00435 0.00094
F9 -0.00005 -0.00015 -0.00006
F10 -0.00068 -0.00040 0.00069
F11 -0.00003 -0.00057 0.00109
F12 -0.00229 0.00087 0.00008
F13 0.00176 0.00008 -0.00084
F14 -0.00164 -0.00237 -0.00559
F15 -0.00193 -0.00103 0.00299
F16 -0.00102 0.00056 -0.00191
F17 0.00028 -0.00101 -0.00004
F18 -0.00481 0.00561 0.00311
F19 -0.00131 -0.00058 0.00003
F20 -0.00014 -0.00115 0.00083
F21 0.00040 -0.00069 -0.00020
F22 -0.00170 0.00230 0.00256
F23 0.01187 -0.00480 -0.00345
F24 0.00008 0.00115 0.00001
F25 0.00118 0.00004 -0.00239
F26 0.00124 -0.00007 -0.00053
F27 -0.00137 -0.00093 0.00296
F28 -0.00019 -0.00066 -0.00063
F29 -0.00125 -0.00213 -0.00484
F30 0.00049 0.00066 -0.00095
F31 0.00075 0.00060 -0.00133
F32 0.00036 0.00050 -0.00032
F33 0.00333 0.00866 -0.00915
F34 -0.00029 0.00116 0.00006
F35 0.00126 -0.00048 -0.00026
F36 0.00085 0.00001 -0.00247
F37 -0.00008 0.00029 -0.00219
F38 0.00058 0.00083 -0.00074
F39 -0.00007 -0.00117 0.00011
F40 0.00517 0.00172 0.00079
Sb1 -0.00670 0.00429 0.00310
Ta1 0.00068 0.00012 0.00329
Bi1 0.02351 0.01099 -0.02240
Bi2 0.00247 0.00172 0.00735
Bi3 0.00440 -0.00219 -0.00449
Bi4 0.00706 0.01284 -0.01466
Bi5 -0.00015 0.00147 0.00594
Bi6 -0.00070 -0.00107 0.00312

F2 moved by 0.00832 -0.01248 0.00001
F1 -0.00144 -0.00191 -0.00078
F2 -0.12754 0.14403 0.04799
F3 0.01019 -0.00868 -0.00376
F4 -0.00003 0.00031 -0.00154
F5 0.00033 -0.00079 -0.00114
F6 0.00210 -0.00544 -0.01166
F7 0.00526 -0.01010 -0.00142
F8 -0.00163 0.00084 0.00141
F9 -0.00089 0.00028 0.00156
F10 0.00039 -0.00042 -0.00158
F11 -0.00053 -0.00116 -0.00081
F12 0.00010 -0.00069 0.00008
F13 0.00014 -0.00065 -0.00034
F14 0.00117 -0.00575 -0.01244
F15 0.00047 -0.00004 -0.00221
F16 0.00172 0.00097 -0.00217
F17 0.00141 -0.00137 -0.00072
F18 -0.00276 0.00403 -0.00092
F19 0.00588 0.00080 -0.00266
F20 0.00108 0.00193 0.00022
F21 0.00050 -0.01243 -0.00098
F22 -0.00028 0.00032 0.00034
F23 -0.00042 0.00021 0.00004
F24 0.01583 0.01050 -0.00665
F25 0.00398 -0.00043 -0.00012
F26 0.00011 -0.00003 -0.00165
F27 -0.00089 0.00044 -0.00101
F28 0.01272 -0.00896 0.00656
F29 -0.00051 -0.00054 0.00154
F30 -0.00206 0.00057 0.00025
F31 0.00242 -0.00055 0.00078
F32 -0.00178 0.00167 0.00054
F33 -0.00199 0.00085 0.00265
F34 0.00294 -0.00012 -0.00046
F35 0.00000 0.00162 0.00140
F36 0.01349 -0.00824 0.00566
F37 -0.01103 -0.02444 0.00392
F38 0.00165 0.00074 -0.00013
F39 -0.00340 0.00193 0.00157
F40 -0.00077 -0.00055 0.00196
Sb1 0.00035 -0.00289 0.00027
Ta1 -0.01315 -0.00648 0.00489
Bi1 0.00409 -0.00329 -0.00082
Bi2 0.05004 -0.03236 -0.01872
Bi3 0.00151 -0.00363 0.00147
Bi4 0.00182 0.00293 0.00302
Bi5 0.01104 0.00703 -0.00665
Bi6 0.01837 -0.04005 -0.00680

F2 moved by -0.00832 0.01248 -0.00001
F1 -0.00059 0.00007 0.00067
F2 0.12497 -0.14513 -0.04843
F3 -0.00879 0.00757 0.00335
F4 -0.00022 -0.00069 0.00011
F5 -0.00003 0.00161 0.00021
F6 -0.00251 0.00465 0.01250
F7 -0.00729 0.01124 0.00187
F8 -0.00041 -0.00175 0.00125
F9 0.00122 -0.00113 -0.00241
F10 -0.00072 -0.00021 0.00152
F11 -0.00092 -0.00024 0.00168
F12 -0.00033 0.00107 -0.00151
F13 0.00076 0.00038 -0.00092
F14 -0.00244 0.00581 0.01119
F15 -0.00059 0.00005 0.00188
F16 0.00161 -0.00097 0.00051
F17 -0.00140 -0.00027 0.00055
F18 0.00072 -0.00217 0.00083
F19 -0.00783 -0.00167 0.00307
F20 0.00118 -0.00136 0.00023
F21 0.00021 0.01110 0.00118
F22 -0.00117 0.00106 0.00051
F23 0.00266 -0.00077 0.00042
F24 -0.01513 -0.00896 0.00766
F25 -0.00117 0.00043 -0.00286
F26 -0.00013 0.00003 -0.00173
F27 0.00056 0.00019 0.00096
F28 -0.01288 0.00790 -0.00651
F29 -0.00005 0.00125 -0.00099
F30 0.00229 0.00062 0.00018
F31 -0.00184 0.00216 -0.00056
F32 0.00307 -0.00067 -0.00095
F33 0.00016 -0.00083 -0.00187
F34 -0.00293 0.00177 0.00029
F35 0.00230 -0.00160 0.00016
F36 -0.01199 0.00812 -0.00729
F37 0.00929 0.02406 -0.00476
F38 -0.00076 -0.00047 -0.00114
F39 0.00421 -0.00364 -0.00064
F40 -0.00128 0.00146 0.00071
Sb1 -0.00274 0.00291 0.00331
Ta1 0.00999 0.00647 -0.00127
Bi1 0.00001 0.00329 -0.00251
Bi2 -0.04089 0.02633 0.01833
Bi3 0.00022 0.00144 -0.00167
Bi4 -0.00003 -0.00073 -0.00314
Bi5 -0.01265 -0.00648 0.00661
Bi6 -0.02573 0.04671 0.00946

F2 moved by 0.00832 0.01248 0.00001
F1 -0.00078 -0.00042 -0.00002
F2 0.00595 -0.05636 -0.01343
F3 -0.00242 0.00196 0.00094
F4 0.00008 -0.00012 -0.00062
F5 0.00019 0.00081 -0.00019
F6 -0.00329 0.00092 0.00503
F7 -0.00206 0.00210 0.00024
F8 -0.00108 -0.00103 0.00140
F9 -0.00019 -0.00013 -0.00303
F10 -0.00040 -0.00035 0.00036
F11 -0.00074 -0.00039 0.00059
F12 -0.00045 0.00051 -0.00092
F13 0.00115 0.00057 -0.00058
F14 -0.00376 0.00179 0.00453
F15 -0.00027 -0.00005 0.00028
F16 0.00189 -0.00001 -0.00067
F17 0.00037 0.00024 0.00000
F18 -0.00027 -0.00047 -0.00012
F19 0.00187 -0.00423 -0.00149
F20 0.00056 -0.00087 0.00067
F21 -0.00308 0.00728 0.00149
F22 -0.00078 0.00078 0.00048
F23 0.00111 0.00022 0.00068
F24 0.00421 -0.00179 -0.00160
F25 0.00147 0.00046 -0.00140
F26 0.00003 0.00002 -0.00166
F27 0.00008 0.00039 0.00034
F28 -0.00192 -0.00205 -0.00054
F29 0.00039 0.00117 0.00009
F30 0.00127 0.00138 0.00007
F31 0.00049 0.00156 -0.00014
F32 0.00616 0.00413 0.00103
F33 -0.00140 0.00016 -0.00236
F34 -0.00006 0.00088 -0.00012
F35 0.00434 0.00087 0.00401
F36 -0.00195 -0.00081 -0.00183
F37 0.00151 0.01580 -0.00184
F38 0.00071 -0.00037 -0.00062
F39 0.00138 -0.00035 0.00028
F40 -0.00132 0.00081 0.00118
Sb1 -0.00307 0.00054 -0.00042
Ta1 -0.00318 -0.00188 0.00187
Bi1 0.00254 0.00143 -0.00116
Bi2 0.00588 0.00797 0.00263
Bi3 0.00184 0.00014 0.00027
Bi4 0.00028 -0.00013 -0.00105
Bi5 -0.00928 -0.00799 0.00293
Bi6 -0.00399 0.02490 0.00443

F2 moved by -0.00832 -0.01248 -0.00001
F1 -0.00126 -0.00144 -0.00007
F2 -0.00672 0.05603 0.01224
F3 0.00384 -0.00307 -0.00136
F4 -0.00032 -0.00027 -0.00080
F5 0.00012 0.00001 -0.00073
F6 0.00274 -0.00168 -0.00440
F7 0.00006 -0.00096 0.00021
F8 -0.00095 0.00012 0.00127
F9 0.00049 -0.00070 0.00209
F10 0.00007 -0.00027 -0.00042
F11 -0.00071 -0.00099 0.00025
F12 0.00021 -0.00013 -0.00051
F13 -0.00027 -0.00086 -0.00068
F14 0.00265 -0.00176 -0.00558
F15 0.00015 0.00005 -0.00061
F16 0.00143 0.00001 -0.00100
F17 -0.00038 -0.00188 -0.00018
F18 -0.00177 0.00233 0.00003
F19 -0.00376 0.00319 0.00189
F20 0.00171 0.00145 -0.00023
F21 0.00362 -0.00858 -0.00126
F22 -0.00067 0.00060 0.00037
F23 0.00116 -0.00080 -0.00024
F24 -0.00349 0.00350 0.00258
F25 0.00132 -0.00045 -0.00158
F26 -0.00005 -0.00002 -0.00173
F27 -0.00041 0.00023 -0.00039
F28 0.00217 0.00079 0.00093
F29 -0.00093 -0.00045 0.00047
F30 -0.00103 -0.00019 0.00036
F31 0.00011 0.00004 0.00035
F32 -0.00465 -0.00297 -0.00137
F33 -0.00038 -0.00016 0.00324
F34 0.00006 0.00076 -0.00006
F35 -0.00219 -0.00090 -0.00262
F36 0.00307 0.00086 -0.00012
F37 -0.00303 -0.01614 0.00095
F38 0.00017 0.00067 -0.00064
F39 -0.00060 -0.00134 0.00067
F40 -0.00071 0.00010 0.00148
Sb1 0.00071 -0.00055 0.00408
Ta1 0.00013 0.00185 0.00177
Bi1 0.00151 -0.00143 -0.00221
Bi2 -0.00410 -0.00766 0.00032
Bi3 -0.00008 -0.00234 -0.00043
Bi4 0.00149 0.00233 0.00091
Bi5 0.00757 0.00849 -0.00290
Bi6 0.00193 -0.02544 -0.00433

F2 moved by -0.00267 0.00000 0.01476
F1 -0.00165 -0.00132 0.00123
F2 0.04957 -0.05007 -0.05677
F3 -0.00277 0.00226 0.00061
F4 -0.00030 -0.00044 -0.00013
F5 0.00018 0.00106 0.00007
F6 -0.00462 0.00872 0.01062
F7 -0.00391 0.00532 0.00061
F8 -0.00050 -0.00086 0.00195
F9 0.00106 -0.00269 0.00426
F10 -0.00053 -0.00028 0.00113
F11 -0.00118 -0.00087 0.00189
F12 0.00020 0.00015 -0.00059
F13 0.00069 0.00010 -0.00061
F14 -0.00481 0.00864 0.00914
F15 -0.00037 0.00002 0.00132
F16 0.00145 -0.00046 0.00003
F17 -0.00060 -0.00087 0.00020
F18 -0.00170 0.00113 0.00168
F19 -0.00707 0.00078 0.00083
F20 0.00155 -0.00009 0.00060
F21 0.00132 0.00108 -0.00203
F22 -0.00083 0.00082 0.00073
F23 0.00153 0.00000 0.00068
F24 -0.01077 -0.00288 0.00420
F25 0.00010 -0.00002 -0.00288
F26 0.00013 0.00004 -0.00120
F27 0.00014 0.00025 0.00081
F28 0.00137 -0.00183 -0.00298
F29 -0.00008 0.00061 -0.00013
F30 0.00060 0.00052 -0.00054
F31 -0.00043 0.00097 -0.00057
F32 0.00290 0.00125 -0.00102
F33 0.00019 -0.00239 0.00569
F34 -0.00123 0.00122 0.00018
F35 0.00318 0.00036 0.00147
F36 0.00217 -0.00092 -0.00426
F37 0.00310 0.00483 -0.00379
F38 0.00017 -0.00008 -0.00064
F39 0.00172 -0.00217 -0.00016
F40 -0.00071 0.00041 0.00156
Sb1 -0.00316 0.00035 0.00075
Ta1 0.00474 0.00417 0.00061
Bi1 0.00078 0.00166 -0.00775
Bi2 -0.02097 0.01136 0.02337
Bi3 0.00034 0.00024 -0.00601
Bi4 0.00076 0.00021 -0.00313
Bi5 -0.00458 -0.00100 0.00448
Bi6 -0.00719 0.01072 0.01449

F2 moved by 0.00267 0.00000 -0.01476
F1 -0.00040 -0.00056 -0.00132
F2 -0.05158 0.05034 0.05587
F3 0.00419 -0.00338 -0.00105
F4 0.00007 0.00006 -0.00130
F5 0.00012 -0.00024 -0.00099
F6 0.00399 -0.00912 -0.00966
F7 0.00192 -0.00422 -0.00015
F8 -0.00153 -0.00005 0.00071
F9 -0.00076 0.00194 -0.00529
F10 0.00019 -0.00035 -0.00118
F11 -0.00027 -0.00051 -0.00104
F12 -0.00045 0.00024 -0.00083
F13 0.00020 -0.00038 -0.00064
F14 0.00378 -0.00896 -0.01054
F15 0.00026 -0.00001 -0.00166
F16 0.00186 0.00046 -0.00171
F17 0.00059 -0.00078 -0.00039
F18 -0.00034 0.00073 -0.00177
F19 0.00526 -0.00180 -0.00040
F20 0.00070 0.00067 -0.00015
F21 -0.00067 -0.00272 0.00220
F22 -0.00062 0.00056 0.00012
F23 0.00071 -0.00057 -0.00024
F24 0.01135 0.00454 -0.00322
F25 0.00269 0.00001 -0.00011
F26 -0.00015 -0.00004 -0.00218
F27 -0.00048 0.00038 -0.00086
F28 -0.00110 0.00057 0.00336
F29 -0.00047 0.00010 0.00066
F30 -0.00036 0.00068 0.00098
F31 0.00102 0.00065 0.00079
F32 -0.00154 -0.00018 0.00061
F33 -0.00198 0.00231 -0.00470
F34 0.00122 0.00042 -0.00036
F35 -0.00096 -0.00036 0.00002
F36 -0.00107 0.00096 0.00234
F37 -0.00465 -0.00461 0.00291
F38 0.00072 0.00037 -0.00061
F39 -0.00092 0.00045 0.00109
F40 -0.00132 0.00050 0.00110
Sb1 0.00081 -0.00035 0.00286
Ta1 -0.00776 -0.00413 0.00306
Bi1 0.00325 -0.00166 0.00439
Bi2 0.02415 -0.01235 -0.02075
Bi3 0.00146 -0.00245 0.00584
Bi4 0.00101 0.00201 0.00299
Bi5 0.00286 0.00144 -0.00445
Bi6 0.00500 -0.01059 -0.01435

F3 moved by 0.00832 -0.01248 0.00001
F1 -0.00043 -0.00073 -0.00027
F2 0.00662 -0.00959 -0.00346
F3 -0.21979 0.21200 0.10191
F4 0.00009 -0.00012 -0.00059
F5 0.00024 0.00060 -0.00009
F6 0.00577 -0.00467 0.00119
F7 -0.00205 -0.00294 0.00571
F8 -0.00060 -0.00165 0.00169
F9 0.00035 -0.00044 -0.00115
F10 -0.00089 -0.00040 0.00118
F11 -0.00101 -0.00035 0.00063
F12 -0.00029 0.00074 -0.00124
F13 0.00037 -0.00008 -0.00078
F14 0.00000 -0.00078 -0.00022
F15 -0.00001 -0.00036 -0.00052
F16 0.00122 -0.00052 -0.00055
F17 -0.00226 -0.00235 0.00014
F18 -0.00065 0.00012 0.00025
F19 -0.00077 -0.00147 0.00053
F20 0.00110 -0.00003 -0.00018
F21 0.00040 0.00063 -0.00034
F22 -0.00071 0.00085 0.00026
F23 0.00155 -0.00071 0.00009
F24 -0.00407 -0.00735 0.00178
F25 0.00029 -0.00022 -0.00173
F26 -0.00020 -0.00006 -0.00199
F27 0.00027 0.00033 0.00011
F28 0.00087 -0.00074 -0.00148
F29 0.00532 0.00047 -0.00080
F30 0.00131 0.00060 0.00055
F31 0.00243 0.00321 0.00140
F32 0.00255 0.00107 -0.00032
F33 -0.00016 -0.00128 0.00067
F34 -0.00101 0.00147 0.00008
F35 0.00111 -0.00064 0.00039
F36 0.00151 -0.00664 0.00044
F37 0.00418 -0.00367 0.00226
F38 -0.00001 -0.00012 -0.00093
F39 0.00200 -0.00253 0.00023
F40 0.00019 -0.00182 -0.00127
Sb1 -0.00059 0.00147 0.00318
Ta1 0.00659 0.00552 -0.00054
Bi1 -0.00098 0.00518 -0.00098
Bi2 -0.00433 0.01384 -0.00495
Bi3 0.00161 -0.00211 0.00107
Bi4 -0.00029 0.00072 -0.00031
Bi5 -0.01446 -0.00131 -0.00222
Bi6 0.20760 -0.19325 -0.09885

F3 moved by -0.00832 0.01248 -0.00001
F1 -0.00162 -0.00114 0.00018
F2 -0.00817 0.00946 0.00256
F3 0.20580 -0.20018 -0.09365
F4 -0.00033 -0.00026 -0.00084
F5 0.00006 0.00023 -0.00082
F6 -0.00601 0.00382 -0.00032
F7 0.00014 0.00393 -0.00529
F8 -0.00142 0.00073 0.00099
F9 -0.00004 -0.00039 0.00023
F10 0.00053 -0.00021 -0.00129
F11 -0.00045 -0.00103 0.00021
F12 0.00006 -0.00036 -0.00020
F13 0.00051 -0.00020 -0.00049
F14 -0.00112 0.00077 -0.00076
F15 -0.00011 0.00036 0.00020
F16 0.00208 0.00052 -0.00112
F17 0.00217 0.00063 -0.00032
F18 -0.00142 0.00175 -0.00033
F19 -0.00119 0.00041 -0.00010
F20 0.00117 0.00062 0.00061
F21 0.00029 -0.00209 0.00051
F22 -0.00074 0.00053 0.00059
F23 0.00071 0.00013 0.00035
F24 0.00468 0.00875 -0.00078
F25 0.00249 0.00021 -0.00124
F26 0.00018 0.00005 -0.00140
F27 -0.00061 0.00030 -0.00017
F28 -0.00076 -0.00046 0.00165
F29 -0.00596 0.00021 0.00139
F30 -0.00106 0.00059 -0.00011
F31 -0.00171 -0.00160 -0.00115
F32 -0.00115 0.00001 -0.00009
F33 -0.00162 0.00127 0.00020
F34 0.00101 0.00019 -0.00026
F35 0.00112 0.00063 0.00107
F36 -0.00035 0.00677 -0.00244
F37 -0.00588 0.00392 -0.00327
F38 0.00089 0.00040 -0.00033
F39 -0.00122 0.00082 0.00072
F40 -0.00221 0.00273 0.00398
Sb1 -0.00176 -0.00146 0.00049
Ta1 -0.00949 -0.00544 0.00412
Bi1 0.00502 -0.00514 -0.00244
Bi2 0.00647 -0.01385 0.00780
Bi3 0.00020 -0.00011 -0.00113
Bi4 0.00206 0.00148 0.00016
Bi5 0.01268 0.00186 0.00227
Bi6 -0.19394 0.17976 0.09008

F3 moved by 0.00832 0.01248 0.00001
F1 -0.00134 -0.00121 0.00002
F2 -0.00182 0.00108 -0.00021
F3 0.01751 -0.05470 -0.01791
F4 -0.00007 -0.00015 -0.00069
F5 0.00017 0.00030 -0.00041
F6 -0.00169 -0.00309 0.00085
F7 -0.00181 0.00446 -0.00528
F8 -0.00107 -0.00017 0.00135
F9 -0.00008 -0.00049 -0.00045
F10 -0.00067 -0.00010 -0.00258
F11 -0.00096 -0.00101 0.00051
F12 -0.00010 -0.00024 -0.00074
F13 0.00072 0.00010 -0.00073
F14 -0.00107 0.00026 -0.00080
F15 -0.00011 0.00012 -0.00015
F16 0.00233 0.00062 -0.00088
F17 0.00571 0.00488 0.00069
F18 -0.00151 0.00137 0.00001
F19 -0.00072 0.00036 0.00003
F20 0.00129 0.00072 0.00018
F21 0.00407 -0.00477 -0.00219
F22 -0.00058 0.00062 0.00040
F23 0.00110 -0.00020 0.00028
F24 0.00183 0.01160 -0.00034
F25 0.00238 0.00089 -0.00122
F26 0.00013 0.00013 -0.00151
F27 -0.00011 0.00029 0.00000
F28 -0.00320 -0.00045 0.00293
F29 0.00172 -0.00068 -0.00086
F30 0.00081 0.00028 0.00058
F31 0.00874 0.00254 0.00372
F32 0.00150 0.00070 -0.00024
F33 -0.00123 0.00007 0.00032
F34 0.00022 0.00189 -0.00013
F35 0.00120 0.00029 0.00096
F36 -0.00052 0.00464 -0.00149
F37 -0.00280 -0.00134 -0.00018
F38 0.00057 0.00043 -0.00047
F39 0.00066 -0.00009 0.00054
F40 -0.00173 0.00125 0.00250
Sb1 -0.00193 -0.00124 0.00127
Ta1 -0.01070 -0.01114 0.00392
Bi1 0.00337 -0.00087 -0.00204
Bi2 0.00590 -0.00518 0.00385
Bi3 0.00222 -0.00026 0.00043
Bi4 0.00070 0.00138 -0.00019
Bi5 -0.00483 0.00402 0.00008
Bi6 -0.02421 0.04204 0.01629

F3 moved by -0.00832 -0.01248 -0.00001
F1 -0.00071 -0.00065 -0.00011
F2 0.00024 -0.00115 -0.00068
F3 -0.01531 0.05205 0.01718
F4 -0.00017 -0.00023 -0.00073
F5 0.00013 0.00053 -0.00051
F6 0.00112 0.00241 -0.00027
F7 -0.00016 -0.00338 0.00561
F8 -0.00096 -0.00073 0.00131
F9 0.00038 -0.00034 -0.00046
F10 0.00034 -0.00053 0.00256
F11 -0.00049 -0.00037 0.00034
F12 -0.00014 0.00062 -0.00068
F13 0.00016 -0.00038 -0.00054
F14 -0.00005 -0.00026 -0.00017
F15 -0.00001 -0.00012 -0.00018
F16 0.00099 -0.00063 -0.00078
F17 -0.00558 -0.00644 -0.00081
F18 -0.00053 0.00049 -0.00010
F19 -0.00125 -0.00142 0.00040
F20 0.00097 -0.00014 0.00026
F21 -0.00339 0.00311 0.00235
F22 -0.00087 0.00077 0.00045
F23 0.00116 -0.00038 0.00017
F24 -0.00100 -0.01021 0.00127
F25 0.00041 -0.00089 -0.00177
F26 -0.00015 -0.00013 -0.00186
F27 -0.00022 0.00033 -0.00005
F28 0.00344 -0.00073 -0.00256
F29 -0.00229 0.00141 0.00142
F30 -0.00058 0.00093 -0.00015
F31 -0.00840 -0.00100 -0.00366
F32 -0.00013 0.00038 -0.00016
F33 -0.00056 -0.00007 0.00054
F34 -0.00023 -0.00024 -0.00004
F35 0.00104 -0.00029 0.00051
F36 0.00163 -0.00456 -0.00051
F37 0.00130 0.00150 -0.00073
F38 0.00032 -0.00014 -0.00079
F39 0.00014 -0.00164 0.00039
F40 -0.00031 -0.00034 0.00018
Sb1 -0.00042 0.00123 0.00238
Ta1 0.00764 0.01116 -0.00029
Bi1 0.00069 0.00085 -0.00134
Bi2 -0.00366 0.00514 -0.00107
Bi3 -0.00046 -0.00194 -0.00058
Bi4 0.00107 0.00082 0.00005
Bi5 0.00309 -0.00358 -0.00007
Bi6 0.02176 -0.04092 -0.01571

F3 moved by -0.00267 0.00000 0.01476
F1 -0.00175 -0.00148 0.00046
F2 -0.00392 0.00407 0.00044
F3 0.10185 -0.09165 -0.08118
F4 -0.00002 -0.00014 -0.00046
F5 0.00033 0.00047 0.00020
F6 0.00607 -0.00425 -0.00050
F7 -0.00053 -0.00629 0.00586
F8 -0.00091 -0.00005 0.00135
F9 -0.00001 -0.00046 0.00069
F10 0.00022 -0.00192 0.00565
F11 -0.00044 -0.00068 0.00118
F12 -0.00059 0.00045 0.00049
F13 0.00039 -0.00015 -0.00022
F14 -0.00005 -0.00012 0.00022
F15 0.00001 0.00021 0.00099
F16 0.00158 -0.00010 -0.00112
F17 0.00180 0.00067 -0.00059
F18 -0.00048 0.00038 0.00010
F19 -0.00113 -0.00091 0.00015
F20 0.00030 -0.00050 0.00148
F21 -0.00232 0.00076 -0.00123
F22 -0.00089 0.00075 0.00078
F23 0.00099 -0.00009 0.00057
F24 0.00139 -0.00098 -0.00180
F25 0.00106 -0.00021 -0.00279
F26 0.00010 0.00006 -0.00107
F27 -0.00020 0.00033 0.00015
F28 -0.00336 0.00503 0.00380
F29 -0.00435 0.00059 0.00014
F30 -0.00028 0.00050 0.00012
F31 0.00300 0.00153 -0.00049
F32 0.00012 0.00038 -0.00069
F33 -0.00122 0.00018 0.00010
F34 0.00007 0.00043 -0.00035
F35 0.00127 0.00051 0.00122
F36 0.00037 0.00058 -0.00293
F37 0.00050 0.00064 -0.00144
F38 0.00064 0.00055 -0.00009
F39 0.00027 -0.00108 -0.00005
F40 -0.00245 0.00314 0.00402
Sb1 -0.00118 -0.00099 -0.00092
Ta1 -0.00267 0.00041 0.00514
Bi1 0.00329 -0.00154 -0.00311
Bi2 -0.00071 0.00159 0.00421
Bi3 0.00051 -0.00046 -0.00720
Bi4 0.00103 0.00114 -0.00204
Bi5 0.00260 0.00095 0.00452
Bi6 -0.10031 0.08773 0.06622

F3 moved by 0.00267 0.00000 -0.01476
F1 -0.00030 -0.00038 -0.00055
F2 0.00238 -0.00419 -0.00134
F3 -0.10340 0.09356 0.08048
F4 -0.00022 -0.00024 -0.00097
F5 -0.00003 0.00036 -0.00111
F6 -0.00656 0.00352 0.00110
F7 -0.00141 0.00754 -0.00563
F8 -0.00112 -0.00085 0.00131
F9 0.00032 -0.00037 -0.00161
F10 -0.00055 0.00122 -0.00557
F11 -0.00100 -0.00070 -0.00033
F12 0.00035 -0.00006 -0.00192
F13 0.00049 -0.00013 -0.00104
F14 -0.00107 0.00012 -0.00118
F15 -0.00013 -0.00020 -0.00132
F16 0.00173 0.00010 -0.00057
F17 -0.00182 -0.00233 0.00040
F18 -0.00154 0.00146 -0.00021
F19 -0.00083 -0.00015 0.00029
F20 0.00195 0.00106 -0.00103
F21 0.00304 -0.00235 0.00144
F22 -0.00056 0.00063 0.00007
F23 0.00127 -0.00050 -0.00013
F24 -0.00064 0.00269 0.00275
F25 0.00173 0.00022 -0.00018
F26 -0.00013 -0.00006 -0.00231
F27 -0.00013 0.00030 -0.00021
F28 0.00366 -0.00645 -0.00360
F29 0.00372 0.00013 0.00040
F30 0.00053 0.00069 0.00032
F31 -0.00238 0.00008 0.00073
F32 0.00126 0.00069 0.00029
F33 -0.00058 -0.00018 0.00075
F34 -0.00007 0.00121 0.00017
F35 0.00096 -0.00051 0.00025
F36 0.00077 -0.00061 0.00093
F37 -0.00200 -0.00050 0.00054
F38 0.00024 -0.00027 -0.00117
F39 0.00052 -0.00062 0.00099
F40 0.00039 -0.00215 -0.00126
Sb1 -0.00117 0.00101 0.00457
Ta1 -0.00038 -0.00041 -0.00148
Bi1 0.00077 0.00154 -0.00025
Bi2 0.00293 -0.00152 -0.00152
Bi3 0.00123 -0.00175 0.00706
Bi4 0.00074 0.00106 0.00190
Bi5 -0.00439 -0.00047 -0.00447
Bi6 0.10143 -0.09123 -0.06579

F4 moved by 0.00832 -0.01248 0.00001
F1 -0.00176 -0.00169 0.00007
F2 -0.00105 0.00017 -0.00040
F3 0.00074 -0.00058 -0.00018
F4 0.01206 0.04673 -0.01587
F5 -0.00124 0.00317 0.00013
F6 -0.00026 -0.00023 0.00033
F7 -0.00104 0.00027 0.00023
F8 -0.00186 -0.00460 -0.00425
F9 0.00220 0.00063 -0.00159
F10 0.00057 0.00003 0.00031
F11 0.00769 -0.00252 0.00424
F12 0.00069 0.00008 -0.00074
F13 0.00097 -0.00140 -0.00082
F14 -0.00089 -0.00005 -0.00059
F15 -0.00108 -0.00428 -0.00051
F16 0.00181 -0.00028 -0.00049
F17 0.00001 -0.00115 0.00006
F18 -0.00294 0.00237 0.00025
F19 -0.00167 -0.00129 0.00133
F20 0.00165 -0.00044 0.00017
F21 0.00046 -0.00072 0.00009
F22 0.00231 0.00436 -0.00150
F23 0.00251 -0.00964 -0.00053
F24 0.00033 0.00075 0.00053
F25 0.00156 -0.00013 -0.00117
F26 0.00104 -0.00111 -0.00162
F27 -0.00359 0.00005 0.00295
F28 0.00019 -0.00058 0.00028
F29 -0.00051 0.00044 0.00025
F30 -0.00037 0.00030 -0.00259
F31 0.00002 0.00114 0.00019
F32 0.00070 0.00097 -0.00025
F33 -0.00140 -0.00026 0.00010
F34 0.00039 0.00040 -0.00029
F35 0.00190 -0.00090 0.00058
F36 0.00053 -0.00011 -0.00100
F37 -0.00123 -0.00034 -0.00040
F38 0.00509 -0.00413 0.00040
F39 0.00062 -0.00136 0.00035
F40 -0.00073 -0.00042 0.00118
Sb1 -0.00896 0.00930 0.00396
Ta1 -0.00250 0.00154 0.00115
Bi1 0.00668 0.00498 0.00046
Bi2 0.00235 0.00076 0.00109
Bi3 -0.00337 -0.00495 0.00005
Bi4 -0.01803 -0.03433 0.01359
Bi5 0.00051 -0.00055 0.00062
Bi6 -0.00108 -0.00048 -0.00013

F4 moved by -0.00832 0.01248 -0.00001
F1 -0.00035 -0.00026 -0.00013
F2 -0.00047 -0.00033 -0.00051
F3 0.00064 -0.00050 -0.00022
F4 -0.01117 -0.04560 0.01402
F5 0.00153 -0.00237 -0.00100
F6 -0.00029 -0.00049 0.00021
F7 -0.00093 0.00078 0.00019
F8 -0.00018 0.00367 0.00681
F9 -0.00192 -0.00147 0.00070
F10 -0.00091 -0.00066 -0.00037
F11 -0.00939 0.00122 -0.00356
F12 -0.00094 0.00031 -0.00068
F13 -0.00009 0.00111 -0.00044
F14 -0.00023 0.00005 -0.00038
F15 0.00094 0.00411 0.00018
F16 0.00151 0.00028 -0.00118
F17 -0.00001 -0.00049 -0.00024
F18 0.00091 -0.00050 -0.00034
F19 -0.00030 0.00023 -0.00088
F20 0.00063 0.00104 0.00027
F21 0.00013 -0.00089 0.00013
F22 -0.00368 -0.00293 0.00230
F23 -0.00024 0.00935 0.00097
F24 0.00046 0.00096 0.00041
F25 0.00124 0.00013 -0.00180
F26 -0.00107 0.00111 -0.00177
F27 0.00326 0.00055 -0.00307
F28 0.00005 -0.00062 0.00016
F29 -0.00004 0.00028 0.00029
F30 0.00062 0.00090 0.00306
F31 0.00057 0.00047 0.00002
F32 0.00067 0.00011 -0.00015
F33 -0.00039 0.00025 0.00077
F34 -0.00039 0.00124 0.00011
F35 0.00034 0.00090 0.00090
F36 0.00061 0.00011 -0.00099
F37 -0.00028 0.00050 -0.00052
F38 -0.00408 0.00434 -0.00161
F39 0.00017 -0.00035 0.00059
F40 -0.00131 0.00133 0.00149
Sb1 0.00662 -0.00933 -0.00031
Ta1 -0.00056 -0.00153 0.00248
Bi1 -0.00259 -0.00496 -0.00384
Bi2 -0.00013 -0.00074 0.00169
Bi3 0.00513 0.00276 -0.00020
Bi4 0.01880 0.03492 -0.01310
Bi5 -0.00225 0.00101 -0.00059
Bi6 -0.00066 0.00001 0.00017

F4 moved by 0.00832 0.01248 0.00001
F1 0.00571 0.00823 -0.00284
F2 -0.00018 -0.00025 -0.00066
F3 0.00090 -0.00061 -0.00007
F4 -0.22506 -0.20486 0.10165
F5 0.00611 0.00455 0.00003
F6 -0.00018 -0.00055 0.00068
F7 -0.00054 0.00176 0.00061
F8 -0.00209 0.00318 0.00686
F9 0.00572 -0.00046 -0.00162
F10 0.00107 -0.00030 0.00034
F11 0.00143 -0.00308 0.00177
F12 0.00168 -0.00035 -0.00083
F13 -0.00051 -0.00058 -0.00055
F14 0.00016 0.00128 -0.00025
F15 0.00089 0.00619 0.00111
F16 0.00155 0.00070 -0.00131
F17 -0.00035 -0.00057 -0.00028
F18 0.00393 0.00460 0.00260
F19 0.00023 0.00174 -0.00234
F20 0.00253 0.00205 -0.00003
F21 0.00030 -0.00097 -0.00003
F22 -0.00082 -0.00083 0.00010
F23 -0.00298 0.00707 0.00148
F24 0.00081 0.00125 0.00037
F25 0.00114 0.00008 -0.00199
F26 -0.00112 0.00029 -0.00174
F27 0.00073 0.00058 -0.00166
F28 0.00055 -0.00064 0.00035
F29 -0.00005 0.00039 -0.00044
F30 -0.00065 0.00071 0.00152
F31 0.00003 0.00047 0.00028
F32 0.00052 -0.00002 -0.00072
F33 -0.00034 0.00075 0.00073
F34 -0.00010 0.00078 -0.00020
F35 0.00058 0.00058 0.00101
F36 0.00060 0.00036 -0.00132
F37 -0.00041 0.00086 -0.00016
F38 -0.00112 0.00060 -0.00067
F39 0.00040 -0.00057 0.00003
F40 -0.00084 0.00139 0.00163
Sb1 0.00570 -0.00467 -0.00026
Ta1 -0.00066 -0.00149 0.00341
Bi1 -0.00319 -0.01353 -0.00776
Bi2 -0.00179 -0.00512 0.00200
Bi3 -0.01274 0.00051 -0.00223
Bi4 0.21471 0.18715 -0.09952
Bi5 -0.00022 0.00123 0.00126
Bi6 -0.00204 0.00012 -0.00032

F4 moved by -0.00832 -0.01248 -0.00001
F1 -0.00779 -0.01012 0.00276
F2 -0.00134 0.00010 -0.00025
F3 0.00048 -0.00047 -0.00033
F4 0.20914 0.19221 -0.09446
F5 -0.00549 -0.00359 -0.00061
F6 -0.00037 -0.00017 -0.00014
F7 -0.00142 -0.00070 -0.00017
F8 0.00012 -0.00401 -0.00420
F9 -0.00551 -0.00034 0.00076
F10 -0.00139 -0.00032 -0.00039
F11 -0.00275 0.00169 -0.00089
F12 -0.00190 0.00072 -0.00060
F13 0.00139 0.00029 -0.00071
F14 -0.00127 -0.00127 -0.00071
F15 -0.00098 -0.00643 -0.00144
F16 0.00176 -0.00069 -0.00037
F17 0.00035 -0.00107 0.00010
F18 -0.00615 -0.00283 -0.00279
F19 -0.00218 -0.00280 0.00281
F20 -0.00028 -0.00147 0.00048
F21 0.00030 -0.00064 0.00024
F22 -0.00053 0.00208 0.00069
F23 0.00508 -0.00739 -0.00099
F24 -0.00002 0.00046 0.00057
F25 0.00165 -0.00008 -0.00100
F26 0.00108 -0.00029 -0.00164
F27 -0.00120 0.00006 0.00132
F28 -0.00031 -0.00056 0.00009
F29 -0.00049 0.00032 0.00097
F30 0.00087 0.00048 -0.00113
F31 0.00055 0.00115 -0.00007
F32 0.00086 0.00110 0.00030
F33 -0.00145 -0.00075 0.00013
F34 0.00009 0.00086 0.00001
F35 0.00163 -0.00057 0.00046
F36 0.00054 -0.00035 -0.00067
F37 -0.00113 -0.00071 -0.00074
F38 0.00194 -0.00026 -0.00060
F39 0.00040 -0.00116 0.00090
F40 -0.00118 -0.00048 0.00103
Sb1 -0.00792 0.00463 0.00385
Ta1 -0.00239 0.00148 0.00027
Bi1 0.00718 0.01353 0.00445
Bi2 0.00398 0.00507 0.00074
Bi3 0.01446 -0.00281 0.00211
Bi4 -0.19724 -0.17268 0.09063
Bi5 -0.00148 -0.00075 -0.00114
Bi6 0.00029 -0.00058 0.00035

F4 moved by -0.00267 0.00000 0.01476
F1 -0.00396 -0.00503 0.00076
F2 -0.00146 0.00045 0.00003
F3 0.00078 -0.00059 0.00005
F4 0.10496 0.08947 -0.08351
F5 0.00661 0.00428 -0.00087
F6 -0.00008 -0.00041 0.00092
F7 -0.00088 0.00014 0.00023
F8 -0.00058 0.00651 0.00700
F9 -0.00384 -0.00068 -0.00044
F10 -0.00061 -0.00021 -0.00015
F11 0.00210 -0.00151 -0.00002
F12 -0.00066 0.00035 -0.00118
F13 0.00039 0.00013 -0.00094
F14 -0.00084 -0.00017 -0.00079
F15 -0.00020 -0.00059 -0.00199
F16 0.00206 -0.00053 -0.00011
F17 0.00005 -0.00132 0.00034
F18 0.00016 0.00039 -0.00102
F19 -0.00235 -0.00309 0.00281
F20 0.00113 0.00056 -0.00028
F21 0.00014 -0.00087 0.00045
F22 -0.00282 -0.00066 -0.00097
F23 0.00161 0.00163 -0.00151
F24 0.00020 0.00059 0.00084
F25 0.00163 -0.00007 -0.00051
F26 -0.00022 0.00016 -0.00270
F27 -0.00378 -0.00552 0.00363
F28 0.00009 -0.00061 0.00040
F29 -0.00046 0.00040 0.00143
F30 0.00044 0.00241 0.00636
F31 0.00060 0.00075 0.00085
F32 0.00023 0.00026 0.00101
F33 -0.00038 0.00012 0.00110
F34 -0.00014 0.00100 0.00027
F35 0.00131 0.00005 0.00073
F36 0.00068 -0.00019 0.00013
F37 -0.00020 0.00062 -0.00031
F38 0.00172 -0.00083 -0.00125
F39 -0.00054 0.00005 0.00188
F40 -0.00114 0.00082 0.00125
Sb1 -0.00192 -0.00076 0.00436
Ta1 -0.00167 0.00096 -0.00152
Bi1 0.00004 -0.00157 0.00117
Bi2 0.00216 0.00137 0.00005
Bi3 0.00439 -0.00191 0.00439
Bi4 -0.10285 -0.08574 0.06662
Bi5 -0.00120 -0.00039 -0.00710
Bi6 -0.00074 -0.00025 -0.00189

F4 moved by 0.00267 0.00000 -0.01476
F1 0.00190 0.00313 -0.00085
F2 -0.00006 -0.00061 -0.00095
F3 0.00060 -0.00050 -0.00046
F4 -0.10833 -0.09289 0.08182
F5 -0.00624 -0.00343 0.00003
F6 -0.00047 -0.00031 -0.00038
F7 -0.00109 0.00091 0.00020
F8 -0.00143 -0.00762 -0.00454
F9 0.00406 -0.00015 -0.00047
F10 0.00028 -0.00041 0.00011
F11 -0.00353 0.00012 0.00090
F12 0.00043 0.00004 -0.00025
F13 0.00049 -0.00042 -0.00033
F14 -0.00028 0.00016 -0.00019
F15 0.00009 0.00061 0.00165
F16 0.00125 0.00053 -0.00156
F17 -0.00006 -0.00032 -0.00053
F18 -0.00219 0.00149 0.00093
F19 0.00036 0.00197 -0.00229
F20 0.00113 0.00002 0.00073
F21 0.00045 -0.00075 -0.00023
F22 0.00149 0.00203 0.00181
F23 0.00061 -0.00221 0.00197
F24 0.00059 0.00112 0.00009
F25 0.00116 0.00007 -0.00247
F26 0.00019 -0.00016 -0.00067
F27 0.00350 0.00638 -0.00395
F28 0.00015 -0.00059 0.00003
F29 -0.00009 0.00032 -0.00089
F30 -0.00020 -0.00112 -0.00577
F31 0.00000 0.00086 -0.00064
F32 0.00115 0.00080 -0.00141
F33 -0.00142 -0.00012 -0.00024
F34 0.00014 0.00065 -0.00045
F35 0.00091 -0.00004 0.00073
F36 0.00046 0.00019 -0.00212
F37 -0.00129 -0.00045 -0.00062
F38 -0.00086 0.00114 -0.00002
F39 0.00132 -0.00174 -0.00093
F40 -0.00089 0.00008 0.00142
Sb1 -0.00043 0.00077 -0.00070
Ta1 -0.00138 -0.00098 0.00517
Bi1 0.00402 0.00150 -0.00463
Bi2 0.00004 -0.00138 0.00275
Bi3 -0.00269 -0.00031 -0.00451
Bi4 0.10769 0.09099 -0.06639
Bi5 -0.00056 0.00086 0.00714
Bi6 -0.00099 -0.00021 0.00193

F5 moved by 0.00832 -0.01248 0.00001
F1 -0.00421 -0.00235 0.00467
F2 -0.00005 -0.00093 -0.00086
F3 0.00069 -0.00041 -0.00015
F4 -0.00305 0.00155 -0.00085
F5 -0.03088 0.02228 -0.03074
F6 -0.00020 -0.00038 0.00018
F7 -0.00124 0.00122 0.00029
F8 -0.00130 -0.00076 0.00130
F9 0.00051 -0.00085 -0.00004
F10 0.00024 -0.00056 -0.00034
F11 -0.00008 -0.00038 0.00022
F12 0.00450 -0.00043 -0.00236
F13 0.00127 -0.00076 -0.00084
F14 -0.00243 -0.00704 -0.00298
F15 -0.00033 -0.00003 -0.00015
F16 0.00189 -0.00019 -0.00047
F17 0.00000 -0.00088 -0.00007
F18 -0.00073 0.00037 -0.00011
F19 -0.00144 -0.00086 0.00012
F20 0.00116 -0.00134 0.00043
F21 0.00055 -0.00065 0.00014
F22 -0.00193 -0.00073 -0.00678
F23 0.01272 -0.00854 0.00371
F24 0.00033 0.00056 0.00058
F25 0.00145 -0.00011 -0.00136
F26 0.00106 -0.00119 -0.00164
F27 -0.00109 0.00143 -0.00045
F28 0.00083 -0.00078 0.00123
F29 -0.00039 0.00058 0.00014
F30 0.00251 0.00143 -0.00282
F31 -0.00041 0.00076 0.00150
F32 0.00060 0.00070 -0.00035
F33 -0.00107 -0.00022 0.00055
F34 0.00024 0.00035 -0.00032
F35 0.00200 -0.00085 0.00073
F36 0.00049 0.00002 -0.00091
F37 -0.00071 0.00005 -0.00188
F38 0.00218 -0.00545 -0.00090
F39 0.00072 -0.00122 0.00022
F40 -0.00129 0.00068 0.00129
Sb1 -0.00891 0.00957 0.00438
Ta1 -0.00230 0.00111 0.00162
Bi1 0.00415 0.00166 -0.00207
Bi2 0.00319 -0.00004 0.00390
Bi3 -0.00219 0.00100 0.00038
Bi4 0.02412 -0.00620 0.03086
Bi5 0.00061 -0.00125 0.00163
Bi6 -0.00180 0.00006 -0.00064

F5 moved by -0.00832 0.01248 -0.00001
F1 0.00219 0.00047 -0.00477
F2 -0.00147 0.00077 -0.00005
F3 0.00069 -0.00067 -0.00025
F4 0.00281 -0.00193 -0.00052
F5 0.03018 -0.02156 0.02827
F6 -0.00035 -0.00034 0.00036
F7 -0.00072 -0.00015 0.00014
F8 -0.00073 -0.00014 0.00137
F9 -0.00020 0.00002 -0.00088
F10 -0.00058 -0.00007 0.00029
F11 -0.00136 -0.00101 0.00063
F12 -0.00467 0.00083 0.00089
F13 -0.00039 0.00046 -0.00041
F14 0.00137 0.00731 0.00206
F15 0.00021 0.00003 -0.00019
F16 0.00142 0.00019 -0.00121
F17 0.00000 -0.00076 -0.00011
F18 -0.00130 0.00148 0.00002
F19 -0.00052 -0.00019 0.00031
F20 0.00111 0.00194 0.00000
F21 0.00004 -0.00097 0.00008
F22 0.00049 0.00207 0.00746
F23 -0.01082 0.00818 -0.00345
F24 0.00046 0.00115 0.00036
F25 0.00134 0.00011 -0.00161
F26 -0.00110 0.00120 -0.00176
F27 0.00077 -0.00082 0.00039
F28 -0.00057 -0.00043 -0.00078
F29 -0.00016 0.00014 0.00040
F30 -0.00231 -0.00025 0.00329
F31 0.00099 0.00085 -0.00127
F32 0.00078 0.00037 -0.00005
F33 -0.00072 0.00022 0.00032
F34 -0.00025 0.00129 0.00014
F35 0.00024 0.00085 0.00075
F36 0.00064 -0.00002 -0.00109
F37 -0.00080 0.00011 0.00098
F38 -0.00128 0.00559 -0.00037
F39 0.00008 -0.00049 0.00072
F40 -0.00075 0.00023 0.00138
Sb1 0.00658 -0.00960 -0.00074
Ta1 -0.00076 -0.00112 0.00202
Bi1 -0.00007 -0.00165 -0.00134
Bi2 -0.00097 0.00005 -0.00113
Bi3 0.00394 -0.00320 -0.00051
Bi4 -0.02121 0.00828 -0.02922
Bi5 -0.00234 0.00171 -0.00159
Bi6 0.00006 -0.00052 0.00067

F5 moved by 0.00832 0.01248 0.00001
F1 0.00159 0.00428 -0.00996
F2 -0.00126 0.00068 0.00003
F3 0.00079 -0.00071 -0.00003
F4 0.00704 0.00277 0.00738
F5 -0.06221 -0.04338 -0.09483
F6 -0.00021 -0.00033 0.00052
F7 0.00149 0.00185 0.00236
F8 -0.00053 0.00067 0.00190
F9 0.00118 -0.00042 -0.00032
F10 -0.00059 -0.00058 -0.00043
F11 0.00047 -0.00075 0.00052
F12 0.00298 -0.00156 -0.00216
F13 0.00055 0.00035 -0.00072
F14 0.00048 0.00933 0.00240
F15 0.00049 0.00095 -0.00028
F16 0.00143 0.00004 -0.00088
F17 0.00005 -0.00073 -0.00003
F18 -0.00087 0.00207 0.00031
F19 -0.00005 0.00065 0.00007
F20 0.00017 -0.00029 0.00031
F21 0.00053 -0.00074 0.00014
F22 -0.00188 -0.00058 0.00307
F23 -0.00087 -0.00141 -0.00058
F24 0.00007 0.00058 0.00063
F25 0.00147 0.00006 -0.00153
F26 -0.00020 0.00043 -0.00149
F27 -0.00060 -0.00118 0.00069
F28 0.00030 -0.00076 0.00037
F29 -0.00034 0.00016 0.00059
F30 0.00211 -0.00002 -0.00274
F31 -0.00020 0.00100 -0.00107
F32 0.00075 0.00066 -0.00025
F33 -0.00064 0.00045 0.00018
F34 -0.00026 0.00117 0.00020
F35 0.00031 0.00017 0.00014
F36 0.00070 0.00022 -0.00082
F37 -0.00221 -0.00037 0.00177
F38 -0.00122 0.00392 -0.00063
F39 0.00036 -0.00105 0.00037
F40 -0.00062 0.00062 0.00126
Sb1 0.00146 -0.00190 0.00237
Ta1 -0.00099 -0.00039 0.00142
Bi1 -0.00186 -0.00547 -0.00133
Bi2 -0.00164 -0.00438 -0.00369
Bi3 -0.00142 0.00020 0.00052
Bi4 0.05330 0.03202 0.09483
Bi5 0.00161 0.00189 0.00030
Bi6 -0.00103 -0.00014 -0.00087

F5 moved by -0.00832 -0.01248 -0.00001
F1 -0.00362 -0.00607 0.00971
F2 -0.00027 -0.00083 -0.00093
F3 0.00059 -0.00037 -0.00037
F4 -0.00761 -0.00332 -0.00903
F5 0.06251 0.04297 0.09552
F6 -0.00034 -0.00038 0.00001
F7 -0.00337 -0.00078 -0.00187
F8 -0.00150 -0.00158 0.00076
F9 -0.00088 -0.00041 -0.00059
F10 0.00025 -0.00005 0.00036
F11 -0.00193 -0.00063 0.00033
F12 -0.00321 0.00192 0.00073
F13 0.00034 -0.00064 -0.00055
F14 -0.00161 -0.00897 -0.00330
F15 -0.00061 -0.00095 -0.00005
F16 0.00188 -0.00004 -0.00079
F17 -0.00005 -0.00091 -0.00015
F18 -0.00118 -0.00022 -0.00041
F19 -0.00190 -0.00170 0.00036
F20 0.00207 0.00086 0.00013
F21 0.00006 -0.00087 0.00007
F22 0.00051 0.00196 -0.00225
F23 0.00317 0.00081 0.00105
F24 0.00072 0.00113 0.00031
F25 0.00132 -0.00006 -0.00145
F26 0.00018 -0.00043 -0.00190
F27 0.00029 0.00180 -0.00072
F28 -0.00006 -0.00044 0.00007
F29 -0.00020 0.00056 -0.00005
F30 -0.00189 0.00124 0.00320
F31 0.00080 0.00060 0.00129
F32 0.00064 0.00043 -0.00016
F33 -0.00116 -0.00045 0.00067
F34 0.00025 0.00048 -0.00038
F35 0.00192 -0.00017 0.00133
F36 0.00043 -0.00022 -0.00118
F37 0.00067 0.00052 -0.00265
F38 0.00213 -0.00372 -0.00064
F39 0.00043 -0.00065 0.00057
F40 -0.00140 0.00029 0.00141
Sb1 -0.00385 0.00193 0.00131
Ta1 -0.00206 0.00038 0.00222
Bi1 0.00592 0.00550 -0.00204
Bi2 0.00382 0.00439 0.00642
Bi3 0.00323 -0.00241 -0.00066
Bi4 -0.05141 -0.02876 -0.09639
Bi5 -0.00335 -0.00140 -0.00022
Bi6 -0.00070 -0.00032 0.00090

F5 moved by -0.00267 0.00000 0.01476
F1 -0.00715 -0.01122 0.00972
F2 -0.00115 0.00049 -0.00001
F3 0.00104 -0.00072 0.00048
F4 -0.00009 -0.00115 -0.00222
F5 -0.09096 -0.03367 -0.25383
F6 -0.00014 -0.00056 0.00124
F7 0.00134 0.00257 0.00163
F8 -0.00071 -0.00001 0.00191
F9 0.00042 -0.00017 -0.00147
F10 -0.00083 -0.00028 0.00016
F11 -0.00045 -0.00076 0.00044
F12 -0.00341 0.00061 -0.00057
F13 0.00043 -0.00020 -0.00139
F14 -0.00016 0.00346 -0.00147
F15 -0.00038 0.00012 -0.00119
F16 0.00237 0.00005 0.00060
F17 -0.00010 -0.00086 0.00035
F18 -0.00012 -0.00001 -0.00032
F19 -0.00079 -0.00014 -0.00012
F20 0.00123 0.00075 -0.00063
F21 0.00036 -0.00083 0.00032
F22 0.00110 0.00311 0.00483
F23 0.00348 -0.00220 -0.00228
F24 -0.00001 0.00019 0.00120
F25 0.00164 -0.00004 -0.00046
F26 -0.00008 0.00033 -0.00266
F27 0.00027 -0.00032 -0.00082
F28 0.00105 -0.00103 0.00102
F29 -0.00004 0.00060 0.00254
F30 -0.00600 0.00053 0.00478
F31 -0.00070 -0.00139 0.00558
F32 0.00008 0.00008 0.00087
F33 -0.00082 -0.00040 0.00215
F34 -0.00046 0.00143 0.00093
F35 0.00056 0.00015 -0.00051
F36 0.00083 0.00028 0.00013
F37 -0.00105 0.00290 0.00418
F38 0.00072 -0.00033 -0.00203
F39 -0.00068 0.00041 0.00160
F40 -0.00157 0.00055 0.00179
Sb1 -0.00185 0.00065 0.00797
Ta1 -0.00094 -0.00094 -0.00291
Bi1 0.00677 0.00410 -0.00448
Bi2 -0.00193 -0.00776 -0.00187
Bi3 0.00105 -0.00122 0.00199
Bi4 0.09595 0.04190 0.23872
Bi5 0.00389 0.00033 -0.01271
Bi6 -0.00204 0.00063 -0.00320

F5 moved by 0.00267 0.00000 -0.01476
F1 0.00535 0.00979 -0.01015
F2 -0.00036 -0.00065 -0.00092
F3 0.00034 -0.00036 -0.00089
F4 -0.00024 0.00067 0.00096
F5 0.10006 0.03725 0.26783
F6 -0.00041 -0.00015 -0.00071
F7 -0.00326 -0.00148 -0.00121
F8 -0.00133 -0.00091 0.00076
F9 -0.00013 -0.00065 0.00055
F10 0.00051 -0.00034 -0.00019
F11 -0.00101 -0.00062 0.00042
F12 0.00319 -0.00020 -0.00083
F13 0.00045 -0.00008 0.00012
F14 -0.00098 -0.00352 0.00043
F15 0.00027 -0.00012 0.00089
F16 0.00094 -0.00005 -0.00227
F17 0.00009 -0.00078 -0.00053
F18 -0.00194 0.00190 0.00024
F19 -0.00118 -0.00092 0.00054
F20 0.00103 -0.00017 0.00109
F21 0.00023 -0.00079 -0.00011
F22 -0.00242 -0.00198 -0.00419
F23 -0.00124 0.00169 0.00283
F24 0.00081 0.00153 -0.00027
F25 0.00115 0.00004 -0.00253
F26 0.00006 -0.00034 -0.00071
F27 -0.00054 0.00086 0.00097
F28 -0.00080 -0.00018 -0.00059
F29 -0.00051 0.00012 -0.00201
F30 0.00608 0.00068 -0.00431
F31 0.00129 0.00289 -0.00522
F32 0.00129 0.00100 -0.00127
F33 -0.00097 0.00041 -0.00131
F34 0.00046 0.00020 -0.00112
F35 0.00167 -0.00014 0.00197
F36 0.00031 -0.00028 -0.00213
F37 -0.00047 -0.00263 -0.00494
F38 0.00015 0.00068 0.00079
F39 0.00146 -0.00211 -0.00066
F40 -0.00045 0.00035 0.00088
Sb1 -0.00050 -0.00066 -0.00436
Ta1 -0.00212 0.00094 0.00658
Bi1 -0.00280 -0.00416 0.00107
Bi2 0.00413 0.00771 0.00471
Bi3 0.00076 -0.00103 -0.00219
Bi4 -0.10314 -0.04243 -0.25399
Bi5 -0.00559 0.00014 0.01272
Bi6 0.00030 -0.00108 0.00326

F6 moved by 0.00832 -0.01248 0.00001
F1 -0.00156 -0.00174 0.00045
F2 0.00171 -0.00505 -0.01005
F3 0.00801 -0.00364 0.00788
F4 -0.00001 0.00000 -0.00054
F5 0.00022 0.00039 -0.00020
F6 -0.06246 0.04183 -0.09103
F7 -0.00050 -0.00057 0.00078
F8 0.00136 -0.00181 0.00342
F9 0.00007 -0.00021 -0.00014
F10 0.00180 0.00030 -0.00302
F11 -0.00121 -0.00098 -0.00114
F12 -0.00004 0.00006 -0.00077
F13 0.00026 -0.00038 -0.00040
F14 -0.00031 -0.00045 -0.00072
F15 0.00006 -0.00023 0.00002
F16 0.00072 -0.00003 -0.00177
F17 -0.00179 -0.00495 0.00001
F18 -0.00259 0.00147 0.00232
F19 -0.00060 -0.00069 0.00014
F20 0.00113 0.00052 0.00012
F21 -0.00119 0.00035 0.00338
F22 -0.00048 0.00064 0.00046
F23 0.00078 0.00001 0.00038
F24 -0.00202 0.00243 -0.00040
F25 0.00132 -0.00031 -0.00152
F26 0.00005 -0.00007 -0.00169
F27 -0.00001 0.00048 0.00011
F28 -0.00016 0.00087 0.00117
F29 0.00072 0.00033 0.00035
F30 -0.00026 0.00084 -0.00014
F31 0.00156 0.00082 0.00018
F32 0.00383 0.00235 -0.00172
F33 0.00027 -0.00953 0.00340
F34 0.00035 0.00034 -0.00027
F35 0.00094 -0.00002 0.00076
F36 0.00114 -0.00097 -0.00112
F37 -0.00061 -0.00107 -0.00011
F38 0.00050 0.00004 -0.00055
F39 -0.00051 -0.00023 0.00054
F40 -0.00004 -0.00078 0.00120
Sb1 -0.00075 0.00022 0.00142
Ta1 0.00137 0.00252 0.00293
Bi1 -0.00070 0.00472 -0.00707
Bi2 -0.00274 0.00542 0.00174
Bi3 0.00336 -0.00296 0.00030
Bi4 0.00071 0.00100 -0.00099
Bi5 -0.00302 -0.00109 0.00070
Bi6 0.05133 -0.03016 0.09118

F6 moved by -0.00832 0.01248 -0.00001
F1 -0.00049 -0.00013 -0.00054
F2 -0.00321 0.00483 0.00898
F3 -0.00695 0.00272 -0.00851
F4 -0.00023 -0.00038 -0.00088
F5 0.00009 0.00044 -0.00072
F6 0.06189 -0.04130 0.09304
F7 -0.00146 0.00164 -0.00035
F8 -0.00331 0.00087 -0.00070
F9 0.00023 -0.00061 -0.00078
F10 -0.00216 -0.00095 0.00298
F11 -0.00024 -0.00039 0.00199
F12 -0.00019 0.00032 -0.00066
F13 0.00062 0.00009 -0.00086
F14 -0.00081 0.00045 -0.00025
F15 -0.00018 0.00023 -0.00035
F16 0.00259 0.00004 0.00009
F17 0.00181 0.00343 -0.00019
F18 0.00052 0.00040 -0.00238
F19 -0.00136 -0.00036 0.00029
F20 0.00112 0.00007 0.00032
F21 0.00187 -0.00196 -0.00318
F22 -0.00097 0.00075 0.00039
F23 0.00148 -0.00059 0.00006
F24 0.00287 -0.00069 0.00138
F25 0.00148 0.00031 -0.00146
F26 -0.00008 0.00007 -0.00169
F27 -0.00032 0.00015 -0.00017
F28 0.00042 -0.00206 -0.00071
F29 -0.00127 0.00038 0.00019
F30 0.00049 0.00037 0.00057
F31 -0.00097 0.00079 0.00004
F32 -0.00244 -0.00125 0.00130
F33 -0.00206 0.00916 -0.00247
F34 -0.00035 0.00130 0.00009
F35 0.00129 0.00002 0.00071
F36 -0.00001 0.00097 -0.00088
F37 -0.00091 0.00123 -0.00081
F38 0.00038 0.00025 -0.00071
F39 0.00129 -0.00147 0.00040
F40 -0.00198 0.00169 0.00147
Sb1 -0.00160 -0.00021 0.00223
Ta1 -0.00447 -0.00257 0.00074
Bi1 0.00473 -0.00472 0.00363
Bi2 0.00495 -0.00544 0.00104
Bi3 -0.00159 0.00072 -0.00040
Bi4 0.00107 0.00121 0.00085
Bi5 0.00132 0.00155 -0.00066
Bi6 -0.05293 0.02866 -0.09244

F6 moved by 0.00832 0.01248 0.00001
F1 -0.00028 -0.00004 -0.00046
F2 -0.00392 0.00134 0.00409
F3 -0.00231 -0.00223 -0.00044
F4 -0.00011 -0.00032 -0.00064
F5 0.00022 0.00043 -0.00054
F6 -0.03471 -0.02306 -0.03388
F7 -0.00127 0.00083 0.00019
F8 -0.00128 -0.00121 0.00143
F9 0.00004 -0.00064 -0.00055
F10 0.00215 -0.00117 -0.00307
F11 -0.00153 -0.00051 0.00222
F12 -0.00021 0.00002 -0.00087
F13 0.00059 0.00017 -0.00076
F14 -0.00073 0.00022 -0.00036
F15 -0.00013 -0.00003 -0.00006
F16 0.00244 0.00070 -0.00072
F17 0.00253 0.00602 -0.00072
F18 -0.00098 0.00093 -0.00155
F19 -0.00126 -0.00075 0.00018
F20 0.00140 0.00059 0.00003
F21 -0.00082 0.00105 -0.00813
F22 -0.00047 0.00054 0.00045
F23 0.00105 0.00003 0.00034
F24 0.01349 0.00940 0.00495
F25 0.00231 0.00099 -0.00115
F26 0.00004 0.00011 -0.00170
F27 0.00054 0.00046 0.00099
F28 -0.00079 -0.00167 -0.00019
F29 0.00012 0.00079 0.00068
F30 0.00051 0.00084 -0.00010
F31 0.00100 0.00047 -0.00009
F32 0.00524 0.00116 -0.00187
F33 -0.00289 0.00705 -0.00212
F34 0.00051 0.00122 -0.00019
F35 0.00129 0.00017 0.00099
F36 0.00029 0.00001 -0.00097
F37 -0.00047 0.00064 -0.00051
F38 0.00049 0.00017 -0.00061
F39 0.00039 0.00066 0.00071
F40 -0.00148 0.00079 0.00122
Sb1 -0.00177 -0.00089 0.00169
Ta1 -0.01028 -0.01126 0.00423
Bi1 0.00418 0.00010 0.00090
Bi2 0.00325 -0.00162 0.00095
Bi3 0.00253 0.00062 0.00144
Bi4 -0.00011 0.00080 -0.00077
Bi5 -0.00410 -0.00195 0.00056
Bi6 0.02533 0.00804 0.03477

F6 moved by -0.00832 -0.01248 -0.00001
F1 -0.00176 -0.00182 0.00037
F2 0.00243 -0.00147 -0.00501
F3 0.00369 0.00114 0.00009
F4 -0.00013 -0.00006 -0.00078
F5 0.00008 0.00039 -0.00037
F6 0.03322 0.02238 0.03307
F7 -0.00070 0.00022 0.00025
F8 -0.00076 0.00029 0.00123
F9 0.00026 -0.00019 -0.00037
F10 -0.00252 0.00057 0.00304
F11 0.00007 -0.00087 -0.00135
F12 -0.00003 0.00037 -0.00056
F13 0.00029 -0.00046 -0.00050
F14 -0.00039 -0.00022 -0.00061
F15 0.00002 0.00003 -0.00027
F16 0.00088 -0.00070 -0.00094
F17 -0.00252 -0.00751 0.00053
F18 -0.00106 0.00093 0.00148
F19 -0.00071 -0.00031 0.00026
F20 0.00086 0.00000 0.00041
F21 0.00142 -0.00262 0.00817
F22 -0.00098 0.00085 0.00039
F23 0.00121 -0.00061 0.00011
F24 -0.01307 -0.00790 -0.00424
F25 0.00047 -0.00101 -0.00185
F26 -0.00007 -0.00011 -0.00168
F27 -0.00085 0.00018 -0.00103
F28 0.00104 0.00049 0.00063
F29 -0.00066 -0.00007 -0.00014
F30 -0.00027 0.00037 0.00054
F31 -0.00040 0.00115 0.00030
F32 -0.00378 -0.00009 0.00143
F33 0.00116 -0.00730 0.00303
F34 -0.00052 0.00043 0.00001
F35 0.00094 -0.00017 0.00047
F36 0.00084 -0.00002 -0.00102
F37 -0.00103 -0.00047 -0.00040
F38 0.00040 0.00011 -0.00066
F39 0.00041 -0.00238 0.00023
F40 -0.00054 0.00011 0.00145
Sb1 -0.00058 0.00089 0.00196
Ta1 0.00725 0.01128 -0.00058
Bi1 -0.00011 -0.00011 -0.00428
Bi2 -0.00101 0.00161 0.00179
Bi3 -0.00075 -0.00281 -0.00158
Bi4 0.00188 0.00140 0.00063
Bi5 0.00234 0.00240 -0.00051
Bi6 -0.02595 -0.00829 -0.03313

F6 moved by -0.00267 0.00000 0.01476
F1 -0.00142 -0.00152 0.00039
F2 -0.00707 0.01022 0.00914
F3 0.00110 0.00017 -0.00198
F4 0.00028 0.00001 -0.00003
F5 0.00028 0.00062 0.00051
F6 -0.09164 0.03005 -0.24762
F7 -0.00067 0.00006 0.00082
F8 0.00123 -0.00248 0.00268
F9 0.00035 -0.00068 0.00181
F10 -0.00637 -0.00029 0.00455
F11 -0.00182 0.00199 0.00671
F12 -0.00076 0.00064 0.00036
F13 0.00027 -0.00031 0.00040
F14 -0.00046 0.00038 0.00133
F15 0.00017 -0.00029 0.00095
F16 0.00040 -0.00021 -0.00293
F17 0.00067 0.00051 -0.00149
F18 -0.00134 -0.00210 0.00485
F19 -0.00155 -0.00064 0.00071
F20 0.00010 -0.00094 0.00130
F21 0.00188 -0.00398 0.00556
F22 -0.00067 0.00073 0.00062
F23 0.00072 0.00036 0.00095
F24 0.00370 0.00354 -0.00260
F25 0.00117 -0.00039 -0.00305
F26 0.00007 0.00001 -0.00117
F27 0.00071 0.00072 0.00072
F28 0.00076 0.00014 -0.00007
F29 -0.00006 0.00010 -0.00083
F30 -0.00050 0.00056 0.00050
F31 0.00063 0.00084 0.00011
F32 -0.00251 0.00017 -0.00017
F33 -0.00050 -0.00346 -0.00061
F34 0.00025 0.00051 -0.00080
F35 0.00147 -0.00008 0.00186
F36 0.00020 -0.00015 -0.00204
F37 0.00012 0.00102 -0.00072
F38 0.00042 0.00008 -0.00007
F39 0.00037 -0.00124 -0.00037
F40 -0.00084 0.00009 0.00099
Sb1 -0.00049 0.00063 -0.00205
Ta1 -0.00236 -0.00129 0.00994
Bi1 -0.00106 0.00806 -0.00489
Bi2 0.00587 -0.00397 -0.00158
Bi3 0.00614 -0.00133 -0.01349
Bi4 -0.00035 0.00023 -0.00323
Bi5 -0.00050 0.00035 0.00211
Bi6 0.09363 -0.03746 0.23193

F6 moved by 0.00267 0.00000 -0.01476
F1 -0.00062 -0.00034 -0.00049
F2 0.00579 -0.01079 -0.01037
F3 0.00021 -0.00116 0.00175
F4 -0.00052 -0.00039 -0.00140
F5 0.00002 0.00021 -0.00143
F6 0.09982 -0.03323 0.26247
F7 -0.00130 0.00100 -0.00038
F8 -0.00322 0.00154 -0.00002
F9 -0.00005 -0.00015 -0.00273
F10 0.00587 -0.00034 -0.00457
F11 0.00037 -0.00324 -0.00569
F12 0.00052 -0.00026 -0.00179
F13 0.00062 0.00003 -0.00167
F14 -0.00066 -0.00039 -0.00232
F15 -0.00029 0.00029 -0.00129
F16 0.00291 0.00021 0.00125
F17 -0.00070 -0.00223 0.00133
F18 -0.00071 0.00383 -0.00478
F19 -0.00040 -0.00041 -0.00028
F20 0.00215 0.00152 -0.00085
F21 -0.00115 0.00266 -0.00556
F22 -0.00079 0.00066 0.00022
F23 0.00154 -0.00094 -0.00052
F24 -0.00295 -0.00192 0.00367
F25 0.00164 0.00040 0.00010
F26 -0.00009 -0.00001 -0.00223
F27 -0.00104 -0.00009 -0.00079
F28 -0.00045 -0.00127 0.00072
F29 -0.00050 0.00061 0.00137
F30 0.00075 0.00064 -0.00004
F31 -0.00004 0.00078 0.00011
F32 0.00390 0.00089 -0.00021
F33 -0.00131 0.00352 0.00141
F34 -0.00024 0.00113 0.00061
F35 0.00076 0.00008 -0.00039
F36 0.00095 0.00015 0.00007
F37 -0.00165 -0.00089 -0.00018
F38 0.00046 0.00021 -0.00120
F39 0.00042 -0.00047 0.00132
F40 -0.00120 0.00082 0.00167
Sb1 -0.00186 -0.00064 0.00572
Ta1 -0.00069 0.00132 -0.00634
Bi1 0.00510 -0.00801 0.00158
Bi2 -0.00373 0.00402 0.00432
Bi3 -0.00432 -0.00089 0.01331
Bi4 0.00211 0.00197 0.00312
Bi5 -0.00120 0.00015 -0.00213
Bi6 -0.10425 0.03940 -0.24648

F7 moved by 0.00832 -0.01248 0.00001
F1 -0.00079 -0.00015 -0.00008
F2 0.00872 -0.00864 -0.00442
F3 -0.00067 -0.00410 0.00567
F4 -0.00065 -0.00077 -0.00043
F5 -0.00023 0.00100 -0.00092
F6 0.00042 -0.00132 0.00098
F7 -0.18641 0.24764 0.07312
F8 -0.00079 -0.00059 0.00078
F9 0.00101 -0.00162 0.00013
F10 -0.00017 -0.00073 -0.00044
F11 -0.00034 -0.00084 0.00039
F12 0.00127 -0.00195 -0.00338
F13 0.00251 0.00098 -0.00152
F14 0.00390 -0.00332 0.00017
F15 -0.00067 -0.00009 0.00116
F16 0.00209 -0.00010 -0.00035
F17 0.00018 -0.00021 0.00017
F18 -0.00060 0.00009 0.00025
F19 -0.00043 -0.00318 -0.00107
F20 0.00144 -0.00072 0.00059
F21 0.00651 -0.00634 0.00363
F22 -0.00097 0.00066 0.00019
F23 0.00196 -0.00016 0.00029
F24 -0.00001 -0.00046 0.00098
F25 0.00203 0.00092 -0.00005
F26 0.00005 0.00024 -0.00213
F27 -0.00005 0.00023 0.00005
F28 0.00118 -0.00779 0.00112
F29 -0.00051 0.00060 -0.00019
F30 0.00050 0.00017 0.00018
F31 -0.00112 0.00077 -0.00005
F32 0.00089 -0.00039 -0.00057
F33 -0.00061 -0.00007 -0.00020
F34 -0.00089 0.00130 0.00002
F35 0.00244 -0.00016 0.00114
F36 0.00121 -0.00022 -0.00276
F37 0.00217 0.00380 -0.00227
F38 0.00034 0.00038 -0.00071
F39 0.00175 -0.00176 0.00007
F40 -0.00118 0.00112 0.00086
Sb1 -0.00498 -0.00124 0.00234
Ta1 -0.00175 -0.00083 -0.00064
Bi1 0.00184 -0.00084 -0.00032
Bi2 0.16956 -0.23281 -0.06583
Bi3 -0.00209 0.00339 0.00056
Bi4 0.00178 0.00048 0.00019
Bi5 -0.00182 -0.00070 0.00217
Bi6 -0.00802 0.01837 -0.00883

F7 moved by -0.00832 0.01248 -0.00001
F1 -0.00124 -0.00171 0.00000
F2 -0.01022 0.00845 0.00350
F3 0.00199 0.00308 -0.00604
F4 0.00043 0.00039 -0.00100
F5 0.00059 -0.00016 0.00006
F6 -0.00097 0.00060 -0.00043
F7 0.19897 -0.26529 -0.07992
F8 -0.00125 -0.00033 0.00190
F9 -0.00071 0.00081 -0.00107
F10 -0.00016 0.00010 0.00038
F11 -0.00111 -0.00054 0.00046
F12 -0.00153 0.00234 0.00191
F13 -0.00164 -0.00126 0.00026
F14 -0.00532 0.00339 -0.00148
F15 0.00058 0.00007 -0.00144
F16 0.00121 0.00010 -0.00133
F17 -0.00018 -0.00143 -0.00036
F18 -0.00142 0.00175 -0.00036
F19 -0.00141 0.00236 0.00148
F20 0.00081 0.00131 -0.00015
F21 -0.00568 0.00462 -0.00330
F22 -0.00048 0.00073 0.00066
F23 0.00030 -0.00043 0.00014
F24 0.00077 0.00215 -0.00003
F25 0.00070 -0.00094 -0.00300
F26 -0.00008 -0.00024 -0.00125
F27 -0.00028 0.00040 -0.00011
F28 -0.00096 0.00641 -0.00069
F29 -0.00004 0.00011 0.00074
F30 -0.00025 0.00104 0.00025
F31 0.00173 0.00084 0.00026
F32 0.00049 0.00148 0.00018
F33 -0.00119 0.00006 0.00107
F34 0.00090 0.00033 -0.00020
F35 -0.00023 0.00015 0.00033
F36 0.00007 0.00017 0.00107
F37 -0.00378 -0.00383 0.00141
F38 0.00054 -0.00009 -0.00055
F39 -0.00098 0.00008 0.00088
F40 -0.00086 -0.00021 0.00182
Sb1 0.00272 0.00126 0.00131
Ta1 -0.00125 0.00084 0.00437
Bi1 0.00218 0.00086 -0.00314
Bi2 -0.18195 0.25176 0.07584
Bi3 0.00388 -0.00564 -0.00067
Bi4 -0.00006 0.00173 -0.00037
Bi5 0.00005 0.00114 -0.00215
Bi6 0.00631 -0.01877 0.00873

F7 moved by 0.00832 0.01248 0.00001
F1 -0.00193 -0.00213 0.00047
F2 -0.00497 0.00355 0.00115
F3 0.00010 0.00321 -0.00584
F4 0.00080 0.00071 -0.00081
F5 0.00270 0.00162 0.00298
F6 -0.00078 0.00009 -0.00004
F7 0.04669 -0.09599 -0.02469
F8 -0.00106 -0.00012 0.00141
F9 -0.00024 -0.00012 -0.00075
F10 -0.00023 -0.00012 0.00008
F11 -0.00089 -0.00074 0.00041
F12 -0.00099 0.00108 0.00050
F13 0.00121 -0.00040 -0.00107
F14 -0.00162 -0.00301 0.00000
F15 -0.00045 0.00024 -0.00263
F16 0.00226 0.00003 -0.00029
F17 -0.00002 -0.00131 0.00008
F18 -0.00153 0.00145 0.00001
F19 -0.00475 0.00517 0.00162
F20 0.00126 0.00069 0.00013
F21 -0.00131 -0.00048 -0.00046
F22 -0.00081 0.00108 0.00082
F23 0.00177 -0.00107 0.00004
F24 0.00141 0.00235 0.00007
F25 0.00476 0.00084 0.00176
F26 0.00016 -0.00002 -0.00165
F27 -0.00020 0.00038 -0.00011
F28 -0.00113 0.00426 -0.00019
F29 0.00007 0.00055 0.00010
F30 0.00055 0.00132 0.00043
F31 0.00133 0.00162 0.00012
F32 0.00097 0.00143 0.00009
F33 -0.00115 -0.00009 0.00064
F34 0.00027 0.00105 0.00012
F35 0.00124 0.00009 0.00078
F36 -0.00302 -0.00005 0.00196
F37 0.00590 -0.00103 -0.00379
F38 0.00094 0.00032 -0.00082
F39 0.00125 -0.00132 0.00024
F40 -0.00099 -0.00010 0.00137
Sb1 -0.00287 -0.00005 0.00243
Ta1 -0.00505 0.00000 -0.00159
Bi1 0.00370 0.00089 -0.00167
Bi2 -0.04495 0.08821 0.02512
Bi3 0.00232 -0.00236 -0.00026
Bi4 -0.00056 0.00094 -0.00233
Bi5 -0.00530 -0.00419 0.00033
Bi6 0.00515 -0.00841 0.00373

F7 moved by -0.00832 -0.01248 -0.00001
F1 -0.00010 0.00028 -0.00056
F2 0.00353 -0.00376 -0.00209
F3 0.00128 -0.00431 0.00556
F4 -0.00105 -0.00111 -0.00062
F5 -0.00246 -0.00081 -0.00397
F6 0.00023 -0.00081 0.00058
F7 -0.04715 0.09743 0.02477
F8 -0.00097 -0.00079 0.00125
F9 0.00055 -0.00071 -0.00016
F10 -0.00010 -0.00051 -0.00013
F11 -0.00056 -0.00064 0.00044
F12 0.00076 -0.00070 -0.00194
F13 -0.00032 0.00011 -0.00020
F14 0.00051 0.00296 -0.00101
F15 0.00032 -0.00024 0.00228
F16 0.00106 -0.00003 -0.00138
F17 0.00001 -0.00034 -0.00026
F18 -0.00051 0.00041 -0.00010
F19 0.00270 -0.00599 -0.00117
F20 0.00100 -0.00011 0.00031
F21 0.00189 -0.00112 0.00068
F22 -0.00064 0.00030 0.00002
F23 0.00048 0.00051 0.00041
F24 -0.00062 -0.00064 0.00087
F25 -0.00189 -0.00081 -0.00469
F26 -0.00018 0.00002 -0.00173
F27 -0.00013 0.00024 0.00005
F28 0.00140 -0.00557 0.00061
F29 -0.00062 0.00017 0.00044
F30 -0.00031 -0.00012 0.00001
F31 -0.00074 0.00000 0.00010
F32 0.00041 -0.00036 -0.00049
F33 -0.00064 0.00009 0.00022
F34 -0.00028 0.00059 -0.00030
F35 0.00100 -0.00009 0.00069
F36 0.00414 0.00001 -0.00388
F37 -0.00749 0.00123 0.00292
F38 -0.00005 -0.00005 -0.00044
F39 -0.00046 -0.00038 0.00070
F40 -0.00104 0.00101 0.00129
Sb1 0.00051 0.00006 0.00121
Ta1 0.00200 0.00002 0.00521
Bi1 0.00034 -0.00089 -0.00172
Bi2 0.04576 -0.08852 -0.02208
Bi3 -0.00055 0.00017 0.00011
Bi4 0.00232 0.00124 0.00220
Bi5 0.00357 0.00462 -0.00031
Bi6 -0.00693 0.00800 -0.00372

F7 moved by -0.00267 0.00000 0.01476
F1 -0.00077 -0.00084 0.00051
F2 -0.00301 0.00166 0.00002
F3 0.00102 -0.00714 0.00563
F4 0.00018 -0.00003 -0.00066
F5 0.00174 0.00133 0.00084
F6 0.00017 -0.00063 0.00089
F7 0.06872 -0.08553 -0.05884
F8 -0.00150 -0.00088 0.00272
F9 -0.00013 -0.00024 -0.00087
F10 -0.00003 -0.00002 0.00110
F11 -0.00100 -0.00069 0.00076
F12 -0.00150 0.00253 0.00178
F13 -0.00113 -0.00056 -0.00016
F14 0.00483 -0.00370 -0.00106
F15 0.00026 -0.00143 0.00529
F16 0.00201 0.00002 -0.00003
F17 0.00060 -0.00063 0.00011
F18 -0.00054 0.00047 0.00017
F19 -0.00034 -0.00255 -0.00266
F20 0.00134 0.00061 0.00015
F21 0.00133 -0.00121 -0.00069
F22 -0.00075 0.00084 0.00082
F23 0.00120 -0.00044 0.00027
F24 0.00028 0.00044 0.00053
F25 0.00216 0.00025 -0.00184
F26 -0.00007 -0.00010 -0.00113
F27 -0.00009 0.00028 0.00047
F28 0.00000 -0.00018 -0.00134
F29 -0.00039 0.00027 0.00085
F30 -0.00020 0.00050 -0.00050
F31 0.00018 0.00056 -0.00016
F32 0.00073 0.00084 -0.00024
F33 -0.00116 0.00002 0.00144
F34 0.00042 0.00087 0.00016
F35 0.00082 -0.00005 -0.00004
F36 -0.00327 0.00805 0.00433
F37 -0.00641 -0.00106 0.00026
F38 0.00015 -0.00001 -0.00073
F39 -0.00001 -0.00068 0.00069
F40 -0.00140 0.00076 0.00255
Sb1 0.00039 0.00088 0.00201
Ta1 -0.00351 -0.00040 0.00041
Bi1 0.00202 0.00038 -0.00888
Bi2 -0.06334 0.08464 0.04544
Bi3 0.00198 -0.00248 -0.00159
Bi4 -0.00027 0.00057 -0.00213
Bi5 0.00150 0.00261 -0.00015
Bi6 -0.00321 0.00207 0.00349

F7 moved by 0.00267 0.00000 -0.01476
F1 -0.00129 -0.00103 -0.00060
F2 0.00156 -0.00187 -0.00097
F3 0.00033 0.00587 -0.00582
F4 -0.00042 -0.00036 -0.00076
F5 -0.00145 -0.00051 -0.00175
F6 -0.00072 -0.00009 -0.00036
F7 -0.06980 0.08526 0.06012
F8 -0.00052 -0.00001 -0.00006
F9 0.00044 -0.00059 -0.00004
F10 -0.00031 -0.00061 -0.00117
F11 -0.00044 -0.00070 0.00009
F12 0.00128 -0.00222 -0.00330
F13 0.00205 0.00027 -0.00112
F14 -0.00601 0.00372 0.00006
F15 -0.00038 0.00149 -0.00575
F16 0.00130 -0.00002 -0.00164
F17 -0.00060 -0.00102 -0.00030
F18 -0.00152 0.00140 -0.00025
F19 -0.00159 0.00151 0.00307
F20 0.00091 -0.00004 0.00030
F21 -0.00075 -0.00039 0.00090
F22 -0.00070 0.00054 0.00003
F23 0.00106 -0.00014 0.00018
F24 0.00051 0.00126 0.00041
F25 0.00062 -0.00026 -0.00117
F26 0.00005 0.00010 -0.00225
F27 -0.00024 0.00035 -0.00052
F28 0.00023 -0.00101 0.00179
F29 -0.00016 0.00045 -0.00031
F30 0.00044 0.00069 0.00094
F31 0.00041 0.00105 0.00037
F32 0.00065 0.00024 -0.00017
F33 -0.00063 -0.00002 -0.00058
F34 -0.00042 0.00077 -0.00035
F35 0.00142 0.00005 0.00151
F36 0.00433 -0.00778 -0.00604
F37 0.00477 0.00119 -0.00117
F38 0.00073 0.00030 -0.00053
F39 0.00079 -0.00103 0.00025
F40 -0.00063 0.00014 0.00012
Sb1 -0.00276 -0.00089 0.00163
Ta1 0.00045 0.00041 0.00327
Bi1 0.00207 -0.00037 0.00550
Bi2 0.06483 -0.08330 -0.04376
Bi3 -0.00020 0.00028 0.00142
Bi4 0.00204 0.00163 0.00197
Bi5 -0.00324 -0.00213 0.00021
Bi6 0.00149 -0.00260 -0.00340

F8 moved by 0.00832 -0.01248 0.00001
F1 -0.00524 -0.00471 0.00157
F2 -0.00163 0.00103 0.00002
F3 0.00154 -0.00142 -0.00033
F4 -0.00068 -0.00413 -0.00648
F5 -0.00036 -0.00005 -0.00076
F6 0.00230 -0.00151 0.00366
F7 -0.00104 0.00021 0.00029
F8 0.04544 0.09443 -0.02286
F9 0.00051 -0.00061 -0.00063
F10 0.00025 -0.00101 0.00018
F11 0.00032 -0.00151 0.00045
F12 0.00015 -0.00067 -0.00042
F13 0.00072 -0.00045 -0.00026
F14 -0.00084 0.00009 -0.00028
F15 -0.00367 0.00017 0.00259
F16 0.00184 -0.00009 -0.00070
F17 0.00056 -0.00079 -0.00034
F18 0.00564 0.00190 -0.00333
F19 -0.00097 0.00002 0.00026
F20 0.00207 0.00093 0.00003
F21 0.00021 -0.00120 0.00050
F22 -0.00236 0.00030 -0.00015
F23 0.00234 -0.00190 -0.00014
F24 0.00114 0.00169 0.00028
F25 0.00155 0.00001 -0.00147
F26 0.00317 -0.00084 0.00101
F27 -0.00139 -0.00449 -0.00048
F28 0.00009 -0.00068 0.00011
F29 -0.00070 0.00006 -0.00002
F30 0.00005 0.00042 0.00029
F31 0.00011 0.00087 0.00009
F32 -0.00017 -0.00036 0.00108
F33 -0.00201 0.00298 0.00090
F34 0.00098 0.00093 -0.00065
F35 0.00125 -0.00001 0.00078
F36 0.00016 -0.00020 -0.00339
F37 -0.00127 -0.00041 -0.00042
F38 0.00049 0.00068 -0.00035
F39 0.00056 -0.00133 0.00035
F40 -0.00481 -0.00539 0.00283
Sb1 -0.00408 -0.00003 -0.00062
Ta1 -0.00364 0.00004 0.00260
Bi1 -0.04318 -0.08660 0.02099
Bi2 0.00282 -0.00086 0.00145
Bi3 -0.00367 0.00340 0.00025
Bi4 0.00726 0.00964 0.00386
Bi5 0.00058 0.00151 -0.00016
Bi6 -0.00240 -0.00008 -0.00220

F8 moved by -0.00832 0.01248 -0.00001
F1 0.00327 0.00290 -0.00169
F2 0.00012 -0.00121 -0.00093
F3 -0.00017 0.00035 -0.00008
F4 0.00044 0.00377 0.00518
F5 0.00067 0.00088 -0.00016
F6 -0.00291 0.00081 -0.00319
F7 -0.00092 0.00085 0.00014
F8 -0.04604 -0.09574 0.02519
F9 -0.00020 -0.00022 -0.00029
F10 -0.00058 0.00038 -0.00023
F11 -0.00178 0.00012 0.00040
F12 -0.00040 0.00105 -0.00100
F13 0.00016 0.00017 -0.00100
F14 -0.00028 -0.00009 -0.00069
F15 0.00354 -0.00013 -0.00286
F16 0.00148 0.00009 -0.00097
F17 -0.00056 -0.00085 0.00015
F18 -0.00776 -0.00008 0.00329
F19 -0.00099 -0.00108 0.00017
F20 0.00019 -0.00034 0.00041
F21 0.00039 -0.00041 -0.00029
F22 0.00091 0.00107 0.00100
F23 -0.00007 0.00132 0.00059
F24 -0.00036 0.00000 0.00067
F25 0.00124 -0.00001 -0.00151
F26 -0.00312 0.00081 -0.00434
F27 0.00109 0.00524 0.00041
F28 0.00015 -0.00052 0.00032
F29 0.00015 0.00067 0.00056
F30 0.00019 0.00078 0.00015
F31 0.00048 0.00075 0.00012
F32 0.00156 0.00144 -0.00149
F33 0.00023 -0.00293 -0.00008
F34 -0.00098 0.00072 0.00046
F35 0.00098 0.00001 0.00069
F36 0.00097 0.00020 0.00138
F37 -0.00024 0.00057 -0.00050
F38 0.00039 -0.00040 -0.00092
F39 0.00024 -0.00037 0.00059
F40 0.00269 0.00606 -0.00015
Sb1 0.00174 0.00002 0.00426
Ta1 0.00058 -0.00005 0.00104
Bi1 0.04589 0.08695 -0.02413
Bi2 -0.00061 0.00086 0.00132
Bi3 0.00545 -0.00558 -0.00041
Bi4 -0.00554 -0.00750 -0.00403
Bi5 -0.00232 -0.00106 0.00018
Bi6 0.00065 -0.00035 0.00224

F8 moved by 0.00832 0.01248 0.00001
F1 0.00867 0.00805 -0.00407
F2 -0.00055 -0.00083 -0.00047
F3 0.00019 0.00003 0.00010
F4 -0.00154 0.00356 0.00527
F5 0.00086 0.00139 0.00023
F6 -0.00077 -0.00094 -0.00024
F7 -0.00073 0.00067 -0.00037
F8 -0.18616 -0.24504 0.07304
F9 -0.00008 -0.00066 -0.00090
F10 0.00026 0.00012 -0.00006
F11 -0.00215 -0.00064 0.00027
F12 0.00007 0.00113 -0.00106
F13 -0.00040 -0.00054 -0.00048
F14 -0.00024 0.00007 -0.00111
F15 0.00092 0.00031 -0.00189
F16 0.00319 0.00030 -0.00017
F17 -0.00030 -0.00107 -0.00011
F18 0.00191 -0.00291 -0.00184
F19 -0.00113 -0.00121 -0.00028
F20 0.00261 0.00138 -0.00018
F21 0.00002 -0.00079 -0.00011
F22 0.00585 0.00650 0.00400
F23 0.00070 0.00097 0.00074
F24 0.00108 0.00073 0.00052
F25 0.00140 -0.00011 -0.00174
F26 0.00050 -0.00088 -0.00070
F27 0.00086 0.00744 0.00096
F28 0.00024 -0.00052 0.00033
F29 0.00065 0.00162 0.00084
F30 0.00014 0.00098 -0.00016
F31 0.00072 0.00093 0.00006
F32 0.00204 0.00270 -0.00301
F33 0.00368 0.00336 0.00113
F34 0.00286 -0.00100 -0.00145
F35 0.00129 0.00007 0.00095
F36 -0.00007 0.00001 0.00017
F37 -0.00028 0.00096 -0.00017
F38 0.00069 -0.00055 -0.00014
F39 0.00104 -0.00011 0.00062
F40 -0.00056 0.00331 0.00001
Sb1 -0.00143 0.00054 -0.00006
Ta1 -0.00600 0.00208 0.00253
Bi1 0.16981 0.23030 -0.06728
Bi2 0.00086 0.00083 0.00283
Bi3 0.00012 -0.00029 0.00208
Bi4 -0.00683 -0.01853 -0.00954
Bi5 -0.00401 -0.00420 0.00071
Bi6 0.00000 0.00042 0.00022

F8 moved by -0.00832 -0.01248 -0.00001
F1 -0.01070 -0.00988 0.00397
F2 -0.00095 0.00068 -0.00044
F3 0.00120 -0.00112 -0.00051
F4 0.00124 -0.00400 -0.00667
F5 -0.00056 -0.00056 -0.00113
F6 0.00028 0.00020 0.00084
F7 -0.00124 0.00039 0.00082
F8 0.19868 0.26271 -0.07745
F9 0.00039 -0.00016 -0.00001
F10 -0.00059 -0.00075 0.00000
F11 0.00072 -0.00075 0.00058
F12 -0.00030 -0.00076 -0.00036
F13 0.00129 0.00027 -0.00078
F14 -0.00089 -0.00007 0.00014
F15 -0.00091 -0.00026 0.00186
F16 0.00010 -0.00029 -0.00152
F17 0.00029 -0.00057 -0.00007
F18 -0.00404 0.00495 0.00180
F19 -0.00084 0.00014 0.00072
F20 -0.00037 -0.00082 0.00063
F21 0.00056 -0.00083 0.00033
F22 -0.00704 -0.00499 -0.00303
F23 0.00153 -0.00152 -0.00029
F24 -0.00029 0.00099 0.00041
F25 0.00138 0.00011 -0.00124
F26 -0.00058 0.00090 -0.00273
F27 -0.00122 -0.00663 -0.00102
F28 0.00000 -0.00068 0.00011
F29 -0.00120 -0.00091 -0.00032
F30 0.00010 0.00022 0.00060
F31 -0.00013 0.00067 0.00015
F32 -0.00068 -0.00163 0.00257
F33 -0.00576 -0.00344 -0.00061
F34 -0.00287 0.00265 0.00127
F35 0.00094 -0.00007 0.00052
F36 0.00122 0.00001 -0.00211
F37 -0.00121 -0.00078 -0.00076
F38 0.00019 0.00083 -0.00113
F39 -0.00027 -0.00160 0.00032
F40 -0.00134 -0.00263 0.00264
Sb1 -0.00087 -0.00055 0.00378
Ta1 0.00304 -0.00211 0.00112
Bi1 -0.18039 -0.24910 0.07100
Bi2 0.00132 -0.00085 -0.00015
Bi3 0.00161 -0.00189 -0.00224
Bi4 0.00862 0.02065 0.00925
Bi5 0.00230 0.00470 -0.00065
Bi6 -0.00177 -0.00089 -0.00023

F8 moved by -0.00267 0.00000 0.01476
F1 -0.00331 -0.00274 0.00046
F2 -0.00052 -0.00014 0.00012
F3 0.00096 -0.00068 -0.00015
F4 0.00017 0.00647 0.00514
F5 0.00060 0.00069 0.00014
F6 0.00130 -0.00124 0.00151
F7 -0.00144 0.00093 0.00161
F8 0.06830 0.08424 -0.05707
F9 0.00002 -0.00032 0.00007
F10 -0.00050 -0.00022 -0.00073
F11 -0.00084 -0.00044 0.00014
F12 -0.00006 -0.00009 -0.00077
F13 0.00092 -0.00020 -0.00040
F14 -0.00084 -0.00001 0.00052
F15 -0.00416 -0.00793 0.00487
F16 0.00130 -0.00002 -0.00177
F17 -0.00015 -0.00067 -0.00022
F18 -0.00648 0.00210 0.00063
F19 -0.00135 -0.00081 0.00143
F20 0.00073 0.00004 0.00043
F21 0.00028 -0.00095 0.00050
F22 0.00023 0.00104 -0.00044
F23 0.00090 0.00019 0.00033
F24 0.00048 0.00095 0.00054
F25 0.00138 0.00004 -0.00098
F26 0.00087 -0.00036 -0.00215
F27 -0.00031 -0.00007 -0.00158
F28 0.00019 -0.00057 0.00071
F29 -0.00057 0.00020 -0.00015
F30 0.00022 0.00033 0.00136
F31 0.00000 0.00080 0.00045
F32 -0.00068 -0.00186 0.00240
F33 0.00457 0.00376 -0.00007
F34 -0.00211 0.00160 0.00067
F35 0.00139 -0.00004 0.00137
F36 0.00094 0.00135 0.00429
F37 -0.00034 0.00047 -0.00020
F38 0.00107 0.00001 -0.00036
F39 0.00039 -0.00101 0.00050
F40 -0.00030 0.00255 -0.00156
Sb1 -0.00281 0.00038 0.00076
Ta1 0.00064 -0.00131 0.00197
Bi1 -0.06219 -0.08320 0.04184
Bi2 0.00113 -0.00041 -0.00585
Bi3 0.00320 -0.00346 -0.00017
Bi4 -0.00153 -0.00123 0.00349
Bi5 0.00032 0.00160 -0.00158
Bi6 -0.00203 0.00027 -0.00205

F8 moved by 0.00267 0.00000 -0.01476
F1 0.00133 0.00094 -0.00058
F2 -0.00100 0.00000 -0.00102
F3 0.00042 -0.00040 -0.00025
F4 -0.00044 -0.00667 -0.00636
F5 -0.00029 0.00014 -0.00107
F6 -0.00186 0.00053 -0.00096
F7 -0.00052 0.00011 -0.00118
F8 -0.06948 -0.08389 0.06060
F9 0.00028 -0.00050 -0.00099
F10 0.00017 -0.00040 0.00067
F11 -0.00061 -0.00094 0.00070
F12 -0.00018 0.00048 -0.00067
F13 -0.00003 -0.00008 -0.00087
F14 -0.00028 0.00001 -0.00149
F15 0.00396 0.00765 -0.00493
F16 0.00202 0.00002 0.00010
F17 0.00014 -0.00098 0.00005
F18 0.00432 -0.00021 -0.00071
F19 -0.00061 -0.00024 -0.00100
F20 0.00152 0.00054 0.00001
F21 0.00031 -0.00067 -0.00028
F22 -0.00170 0.00033 0.00128
F23 0.00136 -0.00077 0.00011
F24 0.00031 0.00075 0.00040
F25 0.00142 -0.00004 -0.00199
F26 -0.00091 0.00036 -0.00125
F27 -0.00003 0.00068 0.00153
F28 0.00005 -0.00063 -0.00028
F29 0.00003 0.00053 0.00070
F30 0.00001 0.00087 -0.00093
F31 0.00060 0.00081 -0.00023
F32 0.00208 0.00302 -0.00289
F33 -0.00643 -0.00378 0.00090
F34 0.00215 0.00004 -0.00086
F35 0.00084 0.00004 0.00009
F36 0.00019 -0.00140 -0.00640
F37 -0.00119 -0.00033 -0.00070
F38 -0.00019 0.00028 -0.00091
F39 0.00040 -0.00069 0.00044
F40 -0.00169 -0.00166 0.00421
Sb1 0.00046 -0.00039 0.00292
Ta1 -0.00372 0.00132 0.00166
Bi1 0.06555 0.08192 -0.04631
Bi2 0.00111 0.00040 0.00862
Bi3 -0.00143 0.00124 0.00005
Bi4 0.00331 0.00351 -0.00357
Bi5 -0.00205 -0.00115 0.00159
Bi6 0.00030 -0.00072 0.00207

F10 moved by 0.00832 -0.01248 0.00001
F1 -0.00100 -0.00245 0.00018
F2 -0.00049 -0.00037 -0.00064
F3 0.00000 -0.00063 0.00121
F4 0.00060 0.00014 -0.00092
F5 0.00053 0.00015 -0.00079
F6 0.00208 0.00052 -0.00279
F7 -0.00085 0.00020 0.00006
F8 -0.00039 -0.00101 0.00118
F9 -0.00080 0.00074 -0.00090
F10 -0.03340 0.02273 -0.02904
F11 -0.00328 0.00089 0.00025
F12 -0.00134 -0.00151 -0.00793
F13 0.00015 -0.00044 -0.00066
F14 -0.00037 -0.00016 -0.00020
F15 0.00078 -0.00099 -0.00033
F16 -0.00060 -0.00718 -0.00474
F17 -0.00053 -0.00126 -0.00007
F18 0.01231 -0.00772 0.00419
F19 -0.00095 -0.00056 0.00024
F20 -0.00193 -0.00148 0.00487
F21 0.00020 -0.00065 -0.00003
F22 0.00451 -0.00001 -0.00146
F23 0.00142 -0.00092 0.00014
F24 0.00032 0.00078 -0.00076
F25 0.00119 -0.00006 -0.00224
F26 -0.00037 -0.00007 -0.00172
F27 0.00019 -0.00013 0.00038
F28 0.00001 -0.00040 0.00012
F29 0.00037 0.00020 0.00121
F30 0.00019 0.00058 0.00016
F31 0.00029 0.00094 0.00017
F32 0.00094 0.00069 -0.00016
F33 -0.00004 -0.00069 0.00054
F34 -0.00038 0.00164 0.00015
F35 0.00096 -0.00028 0.00098
F36 0.00060 -0.00008 -0.00101
F37 -0.00084 -0.00022 -0.00035
F38 0.00005 0.00040 -0.00064
F39 0.00098 -0.00157 0.00011
F40 0.00051 -0.00614 0.00122
Sb1 0.00115 0.00189 0.00137
Ta1 0.00148 -0.00031 0.00540
Bi1 -0.00542 0.00899 0.00089
Bi2 0.00055 0.00084 0.00126
Bi3 0.02391 -0.00714 0.02981
Bi4 -0.00220 0.00333 0.00043
Bi5 -0.00173 0.00052 -0.00067
Bi6 0.00066 -0.00166 0.00152

F10 moved by -0.00832 0.01248 -0.00001
F1 -0.00105 0.00057 -0.00026
F2 -0.00103 0.00022 -0.00027
F3 0.00139 -0.00045 -0.00163
F4 -0.00085 -0.00052 -0.00051
F5 -0.00022 0.00068 -0.00012
F6 -0.00260 -0.00121 0.00330
F7 -0.00111 0.00085 0.00037
F8 -0.00163 0.00011 0.00149
F9 0.00110 -0.00155 -0.00002
F10 0.03407 -0.02326 0.03045
F11 0.00183 -0.00227 0.00054
F12 0.00109 0.00193 0.00667
F13 0.00073 0.00015 -0.00061
F14 -0.00075 0.00016 -0.00077
F15 -0.00089 0.00098 0.00002
F16 0.00386 0.00693 0.00300
F17 0.00053 -0.00039 -0.00011
F18 -0.01397 0.00936 -0.00409
F19 -0.00101 -0.00050 0.00020
F20 0.00417 0.00208 -0.00441
F21 0.00039 -0.00096 0.00025
F22 -0.00606 0.00138 0.00236
F23 0.00082 0.00034 0.00030
F24 0.00047 0.00092 0.00168
F25 0.00160 0.00006 -0.00074
F26 0.00035 0.00006 -0.00166
F27 -0.00054 0.00076 -0.00044
F28 0.00023 -0.00080 0.00032
F29 -0.00093 0.00053 -0.00069
F30 0.00005 0.00062 0.00028
F31 0.00030 0.00068 0.00004
F32 0.00044 0.00039 -0.00024
F33 -0.00176 0.00070 0.00030
F34 0.00039 -0.00001 -0.00033
F35 0.00127 0.00028 0.00048
F36 0.00053 0.00008 -0.00099
F37 -0.00067 0.00038 -0.00056
F38 0.00084 -0.00012 -0.00063
F39 -0.00019 -0.00014 0.00083
F40 -0.00254 0.00728 0.00145
Sb1 -0.00353 -0.00190 0.00231
Ta1 -0.00455 0.00031 -0.00177
Bi1 0.00948 -0.00896 -0.00427
Bi2 0.00166 -0.00083 0.00151
Bi3 -0.02332 0.00507 -0.03167
Bi4 0.00400 -0.00114 -0.00058
Bi5 -0.00001 -0.00006 0.00070
Bi6 -0.00239 0.00120 -0.00149

F10 moved by 0.00832 0.01248 0.00001
F1 -0.00215 -0.00173 0.00011
F2 -0.00070 -0.00031 -0.00062
F3 0.00017 -0.00031 -0.00140
F4 0.00113 -0.00020 -0.00065
F5 -0.00023 0.00013 -0.00088
F6 0.00171 -0.00100 -0.00281
F7 -0.00118 0.00081 0.00051
F8 -0.00079 0.00012 0.00126
F9 -0.00028 -0.00188 0.00018
F10 -0.06778 -0.04528 -0.10176
F11 0.00576 0.00183 0.00786
F12 -0.00141 -0.00101 0.00206
F13 0.00105 0.00107 -0.00016
F14 -0.00076 0.00004 -0.00048
F15 -0.00019 0.00042 0.00017
F16 0.00310 0.00825 0.00343
F17 0.00125 0.00075 -0.00050
F18 -0.00289 -0.00082 -0.00079
F19 -0.00093 -0.00040 0.00030
F20 0.00383 0.00585 -0.00927
F21 0.00038 -0.00066 0.00003
F22 0.00289 -0.00127 -0.00123
F23 0.00114 0.00104 0.00059
F24 -0.00084 0.00054 0.00245
F25 0.00173 0.00024 -0.00012
F26 0.00071 0.00109 -0.00179
F27 0.00095 0.00025 0.00013
F28 0.00006 -0.00079 0.00051
F29 -0.00008 0.00017 0.00045
F30 0.00017 0.00064 0.00045
F31 0.00043 0.00062 0.00028
F32 0.00094 0.00065 -0.00019
F33 -0.00169 0.00014 -0.00022
F34 0.00184 0.00279 0.00198
F35 0.00139 0.00060 0.00031
F36 0.00066 0.00006 -0.00099
F37 -0.00115 -0.00026 -0.00030
F38 0.00101 0.00032 -0.00077
F39 -0.00027 0.00006 0.00108
F40 -0.00276 0.00574 0.00126
Sb1 -0.00551 -0.00607 0.00262
Ta1 -0.00486 -0.00489 -0.00463
Bi1 0.00451 -0.00176 -0.00126
Bi2 0.00153 -0.00029 0.00098
Bi3 0.05883 0.03054 0.10197
Bi4 -0.00136 0.00255 0.00043
Bi5 -0.00104 0.00025 -0.00089
Bi6 0.00163 0.00138 0.00031

F10 moved by -0.00832 -0.01248 -0.00001
F1 0.00012 -0.00012 -0.00020
F2 -0.00081 0.00015 -0.00029
F3 0.00120 -0.00076 0.00100
F4 -0.00137 -0.00019 -0.00077
F5 0.00054 0.00070 -0.00003
F6 -0.00224 0.00026 0.00333
F7 -0.00078 0.00024 -0.00008
F8 -0.00124 -0.00102 0.00140
F9 0.00056 0.00106 -0.00112
F10 0.06732 0.04588 0.09974
F11 -0.00691 -0.00307 -0.00682
F12 0.00108 0.00141 -0.00346
F13 -0.00017 -0.00135 -0.00110
F14 -0.00036 -0.00004 -0.00049
F15 0.00007 -0.00042 -0.00050
F16 0.00022 -0.00856 -0.00519
F17 -0.00126 -0.00240 0.00031
F18 0.00078 0.00270 0.00066
F19 -0.00103 -0.00066 0.00014
F20 -0.00159 -0.00535 0.00988
F21 0.00021 -0.00095 0.00019
F22 -0.00435 0.00268 0.00209
F23 0.00112 -0.00162 -0.00014
F24 0.00165 0.00117 -0.00154
F25 0.00106 -0.00024 -0.00287
F26 -0.00073 -0.00108 -0.00159
F27 -0.00129 0.00037 -0.00019
F28 0.00018 -0.00041 -0.00007
F29 -0.00047 0.00055 0.00009
F30 0.00007 0.00056 -0.00001
F31 0.00016 0.00099 -0.00006
F32 0.00044 0.00043 -0.00021
F33 -0.00010 -0.00014 0.00107
F34 -0.00193 -0.00119 -0.00222
F35 0.00084 -0.00060 0.00117
F36 0.00047 -0.00006 -0.00101
F37 -0.00036 0.00042 -0.00062
F38 -0.00013 -0.00004 -0.00049
F39 0.00106 -0.00178 -0.00015
F40 0.00069 -0.00464 0.00141
Sb1 0.00316 0.00606 0.00102
Ta1 0.00183 0.00487 0.00832
Bi1 -0.00041 0.00173 -0.00215
Bi2 0.00067 0.00030 0.00179
Bi3 -0.05699 -0.03381 -0.10024
Bi4 0.00308 -0.00035 -0.00057
Bi5 -0.00070 0.00021 0.00092
Bi6 -0.00336 -0.00187 -0.00033

F10 moved by -0.00267 0.00000 0.01476
F1 -0.00100 -0.00050 -0.00085
F2 -0.00184 0.00115 0.00057
F3 -0.00031 -0.00276 0.00509
F4 0.00019 -0.00023 -0.00071
F5 -0.00048 0.00045 -0.00029
F6 -0.00626 -0.00043 0.00482
F7 -0.00125 0.00085 0.00128
F8 -0.00100 -0.00060 0.00070
F9 0.00060 -0.00099 -0.00144
F10 -0.10394 -0.04012 -0.26025
F11 -0.00083 -0.00164 -0.00154
F12 0.00155 0.00346 0.00415
F13 0.00077 0.00027 -0.00016
F14 -0.00031 0.00010 0.00045
F15 -0.00009 0.00037 -0.00115
F16 0.00236 0.00387 -0.00096
F17 0.00061 0.00008 -0.00052
F18 0.00233 -0.00171 -0.00275
F19 -0.00099 -0.00045 0.00070
F20 -0.00469 -0.00983 0.00943
F21 -0.00031 -0.00123 0.00119
F22 -0.00463 0.00111 0.00066
F23 0.00193 -0.00134 -0.00004
F24 0.00004 0.00332 0.00473
F25 0.00190 0.00032 0.00031
F26 -0.00048 0.00006 -0.00285
F27 0.00011 0.00054 -0.00100
F28 0.00029 -0.00042 0.00238
F29 0.00061 -0.00010 0.00103
F30 0.00024 0.00044 0.00115
F31 0.00070 0.00060 0.00076
F32 0.00076 0.00057 0.00000
F33 -0.00126 0.00007 -0.00056
F34 0.00166 0.00347 0.00149
F35 0.00114 -0.00053 0.00264
F36 0.00068 -0.00002 -0.00049
F37 -0.00124 -0.00061 0.00024
F38 -0.00028 0.00028 -0.00014
F39 -0.00028 0.00003 0.00108
F40 -0.00049 -0.00019 -0.00011
Sb1 0.00380 0.00443 -0.00064
Ta1 -0.00455 -0.00826 -0.00243
Bi1 0.00076 0.00091 0.00415
Bi2 0.00193 -0.00070 -0.00215
Bi3 0.10835 0.04398 0.24591
Bi4 0.00122 0.00104 0.00193
Bi5 -0.00190 0.00097 -0.00310
Bi6 0.00388 -0.00010 -0.01270

F10 moved by 0.00267 0.00000 -0.01476
F1 -0.00105 -0.00137 0.00075
F2 0.00033 -0.00131 -0.00148
F3 0.00169 0.00179 -0.00564
F4 -0.00042 -0.00015 -0.00072
F5 0.00078 0.00037 -0.00065
F6 0.00588 -0.00029 -0.00431
F7 -0.00072 0.00022 -0.00085
F8 -0.00103 -0.00031 0.00197
F9 -0.00035 0.00023 0.00033
F10 0.09473 0.03668 0.24628
F11 -0.00054 0.00034 0.00224
F12 -0.00192 -0.00280 -0.00537
F13 0.00012 -0.00055 -0.00111
F14 -0.00081 -0.00010 -0.00142
F15 -0.00003 -0.00036 0.00080
F16 0.00098 -0.00382 -0.00062
F17 -0.00061 -0.00172 0.00034
F18 -0.00434 0.00348 0.00253
F19 -0.00097 -0.00061 -0.00026
F20 0.00674 0.01001 -0.00867
F21 0.00091 -0.00038 -0.00097
F22 0.00314 0.00025 0.00016
F23 0.00035 0.00074 0.00047
F24 0.00076 -0.00173 -0.00394
F25 0.00089 -0.00032 -0.00327
F26 0.00044 -0.00006 -0.00057
F27 -0.00043 0.00008 0.00095
F28 -0.00005 -0.00078 -0.00194
F29 -0.00116 0.00082 -0.00048
F30 0.00001 0.00076 -0.00071
F31 -0.00011 0.00101 -0.00054
F32 0.00063 0.00051 -0.00040
F33 -0.00053 -0.00007 0.00143
F34 -0.00171 -0.00186 -0.00168
F35 0.00109 0.00052 -0.00115
F36 0.00045 0.00002 -0.00150
F37 -0.00028 0.00077 -0.00115
F38 0.00115 0.00001 -0.00113
F39 0.00107 -0.00174 -0.00014
F40 -0.00152 0.00102 0.00276
Sb1 -0.00608 -0.00437 0.00432
Ta1 0.00149 0.00831 0.00597
Bi1 0.00329 -0.00090 -0.00751
Bi2 0.00028 0.00069 0.00491
Bi3 -0.09757 -0.04337 -0.23192
Bi4 0.00052 0.00122 -0.00201
Bi5 0.00017 -0.00052 0.00311
Bi6 -0.00565 -0.00037 0.01276

F11 moved by 0.00832 -0.01248 0.00001
F1 -0.00032 -0.00130 -0.00020
F2 -0.00055 -0.00053 -0.00052
F3 0.00041 -0.00020 -0.00010
F4 0.00851 -0.00213 0.00318
F5 0.00088 0.00079 -0.00011
F6 -0.00083 -0.00070 -0.00267
F7 -0.00072 0.00029 0.00010
F8 -0.00063 -0.00171 0.00113
F9 -0.00306 -0.00048 0.00214
F10 -0.00129 0.00223 0.00050
F11 0.00978 0.04797 -0.01480
F12 0.00291 0.00377 -0.00248
F13 -0.00088 -0.00436 -0.00558
F14 -0.00045 -0.00025 -0.00027
F15 0.00082 -0.00102 -0.00034
F16 0.00122 -0.00005 -0.00110
F17 -0.00076 -0.00170 0.00095
F18 -0.00001 -0.01025 -0.00064
F19 -0.00089 -0.00079 0.00034
F20 0.00042 -0.00044 0.00030
F21 0.00033 -0.00041 0.00005
F22 0.00005 0.00060 0.00037
F23 -0.00063 0.00092 0.00047
F24 -0.00017 0.00035 0.00060
F25 0.00134 -0.00009 -0.00168
F26 -0.00115 -0.00376 -0.00213
F27 0.00229 0.00152 -0.00142
F28 -0.00009 -0.00052 0.00022
F29 -0.00018 0.00040 0.00035
F30 0.00014 0.00071 0.00027
F31 0.00033 0.00079 0.00015
F32 0.00083 0.00061 -0.00022
F33 0.00002 -0.00083 0.00060
F34 -0.00001 0.00063 -0.00006
F35 0.00049 -0.00031 0.00037
F36 0.00069 -0.00011 -0.00081
F37 -0.00077 0.00002 -0.00041
F38 0.00067 -0.00077 -0.00082
F39 0.00021 -0.00067 0.00051
F40 0.00531 -0.00524 0.00329
Sb1 0.00360 0.00455 0.00353
Ta1 -0.00003 0.00099 0.00154
Bi1 -0.00590 0.00924 0.00066
Bi2 0.00030 0.00114 0.00091
Bi3 -0.01819 -0.03525 0.01313
Bi4 -0.00342 -0.00270 0.00033
Bi5 -0.00108 -0.00002 -0.00016
Bi6 0.00048 -0.00096 0.00056

F11 moved by -0.00832 0.01248 -0.00001
F1 -0.00175 -0.00060 0.00012
F2 -0.00096 0.00037 -0.00040
F3 0.00096 -0.00088 -0.00030
F4 -0.00850 0.00166 -0.00444
F5 -0.00057 0.00004 -0.00081
F6 0.00027 -0.00002 0.00318
F7 -0.00124 0.00076 0.00033
F8 -0.00140 0.00081 0.00154
F9 0.00336 -0.00033 -0.00300
F10 0.00097 -0.00283 -0.00060
F11 -0.01227 -0.05092 0.01612
F12 -0.00323 -0.00343 0.00111
F13 0.00178 0.00411 0.00442
F14 -0.00067 0.00025 -0.00070
F15 -0.00093 0.00101 0.00002
F16 0.00209 0.00006 -0.00057
F17 0.00077 0.00007 -0.00114
F18 -0.00206 0.01178 0.00056
F19 -0.00108 -0.00026 0.00009
F20 0.00190 0.00112 0.00012
F21 0.00027 -0.00120 0.00016
F22 -0.00149 0.00079 0.00048
F23 0.00288 -0.00150 -0.00002
F24 0.00096 0.00136 0.00034
F25 0.00145 0.00009 -0.00130
F26 0.00116 0.00388 -0.00125
F27 -0.00260 -0.00087 0.00134
F28 0.00033 -0.00068 0.00022
F29 -0.00036 0.00031 0.00018
F30 0.00010 0.00050 0.00016
F31 0.00026 0.00083 0.00007
F32 0.00055 0.00047 -0.00019
F33 -0.00182 0.00084 0.00023
F34 0.00001 0.00102 -0.00012
F35 0.00174 0.00031 0.00110
F36 0.00045 0.00011 -0.00120
F37 -0.00074 0.00014 -0.00050
F38 0.00022 0.00105 -0.00044
F39 0.00058 -0.00104 0.00043
F40 -0.00754 0.00628 -0.00071
Sb1 -0.00598 -0.00458 0.00013
Ta1 -0.00303 -0.00101 0.00210
Bi1 0.00994 -0.00922 -0.00405
Bi2 0.00192 -0.00115 0.00187
Bi3 0.02096 0.03468 -0.01391
Bi4 0.00520 0.00489 -0.00045
Bi5 -0.00065 0.00048 0.00020
Bi6 -0.00221 0.00049 -0.00052

F11 moved by 0.00832 0.01248 0.00001
F1 0.00048 0.00071 -0.00027
F2 -0.00079 0.00024 -0.00086
F3 0.00045 -0.00086 -0.00007
F4 0.00194 -0.00260 0.00055
F5 0.00126 0.00041 -0.00016
F6 -0.00099 -0.00022 0.00176
F7 -0.00102 0.00039 0.00006
F8 -0.00178 -0.00084 0.00134
F9 0.00101 -0.00036 -0.00134
F10 0.00461 0.00302 -0.00021
F11 -0.21230 -0.19747 0.09514
F12 -0.00039 -0.00125 -0.00080
F13 -0.00010 0.00415 0.00493
F14 -0.00062 0.00054 -0.00081
F15 -0.00100 0.00025 -0.00008
F16 0.00255 0.00118 -0.00029
F17 0.00182 0.00216 -0.00280
F18 -0.00513 0.00936 0.00108
F19 -0.00141 -0.00037 0.00000
F20 0.00793 0.00971 -0.00249
F21 0.00014 -0.00129 -0.00038
F22 0.00106 0.00010 0.00027
F23 0.00557 0.00347 0.00274
F24 0.00105 0.00187 0.00048
F25 0.00143 0.00028 -0.00145
F26 0.00123 0.00639 -0.00032
F27 0.00635 0.00021 -0.00145
F28 0.00031 -0.00058 -0.00050
F29 0.00013 0.00031 0.00034
F30 0.00022 0.00043 0.00063
F31 0.00050 0.00072 0.00022
F32 0.00070 0.00038 -0.00034
F33 -0.00145 0.00051 0.00048
F34 0.00000 0.00215 0.00030
F35 0.00191 0.00098 0.00122
F36 0.00039 0.00002 -0.00127
F37 -0.00035 0.00048 -0.00055
F38 0.00073 0.00131 -0.00026
F39 0.00075 -0.00084 0.00035
F40 -0.00259 0.00079 0.00129
Sb1 -0.00728 -0.01388 -0.00375
Ta1 -0.00500 -0.00618 0.00266
Bi1 0.00896 -0.00461 -0.00370
Bi2 0.00181 -0.00120 0.00258
Bi3 0.20187 0.17616 -0.09300
Bi4 -0.01260 0.00274 -0.00229
Bi5 -0.00195 0.00051 -0.00024
Bi6 -0.00039 0.00064 0.00125

F11 moved by -0.00832 -0.01248 -0.00001
F1 -0.00252 -0.00257 0.00017
F2 -0.00073 -0.00038 -0.00004
F3 0.00094 -0.00022 -0.00032
F4 -0.00231 0.00222 -0.00201
F5 -0.00097 0.00041 -0.00076
F6 0.00047 -0.00049 -0.00117
F7 -0.00094 0.00067 0.00038
F8 -0.00025 -0.00006 0.00132
F9 -0.00058 -0.00048 0.00069
F10 -0.00523 -0.00378 -0.00015
F11 0.22663 0.20853 -0.10311
F12 0.00005 0.00177 -0.00056
F13 0.00092 -0.00450 -0.00616
F14 -0.00049 -0.00055 -0.00015
F15 0.00089 -0.00025 -0.00026
F16 0.00076 -0.00120 -0.00140
F17 -0.00183 -0.00380 0.00258
F18 0.00327 -0.00783 -0.00123
F19 -0.00056 -0.00069 0.00043
F20 -0.00565 -0.00913 0.00293
F21 0.00045 -0.00032 0.00061
F22 -0.00253 0.00128 0.00058
F23 -0.00316 -0.00396 -0.00221
F24 -0.00024 -0.00015 0.00045
F25 0.00136 -0.00028 -0.00154
F26 -0.00126 -0.00620 -0.00306
F27 -0.00657 0.00038 0.00133
F28 -0.00007 -0.00062 0.00094
F29 -0.00068 0.00041 0.00019
F30 0.00002 0.00077 -0.00019
F31 0.00009 0.00089 0.00000
F32 0.00067 0.00070 -0.00006
F33 -0.00032 -0.00052 0.00038
F34 -0.00001 -0.00052 -0.00049
F35 0.00031 -0.00098 0.00026
F36 0.00074 -0.00002 -0.00073
F37 -0.00116 -0.00032 -0.00036
F38 0.00015 -0.00103 -0.00100
F39 0.00004 -0.00088 0.00059
F40 0.00065 0.00004 0.00139
Sb1 0.00500 0.01391 0.00734
Ta1 0.00196 0.00623 0.00103
Bi1 -0.00504 0.00467 0.00038
Bi2 0.00040 0.00120 0.00017
Bi3 -0.21595 -0.19077 0.10173
Bi4 0.01443 -0.00044 0.00213
Bi5 0.00023 -0.00005 0.00029
Bi6 -0.00138 -0.00112 -0.00130

F11 moved by -0.00267 0.00000 0.01476
F1 -0.00101 -0.00064 -0.00058
F2 -0.00173 0.00077 0.00091
F3 0.00103 -0.00062 0.00057
F4 0.00281 -0.00102 -0.00117
F5 -0.00024 0.00053 -0.00058
F6 0.00012 0.00161 0.00666
F7 -0.00107 0.00060 0.00059
F8 -0.00107 -0.00029 0.00107
F9 -0.00346 -0.00631 0.00321
F10 0.00558 0.00315 -0.00089
F11 0.10844 0.09316 -0.08129
F12 -0.00258 -0.00109 -0.00214
F13 0.00152 0.00692 0.00440
F14 -0.00039 -0.00049 -0.00008
F15 -0.00021 0.00011 -0.00124
F16 0.00153 -0.00009 -0.00103
F17 -0.00157 -0.00346 0.00230
F18 -0.00017 0.00261 -0.00225
F19 -0.00079 -0.00089 0.00065
F20 -0.00188 -0.00397 0.00110
F21 -0.00021 -0.00111 0.00137
F22 -0.00133 0.00086 -0.00004
F23 0.00224 -0.00091 -0.00071
F24 0.00066 0.00111 0.00084
F25 0.00159 -0.00003 -0.00037
F26 -0.00028 -0.00069 -0.00355
F27 -0.00472 -0.00001 0.00009
F28 -0.00007 -0.00058 0.00141
F29 -0.00029 0.00036 0.00046
F30 0.00031 0.00055 0.00085
F31 0.00041 0.00076 0.00035
F32 0.00050 0.00047 0.00015
F33 -0.00053 -0.00003 0.00063
F34 0.00020 0.00048 -0.00010
F35 0.00162 0.00011 0.00130
F36 0.00066 -0.00004 -0.00043
F37 -0.00085 -0.00006 -0.00015
F38 0.00026 0.00060 -0.00078
F39 -0.00013 -0.00043 0.00092
F40 0.00084 -0.00112 0.00064
Sb1 -0.00289 -0.00100 0.00512
Ta1 -0.00018 0.00207 -0.00032
Bi1 0.00091 -0.00040 0.00093
Bi2 0.00109 0.00090 -0.00113
Bi3 -0.10704 -0.09212 0.06718
Bi4 0.00436 0.00021 0.00436
Bi5 -0.00080 0.00022 -0.00188
Bi6 -0.00118 -0.00077 -0.00735

F11 moved by 0.00267 0.00000 -0.01476
F1 -0.00104 -0.00122 0.00049
F2 0.00024 -0.00095 -0.00183
F3 0.00034 -0.00046 -0.00097
F4 -0.00307 0.00064 -0.00029
F5 0.00054 0.00029 -0.00035
F6 -0.00066 -0.00242 -0.00628
F7 -0.00090 0.00046 -0.00015
F8 -0.00096 -0.00061 0.00160
F9 0.00369 0.00526 -0.00388
F10 -0.00597 -0.00380 0.00076
F11 -0.10676 -0.09146 0.08245
F12 0.00222 0.00149 0.00072
F13 -0.00064 -0.00702 -0.00549
F14 -0.00073 0.00048 -0.00089
F15 0.00010 -0.00011 0.00090
F16 0.00179 0.00009 -0.00063
F17 0.00159 0.00189 -0.00257
F18 -0.00184 -0.00074 0.00214
F19 -0.00117 -0.00017 -0.00022
F20 0.00416 0.00458 -0.00066
F21 0.00081 -0.00049 -0.00116
F22 -0.00013 0.00052 0.00089
F23 0.00001 0.00031 0.00114
F24 0.00011 0.00058 0.00011
F25 0.00120 0.00003 -0.00261
F26 0.00025 0.00067 0.00017
F27 0.00447 0.00064 -0.00015
F28 0.00031 -0.00062 -0.00097
F29 -0.00026 0.00035 0.00008
F30 -0.00007 0.00066 -0.00042
F31 0.00018 0.00085 -0.00014
F32 0.00088 0.00061 -0.00055
F33 -0.00125 0.00002 0.00024
F34 -0.00021 0.00117 -0.00007
F35 0.00061 -0.00011 0.00016
F36 0.00048 0.00004 -0.00156
F37 -0.00067 0.00022 -0.00076
F38 0.00063 -0.00031 -0.00049
F39 0.00092 -0.00128 0.00002
F40 -0.00283 0.00200 0.00204
Sb1 0.00053 0.00106 -0.00140
Ta1 -0.00287 -0.00208 0.00393
Bi1 0.00314 0.00039 -0.00432
Bi2 0.00111 -0.00088 0.00390
Bi3 0.10570 0.08684 -0.06770
Bi4 -0.00252 0.00201 -0.00452
Bi5 -0.00094 0.00024 0.00191
Bi6 -0.00052 0.00031 0.00738

F13 moved by 0.00832 -0.01248 0.00001
F1 0.00013 -0.00023 -0.00039
F2 -0.00071 -0.00036 -0.00052
F3 0.00057 -0.00051 -0.00024
F4 0.00094 -0.00109 -0.00078
F5 0.00070 -0.00038 -0.00031
F6 -0.00035 -0.00053 0.00030
F7 -0.00022 0.00078 -0.00019
F8 -0.00076 -0.00078 0.00170
F9 -0.00112 -0.00401 -0.00095
F10 -0.00069 -0.00077 -0.00029
F11 -0.00172 -0.00471 -0.00510
F12 -0.00145 -0.00010 -0.00106
F13 0.04610 0.11342 -0.02915
F14 -0.00042 -0.00007 -0.00044
F15 0.00317 -0.00087 0.00248
F16 0.00099 0.00013 -0.00105
F17 0.00003 -0.00035 0.00000
F18 0.00015 -0.00071 -0.00049
F19 -0.00047 -0.00071 0.00001
F20 -0.00318 -0.00292 0.00167
F21 -0.00044 -0.00142 0.00079
F22 -0.00027 -0.00037 0.00078
F23 0.01263 0.00158 -0.00557
F24 0.00007 0.00056 0.00045
F25 0.00099 -0.00018 -0.00414
F26 -0.00541 -0.00055 0.00504
F27 0.00025 0.00003 -0.00024
F28 -0.00030 -0.00085 -0.00019
F29 -0.00028 0.00030 0.00020
F30 0.00305 -0.00088 0.00421
F31 0.00130 -0.00014 0.00003
F32 0.00054 0.00007 0.00024
F33 -0.00087 0.00002 0.00045
F34 -0.00015 0.00073 0.00015
F35 -0.00140 0.00442 0.00061
F36 0.00074 0.00002 -0.00095
F37 0.00005 0.00097 -0.00066
F38 -0.00468 -0.01411 0.00113
F39 -0.00052 0.00035 0.00102
F40 -0.00098 0.00100 0.00158
Sb1 -0.04578 -0.10041 0.02769
Ta1 0.00054 -0.00110 0.00249
Bi1 -0.00083 -0.00022 -0.00399
Bi2 -0.00076 -0.00007 0.00203
Bi3 0.00744 0.00696 0.00326
Bi4 -0.00473 0.00684 0.00065
Bi5 -0.00246 0.00035 -0.00236
Bi6 0.00056 0.00083 0.00010

F13 moved by -0.00832 0.01248 -0.00001
F1 -0.00218 -0.00164 0.00030
F2 -0.00081 0.00019 -0.00040
F3 0.00081 -0.00057 -0.00016
F4 -0.00118 0.00071 -0.00065
F5 -0.00040 0.00121 -0.00061
F6 -0.00020 -0.00019 0.00024
F7 -0.00175 0.00028 0.00062
F8 -0.00126 -0.00013 0.00097
F9 0.00139 0.00306 0.00003
F10 0.00035 0.00014 0.00023
F11 0.00025 0.00329 0.00582
F12 0.00120 0.00049 -0.00037
F13 -0.04672 -0.11322 0.02822
F14 -0.00071 0.00007 -0.00053
F15 -0.00338 0.00090 -0.00287
F16 0.00232 -0.00013 -0.00062
F17 -0.00003 -0.00129 -0.00018
F18 -0.00219 0.00256 0.00040
F19 -0.00150 -0.00036 0.00042
F20 0.00537 0.00344 -0.00120
F21 0.00103 -0.00020 -0.00057
F22 -0.00118 0.00175 0.00006
F23 -0.01026 -0.00206 0.00594
F24 0.00072 0.00114 0.00049
F25 0.00181 0.00018 0.00117
F26 0.00542 0.00045 -0.00845
F27 -0.00058 0.00060 0.00019
F28 0.00054 -0.00036 0.00062
F29 -0.00027 0.00042 0.00034
F30 -0.00274 0.00205 -0.00368
F31 -0.00070 0.00174 0.00018
F32 0.00083 0.00100 -0.00063
F33 -0.00092 -0.00002 0.00041
F34 0.00015 0.00091 -0.00033
F35 0.00354 -0.00452 0.00085
F36 0.00040 -0.00002 -0.00104
F37 -0.00155 -0.00079 -0.00026
F38 0.00570 0.01485 -0.00242
F39 0.00129 -0.00203 -0.00008
F40 -0.00105 -0.00009 0.00108
Sb1 0.04479 0.09973 -0.02425
Ta1 -0.00359 0.00110 0.00114
Bi1 0.00486 0.00024 0.00061
Bi2 0.00298 0.00008 0.00075
Bi3 -0.00560 -0.00909 -0.00335
Bi4 0.00651 -0.00468 -0.00079
Bi5 0.00073 0.00007 0.00239
Bi6 -0.00228 -0.00127 -0.00006

F13 moved by 0.00832 0.01248 0.00001
F1 0.00085 0.00037 -0.00064
F2 -0.00040 0.00087 -0.00005
F3 0.00102 -0.00033 -0.00018
F4 -0.00160 -0.00027 -0.00078
F5 0.00053 0.00073 -0.00045
F6 -0.00023 0.00003 0.00004
F7 0.00109 -0.00058 -0.00065
F8 -0.00183 -0.00088 0.00140
F9 0.00145 0.00529 0.00036
F10 0.00068 0.00074 0.00065
F11 -0.00155 0.00388 0.00673
F12 0.00418 0.00451 0.00160
F13 -0.24964 -0.31635 0.09729
F14 0.00087 0.00012 0.00006
F15 0.00060 -0.00092 0.00093
F16 0.00190 0.00005 -0.00168
F17 -0.00026 -0.00150 -0.00046
F18 -0.00132 0.00223 0.00039
F19 -0.00109 -0.00075 0.00016
F20 0.01043 0.00956 -0.00392
F21 0.00167 0.00091 -0.00164
F22 -0.00067 0.00171 -0.00006
F23 0.00915 -0.00706 -0.00415
F24 0.00067 0.00152 0.00078
F25 0.00060 -0.00047 -0.00112
F26 0.00055 0.00192 -0.01058
F27 -0.00041 -0.00005 -0.00059
F28 0.00099 0.00067 0.00098
F29 -0.00017 0.00043 0.00033
F30 -0.00062 0.00005 -0.00059
F31 -0.00037 0.00143 0.00035
F32 0.00051 0.00062 -0.00047
F33 -0.00074 0.00006 0.00060
F34 0.00021 0.00084 -0.00065
F35 0.01351 0.00710 0.00675
F36 0.00057 -0.00024 -0.00151
F37 -0.00009 -0.00018 -0.00030
F38 -0.00013 0.01167 -0.00215
F39 0.00077 -0.00182 0.00027
F40 -0.00075 -0.00022 0.00185
Sb1 0.22359 0.29275 -0.08609
Ta1 -0.00133 0.00131 0.00399
Bi1 0.00155 0.00067 -0.00345
Bi2 -0.00283 0.00149 0.00182
Bi3 -0.00811 -0.02119 -0.00817
Bi4 -0.00013 0.00296 0.00248
Bi5 0.00022 0.00104 0.00051
Bi6 -0.00388 -0.00470 0.00000

F13 moved by -0.00832 -0.01248 -0.00001
F1 -0.00289 -0.00222 0.00055
F2 -0.00110 -0.00104 -0.00086
F3 0.00036 -0.00074 -0.00022
F4 0.00136 -0.00011 -0.00065
F5 -0.00024 0.00011 -0.00047
F6 -0.00032 -0.00075 0.00050
F7 -0.00306 0.00166 0.00109
F8 -0.00019 -0.00003 0.00127
F9 -0.00115 -0.00632 -0.00128
F10 -0.00102 -0.00137 -0.00073
F11 0.00017 -0.00524 -0.00597
F12 -0.00459 -0.00423 -0.00311
F13 0.23141 0.29289 -0.08938
F14 -0.00199 -0.00013 -0.00103
F15 -0.00066 0.00091 -0.00122
F16 0.00139 -0.00005 -0.00001
F17 0.00027 -0.00014 0.00027
F18 -0.00069 -0.00040 -0.00050
F19 -0.00086 -0.00031 0.00027
F20 -0.00820 -0.00901 0.00437
F21 -0.00108 -0.00253 0.00189
F22 -0.00079 -0.00033 0.00090
F23 -0.00684 0.00632 0.00455
F24 0.00010 0.00017 0.00017
F25 0.00217 0.00045 -0.00194
F26 -0.00072 -0.00201 0.00695
F27 0.00007 0.00068 0.00053
F28 -0.00075 -0.00187 -0.00053
F29 -0.00038 0.00029 0.00021
F30 0.00081 0.00118 0.00096
F31 0.00095 0.00019 -0.00014
F32 0.00087 0.00046 0.00006
F33 -0.00105 -0.00006 0.00026
F34 -0.00021 0.00079 0.00046
F35 -0.01089 -0.00696 -0.00491
F36 0.00057 0.00024 -0.00048
F37 -0.00144 0.00032 -0.00061
F38 0.00086 -0.01103 0.00090
F39 0.00001 0.00011 0.00067
F40 -0.00127 0.00114 0.00082
Sb1 -0.20687 -0.26966 0.08050
Ta1 -0.00168 -0.00128 -0.00026
Bi1 0.00246 -0.00066 0.00002
Bi2 0.00499 -0.00148 0.00094
Bi3 0.00989 0.01918 0.00824
Bi4 0.00196 -0.00079 -0.00262
Bi5 -0.00191 -0.00058 -0.00043
Bi6 0.00215 0.00424 0.00000

F13 moved by -0.00267 0.00000 0.01476
F1 -0.00176 -0.00135 0.00027
F2 -0.00052 -0.00034 -0.00045
F3 0.00044 -0.00055 0.00017
F4 -0.00015 0.00012 -0.00101
F5 -0.00026 0.00057 -0.00129
F6 -0.00018 -0.00061 0.00135
F7 -0.00263 0.00094 0.00069
F8 -0.00046 -0.00047 0.00159
F9 -0.00009 -0.00093 -0.00197
F10 0.00017 -0.00012 0.00046
F11 0.00006 0.00537 0.00523
F12 0.00025 0.00016 -0.00150
F13 0.08811 0.10154 -0.08047
F14 -0.00081 0.00003 -0.00135
F15 0.00099 -0.00040 -0.00074
F16 0.00240 0.00007 0.00175
F17 -0.00060 -0.00129 0.00114
F18 -0.00131 0.00142 0.00003
F19 -0.00129 -0.00040 0.00011
F20 -0.00142 -0.00211 0.00001
F21 -0.00091 -0.00246 0.00165
F22 -0.00065 0.00037 0.00033
F23 -0.01000 0.00188 0.00206
F24 0.00051 0.00100 0.00095
F25 0.00193 0.00185 0.00559
F26 -0.00611 -0.01342 0.01050
F27 -0.00032 0.00050 0.00057
F28 -0.00012 -0.00069 -0.00006
F29 -0.00020 0.00039 0.00085
F30 0.00201 -0.00056 0.00187
F31 0.00065 0.00061 0.00023
F32 0.00062 0.00033 0.00029
F33 -0.00062 -0.00004 0.00110
F34 -0.00066 0.00142 0.00127
F35 0.00958 0.00594 -0.00071
F36 0.00054 0.00010 -0.00033
F37 -0.00054 0.00027 -0.00038
F38 0.00156 0.00256 -0.00535
F39 0.00031 -0.00062 0.00131
F40 -0.00037 0.00035 0.00161
Sb1 -0.08070 -0.09734 0.06455
Ta1 -0.00177 -0.00091 -0.00947
Bi1 0.00019 0.00040 -0.00283
Bi2 0.00272 -0.00096 0.00151
Bi3 -0.00066 -0.00220 0.00364
Bi4 0.00388 -0.00228 -0.00031
Bi5 -0.00212 0.00078 -0.00257
Bi6 0.00029 0.00110 -0.00190

F13 moved by 0.00267 0.00000 -0.01476
F1 -0.00028 -0.00051 -0.00036
F2 -0.00100 0.00017 -0.00047
F3 0.00093 -0.00053 -0.00058
F4 -0.00009 -0.00051 -0.00041
F5 0.00057 0.00026 0.00037
F6 -0.00037 -0.00011 -0.00081
F7 0.00063 0.00012 -0.00025
F8 -0.00157 -0.00044 0.00108
F9 0.00039 0.00011 0.00104
F10 -0.00051 -0.00051 -0.00050
F11 -0.00149 -0.00692 -0.00456
F12 -0.00049 0.00023 0.00007
F13 -0.08867 -0.10387 0.07840
F14 -0.00032 -0.00003 0.00038
F15 -0.00109 0.00040 0.00043
F16 0.00093 -0.00007 -0.00341
F17 0.00059 -0.00035 -0.00132
F18 -0.00073 0.00044 -0.00012
F19 -0.00068 -0.00066 0.00031
F20 0.00363 0.00264 0.00047
F21 0.00147 0.00080 -0.00139
F22 -0.00081 0.00102 0.00052
F23 0.01244 -0.00247 -0.00161
F24 0.00029 0.00071 -0.00002
F25 0.00086 -0.00177 -0.00843
F26 0.00624 0.01389 -0.01436
F27 -0.00001 0.00013 -0.00062
F28 0.00035 -0.00052 0.00048
F29 -0.00035 0.00033 -0.00031
F30 -0.00175 0.00175 -0.00144
F31 -0.00005 0.00101 -0.00002
F32 0.00076 0.00075 -0.00069
F33 -0.00117 0.00004 -0.00023
F34 0.00065 0.00023 -0.00145
F35 -0.00731 -0.00595 0.00216
F36 0.00059 -0.00010 -0.00166
F37 -0.00098 -0.00011 -0.00053
F38 -0.00072 -0.00234 0.00411
F39 0.00049 -0.00109 -0.00037
F40 -0.00166 0.00056 0.00106
Sb1 0.07951 0.09924 -0.05963
Ta1 -0.00133 0.00090 0.01307
Bi1 0.00386 -0.00040 -0.00058
Bi2 -0.00047 0.00094 0.00127
Bi3 0.00243 -0.00004 -0.00381
Bi4 -0.00210 0.00450 0.00015
Bi5 0.00037 -0.00033 0.00262
Bi6 -0.00201 -0.00153 0.00195

F14 moved by 0.00832 -0.01248 0.00001
F1 -0.00106 -0.00082 -0.00149
F2 0.00154 -0.00550 -0.00981
F3 0.00110 -0.00142 0.00026
F4 -0.00085 -0.00051 -0.00086
F5 -0.00178 -0.00688 -0.00355
F6 -0.00006 -0.00083 0.00004
F7 0.00568 -0.00161 0.00770
F8 -0.00111 -0.00024 0.00117
F9 0.00121 -0.00939 0.00288
F10 -0.00008 -0.00054 0.00005
F11 -0.00092 -0.00114 0.00089
F12 0.00098 -0.00082 -0.00081
F13 0.00119 0.00019 -0.00066
F14 -0.06562 0.03151 -0.07341
F15 0.00280 0.00087 -0.00394
F16 0.00191 0.00013 -0.00037
F17 0.00004 -0.00076 0.00003
F18 -0.00262 0.00148 0.00230
F19 -0.00396 0.00119 -0.00043
F20 0.00415 -0.00083 0.00220
F21 0.00068 -0.00198 0.00040
F22 -0.00048 0.00036 0.00015
F23 0.00069 0.00147 0.00095
F24 0.00106 0.00108 0.00024
F25 0.00195 0.00014 -0.00105
F26 0.00035 0.00008 -0.00150
F27 -0.00027 0.00034 0.00018
F28 0.00058 -0.00162 -0.00001
F29 -0.00041 0.00017 0.00063
F30 -0.00026 0.00075 -0.00001
F31 0.00023 0.00062 0.00027
F32 0.00033 0.00038 -0.00008
F33 -0.00095 0.00024 0.00058
F34 0.00012 0.00078 0.00001
F35 0.00748 0.00090 0.00034
F36 -0.00006 0.00096 0.00006
F37 -0.00449 -0.00202 0.00390
F38 0.00127 -0.00038 -0.00059
F39 -0.00012 -0.00043 0.00067
F40 -0.00088 0.00026 0.00119
Sb1 -0.00598 -0.00144 -0.00033
Ta1 -0.00251 -0.00069 0.00068
Bi1 0.00420 -0.00173 -0.00080
Bi2 0.05567 -0.01339 0.07501
Bi3 -0.00128 0.00267 -0.00478
Bi4 0.00321 0.00023 0.00231
Bi5 0.00189 0.00202 -0.00094
Bi6 -0.00459 0.00615 0.00033

F14 moved by -0.00832 0.01248 -0.00001
F1 -0.00098 -0.00104 0.00138
F2 -0.00307 0.00538 0.00906
F3 0.00028 0.00033 -0.00066
F4 0.00061 0.00012 -0.00056
F5 0.00202 0.00747 0.00258
F6 -0.00049 0.00012 0.00050
F7 -0.00736 0.00254 -0.00705
F8 -0.00092 -0.00067 0.00150
F9 -0.00089 0.00890 -0.00387
F10 -0.00026 -0.00008 -0.00010
F11 -0.00053 -0.00024 -0.00005
F12 -0.00124 0.00121 -0.00062
F13 -0.00030 -0.00047 -0.00060
F14 0.06500 -0.03256 0.07202
F15 -0.00288 -0.00084 0.00357
F16 0.00140 -0.00013 -0.00130
F17 -0.00004 -0.00088 -0.00022
F18 0.00061 0.00037 -0.00242
F19 0.00200 -0.00222 0.00081
F20 -0.00200 0.00145 -0.00183
F21 -0.00009 0.00036 -0.00019
F22 -0.00097 0.00103 0.00069
F23 0.00158 -0.00206 -0.00051
F24 -0.00027 0.00062 0.00070
F25 0.00084 -0.00014 -0.00193
F26 -0.00038 -0.00008 -0.00189
F27 -0.00007 0.00028 -0.00024
F28 -0.00034 0.00042 0.00045
F29 -0.00014 0.00055 -0.00010
F30 0.00051 0.00044 0.00045
F31 0.00035 0.00099 -0.00006
F32 0.00105 0.00070 -0.00033
F33 -0.00084 -0.00025 0.00028
F34 -0.00012 0.00086 -0.00019
F35 -0.00536 -0.00094 0.00116
F36 0.00119 -0.00095 -0.00208
F37 0.00293 0.00221 -0.00481
F38 -0.00039 0.00067 -0.00067
F39 0.00092 -0.00129 0.00026
F40 -0.00115 0.00065 0.00148
Sb1 0.00365 0.00144 0.00399
Ta1 -0.00055 0.00069 0.00298
Bi1 -0.00014 0.00176 -0.00262
Bi2 -0.05397 0.01435 -0.07191
Bi3 0.00307 -0.00488 0.00469
Bi4 -0.00146 0.00194 -0.00246
Bi5 -0.00365 -0.00156 0.00100
Bi6 0.00285 -0.00658 -0.00031

F14 moved by -0.00267 0.00000 0.01476
F1 -0.00127 0.00218 0.00480
F2 -0.00665 0.01063 0.00928
F3 0.00064 -0.00077 0.00040
F4 -0.00007 -0.00010 -0.00095
F5 0.00059 0.00331 -0.00137
F6 -0.00039 -0.00010 0.00207
F7 -0.00034 0.00089 -0.00127
F8 -0.00140 -0.00101 0.00232
F9 0.00059 -0.00331 -0.00137
F10 0.00009 -0.00044 0.00091
F11 -0.00084 -0.00099 0.00078
F12 -0.00007 0.00010 -0.00095
F13 0.00072 0.00002 -0.00140
F14 -0.11295 0.00000 -0.23407
F15 -0.00683 0.00000 0.00522
F16 0.00259 0.00000 0.00116
F17 -0.00005 -0.00093 0.00048
F18 -0.00127 -0.00218 0.00480
F19 -0.00034 -0.00089 -0.00127
F20 0.00424 -0.00085 0.00101
F21 0.00042 -0.00068 0.00028
F22 -0.00084 0.00099 0.00078
F23 0.00424 0.00085 0.00101
F24 -0.00070 0.00008 0.00125
F25 0.00191 0.00000 -0.00050
F26 0.00028 0.00000 -0.00154
F27 0.00009 0.00044 0.00091
F28 -0.00034 -0.00087 -0.00085
F29 -0.00039 0.00010 0.00207
F30 -0.00034 0.00087 -0.00085
F31 0.00042 0.00068 0.00028
F32 0.00064 0.00077 0.00040
F33 -0.00060 0.00000 0.00223
F34 -0.00005 0.00093 0.00048
F35 -0.00177 0.00000 -0.00127
F36 0.00040 0.00000 -0.00106
F37 -0.00665 -0.01063 0.00928
F38 0.00072 -0.00002 -0.00140
F39 -0.00070 -0.00008 0.00125
F40 -0.00140 0.00101 0.00232
Sb1 -0.00714 0.00000 0.00579
Ta1 -0.00168 0.00000 -0.00329
Bi1 0.00580 0.00000 -0.01313
Bi2 0.12479 0.00000 0.21512
Bi3 -0.00119 0.00477 -0.00255
Bi4 -0.00119 -0.00477 -0.00255
Bi5 0.00411 0.00398 -0.00250
Bi6 0.00411 -0.00398 -0.00250

F14 moved by 0.00267 0.00000 -0.01476
F1 -0.00077 -0.00417 -0.00506
F2 0.00491 -0.01039 -0.00986
F3 0.00074 -0.00031 -0.00080
F4 -0.00016 -0.00027 -0.00047
F5 -0.00027 -0.00241 0.00052
F6 -0.00016 -0.00061 -0.00151
F7 -0.00156 0.00006 0.00158
F8 -0.00063 0.00010 0.00035
F9 -0.00027 0.00241 0.00052
F10 -0.00043 -0.00019 -0.00096
F11 -0.00062 -0.00039 0.00008
F12 -0.00016 0.00027 -0.00047
F13 0.00017 -0.00030 0.00014
F14 0.10288 0.00000 0.22200
F15 0.00689 0.00000 -0.00558
F16 0.00072 0.00000 -0.00283
F17 0.00005 -0.00071 -0.00066
F18 -0.00077 0.00417 -0.00506
F19 -0.00156 -0.00006 0.00158
F20 -0.00203 0.00144 -0.00056
F21 0.00017 -0.00092 -0.00007
F22 -0.00062 0.00039 0.00008
F23 -0.00203 -0.00144 -0.00056
F24 0.00147 0.00162 -0.00031
F25 0.00088 0.00000 -0.00249
F26 -0.00030 0.00000 -0.00183
F27 -0.00043 0.00019 -0.00096
F28 0.00057 -0.00033 0.00127
F29 -0.00016 0.00061 -0.00151
F30 0.00057 0.00033 0.00127
F31 0.00017 0.00092 -0.00007
F32 0.00074 0.00031 -0.00080
F33 -0.00119 0.00000 -0.00136
F34 0.00005 0.00071 -0.00066
F35 0.00404 0.00000 0.00274
F36 0.00072 0.00000 -0.00116
F37 0.00491 0.01039 -0.00986
F38 0.00017 0.00030 0.00014
F39 0.00147 -0.00162 -0.00031
F40 -0.00063 -0.00010 0.00035
Sb1 0.00473 0.00000 -0.00224
Ta1 -0.00138 0.00000 0.00694
Bi1 -0.00179 0.00000 0.00976
Bi2 -0.11351 0.00000 -0.20109
Bi3 0.00296 -0.00700 0.00233
Bi4 0.00296 0.00700 0.00233
Bi5 -0.00577 -0.00345 0.00256
Bi6 -0.00577 0.00345 0.00256

F15 moved by 0.00832 -0.01248 0.00001
F1 -0.00303 0.00018 -0.00021
F2 -0.00052 -0.00033 -0.00061
F3 0.00087 -0.00081 -0.00030
F4 -0.00173 -0.00474 -0.00059
F5 -0.00040 0.00020 -0.00085
F6 -0.00006 -0.00053 0.00068
F7 -0.00161 0.00045 0.00153
F8 -0.00266 0.00099 0.00532
F9 0.00098 -0.00118 -0.00038
F10 0.00060 -0.00133 -0.00022
F11 -0.00019 -0.00193 0.00034
F12 0.00143 -0.00578 -0.00103
F13 0.00379 -0.00103 0.00092
F14 0.00226 0.00084 -0.00382
F15 -0.03275 0.02540 -0.04727
F16 0.00204 0.00008 -0.00053
F17 0.00031 -0.00065 -0.00023
F18 0.01071 -0.00797 0.00391
F19 -0.00137 -0.00076 -0.00090
F20 0.00222 0.00055 -0.00010
F21 0.00034 -0.00096 0.00019
F22 -0.00134 0.00067 0.00032
F23 0.00227 -0.00147 -0.00012
F24 0.00048 0.00089 0.00052
F25 0.00148 0.00004 -0.00115
F26 0.00229 0.00042 -0.00179
F27 -0.00024 -0.00007 0.00024
F28 0.00020 -0.00067 0.00029
F29 -0.00044 0.00032 0.00012
F30 0.00016 0.00053 0.00026
F31 0.00021 0.00083 0.00010
F32 0.00051 0.00033 -0.00002
F33 -0.00158 0.00101 0.00017
F34 -0.00014 0.00102 -0.00005
F35 0.00166 0.00012 0.00100
F36 0.00048 0.00017 -0.00090
F37 -0.00067 0.00033 -0.00061
F38 0.00104 0.00104 -0.00028
F39 0.00049 -0.00095 0.00049
F40 -0.00202 -0.00115 -0.00782
Sb1 -0.00725 -0.00154 0.00036
Ta1 -0.00228 -0.00045 0.00140
Bi1 0.02562 -0.01426 0.04685
Bi2 0.00322 -0.00138 0.00236
Bi3 -0.00663 0.00883 0.00282
Bi4 0.00339 0.00365 0.00002
Bi5 -0.00058 0.00042 0.00000
Bi6 -0.00159 0.00048 -0.00044

F15 moved by -0.00832 0.01248 -0.00001
F1 0.00104 -0.00200 0.00014
F2 -0.00099 0.00016 -0.00031
F3 0.00051 -0.00027 -0.00010
F4 0.00153 0.00447 -0.00084
F5 0.00071 0.00063 -0.00007
F6 -0.00049 -0.00019 -0.00015
F7 -0.00036 0.00061 -0.00108
F8 0.00069 -0.00189 -0.00268
F9 -0.00067 0.00035 -0.00052
F10 -0.00095 0.00072 0.00015
F11 -0.00126 0.00055 0.00051
F12 -0.00167 0.00603 -0.00040
F13 -0.00282 0.00070 -0.00213
F14 -0.00342 -0.00087 0.00288
F15 0.03199 -0.02481 0.04587
F16 0.00126 -0.00008 -0.00114
F17 -0.00032 -0.00099 0.00005
F18 -0.01310 0.01004 -0.00419
F19 -0.00059 -0.00029 0.00134
F20 0.00002 0.00002 0.00055
F21 0.00025 -0.00066 0.00003
F22 -0.00012 0.00072 0.00053
F23 0.00000 0.00088 0.00056
F24 0.00031 0.00081 0.00042
F25 0.00132 -0.00004 -0.00183
F26 -0.00229 -0.00041 -0.00161
F27 -0.00009 0.00069 -0.00030
F28 0.00004 -0.00053 0.00016
F29 -0.00011 0.00040 0.00042
F30 0.00008 0.00067 0.00018
F31 0.00038 0.00078 0.00012
F32 0.00087 0.00074 -0.00038
F33 -0.00019 -0.00102 0.00069
F34 0.00013 0.00062 -0.00013
F35 0.00057 -0.00013 0.00047
F36 0.00066 -0.00016 -0.00109
F37 -0.00084 -0.00017 -0.00031
F38 -0.00016 -0.00075 -0.00099
F39 0.00030 -0.00076 0.00045
F40 0.00000 0.00200 0.01029
Sb1 0.00488 0.00155 0.00328
Ta1 -0.00076 0.00046 0.00224
Bi1 -0.02078 0.01364 -0.04890
Bi2 -0.00101 0.00136 0.00041
Bi3 0.00842 -0.01108 -0.00296
Bi4 -0.00167 -0.00148 -0.00012
Bi5 -0.00115 0.00005 0.00003
Bi6 -0.00015 -0.00094 0.00047

F15 moved by -0.00267 0.00000 0.01476
F1 0.00222 0.00171 -0.00283
F2 -0.00224 0.00148 0.00082
F3 0.00038 -0.00031 0.00088
F4 0.00071 0.00052 -0.00235
F5 0.00003 0.00024 -0.00146
F6 -0.00002 -0.00039 0.00140
F7 -0.00185 -0.00177 0.00560
F8 0.00024 -0.00350 0.00707
F9 0.00003 -0.00024 -0.00146
F10 -0.00014 0.00009 -0.00098
F11 -0.00079 -0.00034 -0.00062
F12 0.00071 -0.00052 -0.00235
F13 0.00313 -0.00081 -0.00093
F14 -0.00825 0.00000 0.00481
F15 -0.06821 0.00000 -0.27936
F16 0.00202 0.00000 -0.00028
F17 -0.00061 -0.00134 0.00045
F18 0.00222 -0.00171 -0.00283
F19 -0.00185 0.00177 0.00560
F20 0.00175 0.00074 -0.00063
F21 0.00024 -0.00104 0.00064
F22 -0.00079 0.00034 -0.00062
F23 0.00175 -0.00074 -0.00063
F24 0.00016 0.00083 0.00093
F25 0.00197 0.00000 0.00029
F26 -0.00121 0.00000 -0.00378
F27 -0.00014 -0.00009 -0.00098
F28 0.00009 -0.00060 0.00068
F29 -0.00002 0.00039 0.00140
F30 0.00009 0.00060 0.00068
F31 0.00024 0.00104 0.00064
F32 0.00038 0.00031 0.00088
F33 0.00095 0.00000 0.00048
F34 -0.00061 0.00134 0.00045
F35 0.00129 0.00000 0.00087
F36 0.00085 0.00000 0.00184
F37 -0.00224 -0.00148 0.00082
F38 0.00313 0.00081 -0.00093
F39 0.00016 -0.00083 0.00093
F40 0.00024 0.00350 0.00707
Sb1 -0.00685 0.00000 0.00650
Ta1 -0.00083 0.00000 -0.00209
Bi1 0.06617 0.00000 0.26347
Bi2 0.00753 0.00000 -0.01592
Bi3 -0.00099 -0.00060 0.00660
Bi4 -0.00099 0.00060 0.00660
Bi5 -0.00003 0.00088 -0.00367
Bi6 -0.00003 -0.00088 -0.00367

F15 moved by 0.00267 0.00000 -0.01476
F1 -0.00432 -0.00365 0.00289
F2 0.00071 -0.00163 -0.00174
F3 0.00100 -0.00078 -0.00129
F4 -0.00097 -0.00098 0.00094
F5 0.00027 0.00058 0.00054
F6 -0.00053 -0.00033 -0.00086
F7 -0.00012 0.00272 -0.00502
F8 -0.00212 0.00291 -0.00461
F9 0.00027 -0.00058 0.00054
F10 -0.00019 -0.00072 0.00094
F11 -0.00066 -0.00105 0.00148
F12 -0.00097 0.00098 0.00094
F13 -0.00227 0.00053 -0.00037
F14 0.00691 0.00000 -0.00574
F15 0.07584 0.00000 0.29793
F16 0.00129 0.00000 -0.00137
F17 0.00062 -0.00029 -0.00063
F18 -0.00432 0.00365 0.00289
F19 -0.00012 -0.00272 -0.00502
F20 0.00049 -0.00017 0.00108
F21 0.00036 -0.00058 -0.00042
F22 -0.00066 0.00105 0.00148
F23 0.00049 0.00017 0.00108
F24 0.00063 0.00087 0.00001
F25 0.00082 0.00000 -0.00327
F26 0.00114 0.00000 0.00041
F27 -0.00019 0.00072 0.00094
F28 0.00015 -0.00060 -0.00025
F29 -0.00053 0.00033 -0.00086
F30 0.00015 0.00060 -0.00025
F31 0.00036 0.00058 -0.00042
F32 0.00100 0.00078 -0.00129
F33 -0.00260 0.00000 0.00060
F34 0.00062 0.00029 -0.00063
F35 0.00093 0.00000 0.00058
F36 0.00028 0.00000 -0.00384
F37 0.00071 0.00163 -0.00174
F38 -0.00227 -0.00053 -0.00037
F39 0.00063 -0.00087 0.00001
F40 -0.00212 -0.00291 -0.00461
Sb1 0.00466 0.00000 -0.00276
Ta1 -0.00225 0.00000 0.00572
Bi1 -0.07003 0.00000 -0.28606
Bi2 -0.00524 0.00000 0.01860
Bi3 0.00278 -0.00162 -0.00681
Bi4 0.00278 0.00162 -0.00681
Bi5 -0.00170 -0.00043 0.00372
Bi6 -0.00170 0.00043 0.00372

F16 moved by 0.00832 -0.01248 0.00001
F1 0.00287 -0.00281 0.00269
F2 -0.00134 0.00047 -0.00028
F3 0.00073 -0.00075 -0.00015
F4 -0.00042 -0.00077 -0.00008
F5 0.00027 0.00015 -0.00007
F6 -0.00086 -0.00015 -0.00037
F7 -0.00041 0.00052 0.00050
F8 -0.00030 -0.00019 0.00128
F9 0.00005 -0.00038 -0.00003
F10 -0.00156 -0.00670 -0.00312
F11 -0.00135 -0.00087 0.00031
F12 0.00022 -0.00021 -0.00087
F13 0.00010 0.00021 -0.00033
F14 -0.00030 0.00013 0.00010
F15 0.00034 0.00008 0.00011
F16 -0.09235 0.03658 -0.09895
F17 0.00033 0.00654 -0.00437
F18 -0.00202 0.00309 0.00081
F19 -0.00051 -0.00065 0.00052
F20 0.00096 0.00036 -0.00052
F21 0.00009 -0.00050 0.00020
F22 0.00036 -0.00038 0.00047
F23 -0.00091 0.00082 0.00249
F24 -0.00641 -0.00428 0.00878
F25 0.00658 -0.00616 0.01912
F26 0.00138 0.00071 -0.00450
F27 0.00043 -0.00881 0.00377
F28 -0.00002 -0.00085 0.00077
F29 0.00015 -0.00058 -0.00055
F30 0.00037 0.00010 -0.00007
F31 0.00105 -0.00047 0.00030
F32 0.00088 -0.00040 -0.00030
F33 0.00665 0.00106 -0.00037
F34 0.01196 -0.00384 0.01000
F35 0.00067 0.00040 0.00142
F36 0.00148 0.00006 -0.00095
F37 0.00011 0.00052 -0.00081
F38 0.00037 -0.00013 -0.00017
F39 0.00033 -0.00703 -0.01467
F40 0.00001 -0.00019 0.00129
Sb1 0.00257 -0.00242 -0.00010
Ta1 0.07366 -0.01187 0.08394
Bi1 -0.00478 -0.00197 -0.00398
Bi2 -0.00147 -0.00065 0.00020
Bi3 0.00339 -0.00208 0.00147
Bi4 -0.00087 0.00641 -0.00626
Bi5 -0.00488 0.00637 0.00206
Bi6 0.00241 0.00153 -0.00071

F16 moved by -0.00832 0.01248 -0.00001
F1 -0.00478 0.00089 -0.00267
F2 -0.00019 -0.00062 -0.00063
F3 0.00065 -0.00034 -0.00025
F4 0.00017 0.00038 -0.00133
F5 0.00004 0.00068 -0.00084
F6 0.00030 -0.00057 0.00090
F7 -0.00155 0.00054 -0.00007
F8 -0.00172 -0.00072 0.00139
F9 0.00025 -0.00045 -0.00088
F10 0.00126 0.00631 0.00311
F11 -0.00010 -0.00051 0.00053
F12 -0.00045 0.00059 -0.00055
F13 0.00078 -0.00049 -0.00092
F14 -0.00081 -0.00013 -0.00106
F15 -0.00045 -0.00008 -0.00044
F16 0.09513 -0.03493 0.09839
F17 -0.00025 -0.00809 0.00426
F18 -0.00005 -0.00122 -0.00090
F19 -0.00145 -0.00041 -0.00008
F20 0.00129 0.00022 0.00098
F21 0.00051 -0.00111 0.00002
F22 -0.00180 0.00175 0.00038
F23 0.00313 -0.00138 -0.00202
F24 0.00719 0.00586 -0.00782
F25 -0.00387 0.00634 -0.02176
F26 -0.00143 -0.00072 0.00112
F27 -0.00079 0.00910 -0.00373
F28 0.00026 -0.00035 -0.00033
F29 -0.00070 0.00130 0.00107
F30 -0.00013 0.00110 0.00051
F31 -0.00045 0.00208 -0.00008
F32 0.00049 0.00148 -0.00011
F33 -0.00829 -0.00101 0.00118
F34 -0.01236 0.00557 -0.01055
F35 0.00155 -0.00040 0.00006
F36 -0.00034 -0.00006 -0.00105
F37 -0.00161 -0.00035 -0.00011
F38 0.00051 0.00041 -0.00109
F39 0.00043 0.00530 0.01535
F40 -0.00203 0.00110 0.00137
Sb1 -0.00488 0.00241 0.00372
Ta1 -0.07596 0.01008 -0.08135
Bi1 0.00876 0.00193 0.00058
Bi2 0.00365 0.00064 0.00256
Bi3 -0.00161 -0.00011 -0.00161
Bi4 0.00263 -0.00414 0.00602
Bi5 0.00315 -0.00591 -0.00199
Bi6 -0.00410 -0.00196 0.00073

F16 moved by -0.00267 0.00000 0.01476
F1 0.00280 -0.00269 0.00124
F2 -0.00185 0.00079 0.00026
F3 0.00086 -0.00086 -0.00043
F4 -0.00023 -0.00065 -0.00009
F5 0.00043 0.00021 0.00090
F6 -0.00098 0.00007 -0.00172
F7 -0.00023 0.00055 0.00110
F8 -0.00057 -0.00029 0.00054
F9 0.00043 -0.00021 0.00090
F10 0.00035 0.00411 -0.00027
F11 -0.00055 -0.00035 0.00028
F12 -0.00023 0.00065 -0.00009
F13 -0.00043 -0.00061 0.00166
F14 0.00018 0.00000 0.00147
F15 0.00035 0.00000 0.00038
F16 -0.13770 0.00000 -0.25744
F17 0.00728 0.01061 -0.00891
F18 0.00280 0.00269 0.00124
F19 -0.00023 -0.00055 0.00110
F20 -0.00002 0.00263 0.00529
F21 0.00089 0.00040 0.00046
F22 -0.00055 0.00035 0.00028
F23 -0.00002 -0.00263 0.00529
F24 -0.01020 -0.01778 0.01671
F25 0.00024 0.00000 0.03265
F26 -0.00661 0.00000 0.00450
F27 0.00035 -0.00411 -0.00027
F28 0.00002 -0.00093 0.00235
F29 -0.00098 -0.00007 -0.00172
F30 0.00002 0.00093 0.00235
F31 0.00089 -0.00040 0.00046
F32 0.00086 0.00086 -0.00043
F33 -0.00290 0.00000 -0.00139
F34 0.00728 -0.01061 -0.00891
F35 0.00077 0.00000 0.00433
F36 0.00160 0.00000 -0.00086
F37 -0.00185 -0.00079 0.00026
F38 -0.00043 0.00061 0.00166
F39 -0.01020 0.01778 0.01671
F40 -0.00057 0.00029 0.00054
Sb1 0.00643 0.00000 -0.01703
Ta1 0.14538 0.00000 0.20837
Bi1 -0.00672 0.00000 0.00186
Bi2 -0.00152 0.00000 -0.00345
Bi3 -0.00158 -0.00937 -0.00479
Bi4 -0.00158 0.00937 -0.00479
Bi5 0.00427 -0.00342 -0.00128
Bi6 0.00427 0.00342 -0.00128

F16 moved by 0.00267 0.00000 -0.01476
F1 -0.00478 0.00082 -0.00135
F2 0.00034 -0.00095 -0.00116
F3 0.00052 -0.00022 0.00003
F4 0.00000 0.00026 -0.00135
F5 -0.00013 0.00061 -0.00182
F6 0.00043 -0.00080 0.00227
F7 -0.00174 0.00051 -0.00066
F8 -0.00147 -0.00063 0.00212
F9 -0.00013 -0.00061 -0.00182
F10 -0.00069 -0.00477 0.00014
F11 -0.00091 -0.00104 0.00056
F12 0.00000 -0.00026 -0.00135
F13 0.00130 0.00032 -0.00292
F14 -0.00130 0.00000 -0.00244
F15 -0.00047 0.00000 -0.00072
F16 0.15195 0.00000 0.26731
F17 -0.00723 -0.01239 0.00898
F18 -0.00478 -0.00082 -0.00135
F19 -0.00174 -0.00051 -0.00066
F20 0.00227 -0.00193 -0.00470
F21 -0.00030 -0.00201 -0.00023
F22 -0.00091 0.00104 0.00056
F23 0.00227 0.00193 -0.00470
F24 0.01112 0.01989 -0.01616
F25 0.00273 0.00000 -0.03596
F26 0.00641 0.00000 -0.00782
F27 -0.00069 0.00477 0.00014
F28 0.00022 -0.00027 -0.00191
F29 0.00043 0.00080 0.00227
F30 0.00022 0.00027 -0.00191
F31 -0.00030 0.00201 -0.00023
F32 0.00052 0.00022 0.00003
F33 0.00109 0.00000 0.00222
F34 -0.00723 0.01239 0.00898
F35 0.00146 0.00000 -0.00284
F36 -0.00047 0.00000 -0.00113
F37 0.00034 0.00095 -0.00116
F38 0.00130 -0.00032 -0.00292
F39 0.01112 -0.01989 -0.01616
F40 -0.00147 0.00063 0.00212
Sb1 -0.00868 0.00000 0.02057
Ta1 -0.15980 0.00000 -0.21585
Bi1 0.01083 0.00000 -0.00512
Bi2 0.00374 0.00000 0.00619
Bi3 0.00332 0.00709 0.00473
Bi4 0.00332 -0.00709 0.00473
Bi5 -0.00602 0.00386 0.00124
Bi6 -0.00602 -0.00386 0.00124

F17 moved by 0.00832 -0.01248 0.00001
F1 -0.00033 -0.00007 -0.00025
F2 -0.00025 -0.00123 -0.00066
F3 -0.00072 -0.00149 -0.00070
F4 -0.00023 -0.00061 -0.00027
F5 0.00015 0.00035 -0.00048
F6 -0.00187 -0.00445 -0.00080
F7 -0.00099 0.00101 0.00039
F8 -0.00072 -0.00060 0.00117
F9 0.00005 -0.00065 -0.00022
F10 -0.00066 -0.00073 -0.00054
F11 -0.00178 -0.00176 0.00161
F12 -0.00032 0.00016 -0.00068
F13 0.00048 0.00034 -0.00056
F14 -0.00055 0.00003 -0.00042
F15 0.00005 0.00004 -0.00005
F16 -0.00120 0.00524 -0.00700
F17 0.06056 0.13018 -0.03730
F18 -0.00098 0.00052 -0.00016
F19 -0.00076 -0.00079 0.00054
F20 0.00080 -0.00005 0.00022
F21 -0.00073 -0.00488 -0.00490
F22 0.00014 -0.00009 0.00040
F23 0.00035 0.00086 0.00068
F24 -0.01189 -0.01436 0.00615
F25 -0.00026 0.00015 0.00707
F26 -0.00023 -0.00004 -0.00371
F27 0.00273 -0.00105 0.00375
F28 -0.00051 -0.00130 0.00040
F29 0.00010 -0.00013 0.00021
F30 0.00049 0.00043 0.00018
F31 0.00082 -0.00016 0.00036
F32 0.00158 -0.00008 -0.00034
F33 -0.00104 -0.00004 0.00024
F34 -0.00560 -0.01487 0.00201
F35 0.00089 0.00018 0.00113
F36 0.00377 -0.00086 0.00149
F37 0.00002 0.00058 -0.00067
F38 0.00043 -0.00004 -0.00050
F39 0.00854 0.00371 -0.00389
F40 -0.00039 0.00079 0.00091
Sb1 -0.00004 -0.00116 0.00144
Ta1 -0.05525 -0.10976 0.03442
Bi1 0.00116 -0.00024 -0.00104
Bi2 -0.00084 -0.00046 -0.00059
Bi3 0.00275 0.00065 -0.00035
Bi4 -0.00075 0.00114 -0.00250
Bi5 -0.00539 0.00407 0.00099
Bi6 0.00840 0.01157 0.00282

F17 moved by -0.00832 0.01248 -0.00001
F1 -0.00170 -0.00176 0.00015
F2 -0.00127 0.00107 -0.00025
F3 0.00209 0.00041 0.00030
F4 -0.00002 0.00021 -0.00115
F5 0.00015 0.00047 -0.00044
F6 0.00127 0.00362 0.00131
F7 -0.00097 0.00005 0.00005
F8 -0.00131 -0.00031 0.00149
F9 0.00025 -0.00018 -0.00070
F10 0.00032 0.00009 0.00048
F11 0.00031 0.00037 -0.00076
F12 0.00008 0.00022 -0.00074
F13 0.00040 -0.00062 -0.00070
F14 -0.00057 -0.00003 -0.00055
F15 -0.00017 -0.00003 -0.00028
F16 0.00436 -0.00529 0.00527
F17 -0.06239 -0.13091 0.03745
F18 -0.00107 0.00133 0.00007
F19 -0.00120 -0.00027 -0.00010
F20 0.00145 0.00062 0.00023
F21 0.00130 0.00321 0.00499
F22 -0.00157 0.00146 0.00044
F23 0.00189 -0.00141 -0.00024
F24 0.01238 0.01587 -0.00509
F25 0.00309 -0.00020 -0.00997
F26 0.00020 0.00004 0.00033
F27 -0.00298 0.00164 -0.00370
F28 0.00074 0.00009 0.00005
F29 -0.00065 0.00085 0.00032
F30 -0.00024 0.00077 0.00026
F31 -0.00022 0.00177 -0.00015
F32 -0.00019 0.00116 -0.00007
F33 -0.00076 0.00004 0.00061
F34 0.00584 0.01696 -0.00225
F35 0.00134 -0.00018 0.00035
F36 -0.00272 0.00090 -0.00353
F37 -0.00152 -0.00041 -0.00024
F38 0.00046 0.00032 -0.00076
F39 -0.00763 -0.00534 0.00475
F40 -0.00166 0.00012 0.00176
Sb1 -0.00229 0.00115 0.00221
Ta1 0.05402 0.10870 -0.03108
Bi1 0.00289 0.00024 -0.00233
Bi2 0.00303 0.00046 0.00335
Bi3 -0.00096 -0.00283 0.00020
Bi4 0.00252 0.00104 0.00233
Bi5 0.00362 -0.00361 -0.00093
Bi6 -0.00997 -0.01184 -0.00274

F17 moved by 0.00832 0.01248 0.00001
F1 -0.00037 -0.00124 0.00008
F2 0.00056 0.00035 -0.00062
F3 0.00544 0.00562 0.00291
F4 -0.00035 -0.00002 -0.00116
F5 0.00020 0.00051 -0.00053
F6 0.00204 0.00649 0.00224
F7 -0.00081 -0.00008 0.00075
F8 -0.00103 -0.00088 0.00138
F9 0.00024 0.00016 -0.00122
F10 0.00105 0.00129 0.00131
F11 0.00138 0.00210 -0.00233
F12 0.00037 0.00055 -0.00085
F13 0.00017 -0.00081 -0.00142
F14 -0.00041 0.00001 -0.00058
F15 0.00002 -0.00033 -0.00094
F16 0.01701 0.00263 0.01594
F17 -0.28825 -0.37063 0.12319
F18 -0.00083 0.00205 0.00044
F19 -0.00183 -0.00105 0.00026
F20 0.00127 0.00076 0.00033
F21 0.00004 0.00464 0.00656
F22 -0.00159 0.00146 0.00067
F23 0.00142 -0.00137 -0.00019
F24 0.03450 0.03480 -0.01404
F25 -0.00577 -0.00261 -0.02150
F26 -0.00097 -0.00072 -0.00185
F27 -0.00156 0.00016 -0.00162
F28 0.00129 0.00115 -0.00004
F29 0.00021 0.00075 0.00076
F30 -0.00026 0.00031 -0.00070
F31 -0.00022 0.00239 -0.00039
F32 -0.00099 0.00034 -0.00013
F33 0.00096 -0.00006 0.00155
F34 -0.01174 0.02080 0.00416
F35 0.00127 -0.00013 -0.00069
F36 0.00189 -0.00134 0.00110
F37 0.00135 0.00159 -0.00111
F38 0.00052 0.00007 -0.00151
F39 0.01051 -0.01261 -0.00462
F40 0.00220 -0.00113 0.00006
Sb1 -0.00041 0.00168 0.00583
Ta1 0.25463 0.33319 -0.10723
Bi1 -0.00331 0.00254 -0.00146
Bi2 -0.00035 0.00141 -0.00063
Bi3 -0.00339 -0.00694 0.00075
Bi4 0.00278 0.00160 0.00142
Bi5 -0.00133 0.00159 0.00222
Bi6 -0.01756 -0.03102 -0.00655

F17 moved by -0.00832 -0.01248 -0.00001
F1 -0.00170 -0.00065 -0.00017
F2 -0.00199 -0.00058 -0.00033
F3 -0.00424 -0.00677 -0.00341
F4 0.00011 -0.00036 -0.00028
F5 0.00010 0.00032 -0.00039
F6 -0.00255 -0.00735 -0.00167
F7 -0.00115 0.00115 -0.00031
F8 -0.00097 -0.00003 0.00129
F9 0.00006 -0.00099 0.00030
F10 -0.00138 -0.00191 -0.00134
F11 -0.00282 -0.00348 0.00321
F12 -0.00062 -0.00016 -0.00058
F13 0.00072 0.00054 0.00014
F14 -0.00072 -0.00002 -0.00040
F15 -0.00012 0.00033 0.00061
F16 -0.01343 -0.00268 -0.01717
F17 0.26676 0.34245 -0.11210
F18 -0.00120 -0.00020 -0.00053
F19 -0.00013 -0.00001 0.00017
F20 0.00095 -0.00022 0.00011
F21 0.00064 -0.00621 -0.00642
F22 0.00013 -0.00007 0.00017
F23 0.00082 0.00080 0.00062
F24 -0.03295 -0.03236 0.01468
F25 0.00824 0.00234 0.01824
F26 0.00093 0.00069 -0.00166
F27 0.00115 0.00051 0.00148
F28 -0.00105 -0.00234 0.00042
F29 -0.00078 -0.00002 -0.00021
F30 0.00050 0.00090 0.00113
F31 0.00078 -0.00076 0.00060
F32 0.00236 0.00074 -0.00027
F33 -0.00274 0.00005 -0.00068
F34 0.01135 -0.01878 -0.00419
F35 0.00095 0.00012 0.00214
F36 -0.00067 0.00132 -0.00302
F37 -0.00287 -0.00142 0.00019
F38 0.00037 0.00020 0.00021
F39 -0.00982 0.01075 0.00560
F40 -0.00422 0.00206 0.00261
Sb1 -0.00188 -0.00164 -0.00201
Ta1 -0.23625 -0.30694 0.09956
Bi1 0.00728 -0.00251 -0.00194
Bi2 0.00249 -0.00138 0.00334
Bi3 0.00515 0.00472 -0.00092
Bi4 -0.00094 0.00059 -0.00148
Bi5 -0.00030 -0.00122 -0.00221
Bi6 0.01564 0.03052 0.00685

F17 moved by -0.00267 0.00000 0.01476
F1 -0.00104 -0.00071 -0.00005
F2 -0.00154 0.00046 -0.00019
F3 0.00101 -0.00108 -0.00097
F4 -0.00010 -0.00036 -0.00028
F5 0.00021 0.00043 0.00001
F6 -0.00086 -0.00125 -0.00138
F7 -0.00062 0.00049 0.00038
F8 -0.00129 -0.00023 0.00117
F9 0.00021 -0.00078 0.00067
F10 -0.00063 -0.00076 -0.00066
F11 -0.00238 -0.00322 0.00290
F12 -0.00044 0.00008 -0.00038
F13 0.00023 -0.00038 0.00068
F14 -0.00039 -0.00003 0.00013
F15 -0.00018 0.00016 0.00047
F16 0.00497 0.00734 -0.01052
F17 0.10493 0.12570 -0.08632
F18 -0.00084 0.00041 -0.00022
F19 -0.00060 -0.00047 0.00047
F20 0.00168 0.00075 0.00052
F21 0.00082 0.00357 0.00370
F22 -0.00034 0.00048 0.00044
F23 0.00141 -0.00026 0.00086
F24 -0.01001 -0.00829 0.00632
F25 -0.00423 -0.01116 0.01017
F26 0.00053 0.00189 0.00461
F27 0.00168 -0.00055 0.00158
F28 0.00018 -0.00082 0.00096
F29 -0.00066 0.00033 -0.00055
F30 0.00008 0.00075 0.00097
F31 0.00057 0.00026 0.00017
F32 0.00092 0.00080 -0.00043
F33 -0.00151 0.00009 -0.00055
F34 0.00835 -0.00107 -0.00630
F35 0.00111 0.00007 0.00217
F36 0.00152 -0.00027 -0.00155
F37 -0.00158 -0.00044 -0.00011
F38 0.00015 0.00066 0.00080
F39 -0.01020 0.00282 0.00319
F40 -0.00336 0.00114 0.00207
Sb1 -0.00231 -0.00076 -0.00608
Ta1 -0.09558 -0.11886 0.07367
Bi1 0.00476 -0.00142 -0.00135
Bi2 0.00039 -0.00002 0.00032
Bi3 0.00274 0.00134 -0.00158
Bi4 -0.00055 0.00142 -0.00214
Bi5 0.00150 -0.00219 -0.00062
Bi6 0.00130 0.00392 0.00286

F17 moved by 0.00267 0.00000 -0.01476
F1 -0.00100 -0.00115 -0.00005
F2 0.00001 -0.00061 -0.00072
F3 0.00037 -0.00001 0.00057
F4 -0.00014 -0.00002 -0.00114
F5 0.00009 0.00039 -0.00092
F6 0.00030 0.00053 0.00190
F7 -0.00134 0.00057 0.00006
F8 -0.00074 -0.00068 0.00149
F9 0.00010 -0.00006 -0.00156
F10 0.00029 0.00012 0.00059
F11 0.00088 0.00175 -0.00195
F12 0.00020 0.00030 -0.00104
F13 0.00065 0.00009 -0.00193
F14 -0.00073 0.00002 -0.00109
F15 0.00006 -0.00015 -0.00079
F16 -0.00164 -0.00738 0.00880
F17 -0.10655 -0.12982 0.08474
F18 -0.00119 0.00144 0.00012
F19 -0.00137 -0.00060 -0.00003
F20 0.00059 -0.00015 -0.00008
F21 -0.00020 -0.00530 -0.00363
F22 -0.00110 0.00090 0.00040
F23 0.00086 -0.00033 -0.00042
F24 0.01053 0.00972 -0.00531
F25 0.00721 0.01158 -0.01348
F26 -0.00055 -0.00181 -0.00781
F27 -0.00199 0.00116 -0.00164
F28 0.00006 -0.00039 -0.00050
F29 0.00011 0.00039 0.00109
F30 0.00016 0.00045 -0.00052
F31 0.00002 0.00136 0.00006
F32 0.00045 0.00028 0.00003
F33 -0.00029 -0.00008 0.00140
F34 -0.00839 0.00259 0.00609
F35 0.00113 -0.00007 -0.00069
F36 -0.00036 0.00026 -0.00043
F37 0.00007 0.00060 -0.00080
F38 0.00073 -0.00036 -0.00205
F39 0.01107 -0.00450 -0.00222
F40 0.00127 -0.00022 0.00061
Sb1 -0.00009 0.00075 0.00965
Ta1 0.09413 0.12144 -0.06839
Bi1 -0.00066 0.00140 -0.00201
Bi2 0.00182 0.00002 0.00240
Bi3 -0.00094 -0.00350 0.00144
Bi4 0.00231 0.00078 0.00200
Bi5 -0.00321 0.00264 0.00063
Bi6 -0.00298 -0.00434 -0.00287

F20 moved by 0.00832 -0.01248 0.00001
F1 0.00022 -0.00110 -0.00033
F2 -0.00144 0.00115 -0.00002
F3 0.00068 -0.00085 -0.00001
F4 0.00007 -0.00115 -0.00090
F5 0.00135 -0.00045 -0.00057
F6 -0.00053 -0.00031 0.00068
F7 -0.00030 -0.00024 0.00019
F8 -0.00110 -0.00050 0.00130
F9 -0.00207 0.00053 -0.00115
F10 -0.00321 -0.00210 0.00454
F11 -0.00420 -0.00329 0.00172
F12 -0.00313 -0.00623 0.00064
F13 -0.00160 -0.00182 -0.00043
F14 0.00298 -0.00088 0.00292
F15 -0.00002 -0.00044 -0.00019
F16 0.00134 -0.00003 -0.00347
F17 -0.00020 -0.00107 -0.00020
F18 0.00214 0.00372 -0.00178
F19 -0.00073 0.00000 0.00017
F20 0.00321 0.06356 -0.01411
F21 -0.00002 -0.00113 -0.00008
F22 0.00421 -0.00256 0.00141
F23 0.00373 -0.02314 -0.00150
F24 0.00094 0.00205 0.00045
F25 0.00116 0.00009 -0.00138
F26 -0.00443 0.00161 -0.00330
F27 0.00051 -0.00057 -0.00035
F28 -0.00017 -0.00086 -0.00229
F29 -0.00002 0.00025 0.00063
F30 0.00017 0.00013 0.00061
F31 0.00055 0.00068 0.00019
F32 0.00063 0.00044 -0.00011
F33 -0.00070 0.00001 0.00058
F34 -0.00020 0.00157 0.00006
F35 -0.00369 -0.00300 0.00985
F36 0.00055 -0.00002 -0.00113
F37 -0.00080 -0.00044 0.00001
F38 0.00647 0.00554 -0.00400
F39 0.00042 -0.00112 0.00063
F40 -0.00089 -0.00043 0.00163
Sb1 0.00548 -0.01669 0.00430
Ta1 -0.00070 -0.00164 0.00285
Bi1 0.00091 0.00121 -0.00179
Bi2 -0.00061 -0.00065 -0.00042
Bi3 0.00265 -0.02031 0.00201
Bi4 -0.00831 0.01040 0.00309
Bi5 -0.00149 0.00157 -0.00120
Bi6 0.00016 -0.00150 0.00022

F20 moved by -0.00832 0.01248 -0.00001
F1 -0.00226 -0.00074 0.00023
F2 -0.00008 -0.00131 -0.00089
F3 0.00070 -0.00023 -0.00040
F4 -0.00032 0.00075 -0.00052
F5 -0.00105 0.00127 -0.00034
F6 -0.00002 -0.00041 -0.00015
F7 -0.00166 0.00130 0.00025
F8 -0.00093 -0.00041 0.00136
F9 0.00239 -0.00141 0.00029
F10 0.00288 0.00145 -0.00472
F11 0.00272 0.00189 -0.00086
F12 0.00293 0.00689 -0.00207
F13 0.00252 0.00160 -0.00085
F14 -0.00401 0.00084 -0.00381
F15 -0.00009 0.00044 -0.00014
F16 0.00197 0.00003 0.00178
F17 0.00020 -0.00057 0.00002
F18 -0.00409 -0.00187 0.00164
F19 -0.00122 -0.00105 0.00026
F20 -0.00151 -0.06297 0.01470
F21 0.00061 -0.00048 0.00030
F22 -0.00579 0.00402 -0.00062
F23 -0.00150 0.02189 0.00193
F24 -0.00016 -0.00035 0.00048
F25 0.00163 -0.00009 -0.00161
F26 0.00449 -0.00150 -0.00006
F27 -0.00085 0.00120 0.00028
F28 0.00042 -0.00034 0.00274
F29 -0.00053 0.00046 -0.00010
F30 0.00007 0.00107 -0.00017
F31 0.00005 0.00093 0.00002
F32 0.00075 0.00064 -0.00029
F33 -0.00109 -0.00001 0.00028
F34 0.00020 0.00007 -0.00024
F35 0.00588 0.00307 -0.00831
F36 0.00059 0.00002 -0.00087
F37 -0.00073 0.00059 -0.00092
F38 -0.00566 -0.00527 0.00278
F39 0.00037 -0.00059 0.00031
F40 -0.00113 0.00135 0.00104
Sb1 -0.00755 0.01694 -0.00077
Ta1 -0.00234 0.00164 0.00079
Bi1 0.00311 -0.00123 -0.00158
Bi2 0.00283 0.00063 0.00318
Bi3 -0.00066 0.01804 -0.00220
Bi4 0.01006 -0.00815 -0.00323
Bi5 -0.00023 -0.00111 0.00124
Bi6 -0.00189 0.00105 -0.00017

F20 moved by 0.00832 0.01248 0.00001
F1 -0.00509 -0.00388 0.00117
F2 -0.00071 -0.00167 -0.00053
F3 0.00083 -0.00010 -0.00131
F4 0.00161 0.00135 -0.00017
F5 -0.00196 0.00062 -0.00039
F6 0.00026 -0.00024 -0.00126
F7 -0.00123 0.00118 0.00057
F8 0.00150 -0.00003 0.00135
F9 0.01234 0.00789 0.00487
F10 0.00248 0.00527 -0.01131
F11 0.00879 0.00692 -0.00318
F12 0.00020 0.01049 -0.00198
F13 0.00756 0.01064 -0.00278
F14 -0.00146 -0.00148 0.00012
F15 0.00214 0.00047 0.00098
F16 -0.00020 -0.00119 0.00016
F17 0.00004 -0.00024 0.00060
F18 0.01484 -0.00912 -0.00719
F19 0.00024 -0.00094 0.00060
F20 -0.13595 -0.15585 0.05101
F21 0.00051 0.00000 0.00081
F22 -0.00308 -0.00013 0.00114
F23 -0.01048 0.03144 0.00496
F24 -0.00107 -0.00181 -0.00028
F25 0.00172 0.00005 -0.00419
F26 0.02124 0.01352 0.01075
F27 -0.00053 0.00139 0.00122
F28 -0.00089 -0.00125 0.00217
F29 -0.00095 0.00028 -0.00063
F30 0.00022 0.00189 -0.00066
F31 0.00032 0.00045 -0.00058
F32 0.00113 0.00095 -0.00038
F33 -0.00093 -0.00076 -0.00079
F34 -0.00027 -0.00065 -0.00002
F35 0.00302 0.00902 -0.01858
F36 0.00078 0.00009 -0.00093
F37 -0.00228 -0.00041 -0.00075
F38 0.01381 -0.00284 -0.00635
F39 0.00001 -0.00011 -0.00022
F40 -0.00035 0.00243 0.00092
Sb1 0.05380 0.04387 -0.01875
Ta1 0.00125 0.00366 0.00341
Bi1 -0.00775 0.00576 0.00052
Bi2 0.00206 0.00230 0.00003
Bi3 0.00909 0.02741 -0.00212
Bi4 0.01332 -0.00715 -0.00710
Bi5 0.00024 -0.00169 0.00330
Bi6 -0.00021 0.00219 0.00175

F20 moved by -0.00832 -0.01248 -0.00001
F1 0.00301 0.00201 -0.00125
F2 -0.00081 0.00149 -0.00039
F3 0.00055 -0.00098 0.00089
F4 -0.00183 -0.00174 -0.00126
F5 0.00228 0.00020 -0.00052
F6 -0.00080 -0.00048 0.00178
F7 -0.00075 -0.00011 -0.00014
F8 -0.00352 -0.00086 0.00131
F9 -0.01161 -0.00855 -0.00541
F10 -0.00293 -0.00594 0.01092
F11 -0.01022 -0.00830 0.00402
F12 -0.00054 -0.00983 0.00057
F13 -0.00664 -0.01088 0.00152
F14 0.00027 0.00149 -0.00117
F15 -0.00225 -0.00046 -0.00130
F16 0.00353 0.00121 -0.00173
F17 -0.00002 -0.00139 -0.00079
F18 -0.01672 0.01077 0.00700
F19 -0.00221 -0.00014 -0.00017
F20 0.14367 0.16022 -0.05290
F21 0.00006 -0.00161 -0.00058
F22 0.00170 0.00144 -0.00028
F23 0.01297 -0.03269 -0.00457
F24 0.00186 0.00351 0.00120
F25 0.00107 -0.00004 0.00122
F26 -0.02184 -0.01374 -0.01465
F27 0.00021 -0.00076 -0.00129
F28 0.00110 0.00002 -0.00179
F29 0.00040 0.00043 0.00116
F30 0.00003 -0.00068 0.00110
F31 0.00028 0.00116 0.00079
F32 0.00025 0.00013 -0.00003
F33 -0.00087 0.00075 0.00163
F34 0.00028 0.00228 -0.00017
F35 -0.00063 -0.00892 0.02035
F36 0.00035 -0.00009 -0.00107
F37 0.00078 0.00059 -0.00018
F38 -0.01293 0.00337 0.00514
F39 0.00077 -0.00158 0.00116
F40 -0.00170 -0.00150 0.00174
Sb1 -0.06586 -0.05295 0.02686
Ta1 -0.00437 -0.00366 0.00017
Bi1 0.01184 -0.00576 -0.00388
Bi2 0.00019 -0.00227 0.00278
Bi3 -0.00326 -0.02409 0.00010
Bi4 -0.01165 0.00943 0.00699
Bi5 -0.00198 0.00213 -0.00326
Bi6 -0.00148 -0.00262 -0.00165

F20 moved by -0.00267 0.00000 0.01476
F1 0.00026 0.00033 -0.00065
F2 -0.00026 0.00024 -0.00007
F3 0.00028 -0.00035 0.00113
F4 -0.00070 -0.00040 -0.00132
F5 0.00057 0.00044 -0.00126
F6 -0.00057 -0.00044 0.00147
F7 -0.00081 0.00028 0.00013
F8 -0.00192 -0.00064 0.00145
F9 0.00104 0.00069 -0.00324
F10 -0.00446 -0.00917 0.00905
F11 -0.00404 -0.00317 0.00127
F12 0.00071 -0.00155 -0.00236
F13 -0.00276 -0.00488 -0.00100
F14 0.00145 -0.00038 0.00008
F15 -0.00100 -0.00002 -0.00130
F16 0.00333 0.00194 0.00462
F17 0.00012 -0.00081 0.00014
F18 -0.01180 0.00474 0.00361
F19 -0.00132 -0.00040 0.00019
F20 0.05705 0.05528 -0.06776
F21 0.00058 -0.00077 0.00025
F22 0.00127 0.00002 -0.00033
F23 0.00530 -0.00558 -0.00403
F24 -0.00016 0.00073 0.00208
F25 0.00132 0.00000 0.00170
F26 0.00414 0.00267 -0.00595
F27 0.00004 0.00002 -0.00038
F28 0.00092 0.00164 0.00467
F29 0.00004 0.00041 0.00113
F30 0.00020 -0.00018 0.00080
F31 0.00015 0.00099 0.00063
F32 0.00056 0.00038 0.00015
F33 -0.00091 0.00036 0.00137
F34 0.00012 0.00145 0.00053
F35 -0.00477 -0.01476 0.01823
F36 0.00065 -0.00004 -0.00056
F37 -0.00026 -0.00014 0.00001
F38 -0.01176 -0.00104 0.00104
F39 -0.00009 -0.00055 0.00170
F40 -0.00101 -0.00024 0.00149
Sb1 -0.02968 -0.01822 0.03426
Ta1 -0.00332 -0.00202 -0.00734
Bi1 0.00672 -0.00353 -0.00282
Bi2 -0.00065 -0.00023 0.00068
Bi3 0.00085 -0.00516 0.01110
Bi4 -0.00261 0.00236 0.00436
Bi5 -0.00116 0.00133 -0.00321
Bi6 -0.00163 -0.00163 -0.00576

F20 moved by 0.00267 0.00000 -0.01476
F1 -0.00232 -0.00220 0.00057
F2 -0.00124 -0.00041 -0.00085
F3 0.00110 -0.00073 -0.00153
F4 0.00046 0.00003 -0.00010
F5 -0.00027 0.00038 0.00034
F6 0.00003 -0.00027 -0.00094
F7 -0.00116 0.00078 0.00030
F8 -0.00009 -0.00027 0.00121
F9 -0.00074 -0.00156 0.00241
F10 0.00421 0.00887 -0.00955
F11 0.00255 0.00176 -0.00039
F12 -0.00101 0.00195 0.00099
F13 0.00366 0.00462 -0.00029
F14 -0.00257 0.00038 -0.00108
F15 0.00090 0.00001 0.00098
F16 -0.00002 -0.00200 -0.00639
F17 -0.00012 -0.00084 -0.00031
F18 0.01000 -0.00297 -0.00376
F19 -0.00065 -0.00067 0.00024
F20 -0.05358 -0.05345 0.06781
F21 0.00002 -0.00084 -0.00004
F22 -0.00271 0.00135 0.00119
F23 -0.00304 0.00515 0.00445
F24 0.00094 0.00097 -0.00115
F25 0.00147 0.00000 -0.00468
F26 -0.00407 -0.00259 0.00256
F27 -0.00037 0.00061 0.00033
F28 -0.00068 -0.00277 -0.00413
F29 -0.00059 0.00030 -0.00060
F30 0.00005 0.00138 -0.00036
F31 0.00044 0.00062 -0.00042
F32 0.00081 0.00070 -0.00056
F33 -0.00088 -0.00037 -0.00051
F34 -0.00013 0.00019 -0.00070
F35 0.00686 0.01425 -0.01611
F36 0.00049 0.00004 -0.00144
F37 -0.00124 0.00030 -0.00093
F38 0.01241 0.00135 -0.00232
F39 0.00088 -0.00116 -0.00076
F40 -0.00102 0.00115 0.00118
Sb1 0.02595 0.01672 -0.03037
Ta1 0.00030 0.00204 0.01096
Bi1 -0.00273 0.00358 -0.00057
Bi2 0.00286 0.00023 0.00212
Bi3 0.00113 0.00324 -0.01134
Bi4 0.00441 -0.00019 -0.00453
Bi5 -0.00057 -0.00086 0.00325
Bi6 -0.00013 0.00117 0.00583

F21 moved by 0.00832 -0.01248 0.00001
F1 -0.00104 -0.00098 -0.00001
F2 0.00050 -0.01125 -0.00127
F3 0.00447 0.00331 -0.00231
F4 0.00002 -0.00012 -0.00073
F5 0.00023 0.00045 -0.00039
F6 -0.00385 -0.00056 0.00331
F7 0.00505 -0.00488 0.00221
F8 -0.00092 -0.00072 0.00146
F9 -0.00033 -0.00060 -0.00292
F10 -0.00039 -0.00025 -0.00005
F11 -0.00072 -0.00031 0.00040
F12 -0.00039 0.00052 -0.00063
F13 -0.00007 -0.00060 -0.00002
F14 0.00034 -0.00082 -0.00036
F15 0.00005 -0.00011 0.00001
F16 0.00075 -0.00016 -0.00169
F17 -0.00168 -0.00529 -0.00381
F18 -0.00082 0.00047 -0.00010
F19 -0.00059 -0.00177 0.00002
F20 0.00072 -0.00009 0.00028
F21 0.01174 0.04886 -0.01577
F22 -0.00068 0.00067 0.00046
F23 0.00091 -0.00010 0.00025
F24 -0.00066 -0.00028 0.00071
F25 0.00022 -0.00342 -0.00256
F26 -0.00007 -0.00011 -0.00178
F27 -0.00015 0.00042 0.00003
F28 -0.00110 0.00202 0.00088
F29 0.00046 0.00073 0.00062
F30 0.00217 0.00165 -0.00094
F31 0.00115 0.00068 0.00005
F32 0.00926 -0.00135 0.00353
F33 -0.00079 -0.00025 0.00064
F34 0.00046 -0.00011 -0.00032
F35 0.00079 -0.00006 0.00062
F36 0.00149 -0.00104 -0.00111
F37 -0.00005 -0.00035 -0.00059
F38 0.00038 -0.00008 -0.00061
F39 -0.00132 0.00044 0.00071
F40 -0.00075 0.00021 0.00121
Sb1 -0.00001 0.00069 0.00163
Ta1 0.00389 0.00534 0.00431
Bi1 0.00123 0.00118 -0.00216
Bi2 -0.00688 0.00924 0.00365
Bi3 0.00217 -0.00185 0.00042
Bi4 0.00066 0.00083 -0.00023
Bi5 -0.00516 -0.00372 0.00031
Bi6 -0.02067 -0.03650 0.01265

F21 moved by -0.00832 0.01248 -0.00001
F1 -0.00101 -0.00088 -0.00008
F2 -0.00205 0.01078 0.00036
F3 -0.00318 -0.00443 0.00197
F4 -0.00026 -0.00026 -0.00070
F5 0.00007 0.00037 -0.00053
F6 0.00330 -0.00013 -0.00272
F7 -0.00719 0.00605 -0.00187
F8 -0.00112 -0.00018 0.00120
F9 0.00063 -0.00022 0.00198
F10 0.00006 -0.00038 -0.00001
F11 -0.00073 -0.00107 0.00044
F12 0.00015 -0.00014 -0.00079
F13 0.00096 0.00032 -0.00125
F14 -0.00147 0.00083 -0.00063
F15 -0.00017 0.00011 -0.00035
F16 0.00257 0.00017 0.00002
F17 0.00169 0.00369 0.00371
F18 -0.00122 0.00139 0.00000
F19 -0.00137 0.00072 0.00041
F20 0.00154 0.00067 0.00017
F21 -0.01207 -0.05198 0.01636
F22 -0.00077 0.00071 0.00039
F23 0.00135 -0.00048 0.00019
F24 0.00152 0.00209 0.00020
F25 0.00260 0.00353 -0.00041
F26 0.00005 0.00011 -0.00160
F27 -0.00019 0.00020 -0.00008
F28 0.00136 -0.00319 -0.00048
F29 -0.00100 0.00000 -0.00008
F30 -0.00191 -0.00043 0.00136
F31 -0.00055 0.00093 0.00016
F32 -0.00764 0.00235 -0.00378
F33 -0.00100 0.00026 0.00022
F34 -0.00046 0.00175 0.00014
F35 0.00144 0.00007 0.00085
F36 -0.00035 0.00103 -0.00087
F37 -0.00148 0.00047 -0.00031
F38 0.00051 0.00037 -0.00064
F39 0.00210 -0.00216 0.00023
F40 -0.00127 0.00069 0.00146
Sb1 -0.00234 -0.00071 0.00202
Ta1 -0.00698 -0.00537 -0.00067
Bi1 0.00282 -0.00119 -0.00122
Bi2 0.00908 -0.00922 -0.00088
Bi3 -0.00040 -0.00036 -0.00056
Bi4 0.00111 0.00138 0.00009
Bi5 0.00344 0.00416 -0.00026
Bi6 0.01982 0.03760 -0.01316

F21 moved by 0.00832 0.01248 0.00001
F1 -0.00058 -0.00053 -0.00012
F2 -0.00515 0.00845 0.00087
F3 0.00060 -0.00189 -0.00038
F4 -0.00010 -0.00037 -0.00085
F5 0.00056 0.00036 -0.00037
F6 0.00071 0.00011 -0.00138
F7 -0.00256 0.00082 0.00016
F8 -0.00147 -0.00031 0.00113
F9 -0.00055 -0.00035 0.00069
F10 0.00006 -0.00026 -0.00069
F11 -0.00085 -0.00120 -0.00014
F12 -0.00038 -0.00015 -0.00055
F13 0.00159 0.00172 -0.00249
F14 -0.00113 0.00053 -0.00042
F15 -0.00021 0.00002 -0.00042
F16 0.00310 0.00080 0.00078
F17 0.00034 0.00413 0.00404
F18 -0.00106 0.00128 -0.00047
F19 -0.00176 -0.00092 0.00021
F20 0.00145 0.00104 0.00046
F21 -0.20764 -0.19658 0.08756
F22 -0.00053 0.00061 0.00056
F23 0.00162 -0.00033 0.00007
F24 0.00756 0.01089 -0.00254
F25 0.00269 0.00602 0.00086
F26 0.00006 0.00042 -0.00177
F27 -0.00006 0.00011 0.00039
F28 0.00499 0.00285 0.00040
F29 0.00095 0.00036 0.00065
F30 0.00591 0.00053 -0.00107
F31 0.00216 0.00025 -0.00005
F32 0.00282 -0.00195 0.00108
F33 -0.00092 0.00056 0.00012
F34 -0.00045 0.00243 0.00045
F35 0.00181 0.00132 0.00095
F36 -0.00045 0.00019 -0.00094
F37 0.00085 0.00178 -0.00072
F38 0.00084 0.00147 -0.00020
F39 0.00558 0.00285 0.00309
F40 -0.00104 0.00029 0.00117
Sb1 -0.00390 -0.00516 0.00228
Ta1 -0.00804 -0.01502 -0.00548
Bi1 0.00268 -0.00125 -0.00051
Bi2 0.00813 -0.00455 -0.00058
Bi3 0.00148 -0.00013 0.00124
Bi4 -0.00025 0.00152 -0.00043
Bi5 -0.01529 0.00196 -0.00209
Bi6 0.19580 0.17531 -0.08457

F21 moved by -0.00832 -0.01248 -0.00001
F1 -0.00146 -0.00133 0.00003
F2 0.00382 -0.00892 -0.00184
F3 0.00069 0.00096 0.00003
F4 -0.00014 -0.00001 -0.00058
F5 -0.00026 0.00047 -0.00056
F6 -0.00112 -0.00083 0.00219
F7 0.00068 0.00016 0.00028
F8 -0.00055 -0.00061 0.00154
F9 0.00088 -0.00046 -0.00155
F10 -0.00039 -0.00037 0.00064
F11 -0.00060 -0.00019 0.00100
F12 0.00015 0.00053 -0.00088
F13 -0.00072 -0.00201 0.00119
F14 0.00002 -0.00053 -0.00055
F15 0.00009 -0.00002 0.00009
F16 0.00020 -0.00081 -0.00245
F17 -0.00041 -0.00583 -0.00418
F18 -0.00100 0.00059 0.00039
F19 -0.00020 -0.00013 0.00022
F20 0.00082 -0.00045 -0.00003
F21 0.22395 0.20767 -0.09555
F22 -0.00092 0.00078 0.00028
F23 0.00064 -0.00025 0.00037
F24 -0.00674 -0.00917 0.00347
F25 0.00010 -0.00583 -0.00382
F26 -0.00009 -0.00042 -0.00161
F27 -0.00027 0.00052 -0.00045
F28 -0.00504 -0.00417 -0.00029
F29 -0.00151 0.00035 -0.00012
F30 -0.00557 0.00065 0.00145
F31 -0.00159 0.00137 0.00027
F32 -0.00157 0.00302 -0.00152
F33 -0.00086 -0.00056 0.00075
F34 0.00044 -0.00079 -0.00063
F35 0.00041 -0.00133 0.00051
F36 0.00160 -0.00020 -0.00106
F37 -0.00236 -0.00162 -0.00020
F38 0.00003 -0.00120 -0.00107
F39 -0.00462 -0.00445 -0.00205
F40 -0.00099 0.00062 0.00150
Sb1 0.00156 0.00520 0.00141
Ta1 0.00506 0.01505 0.00905
Bi1 0.00137 0.00126 -0.00290
Bi2 -0.00605 0.00461 0.00341
Bi3 0.00026 -0.00210 -0.00146
Bi4 0.00203 0.00069 0.00030
Bi5 0.01360 -0.00140 0.00210
Bi6 -0.21338 -0.18854 0.09285

F21 moved by -0.00267 0.00000 0.01476
F1 -0.00114 -0.00109 0.00026
F2 0.00003 0.00176 -0.00262
F3 -0.00237 -0.00201 -0.00159
F4 -0.00028 -0.00024 -0.00037
F5 0.00013 0.00042 -0.00026
F6 -0.00421 -0.00729 0.00498
F7 0.00088 -0.00105 -0.00042
F8 -0.00081 -0.00080 0.00176
F9 0.00052 0.00109 0.00512
F10 -0.00037 -0.00030 0.00113
F11 -0.00120 -0.00093 0.00169
F12 0.00019 0.00014 0.00004
F13 -0.00062 -0.00180 0.00089
F14 -0.00020 -0.00003 -0.00026
F15 0.00001 -0.00004 0.00039
F16 0.00181 -0.00004 -0.00057
F17 0.00157 0.00595 0.00384
F18 -0.00194 0.00171 0.00130
F19 -0.00105 -0.00037 -0.00004
F20 0.00158 0.00075 0.00041
F21 0.10124 0.08843 -0.07411
F22 -0.00063 0.00067 0.00066
F23 0.00055 0.00014 0.00067
F24 -0.00205 -0.00287 0.00111
F25 0.00092 -0.00081 -0.00359
F26 0.00006 -0.00015 -0.00075
F27 0.00002 0.00026 0.00058
F28 0.00614 0.00300 -0.00053
F29 -0.00070 0.00045 0.00013
F30 -0.00383 0.00030 0.00024
F31 -0.00033 0.00098 -0.00036
F32 0.00337 -0.00019 -0.00082
F33 -0.00074 -0.00051 0.00082
F34 -0.00022 0.00115 -0.00012
F35 0.00089 -0.00016 0.00055
F36 0.00036 0.00015 -0.00209
F37 -0.00075 0.00041 -0.00100
F38 0.00054 -0.00022 -0.00055
F39 0.00136 -0.00131 -0.00044
F40 -0.00111 0.00054 0.00171
Sb1 -0.00017 0.00133 0.00027
Ta1 -0.00357 -0.00195 0.00575
Bi1 0.00201 0.00096 -0.00420
Bi2 0.00016 -0.00052 0.00398
Bi3 0.00073 -0.00170 -0.00736
Bi4 0.00093 0.00104 -0.00193
Bi5 0.00278 -0.00063 0.00448
Bi6 -0.10050 -0.08464 0.06125

F21 moved by 0.00267 0.00000 -0.01476
F1 -0.00091 -0.00077 -0.00035
F2 -0.00152 -0.00190 0.00169
F3 0.00363 0.00095 0.00119
F4 0.00005 -0.00014 -0.00105
F5 0.00017 0.00041 -0.00065
F6 0.00359 0.00632 -0.00418
F7 -0.00281 0.00208 0.00087
F8 -0.00122 -0.00011 0.00091
F9 -0.00021 -0.00199 -0.00617
F10 0.00003 -0.00033 -0.00119
F11 -0.00025 -0.00045 -0.00085
F12 -0.00044 0.00024 -0.00146
F13 0.00152 0.00155 -0.00219
F14 -0.00092 0.00003 -0.00070
F15 -0.00013 0.00004 -0.00072
F16 0.00149 0.00004 -0.00111
F17 -0.00157 -0.00742 -0.00387
F18 -0.00009 0.00013 -0.00140
F19 -0.00092 -0.00069 0.00047
F20 0.00066 -0.00018 0.00005
F21 -0.09799 -0.08735 0.07476
F22 -0.00082 0.00072 0.00018
F23 0.00171 -0.00072 -0.00023
F24 0.00287 0.00462 -0.00018
F25 0.00186 0.00079 0.00061
F26 -0.00009 0.00016 -0.00264
F27 -0.00035 0.00036 -0.00064
F28 -0.00597 -0.00422 0.00091
F29 0.00015 0.00026 0.00040
F30 0.00415 0.00091 0.00019
F31 0.00092 0.00063 0.00058
F32 -0.00202 0.00128 0.00039
F33 -0.00105 0.00050 0.00003
F34 0.00021 0.00049 -0.00006
F35 0.00134 0.00017 0.00092
F36 0.00077 -0.00015 0.00010
F37 -0.00077 -0.00025 0.00009
F38 0.00035 0.00051 -0.00070
F39 -0.00059 -0.00041 0.00137
F40 -0.00092 0.00037 0.00096
Sb1 -0.00218 -0.00134 0.00336
Ta1 0.00050 0.00200 -0.00203
Bi1 0.00203 -0.00094 0.00081
Bi2 0.00206 0.00052 -0.00122
Bi3 0.00108 -0.00050 0.00722
Bi4 0.00083 0.00117 0.00179
Bi5 -0.00445 0.00110 -0.00447
Bi6 0.09618 0.08154 -0.06179

F24 moved by 0.00832 -0.01248 0.00001
F1 -0.00110 -0.00142 0.00038
F2 0.00364 0.00224 -0.00280
F3 -0.00290 -0.00792 0.00126
F4 -0.00016 -0.00029 -0.00060
F5 0.00039 0.00032 -0.00008
F6 -0.00252 0.00131 -0.00054
F7 -0.00081 -0.00040 0.00053
F8 -0.00083 0.00002 0.00133
F9 -0.00013 -0.00038 -0.00005
F10 -0.00053 -0.00058 -0.00242
F11 -0.00107 -0.00105 0.00029
F12 -0.00016 -0.00013 -0.00049
F13 0.00013 -0.00042 -0.00075
F14 -0.00034 -0.00006 -0.00041
F15 -0.00007 -0.00002 -0.00028
F16 -0.00264 -0.00335 0.00834
F17 -0.00298 -0.00983 0.00116
F18 -0.00171 0.00210 0.00037
F19 -0.00091 -0.00059 0.00015
F20 0.00176 0.00155 0.00012
F21 -0.00334 -0.00368 0.00125
F22 -0.00049 0.00060 0.00053
F23 0.00130 -0.00065 0.00023
F24 0.00562 0.06523 -0.01587
F25 -0.00261 0.00173 -0.00420
F26 -0.00020 0.00012 -0.00119
F27 -0.00006 -0.00009 0.00036
F28 -0.00319 -0.00193 0.00485
F29 0.00088 -0.00039 0.00014
F30 0.00078 -0.00020 0.00002
F31 0.00563 -0.00259 0.00122
F32 0.00095 -0.00024 -0.00042
F33 0.00190 -0.00069 0.00339
F34 0.00374 0.00821 -0.00229
F35 0.00072 0.00005 -0.00143
F36 0.00058 -0.00057 -0.00106
F37 0.00030 -0.00037 -0.00063
F38 0.00035 0.00079 -0.00050
F39 0.00287 -0.01930 -0.00106
F40 -0.00040 -0.00032 0.00130
Sb1 -0.00069 -0.00156 0.00235
Ta1 0.00834 -0.00573 0.00261
Bi1 0.00056 -0.00048 -0.00350
Bi2 -0.00057 0.00213 0.00151
Bi3 0.00210 -0.00211 0.00005
Bi4 0.00022 0.00227 -0.00128
Bi5 -0.00927 0.00854 0.00291
Bi6 -0.00309 -0.02984 0.00521

F24 moved by -0.00832 0.01248 -0.00001
F1 -0.00096 -0.00044 -0.00046
F2 -0.00505 -0.00239 0.00182
F3 0.00435 0.00717 -0.00167
F4 -0.00007 -0.00010 -0.00082
F5 -0.00008 0.00051 -0.00084
F6 0.00196 -0.00209 0.00114
F7 -0.00115 0.00147 -0.00010
F8 -0.00119 -0.00092 0.00134
F9 0.00043 -0.00045 -0.00087
F10 0.00020 -0.00005 0.00238
F11 -0.00038 -0.00033 0.00055
F12 -0.00008 0.00051 -0.00094
F13 0.00075 0.00014 -0.00052
F14 -0.00078 0.00007 -0.00057
F15 -0.00005 0.00002 -0.00005
F16 0.00588 0.00341 -0.00997
F17 0.00314 0.00831 -0.00139
F18 -0.00034 -0.00024 -0.00046
F19 -0.00105 -0.00048 0.00028
F20 0.00049 -0.00097 0.00032
F21 0.00388 0.00205 -0.00101
F22 -0.00096 0.00079 0.00032
F23 0.00095 0.00007 0.00021
F24 -0.00556 -0.06375 0.01702
F25 0.00550 -0.00162 0.00128
F26 0.00017 -0.00012 -0.00221
F27 -0.00028 0.00072 -0.00042
F28 0.00344 0.00069 -0.00452
F29 -0.00142 0.00111 0.00041
F30 -0.00054 0.00140 0.00040
F31 -0.00518 0.00429 -0.00107
F32 0.00042 0.00131 0.00002
F33 -0.00362 0.00066 -0.00246
F34 -0.00377 -0.00661 0.00214
F35 0.00150 -0.00005 0.00288
F36 0.00057 0.00057 -0.00093
F37 -0.00180 0.00054 -0.00029
F38 0.00054 -0.00051 -0.00076
F39 -0.00213 0.01713 0.00200
F40 -0.00162 0.00123 0.00137
Sb1 -0.00166 0.00156 0.00131
Ta1 -0.01117 0.00599 0.00092
Bi1 0.00350 0.00047 0.00010
Bi2 0.00275 -0.00214 0.00127
Bi3 -0.00034 -0.00009 -0.00017
Bi4 0.00156 -0.00006 0.00115
Bi5 0.00753 -0.00805 -0.00288
Bi6 0.00170 0.02927 -0.00526

F24 moved by 0.00832 0.01248 0.00001
F1 -0.00227 -0.00142 -0.00036
F2 0.01424 -0.01021 -0.00713
F3 0.00129 0.01098 -0.00105
F4 0.00027 0.00022 -0.00097
F5 -0.00047 0.00034 -0.00137
F6 0.01298 0.00848 0.00700
F7 -0.00054 0.00240 -0.00012
F8 0.00023 -0.00098 0.00169
F9 0.00072 -0.00021 -0.00202
F10 -0.00114 -0.00084 0.00170
F11 -0.00032 0.00046 0.00089
F12 0.00015 0.00066 -0.00195
F13 0.00071 0.00055 -0.00040
F14 -0.00064 -0.00073 -0.00177
F15 0.00013 0.00003 -0.00028
F16 -0.00079 0.00789 -0.02301
F17 0.02434 0.03828 -0.00895
F18 -0.00099 -0.00047 -0.00005
F19 0.00117 -0.00013 0.00023
F20 -0.00042 -0.00231 -0.00046
F21 0.00993 0.00751 -0.00270
F22 -0.00079 0.00043 -0.00024
F23 0.00060 0.00035 -0.00039
F24 -0.13825 -0.16073 0.05232
F25 0.02211 0.01260 0.01471
F26 0.00025 -0.00016 -0.00439
F27 -0.00036 0.00155 -0.00118
F28 0.00266 0.00434 -0.01110
F29 -0.00233 0.00051 0.00021
F30 -0.00014 0.00150 0.00147
F31 -0.00166 -0.00034 0.00068
F32 0.00231 0.00221 0.00021
F33 -0.00151 -0.00141 0.00103
F34 0.01441 -0.00776 -0.00651
F35 0.00010 -0.00110 0.00209
F36 0.00318 0.00046 0.00067
F37 -0.00464 -0.00267 0.00070
F38 0.00002 -0.00136 -0.00095
F39 -0.01188 0.02701 0.00574
F40 -0.00082 0.00091 0.00151
Sb1 0.00107 0.00360 0.00401
Ta1 0.02097 0.00365 -0.00599
Bi1 0.00214 0.00269 -0.00268
Bi2 -0.00801 0.00536 0.00303
Bi3 0.00098 0.00026 0.00198
Bi4 0.00221 -0.00051 0.00346
Bi5 0.01032 -0.00732 -0.00617
Bi6 0.02847 0.05542 -0.01311

F24 moved by -0.00832 -0.01248 -0.00001
F1 0.00025 -0.00042 0.00025
F2 -0.01572 0.00992 0.00618
F3 -0.00003 -0.01183 0.00066
F4 -0.00051 -0.00061 -0.00045
F5 0.00078 0.00049 0.00045
F6 -0.01316 -0.00909 -0.00608
F7 -0.00145 -0.00133 0.00054
F8 -0.00228 0.00005 0.00098
F9 -0.00041 -0.00062 0.00111
F10 0.00077 0.00018 -0.00183
F11 -0.00116 -0.00186 -0.00003
F12 -0.00039 -0.00029 0.00051
F13 0.00019 -0.00082 -0.00086
F14 -0.00049 0.00073 0.00079
F15 -0.00025 -0.00003 -0.00005
F16 0.00437 -0.00782 0.02176
F17 -0.02494 -0.04097 0.00895
F18 -0.00105 0.00232 -0.00004
F19 -0.00314 -0.00092 0.00019
F20 0.00268 0.00289 0.00091
F21 -0.00940 -0.00920 0.00292
F22 -0.00065 0.00096 0.00109
F23 0.00165 -0.00091 0.00086
F24 0.14014 0.16127 -0.05172
F25 -0.01995 -0.01290 -0.01830
F26 -0.00027 0.00016 0.00104
F27 0.00003 -0.00092 0.00115
F28 -0.00257 -0.00564 0.01126
F29 0.00180 0.00020 0.00033
F30 0.00040 -0.00031 -0.00104
F31 0.00237 0.00186 -0.00045
F32 -0.00091 -0.00114 -0.00063
F33 -0.00035 0.00142 -0.00026
F34 -0.01458 0.00983 0.00643
F35 0.00216 0.00112 -0.00052
F36 -0.00207 -0.00045 -0.00267
F37 0.00310 0.00282 -0.00161
F38 0.00088 0.00165 -0.00030
F39 0.01295 -0.02928 -0.00489
F40 -0.00124 0.00002 0.00116
Sb1 -0.00349 -0.00362 -0.00049
Ta1 -0.03058 -0.00917 0.01280
Bi1 0.00198 -0.00268 -0.00065
Bi2 0.01036 -0.00541 -0.00025
Bi3 0.00085 -0.00243 -0.00208
Bi4 -0.00046 0.00271 -0.00364
Bi5 -0.01222 0.00786 0.00630
Bi6 -0.02396 -0.04779 0.01020

F24 moved by -0.00267 0.00000 0.01476
F1 -0.00070 -0.00111 0.00041
F2 -0.01195 0.00412 0.00319
F3 0.00155 -0.00239 -0.00247
F4 -0.00021 -0.00034 -0.00032
F5 0.00045 0.00047 0.00040
F6 0.00128 0.00118 -0.00315
F7 -0.00099 -0.00015 0.00030
F8 -0.00137 -0.00030 0.00132
F9 -0.00020 -0.00054 0.00080
F10 0.00072 0.00174 0.00458
F11 -0.00061 -0.00089 0.00075
F12 -0.00065 0.00036 0.00076
F13 0.00070 -0.00002 -0.00011
F14 -0.00060 0.00038 0.00049
F15 -0.00002 -0.00002 0.00034
F16 -0.00330 -0.01478 0.01694
F17 -0.01125 -0.01757 0.00562
F18 -0.00054 0.00110 0.00032
F19 -0.00190 -0.00069 0.00034
F20 0.00060 0.00007 0.00184
F21 -0.00315 -0.00364 0.00061
F22 -0.00082 0.00085 0.00094
F23 0.00072 0.00016 0.00147
F24 0.05370 0.05707 -0.06920
F25 0.00488 0.00342 -0.00980
F26 -0.00021 0.00011 0.00036
F27 0.00007 -0.00040 0.00075
F28 -0.00457 -0.01000 0.00984
F29 0.00014 0.00035 -0.00049
F30 0.00032 0.00035 -0.00014
F31 0.00226 0.00015 -0.00061
F32 0.00024 0.00021 -0.00078
F33 0.00054 -0.00024 0.00078
F34 -0.01140 0.00151 0.00249
F35 0.00211 0.00178 0.00474
F36 -0.00067 0.00005 -0.00240
F37 0.00049 0.00135 -0.00109
F38 0.00083 0.00072 0.00030
F39 0.00534 -0.00642 -0.00365
F40 -0.00112 0.00035 0.00134
Sb1 -0.00242 -0.00201 -0.00538
Ta1 -0.01418 -0.00131 0.02633
Bi1 0.00095 -0.00034 -0.00250
Bi2 0.00625 -0.00382 0.00048
Bi3 0.00056 -0.00189 -0.00623
Bi4 0.00043 0.00190 -0.00342
Bi5 -0.00427 0.00169 0.00426
Bi6 -0.00802 -0.01260 0.01864

F24 moved by 0.00267 0.00000 -0.01476
F1 -0.00133 -0.00074 -0.00051
F2 0.01066 -0.00436 -0.00415
F3 -0.00024 0.00132 0.00213
F4 -0.00003 -0.00005 -0.00111
F5 -0.00015 0.00035 -0.00132
F6 -0.00182 -0.00194 0.00377
F7 -0.00097 0.00122 0.00014
F8 -0.00066 -0.00061 0.00134
F9 0.00051 -0.00029 -0.00172
F10 -0.00106 -0.00231 -0.00454
F11 -0.00084 -0.00050 0.00009
F12 0.00041 0.00003 -0.00219
F13 0.00018 -0.00027 -0.00114
F14 -0.00051 -0.00039 -0.00146
F15 -0.00009 0.00002 -0.00067
F16 0.00647 0.01424 -0.01802
F17 0.01118 0.01584 -0.00567
F18 -0.00149 0.00075 -0.00042
F19 -0.00005 -0.00037 0.00009
F20 0.00165 0.00050 -0.00140
F21 0.00368 0.00198 -0.00035
F22 -0.00063 0.00054 -0.00010
F23 0.00155 -0.00075 -0.00102
F24 -0.05223 -0.05473 0.06969
F25 -0.00195 -0.00330 0.00681
F26 0.00018 -0.00011 -0.00374
F27 -0.00041 0.00102 -0.00081
F28 0.00490 0.00914 -0.00987
F29 -0.00069 0.00037 0.00103
F30 -0.00007 0.00085 0.00059
F31 -0.00165 0.00145 0.00084
F32 0.00114 0.00088 0.00037
F33 -0.00233 0.00024 0.00005
F34 0.01119 0.00013 -0.00268
F35 0.00012 -0.00184 -0.00336
F36 0.00182 -0.00006 0.00042
F37 -0.00202 -0.00121 0.00018
F38 0.00005 -0.00044 -0.00156
F39 -0.00456 0.00486 0.00458
F40 -0.00091 0.00056 0.00132
Sb1 0.00010 0.00203 0.00901
Ta1 0.01010 0.00026 -0.02258
Bi1 0.00311 0.00034 -0.00085
Bi2 -0.00408 0.00386 0.00228
Bi3 0.00118 -0.00032 0.00613
Bi4 0.00134 0.00031 0.00328
Bi5 0.00255 -0.00125 -0.00425
Bi6 0.00672 0.01275 -0.01866

F25 moved by 0.00832 -0.01248 0.00001
F1 -0.00079 -0.00092 0.00015
F2 0.00054 -0.00135 -0.00093
F3 0.00013 -0.00040 -0.00031
F4 -0.00013 -0.00043 -0.00053
F5 0.00025 0.00034 -0.00027
F6 -0.00038 -0.00068 0.00046
F7 -0.00030 0.00146 0.00056
F8 -0.00086 -0.00045 0.00132
F9 0.00018 -0.00050 -0.00035
F10 -0.00024 -0.00028 -0.00003
F11 -0.00087 -0.00085 0.00053
F12 -0.00020 0.00023 -0.00065
F13 0.00032 -0.00013 -0.00190
F14 -0.00001 0.00014 -0.00010
F15 0.00002 0.00004 0.00017
F16 0.00668 -0.00627 -0.00080
F17 -0.00262 -0.00122 0.00583
F18 -0.00094 0.00089 0.00005
F19 0.00227 -0.00135 0.00144
F20 0.00108 0.00050 0.00017
F21 -0.00151 -0.00473 0.00020
F22 -0.00060 0.00048 0.00053
F23 0.00128 -0.00045 0.00020
F24 -0.00201 0.00360 -0.00088
F25 -0.03259 0.02996 -0.05295
F26 -0.00015 0.00030 -0.00142
F27 0.00003 -0.00001 0.00056
F28 -0.00043 -0.00077 -0.00022
F29 0.00067 -0.00063 -0.00002
F30 0.00096 -0.00024 0.00011
F31 0.00218 -0.00463 -0.00049
F32 0.00113 -0.00071 -0.00049
F33 -0.00039 0.00010 0.00057
F34 -0.00603 0.00394 -0.01388
F35 0.00310 0.00087 -0.00206
F36 0.00322 0.00040 -0.00140
F37 0.00060 0.00048 -0.00096
F38 -0.00063 0.00040 0.00100
F39 0.01998 -0.01491 0.00891
F40 -0.00101 0.00056 0.00136
Sb1 0.00105 -0.00247 0.00209
Ta1 0.01891 -0.01153 0.05382
Bi1 0.00106 -0.00030 -0.00223
Bi2 -0.00676 -0.00196 -0.00007
Bi3 0.00114 -0.00098 -0.00041
Bi4 0.00025 0.00209 -0.00129
Bi5 -0.00919 0.01048 0.00414
Bi6 0.00159 0.00185 0.00048

F25 moved by -0.00832 0.01248 -0.00001
F1 -0.00126 -0.00093 -0.00025
F2 -0.00208 0.00121 0.00003
F3 0.00126 -0.00069 -0.00009
F4 -0.00011 0.00005 -0.00091
F5 0.00005 0.00049 -0.00066
F6 -0.00018 -0.00004 0.00009
F7 -0.00166 -0.00042 -0.00013
F8 -0.00118 -0.00047 0.00135
F9 0.00012 -0.00032 -0.00058
F10 -0.00010 -0.00035 -0.00003
F11 -0.00058 -0.00054 0.00031
F12 -0.00003 0.00015 -0.00078
F13 0.00056 -0.00016 0.00060
F14 -0.00112 -0.00014 -0.00088
F15 -0.00014 -0.00004 -0.00051
F16 -0.00382 0.00623 -0.00134
F17 0.00264 -0.00029 -0.00601
F18 -0.00111 0.00096 -0.00015
F19 -0.00436 0.00032 -0.00106
F20 0.00119 0.00008 0.00026
F21 0.00206 0.00301 0.00003
F22 -0.00086 0.00091 0.00032
F23 0.00099 -0.00013 0.00023
F24 0.00264 -0.00206 0.00181
F25 0.03605 -0.03054 0.05193
F26 0.00014 -0.00030 -0.00199
F27 -0.00037 0.00065 -0.00062
F28 0.00067 -0.00043 0.00066
F29 -0.00120 0.00135 0.00059
F30 -0.00073 0.00145 0.00031
F31 -0.00161 0.00643 0.00071
F32 0.00024 0.00179 0.00009
F33 -0.00142 -0.00009 0.00030
F34 0.00607 -0.00229 0.01396
F35 -0.00083 -0.00084 0.00348
F36 -0.00212 -0.00041 -0.00057
F37 -0.00210 -0.00030 0.00004
F38 0.00153 -0.00013 -0.00228
F39 -0.01864 0.01290 -0.00760
F40 -0.00102 0.00035 0.00131
Sb1 -0.00344 0.00247 0.00164
Ta1 -0.02261 0.01227 -0.05221
Bi1 0.00303 0.00030 -0.00115
Bi2 0.00908 0.00199 0.00286
Bi3 0.00063 -0.00120 0.00031
Bi4 0.00153 0.00008 0.00119
Bi5 0.00746 -0.01003 -0.00411
Bi6 -0.00326 -0.00226 -0.00051

F25 moved by -0.00267 0.00000 0.01476
F1 -0.00029 -0.00148 0.00096
F2 0.00012 -0.00057 -0.00145
F3 0.00073 -0.00045 -0.00144
F4 -0.00027 -0.00063 0.00020
F5 0.00021 0.00032 0.00056
F6 -0.00013 -0.00024 -0.00125
F7 0.00255 0.00128 0.00040
F8 -0.00125 -0.00060 0.00179
F9 0.00021 -0.00032 0.00056
F10 0.00037 0.00089 0.00177
F11 -0.00085 -0.00057 0.00148
F12 -0.00027 0.00063 0.00020
F13 -0.00136 0.00166 0.00589
F14 0.00005 0.00000 0.00054
F15 0.00052 0.00000 0.00161
F16 0.03668 0.00000 0.04059
F17 -0.00881 -0.01725 0.01130
F18 -0.00029 0.00148 0.00096
F19 0.00255 -0.00128 0.00040
F20 -0.00117 -0.00142 0.00301
F21 0.00142 0.00100 -0.00171
F22 -0.00085 0.00057 0.00148
F23 -0.00117 0.00142 0.00301
F24 0.00980 0.00949 -0.00684
F25 -0.08507 0.00000 -0.39804
F26 -0.00068 0.00000 0.00348
F27 0.00037 -0.00089 0.00177
F28 -0.00004 -0.00065 -0.00099
F29 -0.00013 0.00024 -0.00125
F30 -0.00004 0.00065 -0.00099
F31 0.00142 -0.00100 -0.00171
F32 0.00073 0.00045 -0.00144
F33 0.00055 0.00000 0.00041
F34 -0.00881 0.01725 0.01130
F35 -0.00632 0.00000 0.00779
F36 0.00022 0.00000 -0.00386
F37 0.00012 0.00057 -0.00145
F38 -0.00136 -0.00166 0.00589
F39 0.00980 -0.00949 -0.00684
F40 -0.00125 0.00060 0.00179
Sb1 0.00988 0.00000 -0.02410
Ta1 0.05856 0.00000 0.34099
Bi1 -0.00114 0.00000 -0.00526
Bi2 -0.00976 0.00000 0.00463
Bi3 0.00105 -0.00327 -0.00663
Bi4 0.00105 0.00327 -0.00663
Bi5 -0.00384 0.00302 0.00857
Bi6 -0.00384 -0.00302 0.00857

F25 moved by 0.00267 0.00000 -0.01476
F1 -0.00173 -0.00038 -0.00104
F2 -0.00162 0.00041 0.00054
F3 0.00064 -0.00062 0.00103
F4 0.00002 0.00024 -0.00162
F5 0.00010 0.00052 -0.00145
F6 -0.00043 -0.00048 0.00176
F7 -0.00450 -0.00022 0.00007
F8 -0.00078 -0.00031 0.00086
F9 0.00010 -0.00052 -0.00145
F10 -0.00070 -0.00150 -0.00182
F11 -0.00060 -0.00083 -0.00064
F12 0.00002 -0.00024 -0.00162
F13 0.00226 -0.00204 -0.00730
F14 -0.00115 0.00000 -0.00148
F15 -0.00063 0.00000 -0.00194
F16 -0.03243 0.00000 -0.04098
F17 0.00858 0.01519 -0.01127
F18 -0.00173 0.00038 -0.00104
F19 -0.00450 0.00022 0.00007
F20 0.00345 0.00203 -0.00256
F21 -0.00079 -0.00251 0.00192
F22 -0.00060 0.00083 -0.00064
F23 0.00345 -0.00203 -0.00256
F24 -0.00919 -0.00790 0.00757
F25 0.07841 0.00000 0.36922
F26 0.00065 0.00000 -0.00685
F27 -0.00070 0.00150 -0.00182
F28 0.00028 -0.00054 0.00145
F29 -0.00043 0.00048 0.00176
F30 0.00028 0.00054 0.00145
F31 -0.00079 0.00251 0.00192
F32 0.00064 0.00062 0.00103
F33 -0.00232 0.00000 0.00043
F34 0.00858 -0.01519 -0.01127
F35 0.00879 0.00000 -0.00638
F36 0.00100 0.00000 0.00187
F37 -0.00162 -0.00041 0.00054
F38 0.00226 0.00204 -0.00730
F39 -0.00919 0.00790 0.00757
F40 -0.00078 0.00031 0.00086
Sb1 -0.01237 0.00000 0.02784
Ta1 -0.05252 0.00000 -0.31246
Bi1 0.00514 0.00000 0.00192
Bi2 0.01179 0.00000 -0.00204
Bi3 0.00070 0.00103 0.00645
Bi4 0.00070 -0.00103 0.00645
Bi5 0.00212 -0.00256 -0.00853
Bi6 0.00212 0.00256 -0.00853

F26 moved by 0.00832 -0.01248 0.00001
F1 0.00039 -0.00059 -0.00056
F2 -0.00067 -0.00013 -0.00040
F3 0.00061 -0.00053 -0.00020
F4 0.00047 -0.00162 -0.00085
F5 0.00117 -0.00082 -0.00059
F6 -0.00024 -0.00045 0.00031
F7 -0.00103 0.00069 0.00026
F8 0.00207 -0.00127 0.00268
F9 0.00002 -0.00081 -0.00023
F10 -0.00075 -0.00053 -0.00044
F11 -0.00256 -0.00501 0.00052
F12 -0.00075 0.00021 -0.00080
F13 -0.00309 0.00066 0.00681
F14 -0.00019 0.00008 -0.00025
F15 0.00222 0.00041 -0.00041
F16 0.00307 0.00072 -0.00426
F17 -0.00002 -0.00073 -0.00136
F18 0.00017 -0.00034 -0.00047
F19 -0.00070 -0.00043 0.00015
F20 -0.00179 0.00286 -0.00023
F21 0.00007 -0.00102 0.00024
F22 0.00117 -0.00508 0.00004
F23 0.02135 -0.01517 0.00853
F24 0.00047 0.00114 0.00028
F25 0.00125 0.00030 -0.00189
F26 -0.04326 0.03764 -0.05930
F27 0.00077 -0.00062 -0.00007
F28 -0.00007 -0.00063 0.00003
F29 -0.00019 0.00027 0.00034
F30 0.00035 0.00038 0.00081
F31 0.00053 0.00050 0.00006
F32 0.00072 0.00034 -0.00008
F33 -0.00041 0.00013 0.00071
F34 -0.00114 0.00140 0.00157
F35 0.00058 0.00143 0.00122
F36 0.00062 0.00006 -0.00078
F37 -0.00068 0.00008 -0.00033
F38 -0.00082 -0.00308 -0.01575
F39 0.00040 -0.00086 0.00045
F40 -0.00045 0.00135 0.00163
Sb1 0.03050 -0.02148 0.05814
Ta1 0.00130 -0.00271 0.00347
Bi1 -0.00507 -0.00190 -0.00312
Bi2 0.00034 -0.00039 0.00101
Bi3 0.00357 0.00142 0.00022
Bi4 -0.00825 0.01308 0.00360
Bi5 -0.00163 0.00108 -0.00076
Bi6 -0.00045 -0.00004 0.00006

F26 moved by -0.00832 0.01248 -0.00001
F1 -0.00241 -0.00124 0.00046
F2 -0.00084 -0.00003 -0.00052
F3 0.00078 -0.00056 -0.00020
F4 -0.00072 0.00122 -0.00057
F5 -0.00085 0.00164 -0.00030
F6 -0.00031 -0.00027 0.00023
F7 -0.00093 0.00037 0.00017
F8 -0.00419 0.00040 -0.00007
F9 0.00027 -0.00002 -0.00068
F10 0.00041 -0.00010 0.00039
F11 0.00107 0.00350 0.00033
F12 0.00052 0.00017 -0.00062
F13 0.00390 -0.00090 -0.00807
F14 -0.00093 -0.00008 -0.00071
F15 -0.00236 -0.00042 0.00009
F16 0.00026 -0.00070 0.00256
F17 0.00002 -0.00091 0.00116
F18 -0.00223 0.00221 0.00039
F19 -0.00127 -0.00062 0.00028
F20 0.00390 -0.00241 0.00062
F21 0.00052 -0.00059 -0.00003
F22 -0.00263 0.00663 0.00081
F23 -0.01851 0.01425 -0.00774
F24 0.00033 0.00057 0.00065
F25 0.00154 -0.00030 -0.00110
F26 0.04386 -0.03827 0.05685
F27 -0.00112 0.00125 0.00000
F28 0.00031 -0.00057 0.00041
F29 -0.00036 0.00045 0.00019
F30 -0.00012 0.00082 -0.00037
F31 0.00006 0.00112 0.00015
F32 0.00066 0.00075 -0.00033
F33 -0.00139 -0.00013 0.00015
F34 0.00115 0.00024 -0.00177
F35 0.00161 -0.00142 0.00021
F36 0.00051 -0.00006 -0.00122
F37 -0.00084 0.00008 -0.00058
F38 0.00172 0.00341 0.01475
F39 0.00039 -0.00085 0.00048
F40 -0.00157 -0.00045 0.00104
Sb1 -0.03377 0.02227 -0.05586
Ta1 -0.00438 0.00273 0.00019
Bi1 0.00918 0.00192 -0.00027
Bi2 0.00187 0.00039 0.00177
Bi3 -0.00174 -0.00357 -0.00042
Bi4 0.01000 -0.01084 -0.00373
Bi5 -0.00010 -0.00062 0.00081
Bi6 -0.00128 -0.00043 -0.00001

F26 moved by -0.00267 0.00000 0.01476
F1 -0.00040 -0.00053 -0.00087
F2 -0.00071 -0.00008 0.00001
F3 0.00059 -0.00030 0.00038
F4 -0.00009 -0.00003 -0.00169
F5 0.00024 0.00064 -0.00141
F6 -0.00030 -0.00036 0.00078
F7 -0.00138 0.00080 0.00071
F8 0.00167 -0.00115 0.00122
F9 0.00024 -0.00064 -0.00141
F10 -0.00034 -0.00047 -0.00111
F11 0.00010 0.00016 -0.00124
F12 -0.00009 0.00003 -0.00169
F13 -0.00068 -0.01019 0.01292
F14 -0.00033 0.00000 -0.00036
F15 -0.00093 0.00000 -0.00221
F16 -0.00367 0.00000 0.00549
F17 -0.00169 0.00035 0.00562
F18 -0.00040 0.00053 -0.00087
F19 -0.00138 -0.00080 0.00071
F20 0.00821 0.00598 -0.00357
F21 0.00014 -0.00082 0.00101
F22 0.00010 -0.00016 -0.00124
F23 0.00821 -0.00598 -0.00357
F24 -0.00156 -0.00109 0.00219
F25 0.00195 0.00000 0.00389
F26 -0.09367 0.00000 -0.35841
F27 -0.00034 0.00047 -0.00111
F28 0.00043 -0.00037 0.00150
F29 -0.00030 0.00036 0.00078
F30 0.00043 0.00037 0.00150
F31 0.00014 0.00082 0.00101
F32 0.00059 0.00030 0.00038
F33 -0.00063 0.00000 0.00080
F34 -0.00169 -0.00035 0.00562
F35 0.00512 0.00000 0.00413
F36 0.00100 0.00000 0.00031
F37 -0.00071 0.00008 0.00001
F38 -0.00068 0.01019 0.01292
F39 -0.00156 0.00109 0.00219
F40 0.00167 0.00115 0.00122
Sb1 0.08376 0.00000 0.32687
Ta1 0.00584 0.00000 -0.02009
Bi1 -0.00480 0.00000 0.00222
Bi2 0.00110 0.00000 -0.00146
Bi3 -0.00136 -0.00255 0.00700
Bi4 -0.00136 0.00255 0.00700
Bi5 -0.00024 -0.00001 -0.00406
Bi6 -0.00024 0.00001 -0.00406

F26 moved by 0.00267 0.00000 -0.01476
F1 -0.00164 -0.00133 0.00078
F2 -0.00080 -0.00009 -0.00093
F3 0.00078 -0.00078 -0.00078
F4 -0.00015 -0.00035 0.00026
F5 0.00005 0.00020 0.00048
F6 -0.00025 -0.00036 -0.00024
F7 -0.00059 0.00026 -0.00029
F8 -0.00370 0.00025 0.00147
F9 0.00005 -0.00020 0.00048
F10 0.00001 -0.00016 0.00107
F11 -0.00153 -0.00147 0.00209
F12 -0.00015 0.00035 0.00026
F13 0.00141 0.00945 -0.01379
F14 -0.00079 0.00000 -0.00063
F15 0.00085 0.00000 0.00188
F16 0.00721 0.00000 -0.00722
F17 0.00171 -0.00210 -0.00600
F18 -0.00164 0.00133 0.00078
F19 -0.00059 -0.00026 -0.00029
F20 -0.00598 -0.00540 0.00385
F21 0.00045 -0.00080 -0.00080
F22 -0.00153 0.00147 0.00209
F23 -0.00598 0.00540 0.00385
F24 0.00238 0.00282 -0.00127
F25 0.00085 0.00000 -0.00688
F26 0.08396 0.00000 0.33214
F27 0.00001 0.00016 0.00107
F28 -0.00019 -0.00083 -0.00107
F29 -0.00025 0.00036 -0.00024
F30 -0.00019 0.00083 -0.00107
F31 0.00045 0.00080 -0.00080
F32 0.00078 0.00078 -0.00078
F33 -0.00115 0.00000 0.00008
F34 0.00171 0.00210 -0.00600
F35 -0.00291 0.00000 -0.00273
F36 0.00013 0.00000 -0.00231
F37 -0.00080 0.00009 -0.00093
F38 0.00141 -0.00945 -0.01379
F39 0.00238 -0.00282 -0.00127
F40 -0.00370 -0.00025 0.00147
Sb1 -0.07619 0.00000 -0.30040
Ta1 -0.00907 0.00000 0.02393
Bi1 0.00877 0.00000 -0.00572
Bi2 0.00112 0.00000 0.00426
Bi3 0.00315 0.00036 -0.00714
Bi4 0.00315 -0.00036 -0.00714
Bi5 -0.00150 0.00047 0.00410
Bi6 -0.00150 -0.00047 0.00410

F28 moved by 0.00832 -0.01248 0.00001
F1 -0.00111 -0.00125 0.00006
F2 0.01219 -0.00863 0.00366
F3 -0.00055 -0.00204 -0.00718
F4 0.00014 -0.00004 -0.00067
F5 0.00083 0.00024 0.00054
F6 -0.00117 0.00071 -0.00015
F7 0.00056 -0.00614 0.00008
F8 -0.00097 -0.00049 0.00136
F9 0.00253 0.00047 -0.00351
F10 -0.00027 -0.00010 -0.00010
F11 -0.00081 -0.00053 0.00029
F12 -0.00088 0.00007 0.00081
F13 -0.00010 -0.00047 -0.00079
F14 0.00035 -0.00071 -0.00036
F15 0.00000 -0.00008 -0.00018
F16 0.00152 -0.00024 -0.00064
F17 -0.00052 -0.00145 0.00003
F18 -0.00072 0.00060 -0.00025
F19 -0.00036 -0.00112 0.00006
F20 0.00116 0.00025 -0.00119
F21 -0.00240 0.00082 -0.00004
F22 -0.00072 0.00080 0.00048
F23 0.00182 -0.00118 -0.00027
F24 -0.00274 -0.00031 0.00534
F25 0.00104 -0.00004 -0.00160
F26 -0.00013 0.00002 -0.00173
F27 -0.00009 0.00029 -0.00009
F28 -0.03197 0.02258 -0.03175
F29 0.00009 0.00011 -0.00005
F30 0.00048 0.00017 0.00063
F31 0.00488 0.00012 -0.00154
F32 0.00139 0.00087 -0.00038
F33 -0.00071 -0.00016 0.00071
F34 -0.00036 0.00113 -0.00005
F35 -0.00068 -0.00726 -0.00234
F36 0.00140 -0.00097 -0.00117
F37 -0.00071 -0.00144 -0.00024
F38 0.00002 0.00089 -0.00062
F39 0.00066 -0.00139 0.00042
F40 -0.00088 0.00014 0.00119
Sb1 0.00109 -0.00013 0.00480
Ta1 0.00101 0.00189 0.00117
Bi1 0.00142 0.00085 -0.00181
Bi2 -0.00644 0.00895 0.00393
Bi3 0.00236 -0.00264 0.00149
Bi4 -0.00003 0.00143 -0.00079
Bi5 -0.00393 0.00245 0.00040
Bi6 0.02231 -0.00699 0.03204

F28 moved by -0.00832 0.01248 -0.00001
F1 -0.00093 -0.00061 -0.00016
F2 -0.01335 0.00827 -0.00438
F3 0.00193 0.00100 0.00693
F4 -0.00038 -0.00034 -0.00075
F5 -0.00055 0.00060 -0.00148
F6 0.00061 -0.00141 0.00068
F7 -0.00253 0.00744 0.00036
F8 -0.00106 -0.00043 0.00131
F9 -0.00219 -0.00127 0.00256
F10 -0.00007 -0.00053 0.00004
F11 -0.00064 -0.00086 0.00056
F12 0.00065 0.00031 -0.00226
F13 0.00098 0.00018 -0.00047
F14 -0.00148 0.00071 -0.00063
F15 -0.00011 0.00008 -0.00016
F16 0.00179 0.00025 -0.00104
F17 0.00052 -0.00020 -0.00021
F18 -0.00133 0.00126 0.00016
F19 -0.00159 0.00008 0.00037
F20 0.00110 0.00033 0.00162
F21 0.00299 -0.00244 0.00021
F22 -0.00073 0.00058 0.00036
F23 0.00044 0.00060 0.00071
F24 0.00351 0.00205 -0.00439
F25 0.00176 0.00004 -0.00138
F26 0.00011 -0.00002 -0.00165
F27 -0.00024 0.00034 0.00003
F28 0.03318 -0.02374 0.03368
F29 -0.00063 0.00061 0.00059
F30 -0.00024 0.00103 -0.00019
F31 -0.00437 0.00149 0.00180
F32 -0.00002 0.00021 -0.00002
F33 -0.00108 0.00016 0.00015
F34 0.00036 0.00051 -0.00014
F35 0.00286 0.00700 0.00375
F36 -0.00026 0.00096 -0.00080
F37 -0.00082 0.00158 -0.00066
F38 0.00087 -0.00062 -0.00064
F39 0.00011 -0.00031 0.00052
F40 -0.00114 0.00076 0.00147
Sb1 -0.00346 0.00012 -0.00115
Ta1 -0.00410 -0.00191 0.00249
Bi1 0.00263 -0.00084 -0.00157
Bi2 0.00865 -0.00893 -0.00116
Bi3 -0.00059 0.00044 -0.00163
Bi4 0.00180 0.00078 0.00065
Bi5 0.00223 -0.00200 -0.00038
Bi6 -0.02518 0.00672 -0.03371

F28 moved by 0.00832 0.01248 0.00001
F1 -0.00140 -0.00126 0.00011
F2 -0.00280 -0.00151 -0.00116
F3 -0.00060 -0.00177 0.00247
F4 0.00012 -0.00010 -0.00069
F5 0.00034 0.00025 -0.00027
F6 -0.00060 -0.00184 0.00114
F7 -0.00274 0.00586 0.00019
F8 -0.00097 -0.00033 0.00140
F9 0.00221 -0.00102 -0.00343
F10 -0.00024 -0.00049 0.00021
F11 -0.00066 -0.00059 0.00035
F12 -0.00061 0.00049 -0.00211
F13 0.00143 0.00104 -0.00066
F14 -0.00141 0.00015 -0.00112
F15 0.00000 0.00005 -0.00017
F16 0.00190 0.00050 -0.00112
F17 0.00106 0.00100 -0.00005
F18 -0.00098 0.00070 -0.00019
F19 -0.00079 0.00004 0.00015
F20 -0.00018 -0.00013 0.00229
F21 0.00692 0.00180 0.00785
F22 -0.00062 0.00053 0.00060
F23 0.00059 0.00057 0.00082
F24 0.00281 0.00594 -0.00976
F25 0.00206 0.00098 -0.00150
F26 0.00015 0.00027 -0.00129
F27 -0.00012 0.00035 0.00019
F28 -0.06170 -0.04270 -0.09536
F29 -0.00061 0.00010 -0.00011
F30 0.00109 0.00063 0.00032
F31 0.00345 -0.00097 -0.00131
F32 0.00187 0.00054 -0.00014
F33 -0.00106 0.00002 0.00043
F34 0.00034 0.00101 -0.00018
F35 0.00191 0.00860 0.00406
F36 0.00044 0.00042 -0.00064
F37 -0.00183 -0.00062 -0.00031
F38 0.00300 0.00178 0.00184
F39 0.00051 0.00031 0.00081
F40 -0.00119 0.00070 0.00159
Sb1 -0.00356 -0.00414 -0.00366
Ta1 -0.00609 -0.00649 0.00296
Bi1 0.00246 -0.00025 -0.00205
Bi2 0.00374 -0.00188 0.00168
Bi3 0.00322 0.00052 0.00038
Bi4 0.00071 0.00118 -0.00098
Bi5 -0.00320 0.00150 0.00054
Bi6 0.05167 0.02832 0.09591

F28 moved by -0.00832 -0.01248 -0.00001
F1 -0.00064 -0.00059 -0.00020
F2 0.00123 0.00138 0.00021
F3 0.00190 0.00070 -0.00284
F4 -0.00036 -0.00028 -0.00073
F5 -0.00003 0.00058 -0.00065
F6 0.00003 0.00113 -0.00062
F7 0.00074 -0.00460 0.00025
F8 -0.00106 -0.00058 0.00126
F9 -0.00188 0.00017 0.00250
F10 -0.00009 -0.00013 -0.00026
F11 -0.00079 -0.00080 0.00050
F12 0.00036 -0.00010 0.00068
F13 -0.00056 -0.00133 -0.00061
F14 0.00028 -0.00015 0.00015
F15 -0.00012 -0.00005 -0.00016
F16 0.00142 -0.00050 -0.00054
F17 -0.00107 -0.00264 -0.00013
F18 -0.00106 0.00117 0.00011
F19 -0.00117 -0.00109 0.00028
F20 0.00246 0.00071 -0.00187
F21 -0.00603 -0.00327 -0.00742
F22 -0.00083 0.00086 0.00025
F23 0.00167 -0.00116 -0.00038
F24 -0.00204 -0.00430 0.01087
F25 0.00074 -0.00097 -0.00147
F26 -0.00018 -0.00027 -0.00209
F27 -0.00021 0.00027 -0.00024
F28 0.06204 0.04276 0.09437
F29 0.00007 0.00062 0.00066
F30 -0.00085 0.00057 0.00012
F31 -0.00286 0.00260 0.00154
F32 -0.00049 0.00054 -0.00026
F33 -0.00072 -0.00002 0.00043
F34 -0.00034 0.00063 0.00000
F35 0.00034 -0.00892 -0.00267
F36 0.00069 -0.00042 -0.00135
F37 0.00033 0.00079 -0.00060
F38 -0.00221 -0.00152 -0.00317
F39 0.00028 -0.00201 0.00013
F40 -0.00083 0.00020 0.00108
Sb1 0.00124 0.00412 0.00735
Ta1 0.00303 0.00648 0.00066
Bi1 0.00159 0.00026 -0.00134
Bi2 -0.00149 0.00185 0.00106
Bi3 -0.00144 -0.00275 -0.00056
Bi4 0.00105 0.00103 0.00084
Bi5 0.00143 -0.00104 -0.00051
Bi6 -0.05357 -0.02987 -0.09457

F28 moved by -0.00267 0.00000 0.01476
F1 -0.00152 -0.00165 0.00066
F2 0.00268 -0.00283 -0.00329
F3 0.00207 0.00259 0.00449
F4 -0.00003 -0.00018 -0.00051
F5 0.00104 -0.00003 0.00034
F6 0.00036 -0.00105 -0.00022
F7 -0.00049 -0.00003 -0.00125
F8 -0.00102 -0.00034 0.00181
F9 -0.00583 -0.00051 0.00407
F10 0.00003 -0.00009 0.00214
F11 -0.00136 -0.00116 0.00154
F12 -0.00125 -0.00223 0.00501
F13 0.00068 0.00041 -0.00081
F14 -0.00098 0.00009 -0.00154
F15 0.00002 -0.00001 0.00032
F16 0.00187 -0.00054 0.00136
F17 -0.00014 -0.00126 0.00061
F18 -0.00210 0.00216 0.00099
F19 -0.00096 -0.00067 -0.00044
F20 0.00086 0.00296 0.00436
F21 0.00065 -0.00162 -0.00173
F22 -0.00033 0.00049 0.00110
F23 0.00067 0.00047 0.00071
F24 -0.00538 -0.00938 0.01033
F25 0.00086 0.00005 -0.00280
F26 0.00033 0.00041 -0.00040
F27 -0.00003 0.00014 0.00091
F28 -0.10216 -0.03552 -0.26866
F29 -0.00088 0.00042 0.00054
F30 0.00037 0.00085 -0.00083
F31 -0.00310 0.00126 0.00023
F32 0.00101 0.00047 -0.00017
F33 -0.00064 0.00010 0.00139
F34 -0.00085 0.00126 0.00051
F35 0.00146 0.00390 0.00009
F36 0.00049 0.00040 -0.00202
F37 -0.00069 0.00054 -0.00130
F38 0.00288 0.00253 0.00113
F39 0.00128 -0.00182 0.00022
F40 -0.00128 0.00073 0.00241
Sb1 -0.00388 -0.00797 -0.00189
Ta1 0.00387 0.00483 -0.00153
Bi1 0.00288 -0.00071 -0.00530
Bi2 -0.00013 0.00084 0.00739
Bi3 0.00592 -0.00086 -0.01294
Bi4 -0.00029 0.00193 -0.00329
Bi5 -0.00068 0.00005 0.00202
Bi6 0.10375 0.04058 0.25425

F28 moved by 0.00267 0.00000 -0.01476
F1 -0.00053 -0.00022 -0.00075
F2 -0.00416 0.00259 0.00225
F3 -0.00082 -0.00340 -0.00469
F4 -0.00021 -0.00020 -0.00092
F5 -0.00074 0.00087 -0.00125
F6 -0.00097 0.00040 0.00055
F7 -0.00145 0.00101 0.00166
F8 -0.00100 -0.00057 0.00085
F9 0.00629 -0.00032 -0.00502
F10 -0.00036 -0.00054 -0.00219
F11 -0.00009 -0.00022 -0.00069
F12 0.00102 0.00274 -0.00660
F13 0.00021 -0.00069 -0.00044
F14 -0.00014 -0.00009 0.00057
F15 -0.00013 0.00001 -0.00065
F16 0.00144 0.00053 -0.00302
F17 0.00013 -0.00040 -0.00078
F18 0.00006 -0.00031 -0.00108
F19 -0.00100 -0.00039 0.00087
F20 0.00141 -0.00250 -0.00405
F21 0.00004 0.00010 0.00179
F22 -0.00112 0.00090 -0.00025
F23 0.00159 -0.00104 -0.00025
F24 0.00595 0.01066 -0.00905
F25 0.00192 -0.00005 -0.00022
F26 -0.00036 -0.00041 -0.00298
F27 -0.00030 0.00049 -0.00096
F28 0.09352 0.03178 0.25426
F29 0.00032 0.00029 -0.00002
F30 -0.00012 0.00035 0.00127
F31 0.00367 0.00034 -0.00004
F32 0.00037 0.00061 -0.00024
F33 -0.00115 -0.00010 -0.00053
F34 0.00084 0.00038 -0.00069
F35 0.00078 -0.00385 0.00145
F36 0.00064 -0.00039 0.00001
F37 -0.00083 -0.00039 0.00037
F38 -0.00205 -0.00228 -0.00239
F39 -0.00048 0.00009 0.00071
F40 -0.00075 0.00018 0.00026
Sb1 0.00154 0.00802 0.00546
Ta1 -0.00684 -0.00475 0.00520
Bi1 0.00117 0.00070 0.00190
Bi2 0.00233 -0.00083 -0.00459
Bi3 -0.00419 -0.00135 0.01284
Bi4 0.00207 0.00027 0.00312
Bi5 -0.00108 0.00045 -0.00193
Bi6 -0.09645 -0.03850 -0.23915

F33 moved by 0.00832 -0.01248 0.00001
F1 -0.00465 -0.00307 0.00415
F2 -0.00229 0.00045 0.00185
F3 0.00179 -0.00156 -0.00034
F4 -0.00046 -0.00034 -0.00059
F5 0.00002 0.00022 -0.00010
F6 0.00092 -0.00951 0.00363
F7 -0.00085 0.00036 0.00007
F8 -0.00397 0.00128 0.00068
F9 0.00037 -0.00089 -0.00072
F10 0.00028 -0.00128 -0.00021
F11 -0.00031 -0.00186 0.00073
F12 0.00027 -0.00067 -0.00024
F13 0.00047 -0.00012 -0.00044
F14 -0.00062 0.00024 -0.00033
F15 -0.00075 0.00102 0.00070
F16 0.00906 0.00101 -0.00059
F17 0.00092 -0.00015 -0.00034
F18 0.00143 -0.00460 -0.00907
F19 -0.00108 -0.00034 0.00007
F20 0.00177 0.00060 0.00002
F21 0.00011 -0.00126 0.00058
F22 -0.00079 0.00051 0.00059
F23 0.00065 0.00016 0.00043
F24 0.00301 0.00013 0.00194
F25 0.00191 0.00009 -0.00059
F26 0.00048 0.00013 -0.00146
F27 -0.00055 0.00045 -0.00024
F28 0.00023 -0.00081 0.00030
F29 -0.00236 -0.00695 -0.00285
F30 0.00003 0.00063 0.00043
F31 0.00056 0.00045 -0.00019
F32 -0.00002 0.00022 -0.00035
F33 -0.06494 0.03131 -0.07246
F34 0.00078 0.00017 -0.00022
F35 0.00123 0.00012 0.00101
F36 0.00327 0.00083 -0.00463
F37 -0.00080 0.00023 -0.00184
F38 0.00060 0.00008 -0.00049
F39 -0.00008 0.00063 0.00099
F40 0.00568 -0.00178 0.00892
Sb1 -0.00195 -0.00068 0.00098
Ta1 -0.00701 -0.00149 -0.00097
Bi1 0.05555 -0.01316 0.07220
Bi2 0.00322 -0.00165 0.00222
Bi3 -0.00287 0.00534 0.00010
Bi4 0.00355 0.00290 -0.00108
Bi5 0.00140 -0.00070 0.00241
Bi6 -0.00324 0.00331 -0.00466

F33 moved by -0.00832 0.01248 -0.00001
F1 0.00257 0.00124 -0.00424
F2 0.00080 -0.00061 -0.00279
F3 -0.00042 0.00049 -0.00007
F4 0.00023 -0.00004 -0.00084
F5 0.00028 0.00061 -0.00082
F6 -0.00147 0.00914 -0.00316
F7 -0.00112 0.00070 0.00036
F8 0.00195 -0.00216 0.00193
F9 -0.00007 0.00007 -0.00020
F10 -0.00062 0.00065 0.00016
F11 -0.00114 0.00048 0.00012
F12 -0.00052 0.00104 -0.00118
F13 0.00041 -0.00016 -0.00083
F14 -0.00050 -0.00025 -0.00064
F15 0.00064 -0.00101 -0.00106
F16 -0.00587 -0.00106 -0.00104
F17 -0.00093 -0.00149 0.00016
F18 -0.00350 0.00650 0.00914
F19 -0.00088 -0.00072 0.00037
F20 0.00048 -0.00002 0.00042
F21 0.00049 -0.00035 -0.00038
F22 -0.00067 0.00087 0.00025
F23 0.00161 -0.00075 0.00001
F24 -0.00231 0.00161 -0.00105
F25 0.00088 -0.00010 -0.00239
F26 -0.00050 -0.00013 -0.00193
F27 0.00022 0.00018 0.00019
F28 0.00001 -0.00039 0.00014
F29 0.00175 0.00744 0.00334
F30 0.00022 0.00057 0.00001
F31 0.00003 0.00117 0.00040
F32 0.00140 0.00086 -0.00005
F33 0.06371 -0.03236 0.07295
F34 -0.00079 0.00148 0.00004
F35 0.00100 -0.00012 0.00045
F36 -0.00210 -0.00081 0.00261
F37 -0.00072 -0.00008 0.00091
F38 0.00028 0.00021 -0.00078
F39 0.00087 -0.00235 -0.00005
F40 -0.00743 0.00255 -0.00603
Sb1 -0.00041 0.00068 0.00268
Ta1 0.00397 0.00149 0.00461
Bi1 -0.05205 0.01412 -0.07533
Bi2 -0.00101 0.00167 0.00052
Bi3 0.00463 -0.00752 -0.00025
Bi4 -0.00180 -0.00070 0.00097
Bi5 -0.00316 0.00113 -0.00239
Bi6 0.00153 -0.00376 0.00474

F33 moved by -0.00267 0.00000 0.01476
F1 -0.00682 -0.01144 0.00922
F2 -0.00098 -0.00307 0.00442
F3 0.00075 -0.00063 -0.00046
F4 -0.00016 0.00007 -0.00015
F5 0.00002 0.00015 0.00125
F6 0.00019 -0.00331 -0.00070
F7 -0.00136 0.00109 0.00120
F8 -0.00036 -0.00080 -0.00010
F9 0.00002 -0.00015 0.00125
F10 -0.00065 -0.00059 -0.00106
F11 -0.00057 -0.00061 0.00058
F12 -0.00016 -0.00007 -0.00015
F13 0.00058 -0.00007 0.00001
F14 -0.00027 0.00000 0.00131
F15 -0.00031 0.00000 -0.00070
F16 -0.00209 0.00000 -0.00295
F17 0.00056 -0.00026 -0.00085
F18 -0.00682 0.01144 0.00922
F19 -0.00136 -0.00109 0.00120
F20 0.00015 -0.00049 0.00099
F21 0.00019 -0.00110 0.00046
F22 -0.00057 0.00061 0.00058
F23 0.00015 0.00049 0.00099
F24 0.00320 -0.00013 0.00109
F25 0.00147 0.00000 -0.00173
F26 0.00033 0.00000 -0.00132
F27 -0.00065 0.00059 -0.00106
F28 0.00037 -0.00072 0.00118
F29 0.00019 0.00331 -0.00070
F30 0.00037 0.00072 0.00118
F31 0.00019 0.00110 0.00046
F32 0.00075 0.00063 -0.00046
F33 -0.11364 0.00000 -0.23718
F34 0.00056 0.00026 -0.00085
F35 0.00161 0.00000 0.00213
F36 -0.00602 0.00000 0.00425
F37 -0.00098 0.00307 0.00442
F38 0.00058 0.00007 0.00001
F39 0.00320 0.00013 0.00109
F40 -0.00036 0.00080 -0.00010
Sb1 -0.00112 0.00000 -0.00208
Ta1 -0.00687 0.00000 0.00659
Bi1 0.12670 0.00000 0.21769
Bi2 0.00483 0.00000 -0.00998
Bi3 0.00563 -0.00472 -0.00253
Bi4 0.00563 0.00472 -0.00253
Bi5 -0.00305 -0.00552 -0.00258
Bi6 -0.00305 0.00552 -0.00258

F33 moved by 0.00267 0.00000 -0.01476
F1 0.00454 0.00918 -0.00899
F2 -0.00053 0.00303 -0.00550
F3 0.00064 -0.00045 0.00006
F4 -0.00008 -0.00045 -0.00128
F5 0.00028 0.00067 -0.00215
F6 -0.00072 0.00252 0.00130
F7 -0.00060 -0.00003 -0.00077
F8 -0.00160 0.00000 0.00264
F9 0.00028 -0.00067 -0.00215
F10 0.00030 -0.00004 0.00098
F11 -0.00088 -0.00077 0.00026
F12 -0.00008 0.00045 -0.00128
F13 0.00031 -0.00022 -0.00127
F14 -0.00085 0.00000 -0.00228
F15 0.00018 0.00000 0.00014
F16 0.00545 0.00000 0.00130
F17 -0.00055 -0.00138 0.00067
F18 0.00454 -0.00918 -0.00899
F19 -0.00060 0.00003 -0.00077
F20 0.00209 0.00106 -0.00055
F21 0.00040 -0.00051 -0.00023
F22 -0.00088 0.00077 0.00026
F23 0.00209 -0.00106 -0.00055
F24 -0.00244 0.00185 -0.00014
F25 0.00133 0.00000 -0.00122
F26 -0.00035 0.00000 -0.00207
F27 0.00030 0.00004 0.00098
F28 -0.00013 -0.00047 -0.00074
F29 -0.00072 -0.00252 0.00130
F30 -0.00013 0.00047 -0.00074
F31 0.00040 0.00051 -0.00023
F32 0.00064 0.00045 0.00006
F33 0.10277 0.00000 0.22653
F34 -0.00055 0.00138 0.00067
F35 0.00062 0.00000 -0.00066
F36 0.00732 0.00000 -0.00627
F37 -0.00053 -0.00303 -0.00550
F38 0.00031 0.00022 -0.00127
F39 -0.00244 -0.00185 -0.00014
F40 -0.00160 0.00000 0.00264
Sb1 -0.00123 0.00000 0.00573
Ta1 0.00373 0.00000 -0.00307
Bi1 -0.11345 0.00000 -0.20936
Bi2 -0.00266 0.00000 0.01276
Bi3 -0.00380 0.00245 0.00241
Bi4 -0.00380 -0.00245 0.00241
Bi5 0.00132 0.00601 0.00253
Bi6 0.00132 -0.00601 0.00253

F35 moved by 0.00832 -0.01248 0.00001
F1 -0.00014 -0.00051 -0.00038
F2 -0.00158 0.00176 0.00026
F3 0.00099 -0.00097 -0.00049
F4 0.00025 -0.00136 -0.00057
F5 0.00070 -0.00065 -0.00080
F6 -0.00039 -0.00034 0.00052
F7 -0.00021 0.00000 0.00022
F8 -0.00091 -0.00048 0.00155
F9 -0.00033 -0.00036 -0.00074
F10 -0.00035 -0.00061 0.00040
F11 -0.00114 -0.00086 0.00055
F12 -0.00023 -0.00011 -0.00058
F13 -0.00328 0.00349 -0.00153
F14 0.00592 0.00094 -0.00099
F15 0.00049 0.00012 0.00003
F16 0.00122 0.00040 -0.00110
F17 -0.00007 -0.00054 -0.00017
F18 -0.00166 0.00142 0.00017
F19 -0.00030 -0.00025 0.00013
F20 -0.00480 -0.00357 0.00815
F21 -0.00046 -0.00116 -0.00002
F22 -0.00013 -0.00042 0.00090
F23 0.00410 -0.00850 -0.01488
F24 0.00048 0.00122 -0.00047
F25 0.00335 0.00084 -0.00538
F26 -0.00053 0.00142 0.00050
F27 0.00013 -0.00027 -0.00041
F28 -0.00156 -0.00757 -0.00314
F29 -0.00016 0.00015 0.00043
F30 0.00084 -0.00837 0.00386
F31 0.00143 -0.00023 0.00004
F32 0.00046 0.00005 0.00029
F33 -0.00078 0.00012 0.00073
F34 0.00000 0.00085 -0.00003
F35 -0.07600 0.04379 -0.08508
F36 0.00085 0.00006 -0.00092
F37 0.00222 -0.00105 0.00158
F38 0.01369 -0.00592 0.01141
F39 -0.00113 -0.00006 0.00230
F40 -0.00081 0.00040 0.00149
Sb1 0.06248 -0.02173 0.08485
Ta1 0.00089 -0.00228 0.00327
Bi1 0.00092 -0.00076 -0.00254
Bi2 -0.00381 -0.00160 -0.00051
Bi3 0.00438 0.00158 -0.00115
Bi4 -0.00394 0.00863 0.00072
Bi5 -0.00287 0.00412 -0.00501
Bi6 0.00175 -0.00081 0.00254

F35 moved by -0.00832 0.01248 -0.00001
F1 -0.00190 -0.00134 0.00029
F2 0.00005 -0.00191 -0.00118
F3 0.00039 -0.00011 0.00009
F4 -0.00050 0.00098 -0.00086
F5 -0.00039 0.00148 -0.00012
F6 -0.00016 -0.00038 0.00002
F7 -0.00175 0.00106 0.00021
F8 -0.00112 -0.00043 0.00112
F9 0.00062 -0.00046 -0.00018
F10 0.00001 -0.00002 -0.00045
F11 -0.00031 -0.00052 0.00031
F12 0.00000 0.00049 -0.00084
F13 0.00423 -0.00374 0.00036
F14 -0.00692 -0.00089 -0.00003
F15 -0.00060 -0.00013 -0.00037
F16 0.00209 -0.00040 -0.00056
F17 0.00007 -0.00110 -0.00001
F18 -0.00039 0.00044 -0.00026
F19 -0.00167 -0.00081 0.00030
F20 0.00709 0.00406 -0.00770
F21 0.00106 -0.00045 0.00023
F22 -0.00132 0.00181 -0.00006
F23 -0.00186 0.00789 0.01509
F24 0.00030 0.00049 0.00142
F25 -0.00059 -0.00086 0.00242
F26 0.00051 -0.00143 -0.00384
F27 -0.00046 0.00090 0.00035
F28 0.00185 0.00662 0.00364
F29 -0.00039 0.00057 0.00012
F30 -0.00062 0.00924 -0.00334
F31 -0.00083 0.00184 0.00017
F32 0.00091 0.00103 -0.00068
F33 -0.00101 -0.00012 0.00013
F34 -0.00001 0.00080 -0.00015
F35 0.07770 -0.04266 0.08713
F36 0.00029 -0.00006 -0.00107
F37 -0.00363 0.00117 -0.00242
F38 -0.01327 0.00642 -0.01304
F39 0.00189 -0.00164 -0.00134
F40 -0.00121 0.00051 0.00118
Sb1 -0.06413 0.02057 -0.08148
Ta1 -0.00393 0.00227 0.00037
Bi1 0.00313 0.00076 -0.00086
Bi2 0.00598 0.00159 0.00328
Bi3 -0.00258 -0.00378 0.00098
Bi4 0.00574 -0.00646 -0.00085
Bi5 0.00113 -0.00364 0.00498
Bi6 -0.00348 0.00037 -0.00251

F35 moved by -0.00267 0.00000 0.01476
F1 -0.00230 -0.00180 0.00075
F2 0.00243 0.00105 0.00046
F3 0.00058 -0.00022 0.00023
F4 -0.00006 0.00019 -0.00074
F5 -0.00039 0.00024 -0.00169
F6 -0.00002 -0.00026 0.00137
F7 -0.00081 0.00045 -0.00047
F8 -0.00083 -0.00036 0.00196
F9 -0.00039 -0.00024 -0.00169
F10 -0.00035 -0.00076 0.00182
F11 -0.00065 -0.00034 0.00092
F12 -0.00006 -0.00019 -0.00074
F13 0.00395 0.00179 -0.00287
F14 -0.00335 0.00000 -0.00247
F15 0.00024 0.00000 0.00001
F16 0.00300 0.00000 0.00306
F17 -0.00091 -0.00194 0.00118
F18 -0.00230 0.00180 0.00075
F19 -0.00081 -0.00045 -0.00047
F20 -0.00751 -0.01701 0.01658
F21 0.00033 -0.00072 -0.00004
F22 -0.00065 0.00034 0.00092
F23 -0.00751 0.01701 0.01658
F24 -0.00014 0.00302 0.00430
F25 -0.00425 0.00000 0.00599
F26 0.00104 0.00000 0.00126
F27 -0.00035 0.00076 0.00182
F28 0.00056 0.00289 -0.00048
F29 -0.00002 0.00026 0.00137
F30 0.00056 -0.00289 -0.00048
F31 0.00033 0.00072 -0.00004
F32 0.00058 0.00022 0.00023
F33 -0.00044 0.00000 0.00182
F34 -0.00091 0.00194 0.00118
F35 -0.12116 0.00000 -0.28300
F36 0.00077 0.00000 -0.00075
F37 0.00243 -0.00105 0.00046
F38 0.00395 -0.00179 -0.00287
F39 -0.00014 -0.00302 0.00430
F40 -0.00083 0.00036 0.00196
Sb1 0.12954 0.00000 0.25279
Ta1 0.00186 0.00000 -0.01382
Bi1 0.00206 0.00000 -0.00547
Bi2 -0.00469 0.00000 0.00525
Bi3 0.00677 0.00424 -0.00236
Bi4 0.00677 -0.00424 -0.00236
Bi5 -0.00295 0.00637 -0.00326
Bi6 -0.00295 -0.00637 -0.00326

F35 moved by 0.00267 0.00000 -0.01476
F1 0.00027 -0.00005 -0.00084
F2 -0.00389 -0.00119 -0.00138
F3 0.00080 -0.00086 -0.00064
F4 -0.00018 -0.00059 -0.00068
F5 0.00070 0.00058 0.00079
F6 -0.00053 -0.00046 -0.00084
F7 -0.00115 0.00061 0.00090
F8 -0.00120 -0.00055 0.00071
F9 0.00070 -0.00058 0.00079
F10 0.00001 0.00014 -0.00189
F11 -0.00080 -0.00104 -0.00006
F12 -0.00018 0.00059 -0.00068
F13 -0.00307 -0.00211 0.00179
F14 0.00221 0.00000 0.00150
F15 -0.00036 0.00000 -0.00033
F16 0.00031 0.00000 -0.00472
F17 0.00090 0.00028 -0.00135
F18 0.00027 0.00005 -0.00084
F19 -0.00115 -0.00061 0.00090
F20 0.01002 0.01818 -0.01669
F21 0.00026 -0.00090 0.00024
F22 -0.00080 0.00104 -0.00006
F23 0.01002 -0.01818 -0.01669
F24 0.00092 -0.00122 -0.00324
F25 0.00686 0.00000 -0.00890
F26 -0.00107 0.00000 -0.00453
F27 0.00001 -0.00014 -0.00189
F28 -0.00032 -0.00414 0.00085
F29 -0.00053 0.00046 -0.00084
F30 -0.00032 0.00414 0.00085
F31 0.00026 0.00090 0.00024
F32 0.00080 0.00086 -0.00064
F33 -0.00135 0.00000 -0.00095
F34 0.00090 -0.00028 -0.00135
F35 0.13470 0.00000 0.29998
F36 0.00037 0.00000 -0.00125
F37 -0.00389 0.00119 -0.00138
F38 -0.00307 0.00211 0.00179
F39 0.00092 0.00122 -0.00324
F40 -0.00120 0.00055 0.00071
Sb1 -0.14347 0.00000 -0.26428
Ta1 -0.00486 0.00000 0.01741
Bi1 0.00197 0.00000 0.00206
Bi2 0.00691 0.00000 -0.00238
Bi3 -0.00507 -0.00653 0.00218
Bi4 -0.00507 0.00653 0.00218
Bi5 0.00119 -0.00585 0.00336
Bi6 0.00119 0.00585 0.00336

F36 moved by 0.00832 -0.01248 0.00001
F1 -0.00093 -0.00069 -0.00018
F2 0.01095 -0.00874 0.00330
F3 0.00220 -0.00699 -0.00055
F4 -0.00031 -0.00040 -0.00052
F5 0.00000 0.00038 -0.00057
F6 0.00060 -0.00114 0.00034
F7 -0.00230 -0.00097 -0.00895
F8 -0.00139 -0.00063 0.00032
F9 0.00036 -0.00058 -0.00004
F10 -0.00008 -0.00036 0.00007
F11 -0.00069 -0.00086 0.00052
F12 0.00006 -0.00006 -0.00077
F13 0.00069 -0.00007 -0.00069
F14 -0.00117 0.00095 -0.00068
F15 -0.00014 0.00017 -0.00002
F16 0.00256 0.00006 -0.00009
F17 0.00397 -0.00127 0.00140
F18 -0.00077 0.00068 -0.00017
F19 -0.00262 0.00077 0.00445
F20 0.00117 0.00031 0.00031
F21 0.00088 -0.00207 -0.00003
F22 -0.00082 0.00073 0.00042
F23 0.00128 -0.00043 0.00026
F24 0.00179 0.00120 -0.00003
F25 0.00408 0.00041 -0.00124
F26 0.00004 0.00006 -0.00143
F27 -0.00012 0.00022 0.00003
F28 0.00088 -0.00161 -0.00003
F29 -0.00084 0.00015 -0.00017
F30 0.00007 0.00022 0.00050
F31 -0.00039 0.00084 -0.00001
F32 -0.00095 -0.00434 -0.00011
F33 0.00177 0.00081 -0.00282
F34 0.00061 0.00171 0.00032
F35 0.00140 0.00005 0.00090
F36 -0.03298 0.02643 -0.04866
F37 -0.00237 0.00151 -0.00063
F38 0.00036 0.00033 -0.00057
F39 0.00163 -0.00224 0.00003
F40 -0.00170 0.00043 0.00259
Sb1 -0.00178 -0.00028 0.00144
Ta1 -0.00916 -0.00213 -0.00039
Bi1 0.00413 -0.00145 -0.00076
Bi2 0.02582 -0.01450 0.05033
Bi3 0.00017 -0.00038 -0.00064
Bi4 0.00118 0.00134 -0.00017
Bi5 0.00148 0.00274 0.00023
Bi6 -0.00859 0.00966 0.00311

F36 moved by -0.00832 0.01248 -0.00001
F1 -0.00111 -0.00117 0.00008
F2 -0.01280 0.00877 -0.00440
F3 -0.00082 0.00566 0.00014
F4 0.00007 0.00002 -0.00090
F5 0.00030 0.00044 -0.00035
F6 -0.00113 0.00042 0.00021
F7 0.00034 0.00197 0.00919
F8 -0.00064 -0.00027 0.00235
F9 -0.00006 -0.00024 -0.00088
F10 -0.00025 -0.00026 -0.00012
F11 -0.00077 -0.00053 0.00033
F12 -0.00030 0.00045 -0.00065
F13 0.00019 -0.00022 -0.00058
F14 0.00008 -0.00096 -0.00028
F15 0.00003 -0.00016 -0.00031
F16 0.00075 -0.00006 -0.00158
F17 -0.00387 -0.00042 -0.00152
F18 -0.00126 0.00117 0.00008
F19 0.00073 -0.00182 -0.00405
F20 0.00109 0.00027 0.00013
F21 -0.00028 0.00046 0.00024
F22 -0.00063 0.00066 0.00043
F23 0.00098 -0.00016 0.00018
F24 -0.00101 0.00048 0.00097
F25 -0.00126 -0.00040 -0.00176
F26 -0.00007 -0.00006 -0.00195
F27 -0.00021 0.00041 -0.00008
F28 -0.00065 0.00042 0.00044
F29 0.00030 0.00057 0.00071
F30 0.00018 0.00098 -0.00007
F31 0.00098 0.00077 0.00022
F32 0.00237 0.00564 -0.00030
F33 -0.00360 -0.00083 0.00372
F34 -0.00061 -0.00005 -0.00051
F35 0.00083 -0.00006 0.00057
F36 0.03348 -0.02582 0.04568
F37 0.00092 -0.00131 -0.00026
F38 0.00052 -0.00004 -0.00069
F39 -0.00083 0.00053 0.00090
F40 -0.00034 0.00048 0.00009
Sb1 -0.00056 0.00028 0.00221
Ta1 0.00608 0.00212 0.00402
Bi1 -0.00007 0.00143 -0.00262
Bi2 -0.02286 0.01388 -0.04635
Bi3 0.00160 -0.00183 0.00049
Bi4 0.00060 0.00088 0.00002
Bi5 -0.00327 -0.00231 -0.00015
Bi6 0.00686 -0.01015 -0.00307

F36 moved by -0.00267 0.00000 0.01476
F1 -0.00247 -0.00247 0.00121
F2 0.00256 -0.00274 -0.00337
F3 0.00155 -0.00143 -0.00193
F4 -0.00042 -0.00039 0.00033
F5 0.00038 0.00044 0.00067
F6 -0.00041 -0.00018 -0.00075
F7 0.00046 0.00367 0.00623
F8 -0.00196 0.00170 0.00651
F9 0.00038 -0.00044 0.00067
F10 -0.00019 -0.00031 0.00044
F11 -0.00078 -0.00094 0.00096
F12 -0.00042 0.00039 0.00033
F13 0.00000 -0.00045 -0.00004
F14 0.00160 0.00000 0.00008
F15 0.00014 0.00000 0.00266
F16 0.00145 0.00000 -0.00094
F17 0.00332 -0.00088 -0.00024
F18 -0.00247 0.00247 0.00121
F19 0.00046 -0.00367 0.00623
F20 0.00104 0.00038 0.00063
F21 0.00026 -0.00049 -0.00095
F22 -0.00078 0.00094 0.00096
F23 0.00104 -0.00038 0.00063
F24 0.00139 0.00159 -0.00053
F25 -0.00021 0.00000 -0.00457
F26 0.00036 0.00000 -0.00039
F27 -0.00019 0.00031 0.00044
F28 0.00016 -0.00018 -0.00077
F29 -0.00041 0.00018 -0.00075
F30 0.00016 0.00018 -0.00077
F31 0.00026 0.00049 -0.00095
F32 0.00155 0.00143 -0.00193
F33 -0.00829 0.00000 0.00560
F34 0.00332 0.00088 -0.00024
F35 0.00116 0.00000 0.00096
F36 -0.06837 0.00000 -0.27177
F37 0.00256 0.00274 -0.00337
F38 0.00000 0.00045 -0.00004
F39 0.00139 -0.00159 -0.00053
F40 -0.00196 -0.00170 0.00651
Sb1 -0.00062 0.00000 -0.00118
Ta1 -0.00892 0.00000 0.00798
Bi1 0.00873 0.00000 -0.01890
Bi2 0.06588 0.00000 0.25776
Bi3 0.00165 -0.00168 -0.00380
Bi4 0.00165 0.00168 -0.00380
Bi5 -0.00298 -0.00039 0.00676
Bi6 -0.00298 0.00039 0.00676

F36 moved by 0.00267 0.00000 -0.01476
F1 0.00042 0.00060 -0.00130
F2 -0.00414 0.00267 0.00260
F3 -0.00019 0.00043 0.00154
F4 0.00018 0.00001 -0.00176
F5 -0.00008 0.00039 -0.00158
F6 -0.00015 -0.00053 0.00128
F7 -0.00228 -0.00293 -0.00601
F8 -0.00008 -0.00251 -0.00371
F9 -0.00008 -0.00039 -0.00158
F10 -0.00014 -0.00032 -0.00051
F11 -0.00067 -0.00045 -0.00012
F12 0.00018 -0.00001 -0.00176
F13 0.00089 0.00017 -0.00122
F14 -0.00259 0.00000 -0.00084
F15 -0.00026 0.00000 -0.00300
F16 0.00184 0.00000 -0.00076
F17 -0.00333 -0.00077 0.00002
F18 0.00042 -0.00060 -0.00130
F19 -0.00228 0.00293 -0.00601
F20 0.00121 0.00019 -0.00019
F21 0.00034 -0.00112 0.00118
F22 -0.00067 0.00045 -0.00012
F23 0.00121 -0.00019 -0.00019
F24 -0.00062 0.00010 0.00147
F25 0.00296 0.00000 0.00160
F26 -0.00038 0.00000 -0.00300
F27 -0.00014 0.00032 -0.00051
F28 0.00008 -0.00103 0.00122
F29 -0.00015 0.00053 0.00128
F30 0.00008 0.00103 0.00122
F31 0.00034 0.00112 0.00118
F32 -0.00019 -0.00043 0.00154
F33 0.00629 0.00000 -0.00470
F34 -0.00333 0.00077 0.00002
F35 0.00107 0.00000 0.00052
F36 0.07726 0.00000 0.28784
F37 -0.00414 -0.00267 0.00260
F38 0.00089 -0.00017 -0.00122
F39 -0.00062 -0.00010 0.00147
F40 -0.00008 0.00251 -0.00371
Sb1 -0.00175 0.00000 0.00482
Ta1 0.00604 0.00000 -0.00421
Bi1 -0.00459 0.00000 0.01541
Bi2 -0.07160 0.00000 -0.27333
Bi3 0.00013 -0.00051 0.00368
Bi4 0.00013 0.00051 0.00368
Bi5 0.00127 0.00087 -0.00679
Bi6 0.00127 -0.00087 -0.00679

Sb1 moved by 0.00832 -0.01248 0.00001
F1 -0.01310 -0.00610 0.00453
F2 0.00085 -0.00296 -0.00159
F3 0.00043 0.00037 0.00059
F4 -0.00414 0.01161 -0.00117
F5 -0.00811 0.00962 -0.00280
F6 0.00015 -0.00015 0.00020
F7 -0.00278 0.00065 0.00003
F8 -0.00299 0.00015 -0.00026
F9 0.00339 0.00189 0.00033
F10 0.00196 0.00146 -0.00062
F11 0.00565 0.00493 0.00149
F12 0.00286 0.00233 -0.00124
F13 -0.05110 -0.10358 0.02828
F14 -0.00540 -0.00146 -0.00473
F15 -0.00606 -0.00151 -0.00445
F16 0.00539 -0.00243 0.00408
F17 0.00056 -0.00236 0.00001
F18 -0.00033 0.00130 -0.00047
F19 -0.00471 -0.00184 0.00116
F20 0.01053 -0.01465 0.00110
F21 0.00288 0.00084 0.00001
F22 -0.00838 0.01347 -0.00273
F23 0.06287 -0.05521 -0.02227
F24 0.00024 -0.00113 0.00144
F25 0.00362 -0.00246 0.00516
F26 0.03261 -0.02223 0.04998
F27 -0.00432 0.00651 0.00566
F28 0.00318 -0.00018 0.00596
F29 -0.00087 0.00125 0.00109
F30 -0.00315 0.00421 -0.00878
F31 -0.00385 0.00504 0.00103
F32 0.00078 0.00234 -0.00105
F33 -0.00167 -0.00068 0.00031
F34 0.00131 -0.00045 -0.00113
F35 0.06410 -0.02053 0.08933
F36 -0.00004 -0.00028 -0.00080
F37 -0.00271 -0.00052 -0.00163
F38 0.21162 -0.26561 -0.08448
F39 0.00334 -0.00407 -0.00144
F40 -0.00223 -0.00070 0.00052
Sb1 -0.35608 0.54201 -0.05625
Ta1 -0.01235 0.00874 -0.00537
Bi1 0.01852 0.00721 0.00421
Bi2 0.01285 0.00505 0.00531
Bi3 -0.02524 -0.02447 0.00476
Bi4 0.06979 -0.08774 -0.01706
Bi5 0.00735 -0.00790 0.00916
Bi6 -0.00724 0.00019 -0.00540

Sb1 moved by -0.00832 0.01248 -0.00001
F1 0.01108 0.00429 -0.00462
F2 -0.00233 0.00278 0.00067
F3 0.00093 -0.00144 -0.00100
F4 0.00384 -0.01209 -0.00019
F5 0.00848 -0.00881 0.00205
F6 -0.00069 -0.00057 0.00035
F7 0.00080 0.00042 0.00040
F8 0.00099 -0.00103 0.00295
F9 -0.00301 -0.00268 -0.00119
F10 -0.00230 -0.00206 0.00049
F11 -0.00698 -0.00624 -0.00061
F12 -0.00316 -0.00191 -0.00018
F13 0.05063 0.10398 -0.02934
F14 0.00423 0.00142 0.00369
F15 0.00606 0.00157 0.00422
F16 -0.00205 0.00240 -0.00575
F17 -0.00055 0.00071 -0.00021
F18 -0.00161 0.00049 0.00035
F19 0.00279 0.00080 -0.00075
F20 -0.00842 0.01504 -0.00056
F21 -0.00228 -0.00245 0.00020
F22 0.00696 -0.01228 0.00371
F23 -0.05085 0.04556 0.01821
F24 0.00055 0.00284 -0.00049
F25 -0.00085 0.00249 -0.00815
F26 -0.03168 0.02152 -0.05204
F27 0.00394 -0.00590 -0.00585
F28 -0.00305 -0.00106 -0.00563
F29 0.00032 -0.00054 -0.00054
F30 0.00334 -0.00293 0.00898
F31 0.00444 -0.00344 -0.00086
F32 0.00061 -0.00125 0.00062
F33 -0.00012 0.00068 0.00053
F34 -0.00132 0.00211 0.00094
F35 -0.06249 0.02176 -0.08759
F36 0.00118 0.00028 -0.00121
F37 0.00117 0.00064 0.00072
F38 -0.23000 0.28938 0.09255
F39 -0.00251 0.00230 0.00235
F40 0.00018 0.00162 0.00214
Sb1 0.36417 -0.55691 0.05333
Ta1 0.00925 -0.00873 0.00907
Bi1 -0.01448 -0.00724 -0.00768
Bi2 -0.01065 -0.00505 -0.00247
Bi3 0.02675 0.02195 -0.00479
Bi4 -0.06778 0.08984 0.01662
Bi5 -0.00907 0.00841 -0.00892
Bi6 0.00553 -0.00067 0.00549

Sb1 moved by -0.00267 0.00000 0.01476
F1 0.00348 0.00169 -0.00154
F2 -0.00406 -0.00013 -0.00173
F3 0.00142 -0.00152 -0.00281
F4 0.00009 -0.00426 0.00199
F5 0.00374 -0.00189 0.00653
F6 -0.00072 -0.00009 -0.00383
F7 0.00091 0.00035 0.00048
F8 -0.00435 -0.00043 -0.00008
F9 0.00374 0.00189 0.00653
F10 0.00043 0.00114 -0.00337
F11 -0.00390 -0.00377 0.00338
F12 0.00009 0.00426 0.00199
F13 -0.07823 -0.09356 0.06124
F14 -0.00286 0.00000 0.00420
F15 -0.00070 0.00000 0.00538
F16 -0.00296 0.00000 -0.02174
F17 0.00286 0.00179 -0.00723
F18 0.00348 -0.00169 -0.00154
F19 0.00091 -0.00035 0.00048
F20 -0.02664 -0.01950 0.03225
F21 0.00077 0.00000 -0.00153
F22 -0.00390 0.00377 0.00338
F23 -0.02664 0.01950 0.03225
F24 0.00236 0.00162 -0.00613
F25 0.00116 0.00000 -0.02976
F26 0.08567 0.00000 0.30234
F27 0.00043 -0.00114 -0.00337
F28 -0.00212 -0.00516 -0.00337
F29 -0.00072 0.00009 -0.00383
F30 -0.00212 0.00516 -0.00337
F31 0.00077 0.00000 -0.00153
F32 0.00142 0.00152 -0.00281
F33 -0.00216 0.00000 -0.00373
F34 0.00286 -0.00179 -0.00723
F35 0.13413 0.00000 0.26531
F36 0.00010 0.00000 -0.00417
F37 -0.00406 0.00013 -0.00173
F38 -0.07823 0.09356 0.06124
F39 0.00236 -0.00162 -0.00613
F40 -0.00435 0.00043 -0.00008
Sb1 0.01594 0.00000 -0.76894
Ta1 -0.00390 0.00000 0.07568
Bi1 0.00884 0.00000 0.00263
Bi2 0.00524 0.00000 0.00080
Bi3 -0.01748 -0.02665 -0.00491
Bi4 -0.01748 0.02665 -0.00491
Bi5 0.00219 -0.00591 0.01667
Bi6 0.00219 0.00591 0.01667

Sb1 moved by 0.00267 0.00000 -0.01476
F1 -0.00545 -0.00347 0.00139
F2 0.00251 0.00000 0.00084
F3 -0.00004 0.00044 0.00241
F4 -0.00036 0.00382 -0.00342
F5 -0.00336 0.00272 -0.00733
F6 0.00016 -0.00063 0.00435
F7 -0.00285 0.00070 -0.00002
F8 0.00236 -0.00048 0.00271
F9 -0.00336 -0.00272 -0.00733
F10 -0.00081 -0.00179 0.00315
F11 0.00249 0.00246 -0.00260
F12 -0.00036 -0.00382 -0.00342
F13 0.07776 0.09111 -0.06371
F14 0.00173 0.00000 -0.00514
F15 0.00059 0.00000 -0.00573
F16 0.00617 0.00000 0.02023
F17 -0.00284 -0.00338 0.00706
F18 -0.00545 0.00347 0.00139
F19 -0.00285 -0.00070 -0.00002
F20 0.03051 0.02177 -0.03210
F21 -0.00015 -0.00158 0.00176
F22 0.00249 -0.00246 -0.00260
F23 0.03051 -0.02177 -0.03210
F24 -0.00168 -0.00004 0.00707
F25 0.00173 0.00000 0.02631
F26 -0.09556 0.00000 -0.32878
F27 -0.00081 0.00179 0.00315
F28 0.00231 0.00387 0.00380
F29 0.00016 0.00063 0.00435
F30 0.00231 -0.00387 0.00380
F31 -0.00015 0.00158 0.00176
F32 -0.00004 -0.00044 0.00241
F33 0.00034 0.00000 0.00454
F34 -0.00284 0.00338 0.00706
F35 -0.12009 0.00000 -0.24836
F36 0.00106 0.00000 0.00220
F37 0.00251 0.00000 0.00084
F38 0.07776 -0.09111 -0.06371
F39 -0.00168 0.00004 0.00707
F40 0.00236 0.00048 0.00271
Sb1 -0.02075 0.00000 0.78301
Ta1 0.00097 0.00000 -0.07188
Bi1 -0.00486 0.00000 -0.00583
Bi2 -0.00309 0.00000 0.00181
Bi3 0.01913 0.02441 0.00506
Bi4 0.01913 -0.02441 0.00506
Bi5 -0.00383 0.00630 -0.01665
Bi6 -0.00383 -0.00630 -0.01665

Ta1 moved by 0.00832 -0.01248 0.00001
F1 -0.00360 -0.00097 -0.00167
F2 -0.00108 0.00089 -0.00052
F3 0.00435 0.00205 -0.00052
F4 -0.00020 0.00194 -0.00164
F5 -0.00051 0.00159 0.00055
F6 0.00338 0.00267 0.00159
F7 -0.00226 -0.00097 -0.00079
F8 -0.00591 -0.00226 0.00276
F9 0.00059 -0.00010 -0.00084
F10 0.00350 -0.00017 0.00589
F11 0.00219 0.00125 -0.00005
F12 -0.00015 0.00109 0.00002
F13 0.00142 -0.00198 0.00017
F14 -0.00154 -0.00069 -0.00076
F15 -0.00082 -0.00045 0.00009
F16 0.07573 -0.00991 0.09902
F17 -0.06361 -0.11475 0.03698
F18 0.00008 -0.00188 -0.00120
F19 -0.00351 0.00017 -0.00170
F20 0.00143 -0.00168 0.00097
F21 0.00706 0.00542 0.00186
F22 -0.00562 0.00594 0.00201
F23 0.00449 -0.00363 -0.00193
F24 0.01743 -0.00014 -0.00239
F25 0.02238 -0.01184 0.03508
F26 0.00282 -0.00270 0.00300
F27 -0.00425 0.00477 -0.00960
F28 0.00256 0.00123 -0.00040
F29 -0.00970 0.01114 -0.00290
F30 -0.00436 0.00716 0.00640
F31 -0.00752 0.01491 -0.00403
F32 -0.00415 0.01454 -0.00132
F33 -0.00642 -0.00151 -0.00358
F34 0.24247 -0.30034 -0.10380
F35 0.00355 -0.00229 0.00306
F36 -0.00699 -0.00208 -0.00653
F37 -0.01363 -0.00551 0.00425
F38 0.00170 -0.00041 -0.00131
F39 0.02199 -0.01546 -0.00539
F40 -0.00275 0.00024 0.00114
Sb1 -0.01201 0.00875 -0.00143
Ta1 -0.34482 0.51646 -0.05188
Bi1 0.01703 0.00647 0.00192
Bi2 0.02010 0.00757 0.00887
Bi3 -0.00660 -0.00090 -0.00459
Bi4 0.01130 -0.01074 0.00968
Bi5 0.07489 -0.09705 -0.01815
Bi6 -0.03046 -0.02584 0.00360

Ta1 moved by -0.00832 0.01248 -0.00001
F1 0.00151 -0.00092 0.00156
F2 -0.00037 -0.00110 -0.00041
F3 -0.00302 -0.00311 0.00012
F4 -0.00003 -0.00231 0.00019
F5 0.00082 -0.00077 -0.00146
F6 -0.00386 -0.00336 -0.00100
F7 0.00026 0.00204 0.00121
F8 0.00393 0.00139 -0.00013
F9 -0.00027 -0.00073 -0.00007
F10 -0.00395 -0.00049 -0.00606
F11 -0.00363 -0.00264 0.00089
F12 -0.00011 -0.00070 -0.00145
F13 -0.00053 0.00168 -0.00144
F14 0.00041 0.00069 -0.00023
F15 0.00070 0.00046 -0.00043
F16 -0.07384 0.01205 -0.10012
F17 0.06181 0.11447 -0.03670
F18 -0.00208 0.00370 0.00109
F19 0.00154 -0.00119 0.00214
F20 0.00083 0.00228 -0.00052
F21 -0.00634 -0.00697 -0.00161
F22 0.00418 -0.00459 -0.00124
F23 -0.00218 0.00298 0.00235
F24 -0.01728 0.00147 0.00366
F25 -0.01921 0.01197 -0.03534
F26 -0.00286 0.00274 -0.00640
F27 0.00385 -0.00405 0.00929
F28 -0.00232 -0.00241 0.00079
F29 0.00922 -0.01046 0.00365
F30 0.00453 -0.00596 -0.00612
F31 0.00812 -0.01348 0.00442
F32 0.00548 -0.01357 0.00102
F33 0.00456 0.00147 0.00437
F34 -0.26458 0.32904 0.11506
F35 -0.00128 0.00226 -0.00158
F36 0.00824 0.00217 0.00465
F37 0.01212 0.00572 -0.00516
F38 -0.00083 0.00072 0.00003
F39 -0.01436 0.00751 0.00315
F40 0.00068 0.00069 0.00153
Sb1 0.00960 -0.00872 0.00512
Ta1 0.35996 -0.53979 0.04349
Bi1 -0.01294 -0.00649 -0.00521
Bi2 -0.01778 -0.00760 -0.00620
Bi3 0.00838 -0.00131 0.00449
Bi4 -0.00952 0.01299 -0.00958
Bi5 -0.07605 0.09703 0.01766
Bi6 0.02849 0.02520 -0.00345

Ta1 moved by -0.00267 0.00000 0.01476
F1 -0.00497 -0.00039 -0.00184
F2 0.00415 -0.00296 -0.00195
F3 0.00064 0.00393 0.00330
F4 0.00070 0.00093 -0.00387
F5 -0.00034 0.00016 -0.00539
F6 0.00378 0.00166 0.00933
F7 -0.00558 0.00034 -0.00171
F8 0.00138 -0.00024 0.00154
F9 -0.00034 -0.00016 -0.00539
F10 -0.00269 -0.00561 -0.00413
F11 0.00008 0.00051 -0.00179
F12 0.00070 -0.00093 -0.00387
F13 0.00258 0.00095 -0.01145
F14 -0.00229 0.00000 -0.00590
F15 -0.00054 0.00000 -0.00426
F16 0.12979 0.00000 0.21211
F17 -0.09400 -0.11459 0.07051
F18 -0.00497 0.00039 -0.00184
F19 -0.00558 -0.00034 -0.00171
F20 0.00284 0.00036 -0.00826
F21 -0.00374 -0.00525 0.00359
F22 0.00008 -0.00051 -0.00179
F23 0.00284 -0.00036 -0.00826
F24 -0.01262 -0.00662 0.02470
F25 0.08380 0.00000 0.31850
F26 0.00205 0.00000 -0.02493
F27 -0.00269 0.00561 -0.00413
F28 0.00085 0.00121 -0.00404
F29 0.00378 -0.00166 0.00933
F30 0.00085 -0.00121 -0.00404
F31 -0.00374 0.00525 0.00359
F32 0.00064 -0.00393 0.00330
F33 -0.00409 0.00000 0.00564
F34 -0.09400 0.11459 0.07051
F35 0.00289 0.00000 -0.01504
F36 -0.00091 0.00000 0.00615
F37 0.00415 0.00296 -0.00195
F38 0.00258 -0.00095 -0.01145
F39 -0.01262 0.00662 0.02470
F40 0.00138 0.00024 0.00154
Sb1 -0.01047 0.00000 0.07427
Ta1 0.02712 0.00000 -0.73368
Bi1 0.00767 0.00000 -0.00156
Bi2 0.01286 0.00000 0.00719
Bi3 0.00410 0.00699 0.01987
Bi4 0.00410 -0.00699 0.01987
Bi5 -0.02110 0.02684 -0.00765
Bi6 -0.02110 -0.02684 -0.00765

Ta1 moved by 0.00267 0.00000 -0.01476
F1 0.00292 -0.00150 0.00178
F2 -0.00565 0.00275 0.00099
F3 0.00069 -0.00499 -0.00372
F4 -0.00095 -0.00132 0.00247
F5 0.00064 0.00067 0.00450
F6 -0.00428 -0.00239 -0.00871
F7 0.00368 0.00070 0.00211
F8 -0.00338 -0.00067 0.00115
F9 0.00064 -0.00067 0.00450
F10 0.00232 0.00492 0.00408
F11 -0.00151 -0.00185 0.00266
F12 -0.00095 0.00132 0.00247
F13 -0.00170 -0.00117 0.01024
F14 0.00116 0.00000 0.00490
F15 0.00046 0.00000 0.00399
F16 -0.11529 0.00000 -0.20127
F17 0.09228 0.11029 -0.07218
F18 0.00292 0.00150 0.00178
F19 0.00368 -0.00070 0.00211
F20 -0.00071 0.00009 0.00875
F21 0.00439 0.00373 -0.00346
F22 -0.00151 0.00185 0.00266
F23 -0.00071 -0.00009 0.00875
F24 0.01389 0.00885 -0.02381
F25 -0.09055 0.00000 -0.34639
F26 -0.00200 0.00000 0.02105
F27 0.00232 -0.00492 0.00408
F28 -0.00066 -0.00245 0.00435
F29 -0.00428 0.00239 -0.00871
F30 -0.00066 0.00245 0.00435
F31 0.00439 -0.00373 -0.00346
F32 0.00069 0.00499 -0.00372
F33 0.00231 0.00000 -0.00478
F34 0.09228 -0.11029 -0.07218
F35 -0.00074 0.00000 0.01675
F36 0.00204 0.00000 -0.00821
F37 -0.00565 -0.00275 0.00099
F38 -0.00170 0.00117 0.01024
F39 0.01389 -0.00885 -0.02381
F40 -0.00338 0.00067 0.00115
Sb1 0.00841 0.00000 -0.07075
Ta1 -0.02974 0.00000 0.75287
Bi1 -0.00374 0.00000 -0.00200
Bi2 -0.01075 0.00000 -0.00424
Bi3 -0.00225 -0.00920 -0.02014
Bi4 -0.00225 0.00920 -0.02014
Bi5 0.01948 -0.02666 0.00798
Bi6 0.01948 0.02666 0.00798

Bi1 moved by 0.00832 -0.01248 0.00001
F1 0.00808 -0.00515 -0.00138
F2 0.00189 -0.00290 -0.00207
F3 -0.00337 0.00393 0.00111
F4 0.00596 0.00575 0.00056
F5 0.00214 0.00196 -0.00086
F6 -0.00414 0.00354 -0.00884
F7 -0.00025 0.00025 0.00002
F8 -0.04967 -0.09058 0.02610
F9 -0.00360 0.00516 0.00509
F10 -0.00810 0.00836 -0.00300
F11 -0.00462 0.01126 -0.00061
F12 -0.00683 0.01282 -0.00441
F13 -0.00155 0.00019 -0.00237
F14 0.00159 -0.00173 0.00204
F15 0.02280 -0.01367 0.04207
F16 -0.00510 -0.00192 -0.00697
F17 -0.00483 -0.00370 0.00178
F18 0.03441 -0.02499 -0.01225
F19 -0.00021 -0.00201 0.00067
F20 -0.00955 -0.00488 0.00395
F21 0.00027 0.00089 -0.00070
F22 0.00229 0.00264 0.00000
F23 0.00087 0.00038 -0.00014
F24 -0.00195 -0.00019 -0.00027
F25 0.00042 -0.00030 -0.00342
F26 -0.00717 -0.00194 -0.00685
F27 0.00272 0.00235 0.00053
F28 -0.00041 0.00030 0.00120
F29 0.00310 0.00105 0.00597
F30 0.00047 0.00080 0.00016
F31 0.00018 0.00154 0.00089
F32 0.00308 0.00211 -0.00036
F33 0.05308 -0.01417 0.07762
F34 -0.00135 0.00091 0.00000
F35 0.00001 -0.00076 0.00056
F36 0.00268 -0.00146 0.00315
F37 -0.00088 -0.00179 0.00022
F38 -0.00086 -0.00111 -0.00157
F39 0.00133 -0.00294 -0.00025
F40 0.18637 -0.24557 -0.07570
Sb1 0.01531 0.00723 0.00873
Ta1 0.01348 0.00649 0.00769
Bi1 -0.28361 0.44782 -0.04924
Bi2 -0.00729 0.00608 -0.00230
Bi3 0.06418 -0.08417 -0.01376
Bi4 -0.02260 -0.02023 0.00401
Bi5 -0.00665 0.00054 -0.00506
Bi6 0.00789 -0.00820 0.00829

Bi1 moved by -0.00832 0.01248 -0.00001
F1 -0.01001 0.00329 0.00123
F2 -0.00346 0.00283 0.00117
F3 0.00474 -0.00498 -0.00144
F4 -0.00633 -0.00620 -0.00202
F5 -0.00183 -0.00117 0.00002
F6 0.00365 -0.00433 0.00962
F7 -0.00170 0.00077 0.00044
F8 0.04914 0.08946 -0.02373
F9 0.00394 -0.00598 -0.00593
F10 0.00772 -0.00896 0.00281
F11 0.00320 -0.01255 0.00139
F12 0.00657 -0.01223 0.00283
F13 0.00241 -0.00051 0.00109
F14 -0.00275 0.00176 -0.00301
F15 -0.02361 0.01423 -0.04332
F16 0.00844 0.00198 0.00536
F17 0.00477 0.00202 -0.00192
F18 -0.04336 0.03284 0.01530
F19 -0.00177 0.00097 -0.00022
F20 0.01182 0.00545 -0.00353
F21 0.00030 -0.00252 0.00094
F22 -0.00368 -0.00128 0.00084
F23 0.00128 -0.00088 0.00062
F24 0.00275 0.00194 0.00122
F25 0.00238 0.00030 0.00048
F26 0.00707 0.00188 0.00337
F27 -0.00314 -0.00176 -0.00064
F28 0.00065 -0.00150 -0.00076
F29 -0.00356 -0.00032 -0.00535
F30 -0.00024 0.00040 0.00027
F31 0.00043 0.00007 -0.00066
F32 -0.00171 -0.00102 -0.00004
F33 -0.05451 0.01310 -0.07734
F34 0.00137 0.00071 -0.00018
F35 0.00222 0.00077 0.00091
F36 -0.00152 0.00142 -0.00510
F37 -0.00065 0.00192 -0.00114
F38 0.00179 0.00138 0.00031
F39 -0.00059 0.00125 0.00119
F40 -0.17356 0.22736 0.07111
Sb1 -0.01768 -0.00722 -0.00496
Ta1 -0.01648 -0.00647 -0.00416
Bi1 0.27866 -0.43456 0.05166
Bi2 0.00956 -0.00610 0.00497
Bi3 -0.06273 0.08207 0.01400
Bi4 0.02469 0.02276 -0.00429
Bi5 0.00491 -0.00004 0.00506
Bi6 -0.00961 0.00765 -0.00848

Bi1 moved by -0.00267 0.00000 0.01476
F1 -0.02361 -0.01588 0.02054
F2 0.00012 -0.00017 -0.00616
F3 0.00128 -0.00162 -0.00176
F4 -0.00357 -0.00406 0.00197
F5 0.00045 0.00149 -0.00397
F6 -0.00261 0.00377 -0.00284
F7 0.00005 -0.00046 -0.00679
F8 -0.06269 -0.07722 0.04623
F9 0.00045 -0.00149 -0.00397
F10 0.00327 -0.00264 0.00661
F11 -0.00029 -0.00486 0.00334
F12 -0.00357 0.00406 0.00197
F13 -0.00263 -0.00007 -0.00196
F14 0.00041 0.00000 -0.01257
F15 0.08121 0.00000 0.28599
F16 -0.00024 0.00000 0.00386
F17 0.00177 -0.00058 0.00006
F18 -0.02361 0.01588 0.02054
F19 0.00005 0.00046 -0.00679
F20 0.00471 0.00255 -0.00107
F21 0.00096 0.00002 -0.00228
F22 -0.00029 0.00486 0.00334
F23 0.00471 -0.00255 -0.00107
F24 -0.00186 0.00116 -0.00058
F25 0.00074 0.00000 -0.00466
F26 -0.00026 0.00000 0.00349
F27 0.00327 0.00264 0.00661
F28 -0.00026 -0.00085 -0.00360
F29 -0.00261 -0.00377 -0.00284
F30 -0.00026 0.00085 -0.00360
F31 0.00096 -0.00002 -0.00228
F32 0.00128 0.00162 -0.00176
F33 0.10779 0.00000 0.20672
F34 0.00177 0.00058 0.00006
F35 -0.00001 0.00000 -0.00322
F36 0.00152 0.00000 -0.01893
F37 0.00012 0.00017 -0.00616
F38 -0.00263 0.00007 -0.00196
F39 -0.00186 -0.00116 -0.00058
F40 -0.06269 0.07722 0.04623
Sb1 0.00412 0.00000 0.00564
Ta1 0.00003 0.00000 0.00141
Bi1 0.00398 0.00000 -0.63670
Bi2 -0.00269 0.00000 0.05404
Bi3 -0.01518 0.02202 -0.00520
Bi4 -0.01518 -0.02202 -0.00520
Bi5 0.00179 0.00500 0.01493
Bi6 0.00179 -0.00500 0.01493

Bi1 moved by 0.00267 0.00000 -0.01476
F1 0.02023 0.01267 -0.02041
F2 -0.00152 -0.00011 0.00524
F3 0.00008 0.00058 0.00134
F4 0.00328 0.00360 -0.00331
F5 -0.00011 -0.00065 0.00321
F6 0.00210 -0.00457 0.00336
F7 -0.00203 0.00157 0.00721
F8 0.06166 0.07800 -0.04253
F9 -0.00011 0.00065 0.00321
F10 -0.00368 0.00200 -0.00676
F11 -0.00113 0.00352 -0.00247
F12 0.00328 -0.00360 -0.00331
F13 0.00347 -0.00022 0.00073
F14 -0.00146 0.00000 0.01136
F15 -0.07338 0.00000 -0.26688
F16 0.00352 0.00000 -0.00561
F17 -0.00178 -0.00105 -0.00027
F18 0.02023 -0.01267 -0.02041
F19 -0.00203 -0.00157 0.00721
F20 -0.00251 -0.00204 0.00158
F21 -0.00037 -0.00163 0.00249
F22 -0.00113 -0.00352 -0.00247
F23 -0.00251 0.00204 0.00158
F24 0.00268 0.00056 0.00150
F25 0.00201 0.00000 0.00162
F26 0.00025 0.00000 -0.00682
F27 -0.00368 -0.00200 -0.00676
F28 0.00051 -0.00035 0.00405
F29 0.00210 0.00457 0.00336
F30 0.00051 0.00035 0.00405
F31 -0.00037 0.00163 0.00249
F32 0.00008 -0.00058 0.00134
F33 -0.11920 0.00000 -0.21796
F34 -0.00178 0.00105 -0.00027
F35 0.00226 0.00000 0.00474
F36 -0.00048 0.00000 0.01743
F37 -0.00152 0.00011 0.00524
F38 0.00347 0.00022 0.00073
F39 0.00268 -0.00056 0.00150
F40 0.06166 -0.07800 -0.04253
Sb1 -0.00638 0.00000 -0.00223
Ta1 -0.00302 0.00000 0.00248
Bi1 0.00241 0.00000 0.62361
Bi2 0.00477 0.00000 -0.05136
Bi3 0.01709 -0.02427 0.00471
Bi4 0.01709 0.02427 0.00471
Bi5 -0.00361 -0.00461 -0.01485
Bi6 -0.00361 0.00461 -0.01485

Bi2 moved by 0.00832 -0.01248 0.00001
F1 -0.00115 -0.00278 0.00061
F2 0.03707 -0.02909 -0.01413
F3 -0.00614 0.01246 -0.00385
F4 0.00231 0.00136 -0.00083
F5 0.00319 0.00099 0.00495
F6 -0.00399 0.00516 0.00571
F7 0.18705 -0.24815 -0.07809
F8 -0.00026 -0.00194 0.00183
F9 -0.00346 0.00333 -0.00925
F10 -0.00064 0.00058 0.00093
F11 -0.00074 0.00098 -0.00033
F12 -0.00421 0.00451 0.00035
F13 -0.00353 -0.00161 0.00037
F14 0.05441 -0.01440 0.07634
F15 0.00206 -0.00139 0.00383
F16 -0.00091 -0.00064 -0.00280
F17 -0.00239 -0.00160 -0.00092
F18 0.00172 -0.00204 -0.00177
F19 -0.05043 -0.09223 0.02589
F20 -0.00049 -0.00026 -0.00086
F21 -0.00362 0.01116 -0.00073
F22 -0.00081 0.00136 0.00116
F23 0.00194 -0.00263 -0.00081
F24 -0.01067 -0.00328 0.00462
F25 -0.00656 -0.00200 -0.00905
F26 -0.00078 -0.00039 -0.00183
F27 0.00017 0.00055 -0.00010
F28 -0.00767 0.00821 -0.00264
F29 0.00173 0.00187 -0.00001
F30 0.00292 0.00260 0.00072
F31 0.00337 0.00268 -0.00032
F32 0.00683 0.00661 0.00120
F33 0.00120 -0.00164 0.00291
F34 -0.00095 -0.00029 -0.00069
F35 -0.00376 -0.00158 -0.00339
F36 0.02458 -0.01391 0.04186
F37 0.00838 -0.00499 -0.00153
F38 -0.00138 0.00004 -0.00086
F39 0.00056 0.00006 0.00019
F40 -0.00028 0.00023 0.00113
Sb1 0.01060 0.00505 0.00625
Ta1 0.01740 0.00761 0.01197
Bi1 -0.00637 0.00608 -0.00533
Bi2 -0.28922 0.45421 -0.04556
Bi3 0.00921 -0.00933 0.00821
Bi4 -0.00480 0.00134 -0.00489
Bi5 -0.02401 -0.02069 0.00385
Bi6 0.06253 -0.08216 -0.01431

Bi2 moved by -0.00832 0.01248 -0.00001
F1 -0.00090 0.00089 -0.00070
F2 -0.04569 0.03504 0.01650
F3 0.00750 -0.01333 0.00329
F4 -0.00256 -0.00174 -0.00059
F5 -0.00279 -0.00014 -0.00578
F6 0.00347 -0.00586 -0.00510
F7 -0.17420 0.22993 0.07112
F8 -0.00177 0.00105 0.00086
F9 0.00382 -0.00423 0.00857
F10 0.00030 -0.00120 -0.00100
F11 -0.00072 -0.00238 0.00120
F12 0.00396 -0.00409 -0.00170
F13 0.00437 0.00130 -0.00160
F14 -0.05522 0.01333 -0.07794
F15 -0.00216 0.00134 -0.00411
F16 0.00420 0.00065 0.00110
F17 0.00237 -0.00008 0.00072
F18 -0.00382 0.00399 0.00170
F19 0.05003 0.09100 -0.02579
F20 0.00276 0.00089 0.00131
F21 0.00424 -0.01269 0.00088
F22 -0.00063 0.00002 -0.00030
F23 0.00026 0.00207 0.00126
F24 0.01146 0.00498 -0.00370
F25 0.00927 0.00195 0.00595
F26 0.00076 0.00039 -0.00154
F27 -0.00051 0.00008 0.00003
F28 0.00787 -0.00937 0.00295
F29 -0.00228 -0.00119 0.00062
F30 -0.00276 -0.00144 -0.00034
F31 -0.00271 -0.00109 0.00053
F32 -0.00558 -0.00560 -0.00163
F33 -0.00302 0.00167 -0.00206
F34 0.00100 0.00191 0.00051
F35 0.00601 0.00162 0.00491
F36 -0.02411 0.01447 -0.04466
F37 -0.00977 0.00519 0.00055
F38 0.00229 0.00023 -0.00039
F39 0.00012 -0.00170 0.00079
F40 -0.00174 0.00064 0.00156
Sb1 -0.01289 -0.00505 -0.00269
Ta1 -0.02047 -0.00757 -0.00818
Bi1 0.01048 -0.00610 0.00185
Bi2 0.28260 -0.44096 0.05413
Bi3 -0.00743 0.00703 -0.00857
Bi4 0.00655 0.00091 0.00471
Bi5 0.02261 0.02149 -0.00395
Bi6 -0.06456 0.08177 0.01472

Bi2 moved by -0.00267 0.00000 0.01476
F1 -0.00031 -0.00107 -0.00563
F2 -0.02494 0.01656 0.02154
F3 -0.00271 0.00364 0.00242
F4 0.00043 0.00078 -0.00216
F5 -0.00197 -0.00351 -0.00360
F6 -0.00004 -0.00146 -0.00344
F7 -0.06322 0.07904 0.04558
F8 0.00013 0.00057 -0.00570
F9 -0.00197 0.00351 -0.00360
F10 -0.00061 -0.00059 -0.00378
F11 -0.00007 0.00014 -0.00197
F12 0.00043 -0.00078 -0.00216
F13 0.00231 -0.00004 -0.00048
F14 0.10733 0.00000 0.20063
F15 0.00097 0.00000 -0.01813
F16 0.00041 0.00000 -0.00537
F17 -0.00300 -0.00089 -0.00152
F18 -0.00031 0.00107 -0.00563
F19 -0.06322 -0.07904 0.04558
F20 -0.00155 0.00027 -0.00068
F21 0.00069 -0.00492 0.00296
F22 -0.00007 -0.00014 -0.00197
F23 -0.00155 -0.00027 -0.00068
F24 0.00366 0.00252 -0.00074
F25 0.00135 0.00000 0.00383
F26 -0.00045 0.00000 -0.00464
F27 -0.00061 0.00059 -0.00378
F28 0.00341 -0.00301 0.00699
F29 -0.00004 0.00146 -0.00344
F30 0.00341 0.00301 0.00699
F31 0.00069 0.00492 0.00296
F32 -0.00271 -0.00364 0.00242
F33 -0.00001 0.00000 -0.01158
F34 -0.00300 0.00089 -0.00152
F35 -0.00068 0.00000 0.00525
F36 0.08232 0.00000 0.27548
F37 -0.02494 -0.01656 0.02154
F38 0.00231 0.00004 -0.00048
F39 0.00366 -0.00252 -0.00074
F40 0.00013 -0.00057 -0.00570
Sb1 0.00198 0.00000 0.00123
Ta1 0.00581 0.00000 0.00657
Bi1 -0.00185 0.00000 0.05094
Bi2 0.00561 0.00000 -0.62325
Bi3 0.00350 -0.00612 0.01463
Bi4 0.00350 0.00612 0.01463
Bi5 -0.01712 -0.02240 -0.00489
Bi6 -0.01712 0.02240 -0.00489

Bi2 moved by 0.00267 0.00000 -0.01476
F1 -0.00162 -0.00066 0.00553
F2 0.02201 -0.01531 -0.02224
F3 0.00404 -0.00464 -0.00274
F4 -0.00069 -0.00120 0.00072
F5 0.00232 0.00442 0.00266
F6 -0.00048 0.00073 0.00412
F7 0.06226 -0.07973 -0.04411
F8 -0.00217 -0.00153 0.00836
F9 0.00232 -0.00442 0.00266
F10 0.00028 -0.00004 0.00374
F11 -0.00139 -0.00153 0.00281
F12 -0.00069 0.00120 0.00072
F13 -0.00145 -0.00024 -0.00082
F14 -0.11793 0.00000 -0.21324
F15 -0.00118 0.00000 0.01832
F16 0.00295 0.00000 0.00377
F17 0.00294 -0.00077 0.00138
F18 -0.00162 0.00066 0.00553
F19 0.06226 0.07973 -0.04411
F20 0.00383 0.00033 0.00109
F21 -0.00007 0.00334 -0.00272
F22 -0.00139 0.00153 0.00281
F23 0.00383 -0.00033 0.00109
F24 -0.00295 -0.00088 0.00174
F25 0.00148 0.00000 -0.00671
F26 0.00040 0.00000 0.00123
F27 0.00028 0.00004 0.00374
F28 -0.00323 0.00180 -0.00663
F29 -0.00048 -0.00073 0.00412
F30 -0.00323 -0.00180 -0.00663
F31 -0.00007 -0.00334 -0.00272
F32 0.00404 0.00464 -0.00274
F33 -0.00171 0.00000 0.01221
F34 0.00294 0.00077 0.00138
F35 0.00290 0.00000 -0.00383
F36 -0.07321 0.00000 -0.25888
F37 0.02201 0.01531 -0.02224
F38 -0.00145 0.00024 -0.00082
F39 -0.00295 0.00088 0.00174
F40 -0.00217 0.00153 0.00836
Sb1 -0.00429 0.00000 0.00261
Ta1 -0.00877 0.00000 -0.00323
Bi1 0.00577 0.00000 -0.05443
Bi2 -0.00113 0.00000 0.61668
Bi3 -0.00182 0.00399 -0.01472
Bi4 -0.00182 -0.00399 -0.01472
Bi5 0.01553 0.02292 0.00458
Bi6 0.01553 -0.02292 0.00458

Bi3 moved by 0.00832 -0.01248 0.00001
F1 -0.00061 0.01277 -0.00287
F2 0.00105 -0.00190 -0.00160
F3 0.00183 -0.00123 -0.00076
F4 -0.00744 -0.00612 0.00065
F5 -0.00508 0.00106 -0.00124
F6 0.00189 -0.00243 0.00379
F7 -0.00419 0.00488 0.00139
F8 -0.00762 0.00267 0.00343
F9 0.05493 -0.02866 0.10216
F10 0.02155 -0.00814 0.02570
F11 -0.01788 -0.03457 0.01341
F12 0.19472 -0.17559 -0.09374
F13 0.00824 0.00874 0.00082
F14 -0.00396 0.00299 -0.00733
F15 -0.00807 0.00958 -0.00305
F16 0.00675 0.00072 0.00569
F17 0.00186 0.00093 -0.00077
F18 0.02679 -0.04949 -0.01080
F19 -0.00182 0.00001 -0.00105
F20 -0.00019 -0.02083 0.00364
F21 0.00106 -0.00189 0.00066
F22 -0.01123 0.00109 -0.00029
F23 0.00357 0.00124 -0.00026
F24 0.00078 -0.00073 0.00102
F25 0.00187 0.00026 0.00051
F26 0.00381 0.00328 -0.00105
F27 -0.00004 0.00041 0.00011
F28 0.00193 -0.00188 0.00316
F29 -0.00116 0.00074 -0.00131
F30 -0.00012 0.00048 0.00022
F31 -0.00029 0.00077 -0.00003
F32 -0.00006 -0.00012 -0.00022
F33 -0.00493 0.00625 0.00536
F34 0.00052 -0.00059 -0.00054
F35 0.00409 0.00232 0.00008
F36 -0.00001 0.00081 -0.00017
F37 -0.00013 0.00213 -0.00119
F38 0.00280 0.00057 -0.00137
F39 0.00040 -0.00014 0.00089
F40 -0.00988 0.01905 -0.00353
Sb1 -0.02885 -0.02429 0.00801
Ta1 -0.00912 0.00019 -0.00459
Bi1 0.06830 -0.08139 -0.01859
Bi2 0.00870 -0.00860 0.00863
Bi3 -0.31008 0.36163 -0.03023
Bi4 0.02281 -0.00187 -0.00012
Bi5 0.00131 -0.00095 0.00166
Bi6 -0.00883 0.00585 -0.00428

Bi3 moved by -0.00832 0.01248 -0.00001
F1 -0.00139 -0.01461 0.00280
F2 -0.00251 0.00166 0.00067
F3 -0.00046 0.00019 0.00033
F4 0.00712 0.00563 -0.00207
F5 0.00541 -0.00023 0.00033
F6 -0.00240 0.00168 -0.00324
F7 0.00224 -0.00384 -0.00102
F8 0.00562 -0.00356 -0.00076
F9 -0.05473 0.02880 -0.10133
F10 -0.02094 0.00722 -0.02443
F11 0.01568 0.03163 -0.01202
F12 -0.21094 0.18844 0.10125
F13 -0.00751 -0.00911 -0.00211
F14 0.00281 -0.00295 0.00619
F15 0.00800 -0.00964 0.00284
F16 -0.00336 -0.00073 -0.00729
F17 -0.00186 -0.00256 0.00058
F18 -0.02292 0.04359 0.00788
F19 -0.00014 -0.00110 0.00146
F20 0.00179 0.02104 -0.00296
F21 -0.00047 0.00030 -0.00043
F22 0.00991 0.00033 0.00116
F23 -0.00122 -0.00189 0.00068
F24 0.00000 0.00240 -0.00009
F25 0.00091 -0.00026 -0.00349
F26 -0.00392 -0.00332 -0.00237
F27 -0.00025 0.00021 -0.00016
F28 -0.00171 0.00072 -0.00276
F29 0.00062 0.00000 0.00188
F30 0.00037 0.00072 0.00023
F31 0.00087 0.00085 0.00024
F32 0.00145 0.00120 -0.00017
F33 0.00311 -0.00626 -0.00457
F34 -0.00053 0.00220 0.00034
F35 -0.00186 -0.00236 0.00144
F36 0.00115 -0.00082 -0.00180
F37 -0.00135 -0.00195 0.00026
F38 -0.00199 -0.00026 0.00012
F39 0.00041 -0.00158 0.00006
F40 0.00798 -0.01854 0.00643
Sb1 0.02679 0.02456 -0.00447
Ta1 0.00604 -0.00009 0.00823
Bi1 -0.06399 0.08128 0.01485
Bi2 -0.00652 0.00870 -0.00569
Bi3 0.32202 -0.36688 0.02026
Bi4 -0.02132 0.00410 -0.00001
Bi5 -0.00309 0.00139 -0.00165
Bi6 0.00707 -0.00631 0.00436

Bi3 moved by 0.00832 0.01248 0.00001
F1 0.00157 -0.00172 -0.00060
F2 -0.00092 0.00189 0.00034
F3 0.00159 0.00060 0.00029
F4 -0.01076 -0.00053 -0.00130
F5 -0.00001 0.00026 -0.00048
F6 0.00169 0.00116 0.00339
F7 0.00068 -0.00088 -0.00004
F8 0.00034 -0.00101 0.00088
F9 0.01989 0.00835 0.02309
F10 0.06006 0.03076 0.10481
F11 0.21345 0.19095 -0.10258
F12 -0.01500 0.03197 0.01168
F13 -0.00999 -0.01960 -0.00437
F14 0.00295 0.00004 0.00393
F15 0.00303 -0.00292 -0.00021
F16 -0.00264 -0.00355 -0.00987
F17 -0.00428 -0.00665 0.00224
F18 -0.00608 0.02931 0.00539
F19 -0.00065 0.00048 0.00008
F20 0.00777 0.02135 -0.00082
F21 0.00143 -0.00015 -0.00029
F22 -0.00795 0.00640 0.00182
F23 0.00199 -0.01625 -0.00267
F24 0.00126 0.00160 -0.00021
F25 0.00053 -0.00086 -0.00337
F26 -0.01034 -0.01117 -0.00608
F27 -0.00561 -0.00037 -0.00073
F28 0.00207 0.00125 0.00362
F29 -0.00057 0.00053 0.00025
F30 -0.00073 0.00023 -0.00132
F31 -0.00050 0.00145 0.00004
F32 0.00009 0.00055 -0.00026
F33 0.00203 -0.00199 0.00054
F34 -0.00030 -0.00014 -0.00122
F35 -0.00323 -0.00789 0.00783
F36 0.00073 -0.00014 -0.00103
F37 -0.00105 -0.00095 0.00018
F38 -0.00860 -0.00333 0.00227
F39 0.00105 -0.00290 -0.00034
F40 0.00669 -0.00898 0.00338
Sb1 0.06926 0.08744 -0.01713
Ta1 0.00899 0.01185 0.01226
Bi1 -0.02448 0.02345 0.00408
Bi2 -0.00386 -0.00064 -0.00229
Bi3 -0.30746 -0.35883 -0.03227
Bi4 0.02286 0.00426 0.00017
Bi5 0.00163 0.00153 0.00160
Bi6 -0.00862 -0.00623 -0.00470

Bi3 moved by -0.00832 -0.01248 -0.00001
F1 -0.00373 -0.00023 0.00054
F2 -0.00058 -0.00210 -0.00124
F3 -0.00021 -0.00166 -0.00071
F4 0.01038 0.00019 -0.00014
F5 0.00027 0.00056 -0.00044
F6 -0.00222 -0.00184 -0.00283
F7 -0.00265 0.00195 0.00047
F8 -0.00229 0.00014 0.00177
F9 -0.02048 -0.00944 -0.02537
F10 -0.06049 -0.03043 -0.10704
F11 -0.19878 -0.17969 0.09434
F12 0.01553 -0.03307 -0.01365
F13 0.01073 0.01897 0.00293
F14 -0.00414 -0.00006 -0.00496
F15 -0.00306 0.00289 -0.00006
F16 0.00598 0.00358 0.00837
F17 0.00427 0.00499 -0.00238
F18 0.00487 -0.02782 -0.00578
F19 -0.00129 -0.00156 0.00037
F20 -0.00988 -0.02662 0.00333
F21 -0.00082 -0.00143 0.00053
F22 0.00657 -0.00513 -0.00097
F23 0.00017 0.01575 0.00311
F24 -0.00053 0.00002 0.00116
F25 0.00226 0.00085 0.00039
F26 0.01031 0.01113 0.00264
F27 0.00524 0.00100 0.00068
F28 -0.00187 -0.00249 -0.00319
F29 0.00000 0.00019 0.00027
F30 0.00096 0.00098 0.00173
F31 0.00108 0.00016 0.00016
F32 0.00130 0.00054 -0.00014
F33 -0.00384 0.00196 0.00024
F34 0.00031 0.00174 0.00105
F35 0.00545 0.00789 -0.00639
F36 0.00042 0.00014 -0.00095
F37 -0.00048 0.00109 -0.00110
F38 0.00951 0.00360 -0.00356
F39 -0.00029 0.00122 0.00129
F40 -0.00851 0.00976 -0.00065
Sb1 -0.07195 -0.08773 0.02117
Ta1 -0.01201 -0.01175 -0.00883
Bi1 0.02819 -0.02313 -0.00735
Bi2 0.00607 0.00073 0.00504
Bi3 0.29737 0.35149 0.04329
Bi4 -0.02076 -0.00205 -0.00034
Bi5 -0.00332 -0.00110 -0.00152
Bi6 0.00692 0.00578 0.00470

Bi3 moved by -0.00267 0.00000 0.01476
F1 -0.00484 -0.00857 0.00433
F2 0.00064 -0.00077 -0.00601
F3 0.00181 -0.00098 -0.00704
F4 0.00091 -0.00055 0.00330
F5 0.00193 0.00043 0.00196
F6 0.00069 0.00042 -0.01373
F7 -0.00034 -0.00044 -0.00136
F8 0.00207 0.00024 0.00133
F9 0.10403 -0.03751 0.25359
F10 0.09889 0.03616 0.23178
F11 -0.10365 -0.08890 0.06829
F12 -0.10438 0.08988 0.06618
F13 -0.00354 -0.00533 0.00270
F14 -0.00268 0.00376 -0.00292
F15 0.00339 -0.00275 0.00754
F16 -0.00253 -0.00406 -0.00593
F17 0.00088 0.00048 -0.00178
F18 -0.00730 0.01138 0.01447
F19 -0.00266 0.00072 -0.00192
F20 0.00047 -0.00249 0.01148
F21 0.00162 -0.00024 -0.00694
F22 0.00052 0.00124 0.00445
F23 -0.00283 0.00804 0.00459
F24 0.00214 0.00217 -0.00535
F25 0.00005 -0.00042 -0.00831
F26 0.00452 0.00323 0.00658
F27 0.00156 0.00042 0.00216
F28 0.00137 -0.00133 -0.01352
F29 -0.00151 0.00014 -0.00292
F30 -0.00115 0.00078 -0.00300
F31 0.00006 0.00082 -0.00180
F32 0.00058 0.00057 -0.00222
F33 -0.00149 -0.00140 -0.00307
F34 -0.00088 -0.00109 -0.00207
F35 0.00110 0.00198 -0.00254
F36 0.00006 0.00017 -0.00498
F37 0.00107 0.00232 -0.00317
F38 0.00439 -0.00044 -0.00066
F39 0.00235 -0.00345 -0.00245
F40 -0.00561 0.00678 0.00442
Sb1 -0.01864 -0.02285 -0.00319
Ta1 0.00246 0.00642 0.02203
Bi1 -0.01309 0.02004 -0.00627
Bi2 0.00389 -0.00635 0.01604
Bi3 0.04428 -0.00943 -0.66082
Bi4 -0.00594 0.00089 -0.01612
Bi5 0.00109 0.00031 0.01307
Bi6 -0.00577 -0.00046 0.04980

Bi3 moved by 0.00267 0.00000 -0.01476
F1 0.00273 0.00665 -0.00442
F2 -0.00227 0.00074 0.00512
F3 -0.00040 -0.00014 0.00669
F4 -0.00116 0.00017 -0.00470
F5 -0.00161 0.00041 -0.00280
F6 -0.00132 -0.00112 0.01460
F7 -0.00160 0.00145 0.00181
F8 -0.00405 -0.00111 0.00128
F9 -0.09449 0.03376 -0.23903
F10 -0.10857 -0.03980 -0.24633
F11 0.10571 0.09091 -0.06721
F12 0.10067 -0.08614 -0.06782
F13 0.00437 0.00497 -0.00388
F14 0.00154 -0.00370 0.00198
F15 -0.00344 0.00274 -0.00778
F16 0.00585 0.00412 0.00422
F17 -0.00089 -0.00214 0.00158
F18 0.00609 -0.01060 -0.01471
F19 0.00068 -0.00178 0.00237
F20 0.00115 0.00223 -0.01088
F21 -0.00106 -0.00140 0.00711
F22 -0.00196 0.00014 -0.00363
F23 0.00513 -0.00866 -0.00414
F24 -0.00126 -0.00035 0.00627
F25 0.00275 0.00042 0.00533
F26 -0.00460 -0.00325 -0.01002
F27 -0.00192 0.00022 -0.00229
F28 -0.00105 0.00014 0.01365
F29 0.00098 0.00057 0.00344
F30 0.00137 0.00040 0.00345
F31 0.00056 0.00078 0.00203
F32 0.00077 0.00050 0.00181
F33 -0.00034 0.00139 0.00378
F34 0.00090 0.00273 0.00187
F35 0.00116 -0.00198 0.00415
F36 0.00108 -0.00017 0.00297
F37 -0.00256 -0.00215 0.00225
F38 -0.00355 0.00075 -0.00055
F39 -0.00159 0.00175 0.00338
F40 0.00365 -0.00598 -0.00184
Sb1 0.01646 0.02296 0.00651
Ta1 -0.00559 -0.00651 -0.01829
Bi1 0.01693 -0.01990 0.00323
Bi2 -0.00159 0.00627 -0.01335
Bi3 -0.04262 0.00829 0.65962
Bi4 0.00773 0.00131 0.01596
Bi5 -0.00282 0.00018 -0.01303
Bi6 0.00404 -0.00006 -0.04978

Bi5 moved by 0.00832 -0.01248 0.00001
F1 -0.00108 -0.00286 0.00059
F2 0.00200 0.00071 -0.00099
F3 -0.00981 -0.00005 -0.00072
F4 0.00073 -0.00134 -0.00023
F5 0.00201 -0.00083 0.00248
F6 -0.00037 -0.00028 0.00037
F7 0.00037 0.00108 -0.00022
F8 0.00051 0.00087 0.00112
F9 -0.00012 -0.00056 -0.00045
F10 -0.00092 0.00004 -0.00139
F11 -0.00140 -0.00125 0.00034
F12 -0.00072 0.00020 -0.00077
F13 -0.00053 0.00043 -0.00197
F14 0.00239 0.00193 -0.00034
F15 0.00012 0.00011 -0.00021
F16 -0.00204 0.00635 0.00443
F17 -0.00642 0.00174 0.00210
F18 -0.00127 0.00183 0.00052
F19 0.00632 0.00852 0.00221
F20 0.00178 0.00248 -0.00075
F21 -0.00735 -0.00694 0.00149
F22 0.00032 0.00016 -0.00003
F23 0.00279 -0.00196 -0.00108
F24 0.00125 0.01529 -0.00252
F25 -0.00768 0.00975 -0.00720
F26 -0.00068 0.00092 -0.00126
F27 0.00197 -0.00152 0.00315
F28 -0.00521 0.00013 -0.00046
F29 0.02228 -0.00942 0.02721
F30 0.05502 -0.02753 0.09923
F31 0.20926 -0.19010 -0.09360
F32 -0.01900 -0.03820 0.01482
F33 0.00236 -0.00024 0.00463
F34 -0.01809 0.03086 0.00128
F35 -0.00191 0.00317 -0.00607
F36 0.00347 0.00287 -0.00111
F37 -0.00450 -0.02571 0.00426
F38 -0.00292 0.00438 0.00054
F39 0.02570 -0.04697 -0.00778
F40 -0.00073 -0.00060 0.00115
Sb1 0.00619 -0.00878 0.00993
Ta1 0.07507 -0.09625 -0.01820
Bi1 -0.00264 0.00099 -0.00508
Bi2 -0.02462 -0.02274 0.00677
Bi3 0.00314 -0.00224 0.00141
Bi4 -0.00691 0.00708 -0.00440
Bi5 -0.31949 0.38807 -0.03317
Bi6 0.02136 -0.00362 -0.00004

Bi5 moved by -0.00832 0.01248 -0.00001
F1 -0.00095 0.00105 -0.00068
F2 -0.00364 -0.00078 0.00011
F3 0.01105 -0.00107 0.00030
F4 -0.00097 0.00094 -0.00122
F5 -0.00169 0.00162 -0.00336
F6 -0.00022 -0.00043 0.00016
F7 -0.00225 -0.00006 0.00064
F8 -0.00254 -0.00180 0.00155
F9 0.00041 -0.00026 -0.00048
F10 0.00058 -0.00068 0.00131
F11 -0.00005 -0.00013 0.00050
F12 0.00049 0.00017 -0.00065
F13 0.00142 -0.00068 0.00073
F14 -0.00352 -0.00190 -0.00070
F15 -0.00023 -0.00011 -0.00010
F16 0.00532 -0.00637 -0.00619
F17 0.00647 -0.00336 -0.00231
F18 -0.00080 0.00004 -0.00062
F19 -0.00809 -0.00944 -0.00171
F20 0.00045 -0.00193 0.00121
F21 0.00801 0.00544 -0.00127
F22 -0.00176 0.00119 0.00090
F23 -0.00059 0.00146 0.00153
F24 -0.00057 -0.01370 0.00347
F25 0.01049 -0.00973 0.00415
F26 0.00065 -0.00091 -0.00214
F27 -0.00234 0.00218 -0.00322
F28 0.00542 -0.00134 0.00090
F29 -0.02368 0.01046 -0.02788
F30 -0.05463 0.02771 -0.10044
F31 -0.19252 0.17867 0.08536
F32 0.02087 0.04070 -0.01567
F33 -0.00421 0.00026 -0.00383
F34 0.01792 -0.02881 -0.00161
F35 0.00416 -0.00320 0.00770
F36 -0.00225 -0.00284 -0.00083
F37 0.00368 0.02613 -0.00542
F38 0.00380 -0.00409 -0.00176
F39 -0.03113 0.05329 0.01178
F40 -0.00127 0.00153 0.00153
Sb1 -0.00851 0.00868 -0.00646
Ta1 -0.07825 0.09625 0.02222
Bi1 0.00670 -0.00108 0.00167
Bi2 0.02650 0.02244 -0.00390
Bi3 -0.00132 0.00006 -0.00151
Bi4 0.00870 -0.00488 0.00421
Bi5 0.30764 -0.38382 0.04195
Bi6 -0.02276 0.00315 0.00005

Bi5 moved by 0.00832 0.01248 0.00001
F1 0.00076 0.00092 -0.00118
F2 -0.00014 -0.01434 -0.00346
F3 -0.00645 0.00541 0.00109
F4 0.00104 0.00043 -0.00123
F5 0.00227 0.00232 0.00267
F6 -0.00558 -0.00114 -0.00041
F7 -0.00765 -0.00239 0.00235
F8 -0.00424 -0.00485 0.00255
F9 -0.00068 -0.00078 -0.00198
F10 -0.00044 -0.00022 -0.00003
F11 -0.00136 -0.00072 0.00034
F12 -0.00089 0.00081 -0.00076
F13 0.00087 0.00109 -0.00079
F14 -0.00449 -0.00623 0.00470
F15 -0.00067 -0.00078 0.00076
F16 0.00457 -0.00150 -0.00047
F17 0.00140 -0.00072 -0.00054
F18 -0.00038 -0.00116 -0.00074
F19 -0.00926 -0.01814 -0.00448
F20 0.00095 -0.00075 0.00095
F21 -0.01070 -0.00140 -0.00057
F22 0.00008 0.00177 0.00085
F23 0.00111 0.00171 0.00097
F24 0.00240 -0.00051 0.00013
F25 0.00456 -0.00256 -0.00024
F26 0.00030 -0.00012 -0.00149
F27 0.00169 0.00150 0.00285
F28 0.00006 -0.00082 0.00015
F29 0.05445 0.02749 0.09932
F30 0.02212 0.00909 0.02788
F31 -0.01658 0.03612 0.01222
F32 0.19056 0.18243 -0.09258
F33 -0.00430 -0.00288 -0.00638
F34 0.01050 -0.01174 -0.00047
F35 0.00480 -0.00009 0.00542
F36 -0.00762 -0.00955 -0.00415
F37 0.02533 0.04639 -0.01013
F38 0.00221 -0.00114 -0.00078
F39 -0.00461 0.03033 0.00634
F40 -0.00193 -0.00008 0.00008
Sb1 -0.00671 -0.00106 -0.00263
Ta1 -0.03201 0.02614 0.00740
Bi1 0.00965 0.00862 0.00537
Bi2 0.06706 0.08054 -0.01527
Bi3 0.00331 0.00024 0.00153
Bi4 -0.00704 -0.00500 -0.00404
Bi5 -0.29863 -0.37630 -0.03150
Bi6 0.02027 0.00365 0.00037

Bi5 moved by -0.00832 -0.01248 -0.00001
F1 -0.00274 -0.00270 0.00107
F2 -0.00134 0.01416 0.00257
F3 0.00777 -0.00638 -0.00149
F4 -0.00129 -0.00085 -0.00022
F5 -0.00193 -0.00146 -0.00357
F6 0.00506 0.00042 0.00095
F7 0.00571 0.00342 -0.00191
F8 0.00222 0.00396 0.00006
F9 0.00099 -0.00006 0.00109
F10 0.00012 -0.00041 -0.00002
F11 -0.00010 -0.00067 0.00051
F12 0.00065 -0.00043 -0.00066
F13 -0.00001 -0.00135 -0.00049
F14 0.00334 0.00625 -0.00573
F15 0.00055 0.00078 -0.00107
F16 -0.00126 0.00154 -0.00117
F17 -0.00146 -0.00095 0.00037
F18 -0.00163 0.00300 0.00063
F19 0.00741 0.01745 0.00514
F20 0.00132 0.00134 -0.00050
F21 0.01144 -0.00026 0.00081
F22 -0.00153 -0.00040 0.00002
F23 0.00114 -0.00224 -0.00054
F24 -0.00152 0.00227 0.00079
F25 -0.00184 0.00259 -0.00277
F26 -0.00033 0.00013 -0.00191
F27 -0.00204 -0.00091 -0.00294
F28 0.00022 -0.00037 0.00029
F29 -0.05511 -0.02777 -0.09716
F30 -0.02095 -0.00756 -0.02613
F31 0.01651 -0.03305 -0.01153
F32 -0.20489 -0.19463 0.10119
F33 0.00247 0.00285 0.00706
F34 -0.01068 0.01354 0.00028
F35 -0.00251 0.00012 -0.00389
F36 0.00879 0.00961 0.00227
F37 -0.02102 -0.03886 0.00648
F38 -0.00132 0.00142 -0.00048
F39 0.00461 -0.03172 -0.00514
F40 -0.00010 0.00101 0.00256
Sb1 0.00434 0.00096 0.00628
Ta1 0.02932 -0.02649 -0.00388
Bi1 -0.00563 -0.00871 -0.00858
Bi2 -0.06454 -0.08040 0.01768
Bi3 -0.00158 -0.00242 -0.00169
Bi4 0.00879 0.00720 0.00394
Bi5 0.30689 0.38119 0.02177
Bi6 -0.02231 -0.00414 -0.00034

Bi5 moved by -0.00267 0.00000 0.01476
F1 0.00030 -0.00039 -0.00560
F2 -0.00464 0.00777 0.00399
F3 0.00157 -0.00019 0.00383
F4 0.00118 0.00026 -0.00752
F5 0.00115 -0.00050 -0.01369
F6 0.00167 -0.00034 0.00272
F7 0.00210 -0.00020 0.00013
F8 -0.00028 0.00056 -0.00032
F9 -0.00102 -0.00019 -0.00370
F10 -0.00142 -0.00051 -0.00317
F11 -0.00089 -0.00064 -0.00151
F12 -0.00034 0.00021 -0.00269
F13 -0.00115 0.00126 -0.00330
F14 -0.00100 0.00146 -0.00407
F15 -0.00040 -0.00015 -0.00408
F16 0.00297 -0.00241 -0.00272
F17 0.00360 -0.00053 -0.00046
F18 0.00093 -0.00142 -0.00277
F19 -0.00526 -0.00646 0.00327
F20 0.00287 0.00276 -0.00264
F21 0.00169 -0.00113 0.00417
F22 0.00058 0.00019 -0.00667
F23 0.00259 -0.00128 -0.00519
F24 -0.00302 -0.00664 0.00473
F25 0.00642 -0.00329 0.00851
F26 -0.00062 0.00036 -0.00599
F27 0.00086 0.00112 -0.01360
F28 0.00179 -0.00061 0.00242
F29 0.10325 0.03305 0.24695
F30 0.09671 -0.03187 0.23943
F31 -0.09497 0.08337 0.06214
F32 -0.09898 -0.09028 0.06619
F33 -0.00293 -0.00373 -0.00208
F34 -0.00234 0.00375 0.00202
F35 -0.00116 0.00392 -0.00263
F36 0.00436 0.00280 0.00688
F37 -0.00670 -0.00944 0.01384
F38 0.00076 -0.00027 -0.00271
F39 -0.00952 0.01274 0.01878
F40 -0.00268 -0.00074 -0.00081
Sb1 0.00166 -0.00696 0.01849
Ta1 -0.02154 0.02379 -0.00618
Bi1 0.00452 0.00644 0.01312
Bi2 -0.01485 -0.02023 -0.00309
Bi3 0.00297 -0.00120 0.01301
Bi4 -0.00465 0.00137 0.04960
Bi5 0.04136 0.00499 -0.66118
Bi6 -0.00752 -0.00055 -0.01586

Bi5 moved by 0.00267 0.00000 -0.01476
F1 -0.00245 -0.00160 0.00553
F2 0.00306 -0.00786 -0.00490
F3 -0.00020 -0.00088 -0.00421
F4 -0.00140 -0.00060 0.00614
F5 -0.00093 0.00131 0.01308
F6 -0.00221 -0.00039 -0.00210
F7 -0.00402 0.00122 0.00024
F8 -0.00173 -0.00143 0.00301
F9 0.00135 -0.00062 0.00276
F10 0.00106 -0.00010 0.00313
F11 -0.00053 -0.00073 0.00236
F12 0.00008 0.00019 0.00125
F13 0.00205 -0.00154 0.00202
F14 -0.00016 -0.00146 0.00294
F15 0.00028 0.00015 0.00374
F16 0.00040 0.00239 0.00119
F17 -0.00364 -0.00116 0.00033
F18 -0.00295 0.00327 0.00268
F19 0.00336 0.00551 -0.00292
F20 -0.00064 -0.00220 0.00308
F21 -0.00110 -0.00048 -0.00398
F22 -0.00206 0.00123 0.00747
F23 -0.00025 0.00058 0.00561
F24 0.00383 0.00836 -0.00377
F25 -0.00364 0.00330 -0.01149
F26 0.00060 -0.00036 0.00262
F27 -0.00113 -0.00050 0.01323
F28 -0.00157 -0.00060 -0.00206
F29 -0.09461 -0.02977 -0.23146
F30 -0.10577 0.03578 -0.25440
F31 0.09852 -0.08470 -0.06148
F32 0.09713 0.08802 -0.06684
F33 0.00112 0.00367 0.00297
F34 0.00224 -0.00195 -0.00211
F35 0.00341 -0.00399 0.00407
F36 -0.00316 -0.00279 -0.00879
F37 0.00601 0.01064 -0.01491
F38 0.00011 0.00058 0.00143
F39 0.00945 -0.01329 -0.01775
F40 0.00064 0.00164 0.00349
Sb1 -0.00409 0.00706 -0.01478
Ta1 0.01870 -0.02399 0.00939
Bi1 -0.00039 -0.00636 -0.01658
Bi2 0.01687 0.02011 0.00621
Bi3 -0.00121 -0.00103 -0.01314
Bi4 0.00644 0.00088 -0.04974
Bi5 -0.04272 -0.00563 0.66155
Bi6 0.00580 0.00009 0.01588
```

### The modes' shifts

Each relaxed mode's eigenvector was applied to the two cells' dynamical matrices, which gives its frequency in each to first order and keeps the modes paired. The bulk modulus from the two cells is 0.4920/0.02400 = 20.5 GPa. For the highest mode the slope is (744.74 − 743.74)/0.4920 = 2.04 cm⁻¹ per GPa, and its Grüneisen parameter, the modulus times the slope over the frequency, is 20.5 × 2.04/744.2 = 0.06. An error bar is half the difference between the slopes from squeezing and from stretching, so it holds both the noise and the curvature.

| cm⁻¹ | Symmetry | Squeezed | Stretched | Slope (cm⁻¹ per GPa) | Grüneisen parameter | Kinetic energy and motion |
| --- | --- | --- | --- | --- | --- | --- |
| 39.53 | A″ | 40.94 | 38.24 | 5.50 ± 0.04 | 2.85 | Bi 61%, F 25% |
| 39.70 | A′ | 40.98 | 38.49 | 5.07 ± 0.06 | 2.62 | Bi 66%, F 26% |
| 48.28 | A″ | 49.92 | 46.78 | 6.37 ± 0.02 | 2.70 | Bi 63%, F 32% |
| 50.22 | A′ | 50.99 | 49.52 | 2.98 ± 0.02 | 1.22 | Bi 55%, F 26% |
| 52.30 | A″ | 53.12 | 51.52 | 3.24 ± 0.07 | 1.27 | Bi 67%, F 19%; turns Bi₃TaF₂₀ groups |
| 55.72 | A′ | 58.11 | 53.44 | 9.48 ± 0.16 | 3.49 | Bi 71%, F 26% |
| 56.32 | A′ | 57.47 | 55.27 | 4.47 ± 0.02 | 1.63 | Bi 53%, F 23% |
| 57.46 | A″ | 58.57 | 56.42 | 4.36 ± 0.02 | 1.56 | Bi 67%, F 20%; turns Bi₃SbF₂₀ groups |
| 59.12 | A′ | 60.97 | 57.37 | 7.31 ± 0.09 | 2.53 | Bi 50%, F 30%, Ta 20%; turns Bi₃TaF₂₀ groups |
| 60.23 | A′ | 61.71 | 58.86 | 5.79 ± 0.04 | 1.97 | Bi 67%, F 26%; bends Bi₃SbF₂₀ groups |
| 61.46 | A″ | 62.98 | 60.03 | 6.00 ± 0.06 | 2.00 | Bi 76%, F 24% |
| 65.66 | A′ | 67.21 | 64.20 | 6.10 ± 0.07 | 1.90 | Bi 39%, Ta 32%, F 29%; bends Bi₃TaF₂₀ groups |
| 70.49 | A′ | 72.41 | 68.68 | 7.58 ± 0.09 | 2.20 | F 41%, Sb 37%, Bi 22%; bends Bi₃SbF₂₀ groups |
| 73.66 | A″ | 76.26 | 71.28 | 10.11 ± 0.04 | 2.81 | F 85%, Bi 15% |
| 78.30 | A″ | 81.78 | 75.07 | 13.63 ± 0.06 | 3.57 | F 92% |
| 86.70 | A″ | 89.71 | 83.87 | 11.87 ± 0.10 | 2.81 | F 97% |
| 87.90 | A″ | 89.89 | 86.10 | 7.71 ± 0.06 | 1.80 | F 95%; bends Bi₃SbF₂₀ groups |
| 88.40 | A′ | 92.21 | 84.84 | 14.98 ± 0.13 | 3.47 | F 98% |
| 90.15 | A″ | 94.05 | 86.47 | 15.40 ± 0.20 | 3.50 | F 99% |
| 93.74 | A″ | 96.35 | 91.34 | 10.19 ± 0.01 | 2.23 | F 87%; bends Bi₃TaF₂₀ groups |
| 94.69 | A′ | 98.02 | 91.56 | 13.13 ± 0.13 | 2.84 | F 98% |
| 100.10 | A′ | 102.54 | 97.82 | 9.60 ± 0.10 | 1.97 | F 89% |
| 100.18 | A″ | 103.16 | 97.38 | 11.76 ± 0.13 | 2.41 | F 85%; bends Bi₃SbF₂₀ groups |
| 101.48 | A″ | 103.83 | 99.27 | 9.26 ± 0.08 | 1.87 | F 88%; bends Bi₃TaF₂₀ groups |
| 102.11 | A′ | 103.63 | 100.70 | 5.95 ± 0.04 | 1.19 | F 69%, Bi 26% |
| 106.10 | A′ | 108.17 | 104.14 | 8.20 ± 0.11 | 1.58 | F 91% |
| 111.61 | A′ | 114.19 | 109.17 | 10.20 ± 0.13 | 1.87 | F 70%, Bi 19% |
| 112.83 | A″ | 114.57 | 111.20 | 6.85 ± 0.05 | 1.25 | F 81%, Bi 15% |
| 113.72 | A′ | 115.47 | 112.08 | 6.88 ± 0.05 | 1.24 | F 57%, Bi 40% |
| 118.54 | A′ | 120.54 | 116.72 | 7.77 ± 0.05 | 1.34 | F 69%, Bi 24%; bends Bi₃SbF₂₀ groups |
| 121.40 | A″ | 122.76 | 120.13 | 5.35 ± 0.07 | 0.90 | F 54%, Bi 38% |
| 122.75 | A″ | 124.25 | 121.35 | 5.91 ± 0.04 | 0.99 | F 77%, Bi 20% |
| 123.47 | A′ | 125.19 | 121.92 | 6.65 ± 0.09 | 1.10 | F 76%, Bi 18%; bends Bi₃SbF₂₀ groups |
| 125.51 | A′ | 127.09 | 124.03 | 6.22 ± 0.04 | 1.02 | F 71%, Bi 22%; bends Bi₃TaF₂₀ groups |
| 125.55 | A″ | 127.31 | 123.92 | 6.89 ± 0.02 | 1.13 | F 79% |
| 130.06 | A″ | 131.49 | 128.77 | 5.53 ± 0.08 | 0.87 | F 81% |
| 131.17 | A′ | 133.01 | 129.43 | 7.27 ± 0.08 | 1.14 | F 82% |
| 133.44 | A″ | 135.06 | 131.89 | 6.43 ± 0.11 | 0.99 | F 62%, Bi 27% |
| 135.91 | A″ | 137.25 | 134.71 | 5.16 ± 0.06 | 0.78 | F 86%; bends Bi₃TaF₂₀ groups |
| 137.33 | A″ | 139.62 | 135.18 | 9.03 ± 0.10 | 1.35 | F 92%; bends Bi₃TaF₂₀ groups |
| 138.72 | A′ | 140.50 | 137.11 | 6.89 ± 0.07 | 1.02 | F 88% |
| 138.90 | A″ | 140.61 | 137.30 | 6.73 ± 0.06 | 0.99 | F 95% |
| 144.51 | A′ | 145.77 | 143.35 | 4.93 ± 0.03 | 0.70 | F 88%; bends Bi₃TaF₂₀ groups |
| 144.78 | A″ | 147.17 | 142.58 | 9.32 ± 0.02 | 1.32 | F 94%; bends Bi₃SbF₂₀ groups |
| 148.99 | A″ | 151.79 | 146.37 | 11.00 ± 0.08 | 1.51 | F 89% |
| 149.78 | A′ | 150.15 | 149.47 | 1.38 ± 0.08 | 0.19 | F 80%, Bi 16% |
| 150.01 | A″ | 151.80 | 148.37 | 6.98 ± 0.01 | 0.95 | F 93% |
| 150.16 | A′ | 151.85 | 148.61 | 6.58 ± 0.02 | 0.90 | F 91%; bends Bi₃SbF₂₀ groups |
| 155.41 | A″ | 157.40 | 153.55 | 7.83 ± 0.05 | 1.03 | F 93%; bends Bi₃TaF₂₀ groups |
| 158.20 | A″ | 160.36 | 156.23 | 8.39 ± 0.04 | 1.09 | F 93%; bends Bi₃SbF₂₀ groups |
| 161.91 | A′ | 163.42 | 160.52 | 5.89 ± 0.01 | 0.75 | F 92%; bends Bi₃TaF₂₀ groups |
| 163.33 | A″ | 164.89 | 161.89 | 6.10 ± 0.03 | 0.77 | F 88% |
| 165.42 | A′ | 166.02 | 164.87 | 2.33 ± 0.01 | 0.29 | F 89% |
| 167.17 | A′ | 167.99 | 166.44 | 3.16 ± 0.07 | 0.39 | F 86% |
| 167.46 | A′ | 170.13 | 164.94 | 10.56 ± 0.14 | 1.29 | F 93% |
| 167.84 | A″ | 169.70 | 166.14 | 7.24 ± 0.04 | 0.88 | F 95%; bends Bi₃TaF₂₀ groups |
| 169.48 | A″ | 171.53 | 167.56 | 8.07 ± 0.03 | 0.98 | F 97%; bends Bi₃SbF₂₀ groups |
| 171.49 | A′ | 172.88 | 170.17 | 5.51 ± 0.08 | 0.66 | F 95% |
| 175.22 | A″ | 176.14 | 174.40 | 3.55 ± 0.06 | 0.42 | F 92% |
| 177.00 | A′ | 178.35 | 175.75 | 5.28 ± 0.02 | 0.61 | F 88% |
| 178.11 | A″ | 179.07 | 177.25 | 3.68 ± 0.05 | 0.42 | F 89% |
| 181.42 | A′ | 182.17 | 180.72 | 2.96 ± 0.01 | 0.33 | F 93%; bends Bi₃SbF₂₀ groups |
| 183.69 | A′ | 185.12 | 182.37 | 5.58 ± 0.03 | 0.62 | F 94% |
| 184.15 | A″ | 185.62 | 182.77 | 5.78 ± 0.05 | 0.64 | F 88% |
| 184.78 | A′ | 186.48 | 183.20 | 6.66 ± 0.05 | 0.74 | F 88% |
| 189.37 | A′ | 190.64 | 188.20 | 4.96 ± 0.02 | 0.54 | F 88% |
| 190.02 | A″ | 192.55 | 187.62 | 10.02 ± 0.15 | 1.08 | F 95% |
| 193.33 | A′ | 194.05 | 192.67 | 2.79 ± 0.01 | 0.30 | F 80%, Bi 16% |
| 195.13 | A″ | 196.80 | 193.57 | 6.57 ± 0.04 | 0.69 | F 87% |
| 197.09 | A″ | 199.14 | 195.19 | 8.03 ± 0.03 | 0.83 | F 91% |
| 197.66 | A′ | 199.18 | 196.25 | 5.95 ± 0.05 | 0.62 | F 95% |
| 204.14 | A″ | 205.88 | 202.53 | 6.82 ± 0.03 | 0.68 | F 98% |
| 206.10 | A″ | 208.57 | 203.75 | 9.80 ± 0.15 | 0.97 | F 94%; bends Bi₃SbF₂₀ groups |
| 206.14 | A′ | 207.41 | 204.95 | 5.00 ± 0.04 | 0.50 | F 94% |
| 207.01 | A′ | 208.43 | 205.70 | 5.56 ± 0.01 | 0.55 | F 92% |
| 215.86 | A′ | 217.90 | 213.94 | 8.04 ± 0.09 | 0.76 | F 92%; bends Bi₃SbF₂₀ groups |
| 217.07 | A′ | 219.29 | 214.99 | 8.75 ± 0.09 | 0.83 | F 95%; bends Bi₃TaF₂₀ groups |
| 220.71 | A″ | 222.47 | 219.07 | 6.92 ± 0.05 | 0.64 | F 95% |
| 221.48 | A′ | 223.08 | 219.99 | 6.28 ± 0.03 | 0.58 | F 92%; bends Bi₃SbF₂₀ groups |
| 221.92 | A″ | 223.11 | 220.80 | 4.68 ± 0.05 | 0.43 | F 98% |
| 225.66 | A″ | 227.38 | 224.04 | 6.79 ± 0.08 | 0.62 | F 94%; bends Bi₃TaF₂₀ groups |
| 230.96 | A′ | 233.43 | 228.63 | 9.75 ± 0.14 | 0.87 | F 95% |
| 232.52 | A″ | 234.52 | 230.60 | 7.97 ± 0.17 | 0.70 | F 94% |
| 233.28 | A′ | 235.90 | 230.81 | 10.34 ± 0.13 | 0.91 | F 97% |
| 235.18 | A″ | 237.62 | 232.88 | 9.64 ± 0.12 | 0.84 | F 97%; bends Bi₃SbF₂₀ groups |
| 236.77 | A″ | 239.27 | 234.39 | 9.93 ± 0.17 | 0.86 | F 96%; bends Bi₃TaF₂₀ groups |
| 237.40 | A′ | 238.84 | 236.06 | 5.65 ± 0.05 | 0.49 | F 90%; bends Bi₃TaF₂₀ groups |
| 240.44 | A″ | 243.32 | 237.73 | 11.36 ± 0.14 | 0.97 | F 98%; bends Bi₃SbF₂₀ groups |
| 240.74 | A′ | 242.69 | 238.90 | 7.71 ± 0.08 | 0.66 | F 92%; bends Bi₃TaF₂₀ groups |
| 243.44 | A′ | 245.22 | 241.79 | 6.97 ± 0.01 | 0.59 | F 94%; bends Bi₃TaF₂₀ groups |
| 247.12 | A′ | 248.97 | 245.37 | 7.32 ± 0.09 | 0.61 | F 97%; bends Bi₃TaF₂₀ groups |
| 247.65 | A″ | 250.02 | 245.39 | 9.41 ± 0.15 | 0.78 | F 97%; bends Bi₃TaF₂₀ groups |
| 253.85 | A′ | 255.65 | 252.19 | 7.03 ± 0.01 | 0.57 | F 97%; bends Bi₃SbF₂₀ groups |
| 257.49 | A′ | 259.08 | 255.99 | 6.29 ± 0.05 | 0.50 | F 95%; bends Bi₃TaF₂₀ groups |
| 266.66 | A″ | 267.96 | 265.44 | 5.12 ± 0.04 | 0.39 | F 80%, Sb 17%; bends Bi₃SbF₂₀ groups |
| 267.81 | A′ | 269.09 | 266.61 | 5.04 ± 0.03 | 0.39 | F 87%; bends Bi₃SbF₂₀ groups |
| 269.81 | A′ | 270.74 | 268.93 | 3.68 ± 0.03 | 0.28 | F 98%; bends Bi₃SbF₂₀ groups |
| 273.79 | A″ | 274.95 | 272.70 | 4.58 ± 0.07 | 0.34 | F 99%; bends Bi₃SbF₂₀ groups |
| 275.83 | A′ | 276.80 | 274.95 | 3.76 ± 0.01 | 0.28 | F 72%, Sb 23% |
| 284.26 | A″ | 285.91 | 282.71 | 6.50 ± 0.07 | 0.47 | F 100%; bends Bi₃TaF₂₀ groups |
| 288.46 | A′ | 290.20 | 286.82 | 6.86 ± 0.09 | 0.49 | F 99%; bends Bi₃TaF₂₀ groups |
| 407.58 | A″ | 409.54 | 405.60 | 8.00 ± 0.38 | 0.40 | F 99%; stretches Bi–F out of phase |
| 408.18 | A″ | 410.17 | 406.16 | 8.16 ± 0.40 | 0.41 | F 99%; stretches Bi–F out of phase |
| 461.22 | A″ | 462.86 | 459.57 | 6.69 ± 0.32 | 0.30 | F 99% |
| 462.63 | A′ | 464.50 | 460.73 | 7.65 ± 0.35 | 0.34 | F 99%; stretches Bi–F |
| 467.58 | A″ | 469.14 | 466.01 | 6.36 ± 0.31 | 0.28 | F 98% |
| 468.77 | A′ | 470.67 | 466.86 | 7.74 ± 0.36 | 0.34 | F 98%; stretches Bi–F |
| 497.05 | A′ | 498.73 | 495.36 | 6.86 ± 0.31 | 0.28 | F 97%; stretches Ta–F symmetrically |
| 507.57 | A′ | 509.24 | 505.90 | 6.78 ± 0.30 | 0.27 | F 97%; stretches Sb–F symmetrically |
| 565.67 | A′ | 566.25 | 565.11 | 2.31 ± 0.04 | 0.08 | F 99%; stretches Bi–F |
| 572.33 | A′ | 573.13 | 571.55 | 3.20 ± 0.07 | 0.11 | F 99%; stretches Bi–F |
| 573.09 | A″ | 573.68 | 572.52 | 2.36 ± 0.08 | 0.08 | F 99%; stretches Bi–F |
| 574.12 | A′ | 574.92 | 573.34 | 3.22 ± 0.08 | 0.11 | F 98%; stretches Bi–F |
| 578.02 | A′ | 578.84 | 577.22 | 3.31 ± 0.11 | 0.12 | F 99%; stretches Bi–F |
| 579.00 | A″ | 579.91 | 578.13 | 3.62 ± 0.09 | 0.13 | F 99%; stretches Bi–F |
| 587.40 | A′ | 588.18 | 586.64 | 3.13 ± 0.10 | 0.11 | F 95%; stretches Bi–F |
| 589.21 | A′ | 589.91 | 588.54 | 2.79 ± 0.07 | 0.10 | F 93%; stretches Bi–F |
| 590.40 | A′ | 591.17 | 589.65 | 3.09 ± 0.08 | 0.11 | F 94%; stretches Bi–F |
| 591.67 | A″ | 592.55 | 590.81 | 3.54 ± 0.11 | 0.12 | F 94%; stretches Bi–F |
| 593.31 | A′ | 594.22 | 592.43 | 3.63 ± 0.07 | 0.13 | F 93%; stretches Bi–F |
| 594.38 | A″ | 595.24 | 593.55 | 3.43 ± 0.09 | 0.12 | F 93%; stretches Bi–F |
| 594.83 | A′ | 595.94 | 593.76 | 4.42 ± 0.11 | 0.15 | F 93%; stretches Bi–F out of phase |
| 596.06 | A″ | 596.84 | 595.30 | 3.13 ± 0.08 | 0.11 | F 91%; stretches Bi–F out of phase |
| 599.63 | A′ | 600.66 | 598.63 | 4.13 ± 0.09 | 0.14 | F 91%; stretches Bi–F out of phase |
| 600.85 | A″ | 601.92 | 599.81 | 4.30 ± 0.11 | 0.15 | F 92%; stretches Bi–F out of phase |
| 603.34 | A″ | 604.35 | 602.37 | 4.04 ± 0.10 | 0.14 | F 90%; stretches Bi–F out of phase |
| 605.92 | A′ | 606.63 | 605.24 | 2.84 ± 0.06 | 0.10 | F 86%; stretches Bi–F out of phase |
| 606.63 | A″ | 607.62 | 605.68 | 3.94 ± 0.09 | 0.13 | F 89%; stretches Bi–F out of phase |
| 611.85 | A′ | 612.45 | 611.27 | 2.39 ± 0.06 | 0.08 | F 86%; stretches Bi–F out of phase |
| 613.39 | A′ | 613.93 | 612.87 | 2.17 ± 0.06 | 0.07 | F 86%; stretches Bi–F out of phase |
| 616.99 | A″ | 617.54 | 616.45 | 2.21 ± 0.08 | 0.07 | F 85%; stretches Bi–F out of phase |
| 620.72 | A″ | 621.60 | 619.87 | 3.51 ± 0.10 | 0.12 | F 86%; stretches Bi–F out of phase |
| 626.19 | A′ | 626.83 | 625.56 | 2.59 ± 0.07 | 0.08 | F 85%; stretches Bi–F out of phase |
| 634.76 | A′ | 635.12 | 634.41 | 1.43 ± 0.03 | 0.05 | F 95%; stretches Sb–F |
| 654.57 | A′ | 654.75 | 654.42 | 0.68 ± 0.03 | 0.02 | F 85%; stretches Ta–F out of phase |
| 672.95 | A′ | 673.13 | 672.80 | 0.67 ± 0.03 | 0.02 | F 95%; stretches Ta–F out of phase |
| 676.07 | A′ | 676.38 | 675.78 | 1.24 ± 0.02 | 0.04 | F 89%; stretches Sb–F |
| 676.62 | A″ | 676.95 | 676.31 | 1.31 ± 0.02 | 0.04 | F 84%, Sb 16%; stretches Sb–F out of phase |
| 704.19 | A′ | 704.47 | 703.93 | 1.08 ± 0.02 | 0.03 | F 78%, Sb 22%; stretches Sb–F out of phase |
| 704.88 | A″ | 705.44 | 704.34 | 2.23 ± 0.06 | 0.06 | F 90%; stretches Ta–F out of phase |
| 744.24 | A′ | 744.74 | 743.74 | 2.04 ± 0.06 | 0.06 | F 97%; stretches Ta–F symmetrically |

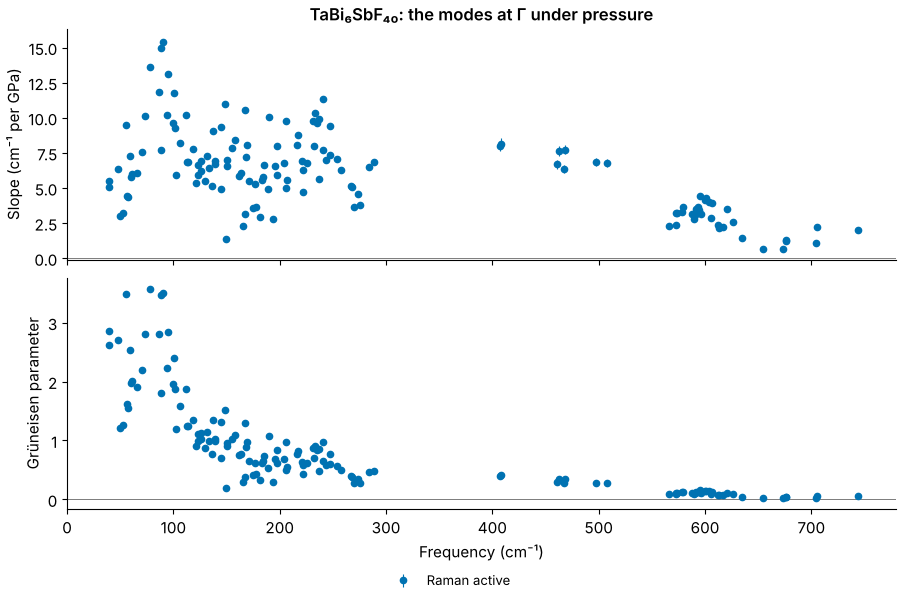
The slope with pressure (top) and the Grüneisen parameter (bottom) of each mode at Γ of ordering F1-3 (Cm). An error bar is half the difference between the slopes from squeezing and from stretching.

The error bars are numerical, and rounded up. They leave out the functional's own error, which is usually the larger, and all effects of temperature.


```
Our DFT code, r²SCAN+rVV10, the forces in the squeezed cell: 48 atoms (Cm at rest), 3×3×3 k-points, 500 eV, 4 s (median of 157 runs) on one NVIDIA GB200 GPU
Our DFT code, r²SCAN+rVV10, the forces in the stretched cell: 48 atoms (Cm at rest), 3×3×3 k-points, 500 eV, 4 s (median of 157 runs) on one NVIDIA GB200 GPU
```

## Thermal expansion and heat capacity of polymorph F1

The phonons here are calculated in the learned interatomic potential that was used for the structure search.

A harmonic crystal doesn't expand. A real one does because its frequencies change with strain, so that straining it can lower the phonons' free energy at the cost of some elastic energy. Two routes are taken. The first expands to first order about the static structure, which gives every direction. The second finds the least of the free energy over several volumes, which also gives the bulk modulus against temperature, but it keeps the static shape of the cell at each volume. Neither includes the change of frequency that the phonons' own amplitudes bring.

Polymorph F1 is an ensemble of orderings. The values are for ordering F1-3 (Cm, 48 atoms), ordering F1-1 (P1, 48 atoms), ordering F1-6 (P1, 48 atoms) and ordering F1-9 (C2, 48 atoms), which stand for 36%, 28%, 22% and 13% of its weight at 300 K, each for itself and for any uncalculated orderings that are assigned to it. Its values are their averages with those weights, scaled to add up to one, at every temperature, and a spread is their weighted standard deviation. Each is a periodic ordering, so disorder within a crystal isn't included.

### Ordering F1-3

The ordering (Cm, 48 atoms) was taken from DFT and relaxed again in the learned potential, since phonons need a structure at rest in the forces that are used. Its volume went from 13.664 to 14.092 Å³ per atom, a change of 3.1%, and the furthest that an atom moved within the cell was 0.106 Å. The conventional cell is then a = 9.570, b = 14.297 and c = 10.013 Å, with α = 90.0°, β = 99.1° and γ = 90.0°.

The force constants come from moving each of the 48 atoms of the primitive cell by ±0.02 Å along three axes, in a supercell of 3360 atoms whose shortest repeat is 37.6 Å. On a mesh of 8×8×6 wave vectors, which avoids Γ, the frequencies reach 22.85 THz and average 8.55 THz. As interpolated, the lowest is imaginary, at 0.18i THz, and the 0.00% of the modes that are imaginary or under 0.1 THz are left out of every sum.

The softest interpolated modes were calculated again in supercells that hold their wave vectors, which are given in the conventional cell's reciprocal axes.

| q | Atoms in the supercell | Lowest mode as interpolated (THz) | Calculated directly (THz) |
| --- | --- | --- | --- |
| (2/15, 0, −1/15) | 720 | 0.18i | 0.22 |
| (−1/8, 1/8, 0) | 384 | 0.17i | 0.22 |

The mesh's modes are spread as follows, per atom of the crystal. Each mode is divided among the elements by their shares of its kinetic energy.

| Frequency (THz) | All | F | Sb | Ta | Bi |
| --- | --- | --- | --- | --- | --- |
| 0.00 to 0.76 | 0.0234 | 0.0076 | 0.0012 | 0.0019 | 0.0128 |
| 0.76 to 1.52 | 0.1782 | 0.0587 | 0.0082 | 0.0147 | 0.0966 |
| 1.52 to 2.29 | 0.1786 | 0.0857 | 0.0105 | 0.0108 | 0.0716 |
| 2.29 to 3.05 | 0.2042 | 0.1838 | 0.0015 | 0.0020 | 0.0169 |
| 3.05 to 3.81 | 0.2399 | 0.1792 | 0.0046 | 0.0069 | 0.0491 |
| 3.81 to 4.57 | 0.2008 | 0.1663 | 0.0052 | 0.0059 | 0.0235 |
| 4.57 to 5.33 | 0.2068 | 0.1901 | 0.0020 | 0.0020 | 0.0127 |
| 5.33 to 6.09 | 0.2439 | 0.2210 | 0.0014 | 0.0028 | 0.0188 |
| 6.09 to 6.86 | 0.2177 | 0.1993 | 0.0020 | 0.0025 | 0.0138 |
| 6.86 to 7.62 | 0.2436 | 0.2259 | 0.0011 | 0.0040 | 0.0126 |
| 7.62 to 8.38 | 0.1109 | 0.1013 | 0.0049 | 0.0010 | 0.0038 |
| 8.38 to 9.14 | 0.1185 | 0.1082 | 0.0086 | 0.0001 | 0.0015 |
| 12.19 to 12.95 | 0.0417 | 0.0415 | 0.0000 | 0.0000 | 0.0001 |
| 13.71 to 14.47 | 0.0260 | 0.0257 | 0.0000 | 0.0001 | 0.0002 |
| 14.47 to 15.24 | 0.0536 | 0.0528 | 0.0001 | 0.0001 | 0.0006 |
| 15.24 to 16.00 | 0.0405 | 0.0396 | 0.0003 | 0.0002 | 0.0004 |
| 16.00 to 16.76 | 0.0049 | 0.0048 | 0.0001 | 0.0000 | 0.0000 |
| 17.52 to 18.28 | 0.0658 | 0.0641 | 0.0000 | 0.0000 | 0.0016 |
| 18.28 to 19.04 | 0.2679 | 0.2524 | 0.0000 | 0.0001 | 0.0154 |
| 19.04 to 19.81 | 0.1642 | 0.1425 | 0.0002 | 0.0004 | 0.0211 |
| 19.81 to 20.57 | 0.0433 | 0.0388 | 0.0006 | 0.0027 | 0.0012 |
| 20.57 to 21.33 | 0.0630 | 0.0561 | 0.0052 | 0.0015 | 0.0003 |
| 21.33 to 22.09 | 0.0410 | 0.0341 | 0.0047 | 0.0021 | 0.0002 |
| 22.09 to 22.85 | 0.0215 | 0.0206 | 0.0002 | 0.0007 | 0.0000 |

#### Heat capacity and entropy

With x = hν/kT, a mode adds k·x²eˣ/(eˣ − 1)² to the heat capacity, k[x/(eˣ − 1) − ln(1 − e⁻ˣ)] to the entropy, and hν/2 + kT ln(1 − e⁻ˣ) to the free energy. These are averaged over the mesh, and given per atom. The mean square frequency is 116.09 THz², which corresponds to a Debye temperature of (h/k)·√(5⟨ν²⟩/3) = 668 K.

| T (K) | Free energy (meV) | Energy (meV) | Entropy (k) | Cv (k) | Cv (J/(g K)) |
| --- | --- | --- | --- | --- | --- |
| 0 | 53.05 | 53.05 | 0.0000 | 0.0000 | 0.0000 |
| 30 | 52.90 | 53.37 | 0.1822 | 0.3482 | 0.0600 |
| 40 | 52.69 | 53.75 | 0.3070 | 0.5291 | 0.0912 |
| 50 | 52.37 | 54.28 | 0.4448 | 0.7116 | 0.1226 |
| 75 | 51.01 | 56.27 | 0.8138 | 1.1210 | 0.1931 |
| 100 | 48.86 | 59.04 | 1.1810 | 1.4304 | 0.2464 |
| 125 | 45.94 | 62.38 | 1.5261 | 1.6611 | 0.2862 |
| 150 | 42.31 | 66.16 | 1.8456 | 1.8429 | 0.3175 |
| 200 | 33.10 | 74.73 | 2.4160 | 2.1208 | 0.3654 |
| 250 | 21.59 | 84.33 | 2.9121 | 2.3226 | 0.4001 |
| 300 | 8.09 | 94.67 | 3.3493 | 2.4702 | 0.4256 |
| 350 | −7.20 | 105.56 | 3.7386 | 2.5785 | 0.4442 |
| 400 | −24.08 | 116.85 | 4.0885 | 2.6590 | 0.4581 |
| 450 | −42.38 | 128.44 | 4.4053 | 2.7197 | 0.4685 |
| 500 | −62.00 | 140.27 | 4.6944 | 2.7662 | 0.4766 |
| 600 | −104.71 | 164.41 | 5.2049 | 2.8311 | 0.4877 |
| 700 | −151.50 | 188.99 | 5.6447 | 2.8728 | 0.4949 |
| 800 | −201.84 | 213.88 | 6.0302 | 2.9010 | 0.4998 |
| 900 | −255.31 | 238.97 | 6.3731 | 2.9209 | 0.5032 |
| 1000 | −311.58 | 264.20 | 6.6817 | 2.9354 | 0.5057 |

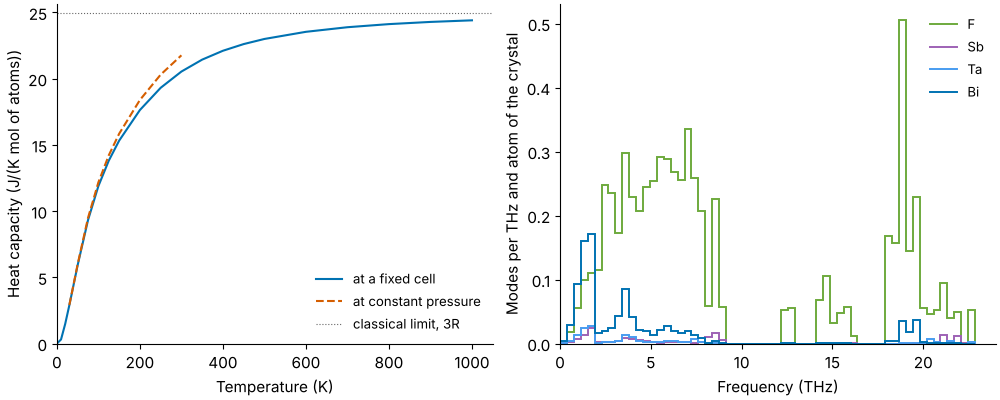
The lattice's heat capacity in ordering F1-3 (left), and the density of the phonons from which it comes, divided among the elements by their shares of each mode's kinetic energy (right). The curve at constant pressure ends before the strain from warming passes 1.7% in the mean or 3% in one direction.

#### Stiffness

The cell was strained by ±0.6% in each of the six Voigt directions, with shears as engineering strains, and its atoms were relaxed each time. x, y and z are the Cartesian axes in which the conventional cell's unit vectors are a = (−0.556, −0.831, 0.001), b = (−0.831, 0.556, 0.000), c = (0.087, 0.131, −0.988). Stresses are in GPa, and positive in tension.

| Strain | xx | yy | zz | yz | xz | xy | Energy (meV/atom) | Largest shift (Å) |
| --- | --- | --- | --- | --- | --- | --- | --- | --- |
| +xx | 0.221 | 0.025 | 0.030 | 0.001 | −0.011 | −0.002 | 0.059 | 0.021 |
| −xx | −0.255 | −0.029 | −0.035 | −0.002 | 0.012 | 0.001 | 0.065 | 0.021 |
| +yy | 0.025 | 0.206 | 0.024 | −0.011 | 0.005 | −0.017 | 0.055 | 0.022 |
| −yy | −0.030 | −0.237 | −0.029 | 0.012 | −0.005 | 0.020 | 0.061 | 0.022 |
| +zz | 0.031 | 0.025 | 0.144 | −0.019 | −0.013 | −0.007 | 0.038 | 0.013 |
| −zz | −0.035 | −0.028 | −0.161 | 0.020 | 0.014 | 0.008 | 0.041 | 0.013 |
| +yz | 0.001 | −0.013 | −0.021 | 0.069 | −0.009 | 0.001 | 0.018 | 0.012 |
| −yz | −0.002 | 0.010 | 0.018 | −0.068 | 0.009 | −0.001 | 0.018 | 0.012 |
| +xz | −0.013 | 0.004 | −0.015 | −0.009 | 0.076 | −0.005 | 0.020 | 0.011 |
| −xz | 0.010 | −0.006 | 0.011 | 0.009 | −0.075 | 0.004 | 0.020 | 0.011 |
| +xy | −0.003 | −0.021 | −0.008 | 0.001 | −0.005 | 0.084 | 0.022 | 0.010 |
| −xy | −0.001 | 0.016 | 0.007 | −0.001 | 0.004 | −0.083 | 0.022 | 0.010 |

Each column of the stiffness is the difference between two such stresses over 0.012. So C₁₁ = (0.221 − (−0.255))/0.012 = 39.6 GPa. Making the matrix symmetric and giving it the relaxed structure's symmetry changes no entry by more than 0.1 GPa.

| C (GPa) | xx | yy | zz | yz | xz | xy |
| --- | --- | --- | --- | --- | --- | --- |
| xx | 39.6 | 4.5 | 5.5 | 0.2 | −2.0 | −0.2 |
| yy | 4.5 | 36.9 | 4.5 | −1.9 | 0.9 | −3.1 |
| zz | 5.5 | 4.5 | 25.4 | −3.3 | −2.2 | −1.2 |
| yz | 0.2 | −1.9 | −3.3 | 11.4 | −1.5 | 0.2 |
| xz | −2.0 | 0.9 | −2.2 | −1.5 | 12.6 | −0.8 |
| xy | −0.2 | −3.1 | −1.2 | 0.2 | −0.8 | 14.0 |

Its least eigenvalue is 9.3 GPa, so it resists every strain. Its inverse is the compliance S, and one over the sum of S's upper left nine entries is the static bulk modulus under even pressure, 13.4 GPa.

#### Grüneisen parameters

The force constants were calculated again in each of the twelve strained cells. A mode with eigenvector e and angular frequency ω then has γᵢ = −⟨e|∂D/∂εᵢ|e⟩/(2ω²) = −∂ln ω/∂εᵢ, where D is the dynamical matrix, and its volume parameter is the mean of γ along x, y and z. The optical modes at Γ are these. Each tensor is given the relaxed structure's symmetry, since a supercell can have less. Modes within 0.005 THz share their mean. No separate long-range electric term is added to the phonons, so the splitting of longitudinal from transverse optical modes is missing at Γ and rough near it.

| Mode | THz | Mostly | γ xx | γ yy | γ zz | γ volume |
| --- | --- | --- | --- | --- | --- | --- |
| 4 | 1.03 | Bi 61% | 1.62 | 2.36 | 4.82 | 2.93 |
| 5 | 1.06 | Bi 57% | 2.40 | 1.95 | 5.35 | 3.24 |
| 6 | 1.24 | F 47% | 3.85 | 3.99 | 1.99 | 3.27 |
| 7 | 1.40 | Bi 58% | 2.17 | 1.90 | 8.07 | 4.05 |
| 8 | 1.49 | Bi 49% | 1.41 | 2.00 | 2.73 | 2.05 |
| 9 | 1.54 | Bi 65% | 1.83 | 2.20 | 2.90 | 2.31 |
| 10 | 1.54 | Bi 39% | 1.83 | 2.20 | 2.90 | 2.31 |
| 11 | 1.65 | Bi 61% | 2.53 | 2.67 | 1.99 | 2.40 |
| 12 | 1.69 | Bi 55% | 1.20 | 1.62 | 1.28 | 1.37 |
| 13 | 1.70 | Bi 70% | 1.44 | 1.26 | 4.28 | 2.32 |
| 14 | 1.74 | Bi 63% | 0.88 | 1.23 | 1.47 | 1.19 |
| 15 | 1.83 | Bi 45% | 1.77 | 1.54 | 2.48 | 1.93 |
| 16 | 1.96 | F 40% | 1.90 | 1.88 | 2.30 | 2.03 |
| 17 | 1.99 | F 87% | 1.99 | 2.53 | 3.99 | 2.84 |
| 18 | 2.04 | F 80% | 1.05 | 1.75 | 3.44 | 2.08 |
| 19 | 2.22 | F 96% | 2.50 | 2.77 | 5.29 | 3.52 |
| 20 | 2.23 | F 98% | 2.50 | 2.77 | 5.29 | 3.52 |
| 21 | 2.33 | F 95% | 3.15 | 2.72 | 3.00 | 2.96 |
| 22 | 2.50 | F 97% | 1.49 | 2.19 | 3.33 | 2.33 |
| 23 | 2.53 | F 97% | 1.92 | 2.19 | 3.39 | 2.50 |
| 24 | 2.58 | F 89% | 0.89 | 1.20 | 2.11 | 1.40 |
| 25 | 2.73 | F 86% | 2.88 | 2.52 | 1.97 | 2.46 |
| 26 | 2.76 | F 97% | 1.47 | 1.40 | 3.03 | 1.97 |
| 27 | 2.87 | F 90% | 2.93 | 2.53 | 0.89 | 2.12 |
| 28 | 2.97 | F 73% | 1.59 | 1.33 | 1.64 | 1.52 |
| 29 | 3.03 | F 89% | 1.71 | 2.21 | 2.27 | 2.07 |
| 30 | 3.15 | F 72% | 1.99 | 1.53 | 1.23 | 1.58 |
| 31 | 3.37 | F 87% | 1.33 | 0.83 | 1.41 | 1.19 |
| 32 | 3.38 | F 61% | 0.93 | 0.73 | 1.11 | 0.92 |
| 33 | 3.53 | F 65% | 1.02 | 1.19 | 0.86 | 1.02 |
| 34 | 3.62 | F 69% | 1.69 | 1.31 | 0.26 | 1.09 |
| 35 | 3.68 | F 67% | 1.31 | 1.11 | 0.60 | 1.01 |
| 36 | 3.68 | F 61% | 1.31 | 1.11 | 0.60 | 1.01 |
| 37 | 3.71 | F 83% | 0.99 | 0.56 | 1.02 | 0.86 |
| 38 | 3.82 | F 73% | 1.11 | 1.23 | 0.57 | 0.97 |
| 39 | 3.84 | F 87% | 1.55 | 1.14 | 1.75 | 1.48 |
| 40 | 3.88 | F 74% | 1.03 | 1.39 | 0.55 | 0.99 |
| 41 | 3.92 | F 96% | 1.34 | 1.19 | 1.37 | 1.30 |
| 42 | 3.97 | F 55% | 1.32 | 1.07 | 0.40 | 0.93 |
| 43 | 4.09 | F 92% | 1.55 | 1.39 | 1.39 | 1.44 |
| 44 | 4.16 | F 87% | 0.95 | 0.78 | 1.07 | 0.93 |
| 45 | 4.20 | F 89% | 0.82 | 1.19 | 0.96 | 0.99 |
| 46 | 4.37 | F 93% | 0.39 | 0.52 | 0.82 | 0.57 |
| 47 | 4.37 | F 92% | 0.39 | 0.52 | 0.82 | 0.57 |
| 48 | 4.39 | F 88% | 0.99 | 1.04 | 0.79 | 0.94 |
| 49 | 4.52 | F 90% | 0.90 | 0.78 | 0.70 | 0.79 |
| 50 | 4.55 | F 95% | 0.56 | 0.46 | 0.92 | 0.65 |
| 51 | 4.62 | F 86% | 1.16 | 1.02 | 0.75 | 0.98 |
| 52 | 4.79 | F 83% | 0.27 | 0.22 | 0.62 | 0.37 |
| 53 | 4.80 | F 87% | 0.41 | 0.52 | 0.37 | 0.43 |
| 54 | 4.86 | F 90% | 0.87 | 0.56 | 1.54 | 0.99 |
| 55 | 5.02 | F 93% | 0.30 | 0.59 | 0.95 | 0.61 |
| 56 | 5.02 | F 92% | 0.40 | 0.45 | 0.70 | 0.52 |
| 57 | 5.12 | F 94% | 1.18 | 0.85 | 0.49 | 0.84 |
| 58 | 5.16 | F 97% | 0.68 | 0.60 | 0.59 | 0.62 |
| 59 | 5.16 | F 91% | 0.68 | 0.60 | 0.59 | 0.62 |
| 60 | 5.19 | F 87% | 0.22 | 0.14 | 0.40 | 0.25 |
| 61 | 5.43 | F 95% | 0.68 | 0.56 | 0.53 | 0.59 |
| 62 | 5.44 | F 87% | 0.18 | 0.12 | 0.41 | 0.24 |
| 63 | 5.50 | F 88% | 0.17 | 0.12 | 0.29 | 0.20 |
| 64 | 5.54 | F 96% | 0.51 | 0.48 | 0.43 | 0.47 |
| 65 | 5.57 | F 95% | 0.55 | 0.47 | 0.70 | 0.57 |
| 66 | 5.62 | F 92% | 0.67 | 0.66 | 0.69 | 0.67 |
| 67 | 5.63 | F 91% | 0.67 | 0.66 | 0.69 | 0.67 |
| 68 | 5.78 | F 86% | 0.22 | 0.36 | −0.10 | 0.16 |
| 69 | 5.79 | F 87% | 0.04 | −0.05 | 0.17 | 0.05 |
| 70 | 5.85 | F 89% | 0.42 | 0.20 | 0.70 | 0.44 |
| 71 | 6.01 | F 93% | 0.54 | 0.50 | 0.43 | 0.49 |
| 72 | 6.06 | F 82% | 0.47 | 0.44 | 0.16 | 0.36 |
| 73 | 6.09 | F 96% | 0.41 | 0.76 | 0.35 | 0.51 |
| 74 | 6.13 | F 73% | 0.29 | 0.18 | 0.02 | 0.16 |
| 75 | 6.20 | F 95% | 0.48 | 0.51 | 0.43 | 0.47 |
| 76 | 6.37 | F 95% | 0.30 | 0.28 | 0.23 | 0.27 |
| 77 | 6.42 | F 91% | 0.49 | 0.43 | 0.36 | 0.43 |
| 78 | 6.45 | F 94% | 0.35 | 0.46 | 0.35 | 0.39 |
| 79 | 6.57 | F 94% | 0.66 | 0.65 | 0.38 | 0.56 |
| 80 | 6.61 | F 89% | 0.60 | 0.65 | 0.27 | 0.50 |
| 81 | 6.87 | F 93% | 0.45 | 0.38 | 0.44 | 0.42 |
| 82 | 6.95 | F 93% | 0.54 | 0.42 | 0.45 | 0.47 |
| 83 | 6.96 | F 91% | 0.29 | 0.35 | 0.45 | 0.36 |
| 84 | 7.00 | F 97% | 0.58 | 0.51 | 0.66 | 0.58 |
| 85 | 7.06 | F 95% | 0.61 | 0.45 | 0.51 | 0.52 |
| 86 | 7.11 | F 92% | 0.46 | 0.44 | 0.61 | 0.50 |
| 87 | 7.13 | F 98% | 0.65 | 0.68 | 0.37 | 0.57 |
| 88 | 7.21 | F 95% | 0.52 | 0.57 | 0.66 | 0.59 |
| 89 | 7.33 | F 94% | 0.38 | 0.40 | 0.58 | 0.45 |
| 90 | 7.34 | F 90% | 0.63 | 0.55 | 0.45 | 0.54 |
| 91 | 7.45 | F 90% | 0.33 | 0.23 | 0.30 | 0.29 |
| 92 | 7.46 | F 90% | 0.48 | 0.34 | 0.41 | 0.41 |
| 93 | 7.53 | F 95% | 0.31 | 0.40 | 0.29 | 0.34 |
| 94 | 7.65 | F 97% | 0.46 | 0.37 | 0.66 | 0.50 |
| 95 | 7.76 | F 99% | 0.19 | 0.23 | 0.70 | 0.37 |
| 96 | 7.86 | F 96% | 0.34 | 0.35 | 0.21 | 0.30 |
| 97 | 7.99 | F 89% | 0.42 | 0.34 | 0.14 | 0.30 |
| 98 | 8.32 | F 77% | 0.33 | 0.24 | 0.17 | 0.25 |
| 99 | 8.34 | F 91% | 0.29 | 0.24 | 0.06 | 0.20 |
| 100 | 8.48 | F 99% | 0.27 | 0.20 | 0.16 | 0.21 |
| 101 | 8.55 | F 92% | 0.14 | 0.09 | 0.10 | 0.11 |
| 102 | 8.68 | F 72% | 0.16 | 0.13 | 0.13 | 0.14 |
| 103 | 8.75 | F 100% | 0.30 | 0.21 | 0.41 | 0.31 |
| 104 | 8.87 | F 98% | 0.11 | 0.11 | 0.57 | 0.26 |
| 105 | 12.57 | F 100% | 0.56 | 0.45 | 0.06 | 0.36 |
| 106 | 12.58 | F 100% | 0.56 | 0.45 | 0.09 | 0.36 |
| 107 | 14.36 | F 99% | 0.39 | 0.34 | 0.01 | 0.25 |
| 108 | 14.37 | F 99% | 0.56 | 0.39 | −0.01 | 0.31 |
| 109 | 14.56 | F 98% | 0.35 | 0.28 | 0.06 | 0.23 |
| 110 | 14.58 | F 98% | 0.54 | 0.36 | 0.01 | 0.30 |
| 111 | 15.45 | F 98% | 0.39 | 0.33 | −0.01 | 0.24 |
| 112 | 15.83 | F 98% | 0.35 | 0.30 | −0.02 | 0.21 |
| 113 | 18.04 | F 98% | 0.04 | 0.03 | 0.00 | 0.03 |
| 114 | 18.20 | F 98% | 0.01 | 0.01 | 0.08 | 0.04 |
| 115 | 18.21 | F 96% | 0.07 | 0.07 | 0.06 | 0.06 |
| 116 | 18.23 | F 98% | 0.06 | 0.06 | 0.04 | 0.05 |
| 117 | 18.39 | F 97% | 0.07 | 0.05 | 0.10 | 0.07 |
| 118 | 18.39 | F 98% | 0.07 | 0.06 | 0.10 | 0.08 |
| 119 | 18.66 | F 93% | 0.14 | 0.12 | 0.07 | 0.11 |
| 120 | 18.70 | F 97% | 0.15 | 0.14 | 0.08 | 0.12 |
| 121 | 18.73 | F 94% | 0.12 | 0.12 | 0.08 | 0.11 |
| 122 | 18.73 | F 95% | 0.13 | 0.17 | 0.09 | 0.13 |
| 123 | 18.78 | F 95% | 0.16 | 0.15 | 0.14 | 0.15 |
| 124 | 18.81 | F 94% | 0.15 | 0.16 | 0.09 | 0.13 |
| 125 | 18.81 | F 94% | 0.15 | 0.16 | 0.09 | 0.13 |
| 126 | 18.83 | F 91% | 0.10 | 0.14 | 0.07 | 0.10 |
| 127 | 18.91 | F 92% | 0.16 | 0.13 | 0.07 | 0.12 |
| 128 | 18.94 | F 92% | 0.16 | 0.17 | 0.10 | 0.14 |
| 129 | 19.04 | F 90% | 0.12 | 0.14 | 0.11 | 0.12 |
| 130 | 19.13 | F 90% | 0.15 | 0.14 | 0.06 | 0.12 |
| 131 | 19.25 | F 86% | 0.02 | 0.00 | 0.03 | 0.02 |
| 132 | 19.44 | F 86% | 0.03 | 0.02 | 0.03 | 0.03 |
| 133 | 19.50 | F 86% | 0.03 | 0.02 | 0.01 | 0.02 |
| 134 | 19.58 | F 85% | 0.03 | 0.03 | 0.06 | 0.04 |
| 135 | 19.65 | F 86% | 0.06 | 0.06 | 0.09 | 0.07 |
| 136 | 19.81 | F 86% | 0.04 | 0.04 | 0.04 | 0.04 |
| 137 | 19.86 | F 93% | 0.01 | −0.01 | −0.01 | 0.00 |
| 138 | 20.33 | F 86% | 0.01 | 0.00 | −0.04 | −0.01 |
| 139 | 20.67 | F 94% | −0.02 | −0.04 | 0.04 | −0.01 |
| 140 | 21.09 | F 90% | 0.02 | 0.04 | 0.08 | 0.05 |
| 141 | 21.14 | F 84% | 0.00 | 0.08 | 0.07 | 0.05 |
| 142 | 21.53 | F 89% | 0.04 | 0.10 | 0.09 | 0.07 |
| 143 | 21.98 | F 78% | 0.01 | −0.02 | −0.03 | −0.01 |
| 144 | 22.80 | F 97% | 0.04 | 0.06 | 0.06 | 0.05 |

Over the whole mesh, with the branches numbered by frequency at each wave vector:

| Branch | Range (THz) | Mean γ | Its standard deviation | Heat capacity at 300 K (k) | Mostly |
| --- | --- | --- | --- | --- | --- |
| 1 | 0.18i to 1.01 | 3.94 | 1.19 | 0.994 | Bi 54% |
| 2 | 0.22 to 1.03 | 3.71 | 0.62 | 0.999 | Bi 54% |
| 3 | 0.28 to 1.13 | 3.95 | 0.61 | 0.998 | Bi 55% |
| 4 | 0.81 to 1.21 | 3.35 | 0.29 | 0.998 | Bi 56% |
| 5 | 0.88 to 1.30 | 3.39 | 0.41 | 0.997 | Bi 55% |
| 6 | 1.12 to 1.32 | 3.36 | 0.43 | 0.997 | Bi 54% |
| 7 | 1.19 to 1.41 | 3.20 | 0.49 | 0.996 | Bi 54% |
| 8 | 1.26 to 1.52 | 2.72 | 0.44 | 0.996 | Bi 53% |
| 9 | 1.36 to 1.56 | 2.72 | 0.47 | 0.995 | Bi 54% |
| 10 | 1.43 to 1.60 | 2.58 | 0.42 | 0.995 | Bi 54% |
| 11 | 1.47 to 1.65 | 2.43 | 0.40 | 0.995 | Bi 56% |
| 12 | 1.52 to 1.69 | 2.41 | 0.48 | 0.994 | Bi 59% |
| 13 | 1.62 to 1.74 | 1.69 | 0.34 | 0.994 | Bi 52% |
| 14 | 1.69 to 1.80 | 1.73 | 0.28 | 0.994 | Bi 54% |
| 15 | 1.77 to 1.89 | 1.90 | 0.14 | 0.993 | Bi 45% |
| 16 | 1.83 to 1.96 | 2.09 | 0.18 | 0.993 | F 41% |
| 17 | 1.96 to 2.36 | 2.62 | 0.41 | 0.990 | F 87% |
| 18 | 2.03 to 2.41 | 2.58 | 0.37 | 0.990 | F 88% |
| 19 | 2.18 to 2.43 | 2.74 | 0.39 | 0.989 | F 93% |
| 20 | 2.24 to 2.52 | 2.83 | 0.37 | 0.988 | F 93% |
| 21 | 2.31 to 2.61 | 2.62 | 0.29 | 0.987 | F 92% |
| 22 | 2.44 to 2.68 | 2.04 | 0.29 | 0.986 | F 90% |
| 23 | 2.55 to 2.73 | 2.07 | 0.22 | 0.985 | F 89% |
| 24 | 2.57 to 2.81 | 2.07 | 0.21 | 0.985 | F 92% |
| 25 | 2.65 to 2.94 | 2.09 | 0.22 | 0.984 | F 93% |
| 26 | 2.72 to 3.04 | 2.05 | 0.24 | 0.983 | F 90% |
| 27 | 2.74 to 3.10 | 2.03 | 0.23 | 0.982 | F 88% |
| 28 | 2.80 to 3.11 | 1.80 | 0.28 | 0.981 | F 82% |
| 29 | 3.01 to 3.15 | 1.70 | 0.19 | 0.980 | F 80% |
| 30 | 3.08 to 3.25 | 1.64 | 0.14 | 0.979 | F 83% |
| 31 | 3.13 to 3.46 | 1.17 | 0.19 | 0.977 | F 76% |
| 32 | 3.18 to 3.50 | 1.11 | 0.17 | 0.976 | F 68% |
| 33 | 3.31 to 3.56 | 1.13 | 0.15 | 0.975 | F 72% |
| 34 | 3.38 to 3.64 | 1.13 | 0.13 | 0.974 | F 69% |
| 35 | 3.44 to 3.71 | 1.14 | 0.14 | 0.974 | F 69% |
| 36 | 3.45 to 3.75 | 1.13 | 0.12 | 0.973 | F 72% |
| 37 | 3.52 to 3.79 | 1.18 | 0.15 | 0.972 | F 77% |
| 38 | 3.54 to 3.81 | 1.17 | 0.12 | 0.972 | F 75% |
| 39 | 3.60 to 3.85 | 1.23 | 0.15 | 0.971 | F 78% |
| 40 | 3.70 to 3.94 | 1.18 | 0.13 | 0.970 | F 81% |
| 41 | 3.72 to 3.98 | 1.14 | 0.10 | 0.969 | F 81% |
| 42 | 3.80 to 4.02 | 1.05 | 0.16 | 0.967 | F 74% |
| 43 | 3.90 to 4.09 | 1.07 | 0.09 | 0.966 | F 80% |
| 44 | 3.98 to 4.17 | 1.06 | 0.10 | 0.965 | F 81% |
| 45 | 4.06 to 4.26 | 1.04 | 0.10 | 0.964 | F 81% |
| 46 | 4.21 to 4.37 | 0.86 | 0.12 | 0.962 | F 82% |
| 47 | 4.30 to 4.48 | 0.66 | 0.12 | 0.960 | F 88% |
| 48 | 4.40 to 4.54 | 0.65 | 0.08 | 0.959 | F 90% |
| 49 | 4.46 to 4.60 | 0.64 | 0.06 | 0.958 | F 88% |
| 50 | 4.51 to 4.68 | 0.60 | 0.06 | 0.956 | F 91% |
| 51 | 4.59 to 4.72 | 0.59 | 0.09 | 0.955 | F 91% |
| 52 | 4.62 to 4.82 | 0.59 | 0.08 | 0.954 | F 90% |
| 53 | 4.74 to 4.88 | 0.56 | 0.07 | 0.952 | F 90% |
| 54 | 4.78 to 4.97 | 0.58 | 0.07 | 0.951 | F 90% |
| 55 | 4.87 to 5.06 | 0.54 | 0.07 | 0.949 | F 92% |
| 56 | 4.93 to 5.10 | 0.54 | 0.06 | 0.947 | F 93% |
| 57 | 5.02 to 5.17 | 0.53 | 0.09 | 0.946 | F 93% |
| 58 | 5.11 to 5.24 | 0.53 | 0.08 | 0.944 | F 94% |
| 59 | 5.17 to 5.43 | 0.57 | 0.09 | 0.943 | F 95% |
| 60 | 5.24 to 5.50 | 0.53 | 0.12 | 0.941 | F 93% |
| 61 | 5.29 to 5.53 | 0.52 | 0.10 | 0.939 | F 92% |
| 62 | 5.36 to 5.61 | 0.48 | 0.07 | 0.938 | F 92% |
| 63 | 5.45 to 5.70 | 0.44 | 0.11 | 0.937 | F 91% |
| 64 | 5.48 to 5.74 | 0.40 | 0.10 | 0.936 | F 91% |
| 65 | 5.54 to 5.79 | 0.42 | 0.08 | 0.934 | F 91% |
| 66 | 5.63 to 5.84 | 0.36 | 0.08 | 0.933 | F 90% |
| 67 | 5.67 to 5.87 | 0.36 | 0.10 | 0.931 | F 91% |
| 68 | 5.79 to 5.93 | 0.32 | 0.08 | 0.929 | F 89% |
| 69 | 5.83 to 6.04 | 0.33 | 0.07 | 0.928 | F 88% |
| 70 | 5.86 to 6.08 | 0.33 | 0.08 | 0.926 | F 89% |
| 71 | 6.00 to 6.15 | 0.38 | 0.08 | 0.925 | F 90% |
| 72 | 6.04 to 6.21 | 0.37 | 0.06 | 0.923 | F 91% |
| 73 | 6.08 to 6.28 | 0.39 | 0.05 | 0.922 | F 90% |
| 74 | 6.16 to 6.36 | 0.46 | 0.09 | 0.920 | F 92% |
| 75 | 6.22 to 6.42 | 0.43 | 0.09 | 0.918 | F 90% |
| 76 | 6.35 to 6.49 | 0.48 | 0.10 | 0.916 | F 91% |
| 77 | 6.40 to 6.55 | 0.52 | 0.07 | 0.915 | F 92% |
| 78 | 6.51 to 6.60 | 0.52 | 0.09 | 0.913 | F 91% |
| 79 | 6.57 to 6.71 | 0.51 | 0.07 | 0.911 | F 93% |
| 80 | 6.63 to 6.82 | 0.46 | 0.05 | 0.909 | F 93% |
| 81 | 6.67 to 6.90 | 0.46 | 0.07 | 0.907 | F 93% |
| 82 | 6.76 to 6.99 | 0.42 | 0.06 | 0.905 | F 92% |
| 83 | 6.83 to 7.02 | 0.50 | 0.06 | 0.903 | F 93% |
| 84 | 6.95 to 7.06 | 0.49 | 0.06 | 0.901 | F 92% |
| 85 | 7.01 to 7.13 | 0.52 | 0.05 | 0.900 | F 94% |
| 86 | 7.08 to 7.18 | 0.52 | 0.07 | 0.898 | F 93% |
| 87 | 7.12 to 7.24 | 0.52 | 0.07 | 0.897 | F 93% |
| 88 | 7.16 to 7.27 | 0.56 | 0.08 | 0.896 | F 93% |
| 89 | 7.23 to 7.34 | 0.49 | 0.03 | 0.894 | F 90% |
| 90 | 7.35 to 7.47 | 0.38 | 0.05 | 0.890 | F 90% |
| 91 | 7.41 to 7.53 | 0.44 | 0.05 | 0.889 | F 95% |
| 92 | 7.46 to 7.60 | 0.39 | 0.03 | 0.887 | F 93% |
| 93 | 7.52 to 7.62 | 0.39 | 0.04 | 0.886 | F 94% |
| 94 | 7.61 to 7.67 | 0.43 | 0.04 | 0.884 | F 97% |
| 95 | 7.69 to 7.80 | 0.36 | 0.02 | 0.881 | F 96% |
| 96 | 7.86 to 7.94 | 0.31 | 0.01 | 0.877 | F 95% |
| 97 | 7.95 to 8.00 | 0.29 | 0.01 | 0.875 | F 89% |
| 98 | 8.26 to 8.37 | 0.23 | 0.01 | 0.865 | F 81% |
| 99 | 8.35 to 8.50 | 0.20 | 0.02 | 0.862 | F 87% |
| 100 | 8.49 to 8.62 | 0.21 | 0.02 | 0.858 | F 94% |
| 101 | 8.51 to 8.65 | 0.20 | 0.05 | 0.857 | F 94% |
| 102 | 8.66 to 8.76 | 0.22 | 0.05 | 0.853 | F 87% |
| 103 | 8.70 to 8.78 | 0.25 | 0.06 | 0.852 | F 96% |
| 104 | 8.85 to 8.92 | 0.22 | 0.02 | 0.847 | F 89% |
| 105 | 12.52 to 12.58 | 0.36 | 0.00 | 0.722 | F 100% |
| 106 | 12.57 to 12.60 | 0.35 | 0.01 | 0.721 | F 100% |
| 107 | 14.34 to 14.58 | 0.27 | 0.03 | 0.654 | F 99% |
| 108 | 14.38 to 14.65 | 0.28 | 0.03 | 0.651 | F 99% |
| 109 | 14.50 to 14.82 | 0.27 | 0.02 | 0.646 | F 98% |
| 110 | 14.60 to 15.41 | 0.26 | 0.03 | 0.631 | F 98% |
| 111 | 15.45 to 15.75 | 0.24 | 0.00 | 0.611 | F 98% |
| 112 | 15.80 to 16.11 | 0.21 | 0.01 | 0.598 | F 98% |
| 113 | 18.04 to 18.10 | 0.03 | 0.00 | 0.520 | F 98% |
| 114 | 18.16 to 18.22 | 0.05 | 0.01 | 0.516 | F 97% |
| 115 | 18.21 to 18.27 | 0.06 | 0.01 | 0.514 | F 97% |
| 116 | 18.23 to 18.36 | 0.07 | 0.00 | 0.512 | F 97% |
| 117 | 18.31 to 18.41 | 0.07 | 0.00 | 0.510 | F 97% |
| 118 | 18.34 to 18.53 | 0.07 | 0.00 | 0.508 | F 98% |
| 119 | 18.65 to 18.70 | 0.11 | 0.00 | 0.499 | F 95% |
| 120 | 18.67 to 18.72 | 0.12 | 0.00 | 0.498 | F 96% |
| 121 | 18.70 to 18.74 | 0.12 | 0.01 | 0.497 | F 95% |
| 122 | 18.72 to 18.78 | 0.12 | 0.01 | 0.497 | F 95% |
| 123 | 18.73 to 18.80 | 0.12 | 0.01 | 0.496 | F 94% |
| 124 | 18.77 to 18.84 | 0.12 | 0.01 | 0.494 | F 93% |
| 125 | 18.82 to 18.91 | 0.13 | 0.01 | 0.493 | F 93% |
| 126 | 18.83 to 18.94 | 0.13 | 0.01 | 0.491 | F 92% |
| 127 | 18.91 to 18.98 | 0.12 | 0.01 | 0.490 | F 91% |
| 128 | 18.94 to 19.09 | 0.13 | 0.01 | 0.488 | F 91% |
| 129 | 19.02 to 19.16 | 0.12 | 0.01 | 0.485 | F 90% |
| 130 | 19.13 to 19.29 | 0.11 | 0.01 | 0.481 | F 89% |
| 131 | 19.25 to 19.39 | 0.03 | 0.01 | 0.476 | F 86% |
| 132 | 19.44 to 19.49 | 0.03 | 0.00 | 0.472 | F 86% |
| 133 | 19.47 to 19.61 | 0.04 | 0.01 | 0.469 | F 86% |
| 134 | 19.57 to 19.68 | 0.04 | 0.01 | 0.466 | F 86% |
| 135 | 19.65 to 19.72 | 0.05 | 0.01 | 0.464 | F 86% |
| 136 | 19.70 to 19.81 | 0.05 | 0.01 | 0.461 | F 86% |
| 137 | 19.88 to 20.08 | 0.02 | 0.01 | 0.455 | F 94% |
| 138 | 20.32 to 20.62 | −0.01 | 0.00 | 0.439 | F 86% |
| 139 | 20.67 to 20.90 | −0.01 | 0.00 | 0.430 | F 93% |
| 140 | 21.08 to 21.17 | 0.05 | 0.00 | 0.417 | F 89% |
| 141 | 21.15 to 21.31 | 0.05 | 0.00 | 0.413 | F 84% |
| 142 | 21.52 to 21.89 | 0.08 | 0.00 | 0.401 | F 88% |
| 143 | 21.97 to 22.11 | −0.01 | 0.00 | 0.389 | F 78% |
| 144 | 22.79 to 22.85 | 0.05 | 0.00 | 0.365 | F 96% |

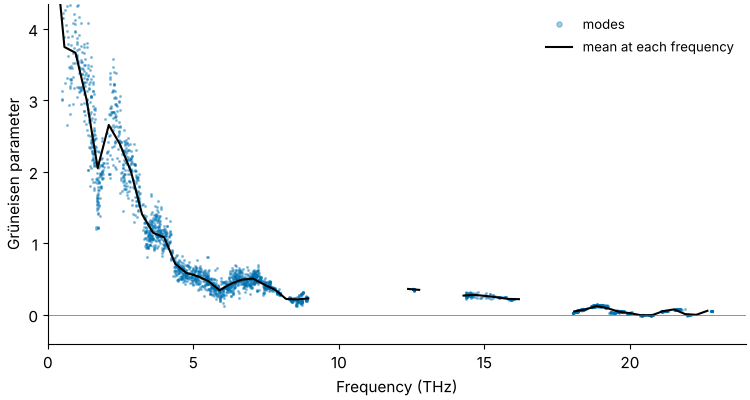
The volume Grüneisen parameters of 2,500 modes of ordering F1-3 picked at random from the mesh, of which 7 lie outside the plot. A positive one softens as the crystal swells. Modes with a negative one hold 1.0% of the heat capacity at 300 K.

#### Expansion to first order

Warming at a fixed cell builds up a thermal pressure, positive in compression, whose slope with temperature is Σ c·γᵢ/V over the modes, where c is a mode's heat capacity. Letting the cell yield turns that into α = S·Σ c·γ/V. At 300 K, Cv = 2.4702 k per atom and V = 14.092 Å³ per atom, so Cv/V = 2.4200 MPa/K.

| Direction | γ, weighted by heat capacity | Thermal pressure's slope (MPa/K) | α (10⁻⁶/K) |
| --- | --- | --- | --- |
| xx | 0.973 | 2.356 | 42.00 |
| yy | 0.940 | 2.275 | 47.71 |
| zz | 1.093 | 2.645 | 98.12 |
| yz | 0.080 | 0.194 | 57.19 |
| xz | 0.054 | 0.130 | 38.27 |
| xy | −0.040 | −0.098 | 13.86 |

The first three add up to a volume coefficient of 187.8×10⁻⁶/K, and the shears are engineering strains. The tensor's principal values are 33.9, 37.4, 116.6×10⁻⁶/K. Zero-point motion alone swells the static cell by 1.59% in volume. The heat capacity at constant pressure adds T·V·α·C·α, which is 0.1475 k per atom at 300 K.

| T (K) | γ = αBV/Cv | α along a (10⁻⁶/K) | along b | along c | α volume | Volume over the static one (%) | Cp (J/(K mol of atoms)) |
| --- | --- | --- | --- | --- | --- | --- | --- |
| 30 | 2.684 | 18.91 | 12.01 | 33.21 | 68.54 | 1.671 | 2.911 |
| 40 | 2.356 | 25.14 | 16.01 | 44.24 | 91.43 | 1.751 | 4.439 |
| 50 | 2.094 | 30.05 | 19.36 | 52.55 | 109.26 | 1.852 | 5.986 |
| 75 | 1.688 | 38.28 | 25.37 | 65.90 | 138.82 | 2.166 | 9.489 |
| 100 | 1.485 | 43.02 | 29.08 | 73.31 | 155.75 | 2.536 | 12.176 |
| 125 | 1.363 | 45.93 | 31.50 | 77.71 | 166.09 | 2.939 | 14.213 |
| 150 | 1.279 | 47.85 | 33.17 | 80.48 | 172.82 | 3.363 | 15.844 |
| 200 | 1.162 | 50.17 | 35.30 | 83.64 | 180.78 | 4.249 | 18.392 |
| 250 | 1.087 | 51.48 | 36.56 | 85.30 | 185.16 | 5.165 | 20.305 |
| 300 | 1.037 | 52.30 | 37.36 | 86.29 | 187.83 | 6.098 | 21.764 |

Under 30 K the mesh is too coarse for the few modes that count. By 350 K the strain from warming has passed 1.7% in the mean or 3% in one direction, and a theory of first order gives no value.

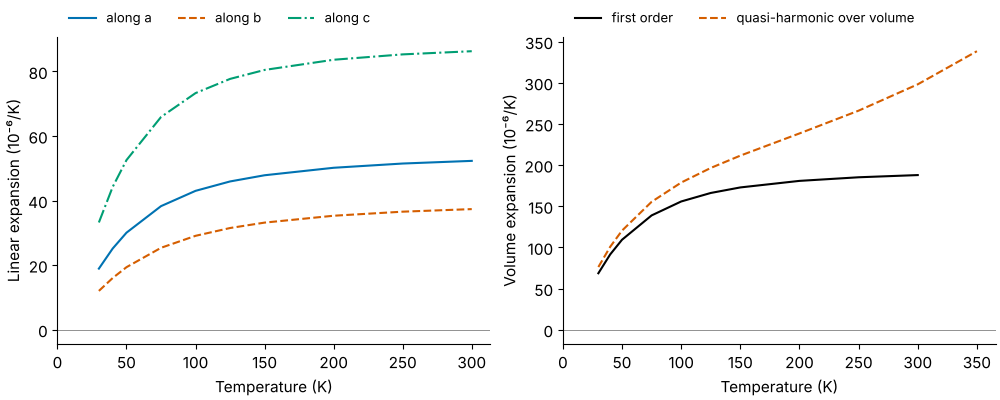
The coefficients of thermal expansion of ordering F1-3, along the conventional cell's axes to first order (left) and of its volume (right). The first-order curves end before the strain from warming passes 1.7% in the mean or 3% in one direction. The quasi-harmonic curve ends where its least free energy leaves the volumes in the fit, or at 1,000 K.

#### The quasi-harmonic approximation over volume

At each of these volumes the cell's shape and the atoms were relaxed in the static potential, and the phonons were calculated again. Energies are in meV per atom, the static one being measured from the static minimum.

| Change (%) | Volume (Å³/atom) | Static energy | Static pressure (GPa) | Lowest mode (THz) | Mean (THz) | Phonons' free energy at 0 K | 300 K | 600 K | 900 K | In the fit |
| --- | --- | --- | --- | --- | --- | --- | --- | --- | --- | --- |
| −3.5 | 13.599 | 0.83 | 0.579 | 0.13i | 8.668 | 53.77 | 10.66 | −99.73 | −247.89 | yes |
| −2.0 | 13.811 | 0.26 | 0.302 | 0.17i | 8.615 | 53.45 | 9.54 | −101.89 | −251.11 | yes |
| −1.0 | 13.951 | 0.06 | 0.142 | 0.18i | 8.582 | 53.24 | 8.80 | −103.32 | −253.23 | yes |
| 0.0 | 14.092 | 0.00 | 0.000 | 0.18i | 8.551 | 53.05 | 8.09 | −104.71 | −255.31 | yes |
| 1.0 | 14.233 | 0.06 | −0.125 | 0.22i | 8.522 | 52.87 | 7.38 | −106.08 | −257.36 | yes |
| 2.0 | 14.374 | 0.22 | −0.235 | 0.23i | 8.495 | 52.70 | 6.70 | −107.39 | −259.30 | yes |
| 3.5 | 14.586 | 0.62 | −0.376 | 0.24i | 8.458 | 52.47 | 5.73 | −109.29 | −262.13 | yes |
| 5.0 | 14.797 | 1.20 | −0.490 | 0.25i | 8.425 | 52.27 | 4.81 | −111.08 | −264.80 | yes |
| 7.0 | 15.079 | 2.17 | −0.609 | 0.29i | 8.386 | 52.02 | 3.62 | −113.41 | −268.27 | yes |
| 9.5 | 15.431 | 3.63 | −0.712 | 0.30i | 8.344 | 51.76 | 2.20 | −116.19 | −272.42 | yes |

Modes that are imaginary or under 0.1 THz are left out of the sums, and take their entropy with them. So the fit uses the longest run of volumes round the static one in which a real lowest mode keeps a third of its frequency, the share that is left out changes by under 0.05%, the cell relaxed, and the results lie on smooth curves.

The static energy is fitted by a third-order Birch–Murnaghan curve, which gives the calculated pressures within 0.01 GPa, and the phonons' free energy by a parabola, which misses it at 300 K by at most 0.018 meV per atom. Their sum F is least at the equilibrium volume. There B = V·∂²F/∂V², α = (∂s/∂V)/B with s the entropy, and Cp = Cv + T·V·B·α².

| T (K) | Volume (Å³/atom) | B (GPa) | α volume (10⁻⁶/K) | The same to first order | Cp (J/(K mol of atoms)) |
| --- | --- | --- | --- | --- | --- |
| 0 | 14.3173 | 12.4 | 0.0 | 0.0 | 0.000 |
| 50 | 14.3594 | 11.9 | 120.4 | 109.3 | 6.150 |
| 75 | 14.4094 | 11.5 | 155.3 | 138.8 | 9.655 |
| 100 | 14.4698 | 11.0 | 178.7 | 155.7 | 12.342 |
| 125 | 14.5381 | 10.5 | 196.5 | 166.1 | 14.384 |
| 150 | 14.6127 | 10.0 | 211.5 | 172.8 | 16.032 |
| 200 | 14.7780 | 9.0 | 238.4 | 180.8 | 18.642 |
| 250 | 14.9654 | 7.9 | 266.1 | 185.2 | 20.661 |
| 300 | 15.1774 | 6.9 | 298.1 | 187.8 | 22.283 |
| 350 | 15.4202 | 5.8 | 338.3 | none | 23.652 |

By 400 K the least free energy has left the volumes in the fit, and no value is given.

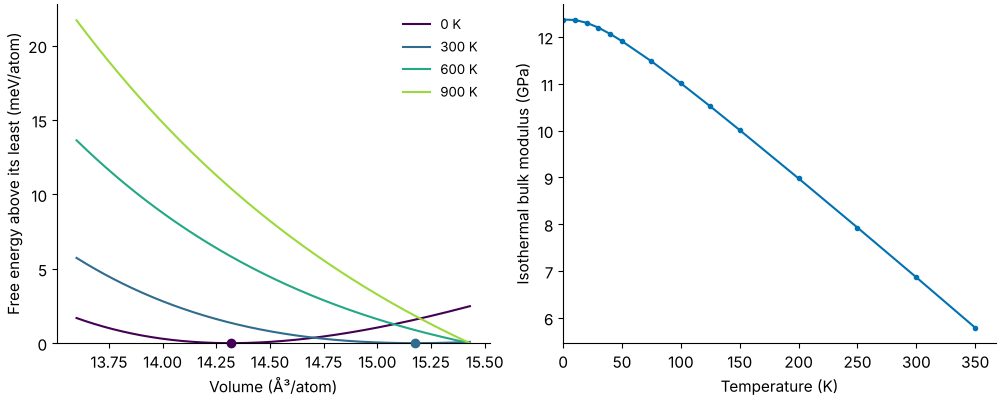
The fitted quasi-harmonic free energy of ordering F1-3 against volume, each curve measured from its own lowest value, with a dot on each minimum that lies inside the range (left). The bulk modulus is the curvature at the minimum (right).

#### Error bars

The first-order calculation was repeated with a supercell of 1344 atoms, a mesh of 6×6×4 and strains of ±1.0%. Its lowest mode is 0.32i THz. At 300 K the two runs give the following.

| Run | α along a (10⁻⁶/K) | along b | along c | α volume | γ = αBV/Cv | Static B (GPa) | Cp (J/(K mol of atoms)) | Entropy (J/(K mol of atoms)) |
| --- | --- | --- | --- | --- | --- | --- | --- | --- |
| Main | 52.30 | 37.36 | 86.29 | 187.83 | 1.04 | 13.36 | 21.76 | 27.85 |
| Repeated | 52.29 | 37.34 | 87.62 | 189.09 | 1.05 | 13.39 | 21.78 | 27.84 |

The fit over volume was repeated without an outer volume.

| Fit | B (GPa) | α volume (10⁻⁶/K) |
| --- | --- | --- |
| All volumes | 6.86 | 298.10 |
| Without the smallest | 6.94 | 294.70 |

The potential was tested against r²SCAN+rVV10 in a cell of 48 atoms of ordering F1-3, at rest and with every atom moved at random by about 0.06 Å along each axis, one way and then the opposite way. The part of the forces that changes sign is harmonic, and the part that keeps its sign is anharmonic.

| Part | DFT's rms force (eV/Å) | The potential's over DFT's, by least squares | Rms miss |
| --- | --- | --- | --- |
| Harmonic | 1.9369 | 0.98 | 4% |
| Anharmonic | 0.6545 | 0.96 | 4% |

Scaling each set of constants to match DFT gives a further row. The expansion goes as the cubic constants over the square of the harmonic ones, γ as their plain ratio, B as the harmonic ones, and the entropy as −1.5R times their logarithm.

| Value | Source | Arithmetic | Change |
| --- | --- | --- | --- |
| Volume expansion, first order (10⁻⁶/K) | supercell, mesh and strain | 189.09 − 187.83 | 1.26 |
| Volume expansion, first order (10⁻⁶/K) | the two theories | 298.10 − 187.83 | 110.27 |
| Volume expansion, first order (10⁻⁶/K) | the overall force ratio to DFT | 187.83 × (0.98²/0.96 − 1) | 0.08 |
| Volume expansion, quasi-harmonic over volume (10⁻⁶/K) | the two theories | 187.83 − 298.10 | −110.27 |
| Volume expansion, quasi-harmonic over volume (10⁻⁶/K) | the fit's range | 294.70 − 298.10 | −3.40 |
| Volume expansion, quasi-harmonic over volume (10⁻⁶/K) | the overall force ratio to DFT | 298.10 × (0.98²/0.96 − 1) | 0.12 |
| Grüneisen parameter, αBV/Cv | supercell, mesh and strain | 1.05 − 1.04 | 0.01 |
| Grüneisen parameter, αBV/Cv | the two theories | 110.27 × 0.0055, which is BV/Cv in 10⁶ K | 0.61 |
| Grüneisen parameter, αBV/Cv | the overall force ratio to DFT | 1.04 × (0.98/0.96 − 1) | 0.02 |
| Cp (J/(K mol of atoms)) | supercell, mesh and strain | 21.78 − 21.76 | 0.02 |
| Cp (J/(K mol of atoms)) | the expansion's bar | 2 × 110.28/187.83 × 1.23, which is Cp − Cv | 1.44 |
| Vibrational entropy (J/(K mol of atoms)) | supercell, mesh and strain | 27.84 − 27.85 | −0.01 |
| Vibrational entropy (J/(K mol of atoms)) | the overall force ratio to DFT | 1.5R × ln 0.98 | −0.25 |
| Static bulk modulus (GPa) | supercell, mesh and strain | 13.39 − 13.36 | 0.03 |
| Static bulk modulus (GPa) | the overall force ratio to DFT | 13.36 × (1/0.98 − 1) | 0.27 |
| Bulk modulus, quasi-harmonic over volume (GPa) | the fit's range | 6.94 − 6.86 | 0.08 |
| Bulk modulus, quasi-harmonic over volume (GPa) | the overall force ratio to DFT | 6.86 × (1/0.98 − 1) | 0.14 |

A value's bar is the root of the sum of the squares of its changes, and at least one in the last place that is printed.

### Ordering F1-1

The ordering (P1, 48 atoms) was taken from DFT and relaxed again in the learned potential, since phonons need a structure at rest in the forces that are used. Its volume went from 13.669 to 14.096 Å³ per atom, a change of 3.1%, and the furthest that an atom moved within the cell was 0.107 Å. The conventional cell is then a = 8.609, b = 8.610 and c = 10.000 Å, with α = 95.0°, β = 95.0° and γ = 112.5°.

The force constants come from moving each of the 48 atoms of the primitive cell by ±0.02 Å along three axes, in a supercell of 3360 atoms whose shortest repeat is 37.7 Å. On a mesh of 8×8×6 wave vectors, which avoids Γ, the frequencies reach 23.03 THz and average 8.56 THz. As interpolated, the lowest is imaginary, at 0.20i THz, and the 0.01% of the modes that are imaginary or under 0.1 THz are left out of every sum.

The softest interpolated modes were calculated again in supercells that hold their wave vectors, which are given in the conventional cell's reciprocal axes.

| q | Atoms in the supercell | Lowest mode as interpolated (THz) | Calculated directly (THz) |
| --- | --- | --- | --- |
| (−1/14, −1/14, 1/14) | 672 | 0.19i | 0.23 |
| (0, 1/8, 0) | 384 | 0.23i | 0.22 |

The mesh's modes are spread as follows, per atom of the crystal. Each mode is divided among the elements by their shares of its kinetic energy.

| Frequency (THz) | All | F | Sb | Ta | Bi |
| --- | --- | --- | --- | --- | --- |
| 0.00 to 0.77 | 0.0238 | 0.0077 | 0.0012 | 0.0019 | 0.0129 |
| 0.77 to 1.54 | 0.1840 | 0.0607 | 0.0086 | 0.0141 | 0.1006 |
| 1.54 to 2.30 | 0.1800 | 0.0910 | 0.0102 | 0.0116 | 0.0672 |
| 2.30 to 3.07 | 0.2007 | 0.1786 | 0.0015 | 0.0025 | 0.0182 |
| 3.07 to 3.84 | 0.2406 | 0.1805 | 0.0044 | 0.0080 | 0.0477 |
| 3.84 to 4.61 | 0.2015 | 0.1684 | 0.0050 | 0.0050 | 0.0230 |
| 4.61 to 5.38 | 0.2137 | 0.1948 | 0.0023 | 0.0027 | 0.0139 |
| 5.38 to 6.14 | 0.2464 | 0.2236 | 0.0012 | 0.0025 | 0.0191 |
| 6.14 to 6.91 | 0.2157 | 0.1977 | 0.0021 | 0.0022 | 0.0137 |
| 6.91 to 7.68 | 0.2460 | 0.2303 | 0.0015 | 0.0025 | 0.0118 |
| 7.68 to 8.45 | 0.1000 | 0.0913 | 0.0033 | 0.0010 | 0.0044 |
| 8.45 to 9.21 | 0.0953 | 0.0843 | 0.0094 | 0.0006 | 0.0010 |
| 9.21 to 9.98 | 0.0188 | 0.0183 | 0.0004 | 0.0000 | 0.0000 |
| 11.52 to 12.29 | 0.0208 | 0.0208 | 0.0000 | 0.0000 | 0.0000 |
| 12.29 to 13.05 | 0.0208 | 0.0207 | 0.0000 | 0.0000 | 0.0001 |
| 13.82 to 14.59 | 0.0413 | 0.0408 | 0.0000 | 0.0000 | 0.0005 |
| 14.59 to 15.36 | 0.0496 | 0.0488 | 0.0001 | 0.0001 | 0.0005 |
| 15.36 to 16.13 | 0.0135 | 0.0132 | 0.0000 | 0.0000 | 0.0002 |
| 16.13 to 16.89 | 0.0206 | 0.0201 | 0.0003 | 0.0001 | 0.0001 |
| 17.66 to 18.43 | 0.1206 | 0.1175 | 0.0000 | 0.0000 | 0.0030 |
| 18.43 to 19.20 | 0.2456 | 0.2280 | 0.0000 | 0.0001 | 0.0174 |
| 19.20 to 19.96 | 0.1343 | 0.1156 | 0.0002 | 0.0002 | 0.0184 |
| 19.96 to 20.73 | 0.0382 | 0.0341 | 0.0008 | 0.0026 | 0.0007 |
| 20.73 to 21.50 | 0.0655 | 0.0585 | 0.0050 | 0.0018 | 0.0002 |
| 21.50 to 22.27 | 0.0417 | 0.0346 | 0.0048 | 0.0022 | 0.0001 |
| 22.27 to 23.04 | 0.0208 | 0.0200 | 0.0001 | 0.0007 | 0.0000 |

#### Heat capacity and entropy

With x = hν/kT, a mode adds k·x²eˣ/(eˣ − 1)² to the heat capacity, k[x/(eˣ − 1) − ln(1 − e⁻ˣ)] to the entropy, and hν/2 + kT ln(1 − e⁻ˣ) to the free energy. These are averaged over the mesh, and given per atom. The mean square frequency is 116.31 THz², which corresponds to a Debye temperature of (h/k)·√(5⟨ν²⟩/3) = 668 K.

| T (K) | Free energy (meV) | Energy (meV) | Entropy (k) | Cv (k) | Cv (J/(g K)) |
| --- | --- | --- | --- | --- | --- |
| 0 | 53.10 | 53.10 | 0.0000 | 0.0000 | 0.0000 |
| 30 | 52.96 | 53.43 | 0.1820 | 0.3472 | 0.0598 |
| 40 | 52.75 | 53.80 | 0.3065 | 0.5278 | 0.0909 |
| 50 | 52.42 | 54.34 | 0.4439 | 0.7099 | 0.1223 |
| 75 | 51.07 | 56.32 | 0.8122 | 1.1192 | 0.1928 |
| 100 | 48.93 | 59.08 | 1.1788 | 1.4287 | 0.2461 |
| 125 | 46.01 | 62.42 | 1.5236 | 1.6596 | 0.2859 |
| 150 | 42.38 | 66.20 | 1.8428 | 1.8416 | 0.3173 |
| 200 | 33.18 | 74.77 | 2.4129 | 2.1198 | 0.3652 |
| 250 | 21.69 | 84.36 | 2.9088 | 2.3217 | 0.4000 |
| 300 | 8.20 | 94.70 | 3.3459 | 2.4694 | 0.4254 |
| 350 | −7.07 | 105.58 | 3.7351 | 2.5779 | 0.4441 |
| 400 | −23.93 | 116.87 | 4.0848 | 2.6584 | 0.4580 |
| 450 | −42.22 | 128.46 | 4.4016 | 2.7191 | 0.4685 |
| 500 | −61.82 | 140.28 | 4.6906 | 2.7657 | 0.4765 |
| 600 | −104.50 | 164.42 | 5.2011 | 2.8307 | 0.4877 |
| 700 | −151.26 | 189.00 | 5.6408 | 2.8725 | 0.4949 |
| 800 | −201.56 | 213.88 | 6.0263 | 2.9007 | 0.4997 |
| 900 | −255.00 | 238.97 | 6.3692 | 2.9206 | 0.5032 |
| 1000 | −311.23 | 264.21 | 6.6777 | 2.9351 | 0.5057 |

#### Stiffness

The cell was strained by ±0.6% in each of the six Voigt directions, with shears as engineering strains, and its atoms were relaxed each time. x, y and z are the Cartesian axes in which the conventional cell's unit vectors are a = (1.000, 0.000, 0.000), b = (−0.382, 0.924, 0.000), c = (−0.087, −0.130, 0.988). Stresses are in GPa, and positive in tension.

| Strain | xx | yy | zz | yz | xz | xy | Energy (meV/atom) | Largest shift (Å) |
| --- | --- | --- | --- | --- | --- | --- | --- | --- |
| +xx | 0.218 | 0.028 | 0.030 | 0.001 | −0.011 | 0.000 | 0.059 | 0.020 |
| −xx | −0.251 | −0.032 | −0.035 | −0.001 | 0.012 | −0.001 | 0.065 | 0.020 |
| +yy | 0.027 | 0.206 | 0.026 | −0.012 | 0.004 | −0.013 | 0.056 | 0.023 |
| −yy | −0.033 | −0.236 | −0.031 | 0.013 | −0.004 | 0.015 | 0.061 | 0.022 |
| +zz | 0.031 | 0.027 | 0.142 | −0.020 | −0.013 | −0.006 | 0.038 | 0.013 |
| −zz | −0.034 | −0.030 | −0.158 | 0.021 | 0.015 | 0.007 | 0.041 | 0.013 |
| +yz | 0.000 | −0.014 | −0.022 | 0.070 | −0.007 | 0.000 | 0.018 | 0.012 |
| −yz | −0.002 | 0.011 | 0.019 | −0.069 | 0.007 | 0.000 | 0.018 | 0.012 |
| +xz | −0.013 | 0.003 | −0.016 | −0.007 | 0.075 | −0.005 | 0.019 | 0.011 |
| −xz | 0.010 | −0.005 | 0.012 | 0.007 | −0.075 | 0.005 | 0.019 | 0.011 |
| +xy | −0.002 | −0.017 | −0.007 | 0.000 | −0.005 | 0.085 | 0.022 | 0.009 |
| −xy | −0.002 | 0.012 | 0.006 | 0.000 | 0.005 | −0.084 | 0.022 | 0.009 |

Each column of the stiffness is the difference between two such stresses over 0.012. So C₁₁ = (0.218 − (−0.251))/0.012 = 39.0 GPa. Making the matrix symmetric and giving it the relaxed structure's symmetry changes no entry by more than 0.1 GPa.

| C (GPa) | xx | yy | zz | yz | xz | xy |
| --- | --- | --- | --- | --- | --- | --- |
| xx | 39.0 | 5.0 | 5.4 | 0.2 | −1.9 | 0.0 |
| yy | 5.0 | 36.9 | 4.7 | −2.1 | 0.7 | −2.4 |
| zz | 5.4 | 4.7 | 25.0 | −3.4 | −2.3 | −1.1 |
| yz | 0.2 | −2.1 | −3.4 | 11.6 | −1.2 | 0.0 |
| xz | −1.9 | 0.7 | −2.3 | −1.2 | 12.5 | −0.8 |
| xy | 0.0 | −2.4 | −1.1 | 0.0 | −0.8 | 14.1 |

Its least eigenvalue is 9.5 GPa, so it resists every strain. Its inverse is the compliance S, and one over the sum of S's upper left nine entries is the static bulk modulus under even pressure, 13.4 GPa.

#### Grüneisen parameters

The force constants were calculated again in each of the twelve strained cells. A mode with eigenvector e and angular frequency ω then has γᵢ = −⟨e|∂D/∂εᵢ|e⟩/(2ω²) = −∂ln ω/∂εᵢ, where D is the dynamical matrix, and its volume parameter is the mean of γ along x, y and z. The optical modes at Γ are these. Modes within 0.005 THz share their mean. No separate long-range electric term is added to the phonons, so the splitting of longitudinal from transverse optical modes is missing at Γ and rough near it.

| Mode | THz | Mostly | γ xx | γ yy | γ zz | γ volume |
| --- | --- | --- | --- | --- | --- | --- |
| 4 | 1.04 | Bi 54% | 1.36 | 2.70 | 4.75 | 2.93 |
| 5 | 1.05 | Bi 56% | 2.51 | 2.11 | 5.47 | 3.36 |
| 6 | 1.24 | F 50% | 4.04 | 4.34 | 2.10 | 3.49 |
| 7 | 1.40 | Bi 62% | 2.06 | 1.99 | 8.05 | 4.03 |
| 8 | 1.48 | Bi 68% | 1.48 | 2.03 | 3.07 | 2.20 |
| 9 | 1.53 | Bi 69% | 1.86 | 1.87 | 1.61 | 1.78 |
| 10 | 1.56 | Bi 44% | 1.93 | 2.45 | 4.08 | 2.82 |
| 11 | 1.63 | Bi 52% | 2.49 | 2.95 | 2.28 | 2.58 |
| 12 | 1.66 | Bi 74% | 1.27 | 1.68 | 1.26 | 1.41 |
| 13 | 1.70 | Bi 52% | 1.57 | 1.41 | 4.53 | 2.50 |
| 14 | 1.79 | Bi 52% | 1.11 | 1.31 | 1.68 | 1.37 |
| 15 | 1.83 | Bi 57% | 1.36 | 1.25 | 2.07 | 1.56 |
| 16 | 1.93 | F 52% | 1.86 | 2.25 | 2.75 | 2.29 |
| 17 | 2.06 | F 82% | 1.42 | 1.95 | 3.51 | 2.30 |
| 18 | 2.07 | F 77% | 2.83 | 1.88 | 3.93 | 2.88 |
| 19 | 2.21 | F 94% | 1.80 | 3.25 | 4.87 | 3.31 |
| 20 | 2.25 | F 95% | 2.52 | 2.65 | 5.11 | 3.43 |
| 21 | 2.28 | F 94% | 3.05 | 2.66 | 3.05 | 2.92 |
| 22 | 2.51 | F 98% | 1.67 | 2.02 | 3.75 | 2.48 |
| 23 | 2.57 | F 97% | 1.45 | 2.58 | 3.08 | 2.37 |
| 24 | 2.61 | F 88% | 1.44 | 0.71 | 2.41 | 1.52 |
| 25 | 2.75 | F 84% | 1.99 | 2.60 | 1.78 | 2.12 |
| 26 | 2.81 | F 98% | 1.67 | 1.16 | 3.06 | 1.96 |
| 27 | 2.88 | F 84% | 2.62 | 2.28 | 0.87 | 1.92 |
| 28 | 2.98 | F 80% | 1.78 | 1.96 | 1.67 | 1.80 |
| 29 | 3.01 | F 82% | 1.76 | 2.08 | 1.82 | 1.89 |
| 30 | 3.16 | F 75% | 2.24 | 1.54 | 1.24 | 1.67 |
| 31 | 3.35 | F 61% | 0.78 | 0.83 | 1.12 | 0.91 |
| 32 | 3.41 | F 88% | 1.40 | 0.98 | 1.33 | 1.24 |
| 33 | 3.54 | F 67% | 1.18 | 1.30 | 0.84 | 1.11 |
| 34 | 3.61 | F 66% | 1.27 | 1.12 | 0.66 | 1.02 |
| 35 | 3.62 | F 73% | 1.31 | 1.19 | 0.55 | 1.02 |
| 36 | 3.66 | F 69% | 1.30 | 1.11 | 0.59 | 1.00 |
| 37 | 3.71 | F 76% | 1.42 | 0.75 | 1.06 | 1.08 |
| 38 | 3.81 | F 71% | 1.00 | 1.31 | 0.79 | 1.03 |
| 39 | 3.85 | F 81% | 1.01 | 1.58 | 0.84 | 1.14 |
| 40 | 3.91 | F 83% | 1.37 | 1.21 | 1.18 | 1.25 |
| 41 | 3.96 | F 62% | 1.52 | 1.03 | 0.71 | 1.09 |
| 42 | 4.01 | F 96% | 1.06 | 1.11 | 1.36 | 1.18 |
| 43 | 4.03 | F 86% | 1.45 | 1.19 | 1.06 | 1.23 |
| 44 | 4.14 | F 83% | 0.95 | 1.03 | 0.87 | 0.95 |
| 45 | 4.23 | F 90% | 0.84 | 1.10 | 0.93 | 0.96 |
| 46 | 4.34 | F 94% | 0.68 | 0.71 | 1.07 | 0.82 |
| 47 | 4.36 | F 92% | 0.48 | 0.91 | 0.43 | 0.61 |
| 48 | 4.47 | F 94% | 0.85 | 1.21 | 0.86 | 0.98 |
| 49 | 4.53 | F 87% | 0.28 | 0.46 | 0.84 | 0.53 |
| 50 | 4.54 | F 90% | 0.83 | 0.59 | 0.93 | 0.78 |
| 51 | 4.60 | F 84% | 0.70 | 0.65 | 0.75 | 0.70 |
| 52 | 4.75 | F 85% | 0.38 | 0.37 | 0.47 | 0.41 |
| 53 | 4.88 | F 87% | 0.57 | 0.33 | 0.24 | 0.38 |
| 54 | 4.89 | F 89% | 0.68 | 0.48 | 0.79 | 0.65 |
| 55 | 4.98 | F 90% | 0.66 | 0.47 | 1.54 | 0.89 |
| 56 | 5.01 | F 88% | 0.18 | 0.49 | 0.52 | 0.40 |
| 57 | 5.15 | F 90% | 0.64 | 0.40 | 0.60 | 0.54 |
| 58 | 5.15 | F 93% | 0.64 | 0.40 | 0.60 | 0.54 |
| 59 | 5.20 | F 94% | 0.47 | 0.71 | 0.58 | 0.58 |
| 60 | 5.34 | F 93% | 1.07 | 0.53 | 0.41 | 0.67 |
| 61 | 5.44 | F 92% | 0.38 | 0.32 | 0.55 | 0.42 |
| 62 | 5.50 | F 95% | 0.45 | 0.60 | 0.56 | 0.54 |
| 63 | 5.52 | F 90% | 0.31 | 0.14 | 0.82 | 0.42 |
| 64 | 5.56 | F 96% | 0.60 | 0.41 | 0.52 | 0.51 |
| 65 | 5.59 | F 88% | 0.56 | 0.74 | 0.44 | 0.58 |
| 66 | 5.62 | F 90% | 0.57 | 0.22 | 0.51 | 0.43 |
| 67 | 5.65 | F 93% | 1.01 | 0.82 | 0.34 | 0.72 |
| 68 | 5.74 | F 86% | 0.23 | 0.45 | 0.26 | 0.31 |
| 69 | 5.79 | F 92% | 0.12 | 0.19 | 0.37 | 0.22 |
| 70 | 5.94 | F 85% | 0.24 | −0.07 | 0.31 | 0.16 |
| 71 | 5.98 | F 88% | 0.32 | 0.32 | 0.39 | 0.34 |
| 72 | 6.08 | F 85% | 0.57 | 0.27 | 0.25 | 0.37 |
| 73 | 6.09 | F 87% | 0.48 | 0.46 | 0.25 | 0.40 |
| 74 | 6.16 | F 87% | 0.23 | 0.30 | 0.43 | 0.32 |
| 75 | 6.19 | F 95% | 0.55 | 0.95 | 0.42 | 0.64 |
| 76 | 6.31 | F 91% | 0.49 | 0.40 | 0.40 | 0.43 |
| 77 | 6.44 | F 92% | 0.35 | 0.30 | 0.32 | 0.32 |
| 78 | 6.47 | F 91% | 0.36 | 0.19 | 0.27 | 0.27 |
| 79 | 6.54 | F 91% | 0.29 | 0.29 | 0.37 | 0.32 |
| 80 | 6.64 | F 96% | 0.35 | 0.27 | 0.27 | 0.30 |
| 81 | 6.86 | F 94% | 0.69 | 0.47 | 0.40 | 0.52 |
| 82 | 6.90 | F 92% | 0.34 | 0.27 | 0.63 | 0.41 |
| 83 | 6.95 | F 96% | 0.80 | 0.52 | 0.46 | 0.59 |
| 84 | 6.99 | F 93% | 0.46 | 0.61 | 0.40 | 0.49 |
| 85 | 7.08 | F 95% | 0.62 | 0.46 | 0.71 | 0.59 |
| 86 | 7.20 | F 94% | 0.56 | 0.62 | 0.33 | 0.50 |
| 87 | 7.21 | F 92% | 0.44 | 0.47 | 0.23 | 0.38 |
| 88 | 7.24 | F 91% | 0.46 | 0.62 | 0.46 | 0.51 |
| 89 | 7.31 | F 94% | 0.48 | 0.48 | 0.54 | 0.50 |
| 90 | 7.37 | F 95% | 0.37 | 0.30 | 0.55 | 0.40 |
| 91 | 7.38 | F 97% | 0.59 | 0.39 | 0.51 | 0.50 |
| 92 | 7.54 | F 95% | 0.44 | 0.47 | 0.52 | 0.48 |
| 93 | 7.61 | F 95% | 0.21 | 0.35 | 0.43 | 0.33 |
| 94 | 7.63 | F 97% | 0.45 | 0.35 | 0.42 | 0.41 |
| 95 | 7.71 | F 95% | 0.25 | 0.31 | 0.50 | 0.35 |
| 96 | 7.80 | F 86% | 0.40 | 0.36 | 0.31 | 0.36 |
| 97 | 7.88 | F 97% | 0.36 | 0.31 | 0.54 | 0.41 |
| 98 | 8.03 | F 94% | 0.34 | 0.29 | 0.23 | 0.28 |
| 99 | 8.39 | F 78% | 0.27 | 0.23 | 0.17 | 0.23 |
| 100 | 8.52 | F 88% | 0.31 | 0.22 | 0.29 | 0.27 |
| 101 | 8.63 | F 99% | 0.13 | 0.23 | 0.29 | 0.22 |
| 102 | 8.73 | F 99% | 0.14 | 0.33 | 0.47 | 0.32 |
| 103 | 8.81 | F 72% | 0.15 | 0.13 | 0.10 | 0.13 |
| 104 | 9.21 | F 98% | 0.21 | −0.02 | 0.26 | 0.15 |
| 105 | 12.17 | F 100% | 0.64 | 0.54 | 0.10 | 0.43 |
| 106 | 12.94 | F 99% | 0.65 | 0.29 | 0.05 | 0.33 |
| 107 | 14.14 | F 99% | 0.25 | 0.61 | 0.09 | 0.32 |
| 108 | 14.17 | F 99% | 0.79 | 0.26 | 0.03 | 0.36 |
| 109 | 14.74 | F 99% | 0.31 | 0.33 | 0.05 | 0.23 |
| 110 | 14.84 | F 98% | 0.31 | 0.43 | −0.03 | 0.24 |
| 111 | 15.25 | F 98% | 0.45 | 0.41 | 0.04 | 0.30 |
| 112 | 16.13 | F 97% | 0.35 | 0.19 | −0.04 | 0.16 |
| 113 | 18.02 | F 98% | 0.02 | 0.00 | 0.01 | 0.01 |
| 114 | 18.11 | F 97% | 0.03 | 0.02 | 0.06 | 0.03 |
| 115 | 18.22 | F 98% | 0.06 | 0.06 | 0.05 | 0.06 |
| 116 | 18.23 | F 97% | 0.08 | 0.07 | 0.07 | 0.08 |
| 117 | 18.29 | F 98% | 0.04 | 0.05 | 0.06 | 0.05 |
| 118 | 18.38 | F 98% | 0.08 | 0.06 | 0.10 | 0.08 |
| 119 | 18.68 | F 97% | 0.14 | 0.15 | 0.09 | 0.13 |
| 120 | 18.69 | F 94% | 0.14 | 0.11 | 0.06 | 0.10 |
| 121 | 18.71 | F 93% | 0.13 | 0.13 | 0.08 | 0.11 |
| 122 | 18.72 | F 95% | 0.20 | 0.11 | 0.08 | 0.13 |
| 123 | 18.75 | F 93% | 0.10 | 0.15 | 0.07 | 0.11 |
| 124 | 18.77 | F 94% | 0.10 | 0.20 | 0.08 | 0.12 |
| 125 | 18.79 | F 94% | 0.16 | 0.13 | 0.09 | 0.12 |
| 126 | 18.84 | F 93% | 0.14 | 0.17 | 0.11 | 0.14 |
| 127 | 18.87 | F 91% | 0.18 | 0.12 | 0.10 | 0.13 |
| 128 | 18.98 | F 90% | 0.13 | 0.13 | 0.07 | 0.11 |
| 129 | 19.02 | F 90% | 0.13 | 0.16 | 0.10 | 0.13 |
| 130 | 19.11 | F 91% | 0.10 | 0.22 | 0.12 | 0.15 |
| 131 | 19.24 | F 86% | 0.03 | −0.01 | 0.02 | 0.01 |
| 132 | 19.42 | F 86% | 0.03 | 0.03 | 0.04 | 0.03 |
| 133 | 19.45 | F 86% | 0.03 | 0.02 | 0.02 | 0.02 |
| 134 | 19.51 | F 85% | 0.03 | 0.03 | 0.02 | 0.03 |
| 135 | 19.53 | F 86% | 0.05 | 0.04 | 0.06 | 0.05 |
| 136 | 19.72 | F 86% | 0.05 | 0.02 | 0.03 | 0.03 |
| 137 | 19.95 | F 94% | 0.02 | 0.01 | 0.02 | 0.02 |
| 138 | 20.65 | F 84% | 0.03 | 0.06 | −0.02 | 0.02 |
| 139 | 20.88 | F 94% | 0.03 | 0.05 | 0.02 | 0.03 |
| 140 | 21.08 | F 89% | −0.01 | 0.07 | 0.08 | 0.05 |
| 141 | 21.17 | F 87% | 0.06 | 0.06 | 0.05 | 0.06 |
| 142 | 21.73 | F 88% | 0.05 | 0.03 | 0.06 | 0.05 |
| 143 | 22.01 | F 78% | 0.02 | −0.01 | −0.03 | −0.01 |
| 144 | 22.98 | F 96% | 0.04 | 0.04 | 0.06 | 0.05 |

Over the whole mesh, with the branches numbered by frequency at each wave vector:

| Branch | Range (THz) | Mean γ | Its standard deviation | Heat capacity at 300 K (k) | Mostly |
| --- | --- | --- | --- | --- | --- |
| 1 | 0.20i to 1.00 | 3.89 | 1.12 | 0.989 | Bi 54% |
| 2 | 0.18 to 1.03 | 3.74 | 0.75 | 0.999 | Bi 54% |
| 3 | 0.28 to 1.12 | 4.15 | 0.63 | 0.998 | Bi 53% |
| 4 | 0.82 to 1.21 | 3.41 | 0.33 | 0.998 | Bi 54% |
| 5 | 0.87 to 1.27 | 3.45 | 0.42 | 0.997 | Bi 55% |
| 6 | 1.11 to 1.33 | 3.32 | 0.45 | 0.997 | Bi 53% |
| 7 | 1.20 to 1.42 | 3.16 | 0.48 | 0.996 | Bi 55% |
| 8 | 1.26 to 1.51 | 2.77 | 0.44 | 0.996 | Bi 57% |
| 9 | 1.37 to 1.55 | 2.67 | 0.49 | 0.995 | Bi 58% |
| 10 | 1.43 to 1.60 | 2.65 | 0.41 | 0.995 | Bi 55% |
| 11 | 1.47 to 1.64 | 2.46 | 0.44 | 0.995 | Bi 55% |
| 12 | 1.52 to 1.68 | 2.36 | 0.52 | 0.994 | Bi 54% |
| 13 | 1.61 to 1.72 | 1.80 | 0.34 | 0.994 | Bi 62% |
| 14 | 1.70 to 1.82 | 1.91 | 0.22 | 0.994 | Bi 57% |
| 15 | 1.78 to 1.90 | 1.85 | 0.28 | 0.993 | Bi 41% |
| 16 | 1.85 to 1.96 | 1.96 | 0.25 | 0.992 | F 39% |
| 17 | 2.02 to 2.35 | 2.69 | 0.39 | 0.990 | F 87% |
| 18 | 2.08 to 2.38 | 2.73 | 0.29 | 0.989 | F 88% |
| 19 | 2.20 to 2.42 | 2.65 | 0.37 | 0.989 | F 91% |
| 20 | 2.24 to 2.50 | 2.76 | 0.34 | 0.988 | F 92% |
| 21 | 2.27 to 2.58 | 2.66 | 0.29 | 0.987 | F 91% |
| 22 | 2.46 to 2.72 | 2.01 | 0.24 | 0.986 | F 89% |
| 23 | 2.58 to 2.75 | 2.07 | 0.15 | 0.985 | F 89% |
| 24 | 2.62 to 2.83 | 2.07 | 0.20 | 0.984 | F 90% |
| 25 | 2.68 to 2.94 | 2.03 | 0.19 | 0.984 | F 92% |
| 26 | 2.73 to 3.05 | 1.92 | 0.25 | 0.983 | F 89% |
| 27 | 2.76 to 3.08 | 1.97 | 0.20 | 0.982 | F 88% |
| 28 | 2.80 to 3.13 | 1.79 | 0.19 | 0.981 | F 83% |
| 29 | 3.00 to 3.16 | 1.72 | 0.14 | 0.980 | F 81% |
| 30 | 3.08 to 3.25 | 1.68 | 0.12 | 0.979 | F 83% |
| 31 | 3.18 to 3.41 | 1.16 | 0.21 | 0.977 | F 71% |
| 32 | 3.23 to 3.52 | 1.19 | 0.15 | 0.976 | F 72% |
| 33 | 3.33 to 3.57 | 1.16 | 0.13 | 0.975 | F 73% |
| 34 | 3.37 to 3.62 | 1.20 | 0.16 | 0.974 | F 72% |
| 35 | 3.43 to 3.68 | 1.17 | 0.13 | 0.974 | F 71% |
| 36 | 3.50 to 3.74 | 1.16 | 0.13 | 0.973 | F 74% |
| 37 | 3.51 to 3.78 | 1.19 | 0.16 | 0.972 | F 76% |
| 38 | 3.56 to 3.83 | 1.16 | 0.13 | 0.971 | F 74% |
| 39 | 3.62 to 3.87 | 1.18 | 0.12 | 0.971 | F 76% |
| 40 | 3.68 to 3.97 | 1.18 | 0.11 | 0.970 | F 80% |
| 41 | 3.75 to 4.01 | 1.14 | 0.11 | 0.969 | F 79% |
| 42 | 3.82 to 4.03 | 1.07 | 0.12 | 0.967 | F 77% |
| 43 | 3.93 to 4.07 | 1.07 | 0.09 | 0.966 | F 80% |
| 44 | 4.01 to 4.15 | 1.03 | 0.08 | 0.965 | F 81% |
| 45 | 4.09 to 4.27 | 1.01 | 0.10 | 0.964 | F 81% |
| 46 | 4.23 to 4.36 | 0.85 | 0.10 | 0.962 | F 82% |
| 47 | 4.30 to 4.45 | 0.72 | 0.08 | 0.960 | F 87% |
| 48 | 4.38 to 4.56 | 0.68 | 0.08 | 0.959 | F 92% |
| 49 | 4.44 to 4.64 | 0.60 | 0.06 | 0.957 | F 90% |
| 50 | 4.52 to 4.70 | 0.55 | 0.07 | 0.956 | F 89% |
| 51 | 4.59 to 4.74 | 0.57 | 0.07 | 0.955 | F 91% |
| 52 | 4.66 to 4.84 | 0.53 | 0.07 | 0.953 | F 88% |
| 53 | 4.77 to 4.90 | 0.56 | 0.06 | 0.952 | F 89% |
| 54 | 4.81 to 4.96 | 0.59 | 0.08 | 0.950 | F 91% |
| 55 | 4.87 to 5.03 | 0.60 | 0.09 | 0.949 | F 92% |
| 56 | 5.01 to 5.12 | 0.55 | 0.08 | 0.947 | F 92% |
| 57 | 5.07 to 5.19 | 0.56 | 0.08 | 0.946 | F 93% |
| 58 | 5.13 to 5.26 | 0.53 | 0.07 | 0.944 | F 93% |
| 59 | 5.19 to 5.39 | 0.50 | 0.09 | 0.943 | F 92% |
| 60 | 5.27 to 5.43 | 0.52 | 0.09 | 0.941 | F 92% |
| 61 | 5.34 to 5.49 | 0.53 | 0.09 | 0.940 | F 92% |
| 62 | 5.41 to 5.56 | 0.49 | 0.08 | 0.938 | F 92% |
| 63 | 5.48 to 5.59 | 0.48 | 0.07 | 0.937 | F 92% |
| 64 | 5.53 to 5.73 | 0.45 | 0.10 | 0.935 | F 92% |
| 65 | 5.60 to 5.81 | 0.43 | 0.09 | 0.934 | F 91% |
| 66 | 5.64 to 5.87 | 0.41 | 0.10 | 0.932 | F 91% |
| 67 | 5.68 to 5.91 | 0.41 | 0.09 | 0.931 | F 91% |
| 68 | 5.76 to 5.96 | 0.35 | 0.10 | 0.929 | F 91% |
| 69 | 5.83 to 6.04 | 0.34 | 0.09 | 0.927 | F 90% |
| 70 | 5.94 to 6.10 | 0.33 | 0.08 | 0.926 | F 89% |
| 71 | 5.98 to 6.19 | 0.35 | 0.06 | 0.925 | F 89% |
| 72 | 6.04 to 6.21 | 0.36 | 0.06 | 0.923 | F 90% |
| 73 | 6.10 to 6.29 | 0.40 | 0.07 | 0.922 | F 91% |
| 74 | 6.15 to 6.37 | 0.41 | 0.07 | 0.920 | F 91% |
| 75 | 6.22 to 6.44 | 0.45 | 0.08 | 0.918 | F 91% |
| 76 | 6.31 to 6.50 | 0.42 | 0.06 | 0.917 | F 91% |
| 77 | 6.42 to 6.57 | 0.42 | 0.07 | 0.915 | F 92% |
| 78 | 6.47 to 6.63 | 0.41 | 0.09 | 0.913 | F 91% |
| 79 | 6.56 to 6.73 | 0.45 | 0.08 | 0.910 | F 92% |
| 80 | 6.65 to 6.83 | 0.46 | 0.07 | 0.908 | F 92% |
| 81 | 6.76 to 6.89 | 0.47 | 0.06 | 0.906 | F 93% |
| 82 | 6.82 to 6.95 | 0.47 | 0.06 | 0.905 | F 93% |
| 83 | 6.87 to 7.02 | 0.48 | 0.06 | 0.903 | F 93% |
| 84 | 6.94 to 7.06 | 0.49 | 0.05 | 0.902 | F 93% |
| 85 | 7.00 to 7.16 | 0.49 | 0.06 | 0.900 | F 93% |
| 86 | 7.11 to 7.21 | 0.51 | 0.04 | 0.898 | F 92% |
| 87 | 7.16 to 7.28 | 0.51 | 0.05 | 0.896 | F 92% |
| 88 | 7.24 to 7.33 | 0.54 | 0.05 | 0.894 | F 92% |
| 89 | 7.28 to 7.36 | 0.47 | 0.04 | 0.893 | F 93% |
| 90 | 7.36 to 7.45 | 0.41 | 0.03 | 0.891 | F 95% |
| 91 | 7.39 to 7.51 | 0.45 | 0.02 | 0.889 | F 95% |
| 92 | 7.49 to 7.59 | 0.44 | 0.03 | 0.887 | F 95% |
| 93 | 7.60 to 7.66 | 0.38 | 0.03 | 0.885 | F 95% |
| 94 | 7.64 to 7.71 | 0.37 | 0.04 | 0.883 | F 95% |
| 95 | 7.69 to 7.76 | 0.35 | 0.05 | 0.882 | F 95% |
| 96 | 7.76 to 7.82 | 0.33 | 0.02 | 0.880 | F 86% |
| 97 | 7.86 to 7.91 | 0.40 | 0.01 | 0.877 | F 96% |
| 98 | 8.04 to 8.11 | 0.32 | 0.01 | 0.872 | F 94% |
| 99 | 8.38 to 8.52 | 0.21 | 0.02 | 0.861 | F 79% |
| 100 | 8.51 to 8.60 | 0.26 | 0.02 | 0.858 | F 86% |
| 101 | 8.62 to 8.66 | 0.24 | 0.01 | 0.855 | F 99% |
| 102 | 8.72 to 8.74 | 0.31 | 0.01 | 0.852 | F 99% |
| 103 | 8.80 to 8.94 | 0.13 | 0.01 | 0.848 | F 73% |
| 104 | 9.21 to 9.25 | 0.16 | 0.01 | 0.837 | F 98% |
| 105 | 12.13 to 12.18 | 0.43 | 0.00 | 0.737 | F 100% |
| 106 | 12.94 to 12.98 | 0.32 | 0.00 | 0.708 | F 99% |
| 107 | 14.10 to 14.29 | 0.33 | 0.01 | 0.662 | F 99% |
| 108 | 14.19 to 14.62 | 0.32 | 0.02 | 0.654 | F 99% |
| 109 | 14.73 to 14.95 | 0.23 | 0.01 | 0.639 | F 99% |
| 110 | 14.88 to 15.31 | 0.26 | 0.03 | 0.628 | F 98% |
| 111 | 15.22 to 15.69 | 0.28 | 0.02 | 0.617 | F 98% |
| 112 | 16.11 to 16.42 | 0.16 | 0.00 | 0.586 | F 98% |
| 113 | 18.02 to 18.06 | 0.02 | 0.00 | 0.521 | F 98% |
| 114 | 18.12 to 18.17 | 0.04 | 0.01 | 0.518 | F 98% |
| 115 | 18.17 to 18.24 | 0.06 | 0.00 | 0.515 | F 97% |
| 116 | 18.22 to 18.30 | 0.06 | 0.01 | 0.513 | F 98% |
| 117 | 18.27 to 18.37 | 0.07 | 0.00 | 0.511 | F 97% |
| 118 | 18.33 to 18.49 | 0.08 | 0.01 | 0.509 | F 97% |
| 119 | 18.66 to 18.68 | 0.11 | 0.00 | 0.499 | F 96% |
| 120 | 18.67 to 18.71 | 0.11 | 0.00 | 0.498 | F 95% |
| 121 | 18.68 to 18.72 | 0.11 | 0.01 | 0.498 | F 95% |
| 122 | 18.71 to 18.75 | 0.12 | 0.00 | 0.497 | F 93% |
| 123 | 18.73 to 18.78 | 0.12 | 0.01 | 0.496 | F 93% |
| 124 | 18.76 to 18.81 | 0.12 | 0.01 | 0.495 | F 93% |
| 125 | 18.77 to 18.85 | 0.13 | 0.01 | 0.494 | F 93% |
| 126 | 18.83 to 18.90 | 0.13 | 0.01 | 0.492 | F 92% |
| 127 | 18.87 to 18.99 | 0.13 | 0.01 | 0.490 | F 91% |
| 128 | 18.97 to 19.07 | 0.12 | 0.01 | 0.487 | F 90% |
| 129 | 19.03 to 19.12 | 0.13 | 0.01 | 0.485 | F 90% |
| 130 | 19.10 to 19.28 | 0.12 | 0.02 | 0.481 | F 89% |
| 131 | 19.25 to 19.36 | 0.03 | 0.02 | 0.476 | F 86% |
| 132 | 19.40 to 19.44 | 0.02 | 0.01 | 0.473 | F 86% |
| 133 | 19.43 to 19.52 | 0.04 | 0.01 | 0.471 | F 86% |
| 134 | 19.47 to 19.61 | 0.04 | 0.01 | 0.469 | F 86% |
| 135 | 19.54 to 19.73 | 0.05 | 0.01 | 0.465 | F 86% |
| 136 | 19.72 to 19.94 | 0.05 | 0.01 | 0.461 | F 86% |
| 137 | 19.95 to 20.07 | 0.02 | 0.01 | 0.454 | F 95% |
| 138 | 20.62 to 20.84 | 0.02 | 0.00 | 0.431 | F 84% |
| 139 | 20.88 to 21.00 | 0.03 | 0.00 | 0.423 | F 93% |
| 140 | 21.09 to 21.17 | 0.05 | 0.00 | 0.417 | F 90% |
| 141 | 21.17 to 21.46 | 0.05 | 0.00 | 0.412 | F 85% |
| 142 | 21.73 to 21.95 | 0.05 | 0.01 | 0.395 | F 88% |
| 143 | 22.00 to 22.26 | 0.00 | 0.01 | 0.387 | F 78% |
| 144 | 22.98 to 23.03 | 0.05 | 0.00 | 0.360 | F 96% |

#### Expansion to first order

Warming at a fixed cell builds up a thermal pressure, positive in compression, whose slope with temperature is Σ c·γᵢ/V over the modes, where c is a mode's heat capacity. Letting the cell yield turns that into α = S·Σ c·γ/V. At 300 K, Cv = 2.4694 k per atom and V = 14.096 Å³ per atom, so Cv/V = 2.4187 MPa/K.

| Direction | γ, weighted by heat capacity | Thermal pressure's slope (MPa/K) | α (10⁻⁶/K) |
| --- | --- | --- | --- |
| xx | 0.975 | 2.357 | 42.03 |
| yy | 0.951 | 2.299 | 47.13 |
| zz | 1.093 | 2.643 | 99.32 |
| yz | 0.075 | 0.182 | 56.37 |
| xz | 0.049 | 0.120 | 37.99 |
| xy | −0.032 | −0.077 | 12.30 |

The first three add up to a volume coefficient of 188.5×10⁻⁶/K, and the shears are engineering strains. The tensor's principal values are 33.6, 37.9, 116.9×10⁻⁶/K. Zero-point motion alone swells the static cell by 1.60% in volume. The heat capacity at constant pressure adds T·V·α·C·α, which is 0.1482 k per atom at 300 K.

| T (K) | γ = αBV/Cv | α along a (10⁻⁶/K) | along b | along c | α volume | Volume over the static one (%) | Cp (J/(K mol of atoms)) |
| --- | --- | --- | --- | --- | --- | --- | --- |
| 30 | 2.709 | 14.25 | 14.20 | 33.70 | 68.90 | 1.679 | 2.904 |
| 40 | 2.375 | 18.91 | 18.90 | 44.82 | 91.80 | 1.760 | 4.427 |
| 50 | 2.108 | 22.72 | 22.75 | 53.23 | 109.65 | 1.861 | 5.973 |
| 75 | 1.698 | 29.38 | 29.45 | 66.78 | 139.24 | 2.175 | 9.475 |
| 100 | 1.493 | 33.41 | 33.47 | 74.34 | 156.22 | 2.546 | 12.163 |
| 125 | 1.370 | 35.98 | 36.03 | 78.85 | 166.61 | 2.951 | 14.202 |
| 150 | 1.285 | 37.73 | 37.78 | 81.71 | 173.37 | 3.377 | 15.836 |
| 200 | 1.168 | 39.93 | 39.96 | 84.95 | 181.38 | 4.266 | 18.387 |
| 250 | 1.092 | 41.22 | 41.23 | 86.65 | 185.79 | 5.185 | 20.302 |
| 300 | 1.042 | 42.03 | 42.04 | 87.65 | 188.48 | 6.121 | 21.764 |

Under 30 K the mesh is too coarse for the few modes that count. By 350 K the strain from warming has passed 1.7% in the mean or 3% in one direction, and a theory of first order gives no value.

#### The quasi-harmonic approximation over volume

At each of these volumes the cell's shape and the atoms were relaxed in the static potential, and the phonons were calculated again. Energies are in meV per atom, the static one being measured from the static minimum.

| Change (%) | Volume (Å³/atom) | Static energy | Static pressure (GPa) | Lowest mode (THz) | Mean (THz) | Phonons' free energy at 0 K | 300 K | 600 K | 900 K | In the fit |
| --- | --- | --- | --- | --- | --- | --- | --- | --- | --- | --- |
| −3.5 | 13.603 | 0.83 | 0.580 | 0.15i | 8.678 | 53.83 | 10.78 | −99.53 | −247.59 | yes |
| −2.0 | 13.814 | 0.26 | 0.303 | 0.16i | 8.625 | 53.50 | 9.67 | −101.65 | −250.75 | yes |
| −1.0 | 13.955 | 0.06 | 0.142 | 0.18i | 8.592 | 53.30 | 8.93 | −103.08 | −252.88 | yes |
| 0.0 | 14.096 | 0.00 | 0.000 | 0.20i | 8.560 | 53.10 | 8.20 | −104.50 | −255.00 | yes |
| 1.0 | 14.237 | 0.06 | −0.126 | 0.21i | 8.531 | 52.92 | 7.50 | −105.86 | −257.03 | yes |
| 2.0 | 14.378 | 0.22 | −0.237 | 0.22i | 8.504 | 52.76 | 6.81 | −107.20 | −259.02 | yes |
| 3.5 | 14.589 | 0.63 | −0.378 | 0.24i | 8.467 | 52.52 | 5.83 | −109.11 | −261.87 | yes |
| 5.0 | 14.801 | 1.20 | −0.494 | 0.24i | 8.433 | 52.31 | 4.92 | −110.87 | −264.48 | yes |
| 7.0 | 15.083 | 2.18 | −0.614 | 0.27i | 8.393 | 52.07 | 3.70 | −113.26 | −268.06 | yes |
| 9.5 | 15.435 | 3.66 | −0.719 | 0.29i | 8.350 | 51.80 | 2.24 | −116.13 | −272.33 | yes |

Modes that are imaginary or under 0.1 THz are left out of the sums, and take their entropy with them. So the fit uses the longest run of volumes round the static one in which a real lowest mode keeps a third of its frequency, the share that is left out changes by under 0.05%, the cell relaxed, and the results lie on smooth curves.

The static energy is fitted by a third-order Birch–Murnaghan curve, which gives the calculated pressures within 0.01 GPa, and the phonons' free energy by a parabola, which misses it at 300 K by at most 0.031 meV per atom. Their sum F is least at the equilibrium volume. There B = V·∂²F/∂V², α = (∂s/∂V)/B with s the entropy, and Cp = Cv + T·V·B·α².

| T (K) | Volume (Å³/atom) | B (GPa) | α volume (10⁻⁶/K) | The same to first order | Cp (J/(K mol of atoms)) |
| --- | --- | --- | --- | --- | --- |
| 0 | 14.3214 | 12.4 | 0.0 | 0.0 | 0.000 |
| 50 | 14.3636 | 11.9 | 120.8 | 109.6 | 6.137 |
| 75 | 14.4140 | 11.5 | 156.2 | 139.2 | 9.642 |
| 100 | 14.4749 | 11.0 | 180.1 | 156.2 | 12.333 |
| 125 | 14.5436 | 10.5 | 198.5 | 166.6 | 14.382 |
| 150 | 14.6192 | 10.0 | 214.3 | 173.4 | 16.037 |
| 200 | 14.7873 | 8.9 | 243.7 | 181.4 | 18.667 |
| 250 | 14.9802 | 7.8 | 275.1 | 185.8 | 20.721 |
| 300 | 15.2015 | 6.7 | 313.5 | 188.5 | 22.401 |

By 350 K the least free energy has left the volumes in the fit, and no value is given.

#### Error bars

The first-order calculation was repeated with a supercell of 1344 atoms, a mesh of 6×6×4 and strains of ±1.0%. Its lowest mode is 0.32i THz. At 300 K the two runs give the following.

| Run | α along a (10⁻⁶/K) | along b | along c | α volume | γ = αBV/Cv | Static B (GPa) | Cp (J/(K mol of atoms)) | Entropy (J/(K mol of atoms)) |
| --- | --- | --- | --- | --- | --- | --- | --- | --- |
| Main | 42.03 | 42.04 | 87.65 | 188.48 | 1.04 | 13.37 | 21.76 | 27.82 |
| Repeated | 42.02 | 42.20 | 87.75 | 188.45 | 1.05 | 13.43 | 21.76 | 27.81 |

The fit over volume was repeated without an outer volume.

| Fit | B (GPa) | α volume (10⁻⁶/K) |
| --- | --- | --- |
| All volumes | 6.65 | 313.48 |
| Without the smallest | 6.76 | 307.84 |

The potential was tested against r²SCAN+rVV10 in a cell of 48 atoms of ordering F1-1, at rest and with every atom moved at random by about 0.06 Å along each axis, one way and then the opposite way. The part of the forces that changes sign is harmonic, and the part that keeps its sign is anharmonic.

| Part | DFT's rms force (eV/Å) | The potential's over DFT's, by least squares | Rms miss |
| --- | --- | --- | --- |
| Harmonic | 1.3949 | 0.97 | 5% |
| Anharmonic | 0.3266 | 0.97 | 4% |

Scaling each set of constants to match DFT gives a further row. The expansion goes as the cubic constants over the square of the harmonic ones, γ as their plain ratio, B as the harmonic ones, and the entropy as −1.5R times their logarithm.

| Value | Source | Arithmetic | Change |
| --- | --- | --- | --- |
| Volume expansion, first order (10⁻⁶/K) | supercell, mesh and strain | 188.45 − 188.48 | −0.03 |
| Volume expansion, first order (10⁻⁶/K) | the two theories | 313.48 − 188.48 | 125.00 |
| Volume expansion, first order (10⁻⁶/K) | the overall force ratio to DFT | 188.48 × (0.97²/0.97 − 1) | −5.65 |
| Volume expansion, quasi-harmonic over volume (10⁻⁶/K) | the two theories | 188.48 − 313.48 | −125.00 |
| Volume expansion, quasi-harmonic over volume (10⁻⁶/K) | the fit's range | 307.84 − 313.48 | −5.64 |
| Volume expansion, quasi-harmonic over volume (10⁻⁶/K) | the overall force ratio to DFT | 313.48 × (0.97²/0.97 − 1) | −9.40 |
| Grüneisen parameter, αBV/Cv | supercell, mesh and strain | 1.05 − 1.04 | 0.01 |
| Grüneisen parameter, αBV/Cv | the two theories | 125.00 × 0.0055, which is BV/Cv in 10⁶ K | 0.69 |
| Grüneisen parameter, αBV/Cv | the overall force ratio to DFT | 1.04 × (0.97/0.97 − 1) | 0.00 |
| Cp (J/(K mol of atoms)) | supercell, mesh and strain | 21.76 − 21.76 | 0.00 |
| Cp (J/(K mol of atoms)) | the expansion's bar | 2 × 125.13/188.48 × 1.23, which is Cp − Cv | 1.63 |
| Vibrational entropy (J/(K mol of atoms)) | supercell, mesh and strain | 27.81 − 27.82 | −0.01 |
| Vibrational entropy (J/(K mol of atoms)) | the overall force ratio to DFT | 1.5R × ln 0.97 | −0.38 |
| Static bulk modulus (GPa) | supercell, mesh and strain | 13.43 − 13.37 | 0.06 |
| Static bulk modulus (GPa) | the overall force ratio to DFT | 13.37 × (1/0.97 − 1) | 0.41 |
| Bulk modulus, quasi-harmonic over volume (GPa) | the fit's range | 6.76 − 6.65 | 0.11 |
| Bulk modulus, quasi-harmonic over volume (GPa) | the overall force ratio to DFT | 6.65 × (1/0.97 − 1) | 0.21 |

A value's bar is the root of the sum of the squares of its changes, and at least one in the last place that is printed.

### Ordering F1-6

The ordering (P1, 48 atoms) was taken from DFT and relaxed again in the learned potential, since phonons need a structure at rest in the forces that are used. Its volume went from 13.667 to 14.094 Å³ per atom, a change of 3.1%, and the furthest that an atom moved within the cell was 0.108 Å. The conventional cell is then a = 8.608, b = 8.608 and c = 10.002 Å, with α = 95.0°, β = 95.0° and γ = 112.5°.

The force constants come from moving each of the 48 atoms of the primitive cell by ±0.02 Å along three axes, in a supercell of 3360 atoms whose shortest repeat is 37.7 Å. On a mesh of 8×8×6 wave vectors, which avoids Γ, the frequencies reach 22.86 THz and average 8.55 THz. As interpolated, the lowest is imaginary, at 0.20i THz, and the 0.01% of the modes that are imaginary or under 0.1 THz are left out of every sum.

The softest interpolated modes were calculated again in supercells that hold their wave vectors, which are given in the conventional cell's reciprocal axes.

| q | Atoms in the supercell | Lowest mode as interpolated (THz) | Calculated directly (THz) |
| --- | --- | --- | --- |
| (−1/14, −1/14, 1/14) | 672 | 0.20i | 0.23 |
| (1/8, 0, 0) | 384 | 0.26i | 0.22 |

The mesh's modes are spread as follows, per atom of the crystal. Each mode is divided among the elements by their shares of its kinetic energy.

| Frequency (THz) | All | F | Sb | Ta | Bi |
| --- | --- | --- | --- | --- | --- |
| 0.00 to 0.76 | 0.0231 | 0.0075 | 0.0011 | 0.0019 | 0.0126 |
| 0.76 to 1.52 | 0.1801 | 0.0595 | 0.0086 | 0.0135 | 0.0986 |
| 1.52 to 2.29 | 0.1771 | 0.0851 | 0.0101 | 0.0110 | 0.0708 |
| 2.29 to 3.05 | 0.2003 | 0.1794 | 0.0016 | 0.0026 | 0.0167 |
| 3.05 to 3.81 | 0.2419 | 0.1817 | 0.0047 | 0.0087 | 0.0468 |
| 3.81 to 4.57 | 0.2053 | 0.1707 | 0.0053 | 0.0048 | 0.0245 |
| 4.57 to 5.33 | 0.2039 | 0.1865 | 0.0019 | 0.0021 | 0.0133 |
| 5.33 to 6.10 | 0.2415 | 0.2192 | 0.0012 | 0.0031 | 0.0180 |
| 6.10 to 6.86 | 0.2271 | 0.2076 | 0.0022 | 0.0021 | 0.0152 |
| 6.86 to 7.62 | 0.2256 | 0.2094 | 0.0009 | 0.0034 | 0.0118 |
| 7.62 to 8.38 | 0.1156 | 0.1065 | 0.0042 | 0.0012 | 0.0037 |
| 8.38 to 9.15 | 0.1250 | 0.1139 | 0.0093 | 0.0001 | 0.0016 |
| 12.19 to 12.96 | 0.0417 | 0.0415 | 0.0000 | 0.0000 | 0.0001 |
| 13.72 to 14.48 | 0.0232 | 0.0229 | 0.0000 | 0.0000 | 0.0002 |
| 14.48 to 15.24 | 0.0573 | 0.0564 | 0.0001 | 0.0001 | 0.0006 |
| 15.24 to 16.00 | 0.0400 | 0.0392 | 0.0003 | 0.0002 | 0.0004 |
| 16.00 to 16.77 | 0.0044 | 0.0044 | 0.0001 | 0.0000 | 0.0000 |
| 17.53 to 18.29 | 0.0748 | 0.0729 | 0.0000 | 0.0000 | 0.0018 |
| 18.29 to 19.05 | 0.2597 | 0.2442 | 0.0000 | 0.0001 | 0.0153 |
| 19.05 to 19.82 | 0.1643 | 0.1426 | 0.0002 | 0.0003 | 0.0212 |
| 19.82 to 20.58 | 0.0378 | 0.0340 | 0.0007 | 0.0021 | 0.0010 |
| 20.58 to 21.34 | 0.0672 | 0.0596 | 0.0050 | 0.0022 | 0.0004 |
| 21.34 to 22.10 | 0.0417 | 0.0346 | 0.0048 | 0.0021 | 0.0002 |
| 22.10 to 22.86 | 0.0214 | 0.0206 | 0.0001 | 0.0006 | 0.0000 |

#### Heat capacity and entropy

With x = hν/kT, a mode adds k·x²eˣ/(eˣ − 1)² to the heat capacity, k[x/(eˣ − 1) − ln(1 − e⁻ˣ)] to the entropy, and hν/2 + kT ln(1 − e⁻ˣ) to the free energy. These are averaged over the mesh, and given per atom. The mean square frequency is 116.16 THz², which corresponds to a Debye temperature of (h/k)·√(5⟨ν²⟩/3) = 668 K.

| T (K) | Free energy (meV) | Energy (meV) | Entropy (k) | Cv (k) | Cv (J/(g K)) |
| --- | --- | --- | --- | --- | --- |
| 0 | 53.07 | 53.07 | 0.0000 | 0.0000 | 0.0000 |
| 30 | 52.92 | 53.39 | 0.1822 | 0.3477 | 0.0599 |
| 40 | 52.71 | 53.77 | 0.3068 | 0.5285 | 0.0911 |
| 50 | 52.39 | 54.30 | 0.4444 | 0.7109 | 0.1225 |
| 75 | 51.04 | 56.29 | 0.8131 | 1.1201 | 0.1930 |
| 100 | 48.89 | 59.06 | 1.1800 | 1.4296 | 0.2463 |
| 125 | 45.97 | 62.40 | 1.5250 | 1.6603 | 0.2860 |
| 150 | 42.34 | 66.18 | 1.8443 | 1.8422 | 0.3174 |
| 200 | 33.13 | 74.74 | 2.4146 | 2.1203 | 0.3653 |
| 250 | 21.63 | 84.34 | 2.9106 | 2.3222 | 0.4001 |
| 300 | 8.13 | 94.68 | 3.3477 | 2.4698 | 0.4255 |
| 350 | −7.15 | 105.56 | 3.7370 | 2.5782 | 0.4442 |
| 400 | −24.01 | 116.86 | 4.0868 | 2.6587 | 0.4580 |
| 450 | −42.31 | 128.45 | 4.4036 | 2.7194 | 0.4685 |
| 500 | −61.92 | 140.27 | 4.6926 | 2.7659 | 0.4765 |
| 600 | −104.62 | 164.41 | 5.2031 | 2.8309 | 0.4877 |
| 700 | −151.39 | 188.99 | 5.6428 | 2.8726 | 0.4949 |
| 800 | −201.71 | 213.88 | 6.0284 | 2.9008 | 0.4998 |
| 900 | −255.17 | 238.96 | 6.3713 | 2.9207 | 0.5032 |
| 1000 | −311.42 | 264.20 | 6.6798 | 2.9352 | 0.5057 |

#### Stiffness

The cell was strained by ±0.6% in each of the six Voigt directions, with shears as engineering strains, and its atoms were relaxed each time. x, y and z are the Cartesian axes in which the conventional cell's unit vectors are a = (1.000, 0.000, 0.000), b = (−0.382, 0.924, 0.000), c = (−0.087, −0.130, 0.988). Stresses are in GPa, and positive in tension.

| Strain | xx | yy | zz | yz | xz | xy | Energy (meV/atom) | Largest shift (Å) |
| --- | --- | --- | --- | --- | --- | --- | --- | --- |
| +xx | 0.216 | 0.029 | 0.031 | 0.001 | −0.011 | 0.000 | 0.058 | 0.021 |
| −xx | −0.249 | −0.032 | −0.036 | −0.001 | 0.012 | 0.000 | 0.064 | 0.021 |
| +yy | 0.028 | 0.206 | 0.026 | −0.012 | 0.004 | −0.013 | 0.056 | 0.023 |
| −yy | −0.033 | −0.237 | −0.031 | 0.013 | −0.005 | 0.015 | 0.061 | 0.022 |
| +zz | 0.032 | 0.027 | 0.143 | −0.020 | −0.013 | −0.007 | 0.038 | 0.013 |
| −zz | −0.035 | −0.030 | −0.159 | 0.021 | 0.014 | 0.008 | 0.041 | 0.013 |
| +yz | 0.000 | −0.015 | −0.022 | 0.071 | −0.008 | 0.000 | 0.018 | 0.013 |
| −yz | −0.002 | 0.011 | 0.019 | −0.070 | 0.008 | −0.001 | 0.018 | 0.013 |
| +xz | −0.013 | 0.004 | −0.015 | −0.007 | 0.075 | −0.005 | 0.020 | 0.011 |
| −xz | 0.010 | −0.005 | 0.012 | 0.008 | −0.075 | 0.005 | 0.019 | 0.011 |
| +xy | −0.002 | −0.017 | −0.008 | 0.001 | −0.005 | 0.085 | 0.022 | 0.009 |
| −xy | −0.002 | 0.011 | 0.006 | 0.000 | 0.005 | −0.084 | 0.022 | 0.009 |

Each column of the stiffness is the difference between two such stresses over 0.012. So C₁₁ = (0.216 − (−0.249))/0.012 = 38.7 GPa. Making the matrix symmetric and giving it the relaxed structure's symmetry changes no entry by more than 0.1 GPa.

| C (GPa) | xx | yy | zz | yz | xz | xy |
| --- | --- | --- | --- | --- | --- | --- |
| xx | 38.7 | 5.1 | 5.6 | 0.2 | −1.9 | 0.0 |
| yy | 5.1 | 37.0 | 4.8 | −2.1 | 0.8 | −2.3 |
| zz | 5.6 | 4.8 | 25.2 | −3.5 | −2.2 | −1.2 |
| yz | 0.2 | −2.1 | −3.5 | 11.7 | −1.3 | 0.1 |
| xz | −1.9 | 0.8 | −2.2 | −1.3 | 12.5 | −0.9 |
| xy | 0.0 | −2.3 | −1.2 | 0.1 | −0.9 | 14.1 |

Its least eigenvalue is 9.6 GPa, so it resists every strain. Its inverse is the compliance S, and one over the sum of S's upper left nine entries is the static bulk modulus under even pressure, 13.4 GPa.

#### Grüneisen parameters

The force constants were calculated again in each of the twelve strained cells. A mode with eigenvector e and angular frequency ω then has γᵢ = −⟨e|∂D/∂εᵢ|e⟩/(2ω²) = −∂ln ω/∂εᵢ, where D is the dynamical matrix, and its volume parameter is the mean of γ along x, y and z. The optical modes at Γ are these. Modes within 0.005 THz share their mean. No separate long-range electric term is added to the phonons, so the splitting of longitudinal from transverse optical modes is missing at Γ and rough near it.

| Mode | THz | Mostly | γ xx | γ yy | γ zz | γ volume |
| --- | --- | --- | --- | --- | --- | --- |
| 4 | 1.04 | Bi 56% | 1.72 | 2.39 | 4.93 | 3.01 |
| 5 | 1.05 | Bi 58% | 2.85 | 2.33 | 5.58 | 3.58 |
| 6 | 1.24 | F 51% | 3.72 | 3.96 | 2.15 | 3.28 |
| 7 | 1.39 | Bi 64% | 2.01 | 2.24 | 7.83 | 4.03 |
| 8 | 1.50 | Bi 55% | 1.55 | 1.54 | 2.92 | 2.00 |
| 9 | 1.52 | Bi 59% | 1.60 | 2.21 | 1.25 | 1.69 |
| 10 | 1.53 | Bi 56% | 2.18 | 2.70 | 4.87 | 3.25 |
| 11 | 1.66 | Bi 63% | 2.68 | 2.39 | 2.24 | 2.44 |
| 12 | 1.67 | Bi 60% | 1.16 | 1.83 | 1.17 | 1.38 |
| 13 | 1.70 | Bi 52% | 1.63 | 1.65 | 4.21 | 2.50 |
| 14 | 1.76 | Bi 65% | 0.84 | 1.14 | 1.40 | 1.13 |
| 15 | 1.85 | Bi 47% | 1.78 | 1.43 | 2.22 | 1.81 |
| 16 | 1.93 | F 42% | 1.77 | 1.94 | 2.29 | 2.00 |
| 17 | 2.02 | F 81% | 1.63 | 1.97 | 4.23 | 2.61 |
| 18 | 2.09 | F 80% | 1.74 | 2.05 | 3.78 | 2.52 |
| 19 | 2.22 | F 95% | 2.15 | 2.99 | 5.01 | 3.38 |
| 20 | 2.24 | F 96% | 1.96 | 2.71 | 4.95 | 3.21 |
| 21 | 2.28 | F 94% | 3.32 | 2.62 | 3.19 | 3.04 |
| 22 | 2.51 | F 96% | 1.44 | 2.09 | 3.50 | 2.34 |
| 23 | 2.56 | F 98% | 2.11 | 1.94 | 3.12 | 2.39 |
| 24 | 2.60 | F 89% | 0.78 | 1.48 | 2.34 | 1.54 |
| 25 | 2.74 | F 84% | 2.60 | 2.35 | 1.95 | 2.30 |
| 26 | 2.80 | F 98% | 1.45 | 1.28 | 3.25 | 1.99 |
| 27 | 2.87 | F 84% | 2.55 | 2.27 | 0.76 | 1.86 |
| 28 | 2.99 | F 88% | 1.70 | 2.36 | 2.08 | 2.05 |
| 29 | 3.01 | F 75% | 1.71 | 1.33 | 1.37 | 1.47 |
| 30 | 3.14 | F 74% | 2.10 | 1.68 | 1.31 | 1.70 |
| 31 | 3.35 | F 64% | 0.91 | 0.67 | 1.11 | 0.89 |
| 32 | 3.42 | F 87% | 1.54 | 0.86 | 1.18 | 1.20 |
| 33 | 3.53 | F 60% | 1.02 | 1.20 | 0.90 | 1.04 |
| 34 | 3.59 | F 77% | 1.54 | 1.35 | 0.73 | 1.20 |
| 35 | 3.63 | F 64% | 1.37 | 1.40 | 0.46 | 1.08 |
| 36 | 3.67 | F 76% | 1.16 | 1.09 | 0.82 | 1.02 |
| 37 | 3.72 | F 72% | 1.22 | 0.95 | 0.76 | 0.98 |
| 38 | 3.79 | F 68% | 1.06 | 0.93 | 0.69 | 0.89 |
| 39 | 3.83 | F 85% | 1.46 | 1.34 | 1.35 | 1.38 |
| 40 | 3.89 | F 85% | 1.21 | 1.51 | 0.97 | 1.23 |
| 41 | 3.93 | F 73% | 1.31 | 1.28 | 0.93 | 1.17 |
| 42 | 3.98 | F 77% | 1.38 | 0.92 | 0.93 | 1.07 |
| 43 | 4.09 | F 93% | 1.48 | 1.27 | 1.32 | 1.36 |
| 44 | 4.17 | F 83% | 1.13 | 1.13 | 1.06 | 1.11 |
| 45 | 4.22 | F 90% | 0.77 | 1.20 | 0.84 | 0.94 |
| 46 | 4.29 | F 92% | 0.89 | 0.76 | 0.89 | 0.85 |
| 47 | 4.36 | F 95% | 0.62 | 0.89 | 0.83 | 0.78 |
| 48 | 4.40 | F 83% | 0.33 | 0.56 | 0.58 | 0.49 |
| 49 | 4.52 | F 95% | 1.07 | 0.95 | 0.89 | 0.97 |
| 50 | 4.54 | F 90% | 1.05 | 0.70 | 0.72 | 0.82 |
| 51 | 4.58 | F 84% | 0.20 | 0.55 | 0.68 | 0.48 |
| 52 | 4.77 | F 87% | 0.43 | 0.62 | 0.55 | 0.53 |
| 53 | 4.87 | F 87% | 0.67 | 0.35 | 0.31 | 0.45 |
| 54 | 4.90 | F 88% | 0.54 | 0.26 | 1.13 | 0.65 |
| 55 | 5.01 | F 93% | 0.34 | 0.33 | 0.91 | 0.53 |
| 56 | 5.02 | F 88% | 0.34 | 0.33 | 0.91 | 0.53 |
| 57 | 5.06 | F 93% | 0.38 | 0.52 | 0.87 | 0.59 |
| 58 | 5.22 | F 92% | 0.63 | 0.41 | 0.48 | 0.51 |
| 59 | 5.24 | F 96% | 0.92 | 0.97 | 0.57 | 0.82 |
| 60 | 5.31 | F 93% | 0.92 | 0.63 | 0.55 | 0.70 |
| 61 | 5.41 | F 88% | 0.33 | 0.24 | 0.53 | 0.37 |
| 62 | 5.45 | F 94% | 0.72 | 0.43 | 0.50 | 0.55 |
| 63 | 5.53 | F 95% | 0.64 | 0.52 | 0.75 | 0.64 |
| 64 | 5.55 | F 92% | 0.29 | 0.14 | 0.64 | 0.36 |
| 65 | 5.61 | F 90% | 0.79 | 0.61 | 0.42 | 0.61 |
| 66 | 5.63 | F 94% | 0.38 | 0.68 | 0.46 | 0.51 |
| 67 | 5.71 | F 88% | 0.67 | 0.62 | 0.27 | 0.52 |
| 68 | 5.78 | F 85% | 0.07 | 0.23 | 0.45 | 0.25 |
| 69 | 5.79 | F 88% | 0.07 | 0.23 | 0.45 | 0.25 |
| 70 | 5.91 | F 90% | 0.34 | −0.03 | 0.27 | 0.19 |
| 71 | 5.93 | F 89% | 0.33 | 0.42 | 0.25 | 0.33 |
| 72 | 6.06 | F 78% | 0.31 | 0.30 | 0.21 | 0.27 |
| 73 | 6.13 | F 87% | 0.52 | 0.56 | 0.33 | 0.47 |
| 74 | 6.19 | F 94% | 0.32 | 0.33 | 0.38 | 0.34 |
| 75 | 6.20 | F 94% | 0.32 | 0.33 | 0.38 | 0.34 |
| 76 | 6.27 | F 92% | 0.27 | 0.55 | 0.37 | 0.39 |
| 77 | 6.40 | F 92% | 0.45 | 0.36 | 0.31 | 0.38 |
| 78 | 6.45 | F 88% | 0.41 | 0.34 | 0.31 | 0.35 |
| 79 | 6.45 | F 95% | 0.41 | 0.34 | 0.31 | 0.35 |
| 80 | 6.54 | F 93% | 0.49 | 0.79 | 0.26 | 0.52 |
| 81 | 6.73 | F 95% | 0.46 | 0.38 | 0.37 | 0.40 |
| 82 | 6.87 | F 90% | 0.30 | 0.26 | 0.53 | 0.36 |
| 83 | 6.97 | F 94% | 0.62 | 0.42 | 0.32 | 0.46 |
| 84 | 7.07 | F 97% | 0.60 | 0.61 | 0.65 | 0.62 |
| 85 | 7.08 | F 96% | 0.82 | 0.54 | 0.63 | 0.66 |
| 86 | 7.11 | F 92% | 0.53 | 0.42 | 0.60 | 0.52 |
| 87 | 7.16 | F 95% | 0.55 | 0.49 | 0.54 | 0.53 |
| 88 | 7.23 | F 94% | 0.51 | 0.44 | 0.39 | 0.45 |
| 89 | 7.30 | F 93% | 0.36 | 0.44 | 0.51 | 0.44 |
| 90 | 7.36 | F 93% | 0.28 | 0.34 | 0.66 | 0.42 |
| 91 | 7.46 | F 96% | 0.47 | 0.42 | 0.45 | 0.45 |
| 92 | 7.58 | F 92% | 0.29 | 0.59 | 0.37 | 0.42 |
| 93 | 7.60 | F 90% | 0.61 | 0.35 | 0.31 | 0.43 |
| 94 | 7.72 | F 98% | 0.24 | 0.22 | 0.65 | 0.37 |
| 95 | 7.78 | F 96% | 0.37 | 0.32 | 0.48 | 0.39 |
| 96 | 7.89 | F 95% | 0.37 | 0.33 | 0.25 | 0.31 |
| 97 | 7.99 | F 91% | 0.40 | 0.36 | 0.15 | 0.30 |
| 98 | 8.27 | F 79% | 0.26 | 0.22 | 0.16 | 0.21 |
| 99 | 8.38 | F 88% | 0.34 | 0.21 | 0.20 | 0.25 |
| 100 | 8.48 | F 97% | 0.27 | 0.20 | 0.25 | 0.24 |
| 101 | 8.58 | F 92% | 0.18 | 0.19 | 0.21 | 0.19 |
| 102 | 8.71 | F 80% | 0.16 | 0.18 | 0.30 | 0.21 |
| 103 | 8.79 | F 93% | 0.22 | 0.16 | 0.37 | 0.25 |
| 104 | 8.82 | F 97% | 0.24 | 0.23 | 0.40 | 0.29 |
| 105 | 12.53 | F 100% | 0.59 | 0.44 | 0.07 | 0.37 |
| 106 | 12.60 | F 100% | 0.59 | 0.50 | 0.08 | 0.39 |
| 107 | 14.30 | F 99% | 0.41 | 0.42 | 0.06 | 0.30 |
| 108 | 14.45 | F 99% | 0.57 | 0.33 | −0.03 | 0.29 |
| 109 | 14.54 | F 99% | 0.47 | 0.23 | 0.09 | 0.26 |
| 110 | 14.58 | F 98% | 0.38 | 0.49 | 0.02 | 0.29 |
| 111 | 15.49 | F 98% | 0.37 | 0.37 | 0.00 | 0.25 |
| 112 | 15.82 | F 98% | 0.36 | 0.31 | 0.01 | 0.23 |
| 113 | 18.05 | F 98% | 0.04 | 0.01 | 0.02 | 0.02 |
| 114 | 18.12 | F 97% | 0.02 | 0.02 | 0.08 | 0.04 |
| 115 | 18.22 | F 97% | 0.08 | 0.06 | 0.05 | 0.07 |
| 116 | 18.28 | F 98% | 0.05 | 0.04 | 0.06 | 0.05 |
| 117 | 18.32 | F 98% | 0.07 | 0.06 | 0.07 | 0.07 |
| 118 | 18.40 | F 98% | 0.06 | 0.06 | 0.10 | 0.07 |
| 119 | 18.69 | F 95% | 0.17 | 0.10 | 0.08 | 0.12 |
| 120 | 18.71 | F 95% | 0.10 | 0.21 | 0.09 | 0.13 |
| 121 | 18.72 | F 95% | 0.12 | 0.10 | 0.09 | 0.10 |
| 122 | 18.75 | F 94% | 0.17 | 0.13 | 0.09 | 0.13 |
| 123 | 18.77 | F 95% | 0.14 | 0.16 | 0.09 | 0.13 |
| 124 | 18.80 | F 93% | 0.12 | 0.14 | 0.10 | 0.12 |
| 125 | 18.82 | F 93% | 0.13 | 0.14 | 0.09 | 0.12 |
| 126 | 18.85 | F 90% | 0.15 | 0.14 | 0.07 | 0.12 |
| 127 | 18.90 | F 92% | 0.12 | 0.21 | 0.11 | 0.15 |
| 128 | 18.98 | F 92% | 0.15 | 0.16 | 0.12 | 0.14 |
| 129 | 19.05 | F 90% | 0.12 | 0.17 | 0.11 | 0.13 |
| 130 | 19.18 | F 90% | 0.16 | 0.14 | 0.09 | 0.13 |
| 131 | 19.26 | F 86% | 0.02 | 0.00 | 0.04 | 0.02 |
| 132 | 19.44 | F 86% | 0.04 | 0.01 | 0.03 | 0.03 |
| 133 | 19.46 | F 86% | 0.03 | 0.01 | 0.03 | 0.02 |
| 134 | 19.50 | F 85% | 0.03 | 0.02 | 0.02 | 0.02 |
| 135 | 19.63 | F 86% | 0.05 | 0.05 | 0.07 | 0.06 |
| 136 | 19.71 | F 86% | 0.04 | 0.03 | 0.03 | 0.03 |
| 137 | 19.92 | F 95% | 0.03 | −0.01 | 0.00 | 0.01 |
| 138 | 20.51 | F 84% | 0.04 | 0.06 | −0.02 | 0.03 |
| 139 | 20.76 | F 93% | 0.03 | 0.03 | 0.00 | 0.02 |
| 140 | 21.03 | F 91% | 0.01 | 0.05 | 0.06 | 0.04 |
| 141 | 21.16 | F 85% | 0.01 | 0.06 | 0.07 | 0.05 |
| 142 | 21.54 | F 89% | 0.05 | 0.06 | 0.08 | 0.06 |
| 143 | 21.97 | F 77% | 0.02 | −0.01 | −0.05 | −0.01 |
| 144 | 22.80 | F 97% | 0.03 | 0.06 | 0.05 | 0.05 |

Over the whole mesh, with the branches numbered by frequency at each wave vector:

| Branch | Range (THz) | Mean γ | Its standard deviation | Heat capacity at 300 K (k) | Mostly |
| --- | --- | --- | --- | --- | --- |
| 1 | 0.20i to 0.99 | 3.97 | 1.59 | 0.989 | Bi 54% |
| 2 | 0.16 to 1.03 | 3.79 | 1.02 | 0.999 | Bi 55% |
| 3 | 0.27 to 1.13 | 4.18 | 0.72 | 0.998 | Bi 54% |
| 4 | 0.81 to 1.20 | 3.42 | 0.35 | 0.998 | Bi 55% |
| 5 | 0.86 to 1.30 | 3.46 | 0.41 | 0.997 | Bi 55% |
| 6 | 1.11 to 1.33 | 3.35 | 0.45 | 0.997 | Bi 54% |
| 7 | 1.20 to 1.42 | 3.19 | 0.50 | 0.996 | Bi 54% |
| 8 | 1.27 to 1.52 | 2.74 | 0.45 | 0.996 | Bi 56% |
| 9 | 1.38 to 1.55 | 2.67 | 0.50 | 0.995 | Bi 56% |
| 10 | 1.43 to 1.59 | 2.70 | 0.42 | 0.995 | Bi 56% |
| 11 | 1.46 to 1.66 | 2.46 | 0.43 | 0.995 | Bi 56% |
| 12 | 1.51 to 1.68 | 2.41 | 0.51 | 0.994 | Bi 56% |
| 13 | 1.61 to 1.74 | 1.74 | 0.31 | 0.994 | Bi 50% |
| 14 | 1.67 to 1.82 | 1.76 | 0.28 | 0.994 | Bi 53% |
| 15 | 1.78 to 1.89 | 1.94 | 0.13 | 0.993 | Bi 46% |
| 16 | 1.81 to 1.95 | 1.93 | 0.20 | 0.993 | Bi 44% |
| 17 | 1.98 to 2.36 | 2.61 | 0.42 | 0.990 | F 87% |
| 18 | 2.08 to 2.39 | 2.68 | 0.35 | 0.990 | F 88% |
| 19 | 2.19 to 2.43 | 2.70 | 0.36 | 0.989 | F 92% |
| 20 | 2.24 to 2.54 | 2.74 | 0.36 | 0.988 | F 92% |
| 21 | 2.29 to 2.60 | 2.65 | 0.28 | 0.987 | F 92% |
| 22 | 2.44 to 2.70 | 2.07 | 0.28 | 0.986 | F 89% |
| 23 | 2.57 to 2.75 | 2.04 | 0.19 | 0.985 | F 89% |
| 24 | 2.61 to 2.85 | 2.10 | 0.20 | 0.984 | F 91% |
| 25 | 2.67 to 2.94 | 2.05 | 0.20 | 0.984 | F 92% |
| 26 | 2.72 to 3.04 | 2.01 | 0.17 | 0.983 | F 89% |
| 27 | 2.76 to 3.09 | 1.93 | 0.19 | 0.982 | F 88% |
| 28 | 2.80 to 3.11 | 1.75 | 0.22 | 0.981 | F 82% |
| 29 | 3.00 to 3.15 | 1.67 | 0.16 | 0.980 | F 80% |
| 30 | 3.07 to 3.25 | 1.68 | 0.15 | 0.979 | F 83% |
| 31 | 3.18 to 3.42 | 1.16 | 0.18 | 0.977 | F 75% |
| 32 | 3.20 to 3.50 | 1.17 | 0.18 | 0.976 | F 71% |
| 33 | 3.33 to 3.57 | 1.16 | 0.15 | 0.975 | F 73% |
| 34 | 3.36 to 3.63 | 1.18 | 0.13 | 0.974 | F 71% |
| 35 | 3.42 to 3.67 | 1.13 | 0.10 | 0.974 | F 70% |
| 36 | 3.45 to 3.71 | 1.17 | 0.14 | 0.973 | F 73% |
| 37 | 3.51 to 3.76 | 1.22 | 0.14 | 0.972 | F 77% |
| 38 | 3.57 to 3.81 | 1.17 | 0.15 | 0.972 | F 76% |
| 39 | 3.61 to 3.86 | 1.21 | 0.14 | 0.971 | F 77% |
| 40 | 3.68 to 3.95 | 1.14 | 0.10 | 0.970 | F 81% |
| 41 | 3.71 to 3.99 | 1.15 | 0.11 | 0.969 | F 81% |
| 42 | 3.79 to 4.03 | 1.09 | 0.14 | 0.968 | F 78% |
| 43 | 3.91 to 4.08 | 1.10 | 0.10 | 0.967 | F 80% |
| 44 | 3.99 to 4.17 | 1.04 | 0.08 | 0.965 | F 81% |
| 45 | 4.06 to 4.25 | 1.03 | 0.09 | 0.964 | F 81% |
| 46 | 4.22 to 4.33 | 0.85 | 0.11 | 0.962 | F 81% |
| 47 | 4.31 to 4.49 | 0.71 | 0.09 | 0.960 | F 87% |
| 48 | 4.39 to 4.55 | 0.65 | 0.06 | 0.959 | F 88% |
| 49 | 4.45 to 4.63 | 0.66 | 0.07 | 0.957 | F 89% |
| 50 | 4.52 to 4.68 | 0.66 | 0.06 | 0.956 | F 91% |
| 51 | 4.59 to 4.71 | 0.62 | 0.06 | 0.955 | F 90% |
| 52 | 4.69 to 4.84 | 0.61 | 0.07 | 0.953 | F 90% |
| 53 | 4.76 to 4.90 | 0.52 | 0.07 | 0.952 | F 90% |
| 54 | 4.81 to 5.00 | 0.52 | 0.08 | 0.950 | F 91% |
| 55 | 4.87 to 5.05 | 0.53 | 0.05 | 0.949 | F 91% |
| 56 | 4.99 to 5.11 | 0.53 | 0.05 | 0.947 | F 93% |
| 57 | 5.07 to 5.20 | 0.55 | 0.07 | 0.946 | F 93% |
| 58 | 5.15 to 5.30 | 0.55 | 0.07 | 0.944 | F 94% |
| 59 | 5.22 to 5.38 | 0.57 | 0.07 | 0.942 | F 94% |
| 60 | 5.27 to 5.42 | 0.57 | 0.10 | 0.941 | F 92% |
| 61 | 5.32 to 5.49 | 0.52 | 0.10 | 0.940 | F 92% |
| 62 | 5.41 to 5.53 | 0.51 | 0.06 | 0.938 | F 92% |
| 63 | 5.45 to 5.63 | 0.50 | 0.09 | 0.937 | F 92% |
| 64 | 5.53 to 5.71 | 0.46 | 0.10 | 0.935 | F 91% |
| 65 | 5.57 to 5.78 | 0.40 | 0.10 | 0.934 | F 90% |
| 66 | 5.66 to 5.86 | 0.34 | 0.07 | 0.932 | F 90% |
| 67 | 5.71 to 5.94 | 0.35 | 0.10 | 0.931 | F 90% |
| 68 | 5.80 to 5.97 | 0.33 | 0.06 | 0.929 | F 90% |
| 69 | 5.82 to 6.03 | 0.34 | 0.07 | 0.928 | F 90% |
| 70 | 5.90 to 6.09 | 0.33 | 0.07 | 0.926 | F 90% |
| 71 | 5.97 to 6.18 | 0.33 | 0.05 | 0.925 | F 89% |
| 72 | 6.07 to 6.22 | 0.36 | 0.06 | 0.923 | F 90% |
| 73 | 6.13 to 6.29 | 0.41 | 0.05 | 0.922 | F 91% |
| 74 | 6.20 to 6.37 | 0.39 | 0.07 | 0.920 | F 91% |
| 75 | 6.21 to 6.44 | 0.40 | 0.09 | 0.919 | F 91% |
| 76 | 6.28 to 6.48 | 0.42 | 0.07 | 0.917 | F 90% |
| 77 | 6.38 to 6.56 | 0.45 | 0.08 | 0.915 | F 92% |
| 78 | 6.45 to 6.60 | 0.47 | 0.06 | 0.914 | F 92% |
| 79 | 6.51 to 6.67 | 0.46 | 0.09 | 0.912 | F 92% |
| 80 | 6.57 to 6.77 | 0.43 | 0.08 | 0.909 | F 92% |
| 81 | 6.71 to 6.86 | 0.47 | 0.06 | 0.908 | F 93% |
| 82 | 6.78 to 6.91 | 0.47 | 0.05 | 0.906 | F 93% |
| 83 | 6.86 to 7.00 | 0.49 | 0.05 | 0.904 | F 94% |
| 84 | 6.89 to 7.06 | 0.52 | 0.05 | 0.902 | F 94% |
| 85 | 7.02 to 7.13 | 0.51 | 0.06 | 0.900 | F 94% |
| 86 | 7.06 to 7.18 | 0.53 | 0.04 | 0.899 | F 93% |
| 87 | 7.15 to 7.24 | 0.51 | 0.05 | 0.897 | F 93% |
| 88 | 7.18 to 7.30 | 0.49 | 0.05 | 0.895 | F 92% |
| 89 | 7.25 to 7.39 | 0.49 | 0.04 | 0.894 | F 90% |
| 90 | 7.37 to 7.49 | 0.41 | 0.03 | 0.890 | F 93% |
| 91 | 7.42 to 7.56 | 0.42 | 0.02 | 0.888 | F 94% |
| 92 | 7.54 to 7.62 | 0.40 | 0.02 | 0.886 | F 91% |
| 93 | 7.60 to 7.65 | 0.41 | 0.03 | 0.885 | F 92% |
| 94 | 7.69 to 7.76 | 0.40 | 0.01 | 0.882 | F 97% |
| 95 | 7.79 to 7.84 | 0.40 | 0.02 | 0.879 | F 97% |
| 96 | 7.89 to 7.94 | 0.31 | 0.01 | 0.877 | F 95% |
| 97 | 7.98 to 8.02 | 0.31 | 0.01 | 0.874 | F 91% |
| 98 | 8.24 to 8.38 | 0.19 | 0.02 | 0.865 | F 81% |
| 99 | 8.39 to 8.49 | 0.24 | 0.01 | 0.861 | F 87% |
| 100 | 8.48 to 8.54 | 0.24 | 0.01 | 0.859 | F 96% |
| 101 | 8.55 to 8.65 | 0.22 | 0.02 | 0.856 | F 93% |
| 102 | 8.68 to 8.73 | 0.24 | 0.02 | 0.853 | F 91% |
| 103 | 8.77 to 8.82 | 0.27 | 0.03 | 0.850 | F 93% |
| 104 | 8.81 to 8.91 | 0.23 | 0.04 | 0.849 | F 88% |
| 105 | 12.52 to 12.55 | 0.36 | 0.00 | 0.723 | F 100% |
| 106 | 12.57 to 12.62 | 0.38 | 0.00 | 0.721 | F 100% |
| 107 | 14.29 to 14.54 | 0.28 | 0.01 | 0.656 | F 99% |
| 108 | 14.45 to 14.63 | 0.29 | 0.01 | 0.650 | F 99% |
| 109 | 14.51 to 14.82 | 0.28 | 0.01 | 0.646 | F 98% |
| 110 | 14.63 to 15.38 | 0.27 | 0.01 | 0.631 | F 98% |
| 111 | 15.46 to 15.77 | 0.24 | 0.00 | 0.611 | F 98% |
| 112 | 15.79 to 16.16 | 0.22 | 0.00 | 0.598 | F 98% |
| 113 | 18.05 to 18.09 | 0.03 | 0.00 | 0.520 | F 98% |
| 114 | 18.12 to 18.20 | 0.04 | 0.01 | 0.517 | F 98% |
| 115 | 18.21 to 18.27 | 0.06 | 0.01 | 0.514 | F 98% |
| 116 | 18.26 to 18.32 | 0.06 | 0.00 | 0.513 | F 97% |
| 117 | 18.30 to 18.38 | 0.07 | 0.00 | 0.511 | F 97% |
| 118 | 18.35 to 18.53 | 0.08 | 0.01 | 0.507 | F 98% |
| 119 | 18.66 to 18.70 | 0.11 | 0.00 | 0.499 | F 96% |
| 120 | 18.68 to 18.71 | 0.11 | 0.01 | 0.498 | F 95% |
| 121 | 18.71 to 18.74 | 0.12 | 0.01 | 0.497 | F 95% |
| 122 | 18.73 to 18.77 | 0.12 | 0.01 | 0.496 | F 94% |
| 123 | 18.76 to 18.80 | 0.12 | 0.01 | 0.495 | F 94% |
| 124 | 18.78 to 18.84 | 0.12 | 0.01 | 0.494 | F 93% |
| 125 | 18.82 to 18.91 | 0.13 | 0.01 | 0.493 | F 92% |
| 126 | 18.85 to 18.94 | 0.13 | 0.01 | 0.491 | F 92% |
| 127 | 18.91 to 19.01 | 0.14 | 0.01 | 0.489 | F 91% |
| 128 | 18.98 to 19.07 | 0.14 | 0.01 | 0.487 | F 91% |
| 129 | 19.04 to 19.20 | 0.12 | 0.01 | 0.484 | F 90% |
| 130 | 19.14 to 19.29 | 0.11 | 0.02 | 0.480 | F 89% |
| 131 | 19.26 to 19.40 | 0.04 | 0.02 | 0.476 | F 86% |
| 132 | 19.42 to 19.46 | 0.02 | 0.00 | 0.473 | F 86% |
| 133 | 19.45 to 19.52 | 0.03 | 0.01 | 0.471 | F 86% |
| 134 | 19.49 to 19.63 | 0.04 | 0.01 | 0.468 | F 86% |
| 135 | 19.63 to 19.71 | 0.05 | 0.01 | 0.465 | F 86% |
| 136 | 19.71 to 19.85 | 0.04 | 0.01 | 0.461 | F 86% |
| 137 | 19.93 to 20.08 | 0.03 | 0.01 | 0.454 | F 94% |
| 138 | 20.46 to 20.75 | 0.02 | 0.00 | 0.436 | F 85% |
| 139 | 20.77 to 20.95 | 0.03 | 0.00 | 0.426 | F 93% |
| 140 | 21.04 to 21.11 | 0.05 | 0.00 | 0.419 | F 90% |
| 141 | 21.16 to 21.39 | 0.05 | 0.00 | 0.413 | F 84% |
| 142 | 21.55 to 21.75 | 0.06 | 0.00 | 0.401 | F 88% |
| 143 | 21.95 to 22.12 | −0.01 | 0.00 | 0.389 | F 78% |
| 144 | 22.80 to 22.86 | 0.05 | 0.00 | 0.365 | F 97% |

#### Expansion to first order

Warming at a fixed cell builds up a thermal pressure, positive in compression, whose slope with temperature is Σ c·γᵢ/V over the modes, where c is a mode's heat capacity. Letting the cell yield turns that into α = S·Σ c·γ/V. At 300 K, Cv = 2.4698 k per atom and V = 14.094 Å³ per atom, so Cv/V = 2.4195 MPa/K.

| Direction | γ, weighted by heat capacity | Thermal pressure's slope (MPa/K) | α (10⁻⁶/K) |
| --- | --- | --- | --- |
| xx | 0.976 | 2.362 | 42.23 |
| yy | 0.953 | 2.306 | 47.16 |
| zz | 1.092 | 2.643 | 98.44 |
| yz | 0.077 | 0.186 | 56.94 |
| xz | 0.050 | 0.122 | 37.59 |
| xy | −0.030 | −0.073 | 12.91 |

The first three add up to a volume coefficient of 187.8×10⁻⁶/K, and the shears are engineering strains. The tensor's principal values are 33.6, 37.8, 116.4×10⁻⁶/K. Zero-point motion alone swells the static cell by 1.59% in volume. The heat capacity at constant pressure adds T·V·α·C·α, which is 0.1479 k per atom at 300 K.

| T (K) | γ = αBV/Cv | α along a (10⁻⁶/K) | along b | along c | α volume | Volume over the static one (%) | Cp (J/(K mol of atoms)) |
| --- | --- | --- | --- | --- | --- | --- | --- |
| 30 | 2.718 | 14.29 | 14.08 | 33.44 | 68.91 | 1.673 | 2.908 |
| 40 | 2.380 | 18.99 | 18.75 | 44.45 | 91.70 | 1.753 | 4.434 |
| 50 | 2.112 | 22.84 | 22.58 | 52.77 | 109.46 | 1.854 | 5.981 |
| 75 | 1.701 | 29.56 | 29.26 | 66.17 | 138.90 | 2.168 | 9.483 |
| 100 | 1.495 | 33.60 | 33.28 | 73.64 | 155.76 | 2.538 | 12.170 |
| 125 | 1.372 | 36.18 | 35.84 | 78.08 | 166.08 | 2.942 | 14.207 |
| 150 | 1.287 | 37.93 | 37.59 | 80.89 | 172.80 | 3.366 | 15.840 |
| 200 | 1.169 | 40.13 | 39.78 | 84.09 | 180.76 | 4.252 | 18.390 |
| 250 | 1.094 | 41.41 | 41.06 | 85.78 | 185.15 | 5.168 | 20.304 |
| 300 | 1.043 | 42.22 | 41.87 | 86.77 | 187.83 | 6.101 | 21.764 |

Under 30 K the mesh is too coarse for the few modes that count. By 350 K the strain from warming has passed 1.7% in the mean or 3% in one direction, and a theory of first order gives no value.

#### The quasi-harmonic approximation over volume

At each of these volumes the cell's shape and the atoms were relaxed in the static potential, and the phonons were calculated again. Energies are in meV per atom, the static one being measured from the static minimum.

| Change (%) | Volume (Å³/atom) | Static energy | Static pressure (GPa) | Lowest mode (THz) | Mean (THz) | Phonons' free energy at 0 K | 300 K | 600 K | 900 K | In the fit |
| --- | --- | --- | --- | --- | --- | --- | --- | --- | --- | --- |
| −3.5 | 13.600 | 0.84 | 0.582 | 0.14i | 8.673 | 53.80 | 10.72 | −99.62 | −247.72 | yes |
| −2.0 | 13.812 | 0.26 | 0.304 | 0.15i | 8.619 | 53.47 | 9.60 | −101.77 | −250.93 | yes |
| −1.0 | 13.953 | 0.06 | 0.143 | 0.18i | 8.586 | 53.26 | 8.86 | −103.20 | −253.05 | yes |
| 0.0 | 14.094 | 0.00 | 0.000 | 0.20i | 8.555 | 53.07 | 8.13 | −104.62 | −255.17 | yes |
| 1.0 | 14.234 | 0.06 | −0.126 | 0.21i | 8.526 | 52.89 | 7.43 | −105.98 | −257.20 | yes |
| 2.0 | 14.375 | 0.22 | −0.237 | 0.22i | 8.498 | 52.72 | 6.74 | −107.32 | −259.20 | yes |
| 3.5 | 14.587 | 0.63 | −0.379 | 0.24i | 8.461 | 52.49 | 5.79 | −109.15 | −261.92 | yes |
| 5.0 | 14.798 | 1.21 | −0.495 | 0.25i | 8.428 | 52.28 | 4.84 | −111.02 | −264.71 | yes |
| 7.0 | 15.080 | 2.19 | −0.615 | 0.28i | 8.388 | 52.03 | 3.64 | −113.38 | −268.23 | yes |
| 9.5 | 15.432 | 3.66 | −0.720 | 0.30i | 8.345 | 51.77 | 2.19 | −116.22 | −272.47 | yes |

Modes that are imaginary or under 0.1 THz are left out of the sums, and take their entropy with them. So the fit uses the longest run of volumes round the static one in which a real lowest mode keeps a third of its frequency, the share that is left out changes by under 0.05%, the cell relaxed, and the results lie on smooth curves.

The static energy is fitted by a third-order Birch–Murnaghan curve, which gives the calculated pressures within 0.01 GPa, and the phonons' free energy by a parabola, which misses it at 300 K by at most 0.026 meV per atom. Their sum F is least at the equilibrium volume. There B = V·∂²F/∂V², α = (∂s/∂V)/B with s the entropy, and Cp = Cv + T·V·B·α².

| T (K) | Volume (Å³/atom) | B (GPa) | α volume (10⁻⁶/K) | The same to first order | Cp (J/(K mol of atoms)) |
| --- | --- | --- | --- | --- | --- |
| 0 | 14.3184 | 12.4 | 0.0 | 0.0 | 0.000 |
| 50 | 14.3606 | 12.0 | 120.4 | 109.5 | 6.144 |
| 75 | 14.4105 | 11.5 | 155.6 | 138.9 | 9.649 |
| 100 | 14.4714 | 11.0 | 179.4 | 155.8 | 12.338 |
| 125 | 14.5397 | 10.5 | 197.5 | 166.1 | 14.385 |
| 150 | 14.6148 | 10.0 | 213.1 | 172.8 | 16.037 |
| 200 | 14.7820 | 9.0 | 241.9 | 180.8 | 18.663 |
| 250 | 14.9730 | 7.9 | 272.4 | 185.1 | 20.709 |
| 300 | 15.1919 | 6.7 | 309.4 | 187.8 | 22.376 |

By 350 K the least free energy has left the volumes in the fit, and no value is given.

#### Error bars

The first-order calculation was repeated with a supercell of 1344 atoms, a mesh of 6×6×4 and strains of ±1.0%. Its lowest mode is 0.31i THz. At 300 K the two runs give the following.

| Run | α along a (10⁻⁶/K) | along b | along c | α volume | γ = αBV/Cv | Static B (GPa) | Cp (J/(K mol of atoms)) | Entropy (J/(K mol of atoms)) |
| --- | --- | --- | --- | --- | --- | --- | --- | --- |
| Main | 42.22 | 41.87 | 86.77 | 187.83 | 1.04 | 13.44 | 21.76 | 27.83 |
| Repeated | 42.19 | 42.24 | 87.06 | 187.59 | 1.05 | 13.48 | 21.76 | 27.83 |

The fit over volume was repeated without an outer volume.

| Fit | B (GPa) | α volume (10⁻⁶/K) |
| --- | --- | --- |
| All volumes | 6.73 | 309.37 |
| Without the smallest | 6.78 | 306.85 |

The potential was tested against r²SCAN+rVV10 in a cell of 48 atoms of ordering F1-6, at rest and with every atom moved at random by about 0.06 Å along each axis, one way and then the opposite way. The part of the forces that changes sign is harmonic, and the part that keeps its sign is anharmonic.

| Part | DFT's rms force (eV/Å) | The potential's over DFT's, by least squares | Rms miss |
| --- | --- | --- | --- |
| Harmonic | 1.2304 | 0.97 | 7% |
| Anharmonic | 0.2835 | 0.97 | 4% |

Scaling each set of constants to match DFT gives a further row. The expansion goes as the cubic constants over the square of the harmonic ones, γ as their plain ratio, B as the harmonic ones, and the entropy as −1.5R times their logarithm.

| Value | Source | Arithmetic | Change |
| --- | --- | --- | --- |
| Volume expansion, first order (10⁻⁶/K) | supercell, mesh and strain | 187.59 − 187.83 | −0.24 |
| Volume expansion, first order (10⁻⁶/K) | the two theories | 309.37 − 187.83 | 121.54 |
| Volume expansion, first order (10⁻⁶/K) | the overall force ratio to DFT | 187.83 × (0.97²/0.97 − 1) | −5.63 |
| Volume expansion, quasi-harmonic over volume (10⁻⁶/K) | the two theories | 187.83 − 309.37 | −121.54 |
| Volume expansion, quasi-harmonic over volume (10⁻⁶/K) | the fit's range | 306.85 − 309.37 | −2.52 |
| Volume expansion, quasi-harmonic over volume (10⁻⁶/K) | the overall force ratio to DFT | 309.37 × (0.97²/0.97 − 1) | −9.28 |
| Grüneisen parameter, αBV/Cv | supercell, mesh and strain | 1.05 − 1.04 | 0.01 |
| Grüneisen parameter, αBV/Cv | the two theories | 121.54 × 0.0056, which is BV/Cv in 10⁶ K | 0.68 |
| Grüneisen parameter, αBV/Cv | the overall force ratio to DFT | 1.04 × (0.97/0.97 − 1) | 0.00 |
| Cp (J/(K mol of atoms)) | supercell, mesh and strain | 21.76 − 21.76 | 0.00 |
| Cp (J/(K mol of atoms)) | the expansion's bar | 2 × 121.67/187.83 × 1.23, which is Cp − Cv | 1.59 |
| Vibrational entropy (J/(K mol of atoms)) | supercell, mesh and strain | 27.83 − 27.83 | 0.00 |
| Vibrational entropy (J/(K mol of atoms)) | the overall force ratio to DFT | 1.5R × ln 0.97 | −0.38 |
| Static bulk modulus (GPa) | supercell, mesh and strain | 13.48 − 13.44 | 0.04 |
| Static bulk modulus (GPa) | the overall force ratio to DFT | 13.44 × (1/0.97 − 1) | 0.42 |
| Bulk modulus, quasi-harmonic over volume (GPa) | the fit's range | 6.78 − 6.73 | 0.05 |
| Bulk modulus, quasi-harmonic over volume (GPa) | the overall force ratio to DFT | 6.73 × (1/0.97 − 1) | 0.21 |

A value's bar is the root of the sum of the squares of its changes, and at least one in the last place that is printed.

### Ordering F1-9

The ordering (C2, 48 atoms) was taken from DFT and relaxed again in the learned potential, since phonons need a structure at rest in the forces that are used. Its volume went from 13.693 to 14.107 Å³ per atom, a change of 3.0%, and the furthest that an atom moved within the cell was 0.104 Å. The conventional cell is then a = 9.571, b = 14.333 and c = 9.991 Å, with α = 90.0°, β = 98.8° and γ = 90.0°.

The force constants come from moving each of the 48 atoms of the primitive cell by ±0.02 Å along three axes, in a supercell of 3360 atoms whose shortest repeat is 37.7 Å. On a mesh of 8×8×6 wave vectors, which avoids Γ, the frequencies reach 22.88 THz and average 8.55 THz. As interpolated, the lowest is imaginary, at 0.10i THz, and the 0.01% of the modes that are imaginary or under 0.1 THz are left out of every sum.

The softest interpolated modes were calculated again in supercells that hold their wave vectors, which are given in the conventional cell's reciprocal axes.

| q | Atoms in the supercell | Lowest mode as interpolated (THz) | Calculated directly (THz) |
| --- | --- | --- | --- |
| (−1/9, 0, −1/18) | 864 | 0.17i | 0.18 |
| (1/8, 1/8, 0) | 384 | 0.17i | 0.22 |

The mesh's modes are spread as follows, per atom of the crystal. Each mode is divided among the elements by their shares of its kinetic energy.

| Frequency (THz) | All | F | Sb | Ta | Bi |
| --- | --- | --- | --- | --- | --- |
| 0.00 to 0.76 | 0.0231 | 0.0075 | 0.0012 | 0.0019 | 0.0125 |
| 0.76 to 1.53 | 0.1825 | 0.0599 | 0.0075 | 0.0134 | 0.1017 |
| 1.53 to 2.29 | 0.1821 | 0.0919 | 0.0105 | 0.0112 | 0.0685 |
| 2.29 to 3.05 | 0.2107 | 0.1870 | 0.0021 | 0.0025 | 0.0191 |
| 3.05 to 3.81 | 0.2293 | 0.1747 | 0.0048 | 0.0081 | 0.0417 |
| 3.81 to 4.58 | 0.1931 | 0.1572 | 0.0057 | 0.0052 | 0.0251 |
| 4.58 to 5.34 | 0.2156 | 0.1971 | 0.0015 | 0.0023 | 0.0148 |
| 5.34 to 6.10 | 0.2419 | 0.2191 | 0.0016 | 0.0033 | 0.0178 |
| 6.10 to 6.87 | 0.2331 | 0.2133 | 0.0024 | 0.0019 | 0.0154 |
| 6.87 to 7.63 | 0.2116 | 0.1958 | 0.0009 | 0.0033 | 0.0115 |
| 7.63 to 8.39 | 0.1209 | 0.1107 | 0.0048 | 0.0013 | 0.0040 |
| 8.39 to 9.15 | 0.1226 | 0.1128 | 0.0083 | 0.0001 | 0.0015 |
| 12.20 to 12.97 | 0.0417 | 0.0415 | 0.0000 | 0.0000 | 0.0002 |
| 13.73 to 14.49 | 0.0324 | 0.0321 | 0.0000 | 0.0001 | 0.0003 |
| 14.49 to 15.26 | 0.0493 | 0.0485 | 0.0001 | 0.0001 | 0.0006 |
| 15.26 to 16.02 | 0.0413 | 0.0405 | 0.0003 | 0.0002 | 0.0004 |
| 16.02 to 16.78 | 0.0020 | 0.0019 | 0.0000 | 0.0000 | 0.0000 |
| 17.54 to 18.31 | 0.0905 | 0.0883 | 0.0000 | 0.0000 | 0.0021 |
| 18.31 to 19.07 | 0.2248 | 0.2111 | 0.0000 | 0.0001 | 0.0136 |
| 19.07 to 19.83 | 0.1846 | 0.1610 | 0.0001 | 0.0003 | 0.0231 |
| 19.83 to 20.60 | 0.0372 | 0.0336 | 0.0007 | 0.0024 | 0.0005 |
| 20.60 to 21.36 | 0.0671 | 0.0596 | 0.0052 | 0.0019 | 0.0004 |
| 21.36 to 22.12 | 0.0208 | 0.0184 | 0.0002 | 0.0021 | 0.0001 |
| 22.12 to 22.88 | 0.0417 | 0.0363 | 0.0046 | 0.0007 | 0.0001 |

#### Heat capacity and entropy

With x = hν/kT, a mode adds k·x²eˣ/(eˣ − 1)² to the heat capacity, k[x/(eˣ − 1) − ln(1 − e⁻ˣ)] to the entropy, and hν/2 + kT ln(1 − e⁻ˣ) to the free energy. These are averaged over the mesh, and given per atom. The mean square frequency is 116.10 THz², which corresponds to a Debye temperature of (h/k)·√(5⟨ν²⟩/3) = 668 K.

| T (K) | Free energy (meV) | Energy (meV) | Entropy (k) | Cv (k) | Cv (J/(g K)) |
| --- | --- | --- | --- | --- | --- |
| 0 | 53.02 | 53.02 | 0.0000 | 0.0000 | 0.0000 |
| 30 | 52.87 | 53.34 | 0.1835 | 0.3501 | 0.0603 |
| 40 | 52.66 | 53.72 | 0.3089 | 0.5313 | 0.0915 |
| 50 | 52.33 | 54.26 | 0.4471 | 0.7137 | 0.1230 |
| 75 | 50.98 | 56.26 | 0.8169 | 1.1227 | 0.1934 |
| 100 | 48.82 | 59.02 | 1.1845 | 1.4317 | 0.2467 |
| 125 | 45.89 | 62.37 | 1.5299 | 1.6620 | 0.2863 |
| 150 | 42.24 | 66.15 | 1.8495 | 1.8436 | 0.3176 |
| 200 | 33.02 | 74.73 | 2.4201 | 2.1212 | 0.3654 |
| 250 | 21.50 | 84.32 | 2.9163 | 2.3228 | 0.4002 |
| 300 | 7.97 | 94.66 | 3.3535 | 2.4702 | 0.4256 |
| 350 | −7.33 | 105.55 | 3.7428 | 2.5785 | 0.4442 |
| 400 | −24.23 | 116.84 | 4.0926 | 2.6589 | 0.4581 |
| 450 | −42.55 | 128.44 | 4.4095 | 2.7195 | 0.4685 |
| 500 | −62.18 | 140.26 | 4.6985 | 2.7660 | 0.4765 |
| 600 | −104.93 | 164.39 | 5.2090 | 2.8309 | 0.4877 |
| 700 | −151.76 | 188.98 | 5.6487 | 2.8726 | 0.4949 |
| 800 | −202.13 | 213.86 | 6.0343 | 2.9008 | 0.4997 |
| 900 | −255.63 | 238.95 | 6.3771 | 2.9206 | 0.5032 |
| 1000 | −311.94 | 264.19 | 6.6856 | 2.9351 | 0.5057 |

#### Stiffness

The cell was strained by ±0.6% in each of the six Voigt directions, with shears as engineering strains, and its atoms were relaxed each time. x, y and z are the Cartesian axes in which the conventional cell's unit vectors are a = (1.000, 0.000, 0.000), b = (0.000, 1.000, 0.000), c = (−0.153, 0.000, 0.988). Stresses are in GPa, and positive in tension.

| Strain | xx | yy | zz | yz | xz | xy | Energy (meV/atom) | Largest shift (Å) |
| --- | --- | --- | --- | --- | --- | --- | --- | --- |
| +xx | 0.187 | 0.043 | 0.023 | 0.000 | −0.011 | 0.000 | 0.050 | 0.018 |
| −xx | −0.214 | −0.050 | −0.028 | 0.000 | 0.015 | 0.000 | 0.055 | 0.017 |
| +yy | 0.043 | 0.208 | 0.038 | 0.000 | −0.004 | 0.000 | 0.056 | 0.019 |
| −yy | −0.049 | −0.235 | −0.042 | 0.000 | 0.005 | 0.000 | 0.060 | 0.018 |
| +zz | 0.024 | 0.039 | 0.142 | 0.000 | −0.025 | 0.000 | 0.038 | 0.013 |
| −zz | −0.026 | −0.042 | −0.158 | 0.000 | 0.027 | 0.000 | 0.041 | 0.013 |
| +yz | 0.000 | −0.001 | −0.002 | 0.078 | 0.000 | −0.011 | 0.020 | 0.010 |
| −yz | 0.000 | −0.001 | −0.002 | −0.078 | 0.000 | 0.011 | 0.020 | 0.010 |
| +xz | −0.016 | −0.005 | −0.027 | 0.000 | 0.069 | 0.000 | 0.018 | 0.011 |
| −xz | 0.011 | 0.004 | 0.024 | 0.000 | −0.067 | 0.000 | 0.017 | 0.011 |
| +xy | −0.003 | −0.003 | −0.001 | −0.011 | 0.000 | 0.097 | 0.025 | 0.012 |
| −xy | −0.003 | −0.003 | −0.001 | 0.011 | 0.000 | −0.097 | 0.025 | 0.012 |

Each column of the stiffness is the difference between two such stresses over 0.012. So C₁₁ = (0.187 − (−0.214))/0.012 = 33.4 GPa. Making the matrix symmetric and giving it the relaxed structure's symmetry changes no entry by more than 0.1 GPa.

| C (GPa) | xx | yy | zz | yz | xz | xy |
| --- | --- | --- | --- | --- | --- | --- |
| xx | 33.4 | 7.7 | 4.2 | 0.0 | −2.2 | 0.0 |
| yy | 7.7 | 36.9 | 6.7 | 0.0 | −0.8 | 0.0 |
| zz | 4.2 | 6.7 | 24.9 | 0.0 | −4.3 | 0.0 |
| yz | 0.0 | 0.0 | 0.0 | 13.1 | 0.0 | −1.9 |
| xz | −2.2 | −0.8 | −4.3 | 0.0 | 11.4 | 0.0 |
| xy | 0.0 | 0.0 | 0.0 | −1.9 | 0.0 | 16.1 |

Its least eigenvalue is 10.0 GPa, so it resists every strain. Its inverse is the compliance S, and one over the sum of S's upper left nine entries is the static bulk modulus under even pressure, 13.5 GPa.

#### Grüneisen parameters

The force constants were calculated again in each of the twelve strained cells. A mode with eigenvector e and angular frequency ω then has γᵢ = −⟨e|∂D/∂εᵢ|e⟩/(2ω²) = −∂ln ω/∂εᵢ, where D is the dynamical matrix, and its volume parameter is the mean of γ along x, y and z. The optical modes at Γ are these. Each tensor is given the relaxed structure's symmetry, since a supercell can have less. Modes within 0.005 THz share their mean. No separate long-range electric term is added to the phonons, so the splitting of longitudinal from transverse optical modes is missing at Γ and rough near it.

| Mode | THz | Mostly | γ xx | γ yy | γ zz | γ volume |
| --- | --- | --- | --- | --- | --- | --- |
| 4 | 1.04 | Bi 57% | 1.63 | 2.48 | 5.08 | 3.07 |
| 5 | 1.07 | Bi 57% | 3.52 | 1.04 | 4.76 | 3.11 |
| 6 | 1.19 | F 53% | 5.02 | 3.51 | 2.45 | 3.66 |
| 7 | 1.40 | Bi 69% | 1.83 | 2.51 | 7.62 | 3.99 |
| 8 | 1.48 | Bi 68% | 2.38 | 1.05 | 2.08 | 1.84 |
| 9 | 1.52 | Bi 50% | 1.34 | 1.56 | 1.78 | 1.56 |
| 10 | 1.53 | Bi 65% | 3.26 | 1.50 | 4.57 | 3.11 |
| 11 | 1.59 | Bi 63% | 3.15 | 2.43 | 2.32 | 2.63 |
| 12 | 1.69 | Bi 60% | 1.84 | 0.92 | 1.15 | 1.30 |
| 13 | 1.70 | F 43% | 1.66 | 1.96 | 5.06 | 2.89 |
| 14 | 1.78 | Bi 63% | 1.49 | 1.06 | 1.07 | 1.21 |
| 15 | 1.84 | Bi 50% | 1.27 | 1.84 | 2.34 | 1.82 |
| 16 | 1.88 | Bi 43% | 1.76 | 1.94 | 2.60 | 2.10 |
| 17 | 2.08 | F 76% | 2.11 | 1.13 | 3.93 | 2.39 |
| 18 | 2.15 | F 80% | 3.01 | 2.40 | 3.77 | 3.06 |
| 19 | 2.19 | F 97% | 3.89 | 2.20 | 5.23 | 3.77 |
| 20 | 2.23 | F 94% | 3.04 | 1.68 | 4.44 | 3.05 |
| 21 | 2.24 | F 95% | 2.86 | 3.18 | 3.83 | 3.29 |
| 22 | 2.55 | F 98% | 2.18 | 2.14 | 3.72 | 2.68 |
| 23 | 2.59 | F 88% | 1.79 | 1.36 | 2.71 | 1.95 |
| 24 | 2.60 | F 97% | 1.79 | 1.36 | 2.71 | 1.95 |
| 25 | 2.76 | F 84% | 2.96 | 1.79 | 1.97 | 2.24 |
| 26 | 2.79 | F 87% | 1.47 | 1.38 | 1.89 | 1.58 |
| 27 | 2.80 | F 87% | 1.50 | 2.24 | 2.02 | 1.92 |
| 28 | 2.94 | F 94% | 2.88 | 1.25 | 2.39 | 2.17 |
| 29 | 3.00 | F 86% | 1.44 | 2.69 | 1.29 | 1.81 |
| 30 | 3.07 | F 75% | 1.32 | 2.38 | 1.25 | 1.65 |
| 31 | 3.35 | F 65% | 0.54 | 0.91 | 1.11 | 0.85 |
| 32 | 3.39 | F 92% | 0.40 | 2.38 | 1.19 | 1.32 |
| 33 | 3.53 | F 74% | 0.97 | 1.44 | 0.85 | 1.09 |
| 34 | 3.55 | F 56% | 1.35 | 0.91 | 0.93 | 1.06 |
| 35 | 3.55 | F 65% | 0.98 | 0.99 | 0.47 | 0.81 |
| 36 | 3.63 | F 61% | 1.08 | 1.38 | 0.62 | 1.02 |
| 37 | 3.69 | F 84% | 0.91 | 1.42 | 0.65 | 1.00 |
| 38 | 3.82 | F 83% | 1.63 | 1.15 | 1.05 | 1.28 |
| 39 | 3.85 | F 90% | 0.87 | 1.69 | 1.76 | 1.44 |
| 40 | 3.86 | F 73% | 1.68 | 1.22 | 0.90 | 1.27 |
| 41 | 3.91 | F 86% | 1.35 | 1.25 | 1.20 | 1.26 |
| 42 | 3.95 | F 76% | 0.82 | 1.53 | 0.96 | 1.10 |
| 43 | 4.08 | F 76% | 1.16 | 0.81 | 0.79 | 0.92 |
| 44 | 4.12 | F 69% | 1.60 | 0.64 | 1.06 | 1.10 |
| 45 | 4.13 | F 94% | 0.27 | 0.53 | 0.90 | 0.56 |
| 46 | 4.24 | F 89% | 1.61 | 0.67 | 1.06 | 1.12 |
| 47 | 4.27 | F 93% | 1.32 | 1.45 | 0.74 | 1.17 |
| 48 | 4.47 | F 95% | 0.50 | 0.68 | 1.03 | 0.74 |
| 49 | 4.51 | F 88% | 0.90 | 0.62 | 0.66 | 0.73 |
| 50 | 4.51 | F 86% | 0.90 | 0.62 | 0.66 | 0.73 |
| 51 | 4.58 | F 87% | 0.65 | −0.29 | 0.54 | 0.30 |
| 52 | 4.73 | F 89% | 0.31 | 0.76 | 0.68 | 0.58 |
| 53 | 4.86 | F 91% | 0.20 | 0.81 | 1.20 | 0.74 |
| 54 | 4.96 | F 91% | 0.15 | 0.68 | 0.63 | 0.49 |
| 55 | 4.99 | F 87% | 0.04 | 0.68 | 0.72 | 0.48 |
| 56 | 5.02 | F 88% | 0.08 | 0.36 | 0.81 | 0.42 |
| 57 | 5.15 | F 95% | 0.80 | 0.41 | 0.76 | 0.66 |
| 58 | 5.22 | F 84% | 0.18 | 0.84 | 0.39 | 0.47 |
| 59 | 5.28 | F 96% | 0.86 | 0.95 | 0.75 | 0.85 |
| 60 | 5.31 | F 96% | 0.53 | 0.76 | 0.35 | 0.55 |
| 61 | 5.32 | F 90% | 0.03 | 1.76 | 0.41 | 0.73 |
| 62 | 5.47 | F 94% | 0.62 | 0.42 | 0.27 | 0.44 |
| 63 | 5.50 | F 91% | 1.10 | 1.19 | 0.54 | 0.94 |
| 64 | 5.59 | F 87% | 0.10 | 0.38 | 0.69 | 0.39 |
| 65 | 5.66 | F 97% | 0.42 | 0.57 | 0.51 | 0.50 |
| 66 | 5.74 | F 93% | 0.47 | 0.43 | 0.66 | 0.52 |
| 67 | 5.75 | F 89% | 0.21 | 0.14 | 0.33 | 0.23 |
| 68 | 5.76 | F 90% | 0.21 | 0.14 | 0.33 | 0.23 |
| 69 | 5.79 | F 86% | 0.25 | 0.08 | 0.17 | 0.17 |
| 70 | 5.97 | F 87% | 0.10 | 0.27 | 0.43 | 0.26 |
| 71 | 5.97 | F 84% | 0.10 | 0.27 | 0.43 | 0.26 |
| 72 | 6.05 | F 83% | 0.13 | 0.44 | 0.12 | 0.23 |
| 73 | 6.09 | F 88% | 0.60 | 0.26 | 0.25 | 0.37 |
| 74 | 6.14 | F 91% | 0.57 | 0.43 | 0.29 | 0.43 |
| 75 | 6.20 | F 96% | 0.20 | 0.42 | 0.43 | 0.35 |
| 76 | 6.29 | F 95% | 0.81 | 0.26 | 0.47 | 0.51 |
| 77 | 6.30 | F 94% | 0.08 | 0.19 | 0.44 | 0.23 |
| 78 | 6.39 | F 85% | 0.16 | 0.28 | 0.29 | 0.24 |
| 79 | 6.41 | F 89% | 0.33 | 0.45 | 0.16 | 0.31 |
| 80 | 6.51 | F 94% | 0.16 | 0.57 | 0.60 | 0.44 |
| 81 | 6.65 | F 97% | 0.34 | 0.23 | 0.08 | 0.21 |
| 82 | 6.79 | F 94% | 0.20 | 0.75 | 0.61 | 0.52 |
| 83 | 6.91 | F 94% | 0.20 | 0.74 | 0.55 | 0.50 |
| 84 | 6.97 | F 91% | 0.34 | 0.54 | 0.44 | 0.44 |
| 85 | 7.05 | F 95% | 0.59 | 1.07 | 0.37 | 0.68 |
| 86 | 7.06 | F 91% | 0.38 | 0.33 | 0.37 | 0.36 |
| 87 | 7.23 | F 91% | 0.32 | 0.31 | 0.45 | 0.36 |
| 88 | 7.26 | F 97% | 0.71 | 0.29 | 0.74 | 0.58 |
| 89 | 7.38 | F 93% | 0.47 | 0.51 | 0.81 | 0.60 |
| 90 | 7.40 | F 96% | 0.15 | 0.43 | 0.50 | 0.36 |
| 91 | 7.41 | F 96% | 0.18 | 0.63 | 0.35 | 0.39 |
| 92 | 7.54 | F 92% | 0.40 | 0.37 | 0.29 | 0.35 |
| 93 | 7.63 | F 97% | 0.52 | 0.31 | 0.60 | 0.48 |
| 94 | 7.68 | F 92% | 0.47 | 0.42 | 0.47 | 0.45 |
| 95 | 7.76 | F 97% | 0.16 | 0.39 | 0.55 | 0.36 |
| 96 | 7.93 | F 93% | 0.37 | 0.45 | 0.18 | 0.33 |
| 97 | 8.01 | F 91% | 0.38 | 0.43 | 0.15 | 0.32 |
| 98 | 8.24 | F 77% | 0.23 | 0.18 | 0.25 | 0.22 |
| 99 | 8.39 | F 84% | 0.21 | 0.17 | 0.15 | 0.18 |
| 100 | 8.58 | F 93% | 0.24 | 0.29 | 0.28 | 0.27 |
| 101 | 8.62 | F 99% | 0.18 | 0.25 | 0.23 | 0.22 |
| 102 | 8.66 | F 88% | 0.21 | 0.22 | 0.27 | 0.23 |
| 103 | 8.69 | F 89% | 0.26 | 0.13 | 0.38 | 0.26 |
| 104 | 8.75 | F 99% | 0.14 | 0.29 | 0.38 | 0.27 |
| 105 | 12.51 | F 100% | 0.42 | 0.69 | 0.06 | 0.39 |
| 106 | 12.58 | F 100% | 0.42 | 0.69 | 0.12 | 0.41 |
| 107 | 14.29 | F 99% | 0.43 | 0.46 | 0.09 | 0.33 |
| 108 | 14.39 | F 99% | 0.24 | 0.58 | −0.04 | 0.26 |
| 109 | 14.53 | F 98% | 0.36 | 0.51 | 0.12 | 0.33 |
| 110 | 14.55 | F 98% | 0.21 | 0.56 | 0.01 | 0.26 |
| 111 | 15.47 | F 98% | 0.37 | 0.37 | 0.01 | 0.25 |
| 112 | 15.76 | F 98% | 0.33 | 0.29 | 0.01 | 0.21 |
| 113 | 18.03 | F 98% | −0.02 | 0.06 | 0.00 | 0.02 |
| 114 | 18.08 | F 97% | 0.01 | 0.06 | 0.01 | 0.03 |
| 115 | 18.12 | F 98% | −0.05 | 0.03 | 0.09 | 0.02 |
| 116 | 18.26 | F 97% | 0.06 | 0.09 | 0.06 | 0.07 |
| 117 | 18.29 | F 97% | 0.09 | 0.07 | 0.07 | 0.07 |
| 118 | 18.35 | F 98% | 0.04 | 0.06 | 0.08 | 0.06 |
| 119 | 18.68 | F 93% | 0.14 | 0.08 | 0.06 | 0.10 |
| 120 | 18.72 | F 95% | 0.13 | 0.12 | 0.08 | 0.11 |
| 121 | 18.73 | F 97% | 0.21 | 0.15 | 0.10 | 0.15 |
| 122 | 18.75 | F 96% | 0.18 | 0.12 | 0.08 | 0.13 |
| 123 | 18.77 | F 93% | 0.18 | 0.10 | 0.07 | 0.12 |
| 124 | 18.79 | F 93% | 0.17 | 0.11 | 0.08 | 0.12 |
| 125 | 18.82 | F 92% | 0.18 | 0.06 | 0.06 | 0.10 |
| 126 | 18.88 | F 90% | 0.15 | 0.15 | 0.08 | 0.12 |
| 127 | 18.96 | F 92% | 0.16 | 0.12 | 0.11 | 0.13 |
| 128 | 19.05 | F 91% | 0.16 | 0.17 | 0.12 | 0.15 |
| 129 | 19.16 | F 90% | 0.10 | 0.14 | 0.07 | 0.10 |
| 130 | 19.19 | F 91% | 0.21 | 0.13 | 0.11 | 0.15 |
| 131 | 19.21 | F 88% | 0.03 | 0.10 | 0.07 | 0.07 |
| 132 | 19.42 | F 86% | −0.02 | 0.04 | 0.01 | 0.01 |
| 133 | 19.45 | F 86% | 0.02 | 0.04 | 0.03 | 0.03 |
| 134 | 19.46 | F 86% | 0.02 | 0.04 | 0.03 | 0.03 |
| 135 | 19.52 | F 85% | −0.02 | 0.05 | 0.01 | 0.01 |
| 136 | 19.64 | F 85% | 0.03 | 0.04 | 0.03 | 0.04 |
| 137 | 20.08 | F 96% | 0.05 | 0.04 | 0.03 | 0.04 |
| 138 | 20.48 | F 83% | 0.03 | 0.05 | −0.02 | 0.02 |
| 139 | 20.78 | F 94% | 0.04 | 0.03 | 0.02 | 0.03 |
| 140 | 21.09 | F 91% | 0.09 | 0.00 | 0.06 | 0.05 |
| 141 | 21.17 | F 84% | 0.02 | 0.04 | 0.07 | 0.04 |
| 142 | 21.58 | F 89% | 0.04 | 0.06 | 0.08 | 0.06 |
| 143 | 22.15 | F 77% | 0.04 | 0.04 | −0.01 | 0.03 |
| 144 | 22.82 | F 97% | 0.07 | 0.03 | 0.06 | 0.05 |

Over the whole mesh, with the branches numbered by frequency at each wave vector:

| Branch | Range (THz) | Mean γ | Its standard deviation | Heat capacity at 300 K (k) | Mostly |
| --- | --- | --- | --- | --- | --- |
| 1 | 0.10i to 0.98 | 3.82 | 0.95 | 0.983 | Bi 54% |
| 2 | 0.12 to 1.04 | 3.75 | 0.84 | 0.999 | Bi 55% |
| 3 | 0.26 to 1.11 | 4.12 | 0.68 | 0.998 | Bi 55% |
| 4 | 0.80 to 1.18 | 3.41 | 0.31 | 0.998 | Bi 56% |
| 5 | 0.87 to 1.27 | 3.39 | 0.40 | 0.997 | Bi 55% |
| 6 | 1.12 to 1.31 | 3.28 | 0.38 | 0.997 | Bi 52% |
| 7 | 1.19 to 1.38 | 3.17 | 0.44 | 0.996 | Bi 55% |
| 8 | 1.26 to 1.52 | 2.79 | 0.44 | 0.996 | Bi 58% |
| 9 | 1.36 to 1.55 | 2.62 | 0.45 | 0.996 | Bi 59% |
| 10 | 1.40 to 1.57 | 2.72 | 0.45 | 0.995 | Bi 58% |
| 11 | 1.46 to 1.63 | 2.48 | 0.46 | 0.995 | Bi 56% |
| 12 | 1.50 to 1.69 | 2.49 | 0.50 | 0.994 | Bi 52% |
| 13 | 1.58 to 1.75 | 1.84 | 0.37 | 0.994 | Bi 48% |
| 14 | 1.71 to 1.83 | 1.80 | 0.24 | 0.993 | Bi 49% |
| 15 | 1.78 to 1.90 | 1.93 | 0.18 | 0.993 | Bi 47% |
| 16 | 1.82 to 1.95 | 1.89 | 0.16 | 0.993 | Bi 50% |
| 17 | 2.02 to 2.32 | 2.82 | 0.39 | 0.990 | F 88% |
| 18 | 2.09 to 2.36 | 2.82 | 0.33 | 0.990 | F 88% |
| 19 | 2.17 to 2.38 | 2.74 | 0.35 | 0.989 | F 92% |
| 20 | 2.22 to 2.51 | 2.80 | 0.32 | 0.988 | F 92% |
| 21 | 2.27 to 2.58 | 2.68 | 0.28 | 0.988 | F 92% |
| 22 | 2.41 to 2.71 | 2.19 | 0.25 | 0.986 | F 89% |
| 23 | 2.55 to 2.74 | 2.11 | 0.18 | 0.985 | F 89% |
| 24 | 2.60 to 2.84 | 2.16 | 0.19 | 0.985 | F 91% |
| 25 | 2.66 to 2.91 | 2.04 | 0.19 | 0.984 | F 91% |
| 26 | 2.70 to 2.97 | 1.90 | 0.20 | 0.983 | F 87% |
| 27 | 2.73 to 3.03 | 1.95 | 0.16 | 0.982 | F 88% |
| 28 | 2.79 to 3.10 | 1.77 | 0.19 | 0.981 | F 83% |
| 29 | 2.97 to 3.15 | 1.74 | 0.14 | 0.981 | F 82% |
| 30 | 3.01 to 3.23 | 1.77 | 0.11 | 0.980 | F 85% |
| 31 | 3.15 to 3.43 | 1.22 | 0.18 | 0.977 | F 80% |
| 32 | 3.19 to 3.48 | 1.24 | 0.18 | 0.976 | F 75% |
| 33 | 3.34 to 3.56 | 1.18 | 0.20 | 0.975 | F 72% |
| 34 | 3.37 to 3.61 | 1.19 | 0.16 | 0.974 | F 71% |
| 35 | 3.42 to 3.65 | 1.18 | 0.15 | 0.974 | F 70% |
| 36 | 3.46 to 3.68 | 1.19 | 0.15 | 0.973 | F 75% |
| 37 | 3.51 to 3.75 | 1.15 | 0.13 | 0.972 | F 74% |
| 38 | 3.54 to 3.81 | 1.23 | 0.12 | 0.972 | F 78% |
| 39 | 3.59 to 3.88 | 1.22 | 0.11 | 0.971 | F 79% |
| 40 | 3.66 to 3.93 | 1.22 | 0.11 | 0.970 | F 82% |
| 41 | 3.75 to 3.94 | 1.14 | 0.14 | 0.969 | F 82% |
| 42 | 3.82 to 3.98 | 1.02 | 0.10 | 0.968 | F 70% |
| 43 | 3.86 to 4.10 | 1.04 | 0.11 | 0.967 | F 77% |
| 44 | 3.92 to 4.14 | 0.98 | 0.12 | 0.966 | F 76% |
| 45 | 4.06 to 4.20 | 0.97 | 0.07 | 0.964 | F 79% |
| 46 | 4.16 to 4.26 | 1.00 | 0.09 | 0.963 | F 81% |
| 47 | 4.26 to 4.49 | 0.72 | 0.14 | 0.960 | F 90% |
| 48 | 4.35 to 4.52 | 0.69 | 0.06 | 0.959 | F 86% |
| 49 | 4.47 to 4.62 | 0.65 | 0.07 | 0.957 | F 90% |
| 50 | 4.52 to 4.69 | 0.60 | 0.06 | 0.956 | F 90% |
| 51 | 4.59 to 4.76 | 0.59 | 0.10 | 0.955 | F 91% |
| 52 | 4.71 to 4.81 | 0.59 | 0.08 | 0.953 | F 90% |
| 53 | 4.77 to 4.89 | 0.59 | 0.10 | 0.952 | F 91% |
| 54 | 4.86 to 4.97 | 0.53 | 0.07 | 0.950 | F 91% |
| 55 | 4.91 to 5.04 | 0.51 | 0.05 | 0.949 | F 91% |
| 56 | 4.96 to 5.11 | 0.53 | 0.06 | 0.948 | F 91% |
| 57 | 5.04 to 5.19 | 0.54 | 0.07 | 0.946 | F 92% |
| 58 | 5.12 to 5.30 | 0.56 | 0.07 | 0.944 | F 93% |
| 59 | 5.22 to 5.36 | 0.53 | 0.12 | 0.942 | F 93% |
| 60 | 5.29 to 5.42 | 0.52 | 0.07 | 0.941 | F 93% |
| 61 | 5.33 to 5.49 | 0.52 | 0.08 | 0.940 | F 92% |
| 62 | 5.38 to 5.53 | 0.53 | 0.14 | 0.938 | F 91% |
| 63 | 5.47 to 5.60 | 0.49 | 0.10 | 0.937 | F 92% |
| 64 | 5.55 to 5.68 | 0.46 | 0.08 | 0.936 | F 92% |
| 65 | 5.60 to 5.77 | 0.42 | 0.08 | 0.934 | F 91% |
| 66 | 5.62 to 5.87 | 0.36 | 0.10 | 0.932 | F 90% |
| 67 | 5.76 to 5.92 | 0.28 | 0.10 | 0.930 | F 89% |
| 68 | 5.80 to 6.00 | 0.36 | 0.12 | 0.929 | F 90% |
| 69 | 5.82 to 6.03 | 0.33 | 0.07 | 0.927 | F 90% |
| 70 | 5.94 to 6.08 | 0.34 | 0.08 | 0.926 | F 89% |
| 71 | 5.98 to 6.16 | 0.32 | 0.07 | 0.925 | F 90% |
| 72 | 6.05 to 6.18 | 0.37 | 0.08 | 0.924 | F 90% |
| 73 | 6.09 to 6.25 | 0.37 | 0.05 | 0.922 | F 90% |
| 74 | 6.17 to 6.32 | 0.36 | 0.06 | 0.921 | F 90% |
| 75 | 6.22 to 6.38 | 0.38 | 0.07 | 0.919 | F 91% |
| 76 | 6.27 to 6.47 | 0.35 | 0.08 | 0.918 | F 91% |
| 77 | 6.35 to 6.52 | 0.38 | 0.07 | 0.916 | F 92% |
| 78 | 6.40 to 6.56 | 0.37 | 0.07 | 0.915 | F 92% |
| 79 | 6.46 to 6.62 | 0.43 | 0.08 | 0.913 | F 93% |
| 80 | 6.55 to 6.71 | 0.45 | 0.08 | 0.911 | F 93% |
| 81 | 6.64 to 6.81 | 0.44 | 0.07 | 0.909 | F 93% |
| 82 | 6.72 to 6.91 | 0.46 | 0.07 | 0.906 | F 92% |
| 83 | 6.83 to 6.98 | 0.46 | 0.08 | 0.905 | F 93% |
| 84 | 6.88 to 7.03 | 0.45 | 0.06 | 0.903 | F 93% |
| 85 | 6.96 to 7.10 | 0.49 | 0.05 | 0.901 | F 95% |
| 86 | 7.00 to 7.16 | 0.49 | 0.08 | 0.899 | F 93% |
| 87 | 7.10 to 7.27 | 0.50 | 0.05 | 0.897 | F 92% |
| 88 | 7.16 to 7.33 | 0.48 | 0.05 | 0.895 | F 91% |
| 89 | 7.22 to 7.39 | 0.47 | 0.05 | 0.893 | F 90% |
| 90 | 7.35 to 7.54 | 0.38 | 0.04 | 0.890 | F 93% |
| 91 | 7.43 to 7.58 | 0.40 | 0.03 | 0.888 | F 94% |
| 92 | 7.53 to 7.62 | 0.41 | 0.04 | 0.886 | F 92% |
| 93 | 7.60 to 7.68 | 0.40 | 0.02 | 0.884 | F 95% |
| 94 | 7.66 to 7.73 | 0.40 | 0.01 | 0.883 | F 94% |
| 95 | 7.74 to 7.82 | 0.38 | 0.02 | 0.880 | F 97% |
| 96 | 7.93 to 7.97 | 0.36 | 0.02 | 0.875 | F 94% |
| 97 | 7.98 to 8.03 | 0.34 | 0.02 | 0.874 | F 93% |
| 98 | 8.25 to 8.40 | 0.21 | 0.02 | 0.864 | F 78% |
| 99 | 8.37 to 8.53 | 0.21 | 0.02 | 0.862 | F 84% |
| 100 | 8.55 to 8.60 | 0.28 | 0.01 | 0.857 | F 96% |
| 101 | 8.62 to 8.67 | 0.25 | 0.03 | 0.855 | F 98% |
| 102 | 8.66 to 8.70 | 0.27 | 0.05 | 0.854 | F 97% |
| 103 | 8.69 to 8.75 | 0.21 | 0.04 | 0.853 | F 87% |
| 104 | 8.73 to 8.86 | 0.21 | 0.04 | 0.851 | F 89% |
| 105 | 12.49 to 12.54 | 0.39 | 0.01 | 0.723 | F 100% |
| 106 | 12.53 to 12.60 | 0.40 | 0.00 | 0.722 | F 100% |
| 107 | 14.27 to 14.46 | 0.30 | 0.02 | 0.656 | F 99% |
| 108 | 14.38 to 14.57 | 0.29 | 0.02 | 0.651 | F 99% |
| 109 | 14.51 to 14.86 | 0.29 | 0.01 | 0.646 | F 99% |
| 110 | 14.63 to 15.33 | 0.29 | 0.02 | 0.632 | F 98% |
| 111 | 15.45 to 15.75 | 0.24 | 0.01 | 0.611 | F 98% |
| 112 | 15.70 to 16.15 | 0.20 | 0.01 | 0.601 | F 98% |
| 113 | 18.03 to 18.07 | 0.02 | 0.01 | 0.521 | F 97% |
| 114 | 18.08 to 18.13 | 0.02 | 0.01 | 0.519 | F 98% |
| 115 | 18.12 to 18.22 | 0.04 | 0.01 | 0.517 | F 98% |
| 116 | 18.22 to 18.28 | 0.06 | 0.01 | 0.514 | F 98% |
| 117 | 18.27 to 18.38 | 0.07 | 0.01 | 0.511 | F 98% |
| 118 | 18.29 to 18.42 | 0.07 | 0.01 | 0.509 | F 98% |
| 119 | 18.67 to 18.70 | 0.11 | 0.00 | 0.499 | F 95% |
| 120 | 18.69 to 18.73 | 0.11 | 0.01 | 0.498 | F 95% |
| 121 | 18.72 to 18.75 | 0.12 | 0.01 | 0.497 | F 94% |
| 122 | 18.74 to 18.78 | 0.12 | 0.01 | 0.496 | F 94% |
| 123 | 18.77 to 18.81 | 0.12 | 0.01 | 0.495 | F 93% |
| 124 | 18.79 to 18.85 | 0.12 | 0.01 | 0.494 | F 93% |
| 125 | 18.82 to 18.88 | 0.12 | 0.01 | 0.493 | F 92% |
| 126 | 18.85 to 18.94 | 0.13 | 0.01 | 0.491 | F 92% |
| 127 | 18.92 to 19.01 | 0.13 | 0.01 | 0.488 | F 91% |
| 128 | 19.04 to 19.16 | 0.14 | 0.01 | 0.484 | F 90% |
| 129 | 19.15 to 19.20 | 0.14 | 0.01 | 0.482 | F 91% |
| 130 | 19.19 to 19.29 | 0.10 | 0.04 | 0.479 | F 89% |
| 131 | 19.22 to 19.41 | 0.04 | 0.02 | 0.476 | F 87% |
| 132 | 19.38 to 19.45 | 0.03 | 0.01 | 0.473 | F 86% |
| 133 | 19.42 to 19.49 | 0.03 | 0.01 | 0.472 | F 86% |
| 134 | 19.46 to 19.55 | 0.04 | 0.03 | 0.470 | F 86% |
| 135 | 19.52 to 19.68 | 0.04 | 0.02 | 0.467 | F 86% |
| 136 | 19.64 to 19.84 | 0.05 | 0.01 | 0.463 | F 86% |
| 137 | 20.09 to 20.18 | 0.05 | 0.00 | 0.449 | F 96% |
| 138 | 20.46 to 20.78 | 0.02 | 0.01 | 0.435 | F 84% |
| 139 | 20.78 to 20.90 | 0.03 | 0.00 | 0.426 | F 93% |
| 140 | 21.09 to 21.21 | 0.05 | 0.00 | 0.417 | F 90% |
| 141 | 21.17 to 21.32 | 0.05 | 0.00 | 0.413 | F 84% |
| 142 | 21.59 to 21.81 | 0.07 | 0.00 | 0.400 | F 88% |
| 143 | 22.14 to 22.30 | 0.03 | 0.00 | 0.384 | F 77% |
| 144 | 22.82 to 22.88 | 0.05 | 0.00 | 0.364 | F 97% |

#### Expansion to first order

Warming at a fixed cell builds up a thermal pressure, positive in compression, whose slope with temperature is Σ c·γᵢ/V over the modes, where c is a mode's heat capacity. Letting the cell yield turns that into α = S·Σ c·γ/V. At 300 K, Cv = 2.4702 k per atom and V = 14.107 Å³ per atom, so Cv/V = 2.4175 MPa/K.

| Direction | γ, weighted by heat capacity | Thermal pressure's slope (MPa/K) | α (10⁻⁶/K) |
| --- | --- | --- | --- |
| xx | 0.938 | 2.268 | 51.14 |
| yy | 0.993 | 2.400 | 37.50 |
| zz | 1.099 | 2.656 | 99.38 |
| yz | 0.000 | 0.000 | 0.00 |
| xz | 0.085 | 0.205 | 67.88 |
| xy | 0.000 | 0.000 | 0.00 |

The first three add up to a volume coefficient of 188.0×10⁻⁶/K, and the shears are engineering strains. The tensor's principal values are 33.6, 37.5, 116.9×10⁻⁶/K. Zero-point motion alone swells the static cell by 1.58% in volume. The heat capacity at constant pressure adds T·V·α·C·α, which is 0.1483 k per atom at 300 K.

| T (K) | γ = αBV/Cv | α along a (10⁻⁶/K) | along b | along c | α volume | Volume over the static one (%) | Cp (J/(K mol of atoms)) |
| --- | --- | --- | --- | --- | --- | --- | --- |
| 30 | 2.716 | 18.68 | 12.50 | 33.61 | 69.12 | 1.665 | 2.928 |
| 40 | 2.387 | 24.89 | 16.50 | 44.88 | 92.19 | 1.746 | 4.458 |
| 50 | 2.122 | 29.77 | 19.82 | 53.39 | 110.08 | 1.847 | 6.005 |
| 75 | 1.710 | 37.76 | 25.73 | 67.06 | 139.53 | 2.163 | 9.506 |
| 100 | 1.502 | 42.27 | 29.37 | 74.66 | 156.30 | 2.535 | 12.190 |
| 125 | 1.378 | 45.02 | 31.74 | 79.18 | 166.51 | 2.939 | 14.224 |
| 150 | 1.292 | 46.83 | 33.38 | 82.03 | 173.16 | 3.364 | 15.854 |
| 200 | 1.174 | 49.05 | 35.47 | 85.27 | 181.03 | 4.252 | 18.400 |
| 250 | 1.098 | 50.32 | 36.71 | 86.97 | 185.37 | 5.169 | 20.312 |
| 300 | 1.047 | 51.11 | 37.50 | 87.97 | 188.02 | 6.103 | 21.771 |

Under 30 K the mesh is too coarse for the few modes that count. By 350 K the strain from warming has passed 1.7% in the mean or 3% in one direction, and a theory of first order gives no value.

#### The quasi-harmonic approximation over volume

At each of these volumes the cell's shape and the atoms were relaxed in the static potential, and the phonons were calculated again. Energies are in meV per atom, the static one being measured from the static minimum.

| Change (%) | Volume (Å³/atom) | Static energy | Static pressure (GPa) | Lowest mode (THz) | Mean (THz) | Phonons' free energy at 0 K | 300 K | 600 K | 900 K | In the fit |
| --- | --- | --- | --- | --- | --- | --- | --- | --- | --- | --- |
| −3.5 | 13.614 | 0.84 | 0.584 | 0.10 | 8.665 | 53.75 | 10.56 | −99.95 | −248.22 | yes |
| −2.0 | 13.825 | 0.26 | 0.305 | 0.08 | 8.611 | 53.42 | 9.44 | −102.09 | −251.40 | yes |
| −1.0 | 13.966 | 0.06 | 0.144 | 0.07i | 8.578 | 53.21 | 8.70 | −103.51 | −253.51 | yes |
| 0.0 | 14.107 | 0.00 | 0.000 | 0.11i | 8.547 | 53.02 | 7.97 | −104.93 | −255.63 | yes |
| 1.0 | 14.249 | 0.06 | −0.127 | 0.15i | 8.518 | 52.84 | 7.26 | −106.32 | −257.70 | yes |
| 2.0 | 14.390 | 0.22 | −0.239 | 0.17i | 8.490 | 52.67 | 6.58 | −107.63 | −259.66 | yes |
| 3.5 | 14.601 | 0.63 | −0.381 | 0.19i | 8.453 | 52.44 | 5.57 | −109.60 | −262.59 | yes |
| 5.0 | 14.813 | 1.21 | −0.498 | 0.23i | 8.420 | 52.23 | 4.63 | −111.43 | −265.32 | yes |
| 7.0 | 15.095 | 2.20 | −0.617 | 0.25i | 8.380 | 51.98 | 3.41 | −113.82 | −268.88 | yes |
| 9.5 | 15.448 | 3.68 | −0.722 | 0.26i | 8.337 | 51.72 | 1.93 | −116.73 | −273.24 | yes |

Modes that are imaginary or under 0.1 THz are left out of the sums, and take their entropy with them. So the fit uses the longest run of volumes round the static one in which a real lowest mode keeps a third of its frequency, the share that is left out changes by under 0.05%, the cell relaxed, and the results lie on smooth curves.

The static energy is fitted by a third-order Birch–Murnaghan curve, which gives the calculated pressures within 0.01 GPa, and the phonons' free energy by a parabola, which misses it at 300 K by at most 0.022 meV per atom. Their sum F is least at the equilibrium volume. There B = V·∂²F/∂V², α = (∂s/∂V)/B with s the entropy, and Cp = Cv + T·V·B·α².

| T (K) | Volume (Å³/atom) | B (GPa) | α volume (10⁻⁶/K) | The same to first order | Cp (J/(K mol of atoms)) |
| --- | --- | --- | --- | --- | --- |
| 0 | 14.3312 | 12.5 | 0.0 | 0.0 | 0.000 |
| 50 | 14.3743 | 12.0 | 122.2 | 110.1 | 6.172 |
| 75 | 14.4252 | 11.6 | 157.7 | 139.5 | 9.676 |
| 100 | 14.4867 | 11.1 | 181.9 | 156.3 | 12.365 |
| 125 | 14.5564 | 10.5 | 200.8 | 166.5 | 14.413 |
| 150 | 14.6325 | 10.0 | 217.2 | 173.2 | 16.070 |
| 200 | 14.8040 | 8.8 | 248.6 | 181.0 | 18.713 |
| 250 | 15.0016 | 7.7 | 283.7 | 185.4 | 20.796 |
| 300 | 15.2322 | 6.5 | 328.9 | 188.0 | 22.536 |

By 350 K the least free energy has left the volumes in the fit, and no value is given.

#### Error bars

The first-order calculation was repeated with a supercell of 1344 atoms, a mesh of 6×6×4 and strains of ±1.0%. Its lowest mode is 0.30i THz. At 300 K the two runs give the following.

| Run | α along a (10⁻⁶/K) | along b | along c | α volume | γ = αBV/Cv | Static B (GPa) | Cp (J/(K mol of atoms)) | Entropy (J/(K mol of atoms)) |
| --- | --- | --- | --- | --- | --- | --- | --- | --- |
| Main | 51.11 | 37.50 | 87.97 | 188.02 | 1.05 | 13.46 | 21.77 | 27.88 |
| Repeated | 50.69 | 38.02 | 87.52 | 187.62 | 1.05 | 13.53 | 21.77 | 27.88 |

The fit over volume was repeated without an outer volume.

| Fit | B (GPa) | α volume (10⁻⁶/K) |
| --- | --- | --- |
| All volumes | 6.46 | 328.92 |
| Without the smallest | 6.58 | 321.84 |

The potential was tested against r²SCAN+rVV10 in a cell of 48 atoms of ordering F1-9, at rest and with every atom moved at random by about 0.06 Å along each axis, one way and then the opposite way. The part of the forces that changes sign is harmonic, and the part that keeps its sign is anharmonic.

| Part | DFT's rms force (eV/Å) | The potential's over DFT's, by least squares | Rms miss |
| --- | --- | --- | --- |
| Harmonic | 1.6341 | 0.97 | 5% |
| Anharmonic | 0.4220 | 0.97 | 4% |

Scaling each set of constants to match DFT gives a further row. The expansion goes as the cubic constants over the square of the harmonic ones, γ as their plain ratio, B as the harmonic ones, and the entropy as −1.5R times their logarithm.

| Value | Source | Arithmetic | Change |
| --- | --- | --- | --- |
| Volume expansion, first order (10⁻⁶/K) | supercell, mesh and strain | 187.62 − 188.02 | −0.40 |
| Volume expansion, first order (10⁻⁶/K) | the two theories | 328.92 − 188.02 | 140.90 |
| Volume expansion, first order (10⁻⁶/K) | the overall force ratio to DFT | 188.02 × (0.97²/0.97 − 1) | −5.64 |
| Volume expansion, quasi-harmonic over volume (10⁻⁶/K) | the two theories | 188.02 − 328.92 | −140.90 |
| Volume expansion, quasi-harmonic over volume (10⁻⁶/K) | the fit's range | 321.84 − 328.92 | −7.08 |
| Volume expansion, quasi-harmonic over volume (10⁻⁶/K) | the overall force ratio to DFT | 328.92 × (0.97²/0.97 − 1) | −9.87 |
| Grüneisen parameter, αBV/Cv | supercell, mesh and strain | 1.05 − 1.05 | 0.00 |
| Grüneisen parameter, αBV/Cv | the two theories | 140.90 × 0.0056, which is BV/Cv in 10⁶ K | 0.79 |
| Grüneisen parameter, αBV/Cv | the overall force ratio to DFT | 1.05 × (0.97/0.97 − 1) | 0.00 |
| Cp (J/(K mol of atoms)) | supercell, mesh and strain | 21.77 − 21.77 | 0.00 |
| Cp (J/(K mol of atoms)) | the expansion's bar | 2 × 141.01/188.02 × 1.23, which is Cp − Cv | 1.84 |
| Vibrational entropy (J/(K mol of atoms)) | supercell, mesh and strain | 27.88 − 27.88 | 0.00 |
| Vibrational entropy (J/(K mol of atoms)) | the overall force ratio to DFT | 1.5R × ln 0.97 | −0.38 |
| Static bulk modulus (GPa) | supercell, mesh and strain | 13.53 − 13.46 | 0.07 |
| Static bulk modulus (GPa) | the overall force ratio to DFT | 13.46 × (1/0.97 − 1) | 0.42 |
| Bulk modulus, quasi-harmonic over volume (GPa) | the fit's range | 6.58 − 6.46 | 0.12 |
| Bulk modulus, quasi-harmonic over volume (GPa) | the overall force ratio to DFT | 6.46 × (1/0.97 − 1) | 0.20 |

A value's bar is the root of the sum of the squares of its changes, and at least one in the last place that is printed.

### The polymorph's values

| At 300 K | Value | Error bar | The bar covers | Spread among orderings |
| --- | --- | --- | --- | --- |
| Volume expansion, first order (10⁻⁶/K) | 188.0 | ±121.1 | supercell, mesh and strain; the two theories; the overall force ratio to DFT | 0.3 |
| Volume expansion, quasi-harmonic over volume (10⁻⁶/K) | 309.0 | ±121.3 | the two theories; the fit's range; the overall force ratio to DFT | 10.1 |
| Grüneisen parameter, αBV/Cv | 1.04 | ±0.67 | supercell, mesh and strain; the two theories; the overall force ratio to DFT | 0.00 |
| Cp (J/(K mol of atoms)) | 21.77 | ±1.58 | supercell, mesh and strain; the expansion's bar | 0.00 |
| Vibrational entropy (J/(K mol of atoms)) | 27.84 | ±0.33 | supercell, mesh and strain; the overall force ratio to DFT | 0.02 |
| Static bulk modulus (GPa) | 13.4 | ±0.4 | supercell, mesh and strain; the overall force ratio to DFT | 0.0 |
| Bulk modulus, quasi-harmonic over volume (GPa) | 6.7 | ±0.2 | the fit's range; the overall force ratio to DFT | 0.1 |
| Cp (J/(g K)) | 0.451 | ±0.033 | supercell, mesh and strain; the expansion's bar | 0.000 |
| Debye temperature of the hot limit, from the mean square frequency (K) | 668 | not calculated | nothing | 0 |

The linear expansion of ordering F1-3 at 300 K, to first order and in 10⁻⁶/K, is:

| Run | Along a | Along b | Along c | Least principal value | Middle | Greatest |
| --- | --- | --- | --- | --- | --- | --- |
| Main | 52.3 | 37.4 | 86.3 | 33.9 | 37.4 | 116.6 |
| Repeated with other settings | 52.3 | 37.3 | 87.6 | 34.4 | 37.3 | 117.4 |

As a test, six supercells were drawn from the harmonic phonons' own distribution of displacements, with zero-point motion. This is the rms force that the harmonic constants miss in them, as a share of the whole, at the first of 100, 300 and 600 K where it passes 40%. The test's supercell is smaller than the phonons', and has harmonic constants of its own. A large share need not shift an element's mean frequency much.

| T (K) | All atoms of ordering F1-3 | F | Sb | Ta | Bi |
| --- | --- | --- | --- | --- | --- |
| 600 | 46% | 49% | 40% | 49% | 40% |

| T (K) | All atoms of ordering F1-1 | F | Sb | Ta | Bi |
| --- | --- | --- | --- | --- | --- |
| 600 | 44% | 48% | 37% | 52% | 37% |

| T (K) | All atoms of ordering F1-6 | F | Sb | Ta | Bi |
| --- | --- | --- | --- | --- | --- |
| 600 | 46% | 51% | 34% | 40% | 38% |

| T (K) | All atoms of ordering F1-9 | F | Sb | Ta | Bi |
| --- | --- | --- | --- | --- | --- |
| 600 | 45% | 48% | 39% | 39% | 41% |

Each error bar is the weighted mean of the orderings' own. No bar covers anharmonicity beyond the quasi-harmonic level or the functional's error. The test against DFT enters only as overall ratios of the forces in a fixed cell, and strains nothing, so the potential's error can be far over these bars, most of all in the bulk modulus. With the force constants interpolated between the supercell's own wave vectors, ordering F1-3 has imaginary modes down to 0.18i THz, which are left out of any sum that meets them. At q = (2/15, 0, −1/15) in the conventional cell's reciprocal axes, interpolation gives 0.18i THz, and a supercell that holds that wave vector gives 0.22 THz. So that mode is an artefact of the interpolation. With the force constants interpolated between the supercell's own wave vectors, ordering F1-1 has imaginary modes down to 0.23i THz, which are left out of any sum that meets them. At q = (0, 1/8, 0) in the conventional cell's reciprocal axes, interpolation gives 0.23i THz, and a supercell that holds that wave vector gives 0.22 THz. So that mode is an artefact of the interpolation. With the force constants interpolated between the supercell's own wave vectors, ordering F1-6 has imaginary modes down to 0.26i THz, which are left out of any sum that meets them. At q = (1/8, 0, 0) in the conventional cell's reciprocal axes, interpolation gives 0.26i THz, and a supercell that holds that wave vector gives 0.22 THz. So that mode is an artefact of the interpolation. With the force constants interpolated between the supercell's own wave vectors, ordering F1-9 has imaginary modes down to 0.17i THz, which are left out of any sum that meets them. At q = (−1/9, 0, −1/18) in the conventional cell's reciprocal axes, interpolation gives 0.17i THz, and a supercell that holds that wave vector gives 0.18 THz. So that mode is an artefact of the interpolation. In ordering F1-3 46% of the rms force at 600 K isn't harmonic, so its values at that temperature and above are rough. In ordering F1-1 44% of the rms force at 600 K isn't harmonic, so its values at that temperature and above are rough. In ordering F1-6 46% of the rms force at 600 K isn't harmonic, so its values at that temperature and above are rough. In ordering F1-9 45% of the rms force at 600 K isn't harmonic, so its values at that temperature and above are rough. No separate long-range electric term is added to the phonons, so the splitting of longitudinal from transverse optical modes is missing at Γ and rough near it. Values above room temperature assume that the phase survives.

The route over volume fits a parabola to the phonons' free energy and entropy. On the same volumes, other polynomials give:

| T (K) | Fit | Volume expansion (10⁻⁶/K) | Bulk modulus (GPa) |
| --- | --- | --- | --- |
| 300 | Parabola, as above | 309.0 | 6.7 |
| 300 | Cubic | 342.4 | 6.1 |
| 300 | Quartic | 486.8 | 4.4 |

So these quasi-harmonic values hang on the fit's order, which no bar covers. The higher orders also follow the noise more, so they don't replace the parabola's.

## Thermal conductivity of the lattice of polymorph F1

The phonons here are calculated in the learned interatomic potential that was used for the structure search.

Phonons carry heat in two ways. Each mode travels as a particle until it is scattered, which gives κ = Σ c·v·v·τ/V from its heat capacity c, group velocity v and lifetime τ. Where branches lie closer together than their widths, heat also passes between them like a wave. That second part, the coherence, comes from the terms of the Green–Kubo formula that join two different branches at one wave vector, each weighted by a Lorentzian of their difference in frequency with the sum of their widths. It is negligible in simple crystals, but its share grows with temperature, and it can dominate in large or soft cells. Both need the modes' widths, and so the cubic part of the energy.

Polymorph F1 is an ensemble of orderings. The values are for ordering F1-3 (Cm, 48 atoms), ordering F1-1 (P1, 48 atoms), ordering F1-6 (P1, 48 atoms) and ordering F1-9 (C2, 48 atoms), which stand for 36%, 28%, 22% and 13% of its weight at 300 K, each for itself and for any uncalculated orderings that are assigned to it. Its values are their averages with those weights, scaled to add up to one, at every temperature, and a spread is their weighted standard deviation. Each is a periodic ordering, so disorder within a crystal isn't included.

### Ordering F1-3

The structure (48 atoms in the primitive cell) is at rest in the potential, and its harmonic constants come from a supercell of 3360 atoms.

#### How anharmonic it is

Six supercells were drawn at each temperature from the harmonic phonons' own distribution of displacements, with zero-point motion and without modes under 0.3 THz. The measure is the rms of the force that the harmonic constants miss, over the rms of the whole force. The test's supercell is smaller than the phonons', and has harmonic constants of its own. Perturbation theory is taken here to be rough where that passes 0.4.

| T (K) | All atoms | F | Sb | Ta | Bi |
| --- | --- | --- | --- | --- | --- |
| 100 | 0.192 | 0.190 | 0.203 | 0.189 | 0.193 |
| 300 | 0.303 | 0.319 | 0.256 | 0.312 | 0.282 |
| 600 | 0.455 | 0.486 | 0.401 | 0.490 | 0.399 |

#### Third-order force constants

Each atom of the primitive cell was moved by ±0.03 Å along each axis, together with each atom within 5.31 Å of it, in a supercell of 144 atoms. That took 86,688 supercells. From the force F on a third atom, Φ = −[F(+,+) − F(+,−) − F(−,+) + F(−,−)]/(4h²), where h is the step. The constants were kept for the 59,730 ordered sets of three atoms, the first in the primitive cell, that all lie within that range of one another. They should not depend on the order of the three, and averaging over the orders changed them by 0.24%. They should also sum to zero over any one atom, since moving the whole crystal costs nothing. The cut-off breaks that rule slightly, and restoring it changed them by 0.50%.

#### Widths

A mode decays into two others, or merges with one, at a rate given by the golden rule, and its width is that rate over 2π. The sum runs over a mesh of 96 wave vectors, of which 36 are distinct, with tetrahedra for the conservation of energy. Natural isotopes add a width that doesn't depend on temperature. Widths here are full widths in THz, and a lifetime is τ = 1/(2π × width). These are the optical modes at Γ. The rule fails for a mode that is wider than its frequency, and overstates the isotopes' width in a flat branch. No separate long-range electric term is added to the phonons, so the splitting of longitudinal from transverse optical modes is missing at Γ and rough near it.

| Mode | THz | Width at 100 K | 300 K | 600 K | From isotopes | Lifetime at 300 K (ps) |
| --- | --- | --- | --- | --- | --- | --- |
| 4 | 1.03 | 0.0120 | 0.0410 | 0.0832 | 0.0000 | 3.88 |
| 5 | 1.06 | 0.0098 | 0.0340 | 0.0690 | 0.0000 | 4.69 |
| 6 | 1.24 | 0.0234 | 0.0816 | 0.1657 | 0.0000 | 1.95 |
| 7 | 1.40 | 0.0130 | 0.0455 | 0.0924 | 0.0000 | 3.50 |
| 8 | 1.49 | 0.0136 | 0.0484 | 0.0987 | 0.0000 | 3.29 |
| 9 | 1.54 | 0.0169 | 0.0604 | 0.1231 | 0.0000 | 2.64 |
| 10 | 1.54 | 0.0190 | 0.0652 | 0.1324 | 0.0000 | 2.44 |
| 11 | 1.65 | 0.0150 | 0.0533 | 0.1087 | 0.0000 | 2.98 |
| 12 | 1.69 | 0.0171 | 0.0603 | 0.1228 | 0.0000 | 2.64 |
| 13 | 1.70 | 0.0191 | 0.0668 | 0.1358 | 0.0000 | 2.38 |
| 14 | 1.74 | 0.0160 | 0.0573 | 0.1168 | 0.0000 | 2.78 |
| 15 | 1.83 | 0.0202 | 0.0710 | 0.1444 | 0.0000 | 2.24 |
| 16 | 1.96 | 0.0228 | 0.0799 | 0.1626 | 0.0000 | 1.99 |
| 17 | 1.99 | 0.0398 | 0.1394 | 0.2835 | 0.0000 | 1.14 |
| 18 | 2.04 | 0.0407 | 0.1425 | 0.2897 | 0.0000 | 1.12 |
| 19 | 2.22 | 0.0462 | 0.1583 | 0.3211 | 0.0000 | 1.01 |
| 20 | 2.23 | 0.0434 | 0.1500 | 0.3046 | 0.0000 | 1.06 |
| 21 | 2.33 | 0.0386 | 0.1331 | 0.2703 | 0.0000 | 1.20 |
| 22 | 2.50 | 0.0416 | 0.1446 | 0.2940 | 0.0000 | 1.10 |
| 23 | 2.53 | 0.0431 | 0.1477 | 0.3000 | 0.0000 | 1.08 |
| 24 | 2.58 | 0.0360 | 0.1273 | 0.2601 | 0.0000 | 1.25 |
| 25 | 2.73 | 0.0456 | 0.1518 | 0.3077 | 0.0000 | 1.05 |
| 26 | 2.76 | 0.0526 | 0.1764 | 0.3574 | 0.0000 | 0.902 |
| 27 | 2.87 | 0.0500 | 0.1737 | 0.3532 | 0.0000 | 0.916 |
| 28 | 2.97 | 0.0385 | 0.1341 | 0.2735 | 0.0000 | 1.19 |
| 29 | 3.03 | 0.0504 | 0.1728 | 0.3511 | 0.0000 | 0.921 |
| 30 | 3.15 | 0.0490 | 0.1652 | 0.3352 | 0.0000 | 0.963 |
| 31 | 3.37 | 0.0577 | 0.1952 | 0.3966 | 0.0000 | 0.816 |
| 32 | 3.38 | 0.0547 | 0.1771 | 0.3589 | 0.0000 | 0.899 |
| 33 | 3.53 | 0.0491 | 0.1623 | 0.3300 | 0.0000 | 0.980 |
| 34 | 3.62 | 0.0487 | 0.1678 | 0.3428 | 0.0000 | 0.948 |
| 35 | 3.68 | 0.0579 | 0.1912 | 0.3882 | 0.0000 | 0.833 |
| 36 | 3.68 | 0.0524 | 0.1745 | 0.3555 | 0.0000 | 0.912 |
| 37 | 3.71 | 0.0520 | 0.1793 | 0.3660 | 0.0000 | 0.888 |
| 38 | 3.82 | 0.0517 | 0.1783 | 0.3659 | 0.0000 | 0.892 |
| 39 | 3.84 | 0.0944 | 0.3122 | 0.6333 | 0.0000 | 0.510 |
| 40 | 3.88 | 0.0621 | 0.2095 | 0.4278 | 0.0000 | 0.760 |
| 41 | 3.92 | 0.0859 | 0.2936 | 0.5965 | 0.0000 | 0.542 |
| 42 | 3.97 | 0.0518 | 0.1702 | 0.3456 | 0.0000 | 0.935 |
| 43 | 4.09 | 0.0756 | 0.2506 | 0.5074 | 0.0000 | 0.635 |
| 44 | 4.16 | 0.0562 | 0.1837 | 0.3716 | 0.0000 | 0.866 |
| 45 | 4.20 | 0.0641 | 0.2061 | 0.4165 | 0.0000 | 0.772 |
| 46 | 4.37 | 0.0651 | 0.2133 | 0.4318 | 0.0000 | 0.746 |
| 47 | 4.37 | 0.0667 | 0.2157 | 0.4358 | 0.0000 | 0.738 |
| 48 | 4.39 | 0.0620 | 0.1976 | 0.3986 | 0.0000 | 0.805 |
| 49 | 4.52 | 0.0485 | 0.1559 | 0.3147 | 0.0000 | 1.02 |
| 50 | 4.55 | 0.0508 | 0.1660 | 0.3359 | 0.0000 | 0.959 |
| 51 | 4.62 | 0.0677 | 0.2152 | 0.4346 | 0.0000 | 0.740 |
| 52 | 4.79 | 0.0734 | 0.2248 | 0.4516 | 0.0000 | 0.708 |
| 53 | 4.80 | 0.0513 | 0.1597 | 0.3215 | 0.0000 | 0.997 |
| 54 | 4.86 | 0.0731 | 0.2259 | 0.4541 | 0.0000 | 0.705 |
| 55 | 5.02 | 0.0899 | 0.2748 | 0.5521 | 0.0000 | 0.579 |
| 56 | 5.02 | 0.0556 | 0.1738 | 0.3503 | 0.0000 | 0.916 |
| 57 | 5.12 | 0.0779 | 0.2529 | 0.5145 | 0.0000 | 0.629 |
| 58 | 5.16 | 0.0813 | 0.2414 | 0.4838 | 0.0000 | 0.659 |
| 59 | 5.16 | 0.0665 | 0.2034 | 0.4087 | 0.0000 | 0.782 |
| 60 | 5.19 | 0.0560 | 0.1677 | 0.3364 | 0.0000 | 0.949 |
| 61 | 5.43 | 0.0800 | 0.2416 | 0.4856 | 0.0000 | 0.659 |
| 62 | 5.44 | 0.0705 | 0.2167 | 0.4358 | 0.0000 | 0.734 |
| 63 | 5.50 | 0.0458 | 0.1378 | 0.2766 | 0.0000 | 1.15 |
| 64 | 5.54 | 0.0610 | 0.1871 | 0.3778 | 0.0000 | 0.851 |
| 65 | 5.57 | 0.0681 | 0.2018 | 0.4039 | 0.0000 | 0.789 |
| 66 | 5.62 | 0.0789 | 0.2373 | 0.4770 | 0.0000 | 0.671 |
| 67 | 5.63 | 0.0796 | 0.2449 | 0.4959 | 0.0000 | 0.650 |
| 68 | 5.78 | 0.0538 | 0.1647 | 0.3327 | 0.0000 | 0.966 |
| 69 | 5.79 | 0.0474 | 0.1430 | 0.2875 | 0.0000 | 1.11 |
| 70 | 5.85 | 0.0600 | 0.1802 | 0.3626 | 0.0000 | 0.883 |
| 71 | 6.01 | 0.0943 | 0.2781 | 0.5591 | 0.0000 | 0.572 |
| 72 | 6.06 | 0.0865 | 0.2479 | 0.4956 | 0.0000 | 0.642 |
| 73 | 6.09 | 0.0857 | 0.2398 | 0.4769 | 0.0000 | 0.664 |
| 74 | 6.13 | 0.0638 | 0.1858 | 0.3735 | 0.0000 | 0.856 |
| 75 | 6.20 | 0.0734 | 0.2147 | 0.4313 | 0.0000 | 0.741 |
| 76 | 6.37 | 0.0723 | 0.2027 | 0.4040 | 0.0000 | 0.785 |
| 77 | 6.42 | 0.0805 | 0.2294 | 0.4596 | 0.0000 | 0.694 |
| 78 | 6.45 | 0.0920 | 0.2539 | 0.5053 | 0.0000 | 0.627 |
| 79 | 6.57 | 0.0939 | 0.2579 | 0.5124 | 0.0000 | 0.617 |
| 80 | 6.61 | 0.0791 | 0.2218 | 0.4427 | 0.0000 | 0.717 |
| 81 | 6.87 | 0.0672 | 0.1864 | 0.3715 | 0.0000 | 0.854 |
| 82 | 6.95 | 0.0712 | 0.2034 | 0.4082 | 0.0000 | 0.782 |
| 83 | 6.96 | 0.0721 | 0.2023 | 0.4050 | 0.0000 | 0.787 |
| 84 | 7.00 | 0.1226 | 0.3384 | 0.6748 | 0.0000 | 0.470 |
| 85 | 7.06 | 0.0819 | 0.2289 | 0.4570 | 0.0000 | 0.695 |
| 86 | 7.11 | 0.1172 | 0.3541 | 0.7189 | 0.0000 | 0.449 |
| 87 | 7.13 | 0.0913 | 0.2440 | 0.4838 | 0.0000 | 0.652 |
| 88 | 7.21 | 0.0714 | 0.1916 | 0.3802 | 0.0000 | 0.831 |
| 89 | 7.33 | 0.0560 | 0.1491 | 0.2955 | 0.0000 | 1.07 |
| 90 | 7.34 | 0.0588 | 0.1591 | 0.3163 | 0.0000 | 1.00 |
| 91 | 7.45 | 0.0854 | 0.2339 | 0.4663 | 0.0000 | 0.680 |
| 92 | 7.46 | 0.0781 | 0.2113 | 0.4202 | 0.0000 | 0.753 |
| 93 | 7.53 | 0.0723 | 0.1934 | 0.3844 | 0.0000 | 0.823 |
| 94 | 7.65 | 0.0683 | 0.1845 | 0.3676 | 0.0000 | 0.863 |
| 95 | 7.76 | 0.0804 | 0.2145 | 0.4263 | 0.0000 | 0.742 |
| 96 | 7.86 | 0.0742 | 0.1914 | 0.3776 | 0.0000 | 0.832 |
| 97 | 7.99 | 0.0923 | 0.2682 | 0.5428 | 0.0000 | 0.593 |
| 98 | 8.32 | 0.0401 | 0.1091 | 0.2183 | 0.0031 | 1.42 |
| 99 | 8.34 | 0.0624 | 0.1619 | 0.3201 | 0.0003 | 0.982 |
| 100 | 8.48 | 0.0885 | 0.2324 | 0.4615 | 0.0000 | 0.685 |
| 101 | 8.55 | 0.0561 | 0.1515 | 0.3021 | 0.0003 | 1.05 |
| 102 | 8.68 | 0.0826 | 0.2611 | 0.5468 | 0.0008 | 0.608 |
| 103 | 8.75 | 0.0770 | 0.2130 | 0.4265 | 0.0000 | 0.747 |
| 104 | 8.87 | 0.1100 | 0.2998 | 0.5985 | 0.0003 | 0.530 |
| 105 | 12.57 | 0.2896 | 0.7486 | 1.4929 | 0.0000 | 0.213 |
| 106 | 12.58 | 0.2769 | 0.6710 | 1.3231 | 0.0000 | 0.237 |
| 107 | 14.36 | 0.1412 | 0.3318 | 0.6525 | 0.0000 | 0.480 |
| 108 | 14.37 | 0.1367 | 0.3556 | 0.7128 | 0.0000 | 0.448 |
| 109 | 14.56 | 0.1247 | 0.3200 | 0.6414 | 0.0000 | 0.497 |
| 110 | 14.58 | 0.1171 | 0.3061 | 0.6140 | 0.0000 | 0.520 |
| 111 | 15.45 | 0.1836 | 0.4082 | 0.7856 | 0.0000 | 0.390 |
| 112 | 15.83 | 0.2699 | 0.5530 | 1.0541 | 0.0000 | 0.288 |
| 113 | 18.04 | 0.0687 | 0.1380 | 0.2584 | 0.0000 | 1.15 |
| 114 | 18.20 | 0.0430 | 0.0879 | 0.1651 | 0.0000 | 1.81 |
| 115 | 18.21 | 0.0476 | 0.0983 | 0.1852 | 0.0000 | 1.62 |
| 116 | 18.23 | 0.0810 | 0.1644 | 0.3082 | 0.0000 | 0.968 |
| 117 | 18.39 | 0.0458 | 0.0928 | 0.1739 | 0.0000 | 1.72 |
| 118 | 18.39 | 0.0523 | 0.1055 | 0.1976 | 0.0000 | 1.51 |
| 119 | 18.66 | 0.0251 | 0.0477 | 0.0883 | 0.0000 | 3.34 |
| 120 | 18.70 | 0.0287 | 0.0558 | 0.1037 | 0.0000 | 2.85 |
| 121 | 18.73 | 0.0160 | 0.0307 | 0.0570 | 0.0000 | 5.18 |
| 122 | 18.73 | 0.0152 | 0.0291 | 0.0540 | 0.0000 | 5.47 |
| 123 | 18.78 | 0.0111 | 0.0221 | 0.0413 | 0.0000 | 7.20 |
| 124 | 18.81 | 0.0181 | 0.0341 | 0.0630 | 0.0000 | 4.67 |
| 125 | 18.81 | 0.0093 | 0.0186 | 0.0349 | 0.0000 | 8.56 |
| 126 | 18.83 | 0.0060 | 0.0119 | 0.0222 | 0.0000 | 13.4 |
| 127 | 18.91 | 0.0058 | 0.0123 | 0.0235 | 0.0000 | 12.9 |
| 128 | 18.94 | 0.0043 | 0.0092 | 0.0175 | 0.0000 | 17.3 |
| 129 | 19.04 | 0.0090 | 0.0178 | 0.0332 | 0.0000 | 8.96 |
| 130 | 19.13 | 0.0065 | 0.0136 | 0.0257 | 0.0000 | 11.7 |
| 131 | 19.25 | 0.0075 | 0.0173 | 0.0334 | 0.0000 | 9.18 |
| 132 | 19.44 | 0.0078 | 0.0169 | 0.0320 | 0.0000 | 9.44 |
| 133 | 19.50 | 0.0076 | 0.0155 | 0.0290 | 0.0000 | 10.3 |
| 134 | 19.58 | 0.0112 | 0.0229 | 0.0430 | 0.0000 | 6.95 |
| 135 | 19.65 | 0.0106 | 0.0233 | 0.0443 | 0.0000 | 6.83 |
| 136 | 19.81 | 0.0142 | 0.0288 | 0.0540 | 0.0000 | 5.52 |
| 137 | 19.86 | 0.0387 | 0.0727 | 0.1341 | 0.0000 | 2.19 |
| 138 | 20.33 | 0.0146 | 0.0289 | 0.0540 | 0.0000 | 5.50 |
| 139 | 20.67 | 0.0093 | 0.0208 | 0.0397 | 0.0000 | 7.66 |
| 140 | 21.09 | 0.0099 | 0.0181 | 0.0331 | 0.0030 | 7.56 |
| 141 | 21.14 | 0.0525 | 0.0854 | 0.1519 | 0.0017 | 1.83 |
| 142 | 21.53 | 0.0107 | 0.0239 | 0.0456 | 0.0000 | 6.66 |
| 143 | 21.98 | 0.0090 | 0.0165 | 0.0300 | 0.0454 | 2.57 |
| 144 | 22.80 | 0.0146 | 0.0282 | 0.0519 | 0.0000 | 5.65 |

Over the whole mesh at 300 K, with the branches numbered by frequency and the means weighted by heat capacity:

| Branch | Mean THz | Heat capacity (kJ/(m³ K)) | Mean speed (km/s) | Mean width (THz) | Particle conductivity (mW/(m K)) |
| --- | --- | --- | --- | --- | --- |
| 1 | 0.69 | 20.2 | 1.140 | 0.0219 | 102.4 |
| 2 | 0.78 | 20.2 | 1.017 | 0.0239 | 79.8 |
| 3 | 0.93 | 20.2 | 0.991 | 0.0307 | 79.1 |
| 4 | 1.06 | 20.4 | 0.690 | 0.0349 | 19.7 |
| 5 | 1.15 | 20.4 | 0.627 | 0.0373 | 15.9 |
| 6 | 1.22 | 20.3 | 0.482 | 0.0446 | 8.7 |
| 7 | 1.32 | 20.3 | 0.465 | 0.0468 | 5.8 |
| 8 | 1.40 | 20.3 | 0.382 | 0.0486 | 4.3 |
| 9 | 1.46 | 20.3 | 0.325 | 0.0490 | 3.1 |
| 10 | 1.51 | 20.3 | 0.332 | 0.0519 | 2.9 |
| 11 | 1.56 | 20.3 | 0.315 | 0.0546 | 2.3 |
| 12 | 1.61 | 20.3 | 0.315 | 0.0564 | 2.4 |
| 13 | 1.68 | 20.3 | 0.238 | 0.0563 | 1.3 |
| 14 | 1.74 | 20.3 | 0.205 | 0.0621 | 1.0 |
| 15 | 1.81 | 20.3 | 0.193 | 0.0704 | 0.7 |
| 16 | 1.88 | 20.3 | 0.258 | 0.0788 | 1.0 |
| 17 | 2.15 | 20.2 | 0.533 | 0.1423 | 2.6 |
| 18 | 2.21 | 20.2 | 0.512 | 0.1449 | 2.3 |
| 19 | 2.30 | 20.2 | 0.399 | 0.1573 | 1.4 |
| 20 | 2.37 | 20.2 | 0.498 | 0.1531 | 2.1 |
| 21 | 2.47 | 20.1 | 0.452 | 0.1498 | 1.8 |
| 22 | 2.56 | 20.1 | 0.394 | 0.1454 | 1.4 |
| 23 | 2.63 | 20.1 | 0.285 | 0.1435 | 0.7 |
| 24 | 2.70 | 20.1 | 0.426 | 0.1568 | 1.6 |
| 25 | 2.78 | 20.1 | 0.463 | 0.1682 | 1.8 |
| 26 | 2.87 | 20.1 | 0.420 | 0.1700 | 1.4 |
| 27 | 2.92 | 20.0 | 0.444 | 0.1716 | 1.5 |
| 28 | 2.98 | 20.0 | 0.444 | 0.1628 | 1.6 |
| 29 | 3.07 | 20.0 | 0.270 | 0.1734 | 0.6 |
| 30 | 3.15 | 20.0 | 0.277 | 0.1904 | 0.6 |
| 31 | 3.33 | 19.9 | 0.349 | 0.1648 | 1.0 |
| 32 | 3.38 | 19.9 | 0.369 | 0.1645 | 1.1 |
| 33 | 3.46 | 19.9 | 0.426 | 0.1578 | 1.7 |
| 34 | 3.51 | 19.9 | 0.380 | 0.1587 | 1.3 |
| 35 | 3.55 | 19.9 | 0.390 | 0.1618 | 1.2 |
| 36 | 3.59 | 19.9 | 0.373 | 0.1686 | 1.1 |
| 37 | 3.64 | 19.8 | 0.341 | 0.1815 | 0.8 |
| 38 | 3.68 | 19.8 | 0.369 | 0.1802 | 1.0 |
| 39 | 3.74 | 19.8 | 0.363 | 0.2033 | 0.9 |
| 40 | 3.81 | 19.8 | 0.309 | 0.2203 | 0.6 |
| 41 | 3.86 | 19.8 | 0.348 | 0.2237 | 0.7 |
| 42 | 3.94 | 19.7 | 0.308 | 0.2050 | 0.6 |
| 43 | 4.02 | 19.7 | 0.282 | 0.2137 | 0.5 |
| 44 | 4.07 | 19.7 | 0.284 | 0.2115 | 0.6 |
| 45 | 4.15 | 19.7 | 0.280 | 0.2044 | 0.5 |
| 46 | 4.27 | 19.6 | 0.204 | 0.1989 | 0.4 |
| 47 | 4.38 | 19.6 | 0.283 | 0.1955 | 0.6 |
| 48 | 4.45 | 19.6 | 0.301 | 0.2084 | 0.5 |
| 49 | 4.52 | 19.5 | 0.267 | 0.2041 | 0.4 |
| 50 | 4.59 | 19.5 | 0.280 | 0.2129 | 0.5 |
| 51 | 4.66 | 19.5 | 0.269 | 0.2124 | 0.4 |
| 52 | 4.73 | 19.5 | 0.332 | 0.2109 | 0.7 |
| 53 | 4.79 | 19.4 | 0.259 | 0.2191 | 0.4 |
| 54 | 4.87 | 19.4 | 0.340 | 0.2154 | 0.7 |
| 55 | 4.98 | 19.4 | 0.285 | 0.2101 | 0.5 |
| 56 | 5.04 | 19.3 | 0.248 | 0.2183 | 0.4 |
| 57 | 5.12 | 19.3 | 0.264 | 0.2175 | 0.4 |
| 58 | 5.19 | 19.3 | 0.280 | 0.2107 | 0.5 |
| 59 | 5.27 | 19.2 | 0.342 | 0.2261 | 0.7 |
| 60 | 5.36 | 19.2 | 0.354 | 0.2271 | 0.8 |
| 61 | 5.44 | 19.2 | 0.360 | 0.2297 | 0.7 |
| 62 | 5.49 | 19.1 | 0.307 | 0.2245 | 0.6 |
| 63 | 5.55 | 19.1 | 0.352 | 0.2103 | 0.7 |
| 64 | 5.61 | 19.1 | 0.318 | 0.2018 | 0.6 |
| 65 | 5.67 | 19.1 | 0.332 | 0.2080 | 0.7 |
| 66 | 5.74 | 19.0 | 0.303 | 0.2082 | 0.6 |
| 67 | 5.81 | 19.0 | 0.281 | 0.1985 | 0.6 |
| 68 | 5.88 | 19.0 | 0.218 | 0.1980 | 0.3 |
| 69 | 5.96 | 18.9 | 0.259 | 0.2044 | 0.6 |
| 70 | 6.01 | 18.9 | 0.315 | 0.2126 | 0.7 |
| 71 | 6.07 | 18.9 | 0.283 | 0.2227 | 0.5 |
| 72 | 6.14 | 18.8 | 0.244 | 0.2292 | 0.3 |
| 73 | 6.19 | 18.8 | 0.280 | 0.2214 | 0.5 |
| 74 | 6.27 | 18.8 | 0.324 | 0.2189 | 0.6 |
| 75 | 6.34 | 18.7 | 0.343 | 0.2265 | 0.6 |
| 76 | 6.43 | 18.7 | 0.258 | 0.2261 | 0.4 |
| 77 | 6.49 | 18.7 | 0.296 | 0.2308 | 0.6 |
| 78 | 6.55 | 18.6 | 0.229 | 0.2202 | 0.3 |
| 79 | 6.63 | 18.6 | 0.328 | 0.2153 | 0.7 |
| 80 | 6.72 | 18.6 | 0.304 | 0.2148 | 0.6 |
| 81 | 6.79 | 18.5 | 0.351 | 0.2076 | 1.0 |
| 82 | 6.88 | 18.5 | 0.391 | 0.2089 | 0.9 |
| 83 | 6.95 | 18.4 | 0.286 | 0.2389 | 0.4 |
| 84 | 7.01 | 18.4 | 0.219 | 0.2405 | 0.3 |
| 85 | 7.07 | 18.4 | 0.241 | 0.2429 | 0.3 |
| 86 | 7.13 | 18.3 | 0.168 | 0.2529 | 0.2 |
| 87 | 7.18 | 18.3 | 0.189 | 0.2270 | 0.3 |
| 88 | 7.21 | 18.3 | 0.168 | 0.2263 | 0.1 |
| 89 | 7.29 | 18.2 | 0.148 | 0.1698 | 0.2 |
| 90 | 7.42 | 18.2 | 0.186 | 0.2138 | 0.2 |
| 91 | 7.47 | 18.1 | 0.168 | 0.1973 | 0.2 |
| 92 | 7.53 | 18.1 | 0.202 | 0.1978 | 0.2 |
| 93 | 7.58 | 18.1 | 0.201 | 0.1748 | 0.3 |
| 94 | 7.64 | 18.0 | 0.107 | 0.1945 | 0.1 |
| 95 | 7.75 | 18.0 | 0.173 | 0.1954 | 0.2 |
| 96 | 7.90 | 17.9 | 0.111 | 0.2061 | 0.1 |
| 97 | 7.97 | 17.9 | 0.090 | 0.2896 | 0.0 |
| 98 | 8.31 | 17.7 | 0.184 | 0.1436 | 0.3 |
| 99 | 8.40 | 17.6 | 0.213 | 0.1553 | 0.4 |
| 100 | 8.55 | 17.5 | 0.212 | 0.2065 | 0.3 |
| 101 | 8.59 | 17.5 | 0.193 | 0.1742 | 0.3 |
| 102 | 8.71 | 17.4 | 0.152 | 0.2137 | 0.1 |
| 103 | 8.74 | 17.4 | 0.101 | 0.2101 | 0.1 |
| 104 | 8.88 | 17.3 | 0.091 | 0.2801 | 0.0 |
| 105 | 12.55 | 14.7 | 0.095 | 0.7377 | 0.0 |
| 106 | 12.58 | 14.7 | 0.064 | 0.7317 | 0.0 |
| 107 | 14.40 | 13.4 | 0.283 | 0.3544 | 0.2 |
| 108 | 14.50 | 13.3 | 0.410 | 0.3264 | 0.4 |
| 109 | 14.63 | 13.2 | 0.503 | 0.3380 | 0.7 |
| 110 | 15.03 | 12.9 | 1.305 | 0.4724 | 3.2 |
| 111 | 15.58 | 12.5 | 0.422 | 0.3531 | 0.4 |
| 112 | 15.93 | 12.2 | 0.544 | 0.6933 | 0.4 |
| 113 | 18.07 | 10.6 | 0.086 | 0.1218 | 0.0 |
| 114 | 18.19 | 10.5 | 0.114 | 0.1127 | 0.1 |
| 115 | 18.24 | 10.5 | 0.153 | 0.1323 | 0.1 |
| 116 | 18.31 | 10.4 | 0.221 | 0.1405 | 0.2 |
| 117 | 18.36 | 10.4 | 0.145 | 0.1453 | 0.1 |
| 118 | 18.41 | 10.4 | 0.248 | 0.1511 | 0.3 |
| 119 | 18.68 | 10.2 | 0.051 | 0.0411 | 0.0 |
| 120 | 18.70 | 10.2 | 0.102 | 0.0432 | 0.2 |
| 121 | 18.72 | 10.2 | 0.093 | 0.0345 | 0.2 |
| 122 | 18.75 | 10.1 | 0.111 | 0.0312 | 0.3 |
| 123 | 18.77 | 10.1 | 0.106 | 0.0252 | 0.3 |
| 124 | 18.81 | 10.1 | 0.113 | 0.0225 | 0.4 |
| 125 | 18.86 | 10.1 | 0.135 | 0.0224 | 0.6 |
| 126 | 18.90 | 10.0 | 0.158 | 0.0198 | 0.9 |
| 127 | 18.95 | 10.0 | 0.160 | 0.0198 | 0.9 |
| 128 | 19.01 | 10.0 | 0.214 | 0.0236 | 2.5 |
| 129 | 19.08 | 9.9 | 0.309 | 0.0266 | 3.6 |
| 130 | 19.18 | 9.8 | 0.274 | 0.0215 | 2.6 |
| 131 | 19.34 | 9.7 | 0.199 | 0.0251 | 1.2 |
| 132 | 19.47 | 9.6 | 0.098 | 0.0166 | 0.5 |
| 133 | 19.54 | 9.6 | 0.288 | 0.0211 | 2.8 |
| 134 | 19.62 | 9.5 | 0.190 | 0.0222 | 1.1 |
| 135 | 19.69 | 9.5 | 0.189 | 0.0263 | 1.6 |
| 136 | 19.77 | 9.4 | 0.167 | 0.0290 | 0.6 |
| 137 | 19.97 | 9.3 | 0.239 | 0.1055 | 0.4 |
| 138 | 20.43 | 9.0 | 0.357 | 0.0290 | 3.0 |
| 139 | 20.73 | 8.8 | 0.258 | 0.0242 | 2.8 |
| 140 | 21.12 | 8.5 | 0.118 | 0.0339 | 0.2 |
| 141 | 21.24 | 8.4 | 0.184 | 0.0948 | 0.4 |
| 142 | 21.64 | 8.2 | 0.417 | 0.0327 | 3.2 |
| 143 | 22.01 | 7.9 | 0.179 | 0.0566 | 0.6 |
| 144 | 22.81 | 7.5 | 0.075 | 0.0285 | 0.1 |

The heat capacity comes to 2.42 MJ/(m³ K), and the last column to 0.429 W/(m K). The mean mode moves at 0.31 km/s and has a width of 0.17 THz, against a mean spacing between branches of 22.85/144 = 0.16 THz. Weighted by the particle conductivity, the median speed is 1.31 km/s, the median lifetime 6.8 ps and the median mean free path 8.7 nm.

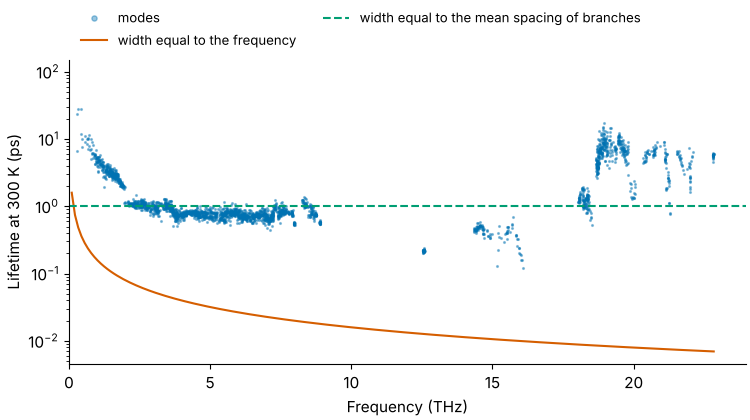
The lifetimes at 300 K of 2,500 modes of ordering F1-3, picked at random from the mesh's distinct wave vectors. Modes below the dashed line overlap their neighbours, as do some above it where branches crowd. Below the solid line a mode would hardly oscillate, and none of those drawn lies there.

#### The conductivity

Conductivities are in W/(m K). x, y and z are the Cartesian axes in which the conventional cell's unit vectors are a = (−0.556, −0.831, 0.001), b = (−0.831, 0.556, 0.000), c = (0.087, 0.131, −0.988).

| T (K) | xx | yy | zz | yz | xz | xy | Mean as particles | Mean between branches | Mean in total | Width ÷ frequency, capped at 100%, mean by heat capacity |
| --- | --- | --- | --- | --- | --- | --- | --- | --- | --- | --- |
| 50 | 3.093 | 3.152 | 3.026 | −0.320 | −0.214 | 0.071 | 3.024 | 0.066 | 3.090 | 0.5% |
| 100 | 1.454 | 1.455 | 1.381 | −0.139 | −0.093 | 0.000 | 1.258 | 0.172 | 1.430 | 1.3% |
| 150 | 1.073 | 1.061 | 1.016 | −0.095 | −0.063 | −0.014 | 0.815 | 0.235 | 1.050 | 2.0% |
| 200 | 0.912 | 0.897 | 0.865 | −0.072 | −0.048 | −0.018 | 0.617 | 0.274 | 0.891 | 2.5% |
| 300 | 0.769 | 0.753 | 0.725 | −0.048 | −0.032 | −0.020 | 0.429 | 0.320 | 0.749 | 3.6% |
| 400 | 0.702 | 0.685 | 0.652 | −0.037 | −0.025 | −0.020 | 0.332 | 0.348 | 0.679 | 4.6% |
| 500 | 0.662 | 0.645 | 0.605 | −0.031 | −0.021 | −0.021 | 0.271 | 0.367 | 0.637 | 5.6% |
| 600 | 0.637 | 0.620 | 0.572 | −0.028 | −0.019 | −0.021 | 0.228 | 0.381 | 0.610 | 6.6% |
| 750 | 0.613 | 0.596 | 0.541 | −0.024 | −0.016 | −0.021 | 0.185 | 0.399 | 0.583 | 8.2% |
| 900 | 0.599 | 0.582 | 0.522 | −0.022 | −0.015 | −0.021 | 0.155 | 0.413 | 0.568 | 9.8% |

At 300 K the principal values are 0.674, 0.782 and 0.791, and the terms between branches give 43% of the mean. From 300 to 600 K the mean goes as T to the power −0.30, where particles with a classical heat capacity would give −1. The value at 50 K hangs on few modes, and is the least sure.

With the heat capacity C, the mean conductivity gives the diffusivity κ/C, which sets how fast a change of temperature spreads, and the effusivity √(κC), which sets how much heat a surface takes up.

| T (K) | κ (W/(m K)) | C (MJ/(m³ K)) | Diffusivity (mm²/s) | Effusivity (W √s/(m² K)) |
| --- | --- | --- | --- | --- |
| 100 | 1.43 | 1.40 | 1.02 | 1420 |
| 300 | 0.749 | 2.42 | 0.310 | 1350 |
| 600 | 0.610 | 2.77 | 0.220 | 1300 |

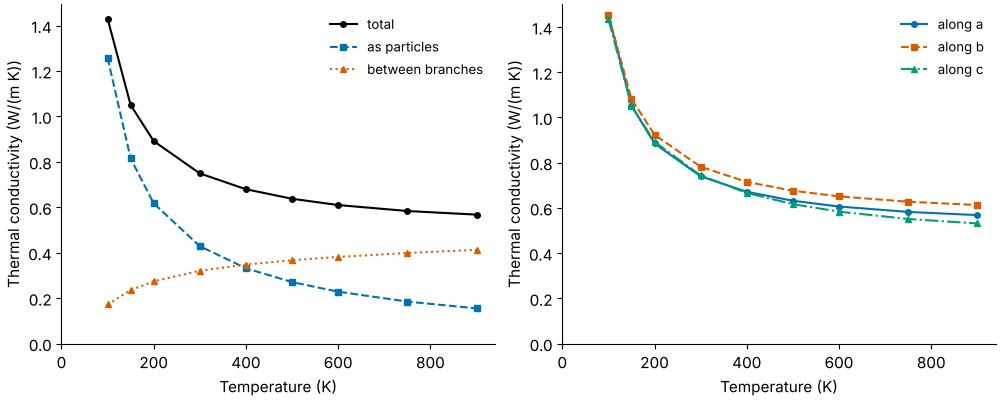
The lattice's thermal conductivity of ordering F1-3, from the first run (on a mesh, with Lorentzian lines), as the mean over directions with its two parts (left), and in total along the conventional cell's axes (right).

#### Which phonons carry it

| Frequency (THz) | Particle conductivity at 300 K (mW/(m K)) |
| --- | --- |
| 0.00 to 1.14 | 292.2 |
| 1.14 to 2.28 | 42.9 |
| 2.28 to 3.43 | 19.9 |
| 3.43 to 4.57 | 12.4 |
| 4.57 to 5.71 | 9.3 |
| 5.71 to 6.85 | 8.8 |
| 6.85 to 7.99 | 4.1 |
| 7.99 to 9.13 | 1.6 |
| 9.13 to 10.28 | 0.0 |
| 10.28 to 11.42 | 0.0 |
| 11.42 to 12.56 | 0.0 |
| 12.56 to 13.70 | 0.0 |
| 13.70 to 14.84 | 1.6 |
| 14.84 to 15.99 | 3.7 |
| 15.99 to 17.13 | 0.1 |
| 17.13 to 18.27 | 0.3 |
| 18.27 to 19.41 | 14.4 |
| 19.41 to 20.55 | 10.0 |
| 20.55 to 21.70 | 5.3 |
| 21.70 to 22.84 | 2.1 |

| Mean free path up to (nm) | Share of the particle conductivity |
| --- | --- |
| 0.12 | 0.3% |
| 0.24 | 2.2% |
| 0.48 | 8.9% |
| 0.96 | 16.9% |
| 1.9 | 22.6% |
| 3.9 | 32.2% |
| 7.7 | 44.9% |
| 15 | 70.1% |
| 31 | 88.6% |

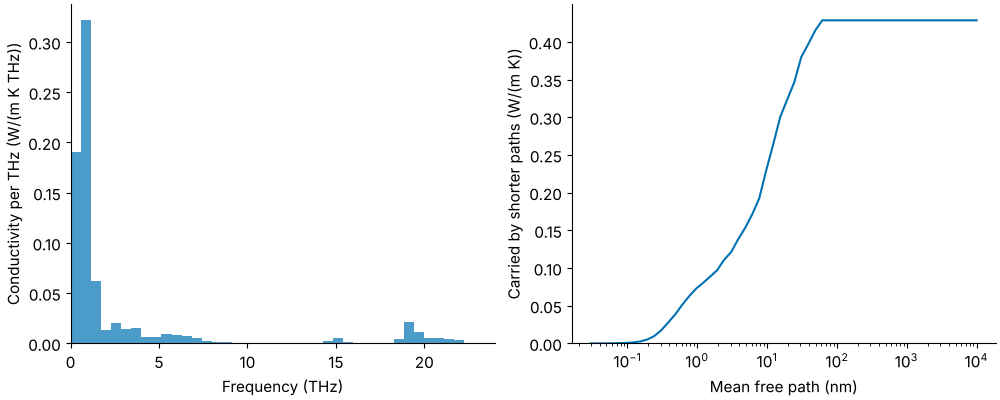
Which phonons of ordering F1-3 carry the particle part of the conductivity at 300 K, by frequency (left) and accumulated over mean free path (right). Half of it comes from under 0.8 THz, and half from paths shorter than 8.7 nm.

Walls a distance L apart add a rate of about v/L to each mode. This is the mean conductivity with them, taking the terms between branches as unchanged, beside that of an isotopically pure crystal.

| T (K) | Large crystal | L = 10 nm | L = 30 nm | L = 100 nm | L = 1,000 nm | No isotopes |
| --- | --- | --- | --- | --- | --- | --- |
| 100 | 1.43 | 0.571 | 0.807 | 1.08 | 1.37 | 1.43 |
| 300 | 0.749 | 0.563 | 0.643 | 0.704 | 0.743 | 0.749 |
| 600 | 0.610 | 0.542 | 0.576 | 0.597 | 0.608 | 0.610 |

#### Convergence

At 300 K, as means over directions in W/(m K):

| Run | Wave vectors | Range of the constants (Å) | As particles | Between branches | Total |
| --- | --- | --- | --- | --- | --- |
| Main | 96 | 5.31 | 0.429 | 0.320 | 0.749 |
| Coarser mesh | 36 | 5.31 | 0.417 | 0.306 | 0.723 |
| Coarser mesh and shorter range | 36 | 4.35 | 0.413 | 0.308 | 0.721 |

The bar below also uses the test against r²SCAN+rVV10 that was made for the thermal expansion, in which the potential's harmonic forces were 0.98 times DFT's, and its anharmonic ones 0.96 times.

The runs' differences give an error bar on the mean at 300 K. Where the finer mesh gives more, what a mesh misses is taken to go as its spacing. The particle part goes as the harmonic constants to the power 3.5, over the square of the cubic ones, and the coherence roughly as the root of the harmonic ones. Scaling each set to match DFT's forces gives the last two rows.

| Source | Arithmetic | Change (W/(m K)) |
| --- | --- | --- |
| Mesh, carried on to an endless one | (0.749 − 0.723)/(∛(96/36) − 1) | 0.067 |
| Range of the constants | 0.721 − 0.723 | −0.002 |
| The potential against DFT, in the particle part | 0.429 × (0.96²/0.98^3.5 − 1) | −0.005 |
| The potential against DFT, in the coherence | 0.320 × (1/√0.98 − 1) | 0.003 |

The root of the sum of their squares is 0.067 W/(m K).

A finite mesh misses the longest sound waves, and relaxation times treat collisions that keep the crystal momentum as if they resisted the flow. Both tend to make the value too low, and leaving out four-phonon scattering and defects makes it too high.

### Ordering F1-1

The structure (48 atoms in the primitive cell) is at rest in the potential, and its harmonic constants come from a supercell of 3360 atoms.

#### How anharmonic it is

Six supercells were drawn at each temperature from the harmonic phonons' own distribution of displacements, with zero-point motion and without modes under 0.3 THz. The measure is the rms of the force that the harmonic constants miss, over the rms of the whole force. The test's supercell is smaller than the phonons', and has harmonic constants of its own. Perturbation theory is taken here to be rough where that passes 0.4.

| T (K) | All atoms | F | Sb | Ta | Bi |
| --- | --- | --- | --- | --- | --- |
| 100 | 0.187 | 0.186 | 0.169 | 0.182 | 0.193 |
| 300 | 0.305 | 0.323 | 0.218 | 0.341 | 0.284 |
| 600 | 0.443 | 0.483 | 0.370 | 0.520 | 0.370 |

#### Third-order force constants

Each atom of the primitive cell was moved by ±0.03 Å along each axis, together with each atom within 5.31 Å of it, in a supercell of 144 atoms. That took 86,832 supercells. From the force F on a third atom, Φ = −[F(+,+) − F(+,−) − F(−,+) + F(−,−)]/(4h²), where h is the step. The constants were kept for the 59,946 ordered sets of three atoms, the first in the primitive cell, that all lie within that range of one another. They should not depend on the order of the three, and averaging over the orders changed them by 0.24%. They should also sum to zero over any one atom, since moving the whole crystal costs nothing. The cut-off breaks that rule slightly, and restoring it changed them by 0.50%.

#### Widths

A mode decays into two others, or merges with one, at a rate given by the golden rule, and its width is that rate over 2π. The sum runs over a mesh of 100 wave vectors, of which 51 are distinct, with tetrahedra for the conservation of energy. Natural isotopes add a width that doesn't depend on temperature. Widths here are full widths in THz, and a lifetime is τ = 1/(2π × width). These are the optical modes at Γ. The rule fails for a mode that is wider than its frequency, and overstates the isotopes' width in a flat branch. No separate long-range electric term is added to the phonons, so the splitting of longitudinal from transverse optical modes is missing at Γ and rough near it.

| Mode | THz | Width at 100 K | 300 K | 600 K | From isotopes | Lifetime at 300 K (ps) |
| --- | --- | --- | --- | --- | --- | --- |
| 4 | 1.04 | 0.0126 | 0.0431 | 0.0875 | 0.0000 | 3.69 |
| 5 | 1.05 | 0.0091 | 0.0317 | 0.0646 | 0.0000 | 5.01 |
| 6 | 1.24 | 0.0225 | 0.0791 | 0.1609 | 0.0000 | 2.01 |
| 7 | 1.40 | 0.0142 | 0.0498 | 0.1014 | 0.0000 | 3.20 |
| 8 | 1.48 | 0.0146 | 0.0515 | 0.1047 | 0.0000 | 3.09 |
| 9 | 1.53 | 0.0168 | 0.0601 | 0.1225 | 0.0000 | 2.65 |
| 10 | 1.56 | 0.0177 | 0.0611 | 0.1241 | 0.0000 | 2.60 |
| 11 | 1.63 | 0.0166 | 0.0577 | 0.1173 | 0.0000 | 2.76 |
| 12 | 1.66 | 0.0159 | 0.0563 | 0.1147 | 0.0000 | 2.83 |
| 13 | 1.70 | 0.0204 | 0.0710 | 0.1443 | 0.0000 | 2.24 |
| 14 | 1.79 | 0.0186 | 0.0666 | 0.1359 | 0.0000 | 2.39 |
| 15 | 1.83 | 0.0195 | 0.0703 | 0.1435 | 0.0000 | 2.26 |
| 16 | 1.93 | 0.0274 | 0.0949 | 0.1929 | 0.0000 | 1.68 |
| 17 | 2.06 | 0.0423 | 0.1463 | 0.2971 | 0.0000 | 1.09 |
| 18 | 2.07 | 0.0401 | 0.1380 | 0.2805 | 0.0000 | 1.15 |
| 19 | 2.21 | 0.0519 | 0.1776 | 0.3603 | 0.0000 | 0.896 |
| 20 | 2.25 | 0.0491 | 0.1691 | 0.3433 | 0.0000 | 0.941 |
| 21 | 2.28 | 0.0411 | 0.1423 | 0.2892 | 0.0000 | 1.12 |
| 22 | 2.51 | 0.0425 | 0.1462 | 0.2970 | 0.0000 | 1.09 |
| 23 | 2.57 | 0.0433 | 0.1472 | 0.2988 | 0.0000 | 1.08 |
| 24 | 2.61 | 0.0378 | 0.1315 | 0.2678 | 0.0000 | 1.21 |
| 25 | 2.75 | 0.0517 | 0.1700 | 0.3439 | 0.0000 | 0.936 |
| 26 | 2.81 | 0.0522 | 0.1787 | 0.3631 | 0.0000 | 0.890 |
| 27 | 2.88 | 0.0456 | 0.1595 | 0.3252 | 0.0000 | 0.998 |
| 28 | 2.98 | 0.0452 | 0.1563 | 0.3187 | 0.0000 | 1.02 |
| 29 | 3.01 | 0.0468 | 0.1614 | 0.3293 | 0.0000 | 0.986 |
| 30 | 3.16 | 0.0503 | 0.1669 | 0.3383 | 0.0000 | 0.954 |
| 31 | 3.35 | 0.0542 | 0.1732 | 0.3514 | 0.0000 | 0.919 |
| 32 | 3.41 | 0.0609 | 0.2046 | 0.4151 | 0.0000 | 0.778 |
| 33 | 3.54 | 0.0521 | 0.1732 | 0.3539 | 0.0000 | 0.919 |
| 34 | 3.61 | 0.0521 | 0.1759 | 0.3580 | 0.0000 | 0.905 |
| 35 | 3.62 | 0.0555 | 0.1813 | 0.3674 | 0.0000 | 0.878 |
| 36 | 3.66 | 0.0537 | 0.1799 | 0.3653 | 0.0000 | 0.885 |
| 37 | 3.71 | 0.0600 | 0.1973 | 0.3998 | 0.0000 | 0.807 |
| 38 | 3.81 | 0.0580 | 0.1911 | 0.3883 | 0.0000 | 0.833 |
| 39 | 3.85 | 0.0648 | 0.2102 | 0.4267 | 0.0000 | 0.757 |
| 40 | 3.91 | 0.0778 | 0.2549 | 0.5160 | 0.0000 | 0.624 |
| 41 | 3.96 | 0.0594 | 0.1975 | 0.4029 | 0.0000 | 0.806 |
| 42 | 4.01 | 0.0827 | 0.2732 | 0.5529 | 0.0000 | 0.583 |
| 43 | 4.03 | 0.0675 | 0.2245 | 0.4550 | 0.0000 | 0.709 |
| 44 | 4.14 | 0.0513 | 0.1725 | 0.3517 | 0.0000 | 0.922 |
| 45 | 4.23 | 0.0672 | 0.2271 | 0.4643 | 0.0000 | 0.701 |
| 46 | 4.34 | 0.0710 | 0.2269 | 0.4581 | 0.0000 | 0.701 |
| 47 | 4.36 | 0.0648 | 0.2178 | 0.4446 | 0.0000 | 0.731 |
| 48 | 4.47 | 0.0614 | 0.2003 | 0.4054 | 0.0000 | 0.795 |
| 49 | 4.53 | 0.0604 | 0.1928 | 0.3907 | 0.0000 | 0.825 |
| 50 | 4.54 | 0.0507 | 0.1707 | 0.3480 | 0.0000 | 0.933 |
| 51 | 4.60 | 0.0854 | 0.2675 | 0.5391 | 0.0000 | 0.595 |
| 52 | 4.75 | 0.0684 | 0.2155 | 0.4345 | 0.0000 | 0.738 |
| 53 | 4.88 | 0.0544 | 0.1721 | 0.3481 | 0.0000 | 0.925 |
| 54 | 4.89 | 0.0692 | 0.2143 | 0.4318 | 0.0000 | 0.743 |
| 55 | 4.98 | 0.0847 | 0.2571 | 0.5162 | 0.0000 | 0.619 |
| 56 | 5.01 | 0.0647 | 0.1977 | 0.3971 | 0.0000 | 0.805 |
| 57 | 5.15 | 0.0739 | 0.2276 | 0.4582 | 0.0000 | 0.699 |
| 58 | 5.15 | 0.0718 | 0.2218 | 0.4465 | 0.0000 | 0.718 |
| 59 | 5.20 | 0.0824 | 0.2473 | 0.4958 | 0.0000 | 0.643 |
| 60 | 5.34 | 0.0822 | 0.2546 | 0.5137 | 0.0000 | 0.625 |
| 61 | 5.44 | 0.0667 | 0.2016 | 0.4047 | 0.0000 | 0.789 |
| 62 | 5.50 | 0.0673 | 0.2021 | 0.4061 | 0.0000 | 0.788 |
| 63 | 5.52 | 0.0682 | 0.2028 | 0.4062 | 0.0000 | 0.785 |
| 64 | 5.56 | 0.0666 | 0.2036 | 0.4098 | 0.0000 | 0.782 |
| 65 | 5.59 | 0.0706 | 0.2130 | 0.4274 | 0.0000 | 0.747 |
| 66 | 5.62 | 0.0539 | 0.1644 | 0.3308 | 0.0000 | 0.968 |
| 67 | 5.65 | 0.0646 | 0.1929 | 0.3870 | 0.0000 | 0.825 |
| 68 | 5.74 | 0.0552 | 0.1646 | 0.3308 | 0.0000 | 0.967 |
| 69 | 5.79 | 0.0599 | 0.1748 | 0.3497 | 0.0000 | 0.911 |
| 70 | 5.94 | 0.0626 | 0.1832 | 0.3671 | 0.0000 | 0.869 |
| 71 | 5.98 | 0.0752 | 0.2178 | 0.4375 | 0.0000 | 0.731 |
| 72 | 6.08 | 0.0740 | 0.2162 | 0.4346 | 0.0000 | 0.736 |
| 73 | 6.09 | 0.0771 | 0.2188 | 0.4370 | 0.0000 | 0.727 |
| 74 | 6.16 | 0.0706 | 0.2111 | 0.4240 | 0.0000 | 0.754 |
| 75 | 6.19 | 0.0975 | 0.2735 | 0.5444 | 0.0000 | 0.582 |
| 76 | 6.31 | 0.0701 | 0.2045 | 0.4101 | 0.0000 | 0.778 |
| 77 | 6.44 | 0.0784 | 0.2271 | 0.4567 | 0.0000 | 0.701 |
| 78 | 6.47 | 0.0828 | 0.2313 | 0.4617 | 0.0000 | 0.688 |
| 79 | 6.54 | 0.0699 | 0.1991 | 0.3981 | 0.0000 | 0.799 |
| 80 | 6.64 | 0.0898 | 0.2489 | 0.4958 | 0.0000 | 0.639 |
| 81 | 6.86 | 0.0780 | 0.2145 | 0.4267 | 0.0000 | 0.742 |
| 82 | 6.90 | 0.0766 | 0.2116 | 0.4213 | 0.0000 | 0.752 |
| 83 | 6.95 | 0.0838 | 0.2255 | 0.4471 | 0.0000 | 0.706 |
| 84 | 6.99 | 0.0717 | 0.1948 | 0.3870 | 0.0000 | 0.817 |
| 85 | 7.08 | 0.0951 | 0.2541 | 0.5033 | 0.0000 | 0.626 |
| 86 | 7.20 | 0.0825 | 0.2228 | 0.4424 | 0.0000 | 0.714 |
| 87 | 7.21 | 0.0528 | 0.1445 | 0.2875 | 0.0000 | 1.10 |
| 88 | 7.24 | 0.0743 | 0.2008 | 0.3991 | 0.0000 | 0.792 |
| 89 | 7.31 | 0.0850 | 0.2294 | 0.4557 | 0.0000 | 0.694 |
| 90 | 7.37 | 0.0759 | 0.2081 | 0.4160 | 0.0000 | 0.765 |
| 91 | 7.38 | 0.0867 | 0.2421 | 0.4843 | 0.0000 | 0.657 |
| 92 | 7.54 | 0.0578 | 0.1613 | 0.3227 | 0.0000 | 0.987 |
| 93 | 7.61 | 0.0794 | 0.2167 | 0.4320 | 0.0000 | 0.734 |
| 94 | 7.63 | 0.0767 | 0.2037 | 0.4040 | 0.0000 | 0.781 |
| 95 | 7.71 | 0.0767 | 0.2074 | 0.4126 | 0.0000 | 0.767 |
| 96 | 7.80 | 0.0734 | 0.2079 | 0.4181 | 0.0000 | 0.766 |
| 97 | 7.88 | 0.0771 | 0.2079 | 0.4140 | 0.0000 | 0.765 |
| 98 | 8.03 | 0.0839 | 0.2171 | 0.4296 | 0.0000 | 0.733 |
| 99 | 8.39 | 0.0419 | 0.1176 | 0.2365 | 0.0000 | 1.35 |
| 100 | 8.52 | 0.0531 | 0.1365 | 0.2693 | 0.0030 | 1.14 |
| 101 | 8.63 | 0.0739 | 0.1901 | 0.3761 | 0.0000 | 0.837 |
| 102 | 8.73 | 0.0880 | 0.2309 | 0.4582 | 0.0000 | 0.689 |
| 103 | 8.81 | 0.0850 | 0.2597 | 0.5306 | 0.0012 | 0.610 |
| 104 | 9.21 | 0.0882 | 0.2235 | 0.4416 | 0.0000 | 0.712 |
| 105 | 12.17 | 0.2482 | 0.6377 | 1.2670 | 0.0000 | 0.250 |
| 106 | 12.94 | 0.2237 | 0.5385 | 1.0596 | 0.0000 | 0.296 |
| 107 | 14.14 | 0.1045 | 0.2572 | 0.5115 | 0.0000 | 0.619 |
| 108 | 14.17 | 0.1196 | 0.2769 | 0.5427 | 0.0000 | 0.575 |
| 109 | 14.74 | 0.1334 | 0.3305 | 0.6582 | 0.0000 | 0.482 |
| 110 | 14.84 | 0.1993 | 0.5045 | 0.9999 | 0.0000 | 0.315 |
| 111 | 15.25 | 0.1681 | 0.4511 | 0.9002 | 0.0000 | 0.353 |
| 112 | 16.13 | 0.1936 | 0.4216 | 0.8186 | 0.0000 | 0.377 |
| 113 | 18.02 | 0.0372 | 0.0770 | 0.1451 | 0.0000 | 2.07 |
| 114 | 18.11 | 0.0446 | 0.0933 | 0.1762 | 0.0000 | 1.71 |
| 115 | 18.22 | 0.0512 | 0.1020 | 0.1908 | 0.0000 | 1.56 |
| 116 | 18.23 | 0.0632 | 0.1246 | 0.2324 | 0.0000 | 1.28 |
| 117 | 18.29 | 0.0516 | 0.1029 | 0.1924 | 0.0000 | 1.55 |
| 118 | 18.38 | 0.0577 | 0.1160 | 0.2171 | 0.0000 | 1.37 |
| 119 | 18.68 | 0.0676 | 0.1347 | 0.2510 | 0.0000 | 1.18 |
| 120 | 18.69 | 0.0219 | 0.0439 | 0.0820 | 0.0000 | 3.63 |
| 121 | 18.71 | 0.0216 | 0.0418 | 0.0776 | 0.0000 | 3.80 |
| 122 | 18.72 | 0.0198 | 0.0391 | 0.0729 | 0.0000 | 4.07 |
| 123 | 18.75 | 0.0120 | 0.0246 | 0.0462 | 0.0000 | 6.47 |
| 124 | 18.77 | 0.0118 | 0.0239 | 0.0448 | 0.0000 | 6.65 |
| 125 | 18.79 | 0.0151 | 0.0295 | 0.0549 | 0.0000 | 5.40 |
| 126 | 18.84 | 0.0124 | 0.0247 | 0.0462 | 0.0000 | 6.44 |
| 127 | 18.87 | 0.0060 | 0.0127 | 0.0241 | 0.0000 | 12.5 |
| 128 | 18.98 | 0.0065 | 0.0129 | 0.0240 | 0.0000 | 12.4 |
| 129 | 19.02 | 0.0070 | 0.0151 | 0.0288 | 0.0000 | 10.5 |
| 130 | 19.11 | 0.0060 | 0.0132 | 0.0253 | 0.0000 | 12.0 |
| 131 | 19.24 | 0.0070 | 0.0154 | 0.0295 | 0.0000 | 10.3 |
| 132 | 19.42 | 0.0071 | 0.0155 | 0.0295 | 0.0000 | 10.3 |
| 133 | 19.45 | 0.0070 | 0.0147 | 0.0279 | 0.0000 | 10.8 |
| 134 | 19.51 | 0.0076 | 0.0159 | 0.0300 | 0.0000 | 10.0 |
| 135 | 19.53 | 0.0090 | 0.0195 | 0.0370 | 0.0000 | 8.16 |
| 136 | 19.72 | 0.0177 | 0.0348 | 0.0648 | 0.0000 | 4.57 |
| 137 | 19.95 | 0.1247 | 0.2374 | 0.4376 | 0.0000 | 0.670 |
| 138 | 20.65 | 0.0110 | 0.0228 | 0.0430 | 0.0000 | 6.96 |
| 139 | 20.88 | 0.0124 | 0.0280 | 0.0536 | 0.0000 | 5.69 |
| 140 | 21.08 | 0.0125 | 0.0231 | 0.0424 | 0.0000 | 6.88 |
| 141 | 21.17 | 0.0166 | 0.0308 | 0.0565 | 0.0002 | 5.14 |
| 142 | 21.73 | 0.0124 | 0.0275 | 0.0524 | 0.0000 | 5.79 |
| 143 | 22.01 | 0.0092 | 0.0168 | 0.0307 | 0.0082 | 6.35 |
| 144 | 22.98 | 0.0166 | 0.0332 | 0.0616 | 0.0000 | 4.79 |

Over the whole mesh at 300 K, with the branches numbered by frequency and the means weighted by heat capacity:

| Branch | Mean THz | Heat capacity (kJ/(m³ K)) | Mean speed (km/s) | Mean width (THz) | Particle conductivity (mW/(m K)) |
| --- | --- | --- | --- | --- | --- |
| 1 | 0.69 | 20.2 | 1.201 | 0.0222 | 122.6 |
| 2 | 0.78 | 20.2 | 1.086 | 0.0245 | 94.4 |
| 3 | 0.93 | 20.2 | 0.972 | 0.0310 | 72.2 |
| 4 | 1.06 | 20.4 | 0.670 | 0.0352 | 18.5 |
| 5 | 1.14 | 20.3 | 0.682 | 0.0365 | 18.0 |
| 6 | 1.22 | 20.3 | 0.594 | 0.0448 | 11.7 |
| 7 | 1.32 | 20.3 | 0.476 | 0.0486 | 6.2 |
| 8 | 1.39 | 20.3 | 0.423 | 0.0496 | 4.7 |
| 9 | 1.46 | 20.3 | 0.339 | 0.0504 | 3.2 |
| 10 | 1.51 | 20.3 | 0.378 | 0.0536 | 3.3 |
| 11 | 1.56 | 20.3 | 0.331 | 0.0549 | 2.6 |
| 12 | 1.61 | 20.3 | 0.303 | 0.0573 | 2.1 |
| 13 | 1.68 | 20.3 | 0.240 | 0.0574 | 1.4 |
| 14 | 1.75 | 20.3 | 0.231 | 0.0653 | 1.2 |
| 15 | 1.83 | 20.3 | 0.236 | 0.0699 | 1.1 |
| 16 | 1.90 | 20.2 | 0.255 | 0.0783 | 1.0 |
| 17 | 2.15 | 20.2 | 0.426 | 0.1517 | 1.6 |
| 18 | 2.23 | 20.2 | 0.429 | 0.1517 | 1.6 |
| 19 | 2.30 | 20.2 | 0.399 | 0.1599 | 1.3 |
| 20 | 2.37 | 20.2 | 0.437 | 0.1584 | 1.5 |
| 21 | 2.44 | 20.1 | 0.394 | 0.1557 | 1.2 |
| 22 | 2.58 | 20.1 | 0.408 | 0.1530 | 1.4 |
| 23 | 2.65 | 20.1 | 0.304 | 0.1492 | 0.9 |
| 24 | 2.71 | 20.1 | 0.380 | 0.1601 | 1.2 |
| 25 | 2.79 | 20.1 | 0.445 | 0.1695 | 1.6 |
| 26 | 2.88 | 20.0 | 0.444 | 0.1660 | 1.6 |
| 27 | 2.93 | 20.0 | 0.434 | 0.1712 | 1.3 |
| 28 | 3.00 | 20.0 | 0.419 | 0.1659 | 1.3 |
| 29 | 3.08 | 20.0 | 0.307 | 0.1753 | 0.7 |
| 30 | 3.15 | 20.0 | 0.270 | 0.1844 | 0.6 |
| 31 | 3.32 | 19.9 | 0.369 | 0.1583 | 1.3 |
| 32 | 3.39 | 19.9 | 0.394 | 0.1621 | 1.2 |
| 33 | 3.46 | 19.9 | 0.394 | 0.1644 | 1.4 |
| 34 | 3.50 | 19.9 | 0.367 | 0.1568 | 1.3 |
| 35 | 3.55 | 19.9 | 0.374 | 0.1611 | 1.2 |
| 36 | 3.60 | 19.9 | 0.326 | 0.1743 | 0.8 |
| 37 | 3.64 | 19.8 | 0.369 | 0.1841 | 0.9 |
| 38 | 3.69 | 19.8 | 0.395 | 0.1851 | 1.0 |
| 39 | 3.75 | 19.8 | 0.359 | 0.2001 | 0.8 |
| 40 | 3.81 | 19.8 | 0.406 | 0.2202 | 0.9 |
| 41 | 3.88 | 19.8 | 0.359 | 0.2140 | 0.8 |
| 42 | 3.95 | 19.7 | 0.296 | 0.2026 | 0.6 |
| 43 | 4.01 | 19.7 | 0.286 | 0.2088 | 0.6 |
| 44 | 4.08 | 19.7 | 0.231 | 0.2029 | 0.4 |
| 45 | 4.16 | 19.7 | 0.286 | 0.1976 | 0.6 |
| 46 | 4.28 | 19.6 | 0.217 | 0.1926 | 0.3 |
| 47 | 4.37 | 19.6 | 0.258 | 0.1904 | 0.5 |
| 48 | 4.47 | 19.6 | 0.281 | 0.2101 | 0.5 |
| 49 | 4.55 | 19.5 | 0.311 | 0.2182 | 0.5 |
| 50 | 4.61 | 19.5 | 0.275 | 0.2154 | 0.4 |
| 51 | 4.67 | 19.5 | 0.221 | 0.2119 | 0.3 |
| 52 | 4.75 | 19.5 | 0.287 | 0.2151 | 0.5 |
| 53 | 4.83 | 19.4 | 0.269 | 0.1989 | 0.5 |
| 54 | 4.89 | 19.4 | 0.253 | 0.2054 | 0.4 |
| 55 | 4.97 | 19.4 | 0.288 | 0.2263 | 0.4 |
| 56 | 5.05 | 19.3 | 0.246 | 0.2297 | 0.3 |
| 57 | 5.12 | 19.3 | 0.260 | 0.2178 | 0.4 |
| 58 | 5.20 | 19.3 | 0.313 | 0.2213 | 0.7 |
| 59 | 5.28 | 19.2 | 0.347 | 0.2209 | 0.7 |
| 60 | 5.36 | 19.2 | 0.273 | 0.2194 | 0.5 |
| 61 | 5.43 | 19.2 | 0.239 | 0.2088 | 0.3 |
| 62 | 5.48 | 19.1 | 0.253 | 0.2056 | 0.4 |
| 63 | 5.54 | 19.1 | 0.226 | 0.2094 | 0.3 |
| 64 | 5.62 | 19.1 | 0.296 | 0.2023 | 0.5 |
| 65 | 5.70 | 19.1 | 0.320 | 0.1979 | 0.6 |
| 66 | 5.77 | 19.0 | 0.351 | 0.1970 | 0.8 |
| 67 | 5.82 | 19.0 | 0.370 | 0.1980 | 0.8 |
| 68 | 5.90 | 19.0 | 0.246 | 0.2018 | 0.4 |
| 69 | 5.97 | 18.9 | 0.249 | 0.2039 | 0.4 |
| 70 | 6.02 | 18.9 | 0.334 | 0.2043 | 0.7 |
| 71 | 6.08 | 18.9 | 0.316 | 0.2155 | 0.6 |
| 72 | 6.14 | 18.8 | 0.342 | 0.2197 | 0.7 |
| 73 | 6.20 | 18.8 | 0.324 | 0.2302 | 0.6 |
| 74 | 6.27 | 18.8 | 0.326 | 0.2263 | 0.6 |
| 75 | 6.34 | 18.7 | 0.316 | 0.2325 | 0.5 |
| 76 | 6.42 | 18.7 | 0.322 | 0.2257 | 0.5 |
| 77 | 6.49 | 18.7 | 0.246 | 0.2203 | 0.4 |
| 78 | 6.56 | 18.6 | 0.250 | 0.2170 | 0.4 |
| 79 | 6.66 | 18.6 | 0.289 | 0.2187 | 0.5 |
| 80 | 6.75 | 18.5 | 0.291 | 0.2241 | 0.5 |
| 81 | 6.82 | 18.5 | 0.235 | 0.2202 | 0.3 |
| 82 | 6.89 | 18.5 | 0.282 | 0.2200 | 0.4 |
| 83 | 6.95 | 18.4 | 0.269 | 0.2195 | 0.4 |
| 84 | 7.01 | 18.4 | 0.259 | 0.2237 | 0.4 |
| 85 | 7.08 | 18.4 | 0.278 | 0.2229 | 0.4 |
| 86 | 7.16 | 18.3 | 0.168 | 0.2116 | 0.2 |
| 87 | 7.23 | 18.3 | 0.217 | 0.1883 | 0.3 |
| 88 | 7.27 | 18.3 | 0.151 | 0.1815 | 0.2 |
| 89 | 7.32 | 18.2 | 0.168 | 0.1946 | 0.2 |
| 90 | 7.41 | 18.2 | 0.171 | 0.2060 | 0.2 |
| 91 | 7.47 | 18.1 | 0.175 | 0.2022 | 0.2 |
| 92 | 7.54 | 18.1 | 0.163 | 0.1990 | 0.2 |
| 93 | 7.63 | 18.1 | 0.123 | 0.2102 | 0.1 |
| 94 | 7.67 | 18.0 | 0.128 | 0.1965 | 0.1 |
| 95 | 7.73 | 18.0 | 0.128 | 0.2101 | 0.1 |
| 96 | 7.79 | 18.0 | 0.116 | 0.2197 | 0.1 |
| 97 | 7.88 | 17.9 | 0.060 | 0.2179 | 0.0 |
| 98 | 8.07 | 17.8 | 0.103 | 0.2221 | 0.1 |
| 99 | 8.44 | 17.6 | 0.189 | 0.1318 | 0.3 |
| 100 | 8.53 | 17.5 | 0.163 | 0.1444 | 0.3 |
| 101 | 8.64 | 17.4 | 0.053 | 0.1750 | 0.0 |
| 102 | 8.73 | 17.4 | 0.033 | 0.2231 | 0.0 |
| 103 | 8.85 | 17.3 | 0.189 | 0.2344 | 0.2 |
| 104 | 9.22 | 17.1 | 0.044 | 0.2317 | 0.0 |
| 105 | 12.16 | 15.0 | 0.085 | 0.6245 | 0.0 |
| 106 | 12.96 | 14.4 | 0.078 | 0.5215 | 0.0 |
| 107 | 14.18 | 13.5 | 0.260 | 0.2949 | 0.2 |
| 108 | 14.40 | 13.4 | 0.560 | 0.3970 | 0.7 |
| 109 | 14.83 | 13.0 | 0.372 | 0.3728 | 0.3 |
| 110 | 15.10 | 12.8 | 0.711 | 0.4261 | 1.1 |
| 111 | 15.40 | 12.6 | 0.685 | 0.4209 | 1.3 |
| 112 | 16.24 | 12.0 | 0.458 | 0.4235 | 0.4 |
| 113 | 18.04 | 10.6 | 0.052 | 0.1068 | 0.0 |
| 114 | 18.15 | 10.6 | 0.087 | 0.0830 | 0.1 |
| 115 | 18.21 | 10.5 | 0.104 | 0.1053 | 0.1 |
| 116 | 18.26 | 10.5 | 0.142 | 0.1035 | 0.1 |
| 117 | 18.33 | 10.4 | 0.127 | 0.1469 | 0.1 |
| 118 | 18.40 | 10.4 | 0.200 | 0.2511 | 0.1 |
| 119 | 18.67 | 10.2 | 0.036 | 0.0835 | 0.0 |
| 120 | 18.69 | 10.2 | 0.055 | 0.0568 | 0.0 |
| 121 | 18.70 | 10.2 | 0.065 | 0.0439 | 0.1 |
| 122 | 18.73 | 10.1 | 0.064 | 0.0276 | 0.1 |
| 123 | 18.75 | 10.1 | 0.077 | 0.0261 | 0.2 |
| 124 | 18.78 | 10.1 | 0.083 | 0.0290 | 0.2 |
| 125 | 18.83 | 10.1 | 0.102 | 0.0272 | 0.3 |
| 126 | 18.87 | 10.0 | 0.109 | 0.0253 | 0.5 |
| 127 | 18.93 | 10.0 | 0.210 | 0.0220 | 1.8 |
| 128 | 19.01 | 9.9 | 0.176 | 0.0223 | 0.9 |
| 129 | 19.08 | 9.9 | 0.127 | 0.0193 | 0.6 |
| 130 | 19.19 | 9.8 | 0.379 | 0.0219 | 4.2 |
| 131 | 19.33 | 9.7 | 0.203 | 0.0188 | 1.9 |
| 132 | 19.42 | 9.7 | 0.079 | 0.0175 | 0.2 |
| 133 | 19.47 | 9.6 | 0.146 | 0.0186 | 0.8 |
| 134 | 19.54 | 9.6 | 0.222 | 0.0212 | 1.7 |
| 135 | 19.65 | 9.5 | 0.299 | 0.0278 | 2.8 |
| 136 | 19.78 | 9.4 | 0.274 | 0.0384 | 1.7 |
| 137 | 20.00 | 9.3 | 0.124 | 0.2374 | 0.1 |
| 138 | 20.68 | 8.8 | 0.279 | 0.0242 | 2.2 |
| 139 | 20.92 | 8.6 | 0.152 | 0.0235 | 0.6 |
| 140 | 21.12 | 8.5 | 0.127 | 0.0245 | 0.4 |
| 141 | 21.27 | 8.4 | 0.357 | 0.0448 | 1.7 |
| 142 | 21.82 | 8.1 | 0.299 | 0.0413 | 1.3 |
| 143 | 22.07 | 7.9 | 0.309 | 0.0391 | 1.6 |
| 144 | 23.00 | 7.3 | 0.066 | 0.0332 | 0.1 |

The heat capacity comes to 2.42 MJ/(m³ K), and the last column to 0.448 W/(m K). The mean mode moves at 0.30 km/s and has a width of 0.17 THz, against a mean spacing between branches of 23.03/144 = 0.16 THz. Weighted by the particle conductivity, the median speed is 1.34 km/s, the median lifetime 7.4 ps and the median mean free path 9.8 nm.

#### The conductivity

Conductivities are in W/(m K). x, y and z are the Cartesian axes in which the conventional cell's unit vectors are a = (1.000, 0.000, 0.000), b = (−0.382, 0.924, 0.000), c = (−0.087, −0.130, 0.988).

| T (K) | xx | yy | zz | yz | xz | xy | Mean as particles | Mean between branches | Mean in total | Width ÷ frequency, capped at 100%, mean by heat capacity |
| --- | --- | --- | --- | --- | --- | --- | --- | --- | --- | --- |
| 50 | 3.057 | 3.340 | 3.544 | 0.012 | −0.186 | −0.305 | 3.262 | 0.052 | 3.314 | 0.6% |
| 100 | 1.438 | 1.532 | 1.575 | −0.008 | −0.080 | −0.138 | 1.350 | 0.165 | 1.515 | 1.3% |
| 150 | 1.065 | 1.112 | 1.130 | −0.013 | −0.055 | −0.095 | 0.869 | 0.233 | 1.102 | 2.0% |
| 200 | 0.908 | 0.933 | 0.942 | −0.014 | −0.043 | −0.075 | 0.653 | 0.274 | 0.928 | 2.5% |
| 300 | 0.768 | 0.773 | 0.769 | −0.012 | −0.030 | −0.055 | 0.448 | 0.322 | 0.770 | 3.5% |
| 400 | 0.702 | 0.698 | 0.683 | −0.011 | −0.024 | −0.046 | 0.344 | 0.350 | 0.694 | 4.5% |
| 500 | 0.664 | 0.654 | 0.631 | −0.011 | −0.021 | −0.040 | 0.280 | 0.370 | 0.649 | 5.5% |
| 600 | 0.639 | 0.626 | 0.595 | −0.012 | −0.019 | −0.037 | 0.236 | 0.384 | 0.620 | 6.6% |
| 750 | 0.615 | 0.600 | 0.561 | −0.012 | −0.017 | −0.033 | 0.190 | 0.402 | 0.592 | 8.1% |
| 900 | 0.601 | 0.585 | 0.540 | −0.012 | −0.016 | −0.030 | 0.159 | 0.416 | 0.576 | 9.7% |

At 300 K the principal values are 0.702, 0.780 and 0.829, and the terms between branches give 42% of the mean. From 300 to 600 K the mean goes as T to the power −0.31, where particles with a classical heat capacity would give −1. The value at 50 K hangs on few modes, and is the least sure.

With the heat capacity C, the mean conductivity gives the diffusivity κ/C, which sets how fast a change of temperature spreads, and the effusivity √(κC), which sets how much heat a surface takes up.

| T (K) | κ (W/(m K)) | C (MJ/(m³ K)) | Diffusivity (mm²/s) | Effusivity (W √s/(m² K)) |
| --- | --- | --- | --- | --- |
| 100 | 1.52 | 1.40 | 1.08 | 1460 |
| 300 | 0.770 | 2.42 | 0.319 | 1360 |
| 600 | 0.620 | 2.77 | 0.224 | 1310 |

#### Which phonons carry it

| Frequency (THz) | Particle conductivity at 300 K (mW/(m K)) |
| --- | --- |
| 0.00 to 1.15 | 321.1 |
| 1.15 to 2.30 | 47.2 |
| 2.30 to 3.45 | 17.4 |
| 3.45 to 4.60 | 12.1 |
| 4.60 to 5.76 | 7.4 |
| 5.76 to 6.91 | 8.5 |
| 6.91 to 8.06 | 3.0 |
| 8.06 to 9.21 | 0.9 |
| 9.21 to 10.36 | 0.0 |
| 10.36 to 11.51 | 0.0 |
| 11.51 to 12.66 | 0.0 |
| 12.66 to 13.81 | 0.0 |
| 13.81 to 14.96 | 1.4 |
| 14.96 to 16.12 | 2.2 |
| 16.12 to 17.27 | 0.4 |
| 17.27 to 18.42 | 0.5 |
| 18.42 to 19.57 | 13.5 |
| 19.57 to 20.72 | 5.7 |
| 20.72 to 21.87 | 4.9 |
| 21.87 to 23.02 | 1.9 |

| Mean free path up to (nm) | Share of the particle conductivity |
| --- | --- |
| 0.12 | 0.3% |
| 0.24 | 2.3% |
| 0.48 | 8.6% |
| 0.96 | 14.6% |
| 1.9 | 19.8% |
| 3.9 | 28.8% |
| 7.7 | 44.4% |
| 15 | 60.3% |
| 31 | 84.1% |

Walls a distance L apart add a rate of about v/L to each mode. This is the mean conductivity with them, taking the terms between branches as unchanged, beside that of an isotopically pure crystal.

| T (K) | Large crystal | L = 10 nm | L = 30 nm | L = 100 nm | L = 1,000 nm | No isotopes |
| --- | --- | --- | --- | --- | --- | --- |
| 100 | 1.52 | 0.565 | 0.811 | 1.11 | 1.44 | 1.52 |
| 300 | 0.770 | 0.562 | 0.646 | 0.716 | 0.763 | 0.771 |
| 600 | 0.620 | 0.543 | 0.580 | 0.605 | 0.618 | 0.621 |

#### Convergence

At 300 K, as means over directions in W/(m K):

| Run | Wave vectors | Range of the constants (Å) | As particles | Between branches | Total |
| --- | --- | --- | --- | --- | --- |
| Main | 100 | 5.31 | 0.448 | 0.322 | 0.770 |
| Coarser mesh | 48 | 5.31 | 0.427 | 0.313 | 0.740 |
| Coarser mesh and shorter range | 48 | 4.36 | 0.430 | 0.315 | 0.746 |

The bar below also uses the test against r²SCAN+rVV10 that was made for the thermal expansion, in which the potential's harmonic forces were 0.97 times DFT's, and its anharmonic ones 0.97 times.

The runs' differences give an error bar on the mean at 300 K. Where the finer mesh gives more, what a mesh misses is taken to go as its spacing. The particle part goes as the harmonic constants to the power 3.5, over the square of the cubic ones, and the coherence roughly as the root of the harmonic ones. Scaling each set to match DFT's forces gives the last two rows.

| Source | Arithmetic | Change (W/(m K)) |
| --- | --- | --- |
| Mesh, carried on to an endless one | (0.770 − 0.740)/(∛(100/48) − 1) | 0.108 |
| Range of the constants | 0.746 − 0.740 | 0.006 |
| The potential against DFT, in the particle part | 0.448 × (0.97²/0.97^3.5 − 1) | 0.021 |
| The potential against DFT, in the coherence | 0.322 × (1/√0.97 − 1) | 0.005 |

The root of the sum of their squares is 0.110 W/(m K).

A finite mesh misses the longest sound waves, and relaxation times treat collisions that keep the crystal momentum as if they resisted the flow. Both tend to make the value too low, and leaving out four-phonon scattering and defects makes it too high.

### Ordering F1-6

The structure (48 atoms in the primitive cell) is at rest in the potential, and its harmonic constants come from a supercell of 3360 atoms.

#### How anharmonic it is

Six supercells were drawn at each temperature from the harmonic phonons' own distribution of displacements, with zero-point motion and without modes under 0.3 THz. The measure is the rms of the force that the harmonic constants miss, over the rms of the whole force. The test's supercell is smaller than the phonons', and has harmonic constants of its own. Perturbation theory is taken here to be rough where that passes 0.4.

| T (K) | All atoms | F | Sb | Ta | Bi |
| --- | --- | --- | --- | --- | --- |
| 100 | 0.189 | 0.186 | 0.176 | 0.197 | 0.193 |
| 300 | 0.311 | 0.323 | 0.292 | 0.293 | 0.298 |
| 600 | 0.458 | 0.510 | 0.344 | 0.400 | 0.379 |

#### Third-order force constants

Each atom of the primitive cell was moved by ±0.03 Å along each axis, together with each atom within 5.30 Å of it, in a supercell of 144 atoms. That took 86,616 supercells. From the force F on a third atom, Φ = −[F(+,+) − F(+,−) − F(−,+) + F(−,−)]/(4h²), where h is the step. The constants were kept for the 59,610 ordered sets of three atoms, the first in the primitive cell, that all lie within that range of one another. They should not depend on the order of the three, and averaging over the orders changed them by 0.24%. They should also sum to zero over any one atom, since moving the whole crystal costs nothing. The cut-off breaks that rule slightly, and restoring it changed them by 0.49%.

#### Widths

A mode decays into two others, or merges with one, at a rate given by the golden rule, and its width is that rate over 2π. The sum runs over a mesh of 100 wave vectors, of which 51 are distinct, with tetrahedra for the conservation of energy. Natural isotopes add a width that doesn't depend on temperature. Widths here are full widths in THz, and a lifetime is τ = 1/(2π × width). These are the optical modes at Γ. The rule fails for a mode that is wider than its frequency, and overstates the isotopes' width in a flat branch. No separate long-range electric term is added to the phonons, so the splitting of longitudinal from transverse optical modes is missing at Γ and rough near it.

| Mode | THz | Width at 100 K | 300 K | 600 K | From isotopes | Lifetime at 300 K (ps) |
| --- | --- | --- | --- | --- | --- | --- |
| 4 | 1.04 | 0.0122 | 0.0418 | 0.0847 | 0.0000 | 3.81 |
| 5 | 1.05 | 0.0093 | 0.0323 | 0.0656 | 0.0000 | 4.93 |
| 6 | 1.24 | 0.0270 | 0.0939 | 0.1908 | 0.0000 | 1.69 |
| 7 | 1.39 | 0.0141 | 0.0494 | 0.1005 | 0.0000 | 3.22 |
| 8 | 1.50 | 0.0152 | 0.0534 | 0.1087 | 0.0000 | 2.98 |
| 9 | 1.52 | 0.0157 | 0.0564 | 0.1149 | 0.0000 | 2.82 |
| 10 | 1.53 | 0.0182 | 0.0622 | 0.1263 | 0.0000 | 2.56 |
| 11 | 1.66 | 0.0167 | 0.0593 | 0.1209 | 0.0000 | 2.68 |
| 12 | 1.67 | 0.0156 | 0.0566 | 0.1156 | 0.0000 | 2.81 |
| 13 | 1.70 | 0.0200 | 0.0690 | 0.1401 | 0.0000 | 2.31 |
| 14 | 1.76 | 0.0170 | 0.0610 | 0.1245 | 0.0000 | 2.61 |
| 15 | 1.85 | 0.0215 | 0.0762 | 0.1552 | 0.0000 | 2.09 |
| 16 | 1.93 | 0.0227 | 0.0795 | 0.1618 | 0.0000 | 2.00 |
| 17 | 2.02 | 0.0405 | 0.1407 | 0.2861 | 0.0000 | 1.13 |
| 18 | 2.09 | 0.0436 | 0.1488 | 0.3017 | 0.0000 | 1.07 |
| 19 | 2.22 | 0.0501 | 0.1710 | 0.3469 | 0.0000 | 0.930 |
| 20 | 2.24 | 0.0465 | 0.1616 | 0.3283 | 0.0000 | 0.985 |
| 21 | 2.28 | 0.0414 | 0.1424 | 0.2892 | 0.0000 | 1.12 |
| 22 | 2.51 | 0.0433 | 0.1509 | 0.3070 | 0.0000 | 1.05 |
| 23 | 2.56 | 0.0443 | 0.1518 | 0.3084 | 0.0000 | 1.05 |
| 24 | 2.60 | 0.0380 | 0.1333 | 0.2718 | 0.0000 | 1.19 |
| 25 | 2.74 | 0.0491 | 0.1610 | 0.3259 | 0.0000 | 0.988 |
| 26 | 2.80 | 0.0494 | 0.1686 | 0.3423 | 0.0000 | 0.944 |
| 27 | 2.87 | 0.0463 | 0.1623 | 0.3305 | 0.0000 | 0.980 |
| 28 | 2.99 | 0.0506 | 0.1723 | 0.3497 | 0.0000 | 0.924 |
| 29 | 3.01 | 0.0393 | 0.1364 | 0.2777 | 0.0000 | 1.17 |
| 30 | 3.14 | 0.0530 | 0.1767 | 0.3581 | 0.0000 | 0.901 |
| 31 | 3.35 | 0.0518 | 0.1668 | 0.3376 | 0.0000 | 0.954 |
| 32 | 3.42 | 0.0585 | 0.1983 | 0.4032 | 0.0000 | 0.803 |
| 33 | 3.53 | 0.0456 | 0.1483 | 0.3013 | 0.0000 | 1.07 |
| 34 | 3.59 | 0.0672 | 0.2206 | 0.4469 | 0.0000 | 0.721 |
| 35 | 3.63 | 0.0498 | 0.1680 | 0.3420 | 0.0000 | 0.947 |
| 36 | 3.67 | 0.0524 | 0.1746 | 0.3551 | 0.0000 | 0.911 |
| 37 | 3.72 | 0.0542 | 0.1819 | 0.3715 | 0.0000 | 0.875 |
| 38 | 3.79 | 0.0489 | 0.1659 | 0.3382 | 0.0000 | 0.959 |
| 39 | 3.83 | 0.0814 | 0.2655 | 0.5382 | 0.0000 | 0.599 |
| 40 | 3.89 | 0.0715 | 0.2332 | 0.4725 | 0.0000 | 0.683 |
| 41 | 3.93 | 0.0622 | 0.2069 | 0.4200 | 0.0000 | 0.769 |
| 42 | 3.98 | 0.0734 | 0.2423 | 0.4914 | 0.0000 | 0.657 |
| 43 | 4.09 | 0.0829 | 0.2745 | 0.5560 | 0.0000 | 0.580 |
| 44 | 4.17 | 0.0525 | 0.1697 | 0.3430 | 0.0000 | 0.938 |
| 45 | 4.22 | 0.0724 | 0.2355 | 0.4768 | 0.0000 | 0.676 |
| 46 | 4.29 | 0.0634 | 0.2076 | 0.4202 | 0.0000 | 0.767 |
| 47 | 4.36 | 0.0616 | 0.1988 | 0.4019 | 0.0000 | 0.801 |
| 48 | 4.40 | 0.0641 | 0.2070 | 0.4185 | 0.0000 | 0.769 |
| 49 | 4.52 | 0.0570 | 0.1816 | 0.3663 | 0.0000 | 0.876 |
| 50 | 4.54 | 0.0527 | 0.1703 | 0.3441 | 0.0000 | 0.935 |
| 51 | 4.58 | 0.0745 | 0.2352 | 0.4744 | 0.0000 | 0.677 |
| 52 | 4.77 | 0.0705 | 0.2209 | 0.4455 | 0.0000 | 0.720 |
| 53 | 4.87 | 0.0508 | 0.1587 | 0.3198 | 0.0000 | 1.00 |
| 54 | 4.90 | 0.0699 | 0.2154 | 0.4333 | 0.0000 | 0.739 |
| 55 | 5.01 | 0.0555 | 0.1755 | 0.3541 | 0.0000 | 0.907 |
| 56 | 5.02 | 0.0834 | 0.2619 | 0.5287 | 0.0000 | 0.608 |
| 57 | 5.06 | 0.0935 | 0.2843 | 0.5706 | 0.0000 | 0.560 |
| 58 | 5.22 | 0.0720 | 0.2216 | 0.4453 | 0.0000 | 0.718 |
| 59 | 5.24 | 0.0835 | 0.2469 | 0.4939 | 0.0000 | 0.645 |
| 60 | 5.31 | 0.0829 | 0.2504 | 0.5030 | 0.0000 | 0.636 |
| 61 | 5.41 | 0.0619 | 0.1884 | 0.3786 | 0.0000 | 0.845 |
| 62 | 5.45 | 0.0674 | 0.2025 | 0.4068 | 0.0000 | 0.786 |
| 63 | 5.53 | 0.0708 | 0.2113 | 0.4235 | 0.0000 | 0.753 |
| 64 | 5.55 | 0.0768 | 0.2296 | 0.4604 | 0.0000 | 0.693 |
| 65 | 5.61 | 0.0697 | 0.2110 | 0.4251 | 0.0000 | 0.754 |
| 66 | 5.63 | 0.0599 | 0.1806 | 0.3627 | 0.0000 | 0.881 |
| 67 | 5.71 | 0.0667 | 0.2145 | 0.4390 | 0.0000 | 0.742 |
| 68 | 5.78 | 0.0622 | 0.1806 | 0.3611 | 0.0000 | 0.881 |
| 69 | 5.79 | 0.0724 | 0.2123 | 0.4255 | 0.0000 | 0.750 |
| 70 | 5.91 | 0.0568 | 0.1672 | 0.3350 | 0.0000 | 0.952 |
| 71 | 5.93 | 0.0663 | 0.1967 | 0.3960 | 0.0000 | 0.809 |
| 72 | 6.06 | 0.0632 | 0.1837 | 0.3683 | 0.0000 | 0.866 |
| 73 | 6.13 | 0.0770 | 0.2255 | 0.4535 | 0.0000 | 0.706 |
| 74 | 6.19 | 0.0709 | 0.1974 | 0.3933 | 0.0000 | 0.806 |
| 75 | 6.20 | 0.0788 | 0.2260 | 0.4523 | 0.0000 | 0.704 |
| 76 | 6.27 | 0.0767 | 0.2162 | 0.4312 | 0.0000 | 0.736 |
| 77 | 6.40 | 0.0720 | 0.2029 | 0.4048 | 0.0000 | 0.784 |
| 78 | 6.45 | 0.0847 | 0.2342 | 0.4664 | 0.0000 | 0.679 |
| 79 | 6.45 | 0.0681 | 0.1932 | 0.3861 | 0.0000 | 0.824 |
| 80 | 6.54 | 0.0899 | 0.2477 | 0.4923 | 0.0000 | 0.643 |
| 81 | 6.73 | 0.0792 | 0.2205 | 0.4396 | 0.0000 | 0.722 |
| 82 | 6.87 | 0.0626 | 0.1728 | 0.3441 | 0.0000 | 0.921 |
| 83 | 6.97 | 0.0734 | 0.2005 | 0.3984 | 0.0000 | 0.794 |
| 84 | 7.07 | 0.1130 | 0.3121 | 0.6223 | 0.0000 | 0.510 |
| 85 | 7.08 | 0.0867 | 0.2365 | 0.4703 | 0.0000 | 0.673 |
| 86 | 7.11 | 0.1156 | 0.3430 | 0.6967 | 0.0000 | 0.464 |
| 87 | 7.16 | 0.0785 | 0.2143 | 0.4262 | 0.0000 | 0.743 |
| 88 | 7.23 | 0.0782 | 0.2117 | 0.4206 | 0.0000 | 0.752 |
| 89 | 7.30 | 0.0721 | 0.1985 | 0.3956 | 0.0000 | 0.802 |
| 90 | 7.36 | 0.0750 | 0.2012 | 0.3994 | 0.0000 | 0.791 |
| 91 | 7.46 | 0.0574 | 0.1577 | 0.3148 | 0.0000 | 1.01 |
| 92 | 7.58 | 0.0809 | 0.2148 | 0.4261 | 0.0000 | 0.741 |
| 93 | 7.60 | 0.0726 | 0.2001 | 0.4000 | 0.0000 | 0.795 |
| 94 | 7.72 | 0.0861 | 0.2313 | 0.4599 | 0.0000 | 0.688 |
| 95 | 7.78 | 0.0793 | 0.2257 | 0.4535 | 0.0000 | 0.705 |
| 96 | 7.89 | 0.0790 | 0.2090 | 0.4145 | 0.0000 | 0.762 |
| 97 | 7.99 | 0.0985 | 0.2816 | 0.5673 | 0.0000 | 0.565 |
| 98 | 8.27 | 0.0481 | 0.1341 | 0.2695 | 0.0028 | 1.16 |
| 99 | 8.38 | 0.0565 | 0.1486 | 0.2951 | 0.0000 | 1.07 |
| 100 | 8.48 | 0.0657 | 0.1731 | 0.3437 | 0.0000 | 0.919 |
| 101 | 8.58 | 0.0586 | 0.1560 | 0.3106 | 0.0004 | 1.02 |
| 102 | 8.71 | 0.0776 | 0.2322 | 0.4772 | 0.0031 | 0.676 |
| 103 | 8.79 | 0.0791 | 0.2285 | 0.4621 | 0.0005 | 0.695 |
| 104 | 8.82 | 0.0828 | 0.2262 | 0.4524 | 0.0001 | 0.703 |
| 105 | 12.53 | 0.2911 | 0.7968 | 1.6040 | 0.0000 | 0.200 |
| 106 | 12.60 | 0.2554 | 0.6072 | 1.1921 | 0.0000 | 0.262 |
| 107 | 14.30 | 0.1596 | 0.3809 | 0.7523 | 0.0000 | 0.418 |
| 108 | 14.45 | 0.1441 | 0.3615 | 0.7188 | 0.0000 | 0.440 |
| 109 | 14.54 | 0.1887 | 0.4578 | 0.9080 | 0.0000 | 0.348 |
| 110 | 14.58 | 0.1459 | 0.3708 | 0.7398 | 0.0000 | 0.429 |
| 111 | 15.49 | 0.1765 | 0.4016 | 0.7757 | 0.0000 | 0.396 |
| 112 | 15.82 | 0.3800 | 0.7502 | 1.4175 | 0.0000 | 0.212 |
| 113 | 18.05 | 0.0690 | 0.1409 | 0.2646 | 0.0000 | 1.13 |
| 114 | 18.12 | 0.0673 | 0.1382 | 0.2598 | 0.0000 | 1.15 |
| 115 | 18.22 | 0.0573 | 0.1169 | 0.2194 | 0.0000 | 1.36 |
| 116 | 18.28 | 0.0732 | 0.1449 | 0.2703 | 0.0000 | 1.10 |
| 117 | 18.32 | 0.0580 | 0.1153 | 0.2152 | 0.0000 | 1.38 |
| 118 | 18.40 | 0.0573 | 0.1145 | 0.2140 | 0.0000 | 1.39 |
| 119 | 18.69 | 0.0211 | 0.0408 | 0.0758 | 0.0000 | 3.90 |
| 120 | 18.71 | 0.0189 | 0.0363 | 0.0674 | 0.0000 | 4.38 |
| 121 | 18.72 | 0.0175 | 0.0338 | 0.0627 | 0.0000 | 4.72 |
| 122 | 18.75 | 0.0105 | 0.0210 | 0.0393 | 0.0000 | 7.58 |
| 123 | 18.77 | 0.0230 | 0.0433 | 0.0799 | 0.0000 | 3.68 |
| 124 | 18.80 | 0.0145 | 0.0274 | 0.0508 | 0.0000 | 5.80 |
| 125 | 18.82 | 0.0112 | 0.0220 | 0.0411 | 0.0000 | 7.23 |
| 126 | 18.85 | 0.0071 | 0.0149 | 0.0283 | 0.0000 | 10.7 |
| 127 | 18.90 | 0.0046 | 0.0099 | 0.0188 | 0.0000 | 16.1 |
| 128 | 18.98 | 0.0067 | 0.0142 | 0.0268 | 0.0000 | 11.2 |
| 129 | 19.05 | 0.0066 | 0.0137 | 0.0258 | 0.0000 | 11.6 |
| 130 | 19.18 | 0.0043 | 0.0100 | 0.0193 | 0.0000 | 15.9 |
| 131 | 19.26 | 0.0070 | 0.0155 | 0.0297 | 0.0000 | 10.2 |
| 132 | 19.44 | 0.0091 | 0.0192 | 0.0363 | 0.0000 | 8.28 |
| 133 | 19.46 | 0.0099 | 0.0200 | 0.0374 | 0.0000 | 7.98 |
| 134 | 19.50 | 0.0099 | 0.0195 | 0.0364 | 0.0000 | 8.15 |
| 135 | 19.63 | 0.0080 | 0.0177 | 0.0337 | 0.0000 | 8.99 |
| 136 | 19.71 | 0.0147 | 0.0305 | 0.0574 | 0.0000 | 5.22 |
| 137 | 19.92 | 0.0509 | 0.0951 | 0.1749 | 0.0000 | 1.67 |
| 138 | 20.51 | 0.0126 | 0.0260 | 0.0490 | 0.0000 | 6.11 |
| 139 | 20.76 | 0.0110 | 0.0242 | 0.0461 | 0.0000 | 6.58 |
| 140 | 21.03 | 0.0104 | 0.0192 | 0.0351 | 0.0000 | 8.30 |
| 141 | 21.16 | 0.0316 | 0.0539 | 0.0969 | 0.0000 | 2.95 |
| 142 | 21.54 | 0.0093 | 0.0214 | 0.0411 | 0.0000 | 7.43 |
| 143 | 21.97 | 0.0119 | 0.0206 | 0.0371 | 0.0101 | 5.18 |
| 144 | 22.80 | 0.0196 | 0.0389 | 0.0721 | 0.0000 | 4.09 |

Over the whole mesh at 300 K, with the branches numbered by frequency and the means weighted by heat capacity:

| Branch | Mean THz | Heat capacity (kJ/(m³ K)) | Mean speed (km/s) | Mean width (THz) | Particle conductivity (mW/(m K)) |
| --- | --- | --- | --- | --- | --- |
| 1 | 0.69 | 20.2 | 1.231 | 0.0221 | 136.2 |
| 2 | 0.78 | 20.2 | 1.101 | 0.0244 | 99.8 |
| 3 | 0.93 | 20.2 | 0.980 | 0.0306 | 73.3 |
| 4 | 1.06 | 20.4 | 0.659 | 0.0352 | 17.8 |
| 5 | 1.15 | 20.4 | 0.707 | 0.0367 | 18.9 |
| 6 | 1.22 | 20.3 | 0.633 | 0.0453 | 14.2 |
| 7 | 1.33 | 20.3 | 0.460 | 0.0494 | 5.5 |
| 8 | 1.40 | 20.3 | 0.412 | 0.0492 | 4.6 |
| 9 | 1.46 | 20.3 | 0.381 | 0.0487 | 3.9 |
| 10 | 1.51 | 20.3 | 0.366 | 0.0542 | 3.3 |
| 11 | 1.56 | 20.3 | 0.348 | 0.0551 | 2.9 |
| 12 | 1.61 | 20.3 | 0.309 | 0.0573 | 2.2 |
| 13 | 1.68 | 20.3 | 0.255 | 0.0574 | 1.5 |
| 14 | 1.75 | 20.3 | 0.225 | 0.0612 | 1.2 |
| 15 | 1.82 | 20.3 | 0.242 | 0.0712 | 1.1 |
| 16 | 1.87 | 20.3 | 0.286 | 0.0766 | 1.4 |
| 17 | 2.15 | 20.2 | 0.489 | 0.1499 | 2.1 |
| 18 | 2.22 | 20.2 | 0.450 | 0.1531 | 1.7 |
| 19 | 2.30 | 20.2 | 0.437 | 0.1601 | 1.5 |
| 20 | 2.37 | 20.2 | 0.476 | 0.1588 | 1.7 |
| 21 | 2.46 | 20.1 | 0.510 | 0.1576 | 2.0 |
| 22 | 2.56 | 20.1 | 0.439 | 0.1542 | 1.6 |
| 23 | 2.64 | 20.1 | 0.301 | 0.1525 | 0.9 |
| 24 | 2.71 | 20.1 | 0.444 | 0.1622 | 1.7 |
| 25 | 2.79 | 20.1 | 0.441 | 0.1666 | 1.6 |
| 26 | 2.87 | 20.1 | 0.462 | 0.1684 | 1.6 |
| 27 | 2.93 | 20.0 | 0.415 | 0.1691 | 1.2 |
| 28 | 3.00 | 20.0 | 0.398 | 0.1641 | 1.2 |
| 29 | 3.08 | 20.0 | 0.292 | 0.1744 | 0.6 |
| 30 | 3.14 | 20.0 | 0.313 | 0.1874 | 0.7 |
| 31 | 3.32 | 19.9 | 0.401 | 0.1670 | 1.3 |
| 32 | 3.38 | 19.9 | 0.422 | 0.1648 | 1.5 |
| 33 | 3.46 | 19.9 | 0.380 | 0.1601 | 1.2 |
| 34 | 3.50 | 19.9 | 0.392 | 0.1599 | 1.3 |
| 35 | 3.54 | 19.9 | 0.372 | 0.1671 | 1.0 |
| 36 | 3.58 | 19.9 | 0.388 | 0.1692 | 1.1 |
| 37 | 3.64 | 19.8 | 0.356 | 0.1788 | 0.9 |
| 38 | 3.68 | 19.8 | 0.359 | 0.1841 | 0.9 |
| 39 | 3.74 | 19.8 | 0.374 | 0.2021 | 0.9 |
| 40 | 3.81 | 19.8 | 0.376 | 0.2193 | 0.8 |
| 41 | 3.86 | 19.8 | 0.388 | 0.2211 | 0.9 |
| 42 | 3.94 | 19.7 | 0.312 | 0.2063 | 0.6 |
| 43 | 4.00 | 19.7 | 0.304 | 0.2159 | 0.7 |
| 44 | 4.07 | 19.7 | 0.266 | 0.2130 | 0.4 |
| 45 | 4.15 | 19.7 | 0.313 | 0.2021 | 0.7 |
| 46 | 4.27 | 19.6 | 0.186 | 0.1861 | 0.2 |
| 47 | 4.39 | 19.6 | 0.262 | 0.1932 | 0.4 |
| 48 | 4.46 | 19.6 | 0.257 | 0.2017 | 0.4 |
| 49 | 4.53 | 19.5 | 0.300 | 0.2042 | 0.5 |
| 50 | 4.58 | 19.5 | 0.280 | 0.2083 | 0.5 |
| 51 | 4.65 | 19.5 | 0.233 | 0.2170 | 0.3 |
| 52 | 4.74 | 19.5 | 0.235 | 0.2121 | 0.3 |
| 53 | 4.83 | 19.4 | 0.280 | 0.2208 | 0.4 |
| 54 | 4.90 | 19.4 | 0.266 | 0.2233 | 0.4 |
| 55 | 4.97 | 19.4 | 0.287 | 0.2366 | 0.4 |
| 56 | 5.05 | 19.3 | 0.203 | 0.2220 | 0.2 |
| 57 | 5.13 | 19.3 | 0.249 | 0.2194 | 0.4 |
| 58 | 5.22 | 19.3 | 0.256 | 0.2173 | 0.4 |
| 59 | 5.29 | 19.2 | 0.286 | 0.2222 | 0.5 |
| 60 | 5.36 | 19.2 | 0.299 | 0.2218 | 0.5 |
| 61 | 5.42 | 19.2 | 0.234 | 0.2182 | 0.3 |
| 62 | 5.48 | 19.2 | 0.262 | 0.2115 | 0.4 |
| 63 | 5.53 | 19.1 | 0.247 | 0.2178 | 0.4 |
| 64 | 5.62 | 19.1 | 0.294 | 0.2123 | 0.5 |
| 65 | 5.68 | 19.1 | 0.272 | 0.2004 | 0.5 |
| 66 | 5.75 | 19.0 | 0.311 | 0.1928 | 0.6 |
| 67 | 5.81 | 19.0 | 0.337 | 0.1941 | 0.7 |
| 68 | 5.90 | 19.0 | 0.291 | 0.1989 | 0.5 |
| 69 | 5.96 | 18.9 | 0.290 | 0.1992 | 0.5 |
| 70 | 6.02 | 18.9 | 0.299 | 0.2034 | 0.5 |
| 71 | 6.08 | 18.9 | 0.280 | 0.2150 | 0.5 |
| 72 | 6.15 | 18.8 | 0.278 | 0.2204 | 0.4 |
| 73 | 6.21 | 18.8 | 0.293 | 0.2289 | 0.4 |
| 74 | 6.27 | 18.8 | 0.266 | 0.2146 | 0.4 |
| 75 | 6.33 | 18.7 | 0.309 | 0.2146 | 0.6 |
| 76 | 6.40 | 18.7 | 0.299 | 0.2160 | 0.5 |
| 77 | 6.47 | 18.7 | 0.291 | 0.2202 | 0.5 |
| 78 | 6.53 | 18.6 | 0.295 | 0.2247 | 0.4 |
| 79 | 6.60 | 18.6 | 0.286 | 0.2252 | 0.4 |
| 80 | 6.70 | 18.6 | 0.260 | 0.2219 | 0.4 |
| 81 | 6.78 | 18.5 | 0.275 | 0.2261 | 0.4 |
| 82 | 6.85 | 18.5 | 0.285 | 0.2253 | 0.5 |
| 83 | 6.92 | 18.4 | 0.295 | 0.2279 | 0.5 |
| 84 | 6.99 | 18.4 | 0.285 | 0.2291 | 0.4 |
| 85 | 7.07 | 18.4 | 0.193 | 0.2331 | 0.2 |
| 86 | 7.12 | 18.3 | 0.197 | 0.2418 | 0.2 |
| 87 | 7.19 | 18.3 | 0.196 | 0.2300 | 0.2 |
| 88 | 7.24 | 18.3 | 0.234 | 0.2001 | 0.3 |
| 89 | 7.29 | 18.2 | 0.217 | 0.1877 | 0.4 |
| 90 | 7.43 | 18.2 | 0.182 | 0.2034 | 0.2 |
| 91 | 7.49 | 18.1 | 0.218 | 0.1970 | 0.3 |
| 92 | 7.58 | 18.1 | 0.137 | 0.2097 | 0.1 |
| 93 | 7.62 | 18.1 | 0.097 | 0.2142 | 0.0 |
| 94 | 7.73 | 18.0 | 0.101 | 0.2166 | 0.1 |
| 95 | 7.82 | 17.9 | 0.075 | 0.2097 | 0.0 |
| 96 | 7.91 | 17.9 | 0.075 | 0.2149 | 0.0 |
| 97 | 8.00 | 17.8 | 0.068 | 0.3086 | 0.0 |
| 98 | 8.30 | 17.7 | 0.195 | 0.1460 | 0.3 |
| 99 | 8.45 | 17.6 | 0.169 | 0.1492 | 0.3 |
| 100 | 8.50 | 17.5 | 0.089 | 0.1823 | 0.1 |
| 101 | 8.59 | 17.5 | 0.114 | 0.1656 | 0.1 |
| 102 | 8.71 | 17.4 | 0.077 | 0.2128 | 0.0 |
| 103 | 8.81 | 17.3 | 0.074 | 0.2265 | 0.0 |
| 104 | 8.84 | 17.3 | 0.117 | 0.2247 | 0.1 |
| 105 | 12.54 | 14.8 | 0.067 | 0.8102 | 0.0 |
| 106 | 12.59 | 14.7 | 0.092 | 0.7349 | 0.0 |
| 107 | 14.37 | 13.4 | 0.341 | 0.3811 | 0.3 |
| 108 | 14.53 | 13.3 | 0.385 | 0.3398 | 0.4 |
| 109 | 14.63 | 13.2 | 0.555 | 0.3863 | 0.7 |
| 110 | 15.02 | 12.9 | 1.360 | 0.4720 | 3.1 |
| 111 | 15.57 | 12.5 | 0.445 | 0.3608 | 0.5 |
| 112 | 15.93 | 12.2 | 0.594 | 0.8107 | 0.4 |
| 113 | 18.07 | 10.6 | 0.049 | 0.1792 | 0.0 |
| 114 | 18.16 | 10.6 | 0.080 | 0.1194 | 0.0 |
| 115 | 18.24 | 10.5 | 0.106 | 0.1149 | 0.1 |
| 116 | 18.29 | 10.5 | 0.114 | 0.1290 | 0.1 |
| 117 | 18.34 | 10.4 | 0.129 | 0.1409 | 0.1 |
| 118 | 18.43 | 10.4 | 0.229 | 0.1731 | 0.2 |
| 119 | 18.68 | 10.2 | 0.055 | 0.0457 | 0.0 |
| 120 | 18.70 | 10.2 | 0.065 | 0.0333 | 0.1 |
| 121 | 18.72 | 10.1 | 0.052 | 0.0307 | 0.1 |
| 122 | 18.75 | 10.1 | 0.071 | 0.0284 | 0.1 |
| 123 | 18.78 | 10.1 | 0.070 | 0.0303 | 0.1 |
| 124 | 18.81 | 10.1 | 0.086 | 0.0270 | 0.2 |
| 125 | 18.86 | 10.1 | 0.123 | 0.0253 | 0.4 |
| 126 | 18.90 | 10.0 | 0.126 | 0.0245 | 0.4 |
| 127 | 18.97 | 10.0 | 0.141 | 0.0216 | 0.6 |
| 128 | 19.01 | 9.9 | 0.142 | 0.0241 | 0.6 |
| 129 | 19.12 | 9.9 | 0.328 | 0.0202 | 3.9 |
| 130 | 19.22 | 9.8 | 0.274 | 0.0209 | 2.4 |
| 131 | 19.35 | 9.7 | 0.246 | 0.0258 | 1.7 |
| 132 | 19.44 | 9.6 | 0.087 | 0.0201 | 0.3 |
| 133 | 19.48 | 9.6 | 0.109 | 0.0211 | 0.4 |
| 134 | 19.57 | 9.6 | 0.280 | 0.0208 | 3.2 |
| 135 | 19.67 | 9.5 | 0.157 | 0.0233 | 0.6 |
| 136 | 19.77 | 9.4 | 0.196 | 0.0302 | 0.9 |
| 137 | 19.98 | 9.3 | 0.177 | 0.1059 | 0.3 |
| 138 | 20.54 | 8.9 | 0.371 | 0.0269 | 3.5 |
| 139 | 20.85 | 8.7 | 0.275 | 0.0248 | 1.9 |
| 140 | 21.07 | 8.5 | 0.099 | 0.0267 | 0.3 |
| 141 | 21.25 | 8.4 | 0.281 | 0.0916 | 0.6 |
| 142 | 21.64 | 8.2 | 0.262 | 0.0347 | 1.2 |
| 143 | 22.01 | 7.9 | 0.211 | 0.0480 | 0.7 |
| 144 | 22.82 | 7.4 | 0.076 | 0.0332 | 0.1 |

The heat capacity comes to 2.42 MJ/(m³ K), and the last column to 0.473 W/(m K). The mean mode moves at 0.31 km/s and has a width of 0.18 THz, against a mean spacing between branches of 22.86/144 = 0.16 THz. Weighted by the particle conductivity, the median speed is 1.40 km/s, the median lifetime 7.6 ps and the median mean free path 11 nm.

#### The conductivity

Conductivities are in W/(m K). x, y and z are the Cartesian axes in which the conventional cell's unit vectors are a = (1.000, 0.000, 0.000), b = (−0.382, 0.924, 0.000), c = (−0.087, −0.130, 0.988).

| T (K) | xx | yy | zz | yz | xz | xy | Mean as particles | Mean between branches | Mean in total | Width ÷ frequency, capped at 100%, mean by heat capacity |
| --- | --- | --- | --- | --- | --- | --- | --- | --- | --- | --- |
| 50 | 3.726 | 3.000 | 3.822 | −0.103 | 0.190 | −0.053 | 3.463 | 0.053 | 3.516 | 0.6% |
| 100 | 1.697 | 1.400 | 1.693 | −0.053 | 0.069 | −0.034 | 1.434 | 0.163 | 1.597 | 1.3% |
| 150 | 1.220 | 1.030 | 1.204 | −0.041 | 0.037 | −0.029 | 0.922 | 0.230 | 1.151 | 2.0% |
| 200 | 1.015 | 0.875 | 0.997 | −0.034 | 0.024 | −0.027 | 0.692 | 0.271 | 0.962 | 2.6% |
| 300 | 0.831 | 0.738 | 0.807 | −0.025 | 0.012 | −0.025 | 0.473 | 0.319 | 0.792 | 3.6% |
| 400 | 0.745 | 0.674 | 0.712 | −0.020 | 0.007 | −0.024 | 0.362 | 0.348 | 0.710 | 4.6% |
| 500 | 0.696 | 0.636 | 0.653 | −0.019 | 0.004 | −0.024 | 0.294 | 0.368 | 0.662 | 5.7% |
| 600 | 0.664 | 0.613 | 0.614 | −0.017 | 0.001 | −0.023 | 0.247 | 0.383 | 0.630 | 6.7% |
| 750 | 0.634 | 0.591 | 0.577 | −0.016 | −0.001 | −0.023 | 0.199 | 0.401 | 0.601 | 8.3% |
| 900 | 0.616 | 0.578 | 0.554 | −0.016 | −0.002 | −0.022 | 0.167 | 0.416 | 0.583 | 9.9% |

At 300 K the principal values are 0.726, 0.803 and 0.846, and the terms between branches give 40% of the mean. From 300 to 600 K the mean goes as T to the power −0.33, where particles with a classical heat capacity would give −1. The value at 50 K hangs on few modes, and is the least sure.

With the heat capacity C, the mean conductivity gives the diffusivity κ/C, which sets how fast a change of temperature spreads, and the effusivity √(κC), which sets how much heat a surface takes up.

| T (K) | κ (W/(m K)) | C (MJ/(m³ K)) | Diffusivity (mm²/s) | Effusivity (W √s/(m² K)) |
| --- | --- | --- | --- | --- |
| 100 | 1.60 | 1.40 | 1.14 | 1500 |
| 300 | 0.792 | 2.42 | 0.327 | 1380 |
| 600 | 0.630 | 2.77 | 0.227 | 1320 |

#### Which phonons carry it

| Frequency (THz) | Particle conductivity at 300 K (mW/(m K)) |
| --- | --- |
| 0.00 to 1.14 | 340.5 |
| 1.14 to 2.28 | 51.2 |
| 2.28 to 3.43 | 19.6 |
| 3.43 to 4.57 | 12.7 |
| 4.57 to 5.71 | 6.3 |
| 5.71 to 6.85 | 8.2 |
| 6.85 to 8.00 | 3.2 |
| 8.00 to 9.14 | 0.9 |
| 9.14 to 10.28 | 0.0 |
| 10.28 to 11.42 | 0.0 |
| 11.42 to 12.57 | 0.0 |
| 12.57 to 13.71 | 0.0 |
| 13.71 to 14.85 | 1.9 |
| 14.85 to 15.99 | 3.3 |
| 15.99 to 17.14 | 0.1 |
| 17.14 to 18.28 | 0.1 |
| 18.28 to 19.42 | 11.1 |
| 19.42 to 20.56 | 6.9 |
| 20.56 to 21.71 | 6.1 |
| 21.71 to 22.85 | 0.9 |

| Mean free path up to (nm) | Share of the particle conductivity |
| --- | --- |
| 0.12 | 0.3% |
| 0.24 | 2.3% |
| 0.48 | 7.9% |
| 0.96 | 14.3% |
| 1.9 | 19.6% |
| 3.9 | 27.4% |
| 7.7 | 43.5% |
| 15 | 57.9% |
| 31 | 81.9% |

Walls a distance L apart add a rate of about v/L to each mode. This is the mean conductivity with them, taking the terms between branches as unchanged, beside that of an isotopically pure crystal.

| T (K) | Large crystal | L = 10 nm | L = 30 nm | L = 100 nm | L = 1,000 nm | No isotopes |
| --- | --- | --- | --- | --- | --- | --- |
| 100 | 1.60 | 0.577 | 0.832 | 1.15 | 1.52 | 1.60 |
| 300 | 0.792 | 0.566 | 0.655 | 0.730 | 0.784 | 0.793 |
| 600 | 0.630 | 0.546 | 0.586 | 0.613 | 0.628 | 0.631 |

#### Convergence

At 300 K, as means over directions in W/(m K):

| Run | Wave vectors | Range of the constants (Å) | As particles | Between branches | Total |
| --- | --- | --- | --- | --- | --- |
| Main | 100 | 5.30 | 0.473 | 0.319 | 0.792 |
| Coarser mesh | 48 | 5.30 | 0.432 | 0.313 | 0.745 |
| Coarser mesh and shorter range | 48 | 4.34 | 0.437 | 0.316 | 0.753 |

The bar below also uses the test against r²SCAN+rVV10 that was made for the thermal expansion, in which the potential's harmonic forces were 0.97 times DFT's, and its anharmonic ones 0.97 times.

The runs' differences give an error bar on the mean at 300 K. Where the finer mesh gives more, what a mesh misses is taken to go as its spacing. The particle part goes as the harmonic constants to the power 3.5, over the square of the cubic ones, and the coherence roughly as the root of the harmonic ones. Scaling each set to match DFT's forces gives the last two rows.

| Source | Arithmetic | Change (W/(m K)) |
| --- | --- | --- |
| Mesh, carried on to an endless one | (0.792 − 0.745)/(∛(100/48) − 1) | 0.170 |
| Range of the constants | 0.753 − 0.745 | 0.008 |
| The potential against DFT, in the particle part | 0.473 × (0.97²/0.97^3.5 − 1) | 0.022 |
| The potential against DFT, in the coherence | 0.319 × (1/√0.97 − 1) | 0.005 |

The root of the sum of their squares is 0.172 W/(m K).

A finite mesh misses the longest sound waves, and relaxation times treat collisions that keep the crystal momentum as if they resisted the flow. Both tend to make the value too low, and leaving out four-phonon scattering and defects makes it too high.

### Ordering F1-9

The structure (48 atoms in the primitive cell) is at rest in the potential, and its harmonic constants come from a supercell of 3360 atoms.

#### How anharmonic it is

Six supercells were drawn at each temperature from the harmonic phonons' own distribution of displacements, with zero-point motion and without modes under 0.3 THz. The measure is the rms of the force that the harmonic constants miss, over the rms of the whole force. The test's supercell is smaller than the phonons', and has harmonic constants of its own. Perturbation theory is taken here to be rough where that passes 0.4.

| T (K) | All atoms | F | Sb | Ta | Bi |
| --- | --- | --- | --- | --- | --- |
| 100 | 0.183 | 0.182 | 0.199 | 0.175 | 0.183 |
| 300 | 0.301 | 0.313 | 0.273 | 0.305 | 0.285 |
| 600 | 0.449 | 0.480 | 0.387 | 0.385 | 0.411 |

#### Third-order force constants

Each atom of the primitive cell was moved by ±0.03 Å along each axis, together with each atom within 5.20 Å of it, in a supercell of 144 atoms. That took 83,808 supercells. From the force F on a third atom, Φ = −[F(+,+) − F(+,−) − F(−,+) + F(−,−)]/(4h²), where h is the step. The constants were kept for the 55,428 ordered sets of three atoms, the first in the primitive cell, that all lie within that range of one another. They should not depend on the order of the three, and averaging over the orders changed them by 0.22%. They should also sum to zero over any one atom, since moving the whole crystal costs nothing. The cut-off breaks that rule slightly, and restoring it changed them by 0.54%.

#### Widths

A mode decays into two others, or merges with one, at a rate given by the golden rule, and its width is that rate over 2π. The sum runs over a mesh of 96 wave vectors, of which 36 are distinct, with tetrahedra for the conservation of energy. Natural isotopes add a width that doesn't depend on temperature. Widths here are full widths in THz, and a lifetime is τ = 1/(2π × width). These are the optical modes at Γ. The rule fails for a mode that is wider than its frequency, and overstates the isotopes' width in a flat branch. No separate long-range electric term is added to the phonons, so the splitting of longitudinal from transverse optical modes is missing at Γ and rough near it.

| Mode | THz | Width at 100 K | 300 K | 600 K | From isotopes | Lifetime at 300 K (ps) |
| --- | --- | --- | --- | --- | --- | --- |
| 4 | 1.04 | 0.0080 | 0.0279 | 0.0568 | 0.0000 | 5.70 |
| 5 | 1.07 | 0.0116 | 0.0398 | 0.0807 | 0.0000 | 4.00 |
| 6 | 1.19 | 0.0238 | 0.0830 | 0.1685 | 0.0000 | 1.92 |
| 7 | 1.40 | 0.0152 | 0.0537 | 0.1093 | 0.0000 | 2.97 |
| 8 | 1.48 | 0.0153 | 0.0533 | 0.1083 | 0.0000 | 2.99 |
| 9 | 1.52 | 0.0166 | 0.0594 | 0.1211 | 0.0000 | 2.68 |
| 10 | 1.53 | 0.0164 | 0.0562 | 0.1140 | 0.0000 | 2.83 |
| 11 | 1.59 | 0.0160 | 0.0560 | 0.1138 | 0.0000 | 2.84 |
| 12 | 1.69 | 0.0144 | 0.0528 | 0.1080 | 0.0000 | 3.01 |
| 13 | 1.70 | 0.0224 | 0.0772 | 0.1568 | 0.0000 | 2.06 |
| 14 | 1.78 | 0.0160 | 0.0582 | 0.1190 | 0.0000 | 2.73 |
| 15 | 1.84 | 0.0229 | 0.0805 | 0.1639 | 0.0000 | 1.98 |
| 16 | 1.88 | 0.0238 | 0.0841 | 0.1712 | 0.0000 | 1.89 |
| 17 | 2.08 | 0.0434 | 0.1496 | 0.3039 | 0.0000 | 1.06 |
| 18 | 2.15 | 0.0436 | 0.1477 | 0.2994 | 0.0000 | 1.08 |
| 19 | 2.19 | 0.0422 | 0.1444 | 0.2930 | 0.0000 | 1.10 |
| 20 | 2.23 | 0.0448 | 0.1575 | 0.3204 | 0.0000 | 1.01 |
| 21 | 2.24 | 0.0445 | 0.1533 | 0.3112 | 0.0000 | 1.04 |
| 22 | 2.55 | 0.0446 | 0.1530 | 0.3108 | 0.0000 | 1.04 |
| 23 | 2.59 | 0.0403 | 0.1414 | 0.2885 | 0.0000 | 1.13 |
| 24 | 2.60 | 0.0446 | 0.1528 | 0.3103 | 0.0000 | 1.04 |
| 25 | 2.76 | 0.0466 | 0.1533 | 0.3101 | 0.0000 | 1.04 |
| 26 | 2.79 | 0.0457 | 0.1605 | 0.3269 | 0.0000 | 0.992 |
| 27 | 2.80 | 0.0492 | 0.1674 | 0.3398 | 0.0000 | 0.951 |
| 28 | 2.94 | 0.0541 | 0.1845 | 0.3745 | 0.0000 | 0.863 |
| 29 | 3.00 | 0.0457 | 0.1592 | 0.3248 | 0.0000 | 0.999 |
| 30 | 3.07 | 0.0451 | 0.1517 | 0.3080 | 0.0000 | 1.05 |
| 31 | 3.35 | 0.0472 | 0.1520 | 0.3078 | 0.0000 | 1.05 |
| 32 | 3.39 | 0.0596 | 0.2024 | 0.4112 | 0.0000 | 0.786 |
| 33 | 3.53 | 0.0554 | 0.1907 | 0.3895 | 0.0000 | 0.835 |
| 34 | 3.55 | 0.0499 | 0.1609 | 0.3269 | 0.0001 | 0.989 |
| 35 | 3.55 | 0.0477 | 0.1577 | 0.3203 | 0.0000 | 1.01 |
| 36 | 3.63 | 0.0456 | 0.1539 | 0.3135 | 0.0000 | 1.03 |
| 37 | 3.69 | 0.0610 | 0.1971 | 0.3986 | 0.0000 | 0.807 |
| 38 | 3.82 | 0.0764 | 0.2484 | 0.5038 | 0.0000 | 0.641 |
| 39 | 3.85 | 0.0876 | 0.2942 | 0.5993 | 0.0000 | 0.541 |
| 40 | 3.86 | 0.0586 | 0.1992 | 0.4053 | 0.0000 | 0.799 |
| 41 | 3.91 | 0.0836 | 0.2723 | 0.5504 | 0.0000 | 0.584 |
| 42 | 3.95 | 0.0710 | 0.2376 | 0.4831 | 0.0000 | 0.670 |
| 43 | 4.08 | 0.0558 | 0.1827 | 0.3699 | 0.0001 | 0.871 |
| 44 | 4.12 | 0.0484 | 0.1555 | 0.3144 | 0.0000 | 1.02 |
| 45 | 4.13 | 0.0620 | 0.2062 | 0.4182 | 0.0000 | 0.772 |
| 46 | 4.24 | 0.0705 | 0.2225 | 0.4489 | 0.0000 | 0.715 |
| 47 | 4.27 | 0.0678 | 0.2141 | 0.4313 | 0.0000 | 0.744 |
| 48 | 4.47 | 0.0532 | 0.1745 | 0.3536 | 0.0000 | 0.912 |
| 49 | 4.51 | 0.0611 | 0.1963 | 0.3965 | 0.0000 | 0.811 |
| 50 | 4.51 | 0.0722 | 0.2264 | 0.4559 | 0.0000 | 0.703 |
| 51 | 4.58 | 0.0696 | 0.2192 | 0.4418 | 0.0000 | 0.726 |
| 52 | 4.73 | 0.0600 | 0.1883 | 0.3797 | 0.0000 | 0.845 |
| 53 | 4.86 | 0.0577 | 0.1923 | 0.3917 | 0.0000 | 0.827 |
| 54 | 4.96 | 0.0522 | 0.1629 | 0.3283 | 0.0000 | 0.977 |
| 55 | 4.99 | 0.0851 | 0.2692 | 0.5434 | 0.0000 | 0.591 |
| 56 | 5.02 | 0.0967 | 0.2918 | 0.5854 | 0.0000 | 0.545 |
| 57 | 5.15 | 0.1050 | 0.3165 | 0.6344 | 0.0000 | 0.503 |
| 58 | 5.22 | 0.0719 | 0.2271 | 0.4584 | 0.0000 | 0.701 |
| 59 | 5.28 | 0.0645 | 0.1929 | 0.3869 | 0.0000 | 0.825 |
| 60 | 5.31 | 0.0753 | 0.2277 | 0.4569 | 0.0000 | 0.699 |
| 61 | 5.32 | 0.0908 | 0.2725 | 0.5466 | 0.0000 | 0.584 |
| 62 | 5.47 | 0.0506 | 0.1478 | 0.2957 | 0.0000 | 1.08 |
| 63 | 5.50 | 0.0673 | 0.2037 | 0.4102 | 0.0000 | 0.781 |
| 64 | 5.59 | 0.0698 | 0.2153 | 0.4353 | 0.0000 | 0.739 |
| 65 | 5.66 | 0.0721 | 0.2231 | 0.4496 | 0.0000 | 0.713 |
| 66 | 5.74 | 0.0745 | 0.2190 | 0.4385 | 0.0000 | 0.727 |
| 67 | 5.75 | 0.0601 | 0.1794 | 0.3614 | 0.0000 | 0.887 |
| 68 | 5.76 | 0.0666 | 0.1976 | 0.3966 | 0.0000 | 0.806 |
| 69 | 5.79 | 0.0474 | 0.1460 | 0.2956 | 0.0000 | 1.09 |
| 70 | 5.97 | 0.0627 | 0.1828 | 0.3659 | 0.0000 | 0.870 |
| 71 | 5.97 | 0.0392 | 0.1209 | 0.2447 | 0.0000 | 1.32 |
| 72 | 6.05 | 0.0540 | 0.1611 | 0.3242 | 0.0000 | 0.988 |
| 73 | 6.09 | 0.0773 | 0.2202 | 0.4390 | 0.0000 | 0.723 |
| 74 | 6.14 | 0.0920 | 0.2598 | 0.5184 | 0.0000 | 0.613 |
| 75 | 6.20 | 0.0789 | 0.2248 | 0.4488 | 0.0000 | 0.708 |
| 76 | 6.29 | 0.0890 | 0.2466 | 0.4905 | 0.0000 | 0.646 |
| 77 | 6.30 | 0.0611 | 0.1730 | 0.3464 | 0.0000 | 0.920 |
| 78 | 6.39 | 0.0591 | 0.1697 | 0.3395 | 0.0000 | 0.938 |
| 79 | 6.41 | 0.0737 | 0.2066 | 0.4118 | 0.0000 | 0.770 |
| 80 | 6.51 | 0.1047 | 0.2998 | 0.6022 | 0.0000 | 0.531 |
| 81 | 6.65 | 0.0684 | 0.1878 | 0.3731 | 0.0000 | 0.847 |
| 82 | 6.79 | 0.0925 | 0.2515 | 0.4992 | 0.0000 | 0.633 |
| 83 | 6.91 | 0.1030 | 0.2932 | 0.5871 | 0.0000 | 0.543 |
| 84 | 6.97 | 0.0580 | 0.1605 | 0.3202 | 0.0000 | 0.992 |
| 85 | 7.05 | 0.0667 | 0.1814 | 0.3608 | 0.0000 | 0.877 |
| 86 | 7.06 | 0.0812 | 0.2278 | 0.4558 | 0.0000 | 0.699 |
| 87 | 7.23 | 0.0849 | 0.2367 | 0.4727 | 0.0000 | 0.672 |
| 88 | 7.26 | 0.0899 | 0.2431 | 0.4834 | 0.0000 | 0.655 |
| 89 | 7.38 | 0.0886 | 0.2427 | 0.4831 | 0.0000 | 0.656 |
| 90 | 7.40 | 0.0847 | 0.2341 | 0.4682 | 0.0000 | 0.680 |
| 91 | 7.41 | 0.0674 | 0.1868 | 0.3728 | 0.0000 | 0.852 |
| 92 | 7.54 | 0.0774 | 0.2087 | 0.4152 | 0.0000 | 0.763 |
| 93 | 7.63 | 0.0938 | 0.2528 | 0.5027 | 0.0000 | 0.630 |
| 94 | 7.68 | 0.0825 | 0.2235 | 0.4451 | 0.0000 | 0.712 |
| 95 | 7.76 | 0.0752 | 0.2012 | 0.4000 | 0.0000 | 0.791 |
| 96 | 7.93 | 0.0813 | 0.2351 | 0.4748 | 0.0000 | 0.677 |
| 97 | 8.01 | 0.1135 | 0.3155 | 0.6321 | 0.0000 | 0.505 |
| 98 | 8.24 | 0.0466 | 0.1352 | 0.2741 | 0.0000 | 1.18 |
| 99 | 8.39 | 0.0536 | 0.1372 | 0.2707 | 0.0012 | 1.15 |
| 100 | 8.58 | 0.0721 | 0.1967 | 0.3940 | 0.0005 | 0.807 |
| 101 | 8.62 | 0.0647 | 0.1782 | 0.3561 | 0.0000 | 0.893 |
| 102 | 8.66 | 0.0762 | 0.2172 | 0.4387 | 0.0000 | 0.733 |
| 103 | 8.69 | 0.0724 | 0.2087 | 0.4243 | 0.0007 | 0.760 |
| 104 | 8.75 | 0.1056 | 0.3046 | 0.6131 | 0.0000 | 0.523 |
| 105 | 12.51 | 0.3027 | 0.7792 | 1.5546 | 0.0000 | 0.204 |
| 106 | 12.58 | 0.3096 | 0.7051 | 1.3730 | 0.0000 | 0.226 |
| 107 | 14.29 | 0.1156 | 0.2950 | 0.5904 | 0.0000 | 0.539 |
| 108 | 14.39 | 0.2259 | 0.4954 | 0.9584 | 0.0000 | 0.321 |
| 109 | 14.53 | 0.1318 | 0.3431 | 0.6890 | 0.0000 | 0.464 |
| 110 | 14.55 | 0.1613 | 0.4168 | 0.8341 | 0.0000 | 0.382 |
| 111 | 15.47 | 0.1862 | 0.4223 | 0.8157 | 0.0000 | 0.377 |
| 112 | 15.76 | 0.1241 | 0.2641 | 0.5074 | 0.0000 | 0.603 |
| 113 | 18.03 | 0.0478 | 0.0977 | 0.1838 | 0.0000 | 1.63 |
| 114 | 18.08 | 0.0986 | 0.1990 | 0.3726 | 0.0000 | 0.800 |
| 115 | 18.12 | 0.0342 | 0.0733 | 0.1393 | 0.0000 | 2.17 |
| 116 | 18.26 | 0.0708 | 0.1425 | 0.2666 | 0.0000 | 1.12 |
| 117 | 18.29 | 0.0485 | 0.0981 | 0.1839 | 0.0000 | 1.62 |
| 118 | 18.35 | 0.0703 | 0.1373 | 0.2555 | 0.0000 | 1.16 |
| 119 | 18.68 | 0.0141 | 0.0279 | 0.0521 | 0.0000 | 5.71 |
| 120 | 18.72 | 0.0114 | 0.0231 | 0.0432 | 0.0000 | 6.90 |
| 121 | 18.73 | 0.0194 | 0.0375 | 0.0696 | 0.0000 | 4.25 |
| 122 | 18.75 | 0.0128 | 0.0252 | 0.0471 | 0.0000 | 6.32 |
| 123 | 18.77 | 0.0103 | 0.0209 | 0.0391 | 0.0000 | 7.63 |
| 124 | 18.79 | 0.0155 | 0.0297 | 0.0551 | 0.0000 | 5.36 |
| 125 | 18.82 | 0.0089 | 0.0178 | 0.0334 | 0.0000 | 8.93 |
| 126 | 18.88 | 0.0054 | 0.0118 | 0.0225 | 0.0000 | 13.5 |
| 127 | 18.96 | 0.0090 | 0.0183 | 0.0343 | 0.0000 | 8.71 |
| 128 | 19.05 | 0.0049 | 0.0106 | 0.0202 | 0.0000 | 15.0 |
| 129 | 19.16 | 0.0058 | 0.0125 | 0.0238 | 0.0000 | 12.7 |
| 130 | 19.19 | 0.0063 | 0.0137 | 0.0261 | 0.0000 | 11.6 |
| 131 | 19.21 | 0.0049 | 0.0113 | 0.0216 | 0.0000 | 14.1 |
| 132 | 19.42 | 0.0076 | 0.0156 | 0.0294 | 0.0000 | 10.2 |
| 133 | 19.45 | 0.0095 | 0.0194 | 0.0365 | 0.0000 | 8.19 |
| 134 | 19.46 | 0.0086 | 0.0179 | 0.0338 | 0.0000 | 8.87 |
| 135 | 19.52 | 0.0095 | 0.0188 | 0.0350 | 0.0000 | 8.47 |
| 136 | 19.64 | 0.0070 | 0.0161 | 0.0308 | 0.0000 | 9.90 |
| 137 | 20.08 | 0.0304 | 0.0562 | 0.1034 | 0.0000 | 2.83 |
| 138 | 20.48 | 0.0132 | 0.0267 | 0.0499 | 0.0000 | 5.97 |
| 139 | 20.78 | 0.0107 | 0.0241 | 0.0462 | 0.0000 | 6.60 |
| 140 | 21.09 | 0.0071 | 0.0131 | 0.0239 | 0.0000 | 12.2 |
| 141 | 21.17 | 0.0373 | 0.0617 | 0.1101 | 0.0010 | 2.54 |
| 142 | 21.58 | 0.0101 | 0.0242 | 0.0468 | 0.0000 | 6.58 |
| 143 | 22.15 | 0.0163 | 0.0276 | 0.0494 | 0.0167 | 3.59 |
| 144 | 22.82 | 0.0174 | 0.0354 | 0.0657 | 0.0000 | 4.50 |

Over the whole mesh at 300 K, with the branches numbered by frequency and the means weighted by heat capacity:

| Branch | Mean THz | Heat capacity (kJ/(m³ K)) | Mean speed (km/s) | Mean width (THz) | Particle conductivity (mW/(m K)) |
| --- | --- | --- | --- | --- | --- |
| 1 | 0.69 | 20.2 | 1.068 | 0.0218 | 95.2 |
| 2 | 0.78 | 20.1 | 0.994 | 0.0232 | 81.0 |
| 3 | 0.93 | 20.1 | 1.025 | 0.0290 | 88.9 |
| 4 | 1.06 | 20.3 | 0.674 | 0.0331 | 19.6 |
| 5 | 1.14 | 20.3 | 0.613 | 0.0370 | 15.8 |
| 6 | 1.21 | 20.3 | 0.441 | 0.0464 | 7.4 |
| 7 | 1.32 | 20.3 | 0.503 | 0.0475 | 6.9 |
| 8 | 1.38 | 20.3 | 0.410 | 0.0491 | 4.8 |
| 9 | 1.45 | 20.3 | 0.325 | 0.0495 | 3.0 |
| 10 | 1.50 | 20.3 | 0.362 | 0.0528 | 3.5 |
| 11 | 1.55 | 20.3 | 0.318 | 0.0545 | 2.4 |
| 12 | 1.61 | 20.3 | 0.270 | 0.0606 | 1.6 |
| 13 | 1.69 | 20.3 | 0.251 | 0.0584 | 1.5 |
| 14 | 1.75 | 20.3 | 0.248 | 0.0639 | 1.3 |
| 15 | 1.82 | 20.2 | 0.234 | 0.0690 | 1.3 |
| 16 | 1.87 | 20.2 | 0.209 | 0.0734 | 0.8 |
| 17 | 2.13 | 20.2 | 0.391 | 0.1446 | 1.5 |
| 18 | 2.21 | 20.2 | 0.406 | 0.1540 | 1.3 |
| 19 | 2.28 | 20.2 | 0.365 | 0.1559 | 1.2 |
| 20 | 2.36 | 20.1 | 0.472 | 0.1561 | 1.8 |
| 21 | 2.43 | 20.1 | 0.485 | 0.1575 | 1.9 |
| 22 | 2.55 | 20.1 | 0.496 | 0.1519 | 2.2 |
| 23 | 2.63 | 20.1 | 0.312 | 0.1537 | 0.8 |
| 24 | 2.71 | 20.1 | 0.426 | 0.1614 | 1.6 |
| 25 | 2.78 | 20.1 | 0.350 | 0.1641 | 1.0 |
| 26 | 2.84 | 20.0 | 0.325 | 0.1640 | 0.9 |
| 27 | 2.90 | 20.0 | 0.419 | 0.1696 | 1.4 |
| 28 | 2.97 | 20.0 | 0.370 | 0.1645 | 1.1 |
| 29 | 3.03 | 20.0 | 0.324 | 0.1693 | 0.9 |
| 30 | 3.10 | 20.0 | 0.334 | 0.1795 | 0.9 |
| 31 | 3.31 | 19.9 | 0.394 | 0.1650 | 1.2 |
| 32 | 3.38 | 19.9 | 0.362 | 0.1690 | 1.1 |
| 33 | 3.45 | 19.9 | 0.359 | 0.1657 | 1.1 |
| 34 | 3.49 | 19.9 | 0.388 | 0.1685 | 1.3 |
| 35 | 3.53 | 19.9 | 0.282 | 0.1695 | 0.7 |
| 36 | 3.57 | 19.8 | 0.317 | 0.1700 | 0.8 |
| 37 | 3.63 | 19.8 | 0.323 | 0.1772 | 0.8 |
| 38 | 3.67 | 19.8 | 0.361 | 0.1938 | 0.8 |
| 39 | 3.73 | 19.8 | 0.362 | 0.2027 | 0.8 |
| 40 | 3.79 | 19.8 | 0.370 | 0.2185 | 0.8 |
| 41 | 3.85 | 19.8 | 0.305 | 0.2309 | 0.5 |
| 42 | 3.91 | 19.7 | 0.281 | 0.1998 | 0.5 |
| 43 | 3.97 | 19.7 | 0.370 | 0.1973 | 0.9 |
| 44 | 4.06 | 19.7 | 0.332 | 0.1912 | 0.8 |
| 45 | 4.13 | 19.7 | 0.242 | 0.2024 | 0.4 |
| 46 | 4.20 | 19.6 | 0.166 | 0.2071 | 0.2 |
| 47 | 4.37 | 19.6 | 0.310 | 0.1982 | 0.7 |
| 48 | 4.43 | 19.6 | 0.240 | 0.1908 | 0.4 |
| 49 | 4.54 | 19.5 | 0.244 | 0.2013 | 0.4 |
| 50 | 4.60 | 19.5 | 0.248 | 0.2118 | 0.4 |
| 51 | 4.66 | 19.5 | 0.240 | 0.1930 | 0.4 |
| 52 | 4.76 | 19.4 | 0.224 | 0.1973 | 0.4 |
| 53 | 4.83 | 19.4 | 0.247 | 0.2183 | 0.4 |
| 54 | 4.92 | 19.4 | 0.211 | 0.2211 | 0.3 |
| 55 | 4.98 | 19.3 | 0.214 | 0.2264 | 0.3 |
| 56 | 5.03 | 19.3 | 0.251 | 0.2319 | 0.4 |
| 57 | 5.12 | 19.3 | 0.251 | 0.2389 | 0.3 |
| 58 | 5.21 | 19.2 | 0.309 | 0.2273 | 0.5 |
| 59 | 5.29 | 19.2 | 0.257 | 0.2180 | 0.4 |
| 60 | 5.35 | 19.2 | 0.249 | 0.2116 | 0.4 |
| 61 | 5.42 | 19.2 | 0.268 | 0.2114 | 0.5 |
| 62 | 5.47 | 19.1 | 0.238 | 0.1958 | 0.4 |
| 63 | 5.53 | 19.1 | 0.225 | 0.1938 | 0.4 |
| 64 | 5.61 | 19.1 | 0.211 | 0.1982 | 0.3 |
| 65 | 5.70 | 19.0 | 0.273 | 0.2086 | 0.4 |
| 66 | 5.78 | 19.0 | 0.288 | 0.1977 | 0.6 |
| 67 | 5.85 | 19.0 | 0.275 | 0.1935 | 0.5 |
| 68 | 5.91 | 18.9 | 0.297 | 0.1989 | 0.5 |
| 69 | 5.96 | 18.9 | 0.253 | 0.2009 | 0.4 |
| 70 | 6.02 | 18.9 | 0.248 | 0.2043 | 0.4 |
| 71 | 6.08 | 18.9 | 0.252 | 0.2043 | 0.4 |
| 72 | 6.13 | 18.8 | 0.257 | 0.2126 | 0.4 |
| 73 | 6.19 | 18.8 | 0.274 | 0.2118 | 0.5 |
| 74 | 6.25 | 18.8 | 0.248 | 0.2104 | 0.4 |
| 75 | 6.32 | 18.7 | 0.235 | 0.2186 | 0.3 |
| 76 | 6.38 | 18.7 | 0.292 | 0.2140 | 0.5 |
| 77 | 6.44 | 18.7 | 0.300 | 0.2282 | 0.5 |
| 78 | 6.50 | 18.6 | 0.269 | 0.2247 | 0.4 |
| 79 | 6.56 | 18.6 | 0.289 | 0.2243 | 0.5 |
| 80 | 6.64 | 18.6 | 0.310 | 0.2271 | 0.5 |
| 81 | 6.73 | 18.5 | 0.289 | 0.2268 | 0.4 |
| 82 | 6.82 | 18.5 | 0.328 | 0.2277 | 0.6 |
| 83 | 6.89 | 18.4 | 0.297 | 0.2264 | 0.5 |
| 84 | 6.96 | 18.4 | 0.336 | 0.2189 | 0.8 |
| 85 | 7.03 | 18.4 | 0.264 | 0.2111 | 0.5 |
| 86 | 7.09 | 18.3 | 0.308 | 0.2087 | 0.6 |
| 87 | 7.18 | 18.3 | 0.257 | 0.2215 | 0.4 |
| 88 | 7.24 | 18.3 | 0.312 | 0.2156 | 0.6 |
| 89 | 7.31 | 18.2 | 0.292 | 0.2126 | 0.5 |
| 90 | 7.44 | 18.1 | 0.282 | 0.1996 | 0.5 |
| 91 | 7.51 | 18.1 | 0.249 | 0.2073 | 0.4 |
| 92 | 7.58 | 18.1 | 0.127 | 0.2178 | 0.1 |
| 93 | 7.64 | 18.0 | 0.147 | 0.2299 | 0.1 |
| 94 | 7.70 | 18.0 | 0.091 | 0.2366 | 0.0 |
| 95 | 7.77 | 18.0 | 0.107 | 0.2051 | 0.1 |
| 96 | 7.95 | 17.8 | 0.071 | 0.2719 | 0.0 |
| 97 | 8.00 | 17.8 | 0.068 | 0.2950 | 0.0 |
| 98 | 8.33 | 17.6 | 0.202 | 0.1494 | 0.4 |
| 99 | 8.42 | 17.6 | 0.207 | 0.1332 | 0.4 |
| 100 | 8.58 | 17.5 | 0.070 | 0.1912 | 0.0 |
| 101 | 8.64 | 17.4 | 0.061 | 0.2052 | 0.0 |
| 102 | 8.68 | 17.4 | 0.079 | 0.2193 | 0.0 |
| 103 | 8.72 | 17.4 | 0.113 | 0.2475 | 0.1 |
| 104 | 8.77 | 17.3 | 0.142 | 0.2518 | 0.1 |
| 105 | 12.52 | 14.8 | 0.089 | 0.7518 | 0.0 |
| 106 | 12.56 | 14.7 | 0.099 | 0.8134 | 0.0 |
| 107 | 14.34 | 13.4 | 0.249 | 0.3534 | 0.2 |
| 108 | 14.48 | 13.3 | 0.360 | 0.3744 | 0.3 |
| 109 | 14.62 | 13.2 | 0.447 | 0.4441 | 0.4 |
| 110 | 15.00 | 12.9 | 1.169 | 0.4792 | 2.6 |
| 111 | 15.57 | 12.5 | 0.467 | 0.3304 | 0.6 |
| 112 | 15.85 | 12.2 | 0.650 | 0.5295 | 0.9 |
| 113 | 18.05 | 10.6 | 0.056 | 0.1765 | 0.0 |
| 114 | 18.11 | 10.6 | 0.091 | 0.1338 | 0.1 |
| 115 | 18.16 | 10.5 | 0.172 | 0.1226 | 0.2 |
| 116 | 18.26 | 10.5 | 0.099 | 0.1168 | 0.1 |
| 117 | 18.32 | 10.4 | 0.206 | 0.1429 | 0.2 |
| 118 | 18.39 | 10.4 | 0.163 | 0.2033 | 0.1 |
| 119 | 18.69 | 10.2 | 0.044 | 0.0372 | 0.0 |
| 120 | 18.70 | 10.2 | 0.039 | 0.0379 | 0.0 |
| 121 | 18.73 | 10.1 | 0.053 | 0.0265 | 0.1 |
| 122 | 18.76 | 10.1 | 0.056 | 0.0218 | 0.1 |
| 123 | 18.79 | 10.1 | 0.062 | 0.0217 | 0.1 |
| 124 | 18.82 | 10.1 | 0.095 | 0.0206 | 0.3 |
| 125 | 18.85 | 10.1 | 0.094 | 0.0241 | 0.4 |
| 126 | 18.89 | 10.0 | 0.117 | 0.0237 | 0.5 |
| 127 | 18.98 | 10.0 | 0.117 | 0.0212 | 0.5 |
| 128 | 19.10 | 9.9 | 0.186 | 0.0177 | 1.3 |
| 129 | 19.18 | 9.8 | 0.098 | 0.0144 | 0.4 |
| 130 | 19.24 | 9.8 | 0.196 | 0.0179 | 1.5 |
| 131 | 19.35 | 9.7 | 0.271 | 0.0236 | 2.1 |
| 132 | 19.42 | 9.7 | 0.129 | 0.0195 | 0.6 |
| 133 | 19.46 | 9.6 | 0.097 | 0.0195 | 0.3 |
| 134 | 19.51 | 9.6 | 0.154 | 0.0252 | 0.7 |
| 135 | 19.60 | 9.5 | 0.296 | 0.0235 | 2.8 |
| 136 | 19.72 | 9.4 | 0.266 | 0.0216 | 2.8 |
| 137 | 20.13 | 9.2 | 0.111 | 0.0523 | 0.2 |
| 138 | 20.56 | 8.9 | 0.419 | 0.0286 | 4.8 |
| 139 | 20.84 | 8.7 | 0.164 | 0.0255 | 0.7 |
| 140 | 21.13 | 8.5 | 0.173 | 0.0263 | 0.9 |
| 141 | 21.25 | 8.4 | 0.207 | 0.1501 | 0.2 |
| 142 | 21.67 | 8.2 | 0.284 | 0.0338 | 1.6 |
| 143 | 22.19 | 7.8 | 0.205 | 0.0552 | 0.5 |
| 144 | 22.84 | 7.4 | 0.073 | 0.0287 | 0.1 |

The heat capacity comes to 2.42 MJ/(m³ K), and the last column to 0.417 W/(m K). The mean mode moves at 0.30 km/s and has a width of 0.18 THz, against a mean spacing between branches of 22.88/144 = 0.16 THz. Weighted by the particle conductivity, the median speed is 1.38 km/s, the median lifetime 7.2 ps and the median mean free path 10 nm.

#### The conductivity

Conductivities are in W/(m K). x, y and z are the Cartesian axes in which the conventional cell's unit vectors are a = (1.000, 0.000, 0.000), b = (0.000, 1.000, 0.000), c = (−0.153, 0.000, 0.988).

| T (K) | xx | yy | zz | yz | xz | xy | Mean as particles | Mean between branches | Mean in total | Width ÷ frequency, capped at 100%, mean by heat capacity |
| --- | --- | --- | --- | --- | --- | --- | --- | --- | --- | --- |
| 50 | 3.505 | 2.946 | 2.786 | 0.000 | −0.420 | 0.000 | 3.019 | 0.060 | 3.079 | 0.6% |
| 100 | 1.579 | 1.390 | 1.291 | 0.000 | −0.182 | 0.000 | 1.250 | 0.170 | 1.420 | 1.3% |
| 150 | 1.135 | 1.031 | 0.956 | 0.000 | −0.126 | 0.000 | 0.806 | 0.234 | 1.041 | 2.0% |
| 200 | 0.945 | 0.880 | 0.816 | 0.000 | −0.098 | 0.000 | 0.607 | 0.273 | 0.881 | 2.5% |
| 300 | 0.775 | 0.746 | 0.688 | 0.000 | −0.070 | 0.000 | 0.417 | 0.319 | 0.736 | 3.6% |
| 400 | 0.694 | 0.684 | 0.623 | 0.000 | −0.058 | 0.000 | 0.321 | 0.346 | 0.667 | 4.6% |
| 500 | 0.648 | 0.649 | 0.582 | 0.000 | −0.050 | 0.000 | 0.261 | 0.365 | 0.626 | 5.6% |
| 600 | 0.618 | 0.627 | 0.554 | 0.000 | −0.046 | 0.000 | 0.220 | 0.380 | 0.600 | 6.7% |
| 750 | 0.590 | 0.606 | 0.528 | 0.000 | −0.041 | 0.000 | 0.177 | 0.397 | 0.575 | 8.2% |
| 900 | 0.574 | 0.594 | 0.512 | 0.000 | −0.038 | 0.000 | 0.149 | 0.411 | 0.560 | 9.8% |

At 300 K the principal values are 0.649, 0.746 and 0.814, and the terms between branches give 43% of the mean. From 300 to 600 K the mean goes as T to the power −0.30, where particles with a classical heat capacity would give −1. The value at 50 K hangs on few modes, and is the least sure.

With the heat capacity C, the mean conductivity gives the diffusivity κ/C, which sets how fast a change of temperature spreads, and the effusivity √(κC), which sets how much heat a surface takes up.

| T (K) | κ (W/(m K)) | C (MJ/(m³ K)) | Diffusivity (mm²/s) | Effusivity (W √s/(m² K)) |
| --- | --- | --- | --- | --- |
| 100 | 1.42 | 1.40 | 1.01 | 1410 |
| 300 | 0.736 | 2.42 | 0.305 | 1330 |
| 600 | 0.600 | 2.77 | 0.216 | 1290 |

#### Which phonons carry it

| Frequency (THz) | Particle conductivity at 300 K (mW/(m K)) |
| --- | --- |
| 0.00 to 1.14 | 296.1 |
| 1.14 to 2.29 | 42.4 |
| 2.29 to 3.43 | 18.5 |
| 3.43 to 4.58 | 10.7 |
| 4.58 to 5.72 | 6.0 |
| 5.72 to 6.86 | 8.0 |
| 6.86 to 8.01 | 5.1 |
| 8.01 to 9.15 | 1.1 |
| 9.15 to 10.30 | 0.0 |
| 10.30 to 11.44 | 0.0 |
| 11.44 to 12.58 | 0.0 |
| 12.58 to 13.73 | 0.0 |
| 13.73 to 14.87 | 1.2 |
| 14.87 to 16.02 | 3.9 |
| 16.02 to 17.16 | 0.0 |
| 17.16 to 18.31 | 0.4 |
| 18.31 to 19.45 | 8.4 |
| 19.45 to 20.59 | 8.4 |
| 20.59 to 21.74 | 6.4 |
| 21.74 to 22.88 | 0.8 |

| Mean free path up to (nm) | Share of the particle conductivity |
| --- | --- |
| 0.12 | 0.3% |
| 0.24 | 2.3% |
| 0.48 | 9.1% |
| 0.96 | 15.4% |
| 1.9 | 20.8% |
| 3.9 | 30.2% |
| 7.7 | 45.5% |
| 15 | 66.1% |
| 31 | 88.4% |

Walls a distance L apart add a rate of about v/L to each mode. This is the mean conductivity with them, taking the terms between branches as unchanged, beside that of an isotopically pure crystal.

| T (K) | Large crystal | L = 10 nm | L = 30 nm | L = 100 nm | L = 1,000 nm | No isotopes |
| --- | --- | --- | --- | --- | --- | --- |
| 100 | 1.42 | 0.553 | 0.787 | 1.07 | 1.36 | 1.42 |
| 300 | 0.736 | 0.549 | 0.628 | 0.691 | 0.731 | 0.737 |
| 600 | 0.600 | 0.531 | 0.566 | 0.587 | 0.598 | 0.600 |

#### Convergence

At 300 K, as means over directions in W/(m K):

| Run | Wave vectors | Range of the constants (Å) | As particles | Between branches | Total |
| --- | --- | --- | --- | --- | --- |
| Main | 96 | 5.20 | 0.417 | 0.319 | 0.736 |
| Coarser mesh | 36 | 5.20 | 0.390 | 0.307 | 0.697 |
| Coarser mesh and shorter range | 36 | 4.26 | 0.377 | 0.310 | 0.687 |

The bar below also uses the test against r²SCAN+rVV10 that was made for the thermal expansion, in which the potential's harmonic forces were 0.97 times DFT's, and its anharmonic ones 0.97 times.

The runs' differences give an error bar on the mean at 300 K. Where the finer mesh gives more, what a mesh misses is taken to go as its spacing. The particle part goes as the harmonic constants to the power 3.5, over the square of the cubic ones, and the coherence roughly as the root of the harmonic ones. Scaling each set to match DFT's forces gives the last two rows.

| Source | Arithmetic | Change (W/(m K)) |
| --- | --- | --- |
| Mesh, carried on to an endless one | (0.736 − 0.697)/(∛(96/36) − 1) | 0.101 |
| Range of the constants | 0.687 − 0.697 | −0.010 |
| The potential against DFT, in the particle part | 0.417 × (0.97²/0.97^3.5 − 1) | 0.019 |
| The potential against DFT, in the coherence | 0.319 × (1/√0.97 − 1) | 0.005 |

The root of the sum of their squares is 0.103 W/(m K).

A finite mesh misses the longest sound waves, and relaxation times treat collisions that keep the crystal momentum as if they resisted the flow. Both tend to make the value too low, and leaving out four-phonon scattering and defects makes it too high.

### The polymorph's values

| T (K) | Mean over directions (W/(m K)) | Share from coherence between branches | Spread among orderings |
| --- | --- | --- | --- |
| 100 | 1.49 | 11% | 0.068 |
| 200 | 0.916 | 30% | 0.030 |
| 300 | 0.763 | 42% | 0.019 |
| 600 | 0.616 | 62% | 0.010 |
| 900 | 0.572 | 72% | 0.0074 |

At 300 K the mean is 0.76 ± 0.11 W/(m K). That bar is the mean's alone, and covers the mesh and the range of the third-order constants, and the potential's difference from DFT. It doesn't cover the harmonic supercell's size, four-phonon scattering, the shift of frequencies with temperature or defects, which may matter more.

At 300 K ordering F1-3 conducts 0.740, 0.782 and 0.744 W/(m K) along its conventional axes a, b and c. Half of its particle part comes from mean free paths under 8.7 nm, and grains of 30 nm would bring the average over the orderings down to 0.644 W/(m K).

The error bar is the weighted mean of the orderings' own, which are 0.067 for ordering F1-3, 0.110 for ordering F1-1, 0.172 for ordering F1-6 and 0.103 for ordering F1-9. The formula for the coherence counts beating within one layer, chain or molecular unit as flow, even where no force joins that unit to the next. So it can overstate the conductivity across weak bonds, and with it the mean, which the bar doesn't cover. With the force constants interpolated between the supercell's own wave vectors, ordering F1-3 has imaginary modes down to 0.18i THz, which are left out of any sum that meets them. At q = (2/15, 0, −1/15) in the conventional cell's reciprocal axes, interpolation gives 0.18i THz, and a supercell that holds that wave vector gives 0.22 THz. So that mode is an artefact of the interpolation. With the force constants interpolated between the supercell's own wave vectors, ordering F1-1 has imaginary modes down to 0.23i THz, which are left out of any sum that meets them. At q = (0, 1/8, 0) in the conventional cell's reciprocal axes, interpolation gives 0.23i THz, and a supercell that holds that wave vector gives 0.22 THz. So that mode is an artefact of the interpolation. With the force constants interpolated between the supercell's own wave vectors, ordering F1-6 has imaginary modes down to 0.26i THz, which are left out of any sum that meets them. At q = (1/8, 0, 0) in the conventional cell's reciprocal axes, interpolation gives 0.26i THz, and a supercell that holds that wave vector gives 0.22 THz. So that mode is an artefact of the interpolation. With the force constants interpolated between the supercell's own wave vectors, ordering F1-9 has imaginary modes down to 0.17i THz, which are left out of any sum that meets them. At q = (−1/9, 0, −1/18) in the conventional cell's reciprocal axes, interpolation gives 0.17i THz, and a supercell that holds that wave vector gives 0.18 THz. So that mode is an artefact of the interpolation. In ordering F1-3 46% of the rms force at 600 K isn't harmonic, so its values at that temperature and above are rough. In ordering F1-1 44% of the rms force at 600 K isn't harmonic, so its values at that temperature and above are rough. In ordering F1-6 46% of the rms force at 600 K isn't harmonic, so its values at that temperature and above are rough. In ordering F1-9 45% of the rms force at 600 K isn't harmonic, so its values at that temperature and above are rough. No separate long-range electric term is added to the phonons, so the splitting of longitudinal from transverse optical modes is missing at Γ and rough near it. The values are for a perfect crystal, and assume that the phase survives at each temperature.



Further known sources of error: the Lorentzian lines, which overstate the terms between branches.

## Powder patterns and thermal motion of polymorph F1

DFT here is VASP in r²SCAN+rVV10.

The phonons here are calculated in the learned interatomic potential that was used for the structure search.

A powder pattern is how a laboratory would recognise the phase. The lines' places follow from the cell by Bragg's law, λ = 2d sin θ, and their strengths from the structure factor F = Σ f·exp(−2π² g·U·g)·exp(2πi g·r), summed over the atoms. Here g is the reciprocal vector of length 1/d, r an atom's place, U its tensor of mean square displacements, and f its scattering strength. For X-rays f starts at the atomic number and falls with sin θ/λ, and for neutrons it's a fixed length, which doesn't grow with the atomic number. Both come from standard tables for neutral, natural atoms. The wavelength is set to λ = 1.5406 Å (copper Kα₁) throughout.

Polymorph F1 is an ensemble of orderings. Patterns were simulated for ordering F1-3 (Cm, 48 atoms), ordering F1-1 (P1, 48 atoms), ordering F1-6 (P1, 48 atoms) and ordering F1-9 (C2, 48 atoms), which stand for 36%, 28%, 22% and 13% of its weight at 300 K, each for itself and for any uncalculated orderings that are assigned to it. The drawn pattern is their sum with those weights. Each is a periodic ordering, so disorder within a crystal isn't included.

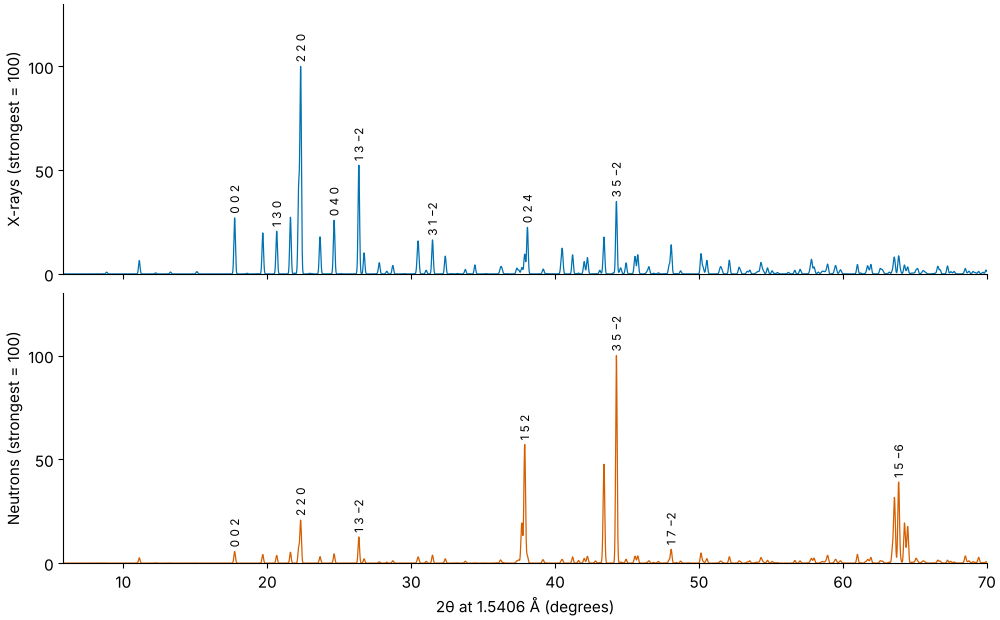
The calculated powder pattern of ordering F1-3, ordering F1-1, ordering F1-6 and ordering F1-9, added by their weights as separate crystallites, for X-rays (top) and neutrons (bottom). Lines are given a full width of 0.12°, and some strong peaks are labelled, in the conventional cell of ordering F1-3, by the reflection that adds the most at their top.

### Ordering F1-3

DFT's static cell, in Cm, has a = 9.491, b = 14.256 and c = 9.855 Å, with α = 90.0°, β = 100.3° and γ = 90.0°. The thermal strain comes from the learned potential's phonons in twelve strained cells. To first order it is the elastic compliance times Σ E·γ/V, where E is a mode's energy with its zero-point part, γ its Grüneisen tensor and V the volume. At 300 K that gives 1.72%, 1.27% and 2.75% along a, b and c. The cell then has a = 9.652, b = 14.437 and c = 10.124 Å, with α = 90.0°, β = 99.1° and γ = 90.0°, which is 6.2% larger in volume. The fractional coordinates are left as DFT's.

#### Thermal motion

An atom of mass m has U = Σ E·e·e*/(m·ω²), averaged over the mesh's wave vectors and summed over the branches, where E is a mode's energy with its zero-point part and e the atom's part of its eigenvector. These come from the learned potential's harmonic phonons, on a mesh of 8×8×6. A finite mesh misses a little of the longest waves' motion. At 300 K the distinct sites have the following, in Å², with B = 8π²U for the mean.

| Element and Wyckoff letter | x | y | z | Least U | Middle | Greatest | Mean U | B |
| --- | --- | --- | --- | --- | --- | --- | --- | --- |
| F b | 0.8706 | 0.4038 | 0.9424 | 0.0112 | 0.0254 | 0.0295 | 0.0220 | 1.74 |
| F b | 0.8699 | 0.5951 | 0.4421 | 0.0113 | 0.0260 | 0.0296 | 0.0223 | 1.76 |
| F b | 0.6179 | 0.7993 | 0.5711 | 0.0127 | 0.0301 | 0.0342 | 0.0257 | 2.03 |
| F b | 0.1173 | 0.7019 | 0.0712 | 0.0125 | 0.0303 | 0.0330 | 0.0253 | 2.00 |
| F b | 0.3685 | 0.8060 | 0.1833 | 0.0180 | 0.0268 | 0.0276 | 0.0241 | 1.90 |
| F b | 0.8671 | 0.6936 | 0.6833 | 0.0180 | 0.0273 | 0.0281 | 0.0245 | 1.93 |
| F b | 0.6287 | 0.8932 | 0.3236 | 0.0128 | 0.0345 | 0.0411 | 0.0294 | 2.32 |
| F b | 0.6304 | 0.1063 | 0.8249 | 0.0128 | 0.0352 | 0.0416 | 0.0299 | 2.36 |
| F b | 0.6278 | 0.6921 | 0.8213 | 0.0178 | 0.0252 | 0.0271 | 0.0234 | 1.84 |
| F b | 0.8830 | 0.7979 | 0.9302 | 0.0133 | 0.0282 | 0.0331 | 0.0249 | 1.97 |
| F b | 0.8842 | 0.9013 | 0.1726 | 0.0127 | 0.0350 | 0.0370 | 0.0282 | 2.23 |
| F a | 0.8796 | 0.5001 | 0.1994 | 0.0177 | 0.0242 | 0.0250 | 0.0223 | 1.76 |
| F a | 0.6160 | 0.9999 | 0.0682 | 0.0182 | 0.0287 | 0.0310 | 0.0260 | 2.05 |
| F a | 0.6255 | 0.5000 | 0.7888 | 0.0181 | 0.0244 | 0.0252 | 0.0225 | 1.78 |
| F b | 0.8810 | 0.9025 | 0.6779 | 0.0130 | 0.0344 | 0.0375 | 0.0283 | 2.23 |
| F b | 0.6277 | 0.5928 | 0.0611 | 0.0117 | 0.0250 | 0.0303 | 0.0223 | 1.76 |
| F b | 0.8811 | 0.7971 | 0.4345 | 0.0130 | 0.0287 | 0.0351 | 0.0256 | 2.02 |
| F b | 0.6255 | 0.5951 | 0.5612 | 0.0116 | 0.0247 | 0.0298 | 0.0220 | 1.74 |
| F a | 0.8984 | 0.9999 | 0.4423 | 0.0185 | 0.0307 | 0.0310 | 0.0268 | 2.11 |
| F a | 0.8972 | 0.0000 | 0.9410 | 0.0179 | 0.0288 | 0.0300 | 0.0256 | 2.02 |
| F b | 0.6275 | 0.6928 | 0.3191 | 0.0178 | 0.0254 | 0.0281 | 0.0238 | 1.88 |
| F a | 0.8812 | 0.4999 | 0.7000 | 0.0183 | 0.0242 | 0.0256 | 0.0227 | 1.79 |
| F a | 0.6211 | 0.5000 | 0.2912 | 0.0178 | 0.0240 | 0.0242 | 0.0220 | 1.74 |
| F a | 0.6178 | 0.9998 | 0.5670 | 0.0177 | 0.0287 | 0.0294 | 0.0253 | 2.00 |
| Sb a | 0.9937 | 0.0000 | 0.1237 | 0.0112 | 0.0123 | 0.0169 | 0.0135 | 1.06 |
| Ta a | 0.9871 | 0.0000 | 0.6276 | 0.0114 | 0.0128 | 0.0172 | 0.0138 | 1.09 |
| Bi a | 0.5177 | 0.9999 | 0.8750 | 0.0110 | 0.0122 | 0.0171 | 0.0134 | 1.06 |
| Bi a | 0.5170 | 0.9999 | 0.3741 | 0.0113 | 0.0119 | 0.0166 | 0.0133 | 1.05 |
| Bi b | 0.7504 | 0.7127 | 0.0009 | 0.0107 | 0.0124 | 0.0167 | 0.0133 | 1.05 |
| Bi b | 0.7466 | 0.2893 | 0.5011 | 0.0105 | 0.0124 | 0.0167 | 0.0132 | 1.04 |

| T (K) | Mean U of F | Mean U of Sb | Mean U of Ta | Mean U of Bi |
| --- | --- | --- | --- | --- |
| 0 | 0.0051 | 0.0014 | 0.0013 | 0.0012 |
| 100 | 0.0098 | 0.0047 | 0.0048 | 0.0046 |
| 200 | 0.0171 | 0.0091 | 0.0093 | 0.0089 |
| 300 | 0.0249 | 0.0135 | 0.0138 | 0.0133 |
| 400 | 0.0328 | 0.0179 | 0.0183 | 0.0177 |
| 600 | 0.0488 | 0.0268 | 0.0275 | 0.0265 |
| 900 | 0.0729 | 0.0401 | 0.0412 | 0.0397 |

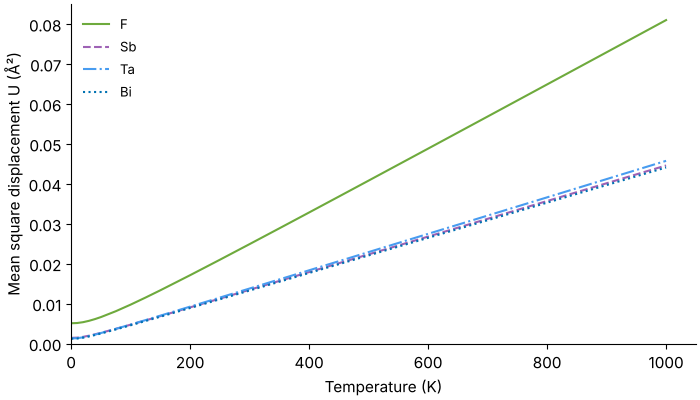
The harmonic mean square displacement along one direction in ordering F1-3, averaged over directions and over each element's atoms. What remains at 0 K is zero-point motion.

#### The strongest X-ray line, worked through

For 2 2 0, d = 3.9772 Å, so 2θ = 22.34° and sin θ/λ = 0.1257 per Å. Each element's sum is over its atoms in the calculated cell of 48, and holds their phases and thermal factors.

| Element | f (electrons) | Sum, real part | Imaginary part |
| --- | --- | --- | --- |
| F | 7.94 | 0.486 | −0.183 |
| Sb | 45.62 | 0.982 | −0.078 |
| Ta | 66.97 | 0.971 | −0.160 |
| Bi | 76.41 | 5.412 | 0.356 |

Adding f times each sum gives |F| = 527.3 electrons. The line's strength is |F|² times the number of equivalent reflections, 4, times the Lorentz and polarisation factor (1 + cos²2θ)/(sin²θ·cos θ) = 50.4. Neutrons have the same form without the factor 1 + cos²2θ.

#### Lines

From 2θ = 3.1° to 70°, 103 distinct reflections reach 1% of the strongest for X-rays or for neutrons. Reflections that overlap are listed apart.

| h k l | d (Å) | 2θ (°) | Equivalents | X-ray F (electrons) | X-ray strength (strongest = 100) | Neutron F (fm) | Neutron strength (strongest = 100) |
| --- | --- | --- | --- | --- | --- | --- | --- |
| 1 1 0 | 7.9544 | 11.11 | 4 | 70.0 | 7.3 | 11.0 | 2.6 |
| 0 0 2 | 4.9987 | 17.73 | 2 | 313.0 | 28.4 | 36.0 | 5.7 |
| 1 1 −2 | 4.5079 | 19.68 | 4 | 196.5 | 18.1 | 24.1 | 4.1 |
| 1 3 0 | 4.2958 | 20.66 | 4 | 227.4 | 21.9 | 24.4 | 3.8 |
| 0 2 2 | 4.1092 | 21.61 | 4 | 272.2 | 28.5 | 29.7 | 5.2 |
| 1 1 2 | 4.0019 | 22.20 | 4 | 329.1 | 39.5 | 35.6 | 7.1 |
| 2 2 0 | 3.9772 | 22.34 | 4 | 527.3 | 100.0 | 61.1 | 20.8 |
| 2 0 −2 | 3.7576 | 23.66 | 2 | 343.9 | 18.9 | 35.4 | 3.1 |
| 0 4 0 | 3.6092 | 24.65 | 2 | 421.2 | 26.0 | 44.8 | 4.6 |
| 1 3 −2 | 3.3790 | 26.35 | 4 | 450.9 | 51.7 | 55.8 | 12.6 |
| 2 2 −2 | 3.3332 | 26.72 | 4 | 212.2 | 11.1 | 24.3 | 2.3 |
| 2 0 2 | 3.2063 | 27.80 | 2 | 237.5 | 6.4 | 21.9 | 0.9 |
| 3 1 0 | 3.1030 | 28.75 | 4 | 141.7 | 4.2 | 19.4 | 1.3 |
| 2 2 2 | 2.9302 | 30.48 | 4 | 286.2 | 15.3 | 29.7 | 2.7 |
| 0 4 2 | 2.9259 | 30.53 | 4 | 161.9 | 4.9 | 19.0 | 1.1 |
| 2 4 0 | 2.8772 | 31.06 | 4 | 88.2 | 1.4 | 15.6 | 0.7 |
| 3 1 −2 | 2.8394 | 31.48 | 4 | 299.8 | 15.6 | 35.2 | 3.6 |
| 1 5 0 | 2.7633 | 32.37 | 4 | 242.9 | 9.7 | 30.0 | 2.5 |
| 3 3 0 | 2.6515 | 33.78 | 4 | 127.4 | 2.4 | 20.2 | 1.0 |
| 2 4 −2 | 2.6031 | 34.42 | 4 | 179.3 | 4.6 | 9.4 | 0.2 |
| 1 1 −4 | 2.4795 | 36.20 | 4 | 112.3 | 1.6 | 25.7 | 1.5 |
| 3 1 2 | 2.4715 | 36.32 | 4 | 143.7 | 2.6 | 4.8 | 0.1 |
| 0 6 0 | 2.4061 | 37.34 | 2 | 202.0 | 2.4 | 28.5 | 0.9 |
| 2 4 2 | 2.3969 | 37.49 | 4 | 131.2 | 2.0 | 26.5 | 1.5 |
| 4 0 0 | 2.3829 | 37.72 | 2 | 242.8 | 3.5 | 145.0 | 21.7 |
| 1 5 2 | 2.3728 | 37.89 | 4 | 240.1 | 6.7 | 145.2 | 43.3 |
| 2 0 −4 | 2.3725 | 37.89 | 2 | 255.9 | 3.8 | 140.4 | 20.2 |
| 0 2 4 | 2.3617 | 38.07 | 4 | 438.4 | 22.1 | 39.1 | 3.1 |
| 1 1 4 | 2.2995 | 39.14 | 4 | 101.8 | 1.1 | 25.8 | 1.3 |
| 4 0 −2 | 2.2961 | 39.20 | 2 | 189.5 | 1.9 | 30.9 | 0.9 |
| 1 3 −4 | 2.2304 | 40.41 | 4 | 146.5 | 2.2 | 17.2 | 0.5 |
| 3 3 2 | 2.2244 | 40.52 | 4 | 367.2 | 13.5 | 32.7 | 1.9 |
| 4 2 −2 | 2.1881 | 41.22 | 4 | 315.5 | 9.6 | 43.2 | 3.3 |
| 0 6 2 | 2.1679 | 41.63 | 4 | 68.6 | 0.4 | 25.7 | 1.1 |
| 2 6 0 | 2.1479 | 42.03 | 4 | 257.0 | 6.1 | 37.9 | 2.4 |
| 3 5 0 | 2.1368 | 42.26 | 4 | 308.3 | 8.7 | 45.9 | 3.5 |
| 3 1 −4 | 2.1117 | 42.79 | 4 | 41.4 | 0.2 | 26.2 | 1.1 |
| 1 3 4 | 2.0965 | 43.11 | 4 | 152.1 | 2.0 | 17.7 | 0.5 |
| 2 0 4 | 2.0826 | 43.42 | 2 | 666.6 | 19.0 | 252.9 | 51.5 |
| 3 5 −2 | 2.0448 | 44.26 | 4 | 650.3 | 34.7 | 253.5 | 100.0 |
| 4 0 2 | 2.0304 | 44.59 | 2 | 311.0 | 3.9 | 30.9 | 0.7 |
| 1 7 0 | 2.0157 | 44.93 | 4 | 274.5 | 6.0 | 38.3 | 2.2 |
| 4 4 0 | 1.9886 | 45.58 | 4 | 347.2 | 9.3 | 49.1 | 3.6 |
| 2 4 −4 | 1.9826 | 45.72 | 4 | 353.6 | 9.5 | 49.0 | 3.5 |
| 4 2 2 | 1.9545 | 46.42 | 4 | 140.6 | 1.5 | 15.8 | 0.4 |
| 3 3 −4 | 1.9513 | 46.50 | 4 | 225.2 | 3.7 | 28.7 | 1.2 |
| 1 5 −4 | 1.8974 | 47.91 | 4 | 254.5 | 4.4 | 35.8 | 1.7 |
| 1 7 −2 | 1.8915 | 48.06 | 4 | 460.9 | 14.5 | 68.9 | 6.4 |
| 5 1 −2 | 1.8669 | 48.74 | 4 | 142.7 | 1.3 | 26.0 | 0.9 |
| 4 2 −4 | 1.8183 | 50.13 | 4 | 413.2 | 10.6 | 65.3 | 5.4 |
| 1 5 4 | 1.8128 | 50.29 | 4 | 229.0 | 3.2 | 24.8 | 0.8 |
| 2 4 4 | 1.8038 | 50.56 | 4 | 330.4 | 6.6 | 42.3 | 2.2 |
| 5 3 0 | 1.7724 | 51.52 | 4 | 242.4 | 3.4 | 30.7 | 1.1 |
| 4 4 2 | 1.7695 | 51.61 | 4 | 198.6 | 2.3 | 23.9 | 0.7 |
| 5 3 −2 | 1.7533 | 52.12 | 4 | 340.5 | 6.6 | 50.1 | 3.0 |
| 0 6 4 | 1.7333 | 52.77 | 4 | 219.8 | 2.7 | 22.4 | 0.6 |
| 3 7 0 | 1.7299 | 52.88 | 4 | 181.7 | 1.8 | 26.5 | 0.8 |
| 3 5 −4 | 1.7166 | 53.33 | 4 | 159.2 | 1.4 | 21.2 | 0.5 |
| 3 3 4 | 1.7099 | 53.55 | 4 | 206.1 | 2.3 | 34.0 | 1.3 |
| 4 6 0 | 1.6931 | 54.12 | 4 | 155.8 | 1.3 | 19.0 | 0.4 |
| 2 6 −4 | 1.6895 | 54.25 | 4 | 161.5 | 1.3 | 19.0 | 0.4 |
| 2 8 0 | 1.6877 | 54.31 | 4 | 282.8 | 4.1 | 45.5 | 2.3 |
| 5 1 2 | 1.6830 | 54.48 | 4 | 230.7 | 2.7 | 31.5 | 1.1 |
| 1 1 −6 | 1.6757 | 54.74 | 4 | 246.7 | 3.1 | 35.4 | 1.4 |
| 0 0 6 | 1.6662 | 55.07 | 2 | 232.0 | 1.3 | 32.4 | 0.6 |
| 0 2 6 | 1.6235 | 56.65 | 4 | 199.2 | 1.9 | 35.8 | 1.3 |
| 2 2 −6 | 1.6144 | 57.00 | 4 | 243.5 | 2.7 | 39.1 | 1.6 |
| 1 7 −4 | 1.5953 | 57.74 | 4 | 199.7 | 1.8 | 24.8 | 0.6 |
| 3 7 2 | 1.5930 | 57.83 | 4 | 397.4 | 7.1 | 47.9 | 2.3 |
| 1 1 6 | 1.5894 | 57.98 | 4 | 148.0 | 1.0 | 35.5 | 1.3 |
| 6 0 −2 | 1.5879 | 58.04 | 2 | 332.2 | 2.4 | 55.4 | 1.5 |
| 1 9 0 | 1.5818 | 58.28 | 4 | 159.5 | 1.1 | 10.7 | 0.1 |
| 2 6 4 | 1.5746 | 58.58 | 4 | 161.7 | 1.1 | 27.2 | 0.7 |
| 4 2 4 | 1.5650 | 58.97 | 4 | 381.8 | 6.2 | 71.9 | 5.0 |
| 6 2 0 | 1.5515 | 59.54 | 4 | 348.5 | 5.1 | 43.8 | 1.8 |
| 3 5 4 | 1.5452 | 59.80 | 4 | 162.0 | 1.1 | 28.7 | 0.8 |
| 1 7 4 | 1.5440 | 59.85 | 4 | 208.6 | 1.8 | 33.6 | 1.1 |
| 1 3 6 | 1.5175 | 61.01 | 4 | 337.3 | 4.5 | 67.5 | 4.2 |
| 3 3 −6 | 1.5026 | 61.68 | 4 | 305.0 | 3.6 | 32.5 | 1.0 |
| 2 0 6 | 1.5009 | 61.76 | 2 | 245.4 | 1.2 | 46.0 | 1.0 |
| 1 9 2 | 1.4968 | 61.94 | 4 | 367.7 | 5.2 | 57.5 | 3.0 |
| 3 7 −4 | 1.4833 | 62.57 | 4 | 263.5 | 2.6 | 34.4 | 1.0 |
| 4 6 −4 | 1.4809 | 62.68 | 4 | 197.5 | 1.5 | 27.1 | 0.6 |
| 4 0 −6 | 1.4793 | 62.76 | 2 | 288.8 | 1.6 | 48.0 | 1.0 |
| 0 8 4 | 1.4630 | 63.54 | 4 | 245.2 | 2.2 | 26.0 | 0.6 |
| 5 5 2 | 1.4614 | 63.62 | 4 | 491.9 | 8.8 | 223.1 | 43.1 |
| 1 5 −6 | 1.4567 | 63.85 | 4 | 500.8 | 9.0 | 219.5 | 41.5 |
| 6 4 −2 | 1.4535 | 64.01 | 4 | 233.6 | 1.9 | 53.9 | 2.5 |
| 6 0 −4 | 1.4479 | 64.28 | 2 | 493.9 | 4.3 | 220.5 | 20.8 |
| 0 10 0 | 1.4437 | 64.49 | 2 | 474.3 | 3.9 | 222.4 | 21.0 |
| 3 9 0 | 1.4319 | 65.09 | 4 | 240.7 | 2.0 | 54.4 | 2.5 |
| 5 5 −4 | 1.4300 | 65.19 | 4 | 270.7 | 2.5 | 30.8 | 0.8 |
| 6 2 2 | 1.4212 | 65.64 | 4 | 275.2 | 2.6 | 46.1 | 1.8 |
| 3 9 −2 | 1.4032 | 66.59 | 4 | 338.0 | 3.7 | 43.2 | 1.5 |
| 5 7 0 | 1.3999 | 66.77 | 4 | 278.7 | 2.5 | 36.9 | 1.1 |
| 5 7 −2 | 1.3905 | 67.28 | 4 | 355.1 | 4.0 | 43.6 | 1.5 |
| 3 1 6 | 1.3820 | 67.75 | 4 | 207.3 | 1.4 | 28.1 | 0.6 |
| 4 4 −6 | 1.3689 | 68.49 | 4 | 205.8 | 1.3 | 58.8 | 2.7 |
| 3 7 4 | 1.3685 | 68.51 | 4 | 247.2 | 1.9 | 43.0 | 1.4 |
| 7 1 −2 | 1.3635 | 68.79 | 4 | 191.0 | 1.1 | 31.6 | 0.8 |
| 5 1 −6 | 1.3596 | 69.02 | 4 | 202.2 | 1.2 | 31.8 | 0.8 |
| 1 9 −4 | 1.3528 | 69.42 | 4 | 211.7 | 1.3 | 60.3 | 2.8 |
| 6 4 −4 | 1.3439 | 69.95 | 4 | 255.5 | 1.9 | 32.0 | 0.8 |

### Ordering F1-1

DFT's static cell, in P1, has a = 8.563, b = 8.567 and c = 9.846 Å, with α = 95.6°, β = 95.7° and γ = 112.6°. The thermal strain comes from the learned potential's phonons in twelve strained cells. To first order it is the elastic compliance times Σ E·γ/V, where E is a mode's energy with its zero-point part, γ its Grüneisen tensor and V the volume. At 300 K that gives 1.41%, 1.41% and 2.79% along a, b and c. The cell then has a = 8.684, b = 8.687 and c = 10.119 Å, with α = 95.0°, β = 95.0° and γ = 112.4°, which is 6.2% larger in volume. The fractional coordinates are left as DFT's.

#### Thermal motion

An atom of mass m has U = Σ E·e·e*/(m·ω²), averaged over the mesh's wave vectors and summed over the branches, where E is a mode's energy with its zero-point part and e the atom's part of its eigenvector. These come from the learned potential's harmonic phonons, on a mesh of 8×8×6. A finite mesh misses a little of the longest waves' motion. At 300 K the distinct sites have the following, in Å², with B = 8π²U for the mean.

| Element and Wyckoff letter | x | y | z | Least U | Middle | Greatest | Mean U | B |
| --- | --- | --- | --- | --- | --- | --- | --- | --- |
| F a | 0.9671 | 0.2824 | 0.9406 | 0.0120 | 0.0264 | 0.0292 | 0.0225 | 1.78 |
| F a | 0.7768 | 0.4685 | 0.4434 | 0.0118 | 0.0251 | 0.0296 | 0.0222 | 1.75 |
| F a | 0.3205 | 0.4174 | 0.5713 | 0.0132 | 0.0277 | 0.0356 | 0.0255 | 2.01 |
| F a | 0.9153 | 0.8220 | 0.0721 | 0.0135 | 0.0295 | 0.0328 | 0.0252 | 1.99 |
| F a | 0.0710 | 0.1831 | 0.1797 | 0.0174 | 0.0250 | 0.0298 | 0.0241 | 1.90 |
| F a | 0.6766 | 0.5668 | 0.6832 | 0.0177 | 0.0251 | 0.0276 | 0.0235 | 1.85 |
| F a | 0.2361 | 0.5217 | 0.3229 | 0.0131 | 0.0351 | 0.0384 | 0.0289 | 2.28 |
| F a | 0.0172 | 0.7178 | 0.8308 | 0.0129 | 0.0358 | 0.0371 | 0.0286 | 2.26 |
| F a | 0.6808 | 0.5502 | 0.1718 | 0.0179 | 0.0257 | 0.0290 | 0.0242 | 1.91 |
| F a | 0.4584 | 0.3273 | 0.8274 | 0.0181 | 0.0264 | 0.0290 | 0.0245 | 1.94 |
| F a | 0.5830 | 0.6649 | 0.9377 | 0.0130 | 0.0300 | 0.0338 | 0.0256 | 2.02 |
| F a | 0.3396 | 0.4244 | 0.0614 | 0.0142 | 0.0280 | 0.0338 | 0.0253 | 2.00 |
| F a | 0.4821 | 0.7705 | 0.1776 | 0.0131 | 0.0346 | 0.0434 | 0.0304 | 2.40 |
| F a | 0.8801 | 0.3742 | 0.2022 | 0.0178 | 0.0241 | 0.0246 | 0.0222 | 1.75 |
| F a | 0.1065 | 0.6055 | 0.0611 | 0.0175 | 0.0292 | 0.0321 | 0.0263 | 2.07 |
| F a | 0.6270 | 0.1203 | 0.8016 | 0.0174 | 0.0240 | 0.0254 | 0.0223 | 1.76 |
| F a | 0.4809 | 0.7667 | 0.6772 | 0.0126 | 0.0352 | 0.0383 | 0.0287 | 2.27 |
| F a | 0.7805 | 0.4696 | 0.9426 | 0.0126 | 0.0238 | 0.0290 | 0.0218 | 1.72 |
| F a | 0.0231 | 0.7350 | 0.3198 | 0.0126 | 0.0342 | 0.0387 | 0.0285 | 2.25 |
| F a | 0.5343 | 0.2303 | 0.0582 | 0.0116 | 0.0249 | 0.0287 | 0.0217 | 1.72 |
| F a | 0.5883 | 0.6834 | 0.4297 | 0.0127 | 0.0279 | 0.0357 | 0.0254 | 2.01 |
| F a | 0.1834 | 0.0915 | 0.9295 | 0.0132 | 0.0315 | 0.0322 | 0.0256 | 2.02 |
| F a | 0.7290 | 0.0380 | 0.0590 | 0.0119 | 0.0268 | 0.0292 | 0.0226 | 1.79 |
| F a | 0.5350 | 0.2274 | 0.5601 | 0.0112 | 0.0254 | 0.0287 | 0.0218 | 1.72 |
| F a | 0.3844 | 0.8862 | 0.4345 | 0.0176 | 0.0286 | 0.0294 | 0.0252 | 1.99 |
| F a | 0.3890 | 0.8875 | 0.9336 | 0.0179 | 0.0291 | 0.0349 | 0.0273 | 2.15 |
| F a | 0.8263 | 0.9355 | 0.8199 | 0.0173 | 0.0265 | 0.0291 | 0.0243 | 1.92 |
| F a | 0.4396 | 0.3280 | 0.3187 | 0.0179 | 0.0255 | 0.0277 | 0.0237 | 1.87 |
| F a | 0.0642 | 0.1766 | 0.6840 | 0.0177 | 0.0260 | 0.0281 | 0.0239 | 1.89 |
| F a | 0.8288 | 0.9421 | 0.3184 | 0.0176 | 0.0263 | 0.0289 | 0.0243 | 1.92 |
| F a | 0.1846 | 0.0879 | 0.4319 | 0.0131 | 0.0283 | 0.0342 | 0.0252 | 1.99 |
| F a | 0.9187 | 0.8201 | 0.5693 | 0.0126 | 0.0283 | 0.0348 | 0.0252 | 1.99 |
| F a | 0.8794 | 0.3834 | 0.7110 | 0.0175 | 0.0245 | 0.0250 | 0.0223 | 1.76 |
| F a | 0.2680 | 0.9803 | 0.6807 | 0.0130 | 0.0341 | 0.0382 | 0.0284 | 2.24 |
| F a | 0.6223 | 0.1251 | 0.3013 | 0.0179 | 0.0245 | 0.0251 | 0.0225 | 1.78 |
| F a | 0.1193 | 0.6209 | 0.5661 | 0.0180 | 0.0293 | 0.0305 | 0.0260 | 2.05 |
| F a | 0.9692 | 0.2779 | 0.4452 | 0.0112 | 0.0261 | 0.0313 | 0.0229 | 1.80 |
| F a | 0.2656 | 0.9816 | 0.1747 | 0.0134 | 0.0356 | 0.0408 | 0.0299 | 2.36 |
| F a | 0.7266 | 0.0339 | 0.5587 | 0.0116 | 0.0256 | 0.0302 | 0.0225 | 1.78 |
| F a | 0.2134 | 0.5201 | 0.8274 | 0.0135 | 0.0341 | 0.0391 | 0.0289 | 2.28 |
| Sb a | 0.0063 | 0.5092 | 0.8790 | 0.0114 | 0.0131 | 0.0167 | 0.0138 | 1.09 |
| Ta a | 0.5438 | 0.4605 | 0.0005 | 0.0114 | 0.0135 | 0.0168 | 0.0139 | 1.10 |
| Bi a | 0.0182 | 0.5184 | 0.3741 | 0.0109 | 0.0123 | 0.0172 | 0.0134 | 1.06 |
| Bi a | 0.9651 | 0.0395 | 0.0008 | 0.0114 | 0.0125 | 0.0163 | 0.0134 | 1.06 |
| Bi a | 0.4856 | 0.9882 | 0.1267 | 0.0112 | 0.0130 | 0.0169 | 0.0137 | 1.08 |
| Bi a | 0.4853 | 0.9855 | 0.6277 | 0.0111 | 0.0120 | 0.0166 | 0.0133 | 1.05 |
| Bi a | 0.9655 | 0.0398 | 0.5014 | 0.0107 | 0.0122 | 0.0165 | 0.0131 | 1.04 |
| Bi a | 0.5392 | 0.4655 | 0.5013 | 0.0108 | 0.0123 | 0.0166 | 0.0132 | 1.04 |

| T (K) | Mean U of F | Mean U of Sb | Mean U of Ta | Mean U of Bi |
| --- | --- | --- | --- | --- |
| 0 | 0.0051 | 0.0014 | 0.0013 | 0.0012 |
| 100 | 0.0098 | 0.0048 | 0.0048 | 0.0046 |
| 200 | 0.0172 | 0.0093 | 0.0093 | 0.0090 |
| 300 | 0.0250 | 0.0138 | 0.0139 | 0.0134 |
| 400 | 0.0329 | 0.0183 | 0.0185 | 0.0178 |
| 600 | 0.0490 | 0.0274 | 0.0277 | 0.0266 |
| 900 | 0.0732 | 0.0410 | 0.0415 | 0.0399 |

#### The strongest X-ray line, worked through

For 0 2 0, d = 3.9811 Å, so 2θ = 22.31° and sin θ/λ = 0.1256 per Å. Each element's sum is over its atoms in the calculated cell of 48, and holds their phases and thermal factors.

| Element | f (electrons) | Sum, real part | Imaginary part |
| --- | --- | --- | --- |
| F | 7.94 | 0.493 | 0.077 |
| Sb | 45.63 | 0.978 | 0.113 |
| Ta | 66.98 | 0.866 | −0.468 |
| Bi | 76.42 | 5.524 | 0.428 |

Adding f times each sum gives |F| = 528.7 electrons. The line's strength is |F|² times the number of equivalent reflections, 2, times the Lorentz and polarisation factor (1 + cos²2θ)/(sin²θ·cos θ) = 50.5. Neutrons have the same form without the factor 1 + cos²2θ.

#### Lines

From 2θ = 3.1° to 70°, 193 distinct reflections reach 1% of the strongest for X-rays or for neutrons. These are the 150 strongest. Reflections that overlap are listed apart.

| h k l | d (Å) | 2θ (°) | Equivalents | X-ray F (electrons) | X-ray strength (strongest = 100) | Neutron F (fm) | Neutron strength (strongest = 100) |
| --- | --- | --- | --- | --- | --- | --- | --- |
| 0 0 1 | 9.9943 | 8.84 | 2 | 35.2 | 2.9 | 2.2 | 0.2 |
| 0 1 0 | 7.9622 | 11.10 | 2 | 68.8 | 7.1 | 11.0 | 2.6 |
| 1 0 0 | 7.9590 | 11.11 | 2 | 60.4 | 5.4 | 10.9 | 2.5 |
| 0 0 2 | 4.9972 | 17.73 | 2 | 305.6 | 53.7 | 36.2 | 11.1 |
| 0 1 −2 | 4.5050 | 19.69 | 2 | 205.7 | 19.6 | 24.4 | 4.1 |
| 1 0 −2 | 4.5049 | 19.69 | 2 | 205.9 | 19.7 | 24.3 | 4.1 |
| 1 −2 0 | 4.2975 | 20.65 | 2 | 219.4 | 20.2 | 23.9 | 3.6 |
| 2 −1 0 | 4.2960 | 20.66 | 2 | 222.9 | 20.9 | 24.2 | 3.7 |
| −1 1 2 | 4.1090 | 21.61 | 2 | 264.7 | 26.8 | 29.6 | 5.0 |
| 1 −1 2 | 4.1083 | 21.61 | 2 | 264.7 | 26.8 | 29.6 | 5.0 |
| 0 1 2 | 4.0043 | 22.18 | 2 | 336.3 | 41.0 | 36.6 | 7.3 |
| 1 0 2 | 4.0036 | 22.19 | 2 | 334.6 | 40.5 | 36.1 | 7.1 |
| 0 2 0 | 3.9811 | 22.31 | 2 | 528.7 | 100.0 | 61.4 | 20.4 |
| 2 0 0 | 3.9795 | 22.32 | 2 | 528.9 | 100.0 | 61.5 | 20.4 |
| 1 1 −2 | 3.7564 | 23.67 | 2 | 337.8 | 36.1 | 36.2 | 6.3 |
| 2 −2 0 | 3.6091 | 24.65 | 2 | 424.0 | 52.2 | 44.2 | 8.7 |
| 1 −2 2 | 3.3776 | 26.37 | 2 | 452.5 | 51.6 | 55.8 | 12.2 |
| −2 1 2 | 3.3775 | 26.37 | 2 | 451.5 | 51.4 | 55.5 | 12.1 |
| 0 2 −2 | 3.3324 | 26.73 | 2 | 203.0 | 10.1 | 22.6 | 2.0 |
| 2 0 −2 | 3.3319 | 26.73 | 2 | 202.7 | 10.1 | 22.8 | 2.0 |
| 1 1 2 | 3.2095 | 27.77 | 2 | 225.5 | 11.5 | 18.9 | 1.3 |
| 1 2 0 | 3.1066 | 28.71 | 2 | 139.7 | 4.1 | 18.5 | 1.1 |
| 2 1 0 | 3.1060 | 28.72 | 2 | 140.8 | 4.2 | 18.7 | 1.2 |
| 0 2 2 | 2.9332 | 30.45 | 2 | 278.2 | 14.4 | 27.8 | 2.3 |
| 2 0 2 | 2.9323 | 30.46 | 2 | 278.7 | 14.4 | 27.3 | 2.2 |
| −2 2 2 | 2.9261 | 30.53 | 2 | 159.7 | 4.7 | 20.6 | 1.3 |
| 2 −2 2 | 2.9256 | 30.53 | 2 | 161.2 | 4.8 | 21.0 | 1.3 |
| 1 −3 0 | 2.8790 | 31.04 | 2 | 99.8 | 1.8 | 17.7 | 0.9 |
| 3 −1 0 | 2.8778 | 31.05 | 2 | 98.0 | 1.7 | 17.0 | 0.8 |
| 1 2 −2 | 2.8397 | 31.48 | 2 | 306.7 | 16.2 | 36.7 | 3.8 |
| 2 1 −2 | 2.8393 | 31.48 | 2 | 305.3 | 16.1 | 36.9 | 3.8 |
| 2 −3 0 | 2.7639 | 32.37 | 2 | 234.0 | 8.9 | 27.8 | 2.1 |
| 3 −2 0 | 2.7632 | 32.37 | 2 | 229.3 | 8.5 | 27.4 | 2.0 |
| 0 3 0 | 2.6541 | 33.74 | 2 | 122.6 | 2.2 | 19.0 | 0.9 |
| 3 0 0 | 2.6530 | 33.76 | 2 | 117.8 | 2.1 | 19.5 | 0.9 |
| 1 −3 2 | 2.6028 | 34.43 | 2 | 172.4 | 4.2 | 7.8 | 0.1 |
| −3 1 2 | 2.6023 | 34.44 | 2 | 170.8 | 4.1 | 2.5 | 0.0 |
| 1 2 2 | 2.4745 | 36.27 | 2 | 155.9 | 3.1 | 10.5 | 0.2 |
| 2 1 2 | 2.4742 | 36.28 | 2 | 159.6 | 3.2 | 11.5 | 0.3 |
| 3 −3 0 | 2.4061 | 37.34 | 2 | 210.3 | 5.3 | 31.4 | 2.0 |
| −1 3 2 | 2.3989 | 37.46 | 2 | 128.5 | 2.0 | 29.4 | 1.8 |
| 3 −1 2 | 2.3979 | 37.48 | 2 | 129.2 | 2.0 | 29.0 | 1.7 |
| 2 2 0 | 2.3856 | 37.68 | 2 | 243.1 | 6.9 | 145.3 | 42.5 |
| −2 3 2 | 2.3737 | 37.87 | 2 | 241.1 | 6.7 | 143.7 | 41.1 |
| 3 −2 2 | 2.3730 | 37.88 | 2 | 240.7 | 6.7 | 144.1 | 41.4 |
| 1 1 −4 | 2.3709 | 37.92 | 2 | 255.3 | 7.5 | 140.5 | 39.3 |
| −1 1 4 | 2.3613 | 38.08 | 2 | 439.2 | 22.0 | 39.9 | 3.1 |
| 1 −1 4 | 2.3610 | 38.08 | 2 | 440.5 | 22.1 | 40.0 | 3.2 |
| 2 2 −2 | 2.2969 | 39.19 | 2 | 177.5 | 3.4 | 26.4 | 1.3 |
| −2 1 4 | 2.2292 | 40.43 | 2 | 135.8 | 1.8 | 13.8 | 0.3 |
| 1 −2 4 | 2.2291 | 40.43 | 2 | 139.7 | 1.9 | 13.7 | 0.3 |
| 0 3 2 | 2.2269 | 40.47 | 2 | 370.3 | 13.7 | 32.9 | 1.9 |
| 3 0 2 | 2.2261 | 40.49 | 2 | 368.2 | 13.5 | 32.6 | 1.9 |
| 1 3 −2 | 2.1889 | 41.21 | 2 | 309.6 | 9.2 | 41.3 | 2.9 |
| 3 1 −2 | 2.1885 | 41.22 | 2 | 310.3 | 9.2 | 41.7 | 3.0 |
| 2 −4 0 | 2.1487 | 42.01 | 2 | 263.4 | 6.4 | 37.9 | 2.4 |
| 4 −2 0 | 2.1480 | 42.03 | 2 | 262.9 | 6.3 | 37.0 | 2.3 |
| 1 −4 0 | 2.1384 | 42.23 | 2 | 300.4 | 8.2 | 44.4 | 3.2 |
| 4 −1 0 | 2.1374 | 42.25 | 2 | 304.0 | 8.4 | 45.6 | 3.4 |
| −1 2 4 | 2.0970 | 43.10 | 2 | 143.9 | 1.8 | 13.9 | 0.3 |
| 1 1 4 | 2.0837 | 43.39 | 2 | 667.1 | 37.9 | 252.9 | 100.0 |
| 1 −4 2 | 2.0450 | 44.26 | 2 | 650.2 | 34.5 | 253.0 | 96.6 |
| −4 1 2 | 2.0444 | 44.27 | 2 | 645.9 | 34.0 | 251.4 | 95.4 |
| 2 2 2 | 2.0329 | 44.53 | 2 | 303.5 | 7.4 | 26.8 | 1.1 |
| 3 −4 0 | 2.0160 | 44.93 | 2 | 262.6 | 5.4 | 34.7 | 1.8 |
| 4 −3 0 | 2.0156 | 44.94 | 2 | 267.7 | 5.6 | 36.0 | 1.9 |
| 0 4 0 | 1.9905 | 45.53 | 2 | 350.9 | 9.4 | 50.0 | 3.6 |
| 4 0 0 | 1.9897 | 45.55 | 2 | 351.7 | 9.4 | 50.5 | 3.7 |
| 1 −3 4 | 1.9816 | 45.75 | 2 | 358.3 | 9.7 | 50.4 | 3.6 |
| −3 1 4 | 1.9815 | 45.75 | 2 | 356.7 | 9.6 | 50.4 | 3.6 |
| 0 3 −4 | 1.9504 | 46.52 | 2 | 219.9 | 3.5 | 29.0 | 1.2 |
| 3 0 −4 | 1.9502 | 46.53 | 2 | 221.8 | 3.6 | 28.6 | 1.1 |
| −3 2 4 | 1.8966 | 47.93 | 2 | 244.3 | 4.1 | 31.2 | 1.3 |
| 2 −3 4 | 1.8965 | 47.93 | 2 | 240.5 | 3.9 | 30.2 | 1.2 |
| 3 −4 2 | 1.8912 | 48.07 | 2 | 460.5 | 14.3 | 68.8 | 6.2 |
| −4 3 2 | 1.8912 | 48.07 | 2 | 458.0 | 14.2 | 68.1 | 6.1 |
| 1 3 −4 | 1.8177 | 50.15 | 2 | 412.9 | 10.5 | 64.7 | 5.1 |
| 3 1 −4 | 1.8176 | 50.15 | 2 | 411.8 | 10.4 | 64.5 | 5.1 |
| −2 3 4 | 1.8133 | 50.28 | 2 | 216.5 | 2.9 | 18.8 | 0.4 |
| 3 −2 4 | 1.8128 | 50.29 | 2 | 220.1 | 3.0 | 19.0 | 0.4 |
| −1 3 4 | 1.8048 | 50.53 | 2 | 333.0 | 6.7 | 42.8 | 2.2 |
| 3 −1 4 | 1.8043 | 50.55 | 2 | 335.3 | 6.8 | 43.1 | 2.2 |
| 1 4 0 | 1.7743 | 51.46 | 2 | 238.2 | 3.3 | 28.1 | 0.9 |
| 4 1 0 | 1.7738 | 51.48 | 2 | 239.2 | 3.3 | 28.5 | 0.9 |
| 0 4 2 | 1.7716 | 51.55 | 2 | 194.9 | 2.2 | 21.8 | 0.6 |
| 4 0 2 | 1.7709 | 51.57 | 2 | 196.0 | 2.2 | 18.4 | 0.4 |
| 1 4 −2 | 1.7543 | 52.09 | 2 | 345.2 | 6.7 | 52.4 | 3.2 |
| 4 1 −2 | 1.7538 | 52.11 | 2 | 341.5 | 6.6 | 51.5 | 3.0 |
| −3 3 4 | 1.7333 | 52.77 | 2 | 231.1 | 2.9 | 28.9 | 0.9 |
| 3 −3 4 | 1.7330 | 52.78 | 2 | 234.0 | 3.0 | 30.0 | 1.0 |
| 0 3 4 | 1.7114 | 53.50 | 2 | 204.7 | 2.2 | 35.7 | 1.4 |
| 3 0 4 | 1.7110 | 53.51 | 2 | 205.5 | 2.2 | 35.2 | 1.4 |
| 3 −5 0 | 1.6881 | 54.30 | 2 | 285.4 | 4.2 | 46.2 | 2.3 |
| 5 −3 0 | 1.6876 | 54.32 | 2 | 283.1 | 4.1 | 45.7 | 2.2 |
| 2 3 2 | 1.6852 | 54.40 | 2 | 238.2 | 2.9 | 33.6 | 1.2 |
| 3 2 2 | 1.6851 | 54.41 | 2 | 235.0 | 2.8 | 33.6 | 1.2 |
| 1 0 −6 | 1.6748 | 54.77 | 2 | 251.8 | 3.2 | 37.2 | 1.5 |
| 0 1 −6 | 1.6747 | 54.77 | 2 | 251.7 | 3.2 | 37.4 | 1.5 |
| 0 0 6 | 1.6657 | 55.09 | 2 | 227.2 | 2.6 | 35.0 | 1.3 |
| −1 1 6 | 1.6231 | 56.66 | 2 | 192.8 | 1.7 | 34.8 | 1.2 |
| 1 −1 6 | 1.6230 | 56.67 | 2 | 194.8 | 1.8 | 35.5 | 1.3 |
| 2 0 −6 | 1.6133 | 57.04 | 2 | 232.1 | 2.5 | 32.6 | 1.1 |
| 0 2 −6 | 1.6133 | 57.04 | 2 | 233.2 | 2.5 | 33.1 | 1.1 |
| −2 5 2 | 1.5942 | 57.79 | 2 | 398.1 | 7.0 | 48.9 | 2.3 |
| 5 −2 2 | 1.5935 | 57.82 | 2 | 397.4 | 7.0 | 48.9 | 2.3 |
| 3 3 −2 | 1.5889 | 58.00 | 2 | 327.8 | 4.7 | 53.1 | 2.7 |
| 1 3 4 | 1.5667 | 58.90 | 2 | 382.7 | 6.2 | 71.7 | 4.8 |
| 3 1 4 | 1.5664 | 58.91 | 2 | 384.2 | 6.3 | 72.1 | 4.9 |
| 2 4 0 | 1.5533 | 59.46 | 2 | 349.4 | 5.1 | 43.3 | 1.7 |
| 4 2 0 | 1.5530 | 59.47 | 2 | 349.7 | 5.1 | 43.4 | 1.8 |
| −1 2 6 | 1.5177 | 61.00 | 2 | 338.4 | 4.5 | 67.2 | 4.0 |
| 2 −1 6 | 1.5174 | 61.01 | 2 | 338.4 | 4.5 | 67.6 | 4.1 |
| 0 3 −6 | 1.5017 | 61.72 | 2 | 307.2 | 3.6 | 34.2 | 1.0 |
| 3 0 −6 | 1.5016 | 61.72 | 2 | 305.2 | 3.6 | 33.9 | 1.0 |
| 1 1 6 | 1.5013 | 61.74 | 2 | 244.4 | 2.3 | 49.4 | 2.1 |
| −4 5 2 | 1.4972 | 61.93 | 2 | 369.4 | 5.2 | 59.9 | 3.1 |
| 5 −4 2 | 1.4968 | 61.94 | 2 | 370.4 | 5.2 | 59.9 | 3.1 |
| 2 −5 4 | 1.4829 | 62.59 | 2 | 258.4 | 2.5 | 35.1 | 1.1 |
| −5 2 4 | 1.4827 | 62.60 | 2 | 259.2 | 2.5 | 34.4 | 1.0 |
| 2 2 −6 | 1.4784 | 62.80 | 2 | 277.3 | 2.8 | 40.5 | 1.4 |
| 0 5 2 | 1.4631 | 63.53 | 2 | 493.4 | 8.8 | 222.8 | 41.8 |
| −4 4 4 | 1.4630 | 63.54 | 2 | 247.2 | 2.2 | 27.9 | 0.7 |
| 4 −4 4 | 1.4628 | 63.55 | 2 | 247.7 | 2.2 | 27.5 | 0.6 |
| 5 0 2 | 1.4626 | 63.56 | 2 | 490.9 | 8.7 | 222.3 | 41.6 |
| −3 2 6 | 1.4561 | 63.88 | 2 | 496.2 | 8.8 | 217.1 | 39.4 |
| 2 −3 6 | 1.4560 | 63.88 | 2 | 500.1 | 8.9 | 219.0 | 40.1 |
| 1 5 −2 | 1.4544 | 63.96 | 2 | 235.0 | 2.0 | 55.7 | 2.6 |
| 5 1 −2 | 1.4540 | 63.98 | 2 | 235.8 | 2.0 | 54.8 | 2.5 |
| 3 3 −4 | 1.4480 | 64.28 | 2 | 493.6 | 8.6 | 220.8 | 40.4 |
| 5 −5 0 | 1.4437 | 64.49 | 2 | 468.3 | 7.6 | 217.6 | 39.0 |
| 3 −6 0 | 1.4325 | 65.06 | 2 | 237.4 | 1.9 | 56.6 | 2.6 |
| 6 −3 0 | 1.4320 | 65.08 | 2 | 241.0 | 2.0 | 56.3 | 2.6 |
| 0 5 −4 | 1.4299 | 65.19 | 2 | 268.7 | 2.5 | 34.3 | 1.0 |
| 5 0 −4 | 1.4296 | 65.21 | 2 | 268.0 | 2.4 | 32.4 | 0.9 |
| 2 4 2 | 1.4230 | 65.54 | 2 | 274.4 | 2.5 | 46.4 | 1.7 |
| 4 2 2 | 1.4228 | 65.56 | 2 | 276.2 | 2.6 | 47.3 | 1.8 |
| 3 −6 2 | 1.4034 | 66.58 | 2 | 337.9 | 3.7 | 41.3 | 1.3 |
| −6 3 2 | 1.4030 | 66.60 | 2 | 334.9 | 3.7 | 40.9 | 1.3 |
| 1 −6 0 | 1.4011 | 66.71 | 2 | 274.7 | 2.4 | 36.4 | 1.0 |
| 6 −1 0 | 1.4004 | 66.74 | 2 | 276.1 | 2.5 | 36.1 | 1.0 |
| 1 −6 2 | 1.3911 | 67.25 | 2 | 355.7 | 4.0 | 43.3 | 1.5 |
| −6 1 2 | 1.3906 | 67.28 | 2 | 351.7 | 3.9 | 42.7 | 1.4 |
| −2 5 4 | 1.3694 | 68.46 | 2 | 239.8 | 1.8 | 41.0 | 1.3 |
| 5 −2 4 | 1.3689 | 68.49 | 2 | 244.7 | 1.8 | 42.4 | 1.4 |
| 0 4 −6 | 1.3681 | 68.53 | 2 | 204.8 | 1.3 | 59.6 | 2.7 |
| 4 0 −6 | 1.3680 | 68.54 | 2 | 204.6 | 1.3 | 60.0 | 2.7 |
| −5 4 4 | 1.3525 | 69.44 | 2 | 210.7 | 1.3 | 64.2 | 3.1 |
| 4 −5 4 | 1.3524 | 69.44 | 2 | 208.1 | 1.3 | 63.4 | 3.0 |
| 1 5 −4 | 1.3440 | 69.94 | 2 | 257.8 | 2.0 | 32.6 | 0.8 |
| 5 1 −4 | 1.3438 | 69.95 | 2 | 256.6 | 1.9 | 32.1 | 0.8 |

### Ordering F1-6

DFT's static cell, in P1, has a = 8.562, b = 8.563 and c = 9.849 Å, with α = 95.7°, β = 95.7° and γ = 112.6°. The thermal strain comes from the learned potential's phonons in twelve strained cells. To first order it is the elastic compliance times Σ E·γ/V, where E is a mode's energy with its zero-point part, γ its Grüneisen tensor and V the volume. At 300 K that gives 1.42%, 1.41% and 2.77% along a, b and c. The cell then has a = 8.683, b = 8.683 and c = 10.120 Å, with α = 95.0°, β = 95.0° and γ = 112.4°, which is 6.2% larger in volume. The fractional coordinates are left as DFT's.

#### Thermal motion

An atom of mass m has U = Σ E·e·e*/(m·ω²), averaged over the mesh's wave vectors and summed over the branches, where E is a mode's energy with its zero-point part and e the atom's part of its eigenvector. These come from the learned potential's harmonic phonons, on a mesh of 8×8×6. A finite mesh misses a little of the longest waves' motion. At 300 K the distinct sites have the following, in Å², with B = 8π²U for the mean.

| Element and Wyckoff letter | x | y | z | Least U | Middle | Greatest | Mean U | B |
| --- | --- | --- | --- | --- | --- | --- | --- | --- |
| F a | 0.7236 | 0.0309 | 0.0569 | 0.0113 | 0.0278 | 0.0306 | 0.0233 | 1.84 |
| F a | 0.5322 | 0.2176 | 0.5607 | 0.0122 | 0.0242 | 0.0285 | 0.0216 | 1.71 |
| F a | 0.5833 | 0.6773 | 0.4274 | 0.0139 | 0.0285 | 0.0343 | 0.0256 | 2.02 |
| F a | 0.1806 | 0.0855 | 0.9295 | 0.0127 | 0.0289 | 0.0341 | 0.0252 | 1.99 |
| F a | 0.8218 | 0.9296 | 0.8182 | 0.0177 | 0.0251 | 0.0295 | 0.0241 | 1.90 |
| F a | 0.4328 | 0.3189 | 0.3196 | 0.0177 | 0.0246 | 0.0279 | 0.0234 | 1.85 |
| F a | 0.4798 | 0.7809 | 0.6688 | 0.0131 | 0.0358 | 0.0376 | 0.0288 | 2.28 |
| F a | 0.2634 | 0.9785 | 0.1759 | 0.0127 | 0.0348 | 0.0388 | 0.0288 | 2.27 |
| F a | 0.4504 | 0.3233 | 0.8267 | 0.0181 | 0.0260 | 0.0292 | 0.0244 | 1.93 |
| F a | 0.6729 | 0.5441 | 0.1729 | 0.0184 | 0.0258 | 0.0297 | 0.0246 | 1.94 |
| F a | 0.3343 | 0.4185 | 0.0618 | 0.0130 | 0.0280 | 0.0348 | 0.0253 | 1.99 |
| F a | 0.5770 | 0.6616 | 0.9387 | 0.0135 | 0.0276 | 0.0347 | 0.0253 | 2.00 |
| F a | 0.2284 | 0.5168 | 0.8201 | 0.0130 | 0.0335 | 0.0403 | 0.0289 | 2.28 |
| F a | 0.6186 | 0.1133 | 0.7898 | 0.0180 | 0.0240 | 0.0248 | 0.0222 | 1.76 |
| F a | 0.3827 | 0.8798 | 0.9341 | 0.0179 | 0.0296 | 0.0327 | 0.0267 | 2.11 |
| F a | 0.8801 | 0.3748 | 0.1998 | 0.0184 | 0.0239 | 0.0251 | 0.0225 | 1.77 |
| F a | 0.2344 | 0.5196 | 0.3252 | 0.0128 | 0.0366 | 0.0410 | 0.0301 | 2.38 |
| F a | 0.5298 | 0.2247 | 0.0558 | 0.0121 | 0.0246 | 0.0300 | 0.0222 | 1.76 |
| F a | 0.2831 | 0.9785 | 0.6724 | 0.0126 | 0.0357 | 0.0373 | 0.0285 | 2.25 |
| F a | 0.7710 | 0.4665 | 0.9424 | 0.0115 | 0.0248 | 0.0294 | 0.0219 | 1.73 |
| F a | 0.3176 | 0.4111 | 0.5718 | 0.0126 | 0.0303 | 0.0348 | 0.0259 | 2.05 |
| F a | 0.9107 | 0.8156 | 0.0704 | 0.0132 | 0.0287 | 0.0333 | 0.0251 | 1.98 |
| F a | 0.9638 | 0.2715 | 0.9405 | 0.0118 | 0.0270 | 0.0302 | 0.0230 | 1.82 |
| F a | 0.7716 | 0.4624 | 0.4416 | 0.0112 | 0.0254 | 0.0283 | 0.0217 | 1.71 |
| F a | 0.1119 | 0.6128 | 0.5674 | 0.0183 | 0.0291 | 0.0318 | 0.0264 | 2.08 |
| F a | 0.1155 | 0.6124 | 0.0659 | 0.0175 | 0.0288 | 0.0319 | 0.0261 | 2.06 |
| F a | 0.0636 | 0.1743 | 0.1800 | 0.0176 | 0.0251 | 0.0302 | 0.0243 | 1.92 |
| F a | 0.6721 | 0.5608 | 0.6820 | 0.0179 | 0.0266 | 0.0272 | 0.0239 | 1.89 |
| F a | 0.8197 | 0.9357 | 0.3186 | 0.0177 | 0.0258 | 0.0279 | 0.0238 | 1.88 |
| F a | 0.0589 | 0.1705 | 0.6821 | 0.0176 | 0.0273 | 0.0282 | 0.0244 | 1.92 |
| F a | 0.9116 | 0.8157 | 0.5690 | 0.0131 | 0.0304 | 0.0331 | 0.0256 | 2.02 |
| F a | 0.1789 | 0.0813 | 0.4294 | 0.0132 | 0.0291 | 0.0337 | 0.0254 | 2.00 |
| F a | 0.6222 | 0.1256 | 0.2983 | 0.0176 | 0.0241 | 0.0251 | 0.0223 | 1.76 |
| F a | 0.0213 | 0.7330 | 0.3229 | 0.0132 | 0.0353 | 0.0410 | 0.0298 | 2.36 |
| F a | 0.8734 | 0.3758 | 0.6991 | 0.0173 | 0.0248 | 0.0252 | 0.0224 | 1.77 |
| F a | 0.3928 | 0.8942 | 0.4388 | 0.0179 | 0.0288 | 0.0299 | 0.0255 | 2.02 |
| F a | 0.7173 | 0.0311 | 0.5585 | 0.0116 | 0.0253 | 0.0299 | 0.0223 | 1.76 |
| F a | 0.0172 | 0.7326 | 0.8239 | 0.0132 | 0.0344 | 0.0383 | 0.0287 | 2.26 |
| F a | 0.9649 | 0.2720 | 0.4427 | 0.0117 | 0.0256 | 0.0298 | 0.0223 | 1.76 |
| F a | 0.4795 | 0.7682 | 0.1804 | 0.0134 | 0.0331 | 0.0404 | 0.0290 | 2.29 |
| Sb a | 0.4907 | 0.9901 | 0.6214 | 0.0113 | 0.0126 | 0.0171 | 0.0137 | 1.08 |
| Ta a | 0.5391 | 0.4563 | 0.9997 | 0.0111 | 0.0131 | 0.0171 | 0.0138 | 1.09 |
| Bi a | 0.4824 | 0.9843 | 0.1260 | 0.0112 | 0.0125 | 0.0169 | 0.0135 | 1.07 |
| Bi a | 0.9611 | 0.0338 | 0.9990 | 0.0109 | 0.0122 | 0.0165 | 0.0132 | 1.04 |
| Bi a | 0.0116 | 0.5134 | 0.8732 | 0.0115 | 0.0123 | 0.0163 | 0.0133 | 1.05 |
| Bi a | 0.0151 | 0.5146 | 0.3740 | 0.0111 | 0.0126 | 0.0174 | 0.0137 | 1.08 |
| Bi a | 0.9608 | 0.0345 | 0.4994 | 0.0111 | 0.0126 | 0.0165 | 0.0134 | 1.06 |
| Bi a | 0.5352 | 0.4606 | 0.4997 | 0.0109 | 0.0129 | 0.0167 | 0.0135 | 1.06 |

| T (K) | Mean U of F | Mean U of Sb | Mean U of Ta | Mean U of Bi |
| --- | --- | --- | --- | --- |
| 0 | 0.0051 | 0.0014 | 0.0013 | 0.0012 |
| 100 | 0.0098 | 0.0048 | 0.0048 | 0.0046 |
| 200 | 0.0172 | 0.0092 | 0.0092 | 0.0090 |
| 300 | 0.0250 | 0.0137 | 0.0138 | 0.0134 |
| 400 | 0.0330 | 0.0182 | 0.0183 | 0.0179 |
| 600 | 0.0491 | 0.0272 | 0.0274 | 0.0268 |
| 900 | 0.0733 | 0.0408 | 0.0411 | 0.0401 |

#### The strongest X-ray line, worked through

For 0 2 0, d = 3.9797 Å, so 2θ = 22.32° and sin θ/λ = 0.1256 per Å. Each element's sum is over its atoms in the calculated cell of 48, and holds their phases and thermal factors.

| Element | f (electrons) | Sum, real part | Imaginary part |
| --- | --- | --- | --- |
| F | 7.94 | 0.496 | −0.177 |
| Sb | 45.62 | 0.977 | −0.122 |
| Ta | 66.97 | 0.839 | −0.514 |
| Bi | 76.42 | 5.560 | 0.504 |

Adding f times each sum gives |F| = 529.6 electrons. The line's strength is |F|² times the number of equivalent reflections, 2, times the Lorentz and polarisation factor (1 + cos²2θ)/(sin²θ·cos θ) = 50.5. Neutrons have the same form without the factor 1 + cos²2θ.

#### Lines

From 2θ = 3.1° to 70°, 193 distinct reflections reach 1% of the strongest for X-rays or for neutrons. These are the 150 strongest. Reflections that overlap are listed apart.

| h k l | d (Å) | 2θ (°) | Equivalents | X-ray F (electrons) | X-ray strength (strongest = 100) | Neutron F (fm) | Neutron strength (strongest = 100) |
| --- | --- | --- | --- | --- | --- | --- | --- |
| 1 0 0 | 7.9599 | 11.11 | 2 | 68.6 | 7.0 | 11.0 | 2.6 |
| 0 1 0 | 7.9594 | 11.11 | 2 | 60.3 | 5.4 | 10.7 | 2.4 |
| 0 0 2 | 4.9973 | 17.73 | 2 | 306.7 | 54.0 | 36.3 | 11.2 |
| 0 1 −2 | 4.5062 | 19.69 | 2 | 206.0 | 19.6 | 24.3 | 4.1 |
| 1 0 −2 | 4.5054 | 19.69 | 2 | 207.0 | 19.8 | 24.5 | 4.1 |
| 2 −1 0 | 4.2952 | 20.66 | 2 | 218.7 | 20.0 | 23.9 | 3.6 |
| 1 −2 0 | 4.2949 | 20.66 | 2 | 220.9 | 20.4 | 23.9 | 3.6 |
| 1 −1 2 | 4.1087 | 21.61 | 2 | 263.5 | 26.5 | 29.5 | 5.0 |
| −1 1 2 | 4.1073 | 21.62 | 2 | 264.4 | 26.6 | 29.4 | 5.0 |
| 1 0 2 | 4.0036 | 22.19 | 2 | 336.1 | 40.8 | 36.4 | 7.3 |
| 0 1 2 | 4.0029 | 22.19 | 2 | 333.7 | 40.2 | 36.1 | 7.2 |
| 2 0 0 | 3.9800 | 22.32 | 2 | 529.2 | 99.9 | 61.4 | 20.5 |
| 0 2 0 | 3.9797 | 22.32 | 2 | 529.6 | 100.0 | 61.5 | 20.5 |
| 1 1 −2 | 3.7576 | 23.66 | 2 | 335.9 | 35.6 | 36.0 | 6.3 |
| 2 −2 0 | 3.6073 | 24.66 | 2 | 425.6 | 52.4 | 44.4 | 8.8 |
| 1 −2 2 | 3.3777 | 26.37 | 2 | 451.5 | 51.3 | 55.6 | 12.1 |
| −2 1 2 | 3.3766 | 26.37 | 2 | 451.1 | 51.1 | 55.5 | 12.1 |
| 0 2 −2 | 3.3330 | 26.73 | 2 | 204.9 | 10.3 | 23.0 | 2.0 |
| 2 0 −2 | 3.3324 | 26.73 | 2 | 205.2 | 10.3 | 22.9 | 2.0 |
| 1 1 2 | 3.2090 | 27.78 | 2 | 225.4 | 11.4 | 19.0 | 1.3 |
| 2 1 0 | 3.1065 | 28.71 | 2 | 138.2 | 4.0 | 18.4 | 1.1 |
| 1 2 0 | 3.1064 | 28.72 | 2 | 138.9 | 4.0 | 18.5 | 1.1 |
| 2 0 2 | 2.9323 | 30.46 | 2 | 278.6 | 14.3 | 27.8 | 2.3 |
| 0 2 2 | 2.9317 | 30.47 | 2 | 279.2 | 14.4 | 27.5 | 2.3 |
| 2 −2 2 | 2.9254 | 30.53 | 2 | 162.0 | 4.8 | 20.6 | 1.3 |
| −2 2 2 | 2.9244 | 30.54 | 2 | 162.6 | 4.9 | 20.6 | 1.3 |
| 3 −1 0 | 2.8776 | 31.05 | 2 | 98.3 | 1.7 | 17.5 | 0.9 |
| 1 −3 0 | 2.8774 | 31.06 | 2 | 97.7 | 1.7 | 17.3 | 0.9 |
| 1 2 −2 | 2.8404 | 31.47 | 2 | 306.2 | 16.2 | 36.7 | 3.8 |
| 2 1 −2 | 2.8402 | 31.47 | 2 | 306.9 | 16.2 | 36.9 | 3.8 |
| 3 −2 0 | 2.7624 | 32.38 | 2 | 233.2 | 8.8 | 27.9 | 2.1 |
| 2 −3 0 | 2.7623 | 32.39 | 2 | 229.9 | 8.6 | 27.5 | 2.0 |
| 3 0 0 | 2.6533 | 33.75 | 2 | 122.6 | 2.2 | 19.1 | 0.9 |
| 0 3 0 | 2.6531 | 33.76 | 2 | 118.0 | 2.1 | 19.2 | 0.9 |
| 1 −3 2 | 2.6025 | 34.43 | 2 | 169.3 | 4.1 | 2.7 | 0.0 |
| −3 1 2 | 2.6020 | 34.44 | 2 | 173.0 | 4.2 | 8.2 | 0.2 |
| 2 1 2 | 2.4740 | 36.28 | 2 | 155.4 | 3.1 | 10.1 | 0.2 |
| 1 2 2 | 2.4738 | 36.28 | 2 | 159.8 | 3.2 | 10.8 | 0.3 |
| 3 −3 0 | 2.4049 | 37.36 | 2 | 208.1 | 5.1 | 31.1 | 2.0 |
| 3 −1 2 | 2.3979 | 37.48 | 2 | 128.5 | 1.9 | 29.2 | 1.7 |
| −1 3 2 | 2.3973 | 37.49 | 2 | 131.3 | 2.0 | 29.3 | 1.7 |
| 2 2 0 | 2.3857 | 37.67 | 2 | 243.9 | 6.9 | 145.2 | 42.6 |
| 3 −2 2 | 2.3728 | 37.89 | 2 | 240.4 | 6.6 | 144.0 | 41.4 |
| −2 3 2 | 2.3721 | 37.90 | 2 | 239.7 | 6.6 | 144.4 | 41.6 |
| 1 1 −4 | 2.3715 | 37.91 | 2 | 256.2 | 7.5 | 140.3 | 39.3 |
| 1 −1 4 | 2.3613 | 38.08 | 2 | 439.2 | 21.9 | 39.8 | 3.1 |
| −1 1 4 | 2.3608 | 38.09 | 2 | 441.0 | 22.1 | 40.0 | 3.2 |
| 2 2 −2 | 2.2975 | 39.18 | 2 | 180.0 | 3.5 | 26.9 | 1.4 |
| 1 −2 4 | 2.2295 | 40.43 | 2 | 138.2 | 1.9 | 13.7 | 0.3 |
| −2 1 4 | 2.2289 | 40.44 | 2 | 140.3 | 2.0 | 14.2 | 0.4 |
| 3 0 2 | 2.2262 | 40.49 | 2 | 369.6 | 13.6 | 32.8 | 1.9 |
| 0 3 2 | 2.2258 | 40.50 | 2 | 367.1 | 13.4 | 32.4 | 1.9 |
| 1 3 −2 | 2.1892 | 41.20 | 2 | 307.7 | 9.0 | 41.4 | 3.0 |
| 3 1 −2 | 2.1891 | 41.20 | 2 | 308.0 | 9.1 | 41.0 | 2.9 |
| 4 −2 0 | 2.1476 | 42.04 | 2 | 265.1 | 6.4 | 37.8 | 2.4 |
| 2 −4 0 | 2.1475 | 42.04 | 2 | 266.8 | 6.5 | 38.4 | 2.4 |
| 4 −1 0 | 2.1374 | 42.25 | 2 | 299.7 | 8.1 | 44.6 | 3.3 |
| 1 −4 0 | 2.1373 | 42.25 | 2 | 300.7 | 8.2 | 44.8 | 3.3 |
| 2 −1 4 | 2.0967 | 43.11 | 2 | 142.1 | 1.7 | 13.9 | 0.3 |
| 1 1 4 | 2.0834 | 43.40 | 2 | 666.3 | 37.7 | 252.5 | 100.0 |
| 1 −4 2 | 2.0447 | 44.26 | 2 | 647.6 | 34.1 | 252.1 | 96.3 |
| −4 1 2 | 2.0444 | 44.27 | 2 | 649.8 | 34.3 | 253.0 | 97.0 |
| 2 2 2 | 2.0327 | 44.54 | 2 | 302.5 | 7.3 | 26.7 | 1.1 |
| 4 −3 0 | 2.0149 | 44.95 | 2 | 264.4 | 5.5 | 35.4 | 1.8 |
| 3 −4 0 | 2.0148 | 44.95 | 2 | 265.9 | 5.6 | 35.2 | 1.8 |
| 4 0 0 | 1.9900 | 45.55 | 2 | 352.3 | 9.5 | 50.2 | 3.6 |
| 0 4 0 | 1.9898 | 45.55 | 2 | 354.1 | 9.6 | 50.8 | 3.7 |
| 1 −3 4 | 1.9819 | 45.74 | 2 | 358.0 | 9.7 | 50.3 | 3.6 |
| −3 1 4 | 1.9813 | 45.76 | 2 | 360.8 | 9.8 | 50.8 | 3.7 |
| 0 3 −4 | 1.9509 | 46.51 | 2 | 218.9 | 3.5 | 28.6 | 1.1 |
| 3 0 −4 | 1.9505 | 46.52 | 2 | 215.4 | 3.4 | 27.7 | 1.1 |
| 2 −3 4 | 1.8966 | 47.93 | 2 | 240.9 | 3.9 | 30.5 | 1.2 |
| −3 2 4 | 1.8960 | 47.94 | 2 | 238.5 | 3.9 | 30.1 | 1.2 |
| 3 −4 2 | 1.8907 | 48.08 | 2 | 459.4 | 14.2 | 68.6 | 6.2 |
| −4 3 2 | 1.8903 | 48.10 | 2 | 460.8 | 14.3 | 68.8 | 6.2 |
| 1 3 −4 | 1.8183 | 50.13 | 2 | 413.7 | 10.5 | 64.6 | 5.1 |
| 3 1 −4 | 1.8181 | 50.14 | 2 | 415.6 | 10.6 | 65.4 | 5.2 |
| 3 −2 4 | 1.8129 | 50.29 | 2 | 218.2 | 2.9 | 18.9 | 0.4 |
| −2 3 4 | 1.8123 | 50.31 | 2 | 219.7 | 2.9 | 19.1 | 0.4 |
| 3 −1 4 | 1.8044 | 50.54 | 2 | 333.3 | 6.7 | 43.2 | 2.3 |
| −1 3 4 | 1.8039 | 50.56 | 2 | 336.7 | 6.8 | 43.2 | 2.3 |
| 4 1 0 | 1.7741 | 51.47 | 2 | 236.1 | 3.2 | 27.8 | 0.9 |
| 1 4 0 | 1.7740 | 51.47 | 2 | 236.3 | 3.2 | 28.3 | 0.9 |
| 4 0 2 | 1.7711 | 51.56 | 2 | 195.6 | 2.2 | 22.0 | 0.6 |
| 0 4 2 | 1.7707 | 51.57 | 2 | 196.0 | 2.2 | 18.4 | 0.4 |
| 1 4 −2 | 1.7543 | 52.09 | 2 | 343.4 | 6.6 | 51.8 | 3.1 |
| 4 1 −2 | 1.7543 | 52.09 | 2 | 345.5 | 6.7 | 52.6 | 3.2 |
| 3 −3 4 | 1.7330 | 52.78 | 2 | 232.5 | 2.9 | 29.2 | 1.0 |
| −3 3 4 | 1.7324 | 52.80 | 2 | 236.0 | 3.0 | 29.5 | 1.0 |
| 3 0 4 | 1.7110 | 53.51 | 2 | 205.4 | 2.2 | 35.8 | 1.4 |
| 0 3 4 | 1.7106 | 53.53 | 2 | 203.8 | 2.2 | 35.1 | 1.4 |
| 5 −3 0 | 1.6872 | 54.33 | 2 | 282.7 | 4.1 | 45.8 | 2.3 |
| 3 −5 0 | 1.6871 | 54.33 | 2 | 281.7 | 4.0 | 45.7 | 2.2 |
| 3 2 2 | 1.6850 | 54.41 | 2 | 238.8 | 2.9 | 33.9 | 1.2 |
| 2 3 2 | 1.6849 | 54.41 | 2 | 234.5 | 2.8 | 33.2 | 1.2 |
| 0 1 −6 | 1.6750 | 54.76 | 2 | 253.7 | 3.2 | 37.7 | 1.5 |
| 1 0 −6 | 1.6748 | 54.76 | 2 | 250.5 | 3.1 | 37.3 | 1.5 |
| 0 0 6 | 1.6658 | 55.09 | 2 | 224.7 | 2.5 | 34.5 | 1.2 |
| 1 −1 6 | 1.6232 | 56.66 | 2 | 195.2 | 1.8 | 35.3 | 1.3 |
| −1 1 6 | 1.6229 | 56.67 | 2 | 197.7 | 1.8 | 36.0 | 1.3 |
| 0 2 −6 | 1.6136 | 57.03 | 2 | 229.0 | 2.4 | 32.5 | 1.1 |
| 2 0 −6 | 1.6134 | 57.04 | 2 | 231.2 | 2.4 | 32.7 | 1.1 |
| −4 3 4 | 1.5942 | 57.79 | 2 | 195.4 | 1.7 | 23.6 | 0.5 |
| 5 −2 2 | 1.5935 | 57.82 | 2 | 397.6 | 7.0 | 48.5 | 2.3 |
| −2 5 2 | 1.5931 | 57.83 | 2 | 398.3 | 7.0 | 49.2 | 2.4 |
| 3 3 −2 | 1.5893 | 57.98 | 2 | 325.0 | 4.6 | 52.4 | 2.7 |
| 3 1 4 | 1.5663 | 58.92 | 2 | 382.2 | 6.2 | 71.7 | 4.9 |
| 1 3 4 | 1.5661 | 58.92 | 2 | 384.3 | 6.3 | 72.0 | 4.9 |
| 4 2 0 | 1.5532 | 59.46 | 2 | 350.7 | 5.1 | 43.5 | 1.8 |
| 2 4 0 | 1.5532 | 59.46 | 2 | 351.6 | 5.1 | 43.7 | 1.8 |
| 2 −1 6 | 1.5176 | 61.01 | 2 | 338.8 | 4.5 | 67.6 | 4.1 |
| −1 2 6 | 1.5172 | 61.02 | 2 | 336.1 | 4.4 | 67.0 | 4.0 |
| 0 3 −6 | 1.5021 | 61.70 | 2 | 307.1 | 3.6 | 33.7 | 1.0 |
| 3 0 −6 | 1.5018 | 61.72 | 2 | 307.0 | 3.6 | 34.6 | 1.1 |
| 1 1 6 | 1.5012 | 61.74 | 2 | 245.7 | 2.3 | 49.6 | 2.2 |
| 5 −4 2 | 1.4965 | 61.96 | 2 | 370.5 | 5.2 | 59.7 | 3.1 |
| −4 5 2 | 1.4961 | 61.98 | 2 | 372.6 | 5.3 | 60.4 | 3.2 |
| 2 −5 4 | 1.4828 | 62.60 | 2 | 256.8 | 2.4 | 34.8 | 1.0 |
| −5 2 4 | 1.4824 | 62.61 | 2 | 257.2 | 2.5 | 34.7 | 1.0 |
| 2 2 −6 | 1.4789 | 62.78 | 2 | 274.0 | 2.8 | 39.8 | 1.4 |
| 4 −4 4 | 1.4627 | 63.56 | 2 | 245.9 | 2.2 | 27.3 | 0.6 |
| 5 0 2 | 1.4627 | 63.56 | 2 | 492.7 | 8.7 | 222.6 | 41.8 |
| 0 5 2 | 1.4624 | 63.57 | 2 | 491.1 | 8.7 | 222.4 | 41.8 |
| −4 4 4 | 1.4622 | 63.58 | 2 | 244.5 | 2.1 | 27.1 | 0.6 |
| 2 −3 6 | 1.4562 | 63.87 | 2 | 497.3 | 8.8 | 217.3 | 39.6 |
| −3 2 6 | 1.4557 | 63.90 | 2 | 499.0 | 8.8 | 218.7 | 40.1 |
| 1 5 −2 | 1.4544 | 63.96 | 2 | 234.2 | 1.9 | 55.2 | 2.5 |
| 5 1 −2 | 1.4543 | 63.96 | 2 | 234.5 | 1.9 | 55.7 | 2.6 |
| 3 3 −4 | 1.4485 | 64.25 | 2 | 496.5 | 8.6 | 221.4 | 40.7 |
| 5 −5 0 | 1.4429 | 64.53 | 2 | 467.3 | 7.6 | 218.3 | 39.4 |
| 6 −3 0 | 1.4317 | 65.10 | 2 | 239.3 | 2.0 | 56.7 | 2.6 |
| 3 −6 0 | 1.4316 | 65.10 | 2 | 240.4 | 2.0 | 56.4 | 2.6 |
| 0 5 −4 | 1.4301 | 65.18 | 2 | 265.5 | 2.4 | 33.2 | 0.9 |
| 5 0 −4 | 1.4298 | 65.19 | 2 | 265.7 | 2.4 | 33.5 | 0.9 |
| 4 2 2 | 1.4228 | 65.56 | 2 | 273.3 | 2.5 | 46.3 | 1.7 |
| 2 4 2 | 1.4227 | 65.56 | 2 | 274.7 | 2.5 | 46.9 | 1.8 |
| 3 −6 2 | 1.4028 | 66.61 | 2 | 338.0 | 3.7 | 41.4 | 1.4 |
| −6 3 2 | 1.4027 | 66.62 | 2 | 340.0 | 3.7 | 41.8 | 1.4 |
| 6 −1 0 | 1.4005 | 66.74 | 2 | 274.0 | 2.4 | 35.9 | 1.0 |
| 1 −6 0 | 1.4004 | 66.74 | 2 | 274.3 | 2.4 | 36.5 | 1.0 |
| 1 −6 2 | 1.3907 | 67.27 | 2 | 354.4 | 4.0 | 42.9 | 1.4 |
| −6 1 2 | 1.3907 | 67.27 | 2 | 356.6 | 4.0 | 43.3 | 1.5 |
| 5 −2 4 | 1.3689 | 68.48 | 2 | 241.7 | 1.8 | 41.9 | 1.3 |
| −2 5 4 | 1.3685 | 68.51 | 2 | 244.0 | 1.8 | 42.2 | 1.4 |
| 0 4 −6 | 1.3685 | 68.51 | 2 | 201.4 | 1.2 | 59.9 | 2.7 |
| 4 0 −6 | 1.3682 | 68.53 | 2 | 204.2 | 1.3 | 59.7 | 2.7 |
| 4 −5 4 | 1.3522 | 69.45 | 2 | 208.9 | 1.3 | 64.0 | 3.1 |
| −5 4 4 | 1.3518 | 69.48 | 2 | 209.6 | 1.3 | 63.8 | 3.0 |
| 1 5 −4 | 1.3442 | 69.93 | 2 | 260.2 | 2.0 | 32.7 | 0.8 |
| 5 1 −4 | 1.3441 | 69.93 | 2 | 261.2 | 2.0 | 32.8 | 0.8 |

### Ordering F1-9

DFT's static cell, in C2, has a = 9.507, b = 14.274 and c = 9.838 Å, with α = 90.0°, β = 100.1° and γ = 90.0°. The thermal strain comes from the learned potential's phonons in twelve strained cells. To first order it is the elastic compliance times Σ E·γ/V, where E is a mode's energy with its zero-point part, γ its Grüneisen tensor and V the volume. At 300 K that gives 1.68%, 1.27% and 2.80% along a, b and c. The cell then has a = 9.666, b = 14.455 and c = 10.111 Å, with α = 90.0°, β = 98.8° and γ = 90.0°, which is 6.2% larger in volume. The fractional coordinates are left as DFT's.

#### Thermal motion

An atom of mass m has U = Σ E·e·e*/(m·ω²), averaged over the mesh's wave vectors and summed over the branches, where E is a mode's energy with its zero-point part and e the atom's part of its eigenvector. These come from the learned potential's harmonic phonons, on a mesh of 8×8×6. A finite mesh misses a little of the longest waves' motion. At 300 K the distinct sites have the following, in Å², with B = 8π²U for the mean.

| Element and Wyckoff letter | x | y | z | Least U | Middle | Greatest | Mean U | B |
| --- | --- | --- | --- | --- | --- | --- | --- | --- |
| F c | 0.6192 | 0.6557 | 0.9397 | 0.0113 | 0.0267 | 0.0292 | 0.0224 | 1.77 |
| F c | 0.6198 | 0.8477 | 0.4402 | 0.0114 | 0.0256 | 0.0294 | 0.0221 | 1.75 |
| F c | 0.3685 | 0.0500 | 0.5742 | 0.0130 | 0.0287 | 0.0349 | 0.0255 | 2.01 |
| F c | 0.8656 | 0.9543 | 0.0711 | 0.0127 | 0.0289 | 0.0339 | 0.0251 | 1.99 |
| F c | 0.1239 | 0.0563 | 0.1794 | 0.0177 | 0.0249 | 0.0285 | 0.0237 | 1.87 |
| F c | 0.6228 | 0.9465 | 0.6798 | 0.0176 | 0.0248 | 0.0288 | 0.0237 | 1.87 |
| F c | 0.3752 | 0.1440 | 0.3247 | 0.0128 | 0.0348 | 0.0402 | 0.0293 | 2.31 |
| F c | 0.3784 | 0.3585 | 0.8237 | 0.0127 | 0.0356 | 0.0401 | 0.0295 | 2.33 |
| F c | 0.6097 | 0.9369 | 0.1732 | 0.0183 | 0.0258 | 0.0289 | 0.0243 | 1.92 |
| F c | 0.6217 | 0.0439 | 0.9391 | 0.0128 | 0.0279 | 0.0350 | 0.0253 | 1.99 |
| F c | 0.6256 | 0.1462 | 0.1802 | 0.0128 | 0.0334 | 0.0420 | 0.0294 | 2.32 |
| F c | 0.6251 | 0.7475 | 0.2001 | 0.0177 | 0.0235 | 0.0248 | 0.0220 | 1.74 |
| F c | 0.3638 | 0.2500 | 0.0657 | 0.0176 | 0.0290 | 0.0324 | 0.0263 | 2.08 |
| F c | 0.6213 | 0.8497 | 0.9431 | 0.0114 | 0.0245 | 0.0294 | 0.0217 | 1.72 |
| F c | 0.3776 | 0.3563 | 0.3165 | 0.0133 | 0.0337 | 0.0420 | 0.0297 | 2.34 |
| F c | 0.6361 | 0.2529 | 0.4348 | 0.0177 | 0.0283 | 0.0332 | 0.0264 | 2.08 |
| F c | 0.1102 | 0.0615 | 0.6748 | 0.0178 | 0.0256 | 0.0278 | 0.0237 | 1.87 |
| F c | 0.1239 | 0.9619 | 0.4400 | 0.0126 | 0.0290 | 0.0351 | 0.0255 | 2.02 |
| F c | 0.6264 | 0.7548 | 0.6988 | 0.0176 | 0.0238 | 0.0247 | 0.0220 | 1.74 |
| F c | 0.6181 | 0.6538 | 0.4450 | 0.0115 | 0.0253 | 0.0299 | 0.0223 | 1.76 |
| Sb b | 0.5000 | 0.5474 | 0.5000 | 0.0109 | 0.0118 | 0.0170 | 0.0132 | 1.04 |
| Ta a | 0.5000 | 0.9603 | 0.0000 | 0.0109 | 0.0125 | 0.0170 | 0.0135 | 1.06 |
| Bi c | 0.2640 | 0.2527 | 0.8726 | 0.0109 | 0.0124 | 0.0164 | 0.0132 | 1.04 |
| Bi c | 0.2651 | 0.2525 | 0.3720 | 0.0110 | 0.0129 | 0.0165 | 0.0135 | 1.06 |
| Bi a | 0.5000 | 0.5383 | 0.0000 | 0.0108 | 0.0118 | 0.0166 | 0.0130 | 1.03 |
| Bi b | 0.5000 | 0.9657 | 0.5000 | 0.0108 | 0.0123 | 0.0165 | 0.0132 | 1.04 |

| T (K) | Mean U of F | Mean U of Sb | Mean U of Ta | Mean U of Bi |
| --- | --- | --- | --- | --- |
| 0 | 0.0051 | 0.0014 | 0.0013 | 0.0012 |
| 100 | 0.0098 | 0.0047 | 0.0047 | 0.0046 |
| 200 | 0.0172 | 0.0089 | 0.0090 | 0.0089 |
| 300 | 0.0250 | 0.0132 | 0.0135 | 0.0133 |
| 400 | 0.0330 | 0.0176 | 0.0179 | 0.0177 |
| 600 | 0.0490 | 0.0263 | 0.0269 | 0.0264 |
| 900 | 0.0732 | 0.0394 | 0.0403 | 0.0396 |

#### The strongest X-ray line, worked through

For 2 2 0, d = 3.9845 Å, so 2θ = 22.29° and sin θ/λ = 0.1255 per Å. Each element's sum is over its atoms in the calculated cell of 48, and holds their phases and thermal factors.

| Element | f (electrons) | Sum, real part | Imaginary part |
| --- | --- | --- | --- |
| F | 7.95 | 0.528 | −0.034 |
| Sb | 45.63 | 0.814 | 0.552 |
| Ta | 66.98 | 0.864 | −0.471 |
| Bi | 76.43 | 5.637 | 0.171 |

Adding f times each sum gives |F| = 530.1 electrons. The line's strength is |F|² times the number of equivalent reflections, 4, times the Lorentz and polarisation factor (1 + cos²2θ)/(sin²θ·cos θ) = 50.6. Neutrons have the same form without the factor 1 + cos²2θ.

#### Lines

From 2θ = 3.1° to 70°, 104 distinct reflections reach 1% of the strongest for X-rays or for neutrons. Reflections that overlap are listed apart.

| h k l | d (Å) | 2θ (°) | Equivalents | X-ray F (electrons) | X-ray strength (strongest = 100) | Neutron F (fm) | Neutron strength (strongest = 100) |
| --- | --- | --- | --- | --- | --- | --- | --- |
| 1 1 0 | 7.9690 | 11.09 | 4 | 53.1 | 4.2 | 10.4 | 2.4 |
| 0 2 0 | 7.2276 | 12.24 | 2 | 74.9 | 3.4 | 7.7 | 0.5 |
| 1 1 −1 | 6.6591 | 13.29 | 4 | 39.2 | 1.6 | 2.8 | 0.1 |
| 1 1 1 | 5.8748 | 15.07 | 4 | 37.3 | 1.1 | 1.9 | 0.0 |
| 0 0 2 | 4.9960 | 17.74 | 2 | 266.6 | 20.3 | 33.2 | 4.8 |
| 1 1 −2 | 4.4998 | 19.71 | 4 | 238.1 | 26.0 | 25.1 | 4.5 |
| 1 3 0 | 4.3020 | 20.63 | 4 | 207.5 | 18.0 | 23.3 | 3.5 |
| 0 2 2 | 4.1097 | 21.61 | 4 | 245.2 | 22.8 | 29.5 | 5.2 |
| 1 1 2 | 4.0085 | 22.16 | 4 | 361.0 | 47.0 | 38.6 | 8.5 |
| 2 2 0 | 3.9845 | 22.29 | 4 | 530.1 | 100.0 | 61.6 | 21.3 |
| 2 0 −2 | 3.7513 | 23.70 | 2 | 323.1 | 16.4 | 36.4 | 3.3 |
| 0 4 0 | 3.6138 | 24.61 | 2 | 429.8 | 26.7 | 43.9 | 4.5 |
| 1 3 −2 | 3.3773 | 26.37 | 4 | 465.3 | 54.2 | 56.7 | 13.1 |
| 2 2 −2 | 3.3295 | 26.75 | 4 | 161.5 | 6.3 | 19.7 | 1.5 |
| 2 0 2 | 3.2149 | 27.73 | 2 | 194.8 | 4.3 | 15.4 | 0.4 |
| 1 3 2 | 3.1541 | 28.27 | 4 | 116.8 | 2.9 | 11.7 | 0.5 |
| 3 1 0 | 3.1093 | 28.69 | 4 | 143.3 | 4.3 | 18.9 | 1.2 |
| 2 2 2 | 2.9374 | 30.41 | 4 | 249.4 | 11.5 | 25.1 | 2.0 |
| 0 4 2 | 2.9281 | 30.50 | 4 | 133.5 | 3.3 | 20.6 | 1.3 |
| 2 4 0 | 2.8818 | 31.01 | 4 | 150.9 | 4.0 | 22.8 | 1.6 |
| 3 1 −2 | 2.8372 | 31.51 | 4 | 327.4 | 18.4 | 38.8 | 4.4 |
| 1 5 0 | 2.7671 | 32.33 | 4 | 201.7 | 6.6 | 24.5 | 1.7 |
| 3 3 0 | 2.6563 | 33.71 | 4 | 92.5 | 1.3 | 15.3 | 0.6 |
| 2 4 −2 | 2.6026 | 34.43 | 4 | 160.9 | 3.7 | 2.0 | 0.0 |
| 3 3 −2 | 2.4806 | 36.18 | 4 | 102.5 | 1.3 | 13.3 | 0.4 |
| 3 1 2 | 2.4786 | 36.21 | 4 | 193.6 | 4.7 | 16.2 | 0.6 |
| 1 1 −4 | 2.4757 | 36.26 | 4 | 111.4 | 1.6 | 21.3 | 1.0 |
| 0 6 0 | 2.4092 | 37.29 | 2 | 252.6 | 3.8 | 35.7 | 1.3 |
| 2 4 2 | 2.4020 | 37.41 | 4 | 106.8 | 1.3 | 26.8 | 1.5 |
| 4 0 0 | 2.3879 | 37.64 | 2 | 240.9 | 3.4 | 145.4 | 22.1 |
| 1 5 2 | 2.3763 | 37.83 | 4 | 246.2 | 7.0 | 143.0 | 42.3 |
| 2 0 −4 | 2.3675 | 37.98 | 2 | 251.7 | 3.6 | 142.6 | 20.9 |
| 0 2 4 | 2.3610 | 38.08 | 4 | 442.6 | 22.2 | 40.5 | 3.3 |
| 3 3 2 | 2.2302 | 40.41 | 4 | 381.6 | 14.4 | 33.7 | 2.1 |
| 1 3 −4 | 2.2280 | 40.45 | 4 | 102.6 | 1.0 | 7.5 | 0.1 |
| 4 2 −2 | 2.1880 | 41.23 | 4 | 296.9 | 8.4 | 36.8 | 2.4 |
| 0 6 2 | 2.1701 | 41.58 | 4 | 60.3 | 0.3 | 28.4 | 1.4 |
| 2 6 0 | 2.1510 | 41.97 | 4 | 277.4 | 7.0 | 38.7 | 2.6 |
| 3 5 0 | 2.1403 | 42.19 | 4 | 286.1 | 7.4 | 43.5 | 3.2 |
| 3 1 −4 | 2.1075 | 42.88 | 4 | 58.8 | 0.3 | 25.6 | 1.1 |
| 1 3 4 | 2.0982 | 43.08 | 4 | 132.6 | 1.5 | 10.6 | 0.2 |
| 2 0 4 | 2.0861 | 43.34 | 2 | 668.8 | 19.0 | 253.2 | 52.0 |
| 0 4 4 | 2.0549 | 44.03 | 4 | 124.4 | 1.3 | 10.4 | 0.2 |
| 3 5 −2 | 2.0451 | 44.25 | 4 | 650.2 | 34.2 | 252.8 | 100.0 |
| 4 0 2 | 2.0364 | 44.45 | 2 | 278.9 | 3.1 | 23.0 | 0.4 |
| 1 7 0 | 2.0184 | 44.87 | 4 | 234.9 | 4.3 | 30.1 | 1.4 |
| 4 4 0 | 1.9922 | 45.49 | 4 | 355.6 | 9.6 | 50.5 | 3.8 |
| 2 4 −4 | 1.9804 | 45.78 | 4 | 363.2 | 9.9 | 51.6 | 3.9 |
| 3 3 −4 | 1.9483 | 46.58 | 4 | 229.6 | 3.8 | 32.6 | 1.5 |
| 2 6 2 | 1.9279 | 47.10 | 4 | 79.5 | 0.4 | 28.6 | 1.1 |
| 1 5 −4 | 1.8966 | 47.93 | 4 | 231.4 | 3.6 | 27.3 | 1.0 |
| 1 7 −2 | 1.8929 | 48.03 | 4 | 456.1 | 14.0 | 67.6 | 6.2 |
| 5 1 −2 | 1.8674 | 48.72 | 4 | 174.5 | 2.0 | 31.9 | 1.3 |
| 4 2 −4 | 1.8155 | 50.21 | 4 | 409.0 | 10.2 | 63.3 | 5.1 |
| 1 5 4 | 1.8146 | 50.24 | 4 | 183.8 | 2.1 | 13.2 | 0.2 |
| 2 4 4 | 1.8067 | 50.47 | 4 | 341.6 | 7.0 | 43.6 | 2.4 |
| 5 3 0 | 1.7758 | 51.41 | 4 | 238.4 | 3.3 | 29.9 | 1.1 |
| 4 4 2 | 1.7741 | 51.47 | 4 | 176.7 | 1.8 | 13.8 | 0.2 |
| 5 3 −2 | 1.7540 | 52.10 | 4 | 351.7 | 6.9 | 53.9 | 3.4 |
| 0 6 4 | 1.7341 | 52.74 | 4 | 251.0 | 3.4 | 35.2 | 1.4 |
| 3 3 4 | 1.7137 | 53.42 | 4 | 186.9 | 1.8 | 33.7 | 1.3 |
| 4 6 0 | 1.6960 | 54.03 | 4 | 194.4 | 1.9 | 23.0 | 0.6 |
| 2 8 0 | 1.6900 | 54.23 | 4 | 310.8 | 4.9 | 49.5 | 2.7 |
| 2 6 −4 | 1.6886 | 54.28 | 4 | 201.1 | 2.1 | 23.5 | 0.6 |
| 5 1 2 | 1.6879 | 54.31 | 4 | 256.7 | 3.4 | 36.6 | 1.5 |
| 1 1 −6 | 1.6735 | 54.81 | 4 | 271.3 | 3.7 | 39.2 | 1.7 |
| 0 0 6 | 1.6653 | 55.10 | 2 | 223.7 | 1.2 | 39.0 | 0.8 |
| 5 1 −4 | 1.6333 | 56.28 | 4 | 150.1 | 1.1 | 7.5 | 0.1 |
| 0 2 6 | 1.6228 | 56.68 | 4 | 154.7 | 1.1 | 31.5 | 1.0 |
| 2 2 −6 | 1.6116 | 57.11 | 4 | 226.9 | 2.3 | 27.2 | 0.8 |
| 3 7 2 | 1.5962 | 57.71 | 4 | 396.2 | 7.0 | 49.3 | 2.4 |
| 1 1 6 | 1.5899 | 57.96 | 4 | 176.2 | 1.4 | 28.8 | 0.8 |
| 6 0 −2 | 1.5888 | 58.00 | 2 | 322.0 | 2.3 | 51.7 | 1.3 |
| 2 6 4 | 1.5770 | 58.48 | 4 | 205.1 | 1.8 | 34.1 | 1.2 |
| 4 2 4 | 1.5691 | 58.80 | 4 | 385.6 | 6.3 | 71.7 | 5.0 |
| 3 1 −6 | 1.5690 | 58.81 | 4 | 162.4 | 1.1 | 25.7 | 0.6 |
| 6 2 0 | 1.5546 | 59.40 | 4 | 346.6 | 5.0 | 42.5 | 1.7 |
| 1 7 4 | 1.5457 | 59.78 | 4 | 174.9 | 1.3 | 21.5 | 0.4 |
| 1 3 6 | 1.5182 | 60.98 | 4 | 351.0 | 4.8 | 69.2 | 4.4 |
| 2 0 6 | 1.5025 | 61.68 | 2 | 211.0 | 0.8 | 46.9 | 1.0 |
| 3 3 −6 | 1.4999 | 61.80 | 4 | 314.8 | 3.8 | 35.6 | 1.2 |
| 1 9 2 | 1.4989 | 61.85 | 4 | 367.7 | 5.1 | 60.9 | 3.4 |
| 3 7 −4 | 1.4827 | 62.60 | 4 | 255.8 | 2.4 | 40.1 | 1.4 |
| 4 6 −4 | 1.4800 | 62.73 | 4 | 205.1 | 1.5 | 21.0 | 0.4 |
| 4 0 −6 | 1.4762 | 62.91 | 2 | 275.9 | 1.4 | 35.9 | 0.6 |
| 5 5 2 | 1.4651 | 63.44 | 4 | 493.2 | 8.7 | 221.4 | 42.9 |
| 0 8 4 | 1.4640 | 63.49 | 4 | 272.2 | 2.7 | 30.9 | 0.8 |
| 1 5 −6 | 1.4557 | 63.90 | 4 | 503.1 | 8.9 | 220.7 | 42.2 |
| 6 4 −2 | 1.4545 | 63.96 | 4 | 237.6 | 2.0 | 56.3 | 2.7 |
| 6 0 −4 | 1.4467 | 64.34 | 2 | 489.2 | 4.2 | 222.9 | 21.3 |
| 0 10 0 | 1.4455 | 64.40 | 2 | 479.5 | 4.0 | 217.6 | 20.3 |
| 3 9 0 | 1.4340 | 64.98 | 4 | 219.7 | 1.6 | 55.2 | 2.6 |
| 5 5 −4 | 1.4290 | 65.24 | 4 | 273.2 | 2.5 | 37.5 | 1.2 |
| 6 2 2 | 1.4252 | 65.44 | 4 | 258.7 | 2.2 | 41.6 | 1.4 |
| 3 9 −2 | 1.4043 | 66.53 | 4 | 329.4 | 3.5 | 38.1 | 1.2 |
| 5 7 0 | 1.4023 | 66.64 | 4 | 264.6 | 2.3 | 39.4 | 1.3 |
| 5 7 −2 | 1.3915 | 67.23 | 4 | 347.7 | 3.8 | 42.0 | 1.4 |
| 3 1 6 | 1.3843 | 67.62 | 4 | 231.2 | 1.7 | 29.4 | 0.7 |
| 3 7 4 | 1.3711 | 68.36 | 4 | 212.2 | 1.4 | 36.4 | 1.0 |
| 4 4 −6 | 1.3666 | 68.62 | 4 | 211.9 | 1.4 | 60.4 | 2.9 |
| 7 1 −2 | 1.3646 | 68.73 | 4 | 204.1 | 1.3 | 32.1 | 0.8 |
| 5 1 −6 | 1.3570 | 69.17 | 4 | 216.1 | 1.4 | 33.5 | 0.9 |
| 1 9 −4 | 1.3533 | 69.39 | 4 | 195.5 | 1.1 | 62.3 | 3.0 |
| 6 4 −4 | 1.3431 | 69.99 | 4 | 255.2 | 1.9 | 31.0 | 0.7 |

### Limits

As a test, six supercells were drawn from the harmonic phonons' own distribution of displacements, with zero-point motion. This is the rms force that the harmonic constants miss in them, as a share of the whole, at the first of 100, 300 and 600 K where it passes 40%. The test's supercell is smaller than the phonons', and has harmonic constants of its own. A large share need not shift an element's mean frequency much.

| T (K) | All atoms of ordering F1-3 | F | Sb | Ta | Bi |
| --- | --- | --- | --- | --- | --- |
| 600 | 46% | 49% | 40% | 49% | 40% |

| T (K) | All atoms of ordering F1-1 | F | Sb | Ta | Bi |
| --- | --- | --- | --- | --- | --- |
| 600 | 44% | 48% | 37% | 52% | 37% |

| T (K) | All atoms of ordering F1-6 | F | Sb | Ta | Bi |
| --- | --- | --- | --- | --- | --- |
| 600 | 46% | 51% | 34% | 40% | 38% |

| T (K) | All atoms of ordering F1-9 | F | Sb | Ta | Bi |
| --- | --- | --- | --- | --- | --- |
| 600 | 45% | 48% | 39% | 39% | 41% |

Texture, absorption, anomalous scattering and diffuse scattering are left out. Each ordering is periodic, so lines that come only from its order would be weaker, broader or absent in a disordered sample. With the force constants interpolated between the supercell's own wave vectors, ordering F1-3 has imaginary modes down to 0.18i THz, which are left out of any sum that meets them. At q = (2/15, 0, −1/15) in the conventional cell's reciprocal axes, interpolation gives 0.18i THz, and a supercell that holds that wave vector gives 0.22 THz. So that mode is an artefact of the interpolation. With the force constants interpolated between the supercell's own wave vectors, ordering F1-1 has imaginary modes down to 0.23i THz, which are left out of any sum that meets them. At q = (0, 1/8, 0) in the conventional cell's reciprocal axes, interpolation gives 0.23i THz, and a supercell that holds that wave vector gives 0.22 THz. So that mode is an artefact of the interpolation. With the force constants interpolated between the supercell's own wave vectors, ordering F1-6 has imaginary modes down to 0.26i THz, which are left out of any sum that meets them. At q = (1/8, 0, 0) in the conventional cell's reciprocal axes, interpolation gives 0.26i THz, and a supercell that holds that wave vector gives 0.22 THz. So that mode is an artefact of the interpolation. With the force constants interpolated between the supercell's own wave vectors, ordering F1-9 has imaginary modes down to 0.17i THz, which are left out of any sum that meets them. At q = (−1/9, 0, −1/18) in the conventional cell's reciprocal axes, interpolation gives 0.17i THz, and a supercell that holds that wave vector gives 0.18 THz. So that mode is an artefact of the interpolation. In ordering F1-3 46% of the rms force at 600 K isn't harmonic, so its values at that temperature and above are rough. In ordering F1-1 44% of the rms force at 600 K isn't harmonic, so its values at that temperature and above are rough. In ordering F1-6 46% of the rms force at 600 K isn't harmonic, so its values at that temperature and above are rough. In ordering F1-9 45% of the rms force at 600 K isn't harmonic, so its values at that temperature and above are rough. No separate long-range electric term is added to the phonons, so the splitting of longitudinal from transverse optical modes is missing at Γ and rough near it.

## Local structure and the atoms' vibrations of polymorph F1

The phonons here are calculated in the learned interatomic potential that was used for the structure search.

Total scattering and X-ray absorption fine structure see distances between atoms, blurred by vibration. Neighbours tend to move together, so the blur is less than their separate motions would give. For two atoms joined by the unit vector d, the mean square relative displacement is σ² = d·U₁·d + d·U₂·d − 2⟨(d·u₁)(d·u₂)⟩, where U is an atom's own mean square displacement and the last term is summed over all the phonons with their phases.

Polymorph F1 is an ensemble of orderings. This covers ordering F1-3 (Cm, 48 atoms), ordering F1-1 (P1, 48 atoms), ordering F1-6 (P1, 48 atoms) and ordering F1-9 (C2, 48 atoms), which stand for 36%, 28%, 22% and 13% of its weight at 300 K, each for itself and for any uncalculated orderings that are assigned to it.

### Ordering F1-3

The phonons are the learned potential's, from a supercell of 3360 atoms and a mesh of 8×8×6 wave vectors. Distances are those of its static structure, with no thermal expansion.

#### Near contacts

Each row is a set of contacts that symmetry makes equal, in the first shell of its two elements. Two elements are listed if their shortest distance is within 1.25 times the larger of their nearest-neighbour distances. A shell ends at the widest gap in their distances that begins within 1.35 times the shortest. σ² is in Å². The last column is the share of the two atoms' separate motion at 300 K that their moving together removes.

| Pair | Length (Å) | In the primitive cell | σ² at 20 K | σ² at 100 K | σ² at 200 K | σ² at 300 K | σ² at 450 K | σ² at 600 K | Correlation |
| --- | --- | --- | --- | --- | --- | --- | --- | --- | --- |
| Sb–F | 1.843 | 1 | 0.0015 | 0.0015 | 0.0015 | 0.0016 | 0.0019 | 0.0022 | 95% |
| Sb–F | 1.844 | 2 | 0.0015 | 0.0015 | 0.0015 | 0.0016 | 0.0018 | 0.0022 | 94% |
| Sb–F | 1.848 | 1 | 0.0015 | 0.0015 | 0.0015 | 0.0016 | 0.0019 | 0.0022 | 95% |
| Sb–F | 1.992 | 2 | 0.0023 | 0.0023 | 0.0027 | 0.0032 | 0.0042 | 0.0053 | 86% |
| Ta–F | 1.826 | 2 | 0.0014 | 0.0014 | 0.0014 | 0.0015 | 0.0017 | 0.0020 | 94% |
| Ta–F | 1.857 | 1 | 0.0014 | 0.0014 | 0.0015 | 0.0016 | 0.0019 | 0.0022 | 96% |
| Ta–F | 1.859 | 1 | 0.0015 | 0.0015 | 0.0015 | 0.0016 | 0.0019 | 0.0022 | 95% |
| Ta–F | 2.076 | 2 | 0.0023 | 0.0025 | 0.0031 | 0.0038 | 0.0052 | 0.0066 | 84% |
| Bi–F | 1.929 | 2 | 0.0015 | 0.0015 | 0.0016 | 0.0017 | 0.0020 | 0.0024 | 95% |
| Bi–F | 1.929 | 2 | 0.0015 | 0.0015 | 0.0016 | 0.0017 | 0.0020 | 0.0024 | 95% |
| Bi–F | 1.929 | 2 | 0.0015 | 0.0015 | 0.0016 | 0.0017 | 0.0020 | 0.0024 | 95% |
| Bi–F | 1.931 | 1 | 0.0015 | 0.0016 | 0.0016 | 0.0017 | 0.0021 | 0.0025 | 95% |
| Bi–F | 1.933 | 2 | 0.0016 | 0.0016 | 0.0016 | 0.0017 | 0.0021 | 0.0025 | 95% |
| Bi–F | 1.934 | 1 | 0.0016 | 0.0016 | 0.0016 | 0.0017 | 0.0021 | 0.0025 | 95% |
| Bi–F | 1.934 | 1 | 0.0016 | 0.0016 | 0.0016 | 0.0017 | 0.0021 | 0.0025 | 95% |
| Bi–F | 1.937 | 2 | 0.0015 | 0.0015 | 0.0016 | 0.0017 | 0.0020 | 0.0024 | 93% |
| Bi–F | 1.939 | 2 | 0.0015 | 0.0015 | 0.0016 | 0.0017 | 0.0020 | 0.0025 | 93% |
| Bi–F | 1.939 | 1 | 0.0016 | 0.0016 | 0.0016 | 0.0018 | 0.0021 | 0.0025 | 95% |
| Bi–F | 1.940 | 2 | 0.0015 | 0.0015 | 0.0016 | 0.0017 | 0.0020 | 0.0025 | 93% |
| Bi–F | 1.941 | 2 | 0.0015 | 0.0016 | 0.0016 | 0.0017 | 0.0021 | 0.0025 | 93% |
| Bi–F | 1.941 | 2 | 0.0016 | 0.0016 | 0.0016 | 0.0017 | 0.0021 | 0.0025 | 93% |
| Bi–F | 1.942 | 2 | 0.0016 | 0.0016 | 0.0016 | 0.0017 | 0.0021 | 0.0025 | 93% |
| Bi–F | 2.116 | 2 | 0.0024 | 0.0025 | 0.0031 | 0.0038 | 0.0052 | 0.0066 | 84% |
| Bi–F | 2.118 | 2 | 0.0023 | 0.0025 | 0.0030 | 0.0037 | 0.0050 | 0.0064 | 84% |
| Bi–F | 2.124 | 2 | 0.0024 | 0.0026 | 0.0031 | 0.0039 | 0.0053 | 0.0068 | 83% |
| Bi–F | 2.125 | 2 | 0.0024 | 0.0026 | 0.0032 | 0.0040 | 0.0054 | 0.0069 | 82% |
| Bi–F | 2.133 | 2 | 0.0024 | 0.0026 | 0.0032 | 0.0041 | 0.0055 | 0.0071 | 82% |
| Bi–F | 2.180 | 2 | 0.0026 | 0.0029 | 0.0038 | 0.0050 | 0.0069 | 0.0089 | 79% |

Where a shell is narrow, a measurement sees its thermal σ² and the static variance of its lengths added together. By kind, and split at any gap of over 0.2 Å, these are:

| Pair | Contacts in the primitive cell | Mean length (Å) | Static variance (Å²) | Thermal σ² at 20 K (Å²) | At 300 K | Range of lengths (Å) | Range of σ² at 300 K |
| --- | --- | --- | --- | --- | --- | --- | --- |
| Sb–F | 6 | 1.894 | 0.0048 | 0.0017 | 0.0021 | 1.843 to 1.992 | 0.0016 to 0.0032 |
| Ta–F from 1.83 Å | 4 | 1.842 | 0.0003 | 0.0014 | 0.0015 | 1.826 to 1.859 | 0.0015 to 0.0016 |
| Ta–F from 2.08 Å | 2 | 2.076 | 0.0000 | 0.0023 | 0.0038 | 2.076 to 2.076 | 0.0038 to 0.0038 |
| Bi–F | 36 | 2.001 | 0.0088 | 0.0018 | 0.0025 | 1.929 to 2.180 | 0.0017 to 0.0050 |

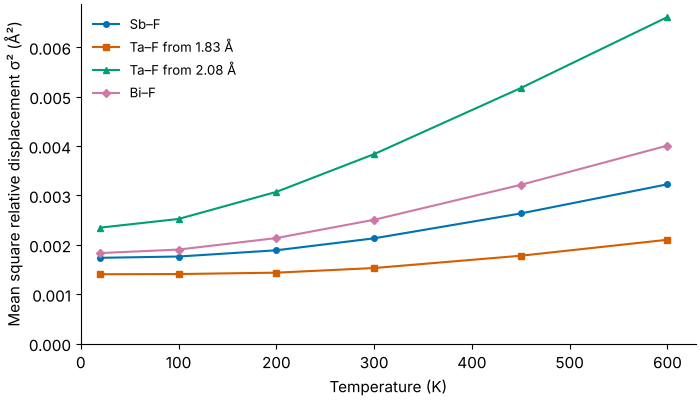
The mean σ² of each kind of near contact in ordering F1-3. A stiff bond has a small value that rises slowly.

#### Pair distribution

Every pair within 13.5 Å adds a Gaussian of variance σ² at its distance. With ρᵢⱼ(r) the pairs of two elements per Å and per atom, each counted from both of its atoms, ρ the atoms per Å³ and w an element's weight, G(r) = Σ wᵢ·wⱼ·ρᵢⱼ(r)/(⟨w⟩²·r) − 4πr·ρ. Here ρ = 1/14.092. For X-rays w is taken as the atomic number, and for neutrons it is the natural element's scattering length in pymatgen's table. At 300 K, in 1/Å²:

| r (Å) | X-rays | neutrons |
| --- | --- | --- |
| 1.20 | −1.07 | −1.07 |
| 1.30 | −1.16 | −1.16 |
| 1.40 | −1.25 | −1.25 |
| 1.50 | −1.34 | −1.34 |
| 1.60 | −1.43 | −1.43 |
| 1.70 | −1.51 | −1.51 |
| 1.80 | −0.16 | −0.56 |
| 1.90 | 5.50 | 3.63 |
| 2.00 | 1.71 | 0.81 |
| 2.10 | 0.87 | 0.14 |
| 2.20 | −0.53 | −0.90 |
| 2.30 | −1.91 | −1.91 |
| 2.40 | −2.08 | −1.87 |
| 2.50 | −1.99 | −1.14 |
| 2.60 | −1.68 | 0.59 |
| 2.70 | −1.30 | 2.61 |
| 2.80 | −1.18 | 3.46 |
| 2.90 | −1.39 | 2.75 |
| 3.00 | −1.73 | 1.34 |
| 3.10 | −1.96 | 0.06 |
| 3.20 | −1.96 | −0.82 |
| 3.30 | −1.71 | −1.24 |
| 3.40 | −1.26 | −1.28 |
| 3.50 | −0.87 | −1.14 |
| 3.60 | −0.80 | −1.04 |
| 3.70 | −1.15 | −1.11 |
| 3.80 | −1.74 | −1.17 |
| 3.90 | −2.43 | −1.60 |
| 4.00 | −2.74 | −1.75 |
| 4.10 | −0.72 | −1.47 |
| 4.20 | 4.14 | −0.83 |
| 4.30 | 2.00 | −0.29 |
| 4.40 | 1.36 | 0.79 |
| 4.50 | 2.58 | 1.81 |
| 4.60 | 3.04 | 2.12 |
| 4.70 | 3.60 | 2.17 |
| 4.80 | 4.75 | 2.50 |
| 4.90 | 5.42 | 2.85 |
| 5.00 | 4.83 | 2.62 |
| 5.10 | 3.09 | 1.56 |
| 5.20 | 0.58 | 0.01 |
| 5.30 | −1.86 | −1.44 |
| 5.40 | −3.31 | −2.37 |
| 5.50 | −3.76 | −2.72 |
| 5.60 | −3.77 | −2.62 |
| 5.70 | −3.43 | −2.20 |
| 5.80 | −2.25 | −1.41 |
| 5.90 | −0.13 | −0.26 |
| 6.00 | 1.73 | 1.02 |
| 6.10 | 2.61 | 1.91 |
| 6.20 | 2.62 | 1.99 |
| 6.30 | 1.50 | 1.32 |
| 6.40 | 0.23 | 0.78 |
| 6.50 | −0.51 | 0.53 |
| 6.60 | −0.65 | 0.41 |
| 6.70 | −0.83 | 0.03 |
| 6.80 | −1.55 | −0.81 |
| 6.90 | −2.63 | −1.82 |
| 7.00 | −3.42 | −2.41 |
| 7.10 | −3.41 | −2.17 |
| 7.20 | −2.56 | −1.13 |
| 7.30 | −1.05 | 0.33 |
| 7.40 | 1.09 | 1.72 |
| 7.50 | 3.30 | 2.64 |
| 7.60 | 4.01 | 2.68 |
| 7.70 | 2.35 | 1.66 |
| 7.80 | −0.67 | −0.05 |
| 7.90 | −3.27 | −1.71 |
| 8.00 | −4.25 | −2.68 |

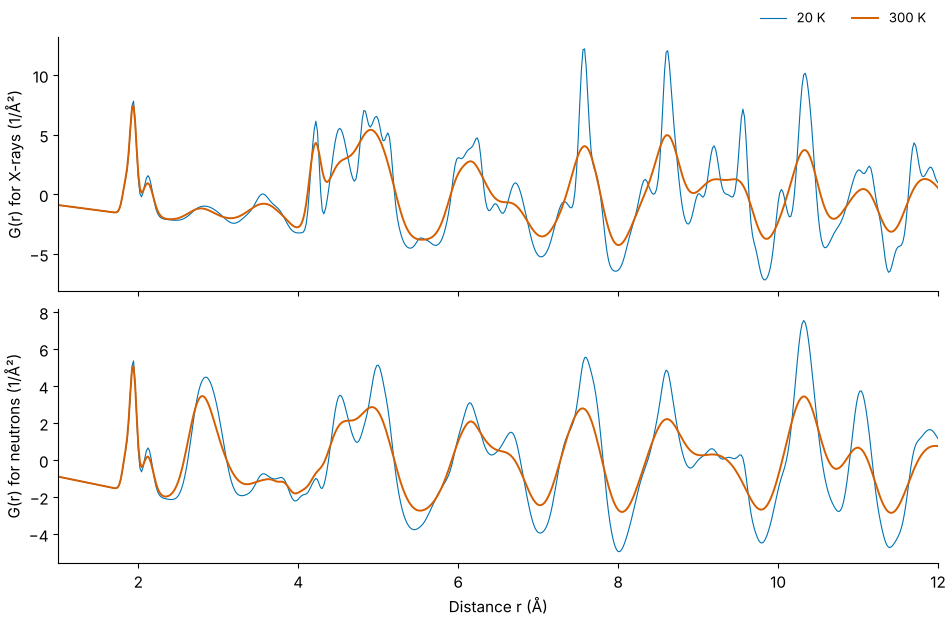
The reduced pair distribution function of ordering F1-3 at 20 and 300 K, weighted for X-rays and for neutrons. The peaks' widths come from harmonic vibration alone, with no instrument's blur.

#### Kinetic energies and isotopes

An atom's kinetic energy K is half of its share of every mode's energy, and its mean force constant is its mass times its mean square angular frequency. K exceeds the classical 3kT/2 by an amount that, when hot, goes as the force constant over the mass, so among one element's sites the stiffest draws the heavy isotopes most. Modes too soft to count elsewhere are given their classical energy here. For a nominal isotope one unit heavier than the element's mean mass m, whether or not it has one, ln β = (K/kT − 3/2)/(m + 1), to first order in the mass. For the first site below at 300 K that is (45.701/25.852 − 1.5)/(19.00 + 1) = 13.39×10⁻³. Between two phases at equilibrium the difference of their 1000 ln β is the vibrational part of the fractionation, per thousand. In the heaviest elements the nucleus's size matters more.

| Element | Atoms | Nearest neighbour (Å) | K at 20 K (meV) | K at 300 K | K at 600 K | Force constant (N/m) | 1000 ln β at 300 K | At 600 K |
| --- | --- | --- | --- | --- | --- | --- | --- | --- |
| F | 2 | 2.124 | 25.869 | 45.701 | 81.194 | 112 | 13.39 | 3.52 |
| F | 2 | 2.116 | 25.830 | 45.707 | 81.198 | 112 | 13.40 | 3.52 |
| F | 2 | 1.941 | 28.151 | 48.104 | 82.626 | 158 | 18.04 | 4.90 |
| F | 2 | 1.939 | 28.129 | 48.104 | 82.628 | 158 | 18.04 | 4.91 |
| F | 2 | 1.929 | 28.989 | 48.391 | 82.782 | 163 | 18.59 | 5.05 |
| F | 2 | 1.933 | 28.936 | 48.321 | 82.737 | 161 | 18.46 | 5.01 |
| F | 2 | 1.940 | 27.580 | 47.976 | 82.563 | 156 | 17.79 | 4.84 |
| F | 2 | 1.941 | 27.510 | 47.931 | 82.536 | 155 | 17.70 | 4.82 |
| F | 2 | 1.929 | 29.113 | 48.422 | 82.798 | 163 | 18.65 | 5.07 |
| F | 2 | 1.937 | 28.376 | 48.233 | 82.703 | 160 | 18.29 | 4.98 |
| F | 2 | 1.844 | 30.788 | 49.832 | 83.659 | 191 | 21.38 | 5.90 |
| F | 1 | 1.934 | 29.738 | 48.547 | 82.851 | 164 | 18.90 | 5.12 |
| F | 1 | 1.934 | 28.386 | 48.140 | 82.640 | 158 | 18.11 | 4.92 |
| F | 1 | 1.859 | 31.577 | 49.952 | 83.701 | 192 | 21.61 | 5.94 |
| F | 2 | 1.826 | 31.563 | 50.617 | 84.159 | 208 | 22.90 | 6.39 |
| F | 2 | 1.992 | 27.581 | 46.596 | 81.685 | 127 | 15.12 | 3.99 |
| F | 2 | 1.942 | 28.109 | 48.054 | 82.596 | 157 | 17.94 | 4.87 |
| F | 2 | 2.076 | 27.452 | 46.522 | 81.647 | 126 | 14.98 | 3.96 |
| F | 1 | 1.857 | 30.433 | 49.725 | 83.601 | 189 | 21.17 | 5.85 |
| F | 1 | 1.848 | 31.252 | 49.851 | 83.645 | 190 | 21.42 | 5.89 |
| F | 2 | 1.929 | 29.015 | 48.410 | 82.794 | 163 | 18.63 | 5.07 |
| F | 1 | 1.931 | 29.752 | 48.578 | 82.871 | 165 | 18.96 | 5.14 |
| F | 1 | 1.843 | 32.502 | 50.328 | 83.909 | 199 | 22.34 | 6.14 |
| F | 1 | 1.939 | 28.333 | 48.035 | 82.575 | 156 | 17.91 | 4.85 |
| Sb | 1 | 1.843 | 23.159 | 46.332 | 81.711 | 833 | 2.38 | 0.65 |
| Ta | 1 | 1.826 | 16.885 | 43.670 | 80.243 | 800 | 1.04 | 0.29 |
| Bi | 1 | 1.931 | 14.646 | 42.540 | 79.591 | 695 | 0.69 | 0.19 |
| Bi | 1 | 1.934 | 14.739 | 42.560 | 79.600 | 698 | 0.70 | 0.19 |
| Bi | 2 | 1.929 | 14.353 | 42.484 | 79.565 | 687 | 0.68 | 0.19 |
| Bi | 2 | 1.929 | 14.704 | 42.554 | 79.599 | 698 | 0.70 | 0.19 |

### Ordering F1-1

The phonons are the learned potential's, from a supercell of 3360 atoms and a mesh of 8×8×6 wave vectors. Distances are those of its static structure, with no thermal expansion.

#### Near contacts

Each row is a set of contacts that symmetry makes equal, in the first shell of its two elements. Two elements are listed if their shortest distance is within 1.25 times the larger of their nearest-neighbour distances. A shell ends at the widest gap in their distances that begins within 1.35 times the shortest. σ² is in Å². The last column is the share of the two atoms' separate motion at 300 K that their moving together removes.

| Pair | Length (Å) | In the primitive cell | σ² at 20 K | σ² at 100 K | σ² at 200 K | σ² at 300 K | σ² at 450 K | σ² at 600 K | Correlation |
| --- | --- | --- | --- | --- | --- | --- | --- | --- | --- |
| Sb–F | 1.843 | 1 | 0.0015 | 0.0015 | 0.0015 | 0.0016 | 0.0018 | 0.0022 | 95% |
| Sb–F | 1.844 | 1 | 0.0015 | 0.0015 | 0.0015 | 0.0016 | 0.0018 | 0.0022 | 94% |
| Sb–F | 1.844 | 1 | 0.0015 | 0.0015 | 0.0015 | 0.0016 | 0.0018 | 0.0022 | 94% |
| Sb–F | 1.848 | 1 | 0.0015 | 0.0015 | 0.0015 | 0.0016 | 0.0019 | 0.0022 | 95% |
| Sb–F | 1.989 | 1 | 0.0022 | 0.0022 | 0.0025 | 0.0030 | 0.0039 | 0.0050 | 88% |
| Sb–F | 1.991 | 1 | 0.0023 | 0.0023 | 0.0026 | 0.0032 | 0.0042 | 0.0052 | 87% |
| Ta–F | 1.819 | 1 | 0.0013 | 0.0013 | 0.0014 | 0.0014 | 0.0016 | 0.0019 | 95% |
| Ta–F | 1.824 | 1 | 0.0014 | 0.0014 | 0.0014 | 0.0015 | 0.0017 | 0.0020 | 94% |
| Ta–F | 1.852 | 1 | 0.0014 | 0.0014 | 0.0015 | 0.0016 | 0.0018 | 0.0022 | 95% |
| Ta–F | 1.853 | 1 | 0.0014 | 0.0014 | 0.0015 | 0.0016 | 0.0018 | 0.0022 | 95% |
| Ta–F | 2.080 | 1 | 0.0024 | 0.0025 | 0.0031 | 0.0039 | 0.0052 | 0.0067 | 83% |
| Ta–F | 2.123 | 1 | 0.0024 | 0.0027 | 0.0035 | 0.0045 | 0.0062 | 0.0079 | 82% |
| Bi–F | 1.929 | 1 | 0.0015 | 0.0015 | 0.0016 | 0.0017 | 0.0020 | 0.0024 | 95% |
| Bi–F | 1.929 | 1 | 0.0015 | 0.0015 | 0.0016 | 0.0017 | 0.0020 | 0.0024 | 95% |
| Bi–F | 1.930 | 1 | 0.0015 | 0.0015 | 0.0016 | 0.0017 | 0.0020 | 0.0024 | 95% |
| Bi–F | 1.930 | 1 | 0.0015 | 0.0015 | 0.0016 | 0.0017 | 0.0020 | 0.0024 | 95% |
| Bi–F | 1.931 | 1 | 0.0015 | 0.0015 | 0.0016 | 0.0017 | 0.0020 | 0.0025 | 95% |
| Bi–F | 1.933 | 1 | 0.0016 | 0.0016 | 0.0016 | 0.0017 | 0.0021 | 0.0025 | 95% |
| Bi–F | 1.933 | 1 | 0.0016 | 0.0016 | 0.0016 | 0.0017 | 0.0021 | 0.0025 | 95% |
| Bi–F | 1.933 | 1 | 0.0016 | 0.0016 | 0.0016 | 0.0017 | 0.0021 | 0.0025 | 95% |
| Bi–F | 1.933 | 1 | 0.0016 | 0.0016 | 0.0016 | 0.0017 | 0.0021 | 0.0025 | 95% |
| Bi–F | 1.935 | 1 | 0.0016 | 0.0016 | 0.0016 | 0.0017 | 0.0021 | 0.0025 | 95% |
| Bi–F | 1.935 | 1 | 0.0016 | 0.0016 | 0.0016 | 0.0017 | 0.0021 | 0.0025 | 95% |
| Bi–F | 1.936 | 1 | 0.0015 | 0.0015 | 0.0016 | 0.0017 | 0.0020 | 0.0024 | 93% |
| Bi–F | 1.939 | 1 | 0.0016 | 0.0016 | 0.0016 | 0.0018 | 0.0021 | 0.0025 | 95% |
| Bi–F | 1.940 | 1 | 0.0015 | 0.0016 | 0.0016 | 0.0017 | 0.0021 | 0.0025 | 93% |
| Bi–F | 1.940 | 1 | 0.0015 | 0.0015 | 0.0016 | 0.0017 | 0.0020 | 0.0025 | 93% |
| Bi–F | 1.940 | 1 | 0.0015 | 0.0015 | 0.0016 | 0.0017 | 0.0020 | 0.0025 | 93% |
| Bi–F | 1.940 | 1 | 0.0015 | 0.0016 | 0.0016 | 0.0017 | 0.0021 | 0.0025 | 93% |
| Bi–F | 1.940 | 1 | 0.0015 | 0.0015 | 0.0016 | 0.0017 | 0.0020 | 0.0025 | 93% |
| Bi–F | 1.940 | 1 | 0.0015 | 0.0015 | 0.0016 | 0.0017 | 0.0021 | 0.0025 | 93% |
| Bi–F | 1.941 | 1 | 0.0015 | 0.0016 | 0.0016 | 0.0017 | 0.0020 | 0.0025 | 93% |
| Bi–F | 1.941 | 1 | 0.0015 | 0.0016 | 0.0016 | 0.0017 | 0.0021 | 0.0025 | 93% |
| Bi–F | 1.941 | 1 | 0.0015 | 0.0016 | 0.0016 | 0.0017 | 0.0021 | 0.0025 | 93% |
| Bi–F | 1.942 | 1 | 0.0016 | 0.0016 | 0.0016 | 0.0017 | 0.0021 | 0.0025 | 93% |
| Bi–F | 1.942 | 1 | 0.0016 | 0.0016 | 0.0016 | 0.0017 | 0.0021 | 0.0025 | 93% |
| Bi–F | 2.115 | 1 | 0.0023 | 0.0024 | 0.0029 | 0.0037 | 0.0049 | 0.0063 | 84% |
| Bi–F | 2.116 | 1 | 0.0024 | 0.0025 | 0.0031 | 0.0038 | 0.0052 | 0.0066 | 83% |
| Bi–F | 2.117 | 1 | 0.0024 | 0.0025 | 0.0031 | 0.0039 | 0.0052 | 0.0067 | 84% |
| Bi–F | 2.120 | 1 | 0.0024 | 0.0026 | 0.0031 | 0.0039 | 0.0053 | 0.0067 | 84% |
| Bi–F | 2.121 | 1 | 0.0024 | 0.0026 | 0.0031 | 0.0039 | 0.0053 | 0.0067 | 83% |
| Bi–F | 2.122 | 1 | 0.0024 | 0.0026 | 0.0031 | 0.0039 | 0.0052 | 0.0067 | 84% |
| Bi–F | 2.127 | 1 | 0.0024 | 0.0026 | 0.0032 | 0.0040 | 0.0055 | 0.0070 | 82% |
| Bi–F | 2.129 | 1 | 0.0024 | 0.0026 | 0.0032 | 0.0040 | 0.0054 | 0.0070 | 84% |
| Bi–F | 2.130 | 1 | 0.0024 | 0.0026 | 0.0032 | 0.0041 | 0.0055 | 0.0071 | 83% |
| Bi–F | 2.133 | 1 | 0.0024 | 0.0026 | 0.0033 | 0.0041 | 0.0056 | 0.0072 | 82% |
| Bi–F | 2.135 | 1 | 0.0025 | 0.0027 | 0.0033 | 0.0042 | 0.0057 | 0.0073 | 81% |
| Bi–F | 2.183 | 1 | 0.0026 | 0.0029 | 0.0039 | 0.0050 | 0.0069 | 0.0090 | 79% |

Where a shell is narrow, a measurement sees its thermal σ² and the static variance of its lengths added together. By kind, and split at any gap of over 0.2 Å, these are:

| Pair | Contacts in the primitive cell | Mean length (Å) | Static variance (Å²) | Thermal σ² at 20 K (Å²) | At 300 K | Range of lengths (Å) | Range of σ² at 300 K |
| --- | --- | --- | --- | --- | --- | --- | --- |
| Sb–F | 6 | 1.893 | 0.0047 | 0.0017 | 0.0021 | 1.843 to 1.991 | 0.0016 to 0.0032 |
| Ta–F from 1.82 Å | 4 | 1.837 | 0.0002 | 0.0014 | 0.0015 | 1.819 to 1.853 | 0.0014 to 0.0016 |
| Ta–F from 2.08 Å | 2 | 2.102 | 0.0005 | 0.0024 | 0.0042 | 2.080 to 2.123 | 0.0039 to 0.0045 |
| Bi–F | 36 | 2.001 | 0.0084 | 0.0018 | 0.0025 | 1.929 to 2.183 | 0.0017 to 0.0050 |

#### Pair distribution

Every pair within 13.5 Å adds a Gaussian of variance σ² at its distance. With ρᵢⱼ(r) the pairs of two elements per Å and per atom, each counted from both of its atoms, ρ the atoms per Å³ and w an element's weight, G(r) = Σ wᵢ·wⱼ·ρᵢⱼ(r)/(⟨w⟩²·r) − 4πr·ρ. Here ρ = 1/14.096. For X-rays w is taken as the atomic number, and for neutrons it is the natural element's scattering length in pymatgen's table. At 300 K, in 1/Å²:

| r (Å) | X-rays | neutrons |
| --- | --- | --- |
| 1.20 | −1.07 | −1.07 |
| 1.30 | −1.16 | −1.16 |
| 1.40 | −1.25 | −1.25 |
| 1.50 | −1.34 | −1.34 |
| 1.60 | −1.43 | −1.43 |
| 1.70 | −1.51 | −1.51 |
| 1.80 | −0.06 | −0.49 |
| 1.90 | 5.34 | 3.52 |
| 2.00 | 1.73 | 0.83 |
| 2.10 | 0.93 | 0.19 |
| 2.20 | −0.52 | −0.89 |
| 2.30 | −1.94 | −1.93 |
| 2.40 | −2.08 | −1.87 |
| 2.50 | −1.99 | −1.13 |
| 2.60 | −1.67 | 0.60 |
| 2.70 | −1.30 | 2.60 |
| 2.80 | −1.18 | 3.45 |
| 2.90 | −1.39 | 2.74 |
| 3.00 | −1.72 | 1.32 |
| 3.10 | −1.95 | 0.05 |
| 3.20 | −1.95 | −0.82 |
| 3.30 | −1.71 | −1.25 |
| 3.40 | −1.28 | −1.29 |
| 3.50 | −0.88 | −1.14 |
| 3.60 | −0.78 | −1.00 |
| 3.70 | −1.12 | −1.09 |
| 3.80 | −1.74 | −1.18 |
| 3.90 | −2.44 | −1.62 |
| 4.00 | −2.63 | −1.72 |
| 4.10 | −0.87 | −1.49 |
| 4.20 | 3.83 | −0.85 |
| 4.30 | 2.38 | −0.24 |
| 4.40 | 1.31 | 0.76 |
| 4.50 | 2.51 | 1.78 |
| 4.60 | 3.01 | 2.11 |
| 4.70 | 3.60 | 2.17 |
| 4.80 | 4.76 | 2.50 |
| 4.90 | 5.48 | 2.84 |
| 5.00 | 4.89 | 2.60 |
| 5.10 | 3.09 | 1.55 |
| 5.20 | 0.56 | 0.02 |
| 5.30 | −1.85 | −1.42 |
| 5.40 | −3.25 | −2.33 |
| 5.50 | −3.70 | −2.68 |
| 5.60 | −3.75 | −2.61 |
| 5.70 | −3.42 | −2.19 |
| 5.80 | −2.22 | −1.38 |
| 5.90 | −0.12 | −0.20 |
| 6.00 | 1.65 | 0.97 |
| 6.10 | 2.57 | 1.84 |
| 6.20 | 2.64 | 1.97 |
| 6.30 | 1.46 | 1.29 |
| 6.40 | 0.19 | 0.78 |
| 6.50 | −0.55 | 0.55 |
| 6.60 | −0.68 | 0.43 |
| 6.70 | −0.86 | 0.02 |
| 6.80 | −1.58 | −0.83 |
| 6.90 | −2.64 | −1.82 |
| 7.00 | −3.40 | −2.38 |
| 7.10 | −3.39 | −2.14 |
| 7.20 | −2.58 | −1.13 |
| 7.30 | −1.12 | 0.30 |
| 7.40 | 1.04 | 1.69 |
| 7.50 | 3.37 | 2.64 |
| 7.60 | 4.21 | 2.71 |
| 7.70 | 2.48 | 1.69 |
| 7.80 | −0.74 | −0.06 |
| 7.90 | −3.39 | −1.75 |
| 8.00 | −4.30 | −2.70 |

#### Kinetic energies and isotopes

An atom's kinetic energy K is half of its share of every mode's energy, and its mean force constant is its mass times its mean square angular frequency. K exceeds the classical 3kT/2 by an amount that, when hot, goes as the force constant over the mass, so among one element's sites the stiffest draws the heavy isotopes most. Modes too soft to count elsewhere are given their classical energy here. For a nominal isotope one unit heavier than the element's mean mass m, whether or not it has one, ln β = (K/kT − 3/2)/(m + 1), to first order in the mass. For the first site below at 300 K that is (46.594/25.852 − 1.5)/(19.00 + 1) = 15.12×10⁻³. Between two phases at equilibrium the difference of their 1000 ln β is the vibrational part of the fractionation, per thousand. In the heaviest elements the nucleus's size matters more.

| Element | Atoms | Nearest neighbour (Å) | K at 20 K (meV) | K at 300 K | K at 600 K | Force constant (N/m) | 1000 ln β at 300 K | At 600 K |
| --- | --- | --- | --- | --- | --- | --- | --- | --- |
| F | 1 | 1.991 | 27.603 | 46.594 | 81.682 | 127 | 15.12 | 3.99 |
| F | 1 | 2.120 | 25.842 | 45.700 | 81.194 | 112 | 13.39 | 3.52 |
| F | 1 | 1.940 | 28.130 | 48.083 | 82.614 | 157 | 18.00 | 4.89 |
| F | 1 | 1.936 | 28.377 | 48.256 | 82.719 | 161 | 18.33 | 4.99 |
| F | 1 | 1.929 | 29.010 | 48.398 | 82.786 | 163 | 18.61 | 5.06 |
| F | 1 | 1.930 | 29.057 | 48.382 | 82.773 | 162 | 18.58 | 5.05 |
| F | 1 | 1.942 | 27.611 | 47.928 | 82.531 | 155 | 17.70 | 4.81 |
| F | 1 | 1.844 | 30.784 | 49.828 | 83.656 | 191 | 21.37 | 5.90 |
| F | 1 | 1.852 | 31.329 | 50.062 | 83.790 | 195 | 21.83 | 6.03 |
| F | 1 | 1.853 | 31.271 | 50.036 | 83.775 | 195 | 21.78 | 6.01 |
| F | 1 | 1.824 | 31.954 | 50.734 | 84.224 | 210 | 23.12 | 6.45 |
| F | 1 | 1.819 | 32.371 | 50.994 | 84.383 | 215 | 23.63 | 6.60 |
| F | 1 | 1.941 | 27.491 | 47.932 | 82.538 | 155 | 17.71 | 4.82 |
| F | 1 | 1.933 | 30.026 | 48.638 | 82.898 | 166 | 19.07 | 5.17 |
| F | 1 | 1.848 | 31.276 | 49.869 | 83.656 | 191 | 21.45 | 5.90 |
| F | 1 | 1.933 | 29.911 | 48.608 | 82.883 | 165 | 19.01 | 5.15 |
| F | 1 | 1.942 | 27.611 | 47.932 | 82.534 | 155 | 17.71 | 4.81 |
| F | 1 | 1.989 | 29.380 | 47.528 | 82.200 | 143 | 16.92 | 4.49 |
| F | 1 | 1.940 | 27.648 | 47.981 | 82.565 | 156 | 17.80 | 4.84 |
| F | 1 | 2.080 | 27.531 | 46.544 | 81.658 | 126 | 15.02 | 3.97 |
| F | 1 | 1.941 | 28.163 | 48.097 | 82.622 | 158 | 18.03 | 4.90 |
| F | 1 | 1.940 | 28.089 | 48.089 | 82.620 | 158 | 18.01 | 4.90 |
| F | 1 | 2.122 | 25.893 | 45.713 | 81.200 | 112 | 13.41 | 3.52 |
| F | 1 | 2.116 | 25.824 | 45.666 | 81.174 | 111 | 13.32 | 3.50 |
| F | 1 | 1.939 | 28.340 | 48.037 | 82.575 | 156 | 17.91 | 4.85 |
| F | 1 | 1.935 | 28.299 | 48.125 | 82.632 | 158 | 18.08 | 4.91 |
| F | 1 | 1.929 | 28.955 | 48.391 | 82.783 | 163 | 18.59 | 5.06 |
| F | 1 | 1.933 | 28.958 | 48.294 | 82.720 | 160 | 18.41 | 4.99 |
| F | 1 | 1.930 | 28.972 | 48.374 | 82.771 | 162 | 18.56 | 5.04 |
| F | 1 | 1.933 | 28.897 | 48.306 | 82.729 | 161 | 18.43 | 5.00 |
| F | 1 | 1.941 | 28.205 | 48.114 | 82.631 | 158 | 18.06 | 4.91 |
| F | 1 | 1.940 | 28.180 | 48.105 | 82.627 | 158 | 18.04 | 4.90 |
| F | 1 | 1.843 | 32.429 | 50.317 | 83.906 | 199 | 22.32 | 6.14 |
| F | 1 | 1.940 | 27.637 | 47.976 | 82.562 | 156 | 17.79 | 4.84 |
| F | 1 | 1.931 | 29.766 | 48.591 | 82.880 | 165 | 18.98 | 5.15 |
| F | 1 | 1.935 | 28.316 | 48.111 | 82.624 | 158 | 18.05 | 4.90 |
| F | 1 | 2.121 | 25.848 | 45.736 | 81.215 | 112 | 13.46 | 3.54 |
| F | 1 | 1.940 | 27.564 | 47.973 | 82.561 | 156 | 17.78 | 4.84 |
| F | 1 | 2.117 | 25.825 | 45.705 | 81.197 | 112 | 13.40 | 3.52 |
| F | 1 | 1.844 | 30.775 | 49.837 | 83.662 | 191 | 21.39 | 5.91 |
| Sb | 1 | 1.843 | 23.251 | 46.377 | 81.736 | 838 | 2.39 | 0.66 |
| Ta | 1 | 1.819 | 16.771 | 43.705 | 80.271 | 809 | 1.05 | 0.29 |
| Bi | 1 | 1.933 | 14.687 | 42.549 | 79.595 | 696 | 0.69 | 0.19 |
| Bi | 1 | 1.929 | 14.370 | 42.491 | 79.569 | 688 | 0.68 | 0.19 |
| Bi | 1 | 1.931 | 14.712 | 42.567 | 79.605 | 700 | 0.70 | 0.19 |
| Bi | 1 | 1.933 | 14.727 | 42.553 | 79.596 | 696 | 0.70 | 0.19 |
| Bi | 1 | 1.930 | 14.603 | 42.521 | 79.581 | 692 | 0.69 | 0.19 |
| Bi | 1 | 1.930 | 14.551 | 42.507 | 79.574 | 689 | 0.69 | 0.19 |

### Ordering F1-6

The phonons are the learned potential's, from a supercell of 3360 atoms and a mesh of 8×8×6 wave vectors. Distances are those of its static structure, with no thermal expansion.

#### Near contacts

Each row is a set of contacts that symmetry makes equal, in the first shell of its two elements. Two elements are listed if their shortest distance is within 1.25 times the larger of their nearest-neighbour distances. A shell ends at the widest gap in their distances that begins within 1.35 times the shortest. σ² is in Å². The last column is the share of the two atoms' separate motion at 300 K that their moving together removes.

| Pair | Length (Å) | In the primitive cell | σ² at 20 K | σ² at 100 K | σ² at 200 K | σ² at 300 K | σ² at 450 K | σ² at 600 K | Correlation |
| --- | --- | --- | --- | --- | --- | --- | --- | --- | --- |
| Sb–F | 1.843 | 1 | 0.0015 | 0.0015 | 0.0015 | 0.0016 | 0.0019 | 0.0022 | 95% |
| Sb–F | 1.844 | 1 | 0.0015 | 0.0015 | 0.0015 | 0.0016 | 0.0018 | 0.0022 | 94% |
| Sb–F | 1.846 | 1 | 0.0015 | 0.0015 | 0.0015 | 0.0016 | 0.0018 | 0.0022 | 94% |
| Sb–F | 1.848 | 1 | 0.0015 | 0.0015 | 0.0015 | 0.0016 | 0.0019 | 0.0022 | 95% |
| Sb–F | 1.991 | 1 | 0.0023 | 0.0023 | 0.0027 | 0.0032 | 0.0042 | 0.0053 | 87% |
| Sb–F | 1.992 | 1 | 0.0023 | 0.0023 | 0.0027 | 0.0032 | 0.0042 | 0.0053 | 86% |
| Ta–F | 1.825 | 1 | 0.0014 | 0.0014 | 0.0014 | 0.0015 | 0.0017 | 0.0020 | 94% |
| Ta–F | 1.825 | 1 | 0.0014 | 0.0014 | 0.0014 | 0.0015 | 0.0017 | 0.0020 | 94% |
| Ta–F | 1.853 | 1 | 0.0014 | 0.0014 | 0.0015 | 0.0016 | 0.0018 | 0.0022 | 96% |
| Ta–F | 1.857 | 1 | 0.0014 | 0.0014 | 0.0015 | 0.0016 | 0.0019 | 0.0022 | 95% |
| Ta–F | 2.082 | 1 | 0.0024 | 0.0026 | 0.0031 | 0.0039 | 0.0053 | 0.0068 | 84% |
| Ta–F | 2.087 | 1 | 0.0024 | 0.0026 | 0.0032 | 0.0040 | 0.0054 | 0.0069 | 83% |
| Bi–F | 1.929 | 1 | 0.0015 | 0.0015 | 0.0016 | 0.0017 | 0.0020 | 0.0024 | 95% |
| Bi–F | 1.929 | 1 | 0.0015 | 0.0015 | 0.0016 | 0.0017 | 0.0020 | 0.0024 | 95% |
| Bi–F | 1.929 | 1 | 0.0015 | 0.0015 | 0.0016 | 0.0017 | 0.0020 | 0.0024 | 95% |
| Bi–F | 1.929 | 1 | 0.0015 | 0.0015 | 0.0016 | 0.0017 | 0.0020 | 0.0024 | 95% |
| Bi–F | 1.930 | 1 | 0.0015 | 0.0015 | 0.0016 | 0.0017 | 0.0020 | 0.0024 | 95% |
| Bi–F | 1.931 | 1 | 0.0015 | 0.0015 | 0.0016 | 0.0017 | 0.0021 | 0.0025 | 95% |
| Bi–F | 1.933 | 1 | 0.0015 | 0.0016 | 0.0016 | 0.0017 | 0.0021 | 0.0025 | 95% |
| Bi–F | 1.933 | 1 | 0.0016 | 0.0016 | 0.0016 | 0.0017 | 0.0021 | 0.0025 | 95% |
| Bi–F | 1.933 | 1 | 0.0016 | 0.0016 | 0.0016 | 0.0017 | 0.0021 | 0.0025 | 95% |
| Bi–F | 1.935 | 1 | 0.0016 | 0.0016 | 0.0016 | 0.0017 | 0.0021 | 0.0025 | 95% |
| Bi–F | 1.935 | 1 | 0.0016 | 0.0016 | 0.0016 | 0.0017 | 0.0021 | 0.0025 | 95% |
| Bi–F | 1.936 | 1 | 0.0015 | 0.0015 | 0.0016 | 0.0017 | 0.0020 | 0.0024 | 94% |
| Bi–F | 1.936 | 1 | 0.0015 | 0.0015 | 0.0016 | 0.0017 | 0.0020 | 0.0024 | 93% |
| Bi–F | 1.939 | 1 | 0.0015 | 0.0015 | 0.0016 | 0.0017 | 0.0020 | 0.0025 | 93% |
| Bi–F | 1.939 | 1 | 0.0016 | 0.0016 | 0.0016 | 0.0018 | 0.0021 | 0.0025 | 95% |
| Bi–F | 1.939 | 1 | 0.0015 | 0.0015 | 0.0016 | 0.0017 | 0.0020 | 0.0025 | 93% |
| Bi–F | 1.940 | 1 | 0.0015 | 0.0015 | 0.0016 | 0.0017 | 0.0020 | 0.0025 | 93% |
| Bi–F | 1.941 | 1 | 0.0015 | 0.0016 | 0.0016 | 0.0017 | 0.0020 | 0.0025 | 93% |
| Bi–F | 1.941 | 1 | 0.0015 | 0.0015 | 0.0016 | 0.0017 | 0.0021 | 0.0025 | 93% |
| Bi–F | 1.941 | 1 | 0.0015 | 0.0016 | 0.0016 | 0.0017 | 0.0020 | 0.0025 | 93% |
| Bi–F | 1.941 | 1 | 0.0015 | 0.0016 | 0.0016 | 0.0017 | 0.0021 | 0.0025 | 93% |
| Bi–F | 1.941 | 1 | 0.0015 | 0.0015 | 0.0016 | 0.0017 | 0.0021 | 0.0025 | 93% |
| Bi–F | 1.942 | 1 | 0.0016 | 0.0016 | 0.0016 | 0.0017 | 0.0021 | 0.0025 | 93% |
| Bi–F | 1.942 | 1 | 0.0016 | 0.0016 | 0.0016 | 0.0017 | 0.0021 | 0.0025 | 93% |
| Bi–F | 2.109 | 1 | 0.0023 | 0.0024 | 0.0029 | 0.0036 | 0.0048 | 0.0061 | 85% |
| Bi–F | 2.112 | 1 | 0.0023 | 0.0024 | 0.0029 | 0.0036 | 0.0049 | 0.0062 | 85% |
| Bi–F | 2.117 | 1 | 0.0024 | 0.0025 | 0.0031 | 0.0038 | 0.0052 | 0.0066 | 84% |
| Bi–F | 2.121 | 1 | 0.0024 | 0.0025 | 0.0031 | 0.0039 | 0.0052 | 0.0067 | 83% |
| Bi–F | 2.123 | 1 | 0.0024 | 0.0026 | 0.0031 | 0.0039 | 0.0053 | 0.0068 | 83% |
| Bi–F | 2.124 | 1 | 0.0024 | 0.0026 | 0.0032 | 0.0040 | 0.0054 | 0.0069 | 82% |
| Bi–F | 2.126 | 1 | 0.0024 | 0.0026 | 0.0032 | 0.0040 | 0.0054 | 0.0069 | 83% |
| Bi–F | 2.126 | 1 | 0.0024 | 0.0026 | 0.0032 | 0.0040 | 0.0054 | 0.0069 | 83% |
| Bi–F | 2.128 | 1 | 0.0024 | 0.0026 | 0.0032 | 0.0040 | 0.0054 | 0.0069 | 82% |
| Bi–F | 2.134 | 1 | 0.0024 | 0.0026 | 0.0033 | 0.0041 | 0.0056 | 0.0072 | 83% |
| Bi–F | 2.181 | 1 | 0.0026 | 0.0029 | 0.0038 | 0.0050 | 0.0069 | 0.0089 | 79% |
| Bi–F | 2.183 | 1 | 0.0026 | 0.0029 | 0.0039 | 0.0051 | 0.0070 | 0.0091 | 80% |

Where a shell is narrow, a measurement sees its thermal σ² and the static variance of its lengths added together. By kind, and split at any gap of over 0.2 Å, these are:

| Pair | Contacts in the primitive cell | Mean length (Å) | Static variance (Å²) | Thermal σ² at 20 K (Å²) | At 300 K | Range of lengths (Å) | Range of σ² at 300 K |
| --- | --- | --- | --- | --- | --- | --- | --- |
| Sb–F | 6 | 1.894 | 0.0048 | 0.0017 | 0.0021 | 1.843 to 1.992 | 0.0016 to 0.0032 |
| Ta–F from 1.82 Å | 4 | 1.840 | 0.0002 | 0.0014 | 0.0015 | 1.825 to 1.857 | 0.0015 to 0.0016 |
| Ta–F from 2.08 Å | 2 | 2.085 | 0.0000 | 0.0024 | 0.0040 | 2.082 to 2.087 | 0.0039 to 0.0040 |
| Bi–F | 36 | 2.001 | 0.0087 | 0.0018 | 0.0025 | 1.929 to 2.183 | 0.0017 to 0.0051 |

#### Pair distribution

Every pair within 13.5 Å adds a Gaussian of variance σ² at its distance. With ρᵢⱼ(r) the pairs of two elements per Å and per atom, each counted from both of its atoms, ρ the atoms per Å³ and w an element's weight, G(r) = Σ wᵢ·wⱼ·ρᵢⱼ(r)/(⟨w⟩²·r) − 4πr·ρ. Here ρ = 1/14.094. For X-rays w is taken as the atomic number, and for neutrons it is the natural element's scattering length in pymatgen's table. At 300 K, in 1/Å²:

| r (Å) | X-rays | neutrons |
| --- | --- | --- |
| 1.20 | −1.07 | −1.07 |
| 1.30 | −1.16 | −1.16 |
| 1.40 | −1.25 | −1.25 |
| 1.50 | −1.34 | −1.34 |
| 1.60 | −1.43 | −1.43 |
| 1.70 | −1.51 | −1.51 |
| 1.80 | −0.13 | −0.54 |
| 1.90 | 5.45 | 3.60 |
| 2.00 | 1.70 | 0.81 |
| 2.10 | 0.89 | 0.16 |
| 2.20 | −0.53 | −0.90 |
| 2.30 | −1.91 | −1.91 |
| 2.40 | −2.08 | −1.87 |
| 2.50 | −1.99 | −1.13 |
| 2.60 | −1.67 | 0.60 |
| 2.70 | −1.30 | 2.61 |
| 2.80 | −1.18 | 3.46 |
| 2.90 | −1.39 | 2.74 |
| 3.00 | −1.72 | 1.32 |
| 3.10 | −1.95 | 0.06 |
| 3.20 | −1.96 | −0.82 |
| 3.30 | −1.72 | −1.26 |
| 3.40 | −1.29 | −1.30 |
| 3.50 | −0.89 | −1.15 |
| 3.60 | −0.77 | −1.00 |
| 3.70 | −1.10 | −1.07 |
| 3.80 | −1.73 | −1.17 |
| 3.90 | −2.45 | −1.62 |
| 4.00 | −2.76 | −1.77 |
| 4.10 | −0.75 | −1.49 |
| 4.20 | 4.17 | −0.81 |
| 4.30 | 2.04 | −0.26 |
| 4.40 | 1.35 | 0.80 |
| 4.50 | 2.53 | 1.79 |
| 4.60 | 2.95 | 2.08 |
| 4.70 | 3.51 | 2.14 |
| 4.80 | 4.72 | 2.49 |
| 4.90 | 5.48 | 2.85 |
| 5.00 | 4.88 | 2.61 |
| 5.10 | 3.10 | 1.55 |
| 5.20 | 0.59 | 0.02 |
| 5.30 | −1.82 | −1.41 |
| 5.40 | −3.24 | −2.32 |
| 5.50 | −3.70 | −2.68 |
| 5.60 | −3.75 | −2.62 |
| 5.70 | −3.44 | −2.21 |
| 5.80 | −2.24 | −1.42 |
| 5.90 | −0.09 | −0.23 |
| 6.00 | 1.79 | 1.05 |
| 6.10 | 2.63 | 1.91 |
| 6.20 | 2.59 | 1.95 |
| 6.30 | 1.45 | 1.29 |
| 6.40 | 0.17 | 0.77 |
| 6.50 | −0.58 | 0.53 |
| 6.60 | −0.70 | 0.41 |
| 6.70 | −0.87 | 0.01 |
| 6.80 | −1.59 | −0.84 |
| 6.90 | −2.64 | −1.83 |
| 7.00 | −3.40 | −2.39 |
| 7.10 | −3.39 | −2.14 |
| 7.20 | −2.56 | −1.10 |
| 7.30 | −1.08 | 0.33 |
| 7.40 | 1.07 | 1.71 |
| 7.50 | 3.37 | 2.63 |
| 7.60 | 4.18 | 2.69 |
| 7.70 | 2.45 | 1.67 |
| 7.80 | −0.73 | −0.06 |
| 7.90 | −3.36 | −1.71 |
| 8.00 | −4.28 | −2.69 |

#### Kinetic energies and isotopes

An atom's kinetic energy K is half of its share of every mode's energy, and its mean force constant is its mass times its mean square angular frequency. K exceeds the classical 3kT/2 by an amount that, when hot, goes as the force constant over the mass, so among one element's sites the stiffest draws the heavy isotopes most. Modes too soft to count elsewhere are given their classical energy here. For a nominal isotope one unit heavier than the element's mean mass m, whether or not it has one, ln β = (K/kT − 3/2)/(m + 1), to first order in the mass. For the first site below at 300 K that is (45.732/25.852 − 1.5)/(19.00 + 1) = 13.45×10⁻³. Between two phases at equilibrium the difference of their 1000 ln β is the vibrational part of the fractionation, per thousand. In the heaviest elements the nucleus's size matters more.

| Element | Atoms | Nearest neighbour (Å) | K at 20 K (meV) | K at 300 K | K at 600 K | Force constant (N/m) | 1000 ln β at 300 K | At 600 K |
| --- | --- | --- | --- | --- | --- | --- | --- | --- |
| F | 1 | 2.121 | 25.831 | 45.732 | 81.212 | 112 | 13.45 | 3.54 |
| F | 1 | 1.991 | 27.592 | 46.565 | 81.666 | 126 | 15.06 | 3.98 |
| F | 1 | 1.936 | 28.329 | 48.241 | 82.710 | 160 | 18.30 | 4.98 |
| F | 1 | 1.941 | 28.165 | 48.092 | 82.619 | 157 | 18.02 | 4.90 |
| F | 1 | 1.930 | 28.944 | 48.366 | 82.767 | 162 | 18.55 | 5.04 |
| F | 1 | 1.929 | 29.135 | 48.414 | 82.792 | 163 | 18.64 | 5.06 |
| F | 1 | 1.846 | 30.730 | 49.778 | 83.624 | 190 | 21.28 | 5.87 |
| F | 1 | 1.941 | 27.675 | 47.993 | 82.571 | 156 | 17.82 | 4.85 |
| F | 1 | 1.853 | 31.207 | 50.024 | 83.769 | 195 | 21.75 | 6.01 |
| F | 1 | 1.857 | 31.034 | 49.863 | 83.667 | 191 | 21.44 | 5.91 |
| F | 1 | 1.825 | 31.995 | 50.711 | 84.205 | 209 | 23.08 | 6.43 |
| F | 1 | 1.825 | 31.993 | 50.716 | 84.209 | 209 | 23.09 | 6.43 |
| F | 1 | 1.941 | 27.614 | 47.951 | 82.546 | 155 | 17.74 | 4.83 |
| F | 1 | 1.843 | 32.482 | 50.323 | 83.906 | 199 | 22.33 | 6.14 |
| F | 1 | 1.935 | 28.255 | 48.107 | 82.623 | 158 | 18.04 | 4.90 |
| F | 1 | 1.931 | 29.879 | 48.619 | 82.892 | 166 | 19.03 | 5.16 |
| F | 1 | 1.942 | 27.505 | 47.917 | 82.527 | 155 | 17.68 | 4.81 |
| F | 1 | 2.082 | 27.485 | 46.546 | 81.661 | 126 | 15.03 | 3.97 |
| F | 1 | 1.844 | 30.777 | 49.836 | 83.662 | 191 | 21.39 | 5.91 |
| F | 1 | 2.087 | 27.472 | 46.524 | 81.647 | 126 | 14.98 | 3.96 |
| F | 1 | 1.939 | 28.053 | 48.081 | 82.616 | 157 | 17.99 | 4.89 |
| F | 1 | 1.941 | 28.220 | 48.112 | 82.630 | 158 | 18.05 | 4.91 |
| F | 1 | 2.117 | 25.809 | 45.702 | 81.195 | 112 | 13.39 | 3.52 |
| F | 1 | 2.124 | 25.921 | 45.697 | 81.190 | 111 | 13.38 | 3.51 |
| F | 1 | 1.935 | 28.370 | 48.133 | 82.636 | 158 | 18.10 | 4.91 |
| F | 1 | 1.939 | 28.274 | 48.031 | 82.573 | 156 | 17.90 | 4.85 |
| F | 1 | 1.933 | 28.901 | 48.309 | 82.731 | 161 | 18.43 | 5.00 |
| F | 1 | 1.929 | 29.041 | 48.394 | 82.782 | 163 | 18.60 | 5.05 |
| F | 1 | 1.929 | 29.062 | 48.414 | 82.795 | 163 | 18.64 | 5.07 |
| F | 1 | 1.929 | 28.975 | 48.397 | 82.786 | 163 | 18.61 | 5.06 |
| F | 1 | 1.939 | 28.119 | 48.106 | 82.630 | 158 | 18.04 | 4.91 |
| F | 1 | 1.936 | 28.370 | 48.262 | 82.722 | 161 | 18.34 | 5.00 |
| F | 1 | 1.933 | 29.902 | 48.610 | 82.885 | 166 | 19.02 | 5.15 |
| F | 1 | 1.940 | 27.522 | 47.957 | 82.553 | 155 | 17.75 | 4.83 |
| F | 1 | 1.933 | 29.778 | 48.576 | 82.869 | 165 | 18.95 | 5.14 |
| F | 1 | 1.848 | 31.297 | 49.859 | 83.649 | 190 | 21.43 | 5.89 |
| F | 1 | 1.992 | 27.578 | 46.589 | 81.680 | 127 | 15.11 | 3.99 |
| F | 1 | 1.941 | 27.662 | 47.986 | 82.567 | 156 | 17.81 | 4.85 |
| F | 1 | 2.123 | 25.906 | 45.728 | 81.209 | 112 | 13.44 | 3.53 |
| F | 1 | 1.942 | 27.627 | 47.951 | 82.546 | 155 | 17.74 | 4.83 |
| Sb | 1 | 1.843 | 23.160 | 46.330 | 81.710 | 833 | 2.38 | 0.65 |
| Ta | 1 | 1.825 | 16.858 | 43.674 | 80.248 | 802 | 1.04 | 0.29 |
| Bi | 1 | 1.933 | 14.780 | 42.580 | 79.612 | 702 | 0.70 | 0.19 |
| Bi | 1 | 1.930 | 14.593 | 42.520 | 79.581 | 692 | 0.69 | 0.19 |
| Bi | 1 | 1.933 | 14.816 | 42.584 | 79.613 | 702 | 0.70 | 0.19 |
| Bi | 1 | 1.931 | 14.610 | 42.535 | 79.588 | 694 | 0.69 | 0.19 |
| Bi | 1 | 1.929 | 14.382 | 42.492 | 79.570 | 688 | 0.68 | 0.19 |
| Bi | 1 | 1.929 | 14.330 | 42.479 | 79.563 | 686 | 0.68 | 0.18 |

### Ordering F1-9

The phonons are the learned potential's, from a supercell of 3360 atoms and a mesh of 8×8×6 wave vectors. Distances are those of its static structure, with no thermal expansion.

#### Near contacts

Each row is a set of contacts that symmetry makes equal, in the first shell of its two elements. Two elements are listed if their shortest distance is within 1.25 times the larger of their nearest-neighbour distances. A shell ends at the widest gap in their distances that begins within 1.35 times the shortest. σ² is in Å². The last column is the share of the two atoms' separate motion at 300 K that their moving together removes.

| Pair | Length (Å) | In the primitive cell | σ² at 20 K | σ² at 100 K | σ² at 200 K | σ² at 300 K | σ² at 450 K | σ² at 600 K | Correlation |
| --- | --- | --- | --- | --- | --- | --- | --- | --- | --- |
| Sb–F | 1.842 | 2 | 0.0015 | 0.0015 | 0.0015 | 0.0016 | 0.0018 | 0.0022 | 95% |
| Sb–F | 1.843 | 2 | 0.0015 | 0.0015 | 0.0015 | 0.0016 | 0.0018 | 0.0022 | 93% |
| Sb–F | 2.000 | 2 | 0.0023 | 0.0024 | 0.0027 | 0.0033 | 0.0044 | 0.0055 | 86% |
| Ta–F | 1.824 | 2 | 0.0014 | 0.0014 | 0.0014 | 0.0015 | 0.0017 | 0.0020 | 94% |
| Ta–F | 1.856 | 2 | 0.0014 | 0.0014 | 0.0015 | 0.0016 | 0.0019 | 0.0022 | 95% |
| Ta–F | 2.084 | 2 | 0.0024 | 0.0026 | 0.0032 | 0.0040 | 0.0054 | 0.0069 | 83% |
| Bi–F | 1.930 | 2 | 0.0015 | 0.0015 | 0.0016 | 0.0017 | 0.0020 | 0.0024 | 95% |
| Bi–F | 1.931 | 2 | 0.0015 | 0.0015 | 0.0016 | 0.0017 | 0.0020 | 0.0025 | 95% |
| Bi–F | 1.931 | 2 | 0.0015 | 0.0015 | 0.0016 | 0.0017 | 0.0020 | 0.0025 | 95% |
| Bi–F | 1.933 | 2 | 0.0015 | 0.0016 | 0.0016 | 0.0017 | 0.0021 | 0.0025 | 95% |
| Bi–F | 1.934 | 2 | 0.0015 | 0.0015 | 0.0016 | 0.0017 | 0.0020 | 0.0024 | 94% |
| Bi–F | 1.936 | 2 | 0.0016 | 0.0016 | 0.0016 | 0.0017 | 0.0021 | 0.0025 | 95% |
| Bi–F | 1.938 | 2 | 0.0015 | 0.0015 | 0.0016 | 0.0017 | 0.0020 | 0.0024 | 93% |
| Bi–F | 1.939 | 2 | 0.0016 | 0.0016 | 0.0016 | 0.0018 | 0.0021 | 0.0025 | 95% |
| Bi–F | 1.940 | 2 | 0.0015 | 0.0015 | 0.0016 | 0.0017 | 0.0020 | 0.0025 | 93% |
| Bi–F | 1.941 | 2 | 0.0015 | 0.0016 | 0.0016 | 0.0017 | 0.0021 | 0.0025 | 93% |
| Bi–F | 1.941 | 2 | 0.0015 | 0.0016 | 0.0016 | 0.0017 | 0.0020 | 0.0025 | 93% |
| Bi–F | 1.942 | 2 | 0.0016 | 0.0016 | 0.0016 | 0.0017 | 0.0021 | 0.0025 | 93% |
| Bi–F | 2.105 | 2 | 0.0023 | 0.0025 | 0.0029 | 0.0037 | 0.0049 | 0.0062 | 84% |
| Bi–F | 2.111 | 2 | 0.0023 | 0.0024 | 0.0029 | 0.0036 | 0.0048 | 0.0062 | 84% |
| Bi–F | 2.114 | 2 | 0.0024 | 0.0025 | 0.0030 | 0.0038 | 0.0051 | 0.0065 | 84% |
| Bi–F | 2.138 | 2 | 0.0025 | 0.0027 | 0.0033 | 0.0042 | 0.0057 | 0.0073 | 81% |
| Bi–F | 2.146 | 2 | 0.0025 | 0.0027 | 0.0034 | 0.0044 | 0.0060 | 0.0077 | 81% |
| Bi–F | 2.168 | 2 | 0.0025 | 0.0028 | 0.0037 | 0.0048 | 0.0066 | 0.0085 | 80% |

Where a shell is narrow, a measurement sees its thermal σ² and the static variance of its lengths added together. By kind, and split at any gap of over 0.2 Å, these are:

| Pair | Contacts in the primitive cell | Mean length (Å) | Static variance (Å²) | Thermal σ² at 20 K (Å²) | At 300 K | Range of lengths (Å) | Range of σ² at 300 K |
| --- | --- | --- | --- | --- | --- | --- | --- |
| Sb–F | 6 | 1.895 | 0.0055 | 0.0017 | 0.0022 | 1.842 to 2.000 | 0.0016 to 0.0033 |
| Ta–F from 1.82 Å | 4 | 1.840 | 0.0003 | 0.0014 | 0.0015 | 1.824 to 1.856 | 0.0015 to 0.0016 |
| Ta–F from 2.08 Å | 2 | 2.084 | 0.0000 | 0.0024 | 0.0040 | 2.084 to 2.084 | 0.0040 to 0.0040 |
| Bi–F | 36 | 2.001 | 0.0085 | 0.0018 | 0.0025 | 1.930 to 2.168 | 0.0017 to 0.0048 |

#### Pair distribution

Every pair within 13.5 Å adds a Gaussian of variance σ² at its distance. With ρᵢⱼ(r) the pairs of two elements per Å and per atom, each counted from both of its atoms, ρ the atoms per Å³ and w an element's weight, G(r) = Σ wᵢ·wⱼ·ρᵢⱼ(r)/(⟨w⟩²·r) − 4πr·ρ. Here ρ = 1/14.107. For X-rays w is taken as the atomic number, and for neutrons it is the natural element's scattering length in pymatgen's table. At 300 K, in 1/Å²:

| r (Å) | X-rays | neutrons |
| --- | --- | --- |
| 1.20 | −1.07 | −1.07 |
| 1.30 | −1.16 | −1.16 |
| 1.40 | −1.25 | −1.25 |
| 1.50 | −1.34 | −1.34 |
| 1.60 | −1.43 | −1.43 |
| 1.70 | −1.51 | −1.51 |
| 1.80 | −0.09 | −0.51 |
| 1.90 | 5.37 | 3.54 |
| 2.00 | 1.75 | 0.84 |
| 2.10 | 0.91 | 0.17 |
| 2.20 | −0.54 | −0.90 |
| 2.30 | −1.92 | −1.91 |
| 2.40 | −2.08 | −1.86 |
| 2.50 | −1.98 | −1.12 |
| 2.60 | −1.68 | 0.57 |
| 2.70 | −1.31 | 2.57 |
| 2.80 | −1.17 | 3.47 |
| 2.90 | −1.38 | 2.77 |
| 3.00 | −1.72 | 1.34 |
| 3.10 | −1.95 | 0.05 |
| 3.20 | −1.99 | −0.85 |
| 3.30 | −1.79 | −1.31 |
| 3.40 | −1.37 | −1.36 |
| 3.50 | −0.90 | −1.15 |
| 3.60 | −0.68 | −0.92 |
| 3.70 | −0.99 | −1.00 |
| 3.80 | −1.68 | −1.15 |
| 3.90 | −2.46 | −1.62 |
| 4.00 | −2.77 | −1.78 |
| 4.10 | −0.70 | −1.48 |
| 4.20 | 4.11 | −0.78 |
| 4.30 | 2.11 | −0.21 |
| 4.40 | 1.32 | 0.79 |
| 4.50 | 2.40 | 1.74 |
| 4.60 | 2.75 | 2.03 |
| 4.70 | 3.23 | 2.10 |
| 4.80 | 4.53 | 2.46 |
| 4.90 | 5.64 | 2.85 |
| 5.00 | 5.21 | 2.62 |
| 5.10 | 3.24 | 1.54 |
| 5.20 | 0.62 | 0.01 |
| 5.30 | −1.70 | −1.37 |
| 5.40 | −3.00 | −2.26 |
| 5.50 | −3.47 | −2.63 |
| 5.60 | −3.68 | −2.60 |
| 5.70 | −3.51 | −2.22 |
| 5.80 | −2.26 | −1.42 |
| 5.90 | 0.03 | −0.21 |
| 6.00 | 1.84 | 1.06 |
| 6.10 | 2.54 | 1.85 |
| 6.20 | 2.43 | 1.87 |
| 6.30 | 1.23 | 1.23 |
| 6.40 | −0.03 | 0.77 |
| 6.50 | −0.71 | 0.57 |
| 6.60 | −0.80 | 0.43 |
| 6.70 | −0.96 | −0.01 |
| 6.80 | −1.65 | −0.87 |
| 6.90 | −2.64 | −1.82 |
| 7.00 | −3.37 | −2.37 |
| 7.10 | −3.37 | −2.13 |
| 7.20 | −2.58 | −1.12 |
| 7.30 | −1.14 | 0.31 |
| 7.40 | 0.98 | 1.69 |
| 7.50 | 3.39 | 2.63 |
| 7.60 | 4.38 | 2.71 |
| 7.70 | 2.59 | 1.68 |
| 7.80 | −0.78 | −0.06 |
| 7.90 | −3.40 | −1.70 |
| 8.00 | −4.25 | −2.66 |

#### Kinetic energies and isotopes

An atom's kinetic energy K is half of its share of every mode's energy, and its mean force constant is its mass times its mean square angular frequency. K exceeds the classical 3kT/2 by an amount that, when hot, goes as the force constant over the mass, so among one element's sites the stiffest draws the heavy isotopes most. Modes too soft to count elsewhere are given their classical energy here. For a nominal isotope one unit heavier than the element's mean mass m, whether or not it has one, ln β = (K/kT − 3/2)/(m + 1), to first order in the mass. For the first site below at 300 K that is (45.699/25.852 − 1.5)/(19.00 + 1) = 13.39×10⁻³. Between two phases at equilibrium the difference of their 1000 ln β is the vibrational part of the fractionation, per thousand. In the heaviest elements the nucleus's size matters more.

| Element | Atoms | Nearest neighbour (Å) | K at 20 K (meV) | K at 300 K | K at 600 K | Force constant (N/m) | 1000 ln β at 300 K | At 600 K |
| --- | --- | --- | --- | --- | --- | --- | --- | --- |
| F | 2 | 2.114 | 25.847 | 45.699 | 81.193 | 112 | 13.39 | 3.52 |
| F | 2 | 2.105 | 25.828 | 45.681 | 81.183 | 111 | 13.35 | 3.51 |
| F | 2 | 1.938 | 28.217 | 48.170 | 82.668 | 159 | 18.17 | 4.94 |
| F | 2 | 1.940 | 28.171 | 48.112 | 82.632 | 158 | 18.05 | 4.91 |
| F | 2 | 1.930 | 29.012 | 48.384 | 82.776 | 162 | 18.58 | 5.05 |
| F | 2 | 1.931 | 28.937 | 48.325 | 82.741 | 161 | 18.47 | 5.01 |
| F | 2 | 1.942 | 27.592 | 47.933 | 82.535 | 155 | 17.71 | 4.81 |
| F | 2 | 1.941 | 27.599 | 47.963 | 82.554 | 155 | 17.77 | 4.83 |
| F | 2 | 1.856 | 31.118 | 49.920 | 83.702 | 192 | 21.55 | 5.94 |
| F | 2 | 1.824 | 31.983 | 50.732 | 84.221 | 210 | 23.12 | 6.45 |
| F | 2 | 1.941 | 27.548 | 47.944 | 82.543 | 155 | 17.73 | 4.82 |
| F | 2 | 1.931 | 29.883 | 48.632 | 82.902 | 166 | 19.06 | 5.17 |
| F | 2 | 1.939 | 28.232 | 48.022 | 82.569 | 156 | 17.88 | 4.85 |
| F | 2 | 2.084 | 27.505 | 46.552 | 81.664 | 126 | 15.04 | 3.97 |
| F | 2 | 1.934 | 27.601 | 48.112 | 82.652 | 159 | 18.05 | 4.93 |
| F | 2 | 1.936 | 28.266 | 48.068 | 82.598 | 157 | 17.97 | 4.88 |
| F | 2 | 1.842 | 31.870 | 50.162 | 83.828 | 196 | 22.02 | 6.07 |
| F | 2 | 1.843 | 31.114 | 49.923 | 83.707 | 193 | 21.56 | 5.95 |
| F | 2 | 1.933 | 29.875 | 48.611 | 82.888 | 166 | 19.02 | 5.16 |
| F | 2 | 2.000 | 27.473 | 46.526 | 81.645 | 126 | 14.99 | 3.95 |
| Sb | 1 | 1.842 | 23.087 | 46.300 | 81.698 | 831 | 2.37 | 0.65 |
| Ta | 1 | 1.824 | 16.874 | 43.680 | 80.251 | 803 | 1.04 | 0.29 |
| Bi | 2 | 1.933 | 14.823 | 42.588 | 79.615 | 703 | 0.70 | 0.19 |
| Bi | 2 | 1.931 | 14.497 | 42.527 | 79.586 | 693 | 0.69 | 0.19 |
| Bi | 1 | 1.930 | 14.509 | 42.503 | 79.573 | 689 | 0.69 | 0.19 |
| Bi | 1 | 1.931 | 14.389 | 42.477 | 79.560 | 685 | 0.68 | 0.18 |

### Limits

As a test, six supercells were drawn from the harmonic phonons' own distribution of displacements, with zero-point motion. This is the rms force that the harmonic constants miss in them, as a share of the whole, at the first of 100, 300 and 600 K where it passes 40%. The test's supercell is smaller than the phonons', and has harmonic constants of its own. A large share need not shift an element's mean frequency much.

| T (K) | All atoms of ordering F1-3 | F | Sb | Ta | Bi |
| --- | --- | --- | --- | --- | --- |
| 600 | 46% | 49% | 40% | 49% | 40% |

| T (K) | All atoms of ordering F1-1 | F | Sb | Ta | Bi |
| --- | --- | --- | --- | --- | --- |
| 600 | 44% | 48% | 37% | 52% | 37% |

| T (K) | All atoms of ordering F1-6 | F | Sb | Ta | Bi |
| --- | --- | --- | --- | --- | --- |
| 600 | 46% | 51% | 34% | 40% | 38% |

| T (K) | All atoms of ordering F1-9 | F | Sb | Ta | Bi |
| --- | --- | --- | --- | --- | --- |
| 600 | 45% | 48% | 39% | 39% | 41% |

The motion is harmonic, so the peaks are symmetric. These values have no error bar of their own. With the force constants interpolated between the supercell's own wave vectors, ordering F1-3 has imaginary modes down to 0.18i THz, which are left out of any sum that meets them. At q = (2/15, 0, −1/15) in the conventional cell's reciprocal axes, interpolation gives 0.18i THz, and a supercell that holds that wave vector gives 0.22 THz. So that mode is an artefact of the interpolation. With the force constants interpolated between the supercell's own wave vectors, ordering F1-1 has imaginary modes down to 0.23i THz, which are left out of any sum that meets them. At q = (0, 1/8, 0) in the conventional cell's reciprocal axes, interpolation gives 0.23i THz, and a supercell that holds that wave vector gives 0.22 THz. So that mode is an artefact of the interpolation. With the force constants interpolated between the supercell's own wave vectors, ordering F1-6 has imaginary modes down to 0.26i THz, which are left out of any sum that meets them. At q = (1/8, 0, 0) in the conventional cell's reciprocal axes, interpolation gives 0.26i THz, and a supercell that holds that wave vector gives 0.22 THz. So that mode is an artefact of the interpolation. With the force constants interpolated between the supercell's own wave vectors, ordering F1-9 has imaginary modes down to 0.17i THz, which are left out of any sum that meets them. At q = (−1/9, 0, −1/18) in the conventional cell's reciprocal axes, interpolation gives 0.17i THz, and a supercell that holds that wave vector gives 0.18 THz. So that mode is an artefact of the interpolation. In ordering F1-3 46% of the rms force at 600 K isn't harmonic, so its values at that temperature and above are rough. In ordering F1-1 44% of the rms force at 600 K isn't harmonic, so its values at that temperature and above are rough. In ordering F1-6 46% of the rms force at 600 K isn't harmonic, so its values at that temperature and above are rough. In ordering F1-9 45% of the rms force at 600 K isn't harmonic, so its values at that temperature and above are rough. No separate long-range electric term is added to the phonons, so the splitting of longitudinal from transverse optical modes is missing at Γ and rough near it.
